# Simulated properties of Cs16ScGaFeCoH28, polymorph F2 (part 5 of 6)

The nominal charges in Cs16ScGaFeCoH28 are Cs +1, Sc +3, Ga +3, Fe +3, Co +3 and H -1. A structure search gave the polymorphs and their orderings their names. “The learned potential” is the interatomic potential of that search. PET-MAD and PET-OMat are open learned potentials, and are named wherever they're used. These logs supplement a report on the compound, whose other calculations supply the inputs that aren't derived here.

F2-1, one ordering of polymorph F2, as relaxed in r²SCAN+rVV10 with no U, in fractional coordinates:
P1; a 9.902, b 11.521, c 11.872, α 62.3, β 77.8, γ 70.4
Cs 0.235 0.504 0.337
Cs 0.334 0.318 0.098
Cs 0.183 0.718 0.901
Cs 0.305 0.086 0.657
Cs 0.629 0.637 0.860
Cs 0.827 0.430 0.654
Cs 0.912 0.846 0.329
Cs 0.722 0.235 0.152
Cs 0.186 0.026 0.321
Cs 0.357 0.855 0.091
Cs 0.210 0.566 0.660
Cs 0.591 0.150 0.886
Cs 0.853 0.927 0.659
Cs 0.524 0.744 0.471
Cs 0.903 0.347 0.331
Cs 0.793 0.751 0.084
Sc 0.079 0.237 0.931
Ga 0.564 0.332 0.515
Fe 0.981 0.027 0.983
Co 0.978 0.448 0.988
H 0.051 0.867 0.060
H 0.040 0.490 0.067
H 0.533 0.981 0.199
H 0.580 0.482 0.440
H 0.232 0.855 0.619
H 0.131 0.051 0.902
H 0.409 0.562 0.091
H 0.560 0.276 0.416
H 0.575 0.914 0.850
H 0.901 0.187 0.910
H 0.906 0.413 0.907
H 0.831 0.010 0.055
H 0.876 0.079 0.384
H 0.771 0.732 0.595
H 0.017 0.295 0.089
H 0.029 0.066 0.080
H 0.422 0.329 0.606
H 0.246 0.738 0.375
H 0.121 0.313 0.743
H 0.125 0.416 0.916
H 0.277 0.158 0.983
H 0.497 0.470 0.796
H 0.701 0.239 0.598
H 0.944 0.599 0.891
H 0.935 0.983 0.890
H 0.833 0.482 0.060
H 0.884 0.587 0.365
H 0.216 0.237 0.383
Cs has 5 to 9 H at 2.82–3.58 Å (uncounted ones from 3.44); Sc has 8 H at 1.96–2.20 Å; Ga has 4 H at 1.58–1.59 Å; Fe has 6 H at 1.57–1.62 Å; Co has 6 H at 1.53–1.57 Å.
By those neighbours, the Cs polyhedra share corners, edges and faces with one another and form a three-dimensional network; no two Sc share an anion; no two Ga share an anion; no two Fe share an anion; no two Co share an anion. All the bonds between cations and anions together form a three-dimensional network.

A calculation below may use another cell or other axes, or relax the structure again.

## Native point defects in polymorph F2 of Cs₁₆ScGaFeCoH₂₈

### The set-up

The host is state F2-1, which belongs to polymorph F2. Its space group is P1, with 48 atoms in its smallest cell. Only one of the polymorph's orderings was used, and it stands for orderings with 64% of the weight at 300 K.

Each defect is put in a supercell of 96 atoms, whose edges are 12.10, 12.42 and 16.99 Å and whose angles are 84.3°, 108.1° and 111.7°. A defect lies 12.10 Å from its nearest image. The supercell's vectors are the rows (0, −1, 1), (−1, 1, 0) and (−1, 0, −1) in the small cell's. The cell is held at the perfect crystal's size and shape, as suits a dilute defect, and all the atoms move, with no symmetry imposed.

The energies are from VASP in r²SCAN+rVV10, with plane waves to 330 eV and lighter PAW datasets than the crystal's own relaxation had, as is usual for supercells. The supercell has one k-point, (0.230, −0.272, 0.417), chosen so that the waves of the shortest lattice vectors are small there, which is meant to average a defect level's dispersion. A second point, (0.230, −0.313, −0.083), is used to measure the error of that choice. VASP's output for the small cell, with these settings, ended as follows.

```
       N       E                     dE             d eps       ncg     rms          rms(c)
...
DAV:  13    -0.549878881965E+03   -0.19272E-01   -0.11550E-01  8604   0.112E+00    0.529E-01
DAV:  14    -0.549884650961E+03   -0.57690E-02   -0.26480E-02  9144   0.594E-01    0.301E-01
DAV:  15    -0.549885373775E+03   -0.72281E-03   -0.41925E-03  8460   0.205E-01    0.199E-01
DAV:  16    -0.549885312068E+03    0.61706E-04   -0.25060E-03  7416   0.170E-01    0.108E-01
DAV:  17    -0.549885204283E+03    0.10779E-03   -0.16242E-03  8451   0.105E-01    0.670E-02
DAV:  18    -0.549885175292E+03    0.28991E-04   -0.28843E-04  8793   0.694E-02    0.387E-02
DAV:  19    -0.549885148810E+03    0.26482E-04   -0.19888E-04  7146   0.472E-02    0.209E-02
DAV:  20    -0.549885164911E+03   -0.16102E-04   -0.11645E-04  7830   0.307E-02
   1 F= -.54988516E+03 E0= -.54988516E+03  d E =-.412523E-79  mag=     1.0000

  free  energy   TOTEN  =      -549.88516491 eV
  energy  without entropy=     -549.88516491  energy(sigma->0) =     -549.88516491
```

The perfect supercell's runs took 7 min of wall time on 16 CPU cores. VASP's last iterations for it, and its energy in eV, were these.

```
       N       E                     dE             d eps       ncg     rms          rms(c)
...
DAV:  13    -0.109974186563E+04   -0.45796E-01   -0.27401E-01  1136   0.140E+00    0.101E+00
DAV:  14    -0.109976308954E+04   -0.21224E-01   -0.10468E-01  1224   0.856E-01    0.460E-01
DAV:  15    -0.109976798941E+04   -0.48999E-02   -0.17823E-02  1208   0.351E-01    0.346E-01
DAV:  16    -0.109976859220E+04   -0.60280E-03   -0.48888E-03  1008   0.212E-01    0.176E-01
DAV:  17    -0.109976856464E+04    0.27562E-04   -0.49529E-03  1024   0.175E-01    0.103E-01
DAV:  18    -0.109976852388E+04    0.40755E-04   -0.13732E-03   952   0.119E-01
   1 F= -.10997685E+04 E0= -.10997685E+04  d E =-.602741E-62  mag=     1.9999

  free  energy   TOTEN  =     -1099.76852388 eV
  energy  without entropy=    -1099.76852388  energy(sigma->0) =    -1099.76852388
```

With the second sampling of k, which measures the error of the first, it gave this.

```
   1 F= -.10997644E+04 E0= -.10997644E+04  d E =-.113415E-32  mag=     1.9995
```

Its levels round the gap, in eV, were these.

```
 spin component 1
 k-point     1 :       0.2300   -0.2720    0.4170
  band No.  band energies     occupation
    209      -0.0696      1.00000
    210      -0.0632      1.00000
    211      -0.0583      1.00000
    212      -0.0372      1.00000
    213      -0.0342      1.00000
    214       0.0169      1.00000
    215       2.6226      0.00000
    216       2.6933      0.00000
    217       2.7151      0.00000
    218       2.7889      0.00000
    219       2.9287      0.00000
    220       3.0471      0.00000
 spin component 2
 k-point     1 :       0.2300   -0.2720    0.4170
  band No.  band energies     occupation
    207      -0.0353      1.00000
    208       0.0159      1.00000
    209       0.1348      1.00000
    210       0.1411      1.00000
    211       0.2922      1.00000
    212       0.2966      1.00000
    213       2.6164      0.00000
    214       2.6260      0.00000
    215       2.7644      0.00000
    216       2.7832      0.00000
    217       2.8523      0.00000
    218       2.9718      0.00000
```

It printed this electrostatic potential at each atom, as an electron's energy in eV. Its atoms are H 1 to 56, Sc 57 to 58, Fe 59 to 60, Co 61 to 62, Ga 63 to 64 and Cs 65 to 96.

```
       1 -36.0827       2 -36.2963       3 -34.3798       4 -37.4382       5 -34.3880
       6 -36.3887       7 -34.4086       8 -37.3201       9 -34.4232      10 -36.6024
      11 -36.6554      12 -36.1322      13 -34.2004      14 -34.2033      15 -36.6276
      16 -36.6247      17 -37.4836      18 -34.3219      19 -35.3165      20 -36.6120
      21 -35.3418      22 -34.3752      23 -37.5407      24 -36.1817      25 -35.9518
      26 -36.2086      27 -34.3548      28 -34.2699      29 -36.0823      30 -36.2969
      31 -34.3797      32 -37.4382      33 -34.3880      34 -36.3890      35 -34.4092
      36 -37.3200      37 -34.4232      38 -36.6028      39 -36.6559      40 -36.1329
      41 -34.2004      42 -34.2032      43 -36.6281      44 -36.6246      45 -37.4836
      46 -34.3219      47 -35.3164      48 -36.6112      49 -35.3418      50 -34.3754
      51 -37.5406      52 -36.1823      53 -35.9519      54 -36.2081      55 -34.3550
      56 -34.2698      57 -54.1624      58 -54.1626      59 -52.5787      60 -52.5787
      61 -91.5067      62 -91.5107      63 -73.9579      64 -73.9579      65 -56.3532
      66 -56.2916      67 -56.4567      68 -56.2856      69 -55.8748      70 -56.3648
      71 -55.9220      72 -56.4128      73 -56.1138      74 -56.1717      75 -56.1802
      76 -56.1654      77 -56.3651      78 -56.4415      79 -56.0325      80 -56.4793
      81 -56.3532      82 -56.2916      83 -56.4569      84 -56.2855      85 -55.8748
      86 -56.3648      87 -55.9221      88 -56.4128      89 -56.1138      90 -56.1717
      91 -56.1801      92 -56.1653      93 -56.3651      94 -56.4415      95 -56.0325
      96 -56.4793
```

With these settings the largest force in the small cell was 0.118 eV/Å, so its atoms were relaxed again, which left 0.015 eV/Å on a 3×3×2 mesh. All the work on the small cell took 15 min of wall time on 60 CPU cores. The perfect supercell's energy is −1099.7685 eV, or −11.4559 eV per atom, against −549.8852/48 = −11.4559 from the small cell on that mesh. Defects are compared with the perfect supercell, and the second sampling shows how much of that difference cancels. The ions' moments start parallel. A Hubbard term is added, with U − J = 1.5 eV on the d shell of Fe (fitted so that the shell has HSE06's moment), in the crystal and in every phase that holds that element.

A defect's formation energy is

E_f = E_defect − E_perfect + E_corr − Σ n_i μ_i + q (E_v + E_F),

where n_i atoms of element i are added from a reservoir at the chemical potential μ_i, q is the defect's charge, E_v is the top of the valence band, E_F is the Fermi level above it, and E_corr removes what the charge owes to the cell's finite size. The sections that follow find each term.

### The band edges and the screening

These are the small cell's levels, in eV, at the k-points that hold the valence band's top and the conduction band's bottom.

```
 spin component 2
 k-point     1 :       0.0000    0.0000    0.0000
  band No.  band energies     occupation
    103      -0.0291      1.00000
    104      -0.0093      1.00000
    105       0.1540      1.00000
    106       0.3100      1.00000
    107       2.6367      0.00000
    108       2.7797      0.00000
    109       2.8830      0.00000

 spin component 2
 k-point     2 :       0.0000    0.0000    0.5000
  band No.  band energies     occupation
    104       0.0396      1.00000
    105       0.1502      1.00000
    106       0.3093      1.00000
    107       2.6050      0.00000
    108       2.7708      0.00000
    109       2.8452      0.00000
    110       3.1021      0.00000
```

In the small cell the valence band's top is at 0.310 eV and the conduction band's bottom at 2.605 eV, from the cell's mean electrostatic potential. That is a gap of 2.29 eV with the Hubbard term, against 1.49 eV with the fuller PAW datasets and cutoff of the crystal's own relaxation and no such term, where the spins were also parallel.

The edges aren't shifted to a hybrid functional's here, so E_v = 0.310 eV and the gap of 2.29 eV are those of r²SCAN+rVV10+U. The calculation of the optical properties, which has its error bar, gave this polymorph an HSE06 gap of 3.47 eV, 1.18 eV wider than the one used here. So a level's distance from an edge may be off by about that much, and the free carriers are probably overcounted.

In the supercell the valence top is a level on one or two Fe ions. So the holes that are called free below sit on such ions and would hop between them, and a band's count of states is only a rough guide to their number.

A charged defect is screened by both the electrons and the relaxed ions, so its correction needs the static permittivity.

The tensor is the one that DFT gave for this polymorph's dielectric response, and its principal values are 8.3, 10.0 and 11.6.

| Static permittivity | x | y | z |
|---|---|---|---|
| x | 11.14 | −0.92 | −0.14 |
| y | −0.92 | 8.99 | 0.79 |
| z | −0.14 | 0.79 | 9.76 |

### The chemical potentials

The potentials must add up to the crystal's energy, and mustn't be so high that another phase would grow instead. From the competing phases that the structure search had relaxed in its learned potential, those that bound this region were picked, with the pure elements, and calculated with the supercells' settings. Each takes the form that that potential puts lowest at 0 K, or a nearly equal one, so molecular elements are solids or lone molecules with no thermal energy. A U suits ions and not metals, so the pure metals that have one, and their alloys, may be far too high, the more so if they ran without moments. That shifts their Δμ and every value against the pure elements, but cancels under any condition that those phases don't bound. A phase whose cell had already been relaxed in DFT, for the crystal's stability, keeps that cell, and only its atoms move.

VASP's last line for each phase is this, with the cell that it's for.

```
Fe3Ga1          1 F= -.50791166E+02 E0= -.50785508E+02  d E =-.113155E-01  mag=     7.7240
Fe1Co2Ga1       1 F= -.51410222E+02 E0= -.51407123E+02  d E =-.619846E-02  mag=     5.2057
H6Co1Cs3        1 F= -.11011383E+03 E0= -.11011383E+03  d E =-.166537E-22
Fe5Ga1          1 F= -.76993806E+02 E0= -.76986848E+02  d E =-.139166E-01  mag=    13.2597
Cs1H1           1 F= -.28545741E+02 E0= -.28545741E+02  d E =-.569579E-26
Sc1H2           1 F= -.20214695E+02 E0= -.20213524E+02  d E =-.234108E-02
Co2             1 F= -.26036871E+02 E0= -.26033608E+02  d E =-.652569E-02  mag=     3.4091
H15Fe2Cs5       1 F= -.20340793E+03 E0= -.20340793E+03  d E =-.514228E-15
Fe8Co1          1 F= -.11821035E+03 E0= -.11819700E+03  d E =-.266923E-01  mag=    23.9149
Fe1             1 F= -.13073707E+02 E0= -.13071969E+02  d E =-.347601E-02  mag=     2.7670
Sc2             1 F= -.22179520E+02 E0= -.22170399E+02  d E =-.182421E-01
Ga4             1 F= -.44131000E+02 E0= -.44128874E+02  d E =-.425191E-02
Cs1             1 F= -.24565724E+02 E0= -.24560810E+02  d E =-.982762E-02
H2              1 F= -.67942095E+01 E0= -.67942095E+01  d E =-.125739E-33
H18Sc6          1 F= -.14289253E+03 E0= -.14289253E+03  d E =-.407942E-48
H16Ga4Cs4       1 F= -.20351990E+03 E0= -.20351990E+03  d E =-.110974E-19
Cs4Ga4H8        1 F= -.17492560E+03 E0= -.17492560E+03  d E =-.313227E-28
```

A phase's energy is its E0 over its atoms, and its formation energy is that less the pure elements' in the same proportions. For the crystal that is −11.4559 − (0.3333 × (−24.5608) + 0.0208 × (−11.0852) + 0.0208 × (−11.0322) + 0.0208 × (−13.0720) + 0.0208 × (−13.0168) + 0.5833 × (−3.3971)) = −0.283 eV per atom.

| Phase | Space group | Energy (eV/atom) | Formation energy (eV/atom) | In the learned potential | Source | Wall time |
|---|---|---|---|---|---|---|
| GaFe₃ | Pm-3m | −12.6964 | −0.134 | −0.133 | DFT | 1 min on 16 CPU cores, with the cell held |
| GaFeCo₂ | Fm-3m | −12.8518 | −0.317 | −0.278 | DFT | 59 s on 16 CPU cores, with the cell held |
| Cs₃CoH₆ | Fm-3m | −11.0114 | −0.303 | −0.234 | DFT | 46 s on 16 CPU cores, with the cell held |
| GaFe₅ | C2/m | −12.8311 | −0.099 | −0.093 | DFT | 9 min on 16 CPU cores, with the cell held |
| CsH | Fm-3m | −14.2729 | −0.294 | −0.233 | DFT | 1 min on 16 CPU cores, with the cell's relaxation |
| ScH₂ | Fm-3m | −6.7378 | −0.778 | −0.704 | DFT | 1 min on 16 CPU cores, with the cell's relaxation |
| Co | P-3m1 | −13.0168 | 0.000 | 0.000 | DFT | 8 min on 16 CPU cores, with the cell's relaxation |
| Cs₅Fe₂H₁₅ | P1 | −9.2458 | −0.159 | −0.122 | DFT | 8 min on 60 CPU cores, with the cell held |
| Fe₈Co | I4/mmm | −13.1330 | −0.067 | −0.032 | DFT | 6 min on 16 CPU cores, with the cell held |
| Fe | Im-3m | −13.0720 | 0.000 | 0.000 | DFT | 46 s on 16 CPU cores, with the cell held |
| Sc | P6_3/mmc | −11.0852 | 0.000 | 0.000 | DFT | 4 min on 16 CPU cores, with the cell's relaxation |
| Ga | Cmce | −11.0322 | 0.000 | 0.000 | DFT | 4 min on 16 CPU cores, with the cell's relaxation |
| Cs | Im-3m | −24.5608 | 0.000 | 0.000 | DFT | 1 min on 16 CPU cores, with the cell's relaxation |
| H | I4/mmm | −3.3971 | 0.000 | 0.001 | DFT | 2 min on 16 CPU cores, with the cell's relaxation |
| ScH₃ | P6_3cm | −5.9539 | −0.635 | −0.546 | DFT | 2 min on 60 CPU cores, with the cell held |
| CsGaH₄ | Pnma | −8.4800 | −0.283 | −0.237 | DFT | 1 min on 60 CPU cores, with the cell held |
| CsGaH₂ | Pnma | −10.9328 | −0.336 | −0.276 | DFT | 6 min on 60 CPU cores, with the cell's relaxation |
| Cs₁₆ScGaFeCoH₂₈ | P1 | −11.4559 | −0.283 |  | DFT |  |

With these settings the crystal lies 19 meV per atom above a mixture of Cs₃CoH₆, CsH, Cs₅Fe₂H₁₅, Fe, ScH₃ and CsGaH₄, so no chemical potentials make it stable. A choice has to be made, and the one made here is to raise every other phase by those 19 meV per atom. The crystal then just touches that mixture, and the potentials can move only as far as the mixture's own can. This describes a metastable crystal that is kept from splitting, and a potential can exceed its pure element's by that much.

Writing Δμ for a potential less the pure element's, the crystal requires 0.3333 Δμ(Cs) + 0.0208 Δμ(Sc) + 0.0208 Δμ(Ga) + 0.0208 Δμ(Fe) + 0.0208 Δμ(Co) + 0.5833 Δμ(H) = −0.283 eV. The region's corners are these, in eV.

| Δμ(Cs) | Δμ(Sc) | Δμ(Ga) | Δμ(Fe) | Δμ(Co) | Δμ(H) | Phases that it touches |
|---|---|---|---|---|---|---|
| −0.51 | −2.35 | −0.92 | 0.02 | −1.08 | −0.04 | Cs₃CoH₆, CsH, Cs₅Fe₂H₁₅, ScH₃, CsGaH₄ |

So the neighbouring phases leave the potentials no room, and there is only one condition, fixed by those rival phases.

### Choosing each defect's site

The small cell has 48 distinct sites, and the widest corners of the atoms' Voronoi cells give 8 distinct voids. Its vectors are (9.902, 0.037, 0.001), (3.826, 10.867, 0.007) and (2.488, 4.970, 10.491) Å.

| Site | Fractional coordinates | In the small cell | Nearest atom (Å) |
|---|---|---|---|
| Cs1 | 0.235 0.504 0.337 | 1 |  |
| Cs2 | 0.334 0.318 0.098 | 1 |  |
| Cs3 | 0.183 0.718 0.901 | 1 |  |
| Cs4 | 0.305 0.086 0.657 | 1 |  |
| Cs5 | 0.629 0.637 0.860 | 1 |  |
| Cs6 | 0.827 0.430 0.654 | 1 |  |
| Cs7 | 0.912 0.846 0.329 | 1 |  |
| Cs8 | 0.722 0.235 0.152 | 1 |  |
| Cs9 | 0.186 0.026 0.321 | 1 |  |
| Cs10 | 0.357 0.855 0.091 | 1 |  |
| Cs11 | 0.210 0.566 0.660 | 1 |  |
| Cs12 | 0.591 0.150 0.886 | 1 |  |
| Cs13 | 0.853 0.927 0.659 | 1 |  |
| Cs14 | 0.524 0.744 0.471 | 1 |  |
| Cs15 | 0.903 0.347 0.331 | 1 |  |
| Cs16 | 0.793 0.751 0.084 | 1 |  |
| Sc1 | 0.079 0.237 0.931 | 1 |  |
| Ga1 | 0.564 0.332 0.515 | 1 |  |
| Fe1 | 0.981 0.027 0.983 | 1 |  |
| Co1 | 0.978 0.448 0.988 | 1 |  |
| H1 | 0.051 0.867 0.060 | 1 |  |
| H2 | 0.040 0.490 0.067 | 1 |  |
| H3 | 0.533 0.981 0.199 | 1 |  |
| H4 | 0.580 0.482 0.440 | 1 |  |
| H5 | 0.232 0.855 0.619 | 1 |  |
| H6 | 0.131 0.051 0.902 | 1 |  |
| H7 | 0.409 0.562 0.091 | 1 |  |
| H8 | 0.560 0.276 0.416 | 1 |  |
| H9 | 0.575 0.914 0.850 | 1 |  |
| H10 | 0.901 0.187 0.910 | 1 |  |
| H11 | 0.906 0.413 0.907 | 1 |  |
| H12 | 0.831 0.010 0.055 | 1 |  |
| H13 | 0.876 0.079 0.384 | 1 |  |
| H14 | 0.771 0.732 0.595 | 1 |  |
| H15 | 0.017 0.295 0.089 | 1 |  |
| H16 | 0.029 0.066 0.080 | 1 |  |
| H17 | 0.422 0.329 0.606 | 1 |  |
| H18 | 0.246 0.738 0.375 | 1 |  |
| H19 | 0.121 0.313 0.743 | 1 |  |
| H20 | 0.125 0.416 0.916 | 1 |  |
| H21 | 0.277 0.158 0.983 | 1 |  |
| H22 | 0.497 0.470 0.796 | 1 |  |
| H23 | 0.701 0.239 0.598 | 1 |  |
| H24 | 0.944 0.599 0.891 | 1 |  |
| H25 | 0.935 0.983 0.890 | 1 |  |
| H26 | 0.833 0.482 0.060 | 1 |  |
| H27 | 0.884 0.587 0.365 | 1 |  |
| H28 | 0.216 0.237 0.383 | 1 |  |
| void 1 | 0.540 0.995 0.482 | 1 | 3.02 |
| void 2 | 0.015 0.124 0.598 | 1 | 2.95 |
| void 3 | 0.998 0.179 0.638 | 1 | 2.89 |
| void 4 | 0.587 0.993 0.559 | 1 | 2.84 |
| void 5 | 0.639 0.986 0.401 | 1 | 2.83 |
| void 6 | 0.428 0.996 0.472 | 1 | 2.74 |
| void 7 | 0.496 0.853 0.654 | 1 | 2.72 |
| void 8 | 0.578 0.632 0.186 | 1 | 2.69 |

Every vacancy, interstitial and antisite was first relaxed, shaken and neutral, in the potential PET-MAD, with the far atoms held, and the lowest site of each kind went on to DFT. Cations and anions were put on one another's sites only where their electronegativities are close. Such a potential knows no charge states, so a charged defect may prefer another site. The table gives the energy that it returned for each, in eV, with a star where the relaxation hadn't ended. The perfect supercell's was −306.526.

| Defect | Sites | Chosen |
|---|---|---|
| Cs vacancy | Cs1 −303.756; Cs2 −303.985; Cs3 −303.928; Cs4 −303.255; Cs5 −303.368; Cs6 −303.590; Cs7 −303.539; Cs8 −303.655; Cs9 −303.753; Cs10 −303.495; Cs11 −303.517; Cs12 −303.450; Cs13 −303.469; Cs14 −303.784; Cs15 −303.649; Cs16 −303.876 | Cs2 |
| Cs interstitial | void 1 −308.393; void 2 −308.043; void 3 −308.068; void 4 −308.392; void 5 −308.392; void 6 −308.376; void 7 −308.318; void 8 −307.712* | void 1 |
| Cs-on-Sc antisite | Sc1 −297.969* | Sc1 |
| Cs-on-Ga antisite | Ga1 −300.026* | Ga1 |
| Cs-on-Fe antisite | Fe1 −295.246* | Fe1 |
| Cs-on-Co antisite | Co1 −294.296* | Co1 |
| Sc vacancy | Sc1 −295.777* | Sc1 |
| Sc interstitial | void 1 −312.594*; void 2 −313.118*; void 3 −313.284*; void 4 −311.481*; void 5 −312.693*; void 6 −312.924*; void 7 −311.901*; void 8 −309.600* | void 3 |
| Sc-on-Cs antisite | Cs1 −311.449*; Cs2 −311.990*; Cs3 −311.682; Cs4 −311.853*; Cs5 −312.266*; Cs6 −311.547*; Cs7 −312.611*; Cs8 −311.720; Cs9 −311.861*; Cs10 −312.523; Cs11 −311.242*; Cs12 −312.168; Cs13 −311.081*; Cs14 −311.581*; Cs15 −311.978; Cs16 −312.291* | Cs7 |
| Sc-on-Ga antisite | Ga1 −308.035 | Ga1 |
| Sc-on-Fe antisite | Fe1 −304.589 | Fe1 |
| Sc-on-Co antisite | Co1 −303.618 | Co1 |
| Ga vacancy | Ga1 −297.253* | Ga1 |
| Ga interstitial | void 1 −309.662; void 2 −309.990; void 3 −310.200; void 4 −309.652; void 5 −310.314*; void 6 −309.882; void 7 −309.895; void 8 −308.714 | void 5 |
| Ga-on-Cs antisite | Cs1 −307.576*; Cs2 −307.452; Cs3 −307.759*; Cs4 −307.162*; Cs5 −306.980; Cs6 −307.370*; Cs7 −306.778*; Cs8 −308.423*; Cs9 −309.547; Cs10 −307.677; Cs11 −307.138*; Cs12 −308.580*; Cs13 −307.449*; Cs14 −308.052*; Cs15 −309.377*; Cs16 −307.590 | Cs9 |
| Ga-on-Sc antisite | Sc1 −302.331 | Sc1 |
| Ga-on-Fe antisite | Fe1 −301.696 | Fe1 |
| Ga-on-Co antisite | Co1 −300.719 | Co1 |
| Ga-on-H antisite | H1 −304.820; H2 −304.423; H3 −304.466; H4 −305.784*; H5 −304.425; H6 −305.186; H7 −304.540*; H8 −305.339; H9 −304.742*; H10 −304.817*; H11 −305.525*; H12 −305.521; H13 −304.723*; H14 −305.718*; H15 −304.017*; H16 −304.175; H17 −305.306*; H18 −303.190*; H19 −305.889*; H20 −304.457*; H21 −305.123*; H22 −305.330*; H23 −304.538; H24 −305.171*; H25 −305.389; H26 −304.281; H27 −304.520*; H28 −303.321* | H19 |
| Fe vacancy | Fe1 −290.968* | Fe1 |
| Fe interstitial | void 1 −312.242*; void 2 −313.473*; void 3 −312.632; void 4 −312.193*; void 5 −312.009*; void 6 −311.066*; void 7 −306.629*; void 8 −311.322 | void 2 |
| Fe-on-Cs antisite | Cs1 −310.934*; Cs2 −312.167*; Cs3 −312.146*; Cs4 −312.640*; Cs5 −312.211*; Cs6 −310.618*; Cs7 −312.902*; Cs8 −311.672*; Cs9 −311.301; Cs10 −312.993*; Cs11 −310.883*; Cs12 −311.120*; Cs13 −310.683*; Cs14 −311.105*; Cs15 −312.380*; Cs16 −310.313* | Cs10 |
| Fe-on-Sc antisite | Sc1 −306.355 | Sc1 |
| Fe-on-Ga antisite | Ga1 −308.585* | Ga1 |
| Fe-on-Co antisite | Co1 −305.438 | Co1 |
| Fe-on-H antisite | H1 −305.616*; H2 −306.924*; H3 −305.570; H4 −308.555*; H5 −304.500; H6 −308.730*; H7 −304.671; H8 −307.841*; H9 −304.461; H10 −307.023*; H11 −307.313*; H12 −307.805*; H13 −304.000*; H14 −304.445*; H15 −308.719*; H16 −307.811*; H17 −309.152*; H18 −304.284*; H19 −307.485*; H20 −307.664*; H21 −307.323*; H22 −304.715; H23 −306.836*; H24 −308.229*; H25 −306.142*; H26 −306.002*; H27 −304.312; H28 −304.359* | H17 |
| Co vacancy | Co1 −294.495 | Co1 |
| Co interstitial | void 1 −312.975*; void 2 −313.816*; void 3 −313.018; void 4 −312.965*; void 5 −312.692*; void 6 −245.666*; void 7 −311.331*; void 8 −312.157 | void 2 |
| Co-on-Cs antisite | Cs1 −310.623*; Cs2 −311.527*; Cs3 −312.485*; Cs4 −312.504*; Cs5 −312.230*; Cs6 −312.132*; Cs7 −310.809; Cs8 −311.558*; Cs9 −312.350*; Cs10 −311.740*; Cs11 −310.266*; Cs12 −307.269*; Cs13 −311.618*; Cs14 −304.993*; Cs15 −312.860*; Cs16 −310.711* | Cs15 |
| Co-on-Sc antisite | Sc1 −305.979 | Sc1 |
| Co-on-Ga antisite | Ga1 −309.607* | Ga1 |
| Co-on-Fe antisite | Fe1 −307.477 | Fe1 |
| Co-on-H antisite | H1 −306.531*; H2 −306.219*; H3 −305.853*; H4 −308.716*; H5 −305.515; H6 −308.365; H7 −305.606; H8 −308.702*; H9 −305.480; H10 −308.352*; H11 −307.396*; H12 −308.121*; H13 −305.097*; H14 −305.382; H15 −308.612*; H16 −307.615*; H17 −307.733*; H18 −305.228; H19 −307.907*; H20 −307.736*; H21 −308.627*; H22 −305.676; H23 −307.324*; H24 −308.420*; H25 −307.813*; H26 −305.770*; H27 −305.333; H28 −305.350 | H4 |
| H vacancy | H1 −301.837; H2 −301.613; H3 −303.074; H4 −301.679; H5 −303.013; H6 −301.756; H7 −302.871; H8 −301.673; H9 −302.892; H10 −301.695; H11 −301.363; H12 −302.022; H13 −303.124; H14 −303.202; H15 −301.378; H16 −301.649; H17 −301.681; H18 −303.008; H19 −302.637; H20 −301.582; H21 −302.663; H22 −303.050; H23 −301.707; H24 −301.624; H25 −301.844; H26 −301.640; H27 −303.029; H28 −303.030 | H14 |
| H interstitial | void 1 −308.799; void 2 −308.740; void 3 −308.733; void 4 −308.817; void 5 −308.791; void 6 −308.763; void 7 −308.810; void 8 −308.893 | void 8 |
| H-on-Ga antisite | Ga1 −302.455* | Ga1 |
| H-on-Fe antisite | Fe1 −295.340* | Fe1 |
| H-on-Co antisite | Co1 −297.055* | Co1 |

Together these 263 relaxations took 9 min of wall time on 60 CPU cores.

### How a charged supercell is read

A charged supercell has a neutralising background, and its charge meets its own images. The correction is that of Kumagai and Oba: the energy of a point charge's lattice in the permittivity above is taken away, and so is q times the constant by which the potential at the far atoms differs from that point charge's. The scatter about that constant, to which strain, shifted layers and any carrier held far from the defect also add, goes into the error bar. One thing is added to their method. A host atom whose potential misses the far atoms' median by over 1.5 V, and five times their median miss, has usually changed its charge or its bonds. So it and its nearest neighbours aren't counted among the far atoms.

Each defect's orbitals are measured from the perfect supercell's highest filled level, 0.297 eV, after aligning the two cells' mean potentials. Those well inside its gap, which ends at 2.32 eV on this scale, are listed, with the last filled and first empty ones. That highest level isn't E_v, since the supercell's one k-point misses the true band edges. In the same functional those lie at 0.01 and 2.31 eV on this scale. Atoms are numbered as in each supercell.

An orbital spans 1/Σw² atoms, where w are its shares in the atoms' spheres. The perfect supercell's highest filled and lowest empty orbitals span 2.3 and 5.1. A carrier counts as gone to a band if its orbital spans over 40% as many atoms as that band's, and lies no more than 0.35 eV into the gap from it. If the orbital closely resembles the band's own, twice that depth is allowed. An orbital that spans at most 12 atoms, and is centred within 3.2 Å of the defect, always counts as the defect's own. So does one that is mostly on a single ion, or whose band's edge is itself a level of single ions.

### The defects, one by one

Each energy's error bar adds these in quadrature, in this order: its change with the second sampling of k, the charge times the scatter of the far atoms' potentials, and the energy that the optimiser still expected to gain, or that of the last three steps where a large force was left. The sum goes up to the next 0.01 eV, unless it's within 0.003 eV of the one below, and is never under 0.01 eV. In VASP's lines F is the free energy and E0 the energy without smearing, which is the one used, and the count of steps starts again whenever the program did. Each defect's first charges were guessed from its ions' nominal charges or valence electrons, and go up to three steps towards neutral or just past it. The cheaper defects at least got a further charge where the last was stable and wouldn't repel another carrier, or lost a carrier to a band, and some a second start where two charges had relaxed to different structures. Where a cation can lose or gain a lone pair, a charge two away from the nominal one was also started that way, though its carriers may have ended elsewhere, as its orbitals show. A transition level's error bar is found in the same way, from the difference of its two states' changes with k and from their other parts, over the change of charge.

The nominal charges, +1 for Cs, +3 for Sc, +3 for Ga, +3 for Fe, +3 for Co and −1 for H, balance the formula and choose the charges and dopants that are tried. They needn't be the ions' real ones.

#### The Cs vacancy, on site Cs2

##### Charge +1

VASP printed this energy after each step of the relaxation, in eV, and then these last iterations.

```
   1 F= -.10722085E+04 E0= -.10722085E+04  d E =-.305061E-05  mag=     4.0006
   1 F= -.10734811E+04 E0= -.10734811E+04  d E =-.107348E+04  mag=     3.9997
   2 F= -.10735878E+04 E0= -.10735878E+04  d E =-.107359E+04  mag=     3.9967
   3 F= -.10738392E+04 E0= -.10738392E+04  d E =-.107384E+04  mag=     3.9998
   4 F= -.10738393E+04 E0= -.10738393E+04  d E =-.107384E+04  mag=     3.9995
   5 F= -.10739303E+04 E0= -.10739303E+04  d E =-.107393E+04  mag=     4.0004
   6 F= -.10739344E+04 E0= -.10739344E+04  d E =-.107393E+04  mag=     3.9999
   7 F= -.10739815E+04 E0= -.10739815E+04  d E =-.107398E+04  mag=     4.0000
   8 F= -.10739951E+04 E0= -.10739951E+04  d E =-.107400E+04  mag=     3.9996
   9 F= -.10740159E+04 E0= -.10740159E+04  d E =-.107402E+04  mag=     3.9996
  10 F= -.10740243E+04 E0= -.10740243E+04  d E =-.107402E+04  mag=     4.0002
  11 F= -.10740359E+04 E0= -.10740359E+04  d E =-.107404E+04  mag=     3.9997
  12 F= -.10740398E+04 E0= -.10740398E+04  d E =-.107404E+04  mag=     4.0006
  13 F= -.10740471E+04 E0= -.10740471E+04  d E =-.107405E+04  mag=     4.0001
  14 F= -.10740516E+04 E0= -.10740516E+04  d E =-.107405E+04  mag=     4.0004
  15 F= -.10740566E+04 E0= -.10740566E+04  d E =-.107406E+04  mag=     4.0001
  16 F= -.10740603E+04 E0= -.10740603E+04  d E =-.107406E+04  mag=     4.0002
  17 F= -.10740635E+04 E0= -.10740635E+04  d E =-.107406E+04  mag=     3.9998
  18 F= -.10740626E+04 E0= -.10740626E+04  d E =-.107406E+04  mag=     3.9996
  19 F= -.10740676E+04 E0= -.10740676E+04  d E =-.107407E+04  mag=     4.0001
  20 F= -.10740682E+04 E0= -.10740682E+04  d E =-.107407E+04  mag=     4.0003
  21 F= -.10740718E+04 E0= -.10740718E+04  d E =-.107407E+04  mag=     4.0004
  22 F= -.10740720E+04 E0= -.10740720E+04  d E =-.107407E+04  mag=     3.9993
  23 F= -.10740754E+04 E0= -.10740754E+04  d E =-.107408E+04  mag=     3.9996
  24 F= -.10740773E+04 E0= -.10740773E+04  d E =-.107408E+04  mag=     3.9998
  25 F= -.10740810E+04 E0= -.10740810E+04  d E =-.107408E+04  mag=     4.0001
  26 F= -.10740847E+04 E0= -.10740847E+04  d E =-.107408E+04  mag=     3.9997
  27 F= -.10740870E+04 E0= -.10740870E+04  d E =-.107409E+04  mag=     4.0000
   1 F= -.10740888E+04 E0= -.10740888E+04  d E =-.195270E-77  mag=     4.0000
   1 F= -.10740429E+04 E0= -.10740429E+04  d E =-.615625E-12  mag=     3.9988
   1 F= -.10740877E+04 E0= -.10740877E+04  d E =-.650476E-15  mag=     4.0000
   1 F= -.10740903E+04 E0= -.10740903E+04  d E =-.214543E-16  mag=     4.0000
   1 F= -.10740887E+04 E0= -.10740887E+04  d E =-.201959E-25  mag=     3.9993
   1 F= -.10740938E+04 E0= -.10740938E+04  d E =-.583065E-16  mag=     4.0000
   1 F= -.10740901E+04 E0= -.10740901E+04  d E =-.849293E-11  mag=     4.0025

       N       E                     dE             d eps       ncg     rms          rms(c)
...
DAV:  11    -0.107409867011E+04    0.44927E-03   -0.79904E-02  1016   0.638E-01    0.530E-01
DAV:  12    -0.107409461497E+04    0.40551E-02   -0.10193E-02  1128   0.365E-01    0.322E-01
DAV:  13    -0.107408817582E+04    0.64391E-02   -0.20739E-02  1048   0.619E-01    0.136E-01
DAV:  14    -0.107408988066E+04   -0.17048E-02   -0.24219E-02  1032   0.306E-01    0.117E-01
DAV:  15    -0.107409004704E+04   -0.16638E-03   -0.26611E-03  1064   0.150E-01    0.953E-02
DAV:  16    -0.107409006076E+04   -0.13722E-04   -0.40309E-04   664   0.682E-02
   1 F= -.10740901E+04 E0= -.10740901E+04  d E =-.849293E-11  mag=     4.0025

  free  energy   TOTEN  =     -1074.09006076 eV
  energy  without entropy=    -1074.09006076  energy(sigma->0) =    -1074.09006076
```

It has 2 holes more than the nominal charges would give. It started from the perfect crystal's positions, with the bonds round one or two ions bent to hold the extra charge, slightly shaken. In 35 steps F fell by 1.88 eV, E0 ended at −1074.0901 eV, and the largest force ended at 0.069 eV/Å. The cell's moment is 4.00 μB, against 2.00 without the defect. The relaxation and the second sampling of k took 109 min of wall time on 16 CPU cores.

Its atoms are H 1 to 56, Sc 57 to 58, Fe 59 to 60, Co 61 to 62, Ga 63 to 64 and Cs 65 to 95. These are the relaxed atoms nearest to the defect, and any others that moved far, with the moments that VASP found in their spheres.

| Atom | From the defect (Å) | Offset x, y, z (Å) | Moved (Å) | Moment (μB) |
|---|---|---|---|---|
| H20 | 2.70 | −2.00 0.00 −1.81 | 0.24 | 0.00 |
| H30 | 2.74 | −2.32 1.46 −0.20 | 0.30 | 0.00 |
| Cs67 | 2.99 | −0.06 2.33 −1.87 | 1.14 | 0.00 |
| H21 | 3.07 | −1.53 −2.46 −0.99 | 0.28 | 0.00 |
| Cs88 | 3.21 | −1.69 −1.68 2.15 | 0.54 | 0.00 |
| H35 | 3.39 | 2.18 2.59 0.06 | 0.53 | 0.00 |
| Cs87 | 3.39 | 3.33 −0.33 0.53 | 0.43 | 0.00 |
| H43 | 3.42 | −3.39 −0.45 −0.13 | 0.20 | 0.00 |
| Co62 | 3.52 | −3.24 0.72 −1.17 | 0.17 | 0.00 |
| Cs76 | 3.56 | 1.10 −2.59 −2.19 | 0.37 | 0.00 |
| H22 | 3.80 | 1.67 0.17 −3.41 | 0.33 | 0.00 |
| H3 | 3.82 | 1.13 −3.48 1.12 | 0.41 | 0.00 |
| Cs81 | 3.84 | 0.23 2.98 2.41 | 0.27 | 0.00 |
| Sc57 | 4.00 | −3.12 −1.75 −1.77 | 0.13 | −0.01 |
| H56 | 4.30 | −1.53 1.00 3.89 | 1.26 | 0.00 |
| Cs79 | 4.82 | −3.91 1.58 2.34 | 0.35 | 0.00 |
| Cs75 | 5.19 | −1.93 0.72 −4.76 | 0.60 | 0.00 |
| H5 | 5.82 | −0.09 3.36 −4.76 | 0.30 | 0.00 |
| Cs78 | 6.15 | 0.47 −4.53 4.12 | 0.31 | 0.00 |
| Cs71 | 6.18 | 4.18 −3.91 2.33 | 0.31 | 0.00 |
| Fe60 | 6.40 | −4.93 −3.85 −1.38 | 0.20 | 2.17 |
| H53 | 6.64 | 4.33 −4.32 −2.60 | 0.53 | −0.03 |
| Cs70 | 6.75 | 4.48 −1.28 −4.89 | 0.48 | 0.00 |
| Cs92 | 7.40 | −3.21 4.67 −4.76 | 0.42 | 0.00 |
| H14 | 7.49 | 5.00 1.80 −5.28 | 0.40 | 0.00 |

VASP's levels round the last filled one were these, in eV.

```
 spin component 1
 k-point     1 :       0.2300   -0.2720    0.4170
  band No.  band energies     occupation
    205      -0.1997      1.00000
    206      -0.1836      1.00000
    207      -0.1546      1.00000
    208      -0.1306      1.00000
    209      -0.0485      1.00000
    210       0.0896      1.00000
    211       1.7056      0.00000
    212       1.8154      0.00000
    213       1.8564      0.00000
    214       1.9263      0.00000
    215       2.5338      0.00000
    216       2.6071      0.00000
 spin component 2
 k-point     1 :       0.2300   -0.2720    0.4170
  band No.  band energies     occupation
    201      -0.1965      1.00000
    202      -0.1813      1.00000
    203      -0.1533      1.00000
    204      -0.1291      1.00000
    205      -0.0485      1.00000
    206       0.0888      1.00000
    207       1.0643      0.00000
    208       1.1479      0.00000
    209       1.1731      0.00000
    210       1.2850      0.00000
    211       2.2166      0.00000
    212       2.2435      0.00000
```

The mean potential at the atoms differs from the perfect cell's so that +0.272 eV is added to each, and the perfect cell's highest filled level, 0.297 eV, is taken away. The shares are from VASP's projections on the atoms.

| Spin | Band | Level (eV) | Filling | Atoms spanned | Largest shares |
|---|---|---|---|---|---|
| up | 210 | 0.06 | 1.00 | 9.3 | H27 22%, H13 17%, H41 12% |
| up | 211 | 1.68 | 0.00 | 3.6 | Fe60 48%, Sc57 20%, H25 7% |
| up | 212 | 1.79 | 0.00 | 4.1 | Fe59 43%, Sc58 22%, H53 7% |
| up | 213 | 1.83 | 0.00 | 3.8 | Fe60 46%, Sc57 20%, H12 7% |
| up | 214 | 1.90 | 0.00 | 3.5 | Fe59 47%, Sc58 24%, H40 6% |
| down | 206 | 0.06 | 1.00 | 9.2 | H27 23%, H13 17%, H41 13% |
| down | 207 | 1.04 | 0.00 | 1.2 | Fe60 90%, Sc57 4% |
| down | 208 | 1.12 | 0.00 | 1.3 | Fe59 88%, Sc58 4% |
| down | 209 | 1.15 | 0.00 | 1.3 | Fe60 89%, Sc57 5% |
| down | 210 | 1.26 | 0.00 | 1.2 | Fe59 91%, Sc58 6% |
| down | 211 | 2.19 | 0.00 | 5.9 | Fe60 31%, Fe59 16%, Sc58 15% |
| down | 212 | 2.22 | 0.00 | 5.9 | Fe59 25%, Sc58 22%, Fe60 21% |

An extra carrier sits on Fe60, 6.4 Å away, so this state is a polaron at a distance from the defect, and a nearer ion might bind it more strongly.

VASP's potentials at the atoms were these, in eV.

```
       1 -37.5092       2 -36.4877       3 -34.2951       4 -37.4039       5 -34.2753
       6 -37.6246       7 -34.5042       8 -37.2727       9 -34.4645      10 -37.6277
      11 -36.9063      12 -37.6667      13 -34.1660      14 -34.2161      15 -36.8744
      16 -37.7049      17 -37.4074      18 -34.2628      19 -35.5944      20 -36.6648
      21 -35.5500      22 -34.2298      23 -37.5166      24 -36.4202      25 -37.5102
      26 -36.4201      27 -34.1770      28 -34.3950      29 -37.3522      30 -36.3294
      31 -34.5787      32 -37.4297      33 -34.5044      34 -37.6633      35 -34.2961
      36 -37.3569      37 -34.3646      38 -37.7558      39 -36.7572      40 -37.5088
      41 -34.2080      42 -34.3006      43 -36.7750      44 -37.8455      45 -37.4411
      46 -34.3289      47 -35.5565      48 -36.7693      49 -35.6951      50 -34.4372
      51 -37.5598      52 -36.2746      53 -37.4920      54 -36.4867      55 -34.4147
      56 -34.1514      57 -54.5271      58 -54.5454      59 -54.7288      60 -54.8278
      61 -91.7769      62 -91.6542      63 -73.9219      64 -73.9624      65 -56.5350
      66 -56.4565      67 -56.2761      68 -56.3828      69 -55.8911      70 -56.2985
      71 -55.7577      72 -56.6335      73 -56.2734      74 -56.3091      75 -56.2883
      76 -56.1220      77 -56.4988      78 -56.3161      79 -55.8107      80 -56.4766
      81 -56.2925      82 -56.6061      83 -56.2250      84 -55.9825      85 -56.5732
      86 -55.9210      87 -56.5221      88 -56.1822      89 -56.3849      90 -56.1762
      91 -56.4551      92 -56.3940      93 -56.6401      94 -56.0558      95 -56.5795
```

Fe60, 6.4 Å away, lies 2.1 V from the far atoms' median, and its moment has gone from 1.20 to 2.17 μB, so it holds a carrier. So the alignment leaves out H1, H12, H25, H38 and Fe60. Fe59, 6.3 Å away, lies 1.9 V from the far atoms' median, and its moment has gone from 1.20 to 2.18 μB, so it holds a carrier. So the alignment leaves out H16, Fe59, H34 and H53.

The point-charge model gives +0.154 eV for the images. Beyond 6.05 Å the 48 remaining far atoms' potentials differ from the model's by +0.155 V, with a scatter of 0.141 V. So E_corr = 0.154 − (+1)(0.155) = −0.001 eV.

E_defect − E_perfect = −1074.0901 − (−1099.7685) = 25.678 eV.

With the second sampling of k the same atoms gave this.

```
   1 F= -.10740830E+04 E0= -.10740830E+04  d E =-.199694E-17  mag=     4.0002
```

There the difference is −1074.0830 − (−1099.7644) = 25.681 eV. The error bar is √(0.003² + 0.141² + 0.007²), which is rounded to 0.14 eV.

Against the pure elements, with E_F = 0, E_f = 25.678 + (−0.001) + (−24.561) + (+1)(0.310) = 1.43 ± 0.14 eV. It becomes 1.43 + (−0.51) = 0.91 eV when fixed by the rival phases.

##### Charge 0

VASP printed this energy after each step of the relaxation, in eV, and then these last iterations.

```
   1 F= -.10725917E+04 E0= -.10725861E+04  d E =-.111593E-01  mag=     3.0000
   1 F= -.10727729E+04 E0= -.10727700E+04  d E =-.107277E+04  mag=     3.0000
   2 F= -.10725380E+04 E0= -.10725335E+04  d E =-.107254E+04  mag=     3.0000
   3 F= -.10721298E+04 E0= -.10721298E+04  d E =-.107213E+04  mag=     3.0000
   4 F= -.10729398E+04 E0= -.10729398E+04  d E =-.107294E+04  mag=     3.0000
   5 F= -.10728882E+04 E0= -.10728882E+04  d E =-.107289E+04  mag=     3.0000
   6 F= -.10731153E+04 E0= -.10731153E+04  d E =-.107312E+04  mag=     3.0000
   7 F= -.10732001E+04 E0= -.10732001E+04  d E =-.107320E+04  mag=     3.0000
   8 F= -.10732711E+04 E0= -.10732711E+04  d E =-.107327E+04  mag=     3.0000
   9 F= -.10732808E+04 E0= -.10732808E+04  d E =-.107328E+04  mag=     3.0000
  10 F= -.10733069E+04 E0= -.10733069E+04  d E =-.107331E+04  mag=     3.0000
  11 F= -.10733225E+04 E0= -.10733225E+04  d E =-.107332E+04  mag=     3.0000
  12 F= -.10733425E+04 E0= -.10733425E+04  d E =-.107334E+04  mag=     3.0000
  13 F= -.10733535E+04 E0= -.10733535E+04  d E =-.107335E+04  mag=     3.0000
  14 F= -.10733621E+04 E0= -.10733621E+04  d E =-.107336E+04  mag=     3.0000
  15 F= -.10733676E+04 E0= -.10733676E+04  d E =-.107337E+04  mag=     3.0000
  16 F= -.10733736E+04 E0= -.10733736E+04  d E =-.107337E+04  mag=     3.0000
  17 F= -.10733770E+04 E0= -.10733770E+04  d E =-.107338E+04  mag=     3.0000
  18 F= -.10733813E+04 E0= -.10733813E+04  d E =-.107338E+04  mag=     3.0000
  19 F= -.10733843E+04 E0= -.10733843E+04  d E =-.107338E+04  mag=     3.0000
  20 F= -.10733502E+04 E0= -.10733502E+04  d E =-.107335E+04  mag=     3.0000
  21 F= -.10733875E+04 E0= -.10733875E+04  d E =-.107339E+04  mag=     3.0000
  22 F= -.10733843E+04 E0= -.10733843E+04  d E =-.107338E+04  mag=     3.0000
  23 F= -.10733846E+04 E0= -.10733846E+04  d E =-.107338E+04  mag=     3.0000
  24 F= -.10733706E+04 E0= -.10733706E+04  d E =-.107337E+04  mag=     3.0000
  25 F= -.10733893E+04 E0= -.10733893E+04  d E =-.107339E+04  mag=     3.0000
  26 F= -.10733880E+04 E0= -.10733880E+04  d E =-.107339E+04  mag=     3.0000
   1 F= -.10733885E+04 E0= -.10733885E+04  d E =-.597572E-26  mag=     3.0000

       N       E                     dE             d eps       ncg     rms          rms(c)
DAV:   1    -0.107338850740E+04   -0.10734E+04   -0.34637E-05   496   0.226E-02    0.184E-02
DAV:   2    -0.107338850857E+04   -0.11731E-05   -0.12234E-05   496   0.120E-02    0.138E-02
DAV:   3    -0.107338850902E+04   -0.44396E-06   -0.46383E-06   496   0.656E-03
   1 F= -.10733885E+04 E0= -.10733885E+04  d E =-.597572E-26  mag=     3.0000

  free  energy   TOTEN  =     -1073.38850902 eV
  energy  without entropy=    -1073.38850902  energy(sigma->0) =    -1073.38850902
```

It has 1 hole more than the nominal charges would give. It started from PET-MAD's structure, with the bonds round one or two ions bent to hold the extra charge, slightly shaken. In 28 steps F fell by 0.80 eV, E0 ended at −1073.3885 eV, and the largest force ended at 0.173 eV/Å. The cell's moment is 3.00 μB, against 2.00 without the defect. The relaxation and the second sampling of k took 132 min of wall time on 16 CPU cores.

Its atoms are H 1 to 56, Sc 57 to 58, Fe 59 to 60, Co 61 to 62, Ga 63 to 64 and Cs 65 to 95. These are the relaxed atoms nearest to the defect, and any others that moved far, with the moments that VASP found in their spheres.

| Atom | From the defect (Å) | Offset x, y, z (Å) | Moved (Å) | Moment (μB) |
|---|---|---|---|---|
| H20 | 2.71 | −2.03 0.01 −1.80 | 0.23 | 0.00 |
| H30 | 2.77 | −2.34 1.47 −0.18 | 0.30 | 0.00 |
| Cs67 | 2.95 | −0.12 2.33 −1.80 | 1.13 | 0.00 |
| H21 | 3.06 | −1.49 −2.44 −1.08 | 0.21 | 0.00 |
| Cs88 | 3.10 | −1.68 −1.69 1.98 | 0.61 | 0.00 |
| H35 | 3.36 | 2.17 2.56 0.10 | 0.54 | 0.00 |
| Cs87 | 3.37 | 3.31 −0.37 0.55 | 0.43 | 0.00 |
| H43 | 3.43 | −3.40 −0.43 −0.13 | 0.20 | 0.00 |
| Co62 | 3.54 | −3.26 0.73 −1.16 | 0.14 | 0.00 |
| Cs76 | 3.57 | 1.10 −2.58 −2.20 | 0.38 | 0.00 |
| H3 | 3.72 | 1.18 −3.35 1.11 | 0.33 | 0.00 |
| H22 | 3.81 | 1.62 0.19 −3.44 | 0.31 | 0.00 |
| Cs81 | 3.87 | 0.25 3.00 2.43 | 0.24 | 0.00 |
| H56 | 4.05 | −1.37 0.87 3.72 | 1.00 | 0.00 |
| Cs75 | 5.12 | −1.88 0.68 −4.71 | 0.53 | 0.00 |
| H5 | 5.75 | −0.10 3.37 −4.66 | 0.40 | 0.00 |
| Fe59 | 6.26 | 4.92 −3.61 −1.38 | 0.19 | 2.17 |
| H53 | 6.63 | 4.26 −4.38 −2.58 | 0.45 | −0.03 |
| Cs70 | 6.65 | 4.37 −1.13 −4.89 | 0.32 | 0.00 |
| Cs92 | 7.33 | −3.25 4.58 −4.71 | 0.33 | 0.00 |

VASP's levels round the last filled one were these, in eV.

```
 spin component 1
 k-point     1 :       0.2300   -0.2720    0.4170
  band No.  band energies     occupation
    205      -0.2485      1.00000
    206      -0.2135      1.00000
    207      -0.1192      1.00000
    208      -0.0319      1.00000
    209      -0.0062      1.00000
    210       0.0020      1.00000
    211       1.7230      0.00000
    212       1.8242      0.00000
    213       2.4652      0.00000
    214       2.6311      0.00000
    215       2.7026      0.00000
    216       2.8043      0.00000
 spin component 2
 k-point     1 :       0.2300   -0.2720    0.4170
  band No.  band energies     occupation
    202      -0.1208      1.00000
    203      -0.0389      1.00000
    204      -0.0071      1.00000
    205      -0.0002      1.00000
    206       0.1018      1.00000
    207       0.2585      1.00000
    208       1.0438      0.00000
    209       1.1820      0.00000
    210       2.1533      0.00000
    211       2.4797      0.00000
    212       2.6018      0.00000
    213       2.6196      0.00000
```

The mean potential at the atoms differs from the perfect cell's so that +0.192 eV is added to each, and the perfect cell's highest filled level, 0.297 eV, is taken away. The shares are from VASP's projections on the atoms.

| Spin | Band | Level (eV) | Filling | Atoms spanned | Largest shares |
|---|---|---|---|---|---|
| up | 210 | −0.10 | 1.00 | 8.9 | Co62 24%, H13 15%, H27 13% |
| up | 211 | 1.62 | 0.00 | 3.4 | Fe59 48%, Sc58 23%, H53 7% |
| up | 212 | 1.72 | 0.00 | 3.4 | Fe59 48%, Sc58 24%, H40 6% |
| down | 207 | 0.15 | 1.00 | 1.1 | Fe60 94% |
| down | 208 | 0.94 | 0.00 | 1.2 | Fe59 90%, Sc58 4% |
| down | 209 | 1.08 | 0.00 | 1.2 | Fe59 91%, Sc58 6% |
| down | 210 | 2.05 | 0.00 | 3.2 | Fe59 43%, Sc58 34%, Co61 6% |

The extra carrier sits on Fe59, 6.3 Å away, so this state is a polaron at a distance from the defect, and a nearer ion might bind it more strongly.

E_defect − E_perfect = −1073.3885 − (−1099.7685) = 26.380 eV.

With the second sampling of k the same atoms gave this.

```
   1 F= -.10733824E+04 E0= -.10733824E+04  d E =-.844840E-26  mag=     3.0000
```

There the difference is −1073.3824 − (−1099.7644) = 26.382 eV. The error bar is √(0.002² + 0.007²), which is rounded to 0.01 eV.

Against the pure elements, with E_F = 0, E_f = 26.380 + (−24.561) = 1.82 ± 0.01 eV. It becomes 1.82 + (−0.51) = 1.31 eV when fixed by the rival phases.

##### Charge −1

VASP printed this energy after each step of the relaxation, in eV, and then these last iterations.

```
   1 F= -.10719182E+04 E0= -.10719182E+04  d E =-.942645E-20  mag=     2.0000
   1 F= -.10723477E+04 E0= -.10723477E+04  d E =-.107235E+04  mag=     2.0014
   2 F= -.10724209E+04 E0= -.10724209E+04  d E =-.107242E+04  mag=     1.9990
   3 F= -.10725504E+04 E0= -.10725504E+04  d E =-.107255E+04  mag=     1.9988
   4 F= -.10725710E+04 E0= -.10725710E+04  d E =-.107257E+04  mag=     2.0024
   5 F= -.10726091E+04 E0= -.10726091E+04  d E =-.107261E+04  mag=     2.0015
   6 F= -.10726256E+04 E0= -.10726256E+04  d E =-.107263E+04  mag=     1.9990
   7 F= -.10726422E+04 E0= -.10726422E+04  d E =-.107264E+04  mag=     1.9993
   8 F= -.10726545E+04 E0= -.10726545E+04  d E =-.107265E+04  mag=     1.9975
   9 F= -.10726607E+04 E0= -.10726607E+04  d E =-.107266E+04  mag=     2.0006
  10 F= -.10726680E+04 E0= -.10726680E+04  d E =-.107267E+04  mag=     2.0019
  11 F= -.10726750E+04 E0= -.10726750E+04  d E =-.107267E+04  mag=     2.0002
  12 F= -.10726813E+04 E0= -.10726813E+04  d E =-.107268E+04  mag=     1.9977
  13 F= -.10726860E+04 E0= -.10726860E+04  d E =-.107269E+04  mag=     2.0021
  14 F= -.10726908E+04 E0= -.10726908E+04  d E =-.107269E+04  mag=     1.9996
  15 F= -.10726970E+04 E0= -.10726970E+04  d E =-.107270E+04  mag=     2.0015
  16 F= -.10727020E+04 E0= -.10727020E+04  d E =-.107270E+04  mag=     1.9992
  17 F= -.10727063E+04 E0= -.10727063E+04  d E =-.107271E+04  mag=     2.0004
  18 F= -.10727102E+04 E0= -.10727102E+04  d E =-.107271E+04  mag=     1.9990
  19 F= -.10727139E+04 E0= -.10727139E+04  d E =-.107271E+04  mag=     2.0005
  20 F= -.10727180E+04 E0= -.10727180E+04  d E =-.107272E+04  mag=     2.0007
  21 F= -.10727202E+04 E0= -.10727202E+04  d E =-.107272E+04  mag=     1.9995
   1 F= -.10727235E+04 E0= -.10727235E+04  d E =-.155034E-13  mag=     2.0000
   1 F= -.10726650E+04 E0= -.10726650E+04  d E =-.247736E-25  mag=     2.0000
   1 F= -.10727201E+04 E0= -.10727201E+04  d E =-.323149E-23  mag=     2.0000
   1 F= -.10727233E+04 E0= -.10727233E+04  d E =-.905278E-23  mag=     2.0000
   1 F= -.10727265E+04 E0= -.10727265E+04  d E =-.110963E-23  mag=     2.0000
   1 F= -.10727265E+04 E0= -.10727265E+04  d E =-.732661E-21  mag=     2.0000

       N       E                     dE             d eps       ncg     rms          rms(c)
...
DAV:   8    -0.107272872161E+04    0.24168E-03   -0.29112E-02  1056   0.380E-01    0.231E-01
DAV:   9    -0.107272851493E+04    0.20668E-03   -0.65271E-03  1120   0.218E-01    0.159E-01
DAV:  10    -0.107272807431E+04    0.44063E-03   -0.71340E-04   720   0.956E-02    0.102E-01
DAV:  11    -0.107272620673E+04    0.18676E-02   -0.41813E-03  1024   0.320E-01    0.569E-02
DAV:  12    -0.107272647167E+04   -0.26494E-03   -0.54881E-03   960   0.142E-01    0.523E-02
DAV:  13    -0.107272645254E+04    0.19125E-04   -0.53901E-04   648   0.828E-02
   1 F= -.10727265E+04 E0= -.10727265E+04  d E =-.732661E-21  mag=     2.0000

  free  energy   TOTEN  =     -1072.72645254 eV
  energy  without entropy=    -1072.72645254  energy(sigma->0) =    -1072.72645254
```

At this charge every ion could keep its nominal one. It started from the perfect crystal's positions, slightly shaken. In 28 steps F fell by 0.81 eV, E0 ended at −1072.7265 eV, and the largest force ended at 0.161 eV/Å. The cell's moment is 2.00 μB, against 2.00 without the defect. The relaxation and the second sampling of k took 50 min of wall time on 16 CPU cores.

Its atoms are H 1 to 56, Sc 57 to 58, Fe 59 to 60, Co 61 to 62, Ga 63 to 64 and Cs 65 to 95. These are the relaxed atoms nearest to the defect, and any others that moved far, with the moments that VASP found in their spheres.

| Atom | From the defect (Å) | Offset x, y, z (Å) | Moved (Å) | Moment (μB) |
|---|---|---|---|---|
| H20 | 2.67 | −1.97 0.02 −1.80 | 0.24 | 0.00 |
| H30 | 2.76 | −2.29 1.52 −0.21 | 0.24 | 0.00 |
| H21 | 3.04 | −1.45 −2.44 −1.09 | 0.18 | 0.00 |
| Cs88 | 3.14 | −1.69 −1.64 2.08 | 0.61 | 0.00 |
| Cs67 | 3.21 | −0.14 2.59 −1.89 | 0.86 | 0.00 |
| H35 | 3.27 | 2.11 2.50 0.07 | 0.48 | 0.00 |
| H43 | 3.39 | −3.36 −0.40 −0.15 | 0.15 | 0.00 |
| Cs87 | 3.45 | 3.38 −0.51 0.45 | 0.32 | 0.00 |
| Co62 | 3.50 | −3.21 0.76 −1.19 | 0.15 | 0.00 |
| Cs76 | 3.64 | 1.22 −2.63 −2.20 | 0.27 | 0.00 |
| H3 | 3.69 | 1.08 −3.34 1.16 | 0.27 | 0.00 |
| H22 | 3.84 | 1.56 0.19 −3.50 | 0.35 | 0.00 |
| Cs81 | 3.84 | 0.15 3.02 2.36 | 0.29 | 0.00 |
| Sc57 | 4.03 | −3.15 −1.80 −1.76 | 0.13 | −0.03 |
| H56 | 4.32 | −1.60 1.08 3.87 | 1.31 | 0.00 |
| H36 | 4.53 | 2.61 1.09 3.54 | 0.32 | 0.00 |
| Cs79 | 4.87 | −4.00 1.62 2.27 | 0.47 | 0.00 |
| Cs75 | 5.03 | −1.69 0.62 −4.70 | 0.33 | 0.00 |
| Cs80 | 5.85 | −3.57 4.62 −0.42 | 0.32 | 0.00 |
| H53 | 6.62 | 4.27 −4.45 −2.41 | 0.32 | −0.02 |
| Cs70 | 6.70 | 4.43 −1.37 −4.83 | 0.49 | 0.00 |
| H4 | 7.30 | 1.06 −1.52 −7.06 | 0.39 | 0.00 |
| Cs92 | 7.33 | −3.15 4.63 −4.72 | 0.46 | 0.00 |
| H14 | 7.51 | 5.06 1.76 −5.27 | 0.47 | 0.00 |

VASP's levels round the last filled one were these, in eV.

```
 spin component 1
 k-point     1 :       0.2300   -0.2720    0.4170
  band No.  band energies     occupation
    205      -0.2165      1.00000
    206      -0.2038      1.00000
    207      -0.1809      1.00000
    208      -0.0891      1.00000
    209      -0.0749      1.00000
    210      -0.0592      1.00000
    211       2.5196      0.00000
    212       2.6169      0.00000
    213       2.6464      0.00000
    214       2.6941      0.00000
    215       2.8532      0.00000
    216       2.9235      0.00000
 spin component 2
 k-point     1 :       0.2300   -0.2720    0.4170
  band No.  band energies     occupation
    203      -0.0788      1.00000
    204      -0.0617      1.00000
    205       0.0316      1.00000
    206       0.0951      1.00000
    207       0.1860      1.00000
    208       0.2824      1.00000
    209       2.5420      0.00000
    210       2.5588      0.00000
    211       2.6588      0.00000
    212       2.7358      0.00000
    213       2.7828      0.00000
    214       2.8635      0.00000
```

The mean potential at the atoms differs from the perfect cell's so that +0.112 eV is added to each, and the perfect cell's highest filled level, 0.297 eV, is taken away. The shares are from VASP's projections on the atoms.

| Spin | Band | Level (eV) | Filling | Atoms spanned | Largest shares |
|---|---|---|---|---|---|
| up | 210 | −0.24 | 1.00 | 1.2 | Co62 90% |
| up | 211 | 2.33 | 0.00 | 7.6 | Fe60 27%, Co61 15%, Co62 11% |
| down | 208 | 0.10 | 1.00 | 1.1 | Fe59 94% |
| down | 209 | 2.36 | 0.00 | 3.8 | Fe60 45%, Sc58 15%, Sc57 14% |

VASP's potentials at the atoms were these, in eV.

```
       1 -36.1819       2 -36.4083       3 -34.3605       4 -37.5272       5 -34.4130
       6 -36.5094       7 -34.6228       8 -37.4827       9 -34.6184      10 -36.6757
      11 -36.7833      12 -36.2468      13 -34.2815      14 -34.3292      15 -36.7803
      16 -36.6441      17 -37.6426      18 -34.4070      19 -35.4294      20 -36.4647
      21 -35.3530      22 -34.3902      23 -37.7033      24 -36.3556      25 -36.0571
      26 -36.3348      27 -34.3547      28 -34.5175      29 -36.0528      30 -36.2535
      31 -34.6078      32 -37.5935      33 -34.6235      34 -36.5488      35 -34.4315
      36 -37.4753      37 -34.5191      38 -36.7281      39 -36.6814      40 -36.1268
      41 -34.3397      42 -34.3827      43 -36.7254      44 -36.7131      45 -37.5856
      46 -34.4762      47 -35.3713      48 -36.6406      49 -35.4881      50 -34.5627
      51 -37.6932      52 -36.2050      53 -35.9921      54 -36.3735      55 -34.5244
      56 -34.3655      57 -54.1609      58 -54.1319      59 -52.6012      60 -52.6905
      61 -91.6470      62 -91.5316      63 -74.1103      64 -74.1025      65 -56.7227
      66 -56.5302      67 -56.4764      68 -56.4345      69 -56.0582      70 -56.4179
      71 -55.8811      72 -56.6189      73 -56.3650      74 -56.2804      75 -56.3714
      76 -56.2069      77 -56.6133      78 -56.4361      79 -55.9757      80 -56.4653
      81 -56.5850      82 -56.6005      83 -56.2349      84 -56.1040      85 -56.6056
      86 -55.9636      87 -56.5595      88 -56.3462      89 -56.3557      90 -56.2485
      91 -56.4693      92 -56.5514      93 -56.7323      94 -56.1501      95 -56.5327
```

The point-charge model gives +0.154 eV for the images. Beyond 6.05 Å the 57 far atoms' potentials differ from the model's by +0.086 V, with a scatter of 0.074 V. So E_corr = 0.154 − (−1)(0.086) = +0.240 eV.

E_defect − E_perfect = −1072.7265 − (−1099.7685) = 27.042 eV.

With the second sampling of k the same atoms gave this.

```
   1 F= -.10727192E+04 E0= -.10727192E+04  d E =-.160275E-18  mag=     2.0005
```

There the difference is −1072.7192 − (−1099.7644) = 27.045 eV. The error bar is √(0.003² + 0.074² + 0.003²), which is rounded to 0.08 eV.

Against the pure elements, with E_F = 0, E_f = 27.042 + (0.240) + (−24.561) + (−1)(0.310) = 2.41 ± 0.08 eV. It becomes 2.41 + (−0.51) = 1.90 eV when fixed by the rival phases.

##### Its transition levels

Its lowest states cross where E_F = (1.82 − (1.43))/1 = 0.39 eV, from +1 to 0 and E_F = (2.41 − (1.82))/1 = 0.59 eV, from 0 to −1.

#### The Cs interstitial, from void 1

##### Charge +1

VASP printed this energy after each step of the relaxation, in eV, and then these last iterations.

```
   1 F= -.11267590E+04 E0= -.11267590E+04  d E =-.197991E-40  mag=     2.0000
   1 F= -.11267573E+04 E0= -.11267573E+04  d E =-.112676E+04  mag=     2.0013
   2 F= -.11268829E+04 E0= -.11268829E+04  d E =-.112688E+04  mag=     2.0001
   3 F= -.11268689E+04 E0= -.11268689E+04  d E =-.112687E+04  mag=     2.0004
   4 F= -.11269240E+04 E0= -.11269240E+04  d E =-.112692E+04  mag=     2.0001
   5 F= -.11269192E+04 E0= -.11269192E+04  d E =-.112692E+04  mag=     2.0001
   6 F= -.11269450E+04 E0= -.11269450E+04  d E =-.112694E+04  mag=     2.0001
   7 F= -.11269534E+04 E0= -.11269534E+04  d E =-.112695E+04  mag=     1.9998
   8 F= -.11269651E+04 E0= -.11269651E+04  d E =-.112697E+04  mag=     2.0000
   9 F= -.11269710E+04 E0= -.11269710E+04  d E =-.112697E+04  mag=     1.9998
  10 F= -.11269780E+04 E0= -.11269780E+04  d E =-.112698E+04  mag=     2.0004
  11 F= -.11269827E+04 E0= -.11269827E+04  d E =-.112698E+04  mag=     1.9997
  12 F= -.11269869E+04 E0= -.11269869E+04  d E =-.112699E+04  mag=     2.0001
  13 F= -.11269906E+04 E0= -.11269906E+04  d E =-.112699E+04  mag=     1.9996
  14 F= -.11269932E+04 E0= -.11269932E+04  d E =-.112699E+04  mag=     1.9995
  15 F= -.11269928E+04 E0= -.11269928E+04  d E =-.112699E+04  mag=     1.9998
  16 F= -.11269972E+04 E0= -.11269972E+04  d E =-.112700E+04  mag=     1.9999
  17 F= -.11269968E+04 E0= -.11269968E+04  d E =-.112700E+04  mag=     2.0001
  18 F= -.11270004E+04 E0= -.11270004E+04  d E =-.112700E+04  mag=     2.0000
  19 F= -.11270009E+04 E0= -.11270009E+04  d E =-.112700E+04  mag=     1.9999
  20 F= -.11270037E+04 E0= -.11270037E+04  d E =-.112700E+04  mag=     2.0001
  21 F= -.11270042E+04 E0= -.11270042E+04  d E =-.112700E+04  mag=     1.9999
   1 F= -.11270070E+04 E0= -.11270070E+04  d E =-.192392E-40  mag=     2.0000
   1 F= -.11269219E+04 E0= -.11269219E+04  d E =-.616645E-45  mag=     1.9998
   1 F= -.11270047E+04 E0= -.11270047E+04  d E =-.159088E-43  mag=     2.0000

       N       E                     dE             d eps       ncg     rms          rms(c)
...
DAV:  11    -0.112700283247E+04    0.48048E-02   -0.13619E-01  1152   0.867E-01    0.301E-01
DAV:  12    -0.112700583212E+04   -0.29997E-02   -0.42240E-02  1152   0.463E-01    0.204E-01
DAV:  13    -0.112700466315E+04    0.11690E-02   -0.48622E-03  1240   0.261E-01    0.132E-01
DAV:  14    -0.112700450903E+04    0.15412E-03   -0.37448E-03   984   0.175E-01    0.909E-02
DAV:  15    -0.112700470219E+04   -0.19316E-03   -0.28613E-03  1144   0.134E-01    0.509E-02
DAV:  16    -0.112700471958E+04   -0.17389E-04   -0.37110E-04   568   0.590E-02
   1 F= -.11270047E+04 E0= -.11270047E+04  d E =-.159088E-43  mag=     2.0000

  free  energy   TOTEN  =     -1127.00471958 eV
  energy  without entropy=    -1127.00471958  energy(sigma->0) =    -1127.00471958
```

At this charge every ion could keep its nominal one. It started from PET-MAD's structure, slightly shaken. In 25 steps F fell by 0.25 eV, E0 ended at −1127.0047 eV, and the largest force ended at 0.107 eV/Å. The cell's moment is 2.00 μB, against 2.00 without the defect. The relaxation and the second sampling of k took 56 min of wall time on 16 CPU cores.

Its atoms are H 1 to 56, Sc 57 to 58, Fe 59 to 60, Co 61 to 62, Ga 63 to 64 and Cs 65 to 97. These are the relaxed atoms nearest to the defect, and any others that moved far, with the moments that VASP found in their spheres.

| Atom | From the defect (Å) | Offset x, y, z (Å) | Moved (Å) | Moment (μB) |
|---|---|---|---|---|
| Cs97 (the defect's) | 0.00 | 0.00 0.00 0.00 |  | 0.00 |
| H42 | 3.01 | 1.21 −2.49 1.19 | 0.25 | 0.00 |
| H13 | 3.07 | 2.94 0.13 −0.87 | 0.30 | 0.00 |
| H8 | 3.15 | 1.09 2.79 −0.97 | 0.56 | 0.00 |
| H28 | 3.16 | −2.46 1.73 −0.97 | 0.26 | 0.00 |
| H31 | 3.20 | −0.85 −1.73 −2.55 | 0.38 | 0.00 |
| H37 | 3.59 | 0.47 0.70 3.49 | 0.56 | 0.00 |
| H33 | 3.64 | −3.13 −1.22 1.41 | 0.31 | 0.00 |
| Cs68 | 3.68 | −2.44 1.78 2.10 | 0.79 | 0.00 |
| H17 | 3.77 | −0.03 3.56 1.25 | 0.49 | 0.00 |
| Ga63 | 3.80 | 1.33 3.53 0.42 | 0.11 | 0.00 |
| H23 | 3.89 | 2.46 2.75 1.24 | 0.27 | 0.00 |
| Cs93 | 3.92 | 3.32 −0.23 2.07 | 0.25 | 0.00 |
| Cs87 | 4.02 | 2.48 −2.74 −1.57 | 0.12 | 0.00 |
| Cs94 | 4.03 | −1.58 −3.71 −0.02 | 0.66 | 0.00 |
| H4 | 5.33 | 1.84 5.00 0.16 | 0.57 | 0.00 |
| Cs91 | 6.67 | −5.03 −3.96 1.88 | 0.41 | 0.00 |
| H32 | 7.10 | −2.13 −6.71 −0.96 | 0.91 | 0.00 |
| H36 | 9.34 | −9.15 1.87 −0.03 | 0.77 | 0.00 |

VASP's levels round the last filled one were these, in eV.

```
 spin component 1
 k-point     1 :       0.2300   -0.2720    0.4170
  band No.  band energies     occupation
    213       0.0322      1.00000
    214       0.0455      1.00000
    215       0.0661      1.00000
    216       0.0675      1.00000
    217       0.0912      1.00000
    218       0.1037      1.00000
    219       2.7303      0.00000
    220       2.8145      0.00000
    221       2.8482      0.00000
    222       2.9066      0.00000
    223       3.0534      0.00000
    224       3.1292      0.00000
 spin component 2
 k-point     1 :       0.2300   -0.2720    0.4170
  band No.  band energies     occupation
    211       0.0895      1.00000
    212       0.1023      1.00000
    213       0.2375      1.00000
    214       0.3132      1.00000
    215       0.3807      1.00000
    216       0.4717      1.00000
    217       2.7253      0.00000
    218       2.7816      0.00000
    219       2.8875      0.00000
    220       2.9093      0.00000
    221       2.9708      0.00000
    222       3.0808      0.00000
```

The mean potential at the atoms differs from the perfect cell's so that −0.125 eV is added to each, and the perfect cell's highest filled level, 0.297 eV, is taken away. The shares are from VASP's projections on the atoms.

| Spin | Band | Level (eV) | Filling | Atoms spanned | Largest shares |
|---|---|---|---|---|---|
| up | 218 | −0.32 | 1.00 | 1.2 | Co61 89% |
| up | 219 | 2.31 | 0.00 | 7.2 | Fe60 28%, Co62 16%, Sc57 11% |
| down | 216 | 0.05 | 1.00 | 1.1 | Fe59 94% |
| down | 217 | 2.30 | 0.00 | 2.5 | Fe60 58%, Sc57 23%, Co62 6% |

VASP's potentials at the atoms were these, in eV.

```
       1 -35.9383       2 -36.1598       3 -34.2277       4 -37.3750       5 -34.2508
       6 -36.4826       7 -34.2586       8 -37.2947       9 -34.3029      10 -36.4121
      11 -36.5007      12 -35.9363      13 -34.2763      14 -34.1021      15 -36.4867
      16 -36.4478      17 -37.3830      18 -34.1706      19 -35.2736      20 -36.4329
      21 -35.2064      22 -34.2278      23 -37.3931      24 -36.0497      25 -35.8616
      26 -36.0908      27 -34.2208      28 -34.2723      29 -35.9022      30 -36.1352
      31 -34.3337      32 -37.2210      33 -34.2885      34 -36.2063      35 -34.1806
      36 -37.2099      37 -34.2930      38 -36.5286      39 -36.5553      40 -35.9367
      41 -34.0571      42 -34.1582      43 -36.5696      44 -36.5274      45 -37.2545
      46 -34.2129      47 -35.1290      48 -36.4290      49 -35.1808      50 -34.1784
      51 -37.3541      52 -36.1003      53 -35.7660      54 -36.0658      55 -34.2706
      56 -34.0998      57 -54.0186      58 -54.0092      59 -52.4034      60 -52.4939
      61 -91.3718      62 -91.4032      63 -73.8715      64 -73.7713      65 -56.2767
      66 -56.0975      67 -56.2681      68 -56.1463      69 -55.7585      70 -56.2261
      71 -55.7767      72 -56.3120      73 -55.9487      74 -56.0701      75 -56.0139
      76 -56.0377      77 -56.3217      78 -56.3309      79 -55.9276      80 -56.3578
      81 -56.2067      82 -56.0630      83 -56.3870      84 -56.0415      85 -55.7140
      86 -56.2728      87 -55.8102      88 -56.2384      89 -56.0537      90 -56.0800
      91 -56.1081      92 -56.1148      93 -56.4297      94 -56.2939      95 -55.9106
      96 -56.3855      97 -56.3119
```

The point-charge model gives +0.154 eV for the images. Beyond 6.05 Å the 64 far atoms' potentials differ from the model's by −0.088 V, with a scatter of 0.040 V. So E_corr = 0.154 − (+1)(−0.088) = +0.242 eV.

E_defect − E_perfect = −1127.0047 − (−1099.7685) = −27.236 eV.

With the second sampling of k the same atoms gave this.

```
   1 F= -.11269965E+04 E0= -.11269965E+04  d E =-.787620E-32  mag=     2.0000
```

There the difference is −1126.9965 − (−1099.7644) = −27.232 eV. The error bar is √(0.004² + 0.040² + 0.006²), which is rounded to 0.04 eV.

Against the pure elements, with E_F = 0, E_f = −27.236 + (0.242) − (−24.561) + (+1)(0.310) = −2.12 ± 0.04 eV. It becomes −2.12 − (−0.51) = −1.61 eV when fixed by the rival phases.

##### Charge 0

VASP printed this energy after each step of the relaxation, in eV, and then these last iterations.

```
   1 F= -.11242790E+04 E0= -.11242790E+04  d E =-.519143E-14  mag=     0.9988
   1 F= -.11241412E+04 E0= -.11241412E+04  d E =-.112414E+04  mag=     1.0044
   2 F= -.11245618E+04 E0= -.11245618E+04  d E =-.112456E+04  mag=     1.0001
   3 F= -.11244297E+04 E0= -.11244297E+04  d E =-.112443E+04  mag=     0.9981
   4 F= -.11246768E+04 E0= -.11246768E+04  d E =-.112468E+04  mag=     1.0005
   5 F= -.11246442E+04 E0= -.11246442E+04  d E =-.112464E+04  mag=     0.9990
   6 F= -.11247101E+04 E0= -.11247101E+04  d E =-.112471E+04  mag=     0.9994
   7 F= -.11247217E+04 E0= -.11247217E+04  d E =-.112472E+04  mag=     1.0000
   8 F= -.11247382E+04 E0= -.11247382E+04  d E =-.112474E+04  mag=     1.0005
   9 F= -.11247477E+04 E0= -.11247477E+04  d E =-.112475E+04  mag=     1.0007
  10 F= -.11247626E+04 E0= -.11247626E+04  d E =-.112476E+04  mag=     1.0002
  11 F= -.11247740E+04 E0= -.11247740E+04  d E =-.112477E+04  mag=     0.9993
  12 F= -.11247803E+04 E0= -.11247803E+04  d E =-.112478E+04  mag=     1.0011
  13 F= -.11247863E+04 E0= -.11247863E+04  d E =-.112479E+04  mag=     0.9990
  14 F= -.11247900E+04 E0= -.11247900E+04  d E =-.112479E+04  mag=     1.0016
  15 F= -.11247960E+04 E0= -.11247960E+04  d E =-.112480E+04  mag=     0.9998
  16 F= -.11247971E+04 E0= -.11247971E+04  d E =-.112480E+04  mag=     0.9989
  17 F= -.11248030E+04 E0= -.11248030E+04  d E =-.112480E+04  mag=     1.0004
  18 F= -.11248003E+04 E0= -.11248003E+04  d E =-.112480E+04  mag=     1.0000
  19 F= -.11248065E+04 E0= -.11248065E+04  d E =-.112481E+04  mag=     1.0004
  20 F= -.11248036E+04 E0= -.11248036E+04  d E =-.112480E+04  mag=     1.0005
  21 F= -.11248100E+04 E0= -.11248100E+04  d E =-.112481E+04  mag=     1.0000
  22 F= -.11248070E+04 E0= -.11248070E+04  d E =-.112481E+04  mag=     1.0001
  23 F= -.11248139E+04 E0= -.11248139E+04  d E =-.112481E+04  mag=     0.9999
  24 F= -.11248128E+04 E0= -.11248128E+04  d E =-.112481E+04  mag=     0.9996
  25 F= -.11248166E+04 E0= -.11248166E+04  d E =-.112482E+04  mag=     1.0002
  26 F= -.11248184E+04 E0= -.11248184E+04  d E =-.112482E+04  mag=     1.0000
   1 F= -.11248211E+04 E0= -.11248211E+04  d E =-.139828E-17  mag=     1.0000

       N       E                     dE             d eps       ncg     rms          rms(c)
...
DAV:   7    -0.112482178864E+04    0.72619E-02   -0.13891E-02  1104   0.434E-01    0.140E-01
DAV:   8    -0.112482243058E+04   -0.64194E-03   -0.13411E-02  1248   0.233E-01    0.171E-01
DAV:   9    -0.112482214368E+04    0.28690E-03   -0.14005E-03  1000   0.105E-01    0.104E-01
DAV:  10    -0.112482152213E+04    0.62155E-03   -0.69050E-04   752   0.137E-01    0.608E-02
DAV:  11    -0.112482100021E+04    0.52192E-03   -0.26023E-03  1080   0.169E-01    0.413E-02
DAV:  12    -0.112482114013E+04   -0.13992E-03   -0.19176E-03  1016   0.885E-02
   1 F= -.11248211E+04 E0= -.11248211E+04  d E =-.139828E-17  mag=     1.0000

  free  energy   TOTEN  =     -1124.82114013 eV
  energy  without entropy=    -1124.82114013  energy(sigma->0) =    -1124.82114013
```

It has 1 electron more than the nominal charges would give. It started from PET-MAD's structure, with the bonds round one or two ions bent to hold the extra charge, slightly shaken. In 28 steps F fell by 0.54 eV, E0 ended at −1124.8211 eV, and the largest force ended at 0.050 eV/Å. The cell's moment is 1.00 μB, against 2.00 without the defect. The relaxation and the second sampling of k took 44 min of wall time on 16 CPU cores.

Its atoms are H 1 to 56, Sc 57 to 58, Fe 59 to 60, Co 61 to 62, Ga 63 to 64 and Cs 65 to 97. These are the relaxed atoms nearest to the defect, and any others that moved far, with the moments that VASP found in their spheres.

| Atom | From the defect (Å) | Offset x, y, z (Å) | Moved (Å) | Moment (μB) |
|---|---|---|---|---|
| Cs97 (the defect's) | 0.00 | 0.00 0.00 0.00 |  | 0.00 |
| H42 | 3.02 | 1.25 −2.55 1.02 | 0.33 | 0.00 |
| H28 | 3.15 | −2.37 1.63 −1.29 | 0.28 | 0.00 |
| H13 | 3.18 | 3.02 0.03 −0.99 | 0.36 | 0.00 |
| H8 | 3.20 | 1.18 2.75 −1.13 | 0.59 | 0.00 |
| H31 | 3.35 | −0.80 −1.84 −2.68 | 0.42 | 0.00 |
| H33 | 3.47 | −2.99 −1.29 1.19 | 0.33 | 0.00 |
| H17 | 3.53 | 0.00 3.36 1.10 | 0.59 | 0.00 |
| H37 | 3.67 | 0.86 0.49 3.53 | 0.23 | 0.00 |
| Ga63 | 3.69 | 1.38 3.40 0.31 | 0.18 | 0.00 |
| H23 | 3.77 | 2.51 2.59 1.10 | 0.33 | 0.00 |
| Cs68 | 3.86 | −2.92 1.81 1.75 | 1.39 | 0.00 |
| Cs93 | 3.93 | 3.43 −0.39 1.90 | 0.27 | 0.00 |
| Cs94 | 4.08 | −1.39 −3.82 −0.25 | 0.64 | 0.00 |
| H4 | 5.25 | 1.88 4.90 0.15 | 0.77 | 0.00 |
| Cs86 | 5.88 | 1.21 −5.46 1.82 | 0.32 | 0.00 |
| Fe60 | 6.72 | 3.23 −2.49 −5.34 | 0.07 | 0.00 |
| Cs75 | 6.76 | −0.43 6.48 1.87 | 0.33 | 0.00 |
| H32 | 7.27 | −2.03 −6.87 −1.24 | 1.00 | 0.00 |
| H22 | 7.47 | 2.21 6.23 3.48 | 0.30 | 0.00 |
| H51 | 7.70 | −7.04 2.99 0.93 | 0.31 | 0.00 |
| H45 | 7.71 | −3.39 −6.86 0.98 | 0.30 | 0.00 |
| H36 | 9.17 | −9.00 1.72 −0.23 | 0.79 | 0.00 |

VASP's levels round the last filled one were these, in eV.

```
 spin component 1
 k-point     1 :       0.2300   -0.2720    0.4170
  band No.  band energies     occupation
    213       0.0481      1.00000
    214       0.2228      1.00000
    215       0.2599      1.00000
    216       1.0776      1.00000
    217       1.3214      1.00000
    218       1.3358      1.00000
    219       2.7253      0.00000
    220       2.8123      0.00000
    221       3.0343      0.00000
    222       3.0971      0.00000
    223       3.1237      0.00000
    224       3.1682      0.00000
 spin component 2
 k-point     1 :       0.2300   -0.2720    0.4170
  band No.  band energies     occupation
    212       0.2292      1.00000
    213       0.2600      1.00000
    214       0.4335      1.00000
    215       1.0774      1.00000
    216       1.3214      1.00000
    217       1.3356      1.00000
    218       2.6346      0.00000
    219       2.8765      0.00000
    220       2.9292      0.00000
    221       3.0954      0.00000
    222       3.1157      0.00000
    223       3.2141      0.00000
```

The mean potential at the atoms differs from the perfect cell's so that −0.186 eV is added to each, and the perfect cell's highest filled level, 0.297 eV, is taken away. The shares are from VASP's projections on the atoms.

| Spin | Band | Level (eV) | Filling | Atoms spanned | Largest shares |
|---|---|---|---|---|---|
| up | 216 | 0.59 | 1.00 | 1.1 | Fe60 93%, Sc57 4% |
| up | 217 | 0.84 | 1.00 | 1.1 | Fe60 96% |
| up | 218 | 0.85 | 1.00 | 1.1 | Fe60 97% |
| up | 219 | 2.24 | 0.00 | 4.4 | Fe59 38%, Sc58 20%, Co61 20% |
| down | 215 | 0.59 | 1.00 | 1.1 | Fe60 93%, Sc57 4% |
| down | 216 | 0.84 | 1.00 | 1.1 | Fe60 97% |
| down | 217 | 0.85 | 1.00 | 1.1 | Fe60 97% |
| down | 218 | 2.15 | 0.00 | 2.3 | Fe59 57%, Sc58 33%, Co61 3% |

The extra carrier sits on Fe60, 6.7 Å away, so this state is a polaron at a distance from the defect, and a nearer ion might bind it more strongly.

E_defect − E_perfect = −1124.8211 − (−1099.7685) = −25.053 eV.

With the second sampling of k the same atoms gave this.

```
   1 F= -.11248137E+04 E0= -.11248137E+04  d E =-.228363E-51  mag=     0.9999
```

There the difference is −1124.8137 − (−1099.7644) = −25.049 eV. The error bar is √(0.003² + 0.004²), which is rounded to 0.01 eV.

Against the pure elements, with E_F = 0, E_f = −25.053 − (−24.561) = −0.49 ± 0.01 eV. It becomes −0.49 − (−0.51) = 0.02 eV when fixed by the rival phases.

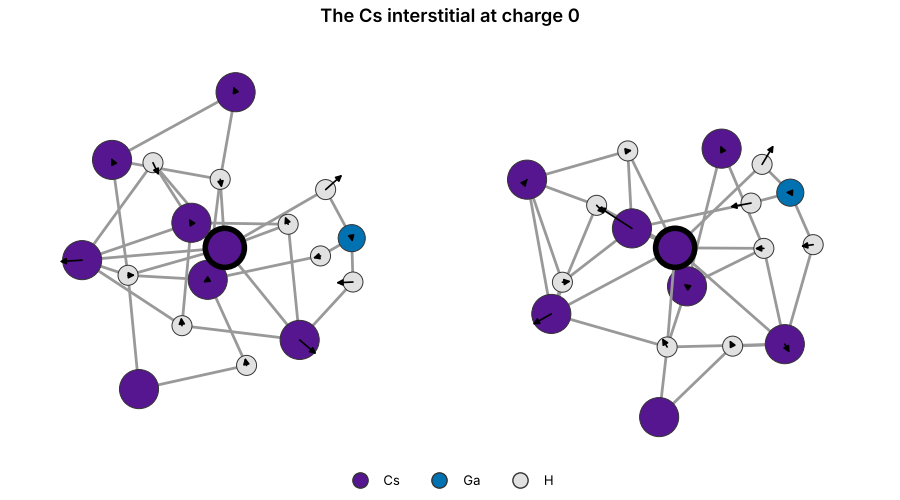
The relaxed atoms within 4.6 Å of the Cs interstitial at charge 0, in two views. The defect's own atom has a thick black ring. An arrow starts at an atom's new place and shows the move that brought it there, at true scale, where that is over 0.1 Å.

##### Charge −1

VASP printed this energy after each step of the relaxation, in eV, and then these last iterations.

```
   1 F= -.11217929E+04 E0= -.11217929E+04  d E =-.251799E-57  mag=    -0.0019
   1 F= -.11217895E+04 E0= -.11217895E+04  d E =-.112179E+04  mag=     0.0000
   2 F= -.11224463E+04 E0= -.11224463E+04  d E =-.112245E+04  mag=    -0.0000
   3 F= -.11223692E+04 E0= -.11223692E+04  d E =-.112237E+04  mag=    -0.0000
   4 F= -.11225266E+04 E0= -.11225266E+04  d E =-.112253E+04  mag=    -0.0000
   5 F= -.11225455E+04 E0= -.11225455E+04  d E =-.112255E+04  mag=     0.0000
   6 F= -.11225720E+04 E0= -.11225720E+04  d E =-.112257E+04  mag=    -0.0000
   7 F= -.11225761E+04 E0= -.11225761E+04  d E =-.112258E+04  mag=     0.0000
   8 F= -.11225925E+04 E0= -.11225925E+04  d E =-.112259E+04  mag=    -0.0001
   9 F= -.11225990E+04 E0= -.11225990E+04  d E =-.112260E+04  mag=     0.0000
  10 F= -.11226132E+04 E0= -.11226132E+04  d E =-.112261E+04  mag=     0.0000
  11 F= -.11226198E+04 E0= -.11226198E+04  d E =-.112262E+04  mag=    -0.0000
  12 F= -.11226266E+04 E0= -.11226266E+04  d E =-.112263E+04  mag=     0.0000
  13 F= -.11226306E+04 E0= -.11226306E+04  d E =-.112263E+04  mag=     0.0000
  14 F= -.11226358E+04 E0= -.11226358E+04  d E =-.112264E+04  mag=     0.0000
  15 F= -.11226383E+04 E0= -.11226383E+04  d E =-.112264E+04  mag=    -0.0000
  16 F= -.11226410E+04 E0= -.11226410E+04  d E =-.112264E+04  mag=     0.0000
  17 F= -.11226437E+04 E0= -.11226437E+04  d E =-.112264E+04  mag=     0.0000
  18 F= -.11226444E+04 E0= -.11226444E+04  d E =-.112264E+04  mag=    -0.0000
  19 F= -.11226462E+04 E0= -.11226462E+04  d E =-.112265E+04  mag=    -0.0000
  20 F= -.11226472E+04 E0= -.11226472E+04  d E =-.112265E+04  mag=     0.0000
  21 F= -.11226505E+04 E0= -.11226505E+04  d E =-.112265E+04  mag=    -0.0000
  22 F= -.11226514E+04 E0= -.11226514E+04  d E =-.112265E+04  mag=     0.0000
   1 F= -.11226533E+04 E0= -.11226533E+04  d E =-.106434E-32  mag=     0.0000
   1 F= -.11225722E+04 E0= -.11225722E+04  d E =-.461067E-28  mag=    -0.0000
   1 F= -.11226523E+04 E0= -.11226523E+04  d E =-.120074E-29  mag=    -0.0000
   1 F= -.11226558E+04 E0= -.11226558E+04  d E =-.237127E-21  mag=    -0.0000
   1 F= -.11226325E+04 E0= -.11226325E+04  d E =-.223218E-23  mag=    -0.0000
   1 F= -.11226570E+04 E0= -.11226570E+04  d E =-.816171E-39  mag=    -0.0000
   1 F= -.11226562E+04 E0= -.11226562E+04  d E =-.131194E-28  mag=     0.0000

       N       E                     dE             d eps       ncg     rms          rms(c)
...
DAV:   7    -0.112265827833E+04    0.95766E-02   -0.17582E-02  1112   0.540E-01    0.147E-01
DAV:   8    -0.112265798573E+04    0.29260E-03   -0.15826E-02  1168   0.279E-01    0.151E-01
DAV:   9    -0.112265768435E+04    0.30138E-03   -0.13051E-03   896   0.127E-01    0.102E-01
DAV:  10    -0.112265604118E+04    0.16432E-02   -0.26217E-03   944   0.263E-01    0.499E-02
DAV:  11    -0.112265613262E+04   -0.91442E-04   -0.45030E-03  1008   0.140E-01    0.536E-02
DAV:  12    -0.112265615759E+04   -0.24967E-04   -0.75760E-04   704   0.882E-02
   1 F= -.11226562E+04 E0= -.11226562E+04  d E =-.131194E-28  mag=     0.0000

  free  energy   TOTEN  =     -1122.65615759 eV
  energy  without entropy=    -1122.65615759  energy(sigma->0) =    -1122.65615759
```

It has 2 electrons more than the nominal charges would give. It started from PET-MAD's structure, with the bonds round one or two ions bent to hold the extra charge, slightly shaken. In 30 steps F fell by 0.86 eV, E0 ended at −1122.6562 eV, and the largest force ended at 0.092 eV/Å. The cell's moment is 0.00 μB, against 2.00 without the defect. The relaxation and the second sampling of k took 80 min of wall time on 16 CPU cores.

Its atoms are H 1 to 56, Sc 57 to 58, Fe 59 to 60, Co 61 to 62, Ga 63 to 64 and Cs 65 to 97. These are the relaxed atoms nearest to the defect, and any others that moved far, with the moments that VASP found in their spheres.

| Atom | From the defect (Å) | Offset x, y, z (Å) | Moved (Å) | Moment (μB) |
|---|---|---|---|---|
| Cs97 (the defect's) | 0.00 | 0.00 0.00 0.00 |  | 0.00 |
| H42 | 3.02 | 1.21 −2.57 1.01 | 0.34 | 0.00 |
| H13 | 3.15 | 2.98 0.01 −1.00 | 0.35 | 0.00 |
| H28 | 3.17 | −2.42 1.63 −1.26 | 0.26 | 0.00 |
| H8 | 3.19 | 1.13 2.75 −1.17 | 0.64 | 0.00 |
| H31 | 3.24 | −0.76 −1.77 −2.61 | 0.53 | 0.00 |
| H33 | 3.51 | −3.02 −1.33 1.22 | 0.34 | 0.00 |
| H37 | 3.53 | 0.73 0.50 3.42 | 0.37 | 0.00 |
| H17 | 3.54 | −0.05 3.38 1.05 | 0.57 | 0.00 |
| Ga63 | 3.66 | 1.33 3.40 0.27 | 0.19 | 0.00 |
| H23 | 3.69 | 2.44 2.56 1.07 | 0.36 | 0.00 |
| Cs68 | 3.81 | −2.88 1.75 1.78 | 1.30 | 0.00 |
| Cs93 | 3.92 | 3.41 −0.38 1.90 | 0.27 | 0.00 |
| Cs94 | 4.07 | −1.45 −3.80 −0.23 | 0.58 | 0.00 |
| H4 | 5.23 | 1.87 4.88 0.11 | 0.72 | 0.00 |
| Cs91 | 6.62 | −4.85 −4.14 1.77 | 0.30 | 0.00 |
| Cs75 | 6.75 | −0.46 6.46 1.88 | 0.34 | 0.00 |
| H32 | 7.22 | −2.08 −6.82 −1.17 | 0.91 | 0.00 |
| H51 | 7.76 | −7.10 2.99 0.97 | 0.30 | 0.00 |
| Fe59 | 8.05 | 5.67 2.39 5.19 | 0.04 | 0.00 |
| H36 | 9.22 | −9.05 1.73 −0.23 | 0.75 | 0.00 |

VASP's levels round the last filled one were these, in eV. The second spin's were the same.

```
 spin component 1
 k-point     1 :       0.2300   -0.2720    0.4170
  band No.  band energies     occupation
    213       0.9958      1.00000
    214       1.0970      1.00000
    215       1.2401      1.00000
    216       1.2556      1.00000
    217       1.3548      1.00000
    218       1.3811      1.00000
    219       2.9720      0.00000
    220       3.0031      0.00000
    221       3.0720      0.00000
    222       3.0841      0.00000
    223       3.2060      0.00000
    224       3.2727      0.00000
```

The mean potential at the atoms differs from the perfect cell's so that −0.245 eV is added to each, and the perfect cell's highest filled level, 0.297 eV, is taken away. The shares are from VASP's projections on the atoms.

| Band | Level (eV) | Filling | Atoms spanned | Largest shares |
|---|---|---|---|---|
| 213 | 0.45 | 1.00 | 1.2 | Fe60 93%, Sc57 4% |
| 214 | 0.56 | 1.00 | 1.2 | Fe59 92%, Sc58 5% |
| 215 | 0.70 | 1.00 | 1.1 | Fe60 97% |
| 216 | 0.71 | 1.00 | 1.1 | Fe60 97% |
| 217 | 0.81 | 1.00 | 1.1 | Fe59 96% |
| 218 | 0.84 | 1.00 | 1.1 | Fe59 96% |
| 219 | 2.43 | 0.00 | 6.1 | Co61 34%, Co62 16%, Sc58 10% |

An extra carrier sits on Fe59, 8.0 Å away, so this state is a polaron at a distance from the defect, and a nearer ion might bind it more strongly.

VASP's potentials at the atoms were these, in eV.

```
       1 -34.9602       2 -36.0990       3 -34.2809       4 -37.5217       5 -34.3529
       6 -35.6269       7 -34.3552       8 -37.3867       9 -34.4406      10 -35.6240
      11 -36.3852      12 -34.9315      13 -34.3696      14 -34.2009      15 -36.4049
      16 -35.6833      17 -37.4834      18 -34.2713      19 -35.0748      20 -36.3125
      21 -34.9904      22 -34.3276      23 -37.5155      24 -35.9935      25 -34.9480
      26 -35.9790      27 -34.3244      28 -34.4036      29 -34.9036      30 -36.0531
      31 -34.4405      32 -37.3972      33 -34.4698      34 -35.4596      35 -34.2803
      36 -37.3677      37 -34.3321      38 -35.7696      39 -36.4526      40 -34.8675
      41 -34.2111      42 -34.2668      43 -36.4379      44 -35.7751      45 -37.3799
      46 -34.3537      47 -34.9699      48 -36.3655      49 -35.0145      50 -34.3602
      51 -37.5503      52 -36.0085      53 -34.7681      54 -35.9852      55 -34.4484
      56 -34.2476      57 -53.6182      58 -53.6219      59 -50.8851      60 -50.9924
      61 -91.2727      62 -91.2675      63 -73.9975      64 -73.9716      65 -56.3647
      66 -56.1644      67 -56.2228      68 -56.2675      69 -55.8467      70 -56.2362
      71 -55.7225      72 -56.2486      73 -56.0671      74 -55.9523      75 -56.0852
      76 -55.9647      77 -56.4691      78 -56.3924      79 -56.0144      80 -56.2636
      81 -56.3974      82 -56.1050      83 -56.3793      84 -56.0840      85 -55.8159
      86 -56.3535      87 -55.7432      88 -56.1771      89 -56.1602      90 -56.0149
      91 -56.2183      92 -56.1638      93 -56.4462      94 -56.4321      95 -56.0432
      96 -56.3953      97 -56.4077
```

Fe59, 8.0 Å away, lies 1.5 V from the far atoms' median, and its moment has gone from 1.20 to 0.00 μB, so it holds a carrier. So the alignment leaves out H10, H16, Fe59, H29, H34, H40 and H53.

The point-charge model gives +0.154 eV for the images. Beyond 6.05 Å the 56 remaining far atoms' potentials differ from the model's by −0.265 V, with a scatter of 0.286 V. So E_corr = 0.154 − (−1)(−0.265) = −0.111 eV.

E_defect − E_perfect = −1122.6562 − (−1099.7685) = −22.888 eV.

With the second sampling of k the same atoms gave this.

```
   1 F= -.11226489E+04 E0= -.11226489E+04  d E =-.103913E-19  mag=     0.0004
```

There the difference is −1122.6489 − (−1099.7644) = −22.885 eV. The error bar is √(0.003² + 0.286² + 0.006²), which is rounded to 0.29 eV.

Against the pure elements, with E_F = 0, E_f = −22.888 + (−0.111) − (−24.561) + (−1)(0.310) = 1.25 ± 0.29 eV. It becomes 1.25 − (−0.51) = 1.77 eV when fixed by the rival phases.

##### Its transition levels

Its lowest states cross where E_F = (−0.49 − (−2.12))/1 = 1.63 eV, from +1 to 0 and E_F = (1.25 − (−0.49))/1 = 1.74 eV, from 0 to −1.

#### The Cs-on-Sc antisite, on site Sc1

##### Charge +1

VASP printed this energy after each step of the relaxation, in eV, and then these last iterations.

```
   1 F= -.11013199E+04 E0= -.11013170E+04  d E =-.587018E-02  mag=     3.0000
   1 F= -.11041370E+04 E0= -.11041340E+04  d E =-.110414E+04  mag=     3.0000
   2 F= -.11063638E+04 E0= -.11063638E+04  d E =-.110636E+04  mag=     3.0000
   3 F= -.11077583E+04 E0= -.11077583E+04  d E =-.110776E+04  mag=     3.0000
   4 F= -.11086040E+04 E0= -.11086040E+04  d E =-.110860E+04  mag=     3.0000
   5 F= -.11091102E+04 E0= -.11091102E+04  d E =-.110911E+04  mag=     3.0000
   6 F= -.11094280E+04 E0= -.11094280E+04  d E =-.110943E+04  mag=     3.0000
   7 F= -.11095368E+04 E0= -.11095368E+04  d E =-.110954E+04  mag=     3.0000
   8 F= -.11096494E+04 E0= -.11096494E+04  d E =-.110965E+04  mag=     3.0000
   9 F= -.11096787E+04 E0= -.11096787E+04  d E =-.110968E+04  mag=     3.0000
  10 F= -.11097680E+04 E0= -.11097680E+04  d E =-.110977E+04  mag=     3.0000
  11 F= -.11097975E+04 E0= -.11097975E+04  d E =-.110980E+04  mag=     3.0000
  12 F= -.11098234E+04 E0= -.11098234E+04  d E =-.110982E+04  mag=     3.0000
  13 F= -.11098400E+04 E0= -.11098400E+04  d E =-.110984E+04  mag=     3.0000
  14 F= -.11098593E+04 E0= -.11098593E+04  d E =-.110986E+04  mag=     3.0000
  15 F= -.11098781E+04 E0= -.11098781E+04  d E =-.110988E+04  mag=     3.0000
  16 F= -.11098950E+04 E0= -.11098950E+04  d E =-.110989E+04  mag=     3.0000
  17 F= -.11099027E+04 E0= -.11099027E+04  d E =-.110990E+04  mag=     3.0000
  18 F= -.11099152E+04 E0= -.11099152E+04  d E =-.110992E+04  mag=     3.0000
  19 F= -.11099178E+04 E0= -.11099178E+04  d E =-.110992E+04  mag=     3.0000
  20 F= -.11099331E+04 E0= -.11099331E+04  d E =-.110993E+04  mag=     3.0000
  21 F= -.11099366E+04 E0= -.11099366E+04  d E =-.110994E+04  mag=     3.0000
  22 F= -.11099534E+04 E0= -.11099534E+04  d E =-.110995E+04  mag=     3.0000
  23 F= -.11099476E+04 E0= -.11099476E+04  d E =-.110995E+04  mag=     3.0000
  24 F= -.11099552E+04 E0= -.11099552E+04  d E =-.110996E+04  mag=     3.0000
  25 F= -.11099497E+04 E0= -.11099497E+04  d E =-.110995E+04  mag=     3.0000
  26 F= -.11099586E+04 E0= -.11099586E+04  d E =-.110996E+04  mag=     3.0000
  27 F= -.11098899E+04 E0= -.11098899E+04  d E =-.110989E+04  mag=     3.0000
  28 F= -.11099660E+04 E0= -.11099660E+04  d E =-.110997E+04  mag=     3.0000
  29 F= -.11099583E+04 E0= -.11099583E+04  d E =-.110996E+04  mag=     3.0000
  30 F= -.11099551E+04 E0= -.11099551E+04  d E =-.110996E+04  mag=     3.0000
  31 F= -.11099597E+04 E0= -.11099597E+04  d E =-.110996E+04  mag=     3.0000
  32 F= -.11099484E+04 E0= -.11099484E+04  d E =-.110995E+04  mag=     3.0000
  33 F= -.11099716E+04 E0= -.11099716E+04  d E =-.110997E+04  mag=     3.0000
  34 F= -.11099643E+04 E0= -.11099643E+04  d E =-.110996E+04  mag=     3.0000
  35 F= -.11099655E+04 E0= -.11099655E+04  d E =-.110997E+04  mag=     3.0000
   1 F= -.11099667E+04 E0= -.11099667E+04  d E =-.186760E-19  mag=     3.0000

       N       E                     dE             d eps       ncg     rms          rms(c)
DAV:   1    -0.110996674265E+04   -0.11100E+04   -0.21294E-04   480   0.511E-02    0.519E-02
DAV:   2    -0.110996674562E+04   -0.29730E-05   -0.54697E-05   480   0.206E-02    0.468E-02
DAV:   3    -0.110996674471E+04    0.90660E-06   -0.13910E-05   480   0.107E-02
   1 F= -.11099667E+04 E0= -.11099667E+04  d E =-.186760E-19  mag=     3.0000

  free  energy   TOTEN  =     -1109.96674471 eV
  energy  without entropy=    -1109.96674471  energy(sigma->0) =    -1109.96674471
```

It has 3 holes more than the nominal charges would give. It started from the perfect crystal's positions, with the bonds round one or two ions bent to hold the extra charge, slightly shaken. In 37 steps F fell by 8.65 eV, E0 ended at −1109.9667 eV, and the largest force ended at 0.236 eV/Å. The cell's moment is 3.00 μB, against 2.00 without the defect. The relaxation and the second sampling of k took 197 min of wall time on 16 CPU cores.

Its atoms are H 1 to 56, Sc 57, Fe 58 to 59, Co 60 to 61, Ga 62 to 63 and Cs 64 to 96. These are the relaxed atoms nearest to the defect, and any others that moved far, with the moments that VASP found in their spheres.

| Atom | From the defect (Å) | Offset x, y, z (Å) | Moved (Å) | Moment (μB) |
|---|---|---|---|---|
| Cs80 (the defect's) | 0.00 | 0.00 0.00 0.00 | 1.12 | −0.01 |
| H49 | 2.92 | 1.62 −0.55 2.37 | 1.39 | 0.00 |
| H16 | 2.96 | −1.84 −1.33 1.89 | 0.67 | −0.02 |
| H45 | 2.98 | 2.15 −0.27 −2.04 | 0.73 | 0.00 |
| H47 | 3.00 | −0.76 −0.06 −2.90 | 1.61 | 0.00 |
| H15 | 3.03 | −0.73 2.21 1.94 | 0.61 | 0.02 |
| H34 | 3.08 | −1.46 −2.71 0.01 | 0.99 | −0.02 |
| H10 | 3.16 | −3.01 −0.97 −0.01 | 0.80 | −0.02 |
| H11 | 3.21 | −1.88 2.60 0.13 | 0.56 | 0.01 |
| H48 | 3.25 | 0.69 3.11 0.59 | 1.03 | 0.00 |
| Co60 | 3.57 | −0.77 3.36 0.91 | 0.58 | −0.91 |
| Fe58 | 3.64 | −2.71 −2.24 0.91 | 0.63 | 2.18 |
| Cs91 | 3.80 | 0.96 2.75 −2.44 | 0.30 | −0.01 |
| Cs84 | 3.94 | 0.24 −2.97 −2.57 | 0.47 | 0.00 |
| Cs90 | 3.99 | 0.61 −3.23 2.26 | 0.30 | 0.00 |
| Cs92 | 4.00 | 3.94 −0.51 0.48 | 0.48 | 0.00 |
| H9 | 4.15 | 2.60 −3.22 −0.22 | 0.34 | 0.00 |
| Cs65 | 4.24 | 2.35 2.24 2.72 | 0.37 | 0.00 |
| H50 | 4.31 | 3.54 2.41 −0.49 | 0.45 | 0.00 |
| Cs88 | 4.40 | −3.59 1.27 2.20 | 0.82 | 0.00 |
| Ga63 | 4.55 | 3.23 −0.54 −3.16 | 0.58 | 0.00 |
| H24 | 4.57 | −0.79 4.49 −0.13 | 0.58 | 0.02 |
| H2 | 4.67 | −0.12 4.24 1.96 | 0.52 | 0.00 |
| H29 | 4.67 | −2.51 −3.40 1.99 | 0.42 | −0.02 |

VASP's levels round the last filled one were these, in eV.

```
 spin component 1
 k-point     1 :       0.2300   -0.2720    0.4170
  band No.  band energies     occupation
    208      -0.0610      1.00000
    209      -0.0467      1.00000
    210      -0.0258      1.00000
    211       0.0563      1.00000
    212       0.1240      1.00000
    213       0.1920      1.00000
    214       0.9812      0.00000
    215       1.9151      0.00000
    216       2.1445      0.00000
    217       2.4629      0.00000
    218       2.6368      0.00000
    219       2.7090      0.00000
 spin component 2
 k-point     1 :       0.2300   -0.2720    0.4170
  band No.  band energies     occupation
    205      -0.0612      1.00000
    206      -0.0439      1.00000
    207      -0.0242      1.00000
    208       0.0549      1.00000
    209       0.1223      1.00000
    210       0.1980      1.00000
    211       1.4239      0.00000
    212       1.6025      0.00000
    213       1.9145      0.00000
    214       2.0587      0.00000
    215       2.4082      0.00000
    216       2.5984      0.00000
```

The mean potential at the atoms differs from the perfect cell's so that +0.095 eV is added to each, and the perfect cell's highest filled level, 0.297 eV, is taken away. The shares are from VASP's projections on the atoms.

| Spin | Band | Level (eV) | Filling | Atoms spanned | Largest shares |
|---|---|---|---|---|---|
| up | 213 | −0.01 | 1.00 | 9.9 | H49 24%, H47 16%, H31 9% |
| up | 214 | 0.78 | 0.00 | 1.2 | Co60 92% |
| up | 215 | 1.71 | 0.00 | 3.2 | Fe59 51%, Sc57 20%, H25 6% |
| up | 216 | 1.94 | 0.00 | 3.9 | Fe59 43%, Sc57 24%, H12 9% |
| down | 210 | 0.00 | 1.00 | 10.1 | H49 24%, H47 15%, H31 10% |
| down | 211 | 1.22 | 0.00 | 1.3 | Fe59 87%, Sc57 4% |
| down | 212 | 1.40 | 0.00 | 1.2 | Fe59 91%, Sc57 6% |
| down | 213 | 1.71 | 0.00 | 1.2 | Fe58 93% |
| down | 214 | 1.86 | 0.00 | 1.1 | Fe58 95% |
| down | 215 | 2.21 | 0.00 | 3.4 | Fe59 42%, Sc57 33%, Co61 6% |

VASP's potentials at the atoms were these, in eV.

```
       1 -37.2157       2 -37.4042       3 -34.2253       4 -37.1685       5 -34.2338
       6 -37.2588       7 -34.2759       8 -37.3106       9 -34.3147      10 -36.8047
      11 -36.8341      12 -37.6340      13 -34.1031      14 -34.0603      15 -36.4776
      16 -36.7190      17 -37.3757      18 -34.2596      19 -35.5318      20 -36.6192
      21 -35.4784      22 -34.3170      23 -37.4530      24 -36.4165      25 -37.1521
      26 -36.2725      27 -34.0825      28 -34.2446      29 -36.9029      30 -36.2269
      31 -34.5104      32 -37.2995      33 -34.2840      34 -36.6607      35 -34.2859
      36 -37.1860      37 -34.3282      38 -37.4570      39 -36.7133      40 -37.0058
      41 -34.1005      42 -34.1997      43 -36.5761      44 -37.6628      45 -37.3830
      46 -34.2280      47 -34.0190      48 -37.1645      49 -34.0985      50 -34.2466
      51 -37.4901      52 -36.1723      53 -36.7662      54 -37.3287      55 -34.3278
      56 -34.0077      57 -54.3911      58 -53.9923      59 -54.3893      60 -92.6365
      61 -91.5258      62 -73.8444      63 -73.8386      64 -56.4210      65 -56.3010
      66 -56.3119      67 -56.2495      68 -55.9713      69 -56.1531      70 -55.8153
      71 -56.1494      72 -55.9247      73 -56.1270      74 -56.2173      75 -56.1895
      76 -56.3533      77 -56.2244      78 -55.9034      79 -56.1876      80 -56.0666
      81 -56.0635      82 -55.9782      83 -56.3418      84 -55.9895      85 -55.8562
      86 -56.4272      87 -55.8535      88 -56.4044      89 -55.9919      90 -56.1387
      91 -56.1521      92 -56.0035      93 -56.2067      94 -56.4116      95 -56.1412
      96 -56.4351
```

Fe59, 7.7 Å away, lies 1.8 V from the far atoms' median, and its moment has gone from 1.20 to 2.14 μB, so it holds a carrier. So the alignment leaves out H1, H6, H12, H25, H38, H44 and Fe59.

The point-charge model gives +0.154 eV for the images. Beyond 6.05 Å the 49 remaining far atoms' potentials differ from the model's by +0.005 V, with a scatter of 0.124 V. So E_corr = 0.154 − (+1)(0.005) = +0.149 eV.

E_defect − E_perfect = −1109.9667 − (−1099.7685) = −10.198 eV.

With the second sampling of k the same atoms gave this.

```
   1 F= -.11099584E+04 E0= -.11099584E+04  d E =-.205561E-11  mag=     3.0000
```

There the difference is −1109.9584 − (−1099.7644) = −10.194 eV. The error bar is √(0.004² + 0.124² + 0.011²), which is rounded to 0.13 eV.

Against the pure elements, with E_F = 0, E_f = −10.198 + (0.149) − (−24.561) + (−11.085) + (+1)(0.310) = 3.74 ± 0.13 eV. It becomes 3.74 − (−0.51) + (−2.35) = 1.90 eV when fixed by the rival phases.

##### Charge 0, from the atoms of charge −1

VASP printed this energy after each step of the relaxation, in eV, and then these last iterations.

```
   1 F= -.11091551E+04 E0= -.11091500E+04  d E =-.102967E-01  mag=     4.0000
   1 F= -.11091060E+04 E0= -.11091021E+04  d E =-.110911E+04  mag=     4.0000
   2 F= -.11092506E+04 E0= -.11092468E+04  d E =-.110925E+04  mag=     4.0000
   3 F= -.11090384E+04 E0= -.11090358E+04  d E =-.110904E+04  mag=     4.0000
   4 F= -.11093324E+04 E0= -.11093296E+04  d E =-.110933E+04  mag=     4.0000
   5 F= -.11092547E+04 E0= -.11092521E+04  d E =-.110925E+04  mag=     4.0000
   6 F= -.11093501E+04 E0= -.11093479E+04  d E =-.110935E+04  mag=     4.0000
   7 F= -.11093079E+04 E0= -.11093059E+04  d E =-.110931E+04  mag=     4.0000
   8 F= -.11093733E+04 E0= -.11093712E+04  d E =-.110937E+04  mag=     4.0000
   9 F= -.11093275E+04 E0= -.11093263E+04  d E =-.110933E+04  mag=     4.0000
  10 F= -.11093820E+04 E0= -.11093811E+04  d E =-.110938E+04  mag=     4.0000
  11 F= -.11093821E+04 E0= -.11093820E+04  d E =-.110938E+04  mag=     4.0000
  12 F= -.11093911E+04 E0= -.11093911E+04  d E =-.110939E+04  mag=     4.0000
  13 F= -.11094085E+04 E0= -.11094085E+04  d E =-.110941E+04  mag=     4.0000
  14 F= -.11094179E+04 E0= -.11094179E+04  d E =-.110942E+04  mag=     4.0000
  15 F= -.11094305E+04 E0= -.11094305E+04  d E =-.110943E+04  mag=     4.0000
  16 F= -.11094387E+04 E0= -.11094387E+04  d E =-.110944E+04  mag=     4.0000
  17 F= -.11094430E+04 E0= -.11094430E+04  d E =-.110944E+04  mag=     4.0000
  18 F= -.11094453E+04 E0= -.11094453E+04  d E =-.110945E+04  mag=     4.0000
  19 F= -.11094132E+04 E0= -.11094132E+04  d E =-.110941E+04  mag=     4.0000
  20 F= -.11094508E+04 E0= -.11094508E+04  d E =-.110945E+04  mag=     4.0000
  21 F= -.11094480E+04 E0= -.11094480E+04  d E =-.110945E+04  mag=     4.0000
  22 F= -.11094540E+04 E0= -.11094540E+04  d E =-.110945E+04  mag=     4.0000
  23 F= -.11094383E+04 E0= -.11094383E+04  d E =-.110944E+04  mag=     4.0000
  24 F= -.11094568E+04 E0= -.11094568E+04  d E =-.110946E+04  mag=     4.0000
  25 F= -.11094515E+04 E0= -.11094515E+04  d E =-.110945E+04  mag=     4.0000
  26 F= -.11094596E+04 E0= -.11094596E+04  d E =-.110946E+04  mag=     4.0000
  27 F= -.11094286E+04 E0= -.11094286E+04  d E =-.110943E+04  mag=     4.0000
  28 F= -.11094620E+04 E0= -.11094620E+04  d E =-.110946E+04  mag=     4.0000
  29 F= -.11094603E+04 E0= -.11094603E+04  d E =-.110946E+04  mag=     4.0000
  30 F= -.11094598E+04 E0= -.11094598E+04  d E =-.110946E+04  mag=     4.0000
  31 F= -.11094565E+04 E0= -.11094565E+04  d E =-.110946E+04  mag=     4.0000
   1 F= -.11094579E+04 E0= -.11094579E+04  d E =-.227333E-26  mag=     4.0000

       N       E                     dE             d eps       ncg     rms          rms(c)
DAV:   1    -0.110945784596E+04   -0.11095E+04   -0.19140E-04   528   0.548E-02    0.380E-02
DAV:   2    -0.110945785139E+04   -0.54260E-05   -0.48155E-05   512   0.231E-02    0.361E-02
DAV:   3    -0.110945785332E+04   -0.19343E-05   -0.16442E-05   480   0.144E-02
   1 F= -.11094579E+04 E0= -.11094579E+04  d E =-.227333E-26  mag=     4.0000

  free  energy   TOTEN  =     -1109.45785332 eV
  energy  without entropy=    -1109.45785332  energy(sigma->0) =    -1109.45785332
```

It has 2 holes more than the nominal charges would give. It started from an earlier relaxed structure of charge −1, whose atoms had ended in other places. In 33 steps F fell by 0.30 eV, E0 ended at −1109.4579 eV, and the largest force ended at 0.204 eV/Å. The cell's moment is 4.00 μB, against 2.00 without the defect. The relaxation and the second sampling of k took 269 min of wall time on 16 CPU cores.

Its atoms are H 1 to 56, Sc 57, Fe 58 to 59, Co 60 to 61, Ga 62 to 63 and Cs 64 to 96. These are the relaxed atoms nearest to the defect, and any others that moved far, with the moments that VASP found in their spheres.

| Atom | From the defect (Å) | Offset x, y, z (Å) | Moved (Å) | Moment (μB) |
|---|---|---|---|---|
| Cs80 (the defect's) | 0.00 | 0.00 0.00 0.00 | 1.20 | 0.00 |
| H48 | 2.96 | 0.54 2.90 0.33 | 0.84 | 0.00 |
| H16 | 2.97 | −1.88 −1.41 1.82 | 0.78 | −0.02 |
| H11 | 2.99 | −1.60 2.52 0.03 | 0.74 | 0.00 |
| H47 | 3.03 | −0.94 −0.19 −2.87 | 1.69 | 0.00 |
| H45 | 3.04 | 1.98 −0.23 −2.29 | 0.41 | 0.00 |
| H49 | 3.06 | 1.98 −0.73 2.22 | 1.52 | 0.00 |
| H15 | 3.06 | −0.67 2.19 2.04 | 0.64 | 0.00 |
| H34 | 3.20 | −1.45 −2.85 0.11 | 1.07 | −0.02 |
| H10 | 3.28 | −3.02 −1.26 −0.26 | 1.19 | −0.02 |
| Co60 | 3.63 | −0.75 3.40 1.03 | 0.64 | 0.00 |
| Fe58 | 3.73 | −2.76 −2.35 0.88 | 0.75 | 2.18 |
| Cs91 | 3.82 | 0.16 2.87 −2.50 | 0.92 | 0.00 |
| Cs84 | 3.93 | 0.08 −3.02 −2.51 | 0.48 | 0.00 |
| Cs92 | 3.97 | 3.93 −0.60 0.09 | 0.37 | 0.00 |
| Cs90 | 4.06 | 0.58 −3.28 2.32 | 0.31 | 0.00 |
| H9 | 4.15 | 2.54 −3.27 −0.35 | 0.39 | 0.00 |
| Cs88 | 4.18 | −3.45 1.28 1.99 | 1.15 | 0.00 |
| Ga63 | 4.61 | 2.96 −0.61 −3.47 | 0.31 | 0.00 |
| H24 | 4.68 | −0.82 4.61 0.02 | 0.65 | 0.00 |
| H54 | 4.71 | −2.06 3.88 1.70 | 0.46 | 0.00 |
| H2 | 4.73 | 0.10 4.26 2.05 | 0.54 | 0.00 |
| H40 | 4.73 | −4.06 −1.83 1.59 | 0.52 | −0.03 |
| H29 | 4.77 | −2.58 −3.49 1.98 | 0.48 | −0.02 |
| Fe59 | 7.61 | 7.33 −1.64 1.21 | 0.08 | 2.17 |

VASP's levels round the last filled one were these, in eV.

```
 spin component 1
 k-point     1 :       0.2300   -0.2720    0.4170
  band No.  band energies     occupation
    209       0.0326      1.00000
    210       0.0805      1.00000
    211       0.1320      1.00000
    212       0.6438      1.00000
    213       0.6590      1.00000
    214       0.6720      1.00000
    215       1.7036      0.00000
    216       1.8197      0.00000
    217       2.4419      0.00000
    218       2.5510      0.00000
    219       2.6425      0.00000
    220       2.9594      0.00000
 spin component 2
 k-point     1 :       0.2300   -0.2720    0.4170
  band No.  band energies     occupation
    205       0.0325      1.00000
    206       0.0808      1.00000
    207       0.1319      1.00000
    208       0.6490      1.00000
    209       0.6641      1.00000
    210       0.6744      1.00000
    211       1.0335      0.00000
    212       1.1571      0.00000
    213       1.8920      0.00000
    214       2.0275      0.00000
    215       2.1609      0.00000
    216       2.5313      0.00000
```

The mean potential at the atoms differs from the perfect cell's so that +0.050 eV is added to each, and the perfect cell's highest filled level, 0.297 eV, is taken away. The shares are from VASP's projections on the atoms.

| Spin | Band | Level (eV) | Filling | Atoms spanned | Largest shares |
|---|---|---|---|---|---|
| up | 212 | 0.40 | 1.00 | 1 | Co60 98% |
| up | 213 | 0.41 | 1.00 | 1 | Co60 99% |
| up | 214 | 0.43 | 1.00 | 1 | Co60 99% |
| up | 215 | 1.46 | 0.00 | 3.3 | Fe59 49%, Sc57 23%, H25 7% |
| up | 216 | 1.57 | 0.00 | 3.3 | Fe59 50%, Sc57 20%, H1 7% |
| up | 217 | 2.20 | 0.00 | 3.3 | Fe58 54%, H10 6%, H29 6% |
| down | 208 | 0.40 | 1.00 | 1 | Co60 98% |
| down | 209 | 0.42 | 1.00 | 1 | Co60 99% |
| down | 210 | 0.43 | 1.00 | 1 | Co60 99% |
| down | 211 | 0.79 | 0.00 | 1.2 | Fe59 89%, Sc57 4% |
| down | 212 | 0.91 | 0.00 | 1.2 | Fe59 91%, Sc57 5% |
| down | 213 | 1.65 | 0.00 | 1.1 | Fe58 93% |
| down | 214 | 1.78 | 0.00 | 1.1 | Fe58 94% |
| down | 215 | 1.91 | 0.00 | 3 | Fe59 49%, Sc57 28%, Co61 4% |

An extra carrier sits on Fe59, 7.6 Å away, so this state is a polaron at a distance from the defect, and a nearer ion might bind it more strongly.

E_defect − E_perfect = −1109.4579 − (−1099.7685) = −9.689 eV.

With the second sampling of k the same atoms gave this.

```
   1 F= -.11094452E+04 E0= -.11094452E+04  d E =-.170476E-36  mag=     4.0000
```

There the difference is −1109.4452 − (−1099.7644) = −9.681 eV. The error bar is √(0.009² + 0.010²), which is rounded to 0.02 eV.

Against the pure elements, with E_F = 0, E_f = −9.689 − (−24.561) + (−11.085) = 3.79 ± 0.02 eV. It becomes 3.79 − (−0.51) + (−2.35) = 1.95 eV when fixed by the rival phases.

##### Charge 0, another start

VASP printed this energy after each step of the relaxation, in eV, and then these last iterations.

```
   1 F= -.11074202E+04 E0= -.11074184E+04  d E =-.359753E-02  mag=     2.0000
   1 F= -.11075360E+04 E0= -.11075341E+04  d E =-.110754E+04  mag=     2.0000
   2 F= -.11078287E+04 E0= -.11078263E+04  d E =-.110783E+04  mag=     2.0000
   3 F= -.11077524E+04 E0= -.11077496E+04  d E =-.110775E+04  mag=     2.0000
   4 F= -.11079356E+04 E0= -.11079332E+04  d E =-.110794E+04  mag=     2.0000
   5 F= -.11078924E+04 E0= -.11078908E+04  d E =-.110789E+04  mag=     2.0000
   6 F= -.11068181E+04 E0= -.11068181E+04  d E =-.110682E+04  mag=     2.0000
   7 F= -.11078870E+04 E0= -.11078870E+04  d E =-.110789E+04  mag=     2.0000
   8 F= -.11080137E+04 E0= -.11080137E+04  d E =-.110801E+04  mag=     2.0000
   9 F= -.11081170E+04 E0= -.11081170E+04  d E =-.110812E+04  mag=     2.0000
  10 F= -.11081601E+04 E0= -.11081601E+04  d E =-.110816E+04  mag=     2.0000
  11 F= -.11082071E+04 E0= -.11082071E+04  d E =-.110821E+04  mag=     2.0000
  12 F= -.11082449E+04 E0= -.11082449E+04  d E =-.110824E+04  mag=     2.0000
  13 F= -.11082863E+04 E0= -.11082863E+04  d E =-.110829E+04  mag=     2.0000
  14 F= -.11083214E+04 E0= -.11083214E+04  d E =-.110832E+04  mag=     2.0000
  15 F= -.11083596E+04 E0= -.11083596E+04  d E =-.110836E+04  mag=     2.0000
  16 F= -.11083969E+04 E0= -.11083969E+04  d E =-.110840E+04  mag=     2.0000
  17 F= -.11084238E+04 E0= -.11084238E+04  d E =-.110842E+04  mag=     2.0000
  18 F= -.11084375E+04 E0= -.11084375E+04  d E =-.110844E+04  mag=     2.0000
  19 F= -.11084636E+04 E0= -.11084636E+04  d E =-.110846E+04  mag=     2.0000
  20 F= -.11084779E+04 E0= -.11084779E+04  d E =-.110848E+04  mag=     2.0000
  21 F= -.11084958E+04 E0= -.11084958E+04  d E =-.110850E+04  mag=     2.0000
  22 F= -.11084986E+04 E0= -.11084986E+04  d E =-.110850E+04  mag=     2.0000
  23 F= -.11085115E+04 E0= -.11085115E+04  d E =-.110851E+04  mag=     2.0000
  24 F= -.11085158E+04 E0= -.11085158E+04  d E =-.110852E+04  mag=     2.0000
  25 F= -.11085366E+04 E0= -.11085366E+04  d E =-.110854E+04  mag=     2.0000
  26 F= -.11085413E+04 E0= -.11085413E+04  d E =-.110854E+04  mag=     2.0000
  27 F= -.11085550E+04 E0= -.11085550E+04  d E =-.110855E+04  mag=     2.0000
  28 F= -.11085640E+04 E0= -.11085640E+04  d E =-.110856E+04  mag=     2.0000
  29 F= -.11085715E+04 E0= -.11085715E+04  d E =-.110857E+04  mag=     2.0000
  30 F= -.11085774E+04 E0= -.11085774E+04  d E =-.110858E+04  mag=     2.0000
  31 F= -.11085864E+04 E0= -.11085864E+04  d E =-.110859E+04  mag=     2.0000
  32 F= -.11085910E+04 E0= -.11085910E+04  d E =-.110859E+04  mag=     2.0000
  33 F= -.11085977E+04 E0= -.11085977E+04  d E =-.110860E+04  mag=     2.0000
  34 F= -.11086038E+04 E0= -.11086038E+04  d E =-.110860E+04  mag=     2.0000
  35 F= -.11086116E+04 E0= -.11086116E+04  d E =-.110861E+04  mag=     2.0000
  36 F= -.11086132E+04 E0= -.11086132E+04  d E =-.110861E+04  mag=     2.0000
  37 F= -.11086222E+04 E0= -.11086222E+04  d E =-.110862E+04  mag=     2.0000
  38 F= -.11086239E+04 E0= -.11086239E+04  d E =-.110862E+04  mag=     2.0000
  39 F= -.11086351E+04 E0= -.11086351E+04  d E =-.110864E+04  mag=     2.0000
  40 F= -.11086243E+04 E0= -.11086243E+04  d E =-.110862E+04  mag=     2.0000
  41 F= -.11086365E+04 E0= -.11086365E+04  d E =-.110864E+04  mag=     2.0000
  42 F= -.11086183E+04 E0= -.11086183E+04  d E =-.110862E+04  mag=     2.0000
  43 F= -.11086490E+04 E0= -.11086490E+04  d E =-.110865E+04  mag=     2.0000
  44 F= -.11085761E+04 E0= -.11085761E+04  d E =-.110858E+04  mag=     2.0000
  45 F= -.11086540E+04 E0= -.11086540E+04  d E =-.110865E+04  mag=     2.0000
  46 F= -.11086549E+04 E0= -.11086549E+04  d E =-.110865E+04  mag=     2.0000
  47 F= -.11086499E+04 E0= -.11086499E+04  d E =-.110865E+04  mag=     2.0000
  48 F= -.11086562E+04 E0= -.11086562E+04  d E =-.110866E+04  mag=     2.0000
  49 F= -.11086393E+04 E0= -.11086393E+04  d E =-.110864E+04  mag=     2.0000
  50 F= -.11086602E+04 E0= -.11086602E+04  d E =-.110866E+04  mag=     2.0000
  51 F= -.11085654E+04 E0= -.11085654E+04  d E =-.110857E+04  mag=     2.0000
  52 F= -.11086642E+04 E0= -.11086642E+04  d E =-.110866E+04  mag=     2.0000
  53 F= -.11086660E+04 E0= -.11086660E+04  d E =-.110867E+04  mag=     2.0000
  54 F= -.11086641E+04 E0= -.11086641E+04  d E =-.110866E+04  mag=     2.0000
  55 F= -.11086658E+04 E0= -.11086658E+04  d E =-.110867E+04  mag=     2.0000
  56 F= -.11086561E+04 E0= -.11086561E+04  d E =-.110866E+04  mag=     2.0000
  57 F= -.11086681E+04 E0= -.11086681E+04  d E =-.110867E+04  mag=     2.0000
  58 F= -.11086473E+04 E0= -.11086473E+04  d E =-.110865E+04  mag=     2.0000
  59 F= -.11086708E+04 E0= -.11086708E+04  d E =-.110867E+04  mag=     2.0000
   1 F= -.11086712E+04 E0= -.11086712E+04  d E =-.300695E-25  mag=     2.0000

       N       E                     dE             d eps       ncg     rms          rms(c)
DAV:   1    -0.110867116892E+04   -0.11087E+04   -0.56069E-04   528   0.731E-02    0.524E-02
DAV:   2    -0.110867117634E+04   -0.74198E-05   -0.11970E-04   528   0.404E-02    0.422E-02
DAV:   3    -0.110867117764E+04   -0.13047E-05   -0.38839E-05   468   0.210E-02
   1 F= -.11086712E+04 E0= -.11086712E+04  d E =-.300695E-25  mag=     2.0000

  free  energy   TOTEN  =     -1108.67117764 eV
  energy  without entropy=    -1108.67117764  energy(sigma->0) =    -1108.67117764
```

It has 2 holes more than the nominal charges would give. It started from PET-MAD's structure, slightly shaken. In 61 steps F fell by 1.25 eV, E0 ended at −1108.6712 eV, and the largest force ended at 0.088 eV/Å. The cell's moment is 2.00 μB, against 2.00 without the defect. The relaxation and the second sampling of k took 307 min of wall time on 16 CPU cores.

Its atoms are H 1 to 56, Sc 57, Fe 58 to 59, Co 60 to 61, Ga 62 to 63 and Cs 64 to 96. These are the relaxed atoms nearest to the defect, and any others that moved far, with the moments that VASP found in their spheres.

| Atom | From the defect (Å) | Offset x, y, z (Å) | Moved (Å) | Moment (μB) |
|---|---|---|---|---|
| Cs80 (the defect's) | 0.00 | 0.00 0.00 0.00 | 0.60 | 0.00 |
| Fe58 | 2.74 | −1.77 −2.09 0.10 | 0.99 | 0.00 |
| H49 | 2.76 | 2.15 −0.42 1.69 | 0.86 | 0.00 |
| H11 | 2.87 | −0.95 2.71 −0.05 | 0.57 | 0.00 |
| H15 | 3.01 | 0.02 2.31 1.93 | 0.51 | 0.00 |
| H34 | 3.01 | −0.53 −2.96 −0.13 | 1.27 | 0.00 |
| H47 | 3.02 | −0.02 0.05 −3.02 | 1.51 | 0.00 |
| H53 | 3.12 | −1.58 −2.32 −1.38 | 1.67 | 0.00 |
| H48 | 3.14 | 1.23 2.88 0.21 | 0.61 | 0.00 |
| H10 | 3.15 | −2.75 −1.31 −0.78 | 1.63 | 0.00 |
| H40 | 3.18 | −2.69 −1.29 1.09 | 0.76 | 0.00 |
| H16 | 3.22 | −1.30 −2.52 1.52 | 1.95 | 0.00 |
| Co60 | 3.62 | 0.00 3.51 0.91 | 0.53 | 0.00 |
| Cs69 | 3.81 | −2.59 1.20 −2.53 | 0.13 | 0.00 |
| H45 | 3.95 | 2.93 −0.10 −2.65 | 0.35 | 0.00 |
| Cs88 | 3.98 | −2.84 1.76 2.15 | 0.67 | 0.00 |
| Cs91 | 4.07 | 1.18 2.88 −2.63 | 0.71 | 0.00 |
| Cs84 | 4.09 | 1.08 −2.83 −2.75 | 0.41 | 0.00 |
| H29 | 4.25 | −2.70 −3.29 0.07 | 2.15 | 0.00 |
| H54 | 4.59 | −1.25 4.11 1.64 | 0.41 | 0.00 |
| H24 | 4.70 | 0.00 4.70 −0.12 | 0.56 | 0.00 |
| H2 | 4.81 | 0.94 4.32 1.88 | 0.47 | 0.00 |
| H41 | 5.17 | −1.66 1.00 4.79 | 0.41 | 0.00 |
| Cs70 | 5.23 | −2.49 −1.74 4.26 | 0.45 | 0.00 |
| Fe59 | 8.41 | 8.22 −1.55 0.89 | 0.08 | 2.15 |

These pairs are much closer than any of their kind in the perfect crystal: Fe–Cs at 2.74 Å.

VASP's levels round the last filled one were these, in eV.

```
 spin component 1
 k-point     1 :       0.2300   -0.2720    0.4170
  band No.  band energies     occupation
    208       0.0601      1.00000
    209       0.0728      1.00000
    210       0.1880      1.00000
    211       0.6462      1.00000
    212       0.6622      1.00000
    213       0.6746      1.00000
    214       1.7423      0.00000
    215       1.9079      0.00000
    216       2.5229      0.00000
    217       2.7995      0.00000
    218       2.8455      0.00000
    219       2.9285      0.00000
 spin component 2
 k-point     1 :       0.2300   -0.2720    0.4170
  band No.  band energies     occupation
    206       0.0599      1.00000
    207       0.0723      1.00000
    208       0.1897      1.00000
    209       0.6514      1.00000
    210       0.6654      1.00000
    211       0.6777      1.00000
    212       1.1314      0.00000
    213       1.2879      0.00000
    214       2.1842      0.00000
    215       2.5431      0.00000
    216       2.6602      0.00000
    217       2.8161      0.00000
```

The mean potential at the atoms differs from the perfect cell's so that +0.018 eV is added to each, and the perfect cell's highest filled level, 0.297 eV, is taken away. The shares are from VASP's projections on the atoms.

| Spin | Band | Level (eV) | Filling | Atoms spanned | Largest shares |
|---|---|---|---|---|---|
| up | 211 | 0.37 | 1.00 | 1 | Co60 98% |
| up | 212 | 0.38 | 1.00 | 1 | Co60 98% |
| up | 213 | 0.40 | 1.00 | 1 | Co60 99% |
| up | 214 | 1.46 | 0.00 | 3.3 | Fe59 49%, Sc57 23%, H25 7% |
| up | 215 | 1.63 | 0.00 | 3.5 | Fe59 47%, Sc57 23%, H12 8% |
| down | 209 | 0.37 | 1.00 | 1 | Co60 98% |
| down | 210 | 0.39 | 1.00 | 1 | Co60 99% |
| down | 211 | 0.40 | 1.00 | 1 | Co60 99% |
| down | 212 | 0.85 | 0.00 | 1.3 | Fe59 89%, Sc57 4% |
| down | 213 | 1.01 | 0.00 | 1.2 | Fe59 91%, Sc57 5% |
| down | 214 | 1.91 | 0.00 | 3.2 | Fe59 45%, Sc57 33%, Co61 5% |

An extra carrier sits on Fe59, 8.4 Å away, so this state is a polaron at a distance from the defect, and a nearer ion might bind it more strongly.

E_defect − E_perfect = −1108.6712 − (−1099.7685) = −8.903 eV.

With the second sampling of k the same atoms gave this.

```
   1 F= -.11086657E+04 E0= -.11086657E+04  d E =-.913234E-31  mag=     2.0000
```

There the difference is −1108.6657 − (−1099.7644) = −8.901 eV. The error bar is √(0.001² + 0.003²), which is rounded to 0.01 eV.

Against the pure elements, with E_F = 0, E_f = −8.903 − (−24.561) + (−11.085) = 4.57 ± 0.01 eV. It becomes 4.57 − (−0.51) + (−2.35) = 2.73 eV when fixed by the rival phases. The first start shown for this charge has a formation energy lower by 0.787 eV, and that one counts.

##### Charge −1

VASP printed this energy after each step of the relaxation, in eV, and then these last iterations.

```
   1 F= -.10995370E+04 E0= -.10995370E+04  d E =-.920093E-15  mag=     2.9999
   1 F= -.11024638E+04 E0= -.11024638E+04  d E =-.110246E+04  mag=     3.0000
   2 F= -.11050357E+04 E0= -.11050357E+04  d E =-.110504E+04  mag=     3.0000
   3 F= -.11062919E+04 E0= -.11062919E+04  d E =-.110629E+04  mag=     3.0000
   4 F= -.11070679E+04 E0= -.11070679E+04  d E =-.110707E+04  mag=     3.0000
   5 F= -.11076877E+04 E0= -.11076877E+04  d E =-.110769E+04  mag=     3.0000
   6 F= -.11080377E+04 E0= -.11080377E+04  d E =-.110804E+04  mag=     3.0000
   7 F= -.11082036E+04 E0= -.11082036E+04  d E =-.110820E+04  mag=     3.0000
   8 F= -.11082942E+04 E0= -.11082942E+04  d E =-.110829E+04  mag=     3.0000
   9 F= -.11083602E+04 E0= -.11083602E+04  d E =-.110836E+04  mag=     3.0000
  10 F= -.11084088E+04 E0= -.11084088E+04  d E =-.110841E+04  mag=     3.0000
  11 F= -.11084449E+04 E0= -.11084449E+04  d E =-.110844E+04  mag=     3.0000
  12 F= -.11084730E+04 E0= -.11084730E+04  d E =-.110847E+04  mag=     3.0000
  13 F= -.11084953E+04 E0= -.11084953E+04  d E =-.110850E+04  mag=     3.0000
  14 F= -.11085143E+04 E0= -.11085143E+04  d E =-.110851E+04  mag=     3.0000
  15 F= -.11085324E+04 E0= -.11085324E+04  d E =-.110853E+04  mag=     3.0000
  16 F= -.11085471E+04 E0= -.11085471E+04  d E =-.110855E+04  mag=     3.0000
  17 F= -.11085630E+04 E0= -.11085630E+04  d E =-.110856E+04  mag=     3.0000
  18 F= -.11085835E+04 E0= -.11085835E+04  d E =-.110858E+04  mag=     3.0000
  19 F= -.11086038E+04 E0= -.11086038E+04  d E =-.110860E+04  mag=     3.0000
  20 F= -.11086258E+04 E0= -.11086258E+04  d E =-.110863E+04  mag=     3.0000
  21 F= -.11086431E+04 E0= -.11086431E+04  d E =-.110864E+04  mag=     3.0000
  22 F= -.11086603E+04 E0= -.11086603E+04  d E =-.110866E+04  mag=     3.0000
  23 F= -.11086801E+04 E0= -.11086801E+04  d E =-.110868E+04  mag=     3.0000
  24 F= -.11086966E+04 E0= -.11086966E+04  d E =-.110870E+04  mag=     3.0000
  25 F= -.11087051E+04 E0= -.11087051E+04  d E =-.110871E+04  mag=     3.0000
  26 F= -.11087230E+04 E0= -.11087230E+04  d E =-.110872E+04  mag=     3.0000
  27 F= -.11087299E+04 E0= -.11087299E+04  d E =-.110873E+04  mag=     3.0000
  28 F= -.11087487E+04 E0= -.11087487E+04  d E =-.110875E+04  mag=     3.0000
  29 F= -.11087478E+04 E0= -.11087478E+04  d E =-.110875E+04  mag=     3.0000
  30 F= -.11087460E+04 E0= -.11087460E+04  d E =-.110875E+04  mag=     3.0000
  31 F= -.11087594E+04 E0= -.11087594E+04  d E =-.110876E+04  mag=     3.0000
  32 F= -.11087670E+04 E0= -.11087670E+04  d E =-.110877E+04  mag=     3.0000
  33 F= -.11087732E+04 E0= -.11087732E+04  d E =-.110877E+04  mag=     3.0000
  34 F= -.11087784E+04 E0= -.11087784E+04  d E =-.110878E+04  mag=     3.0000
  35 F= -.11087825E+04 E0= -.11087825E+04  d E =-.110878E+04  mag=     3.0000
  36 F= -.11087863E+04 E0= -.11087863E+04  d E =-.110879E+04  mag=     3.0000
  37 F= -.11087896E+04 E0= -.11087896E+04  d E =-.110879E+04  mag=     3.0000
  38 F= -.11087923E+04 E0= -.11087923E+04  d E =-.110879E+04  mag=     3.0000
  39 F= -.11087943E+04 E0= -.11087943E+04  d E =-.110879E+04  mag=     3.0000
   1 F= -.11087958E+04 E0= -.11087958E+04  d E =-.721307E-61  mag=     3.0000
   1 F= -.11085862E+04 E0= -.11085862E+04  d E =-.791715E-16  mag=     3.0000
   1 F= -.11087958E+04 E0= -.11087958E+04  d E =-.557112E-12  mag=     3.0036

       N       E                     dE             d eps       ncg     rms          rms(c)
...
DAV:  12    -0.110880641689E+04    0.73183E-02   -0.36262E-02  1072   0.570E-01    0.462E-01
DAV:  13    -0.110879903078E+04    0.73861E-02   -0.20066E-02  1152   0.489E-01    0.271E-01
DAV:  14    -0.110879686838E+04    0.21624E-02   -0.17819E-02  1144   0.358E-01    0.168E-01
DAV:  15    -0.110879651808E+04    0.35030E-03   -0.53590E-03  1256   0.198E-01    0.972E-02
DAV:  16    -0.110879598933E+04    0.52875E-03   -0.11926E-03   824   0.132E-01    0.725E-02
DAV:  17    -0.110879582807E+04    0.16126E-03   -0.10502E-03   816   0.878E-02
   1 F= -.11087958E+04 E0= -.11087958E+04  d E =-.557112E-12  mag=     3.0036

  free  energy   TOTEN  =     -1108.79582807 eV
  energy  without entropy=    -1108.79582807  energy(sigma->0) =    -1108.79582807
```

It has 1 hole more than the nominal charges would give. It started from the perfect crystal's positions, with the bonds round one or two ions bent to hold the extra charge, slightly shaken. In 43 steps F fell by 9.26 eV, E0 ended at −1108.7958 eV, and the largest force ended at 0.078 eV/Å. The cell's moment is 3.00 μB, against 2.00 without the defect. The relaxation and the second sampling of k took 147 min of wall time on 16 CPU cores.

Its atoms are H 1 to 56, Sc 57, Fe 58 to 59, Co 60 to 61, Ga 62 to 63 and Cs 64 to 96. These are the relaxed atoms nearest to the defect, and any others that moved far, with the moments that VASP found in their spheres.

| Atom | From the defect (Å) | Offset x, y, z (Å) | Moved (Å) | Moment (μB) |
|---|---|---|---|---|
| Cs80 (the defect's) | 0.00 | 0.00 0.00 0.00 | 1.21 | 0.00 |
| H16 | 2.97 | −1.95 −1.38 1.77 | 0.78 | −0.02 |
| H48 | 3.00 | 0.53 2.93 0.33 | 0.86 | 0.00 |
| H11 | 3.00 | −1.61 2.53 0.01 | 0.74 | 0.00 |
| H45 | 3.01 | 1.94 −0.25 −2.29 | 0.45 | 0.00 |
| H47 | 3.03 | −0.91 −0.15 −2.88 | 1.63 | 0.00 |
| H49 | 3.04 | 1.95 −0.71 2.21 | 1.56 | 0.00 |
| H15 | 3.06 | −0.69 2.20 2.02 | 0.63 | 0.00 |
| H34 | 3.17 | −1.51 −2.79 0.02 | 1.05 | −0.02 |
| H10 | 3.28 | −3.06 −1.15 −0.20 | 1.05 | −0.03 |
| Co60 | 3.64 | −0.78 3.41 1.01 | 0.62 | 0.00 |
| Fe58 | 3.75 | −2.82 −2.33 0.83 | 0.75 | 2.19 |
| Cs91 | 3.82 | 0.30 2.88 −2.49 | 0.74 | 0.00 |
| Cs65 | 3.96 | 2.31 2.24 2.32 | 0.23 | 0.00 |
| Cs84 | 3.97 | 0.06 −3.02 −2.58 | 0.50 | 0.00 |
| Cs92 | 4.00 | 3.95 −0.62 0.05 | 0.39 | 0.00 |
| H9 | 4.10 | 2.45 −3.27 −0.39 | 0.37 | 0.00 |
| Cs88 | 4.22 | −3.48 1.31 2.00 | 1.10 | 0.00 |
| Ga63 | 4.58 | 2.91 −0.56 −3.50 | 0.35 | 0.00 |
| H24 | 4.69 | −0.85 4.61 0.00 | 0.64 | 0.00 |
| H54 | 4.73 | −2.09 3.90 1.68 | 0.45 | 0.00 |
| H2 | 4.73 | 0.06 4.27 2.03 | 0.54 | 0.00 |
| H40 | 4.76 | −4.11 −1.82 1.56 | 0.51 | −0.03 |
| H29 | 4.78 | −2.65 −3.46 1.96 | 0.49 | −0.02 |

VASP's levels round the last filled one were these, in eV.

```
 spin component 1
 k-point     1 :       0.2300   -0.2720    0.4170
  band No.  band energies     occupation
    209      -0.0315      1.00000
    210       0.0154      1.00000
    211       0.1333      1.00000
    212       0.5872      1.00000
    213       0.6007      1.00000
    214       0.6121      1.00000
    215       2.3467      0.00000
    216       2.4859      0.00000
    217       2.6853      0.00000
    218       2.7437      0.00000
    219       2.9710      0.00000
    220       3.1140      0.00000
 spin component 2
 k-point     1 :       0.2300   -0.2720    0.4170
  band No.  band energies     occupation
    206       0.1177      1.00000
    207       0.1329      1.00000
    208       0.2845      1.00000
    209       0.5880      1.00000
    210       0.6021      1.00000
    211       0.6126      1.00000
    212       1.7512      0.00000
    213       1.9609      0.00000
    214       2.6034      0.00000
    215       2.6979      0.00000
    216       2.8262      0.00000
    217       2.9147      0.00000
```

The mean potential at the atoms differs from the perfect cell's so that −0.033 eV is added to each, and the perfect cell's highest filled level, 0.297 eV, is taken away. The shares are from VASP's projections on the atoms.

| Spin | Band | Level (eV) | Filling | Atoms spanned | Largest shares |
|---|---|---|---|---|---|
| up | 212 | 0.26 | 1.00 | 1 | Co60 99% |
| up | 213 | 0.27 | 1.00 | 1 | Co60 98% |
| up | 214 | 0.28 | 1.00 | 1 | Co60 99% |
| up | 215 | 2.02 | 0.00 | 3.1 | Fe58 56%, H10 8%, H29 6% |
| up | 216 | 2.16 | 0.00 | 3.2 | Fe58 55%, H40 6%, H53 6% |
| down | 209 | 0.26 | 1.00 | 1 | Co60 98% |
| down | 210 | 0.27 | 1.00 | 1 | Co60 98% |
| down | 211 | 0.28 | 1.00 | 1 | Co60 98% |
| down | 212 | 1.42 | 0.00 | 1.1 | Fe58 94% |
| down | 213 | 1.63 | 0.00 | 1.1 | Fe58 97% |

VASP's potentials at the atoms were these, in eV.

```
       1 -36.0592       2 -35.6959       3 -34.4124       4 -37.3728       5 -34.4125
       6 -36.3611       7 -34.3605       8 -37.3667       9 -34.4433      10 -37.0444
      11 -35.7164      12 -36.1748      13 -34.2837      14 -34.3068      15 -35.6727
      16 -36.8451      17 -37.3698      18 -34.3471      19 -35.3028      20 -36.5077
      21 -35.3921      22 -34.4339      23 -37.4388      24 -35.6261      25 -35.9536
      26 -36.2869      27 -34.2657      28 -34.3203      29 -37.0274      30 -36.2289
      31 -33.9950      32 -37.3983      33 -34.3281      34 -36.9174      35 -34.3601
      36 -37.2393      37 -34.5328      38 -36.6484      39 -36.7004      40 -37.1116
      41 -34.1430      42 -34.3175      43 -36.6021      44 -36.6026      45 -37.4307
      46 -34.2617      47 -34.1873      48 -35.7318      49 -34.2716      50 -34.3662
      51 -37.5660      52 -36.1789      53 -36.8787      54 -35.7169      55 -34.3008
      56 -34.1654      57 -54.0956      58 -54.1673      59 -52.6046      60 -90.7973
      61 -91.5092      62 -73.9018      63 -73.9029      64 -56.5204      65 -56.3069
      66 -56.3702      67 -56.2232      68 -55.9612      69 -56.3674      70 -55.8647
      71 -56.3656      72 -55.9947      73 -56.1499      74 -56.1871      75 -56.5140
      76 -56.4959      77 -56.5352      78 -56.0377      79 -56.3583      80 -56.1711
      81 -56.2506      82 -56.1840      83 -56.1032      84 -56.0862      85 -56.0139
      86 -56.4793      87 -55.9571      88 -56.3856      89 -56.0453      90 -56.3119
      91 -56.1588      92 -56.1210      93 -56.4627      94 -56.3599      95 -55.8346
      96 -56.1937
```

The point-charge model gives +0.154 eV for the images. Beyond 6.05 Å the 56 far atoms' potentials differ from the model's by −0.072 V, with a scatter of 0.106 V. So E_corr = 0.154 − (−1)(−0.072) = +0.082 eV.

E_defect − E_perfect = −1108.7958 − (−1099.7685) = −9.027 eV.

With the second sampling of k the same atoms gave this.

```
   1 F= -.11087748E+04 E0= -.11087748E+04  d E =-.208518E-11  mag=     3.0000
```

There the difference is −1108.7748 − (−1099.7644) = −9.010 eV. The error bar is √(0.017² + 0.106² + 0.002²), which is rounded to 0.11 eV.

Against the pure elements, with E_F = 0, E_f = −9.027 + (0.082) − (−24.561) + (−11.085) + (−1)(0.310) = 4.22 ± 0.11 eV. It becomes 4.22 − (−0.51) + (−2.35) = 2.38 eV when fixed by the rival phases.

##### Charge −1, another start, from the atoms of charge 0

VASP printed this energy after each step of the relaxation, in eV, and then these last iterations.

```
   1 F= -.11075151E+04 E0= -.11075151E+04  d E =-.678199E-51  mag=     1.0004
   1 F= -.11075646E+04 E0= -.11075646E+04  d E =-.110756E+04  mag=    -0.9980
   2 F= -.11078892E+04 E0= -.11078892E+04  d E =-.110789E+04  mag=    -0.9990
   3 F= -.11078859E+04 E0= -.11078859E+04  d E =-.110789E+04  mag=    -0.9999
   4 F= -.11079342E+04 E0= -.11079342E+04  d E =-.110793E+04  mag=    -0.9993
   5 F= -.11079348E+04 E0= -.11079348E+04  d E =-.110793E+04  mag=    -1.0008
   6 F= -.11079444E+04 E0= -.11079444E+04  d E =-.110794E+04  mag=    -1.0000
   7 F= -.11079452E+04 E0= -.11079452E+04  d E =-.110795E+04  mag=    -1.0002
   8 F= -.11079492E+04 E0= -.11079492E+04  d E =-.110795E+04  mag=    -0.9999
   9 F= -.11079487E+04 E0= -.11079487E+04  d E =-.110795E+04  mag=    -1.0009
  10 F= -.11079517E+04 E0= -.11079517E+04  d E =-.110795E+04  mag=    -1.0006
  11 F= -.11079521E+04 E0= -.11079521E+04  d E =-.110795E+04  mag=    -0.9998
  12 F= -.11079534E+04 E0= -.11079534E+04  d E =-.110795E+04  mag=    -0.9996
  13 F= -.11079538E+04 E0= -.11079538E+04  d E =-.110795E+04  mag=    -1.0004
  14 F= -.11079548E+04 E0= -.11079548E+04  d E =-.110795E+04  mag=    -0.9998
  15 F= -.11079552E+04 E0= -.11079552E+04  d E =-.110796E+04  mag=    -1.0003
  16 F= -.11079564E+04 E0= -.11079564E+04  d E =-.110796E+04  mag=    -0.9996
  17 F= -.11079572E+04 E0= -.11079572E+04  d E =-.110796E+04  mag=    -1.0007
   1 F= -.11079591E+04 E0= -.11079591E+04  d E =-.413807E-47  mag=    -1.0000
   1 F= -.11078583E+04 E0= -.11078583E+04  d E =-.417632E-29  mag=    -1.0000
   1 F= -.11079589E+04 E0= -.11079589E+04  d E =-.126351E-47  mag=    -1.0000

       N       E                     dE             d eps       ncg     rms          rms(c)
...
DAV:  13    -0.110796220966E+04   -0.70273E-03   -0.66723E-02  1072   0.625E-01    0.329E-01
DAV:  14    -0.110796113031E+04    0.10793E-02   -0.16533E-02  1200   0.324E-01    0.271E-01
DAV:  15    -0.110795995494E+04    0.11754E-02   -0.31127E-03  1080   0.163E-01    0.194E-01
DAV:  16    -0.110795897563E+04    0.97931E-03   -0.28858E-03  1000   0.148E-01    0.842E-02
DAV:  17    -0.110795895236E+04    0.23264E-04   -0.22628E-03  1160   0.113E-01    0.515E-02
DAV:  18    -0.110795893422E+04    0.18142E-04   -0.22330E-04   560   0.492E-02
   1 F= -.11079589E+04 E0= -.11079589E+04  d E =-.126351E-47  mag=    -1.0000

  free  energy   TOTEN  =     -1107.95893422 eV
  energy  without entropy=    -1107.95893422  energy(sigma->0) =    -1107.95893422
```

It has 1 hole more than the nominal charges would give. It started from an earlier relaxed structure of charge 0, whose atoms had ended in other places. In 21 steps F fell by 0.44 eV, E0 ended at −1107.9589 eV, and the largest force ended at 0.064 eV/Å. The cell's moment is −1.00 μB, against 2.00 without the defect. The relaxation and the second sampling of k took 55 min of wall time on 16 CPU cores.

Its atoms are H 1 to 56, Sc 57, Fe 58 to 59, Co 60 to 61, Ga 62 to 63 and Cs 64 to 96. These are the relaxed atoms nearest to the defect, and any others that moved far, with the moments that VASP found in their spheres.

| Atom | From the defect (Å) | Offset x, y, z (Å) | Moved (Å) | Moment (μB) |
|---|---|---|---|---|
| Cs80 (the defect's) | 0.00 | 0.00 0.00 0.00 | 0.60 | 0.00 |
| Fe58 | 2.74 | −1.76 −2.10 0.10 | 0.98 | 0.00 |
| H49 | 2.75 | 2.19 −0.41 1.60 | 0.84 | 0.00 |
| H11 | 2.87 | −0.94 2.71 −0.11 | 0.57 | 0.00 |
| H15 | 2.99 | 0.01 2.33 1.88 | 0.50 | 0.00 |
| H47 | 3.00 | 0.04 0.08 −3.00 | 1.45 | 0.00 |
| H34 | 3.00 | −0.51 −2.96 −0.14 | 1.28 | 0.00 |
| H53 | 3.12 | −1.57 −2.31 −1.39 | 1.67 | 0.00 |
| H10 | 3.14 | −2.76 −1.30 −0.74 | 1.60 | 0.00 |
| H48 | 3.16 | 1.24 2.90 0.19 | 0.61 | 0.00 |
| H40 | 3.20 | −2.69 −1.34 1.10 | 0.71 | 0.00 |
| H16 | 3.22 | −1.28 −2.54 1.51 | 1.99 | 0.00 |
| Co60 | 3.62 | 0.00 3.52 0.86 | 0.51 | 0.00 |
| Cs69 | 3.82 | −2.55 1.21 −2.57 | 0.09 | 0.00 |
| H45 | 3.93 | 2.93 −0.14 −2.63 | 0.40 | 0.00 |
| Cs88 | 3.95 | −2.86 1.76 2.07 | 0.70 | 0.00 |
| Cs91 | 4.08 | 1.40 2.82 −2.59 | 0.46 | 0.00 |
| Cs84 | 4.11 | 1.07 −2.83 −2.78 | 0.43 | 0.00 |
| H29 | 4.25 | −2.67 −3.31 0.06 | 2.12 | 0.00 |
| H54 | 4.59 | −1.25 4.13 1.57 | 0.41 | 0.00 |
| H24 | 4.71 | 0.01 4.71 −0.17 | 0.55 | 0.00 |
| H2 | 4.79 | 0.93 4.33 1.84 | 0.45 | 0.00 |
| H41 | 5.12 | −1.62 1.01 4.75 | 0.40 | 0.00 |
| Cs70 | 5.21 | −2.46 −1.73 4.25 | 0.40 | 0.00 |

On the way, 1 of the magnetic ions' moments turned over, so this energy also has that change of spin order in it.

These pairs are much closer than any of their kind in the perfect crystal: Fe–Cs at 2.74 Å.

VASP's levels round the last filled one were these, in eV.

```
 spin component 1
 k-point     1 :       0.2300   -0.2720    0.4170
  band No.  band energies     occupation
    207       0.1277      1.00000
    208       0.1695      1.00000
    209       0.2988      1.00000
    210       0.6167      1.00000
    211       0.6279      1.00000
    212       0.6442      1.00000
    213       2.6161      0.00000
    214       2.6871      0.00000
    215       2.7334      0.00000
    216       2.8404      0.00000
    217       3.0426      0.00000
    218       3.1326      0.00000
 spin component 2
 k-point     1 :       0.2300   -0.2720    0.4170
  band No.  band energies     occupation
    208      -0.0488      1.00000
    209       0.0105      1.00000
    210       0.1669      1.00000
    211       0.6166      1.00000
    212       0.6278      1.00000
    213       0.6440      1.00000
    214       2.6401      0.00000
    215       2.6859      0.00000
    216       2.7320      0.00000
    217       2.9471      0.00000
    218       3.0282      0.00000
    219       3.1376      0.00000
```

The mean potential at the atoms differs from the perfect cell's so that −0.062 eV is added to each, and the perfect cell's highest filled level, 0.297 eV, is taken away. The shares are from VASP's projections on the atoms.

| Spin | Band | Level (eV) | Filling | Atoms spanned | Largest shares |
|---|---|---|---|---|---|
| up | 210 | 0.26 | 1.00 | 1 | Co60 98% |
| up | 211 | 0.27 | 1.00 | 1 | Co60 99% |
| up | 212 | 0.29 | 1.00 | 1 | Co60 99% |
| up | 213 | 2.26 | 0.00 | 3.1 | Fe59 50%, Sc57 24%, Co61 12% |
| down | 211 | 0.26 | 1.00 | 1 | Co60 98% |
| down | 212 | 0.27 | 1.00 | 1 | Co60 99% |
| down | 213 | 0.29 | 1.00 | 1 | Co60 99% |
| down | 214 | 2.28 | 0.00 | 4.6 | Sc57 35%, Fe59 23%, Co61 19% |

VASP's potentials at the atoms were these, in eV.

```
       1 -35.9808       2 -35.6812       3 -34.4919       4 -37.4075       5 -34.3752
       6 -36.4587       7 -34.3510       8 -37.3899       9 -34.3747      10 -36.9158
      11 -35.7062      12 -36.1961      13 -34.2701      14 -34.2640      15 -35.6475
      16 -36.5528      17 -37.4228      18 -34.3618      19 -35.4031      20 -36.5928
      21 -35.4612      22 -34.4052      23 -37.5262      24 -35.5772      25 -36.0026
      26 -36.3001      27 -34.3431      28 -34.2793      29 -36.4700      30 -36.3287
      31 -34.1359      32 -37.4209      33 -34.3870      34 -36.8266      35 -34.3785
      36 -37.2659      37 -34.5304      38 -36.6577      39 -36.7381      40 -36.5422
      41 -34.1743      42 -34.2754      43 -36.6610      44 -36.6557      45 -37.3477
      46 -34.3448      47 -34.1800      48 -35.7084      49 -34.0959      50 -34.3182
      51 -37.5663      52 -36.2523      53 -36.9199      54 -35.6721      55 -34.3189
      56 -34.2325      57 -54.1031      58 -52.3092      59 -52.5975      60 -90.7710
      61 -91.5693      62 -73.9675      63 -73.9159      64 -56.3576      65 -56.1182
      66 -56.2819      67 -56.3347      68 -55.8871      69 -56.3856      70 -56.0400
      71 -56.3324      72 -55.9628      73 -56.2434      74 -56.3087      75 -56.3655
      76 -56.4531      77 -56.5055      78 -56.1111      79 -56.4481      80 -56.1700
      81 -56.2857      82 -56.1767      83 -56.1650      84 -56.0572      85 -55.9165
      86 -56.4575      87 -55.8193      88 -56.5218      89 -56.1259      90 -56.4010
      91 -56.1731      92 -56.0566      93 -56.3444      94 -56.4366      95 -55.8555
      96 -56.1740
```

The point-charge model gives +0.154 eV for the images. Beyond 6.05 Å the 55 far atoms' potentials differ from the model's by −0.054 V, with a scatter of 0.080 V. So E_corr = 0.154 − (−1)(−0.054) = +0.101 eV.

E_defect − E_perfect = −1107.9589 − (−1099.7685) = −8.190 eV.

With the second sampling of k the same atoms gave this.

```
   1 F= -.11079534E+04 E0= -.11079534E+04  d E =-.134226E-17  mag=    -1.0000
```

There the difference is −1107.9534 − (−1099.7644) = −8.189 eV. The error bar is √(0.001² + 0.080² + 0.002²), which is rounded to 0.08 eV.

Against the pure elements, with E_F = 0, E_f = −8.190 + (0.101) − (−24.561) + (−11.085) + (−1)(0.310) = 5.08 ± 0.08 eV. It becomes 5.08 − (−0.51) + (−2.35) = 3.24 eV when fixed by the rival phases. The first start shown for this charge has a formation energy lower by 0.856 eV, and that one counts.

##### Charge −2

VASP printed this energy after each step of the relaxation, in eV, and then these last iterations.

```
   1 F= -.10974644E+04 E0= -.10974628E+04  d E =-.334765E-02  mag=     1.8919
   1 F= -.11007056E+04 E0= -.11007056E+04  d E =-.110071E+04  mag=     2.0000
   2 F= -.11033477E+04 E0= -.11033477E+04  d E =-.110335E+04  mag=     2.0000
   3 F= -.11046290E+04 E0= -.11046290E+04  d E =-.110463E+04  mag=     1.9999
   4 F= -.11054526E+04 E0= -.11054526E+04  d E =-.110545E+04  mag=     2.0000
   5 F= -.11061207E+04 E0= -.11061207E+04  d E =-.110612E+04  mag=     1.9999
   6 F= -.11065111E+04 E0= -.11065111E+04  d E =-.110651E+04  mag=     2.0000
   7 F= -.11067393E+04 E0= -.11067393E+04  d E =-.110674E+04  mag=     2.0000
   8 F= -.11068872E+04 E0= -.11068872E+04  d E =-.110689E+04  mag=     2.0000
   9 F= -.11069551E+04 E0= -.11069551E+04  d E =-.110696E+04  mag=     2.0001
  10 F= -.11070143E+04 E0= -.11070143E+04  d E =-.110701E+04  mag=     1.9999
  11 F= -.11070555E+04 E0= -.11070555E+04  d E =-.110706E+04  mag=     2.0001
  12 F= -.11070782E+04 E0= -.11070782E+04  d E =-.110708E+04  mag=     2.0000
  13 F= -.11071003E+04 E0= -.11071003E+04  d E =-.110710E+04  mag=     2.0000
  14 F= -.11071132E+04 E0= -.11071132E+04  d E =-.110711E+04  mag=     2.0000
  15 F= -.11071290E+04 E0= -.11071290E+04  d E =-.110713E+04  mag=     2.0000
  16 F= -.11071462E+04 E0= -.11071462E+04  d E =-.110715E+04  mag=     2.0000
  17 F= -.11071645E+04 E0= -.11071645E+04  d E =-.110716E+04  mag=     2.0000
  18 F= -.11071854E+04 E0= -.11071854E+04  d E =-.110719E+04  mag=     2.0000
  19 F= -.11072039E+04 E0= -.11072039E+04  d E =-.110720E+04  mag=     2.0000
  20 F= -.11072241E+04 E0= -.11072241E+04  d E =-.110722E+04  mag=     2.0000
  21 F= -.11072429E+04 E0= -.11072429E+04  d E =-.110724E+04  mag=     2.0000
  22 F= -.11072636E+04 E0= -.11072636E+04  d E =-.110726E+04  mag=     2.0000
  23 F= -.11072831E+04 E0= -.11072831E+04  d E =-.110728E+04  mag=     2.0000
  24 F= -.11072980E+04 E0= -.11072980E+04  d E =-.110730E+04  mag=     2.0000
  25 F= -.11073040E+04 E0= -.11073040E+04  d E =-.110730E+04  mag=     2.0000
  26 F= -.11073161E+04 E0= -.11073161E+04  d E =-.110732E+04  mag=     2.0000
  27 F= -.11073204E+04 E0= -.11073204E+04  d E =-.110732E+04  mag=     2.0000
  28 F= -.11073296E+04 E0= -.11073296E+04  d E =-.110733E+04  mag=     2.0000
  29 F= -.11073288E+04 E0= -.11073288E+04  d E =-.110733E+04  mag=     2.0000
  30 F= -.11073364E+04 E0= -.11073364E+04  d E =-.110734E+04  mag=     2.0000
  31 F= -.11073374E+04 E0= -.11073374E+04  d E =-.110734E+04  mag=     2.0000
  32 F= -.11073417E+04 E0= -.11073417E+04  d E =-.110734E+04  mag=     2.0000
  33 F= -.11073416E+04 E0= -.11073416E+04  d E =-.110734E+04  mag=     2.0000
  34 F= -.11073446E+04 E0= -.11073446E+04  d E =-.110734E+04  mag=     2.0000
  35 F= -.11073439E+04 E0= -.11073439E+04  d E =-.110734E+04  mag=     2.0000
  36 F= -.11073471E+04 E0= -.11073471E+04  d E =-.110735E+04  mag=     2.0000
  37 F= -.11073464E+04 E0= -.11073464E+04  d E =-.110735E+04  mag=     2.0000
  38 F= -.11073484E+04 E0= -.11073484E+04  d E =-.110735E+04  mag=     2.0000
  39 F= -.11073471E+04 E0= -.11073471E+04  d E =-.110735E+04  mag=     2.0000
  40 F= -.11073499E+04 E0= -.11073499E+04  d E =-.110735E+04  mag=     2.0000
   1 F= -.11073489E+04 E0= -.11073489E+04  d E =-.115355E-12  mag=     2.0000

       N       E                     dE             d eps       ncg     rms          rms(c)
...
DAV:   8    -0.110735157995E+04   -0.14842E-02   -0.34001E-02  1112   0.360E-01    0.235E-01
DAV:   9    -0.110735117146E+04    0.40849E-03   -0.37187E-03  1200   0.170E-01    0.152E-01
DAV:  10    -0.110734995588E+04    0.12156E-02   -0.13640E-03   784   0.169E-01    0.693E-02
DAV:  11    -0.110734865921E+04    0.12967E-02   -0.47484E-03  1032   0.260E-01    0.610E-02
DAV:  12    -0.110734900608E+04   -0.34686E-03   -0.46442E-03  1056   0.126E-01    0.672E-02
DAV:  13    -0.110734893665E+04    0.69424E-04   -0.20550E-04   576   0.553E-02
   1 F= -.11073489E+04 E0= -.11073489E+04  d E =-.115355E-12  mag=     2.0000

  free  energy   TOTEN  =     -1107.34893665 eV
  energy  without entropy=    -1107.34893665  energy(sigma->0) =    -1107.34893665
```

At this charge every ion could keep its nominal one. It started from the perfect crystal's positions, slightly shaken. In 42 steps F fell by 9.88 eV, E0 ended at −1107.3489 eV, and the largest force ended at 0.047 eV/Å. The cell's moment is 2.00 μB, against 2.00 without the defect. The relaxation and the second sampling of k took 98 min of wall time on 16 CPU cores.

Its atoms are H 1 to 56, Sc 57, Fe 58 to 59, Co 60 to 61, Ga 62 to 63 and Cs 64 to 96. These are the relaxed atoms nearest to the defect, and any others that moved far, with the moments that VASP found in their spheres.

| Atom | From the defect (Å) | Offset x, y, z (Å) | Moved (Å) | Moment (μB) |
|---|---|---|---|---|
| Cs80 (the defect's) | 0.00 | 0.00 0.00 0.00 | 1.13 | 0.00 |
| H16 | 2.91 | −1.77 −1.30 1.91 | 0.63 | −0.01 |
| H11 | 3.00 | −1.52 2.59 0.01 | 0.73 | 0.00 |
| H47 | 3.05 | −0.78 −0.01 −2.95 | 1.64 | 0.00 |
| H48 | 3.07 | 0.63 2.99 0.33 | 0.86 | 0.00 |
| H49 | 3.07 | 2.07 −0.64 2.18 | 1.58 | 0.00 |
| H45 | 3.08 | 2.03 −0.21 −2.30 | 0.48 | 0.00 |
| H15 | 3.10 | −0.60 2.27 2.02 | 0.64 | 0.00 |
| H34 | 3.10 | −1.35 −2.79 0.12 | 1.03 | −0.01 |
| H10 | 3.14 | −2.97 −1.02 −0.11 | 0.91 | −0.01 |
| Fe58 | 3.60 | −2.67 −2.24 0.92 | 0.64 | 1.20 |
| Co60 | 3.68 | −0.68 3.47 1.01 | 0.63 | 0.00 |
| Cs91 | 3.83 | 0.35 2.89 −2.49 | 0.75 | 0.00 |
| Cs84 | 3.87 | 0.02 −2.90 −2.56 | 0.42 | 0.00 |
| Cs92 | 4.07 | 4.03 −0.60 0.01 | 0.37 | 0.00 |
| Cs88 | 4.09 | −3.36 1.22 1.98 | 1.11 | 0.00 |
| H9 | 4.16 | 2.54 −3.26 −0.46 | 0.35 | 0.00 |
| H40 | 4.62 | −3.95 −1.69 1.69 | 0.31 | −0.01 |
| Ga63 | 4.64 | 2.95 −0.56 −3.53 | 0.37 | 0.00 |
| H29 | 4.66 | −2.40 −3.45 1.99 | 0.44 | −0.01 |
| H54 | 4.73 | −2.00 3.95 1.67 | 0.43 | 0.00 |
| H24 | 4.73 | −0.75 4.67 −0.01 | 0.64 | 0.00 |
| H2 | 4.80 | 0.15 4.35 2.03 | 0.56 | 0.00 |
| H53 | 4.82 | −3.60 −3.21 0.00 | 0.67 | −0.01 |

VASP's levels round the last filled one were these, in eV.

```
 spin component 1
 k-point     1 :       0.2300   -0.2720    0.4170
  band No.  band energies     occupation
    209       0.0342      1.00000
    210       0.0825      1.00000
    211       0.1151      1.00000
    212       0.5439      1.00000
    213       0.5582      1.00000
    214       0.5684      1.00000
    215       2.5892      0.00000
    216       2.6272      0.00000
    217       2.8981      0.00000
    218       3.0425      0.00000
    219       3.0769      0.00000
    220       3.1513      0.00000
 spin component 2
 k-point     1 :       0.2300   -0.2720    0.4170
  band No.  band energies     occupation
    207       0.1489      1.00000
    208       0.5440      1.00000
    209       0.5580      1.00000
    210       0.5683      1.00000
    211       0.9308      1.00000
    212       1.0172      1.00000
    213       2.5094      0.00000
    214       2.6902      0.00000
    215       2.8407      0.00000
    216       3.0377      0.00000
    217       3.1173      0.00000
    218       3.1882      0.00000
```

The mean potential at the atoms differs from the perfect cell's so that −0.098 eV is added to each, and the perfect cell's highest filled level, 0.297 eV, is taken away. The shares are from VASP's projections on the atoms.

| Spin | Band | Level (eV) | Filling | Atoms spanned | Largest shares |
|---|---|---|---|---|---|
| up | 212 | 0.15 | 1.00 | 1 | Co60 98% |
| up | 213 | 0.16 | 1.00 | 1 | Co60 98% |
| up | 214 | 0.17 | 1.00 | 1 | Co60 98% |
| up | 215 | 2.19 | 0.00 | 4.3 | Fe59 33%, Sc57 29%, Co61 19% |
| down | 208 | 0.15 | 1.00 | 1 | Co60 98% |
| down | 209 | 0.16 | 1.00 | 1 | Co60 98% |
| down | 210 | 0.17 | 1.00 | 1 | Co60 98% |
| down | 211 | 0.54 | 1.00 | 1.1 | Fe58 97% |
| down | 212 | 0.62 | 1.00 | 1.1 | Fe58 96% |
| down | 213 | 2.11 | 0.00 | 2 | Fe59 66%, Sc57 24%, Co61 4% |

VASP's potentials at the atoms were these, in eV.

```
       1 -36.1949       2 -35.7481       3 -34.4035       4 -37.4691       5 -34.4626
       6 -36.4824       7 -34.4783       8 -37.4072       9 -34.4952      10 -35.4960
      11 -35.7560      12 -36.3113      13 -34.3732      14 -34.3145      15 -35.7243
      16 -35.5738      17 -37.4668      18 -34.4365      19 -35.3823      20 -36.6215
      21 -35.4206      22 -34.4705      23 -37.5240      24 -35.6902      25 -36.1092
      26 -36.3199      27 -34.2687      28 -34.4216      29 -35.5490      30 -36.3041
      31 -34.1203      32 -37.4380      33 -34.4217      34 -35.4727      35 -34.3575
      36 -37.2998      37 -34.6051      38 -36.7748      39 -36.7574      40 -35.5774
      41 -34.1919      42 -34.3878      43 -36.6808      44 -36.7472      45 -37.4412
      46 -34.2990      47 -34.1934      48 -35.7601      49 -34.3227      50 -34.4745
      51 -37.5869      52 -36.2584      53 -35.5747      54 -35.7790      55 -34.4351
      56 -34.2123      57 -54.1717      58 -51.8865      59 -52.7349      60 -90.8434
      61 -91.5685      62 -73.9697      63 -73.9437      64 -56.6241      65 -56.4131
      66 -56.1988      67 -56.3575      68 -56.0108      69 -56.3595      70 -55.7259
      71 -56.4939      72 -56.0991      73 -56.2483      74 -56.2088      75 -56.3630
      76 -56.5351      77 -56.5625      78 -56.1407      79 -56.2525      80 -56.0237
      81 -56.2599      82 -56.2432      83 -56.2054      84 -56.0715      85 -56.0714
      86 -56.5469      87 -56.0888      88 -56.2437      89 -56.1108      90 -56.0540
      91 -56.1777      92 -56.2239      93 -56.4831      94 -56.4433      95 -55.9203
      96 -56.2982
```

The point-charge model gives +0.616 eV for the images. Beyond 6.05 Å the 55 far atoms' potentials differ from the model's by −0.061 V, with a scatter of 0.102 V. So E_corr = 0.616 − (−2)(−0.061) = +0.493 eV.

E_defect − E_perfect = −1107.3489 − (−1099.7685) = −7.580 eV.

With the second sampling of k the same atoms gave this.

```
   1 F= -.11073395E+04 E0= -.11073395E+04  d E =-.416490E-12  mag=     2.0001
```

There the difference is −1107.3395 − (−1099.7644) = −7.575 eV. The error bar is √(0.005² + 0.204² + 0.004²), which is rounded to 0.21 eV.

Against the pure elements, with E_F = 0, E_f = −7.580 + (0.493) − (−24.561) + (−11.085) + (−2)(0.310) = 5.77 ± 0.21 eV. It becomes 5.77 − (−0.51) + (−2.35) = 3.93 eV when fixed by the rival phases.

##### Its transition levels

Its lowest states cross where E_F = (3.79 − (3.74))/1 = 0.05 eV, from +1 to 0, E_F = (4.22 − (3.79))/1 = 0.43 eV, from 0 to −1 and E_F = (5.77 − (4.22))/1 = 1.55 eV, from −1 to −2.

#### The Cs-on-Ga antisite, on site Ga1

##### Charge +1

VASP printed this energy after each step of the relaxation, in eV, and then these last iterations.

```
   1 F= -.10955243E+04 E0= -.10955205E+04  d E =-.744608E-02  mag=     5.0000
   1 F= -.11011471E+04 E0= -.11011417E+04  d E =-.110115E+04  mag=     5.0000
   2 F= -.11034149E+04 E0= -.11034104E+04  d E =-.110341E+04  mag=     5.0000
   3 F= -.11050917E+04 E0= -.11050879E+04  d E =-.110509E+04  mag=     5.0000
   4 F= -.11065273E+04 E0= -.11065235E+04  d E =-.110653E+04  mag=     5.0000
   5 F= -.11074854E+04 E0= -.11074827E+04  d E =-.110749E+04  mag=     5.0000
   6 F= -.11083157E+04 E0= -.11083146E+04  d E =-.110832E+04  mag=     5.0000
   7 F= -.11090500E+04 E0= -.11090430E+04  d E =-.110905E+04  mag=     3.9749
   8 F= -.11099637E+04 E0= -.11099582E+04  d E =-.110996E+04  mag=     3.0000
   9 F= -.11092058E+04 E0= -.11092052E+04  d E =-.110921E+04  mag=     3.0000
  10 F= -.11101672E+04 E0= -.11101654E+04  d E =-.111017E+04  mag=     3.0000
  11 F= -.11103060E+04 E0= -.11103060E+04  d E =-.111031E+04  mag=     3.0000
  12 F= -.11109056E+04 E0= -.11109056E+04  d E =-.111091E+04  mag=     3.0000
  13 F= -.11111934E+04 E0= -.11111934E+04  d E =-.111119E+04  mag=     3.0000
  14 F= -.11114143E+04 E0= -.11114143E+04  d E =-.111141E+04  mag=     3.0000
  15 F= -.11116046E+04 E0= -.11116046E+04  d E =-.111160E+04  mag=     3.0000
  16 F= -.11116894E+04 E0= -.11116894E+04  d E =-.111169E+04  mag=     3.0000
  17 F= -.11119092E+04 E0= -.11119092E+04  d E =-.111191E+04  mag=     3.0000
  18 F= -.11120319E+04 E0= -.11120319E+04  d E =-.111203E+04  mag=     3.0000
  19 F= -.11121619E+04 E0= -.11121619E+04  d E =-.111216E+04  mag=     3.0000
  20 F= -.11122368E+04 E0= -.11122368E+04  d E =-.111224E+04  mag=     3.0000
  21 F= -.11123325E+04 E0= -.11123325E+04  d E =-.111233E+04  mag=     3.0000
  22 F= -.11123977E+04 E0= -.11123977E+04  d E =-.111240E+04  mag=     3.0000
  23 F= -.11124305E+04 E0= -.11124305E+04  d E =-.111243E+04  mag=     3.0000
  24 F= -.11124659E+04 E0= -.11124659E+04  d E =-.111247E+04  mag=     3.0000
  25 F= -.11124904E+04 E0= -.11124904E+04  d E =-.111249E+04  mag=     3.0000
  26 F= -.11125291E+04 E0= -.11125291E+04  d E =-.111253E+04  mag=     3.0000
  27 F= -.11125532E+04 E0= -.11125532E+04  d E =-.111255E+04  mag=     3.0000
  28 F= -.11125654E+04 E0= -.11125654E+04  d E =-.111257E+04  mag=     3.0000
  29 F= -.11125987E+04 E0= -.11125987E+04  d E =-.111260E+04  mag=     3.0000
  30 F= -.11126162E+04 E0= -.11126162E+04  d E =-.111262E+04  mag=     3.0000
  31 F= -.11126432E+04 E0= -.11126432E+04  d E =-.111264E+04  mag=     3.0000
  32 F= -.11126588E+04 E0= -.11126588E+04  d E =-.111266E+04  mag=     3.0000
  33 F= -.11126884E+04 E0= -.11126884E+04  d E =-.111269E+04  mag=     3.0000
  34 F= -.11127064E+04 E0= -.11127064E+04  d E =-.111271E+04  mag=     3.0000
  35 F= -.11127318E+04 E0= -.11127318E+04  d E =-.111273E+04  mag=     3.0000
  36 F= -.11127543E+04 E0= -.11127543E+04  d E =-.111275E+04  mag=     3.0000
  37 F= -.11127620E+04 E0= -.11127620E+04  d E =-.111276E+04  mag=     3.0000
  38 F= -.11127889E+04 E0= -.11127889E+04  d E =-.111279E+04  mag=     3.0000
  39 F= -.11128198E+04 E0= -.11128198E+04  d E =-.111282E+04  mag=     3.0000
  40 F= -.11128384E+04 E0= -.11128384E+04  d E =-.111284E+04  mag=     3.0000
  41 F= -.11128546E+04 E0= -.11128546E+04  d E =-.111285E+04  mag=     3.0000
  42 F= -.11128542E+04 E0= -.11128542E+04  d E =-.111285E+04  mag=     3.0000
  43 F= -.11128720E+04 E0= -.11128720E+04  d E =-.111287E+04  mag=     3.0000
  44 F= -.11128762E+04 E0= -.11128762E+04  d E =-.111288E+04  mag=     3.0000
  45 F= -.11128965E+04 E0= -.11128965E+04  d E =-.111290E+04  mag=     3.0000
  46 F= -.11128965E+04 E0= -.11128965E+04  d E =-.111290E+04  mag=     3.0000
  47 F= -.11129103E+04 E0= -.11129103E+04  d E =-.111291E+04  mag=     3.0000
  48 F= -.11128974E+04 E0= -.11128974E+04  d E =-.111290E+04  mag=     3.0000
  49 F= -.11129205E+04 E0= -.11129205E+04  d E =-.111292E+04  mag=     3.0000
  50 F= -.11129092E+04 E0= -.11129092E+04  d E =-.111291E+04  mag=     3.0000
  51 F= -.11129318E+04 E0= -.11129318E+04  d E =-.111293E+04  mag=     3.0000
  52 F= -.11129177E+04 E0= -.11129177E+04  d E =-.111292E+04  mag=     3.0000
  53 F= -.11129386E+04 E0= -.11129386E+04  d E =-.111294E+04  mag=     3.0000
  54 F= -.11129190E+04 E0= -.11129190E+04  d E =-.111292E+04  mag=     3.0000
  55 F= -.11129472E+04 E0= -.11129472E+04  d E =-.111295E+04  mag=     3.0000
  56 F= -.11128716E+04 E0= -.11128716E+04  d E =-.111287E+04  mag=     3.0000
  57 F= -.11129498E+04 E0= -.11129498E+04  d E =-.111295E+04  mag=     3.0000
  58 F= -.11129515E+04 E0= -.11129515E+04  d E =-.111295E+04  mag=     3.0000
  59 F= -.11129557E+04 E0= -.11129557E+04  d E =-.111296E+04  mag=     3.0000
   1 F= -.11129562E+04 E0= -.11129562E+04  d E =-.197876E-38  mag=     3.0000

       N       E                     dE             d eps       ncg     rms          rms(c)
DAV:   1    -0.111295618937E+04   -0.11130E+04   -0.50315E-05   496   0.221E-02    0.184E-02
DAV:   2    -0.111295619031E+04   -0.93986E-06   -0.10970E-05   496   0.108E-02    0.159E-02
DAV:   3    -0.111295619044E+04   -0.13227E-06   -0.37597E-06   472   0.596E-03
   1 F= -.11129562E+04 E0= -.11129562E+04  d E =-.197876E-38  mag=     3.0000

  free  energy   TOTEN  =     -1112.95619044 eV
  energy  without entropy=    -1112.95619044  energy(sigma->0) =    -1112.95619044
```

It has 3 holes more than the nominal charges would give. It started from the perfect crystal's positions, with the bonds round one or two ions bent to hold the extra charge, slightly shaken. In 61 steps F fell by 17.43 eV, E0 ended at −1112.9562 eV, and the largest force ended at 0.146 eV/Å. The cell's moment is 3.00 μB, against 2.00 without the defect. The relaxation and the second sampling of k took 350 min of wall time on 16 CPU cores.

Its atoms are H 1 to 56, Sc 57 to 58, Fe 59 to 60, Co 61 to 62, Ga 63 and Cs 64 to 96. These are the relaxed atoms nearest to the defect, and any others that moved far, with the moments that VASP found in their spheres.

| Atom | From the defect (Å) | Offset x, y, z (Å) | Moved (Å) | Moment (μB) |
|---|---|---|---|---|
| Cs80 (the defect's) | 0.00 | 0.00 0.00 0.00 | 1.70 | 0.00 |
| H32 | 2.89 | 0.27 −0.85 −2.75 | 2.66 | 0.00 |
| H51 | 2.98 | 1.50 −2.01 1.61 | 0.71 | 0.00 |
| H46 | 2.99 | −2.04 2.01 −0.84 | 0.35 | 0.00 |
| H50 | 3.37 | 0.25 1.66 2.93 | 0.72 | 0.00 |
| H55 | 3.50 | 3.37 0.42 −0.84 | 0.12 | 0.00 |
| H45 | 3.72 | −1.48 −3.38 −0.47 | 3.07 | 0.00 |
| Cs95 | 3.85 | 2.70 −2.38 −1.36 | 0.20 | 0.00 |
| Cs86 | 3.87 | 3.17 0.38 2.17 | 0.30 | 0.00 |
| H36 | 3.87 | −0.81 −3.74 −0.54 | 1.13 | 0.00 |
| Cs94 | 4.11 | 0.85 4.01 0.37 | 1.31 | 0.00 |
| Cs81 | 4.30 | −3.92 −0.13 −1.76 | 0.82 | 0.00 |
| Cs91 | 4.48 | −3.49 2.11 1.84 | 0.96 | 0.00 |
| Cs90 | 4.50 | −1.34 1.85 −3.88 | 0.26 | 0.00 |
| H35 | 4.99 | −2.56 −0.89 −4.19 | 0.65 | 0.00 |
| H41 | 5.03 | 1.13 −4.81 −0.92 | 0.34 | 0.00 |
| H31 | 5.09 | 1.45 4.06 −2.71 | 0.48 | 0.00 |
| H54 | 5.25 | 2.00 −2.20 −4.32 | 0.35 | 0.00 |
| H56 | 5.26 | −4.29 −2.95 −0.75 | 0.37 | 0.00 |
| Cs88 | 5.39 | 0.05 −4.08 −3.52 | 0.48 | 0.00 |
| H33 | 5.46 | −1.82 4.89 1.62 | 0.47 | 0.00 |
| Cs72 | 5.58 | −2.33 4.84 −1.54 | 0.44 | 0.00 |
| H48 | 5.76 | −3.18 1.27 4.63 | 0.33 | 0.00 |
| Cs83 | 6.33 | −1.53 4.19 4.49 | 0.48 | 0.00 |
| Fe60 | 7.14 | 3.81 −2.46 5.52 | 0.10 | 2.15 |

These pairs are much closer than any of their kind in the perfect crystal: H–H at 0.76 Å.

VASP's levels round the last filled one were these, in eV.

```
 spin component 1
 k-point     1 :       0.2300   -0.2720    0.4170
  band No.  band energies     occupation
    207      -0.0633      1.00000
    208       0.0064      1.00000
    209       0.0450      1.00000
    210       0.1264      1.00000
    211       0.1705      1.00000
    212       0.3557      1.00000
    213       1.8731      0.00000
    214       2.0133      0.00000
    215       2.6094      0.00000
    216       2.8292      0.00000
    217       2.8556      0.00000
    218       2.9131      0.00000
 spin component 2
 k-point     1 :       0.2300   -0.2720    0.4170
  band No.  band energies     occupation
    204       0.0442      1.00000
    205       0.1219      1.00000
    206       0.1692      1.00000
    207       0.2973      1.00000
    208       0.3574      1.00000
    209       0.4700      1.00000
    210       1.3085      0.00000
    211       1.4641      0.00000
    212       2.2792      0.00000
    213       2.6637      0.00000
    214       2.7066      0.00000
    215       2.7728      0.00000
```

The mean potential at the atoms differs from the perfect cell's so that +0.015 eV is added to each, and the perfect cell's highest filled level, 0.297 eV, is taken away. The shares are from VASP's projections on the atoms.

| Spin | Band | Level (eV) | Filling | Atoms spanned | Largest shares |
|---|---|---|---|---|---|
| up | 212 | 0.07 | 1.00 | 3.6 | H32 48%, H35 20%, Co61 5% |
| up | 213 | 1.59 | 0.00 | 3.4 | Fe60 48%, Sc57 24%, H25 7% |
| up | 214 | 1.73 | 0.00 | 3.5 | Fe60 47%, Sc57 23%, H12 6% |
| down | 209 | 0.19 | 1.00 | 1.2 | Fe59 92% |
| down | 210 | 1.03 | 0.00 | 1.3 | Fe60 89%, Sc57 3% |
| down | 211 | 1.18 | 0.00 | 1.2 | Fe60 91%, Sc57 5% |
| down | 212 | 2.00 | 0.00 | 3.3 | Fe60 44%, Sc57 33%, Co62 6% |

An extra carrier sits on Fe60, 7.1 Å away, so this state is a polaron at a distance from the defect, and a nearer ion might bind it more strongly.

VASP's potentials at the atoms were these, in eV.

```
       1 -37.3077       2 -36.1511       3 -34.3298       4 -37.3778       5 -34.2994
       6 -37.6355       7 -34.4007       8 -37.3569       9 -34.2335      10 -36.5324
      11 -36.4883      12 -37.4626      13 -34.2230      14 -34.0722      15 -36.5281
      16 -36.4448      17 -37.4587      18 -34.3034      19 -35.5911      20 -36.7790
      21 -35.5510      22 -34.2231      23 -37.5941      24 -36.0591      25 -37.4126
      26 -36.3706      27 -34.3272      28 -34.2371      29 -35.8652      30 -36.3988
      31 -34.3279      32 -33.8029      33 -34.2260      34 -36.1934      35 -33.9878
      36 -39.2982      37 -34.4950      38 -37.5150      39 -36.8840      40 -36.0065
      41 -34.2353      42 -34.2360      43 -36.7965      44 -37.6750      45 -39.2370
      46 -34.3395      47 -35.2024      48 -36.1644      49 -35.1786      50 -34.3193
      51 -34.0388      52 -36.3794      53 -35.8122      54 -36.1225      55 -34.3395
      56 -34.2624      57 -54.4908      58 -54.0480      59 -52.4136      60 -54.5664
      61 -91.3088      62 -91.6958      63 -73.9519      64 -56.4689      65 -56.0600
      66 -56.0694      67 -56.3270      68 -55.7510      69 -56.2715      70 -55.9225
      71 -56.4285      72 -56.1417      73 -56.2851      74 -56.2988      75 -56.1962
      76 -55.9254      77 -56.3306      78 -56.0825      79 -56.4700      80 -56.2511
      81 -56.3386      82 -56.1789      83 -56.3841      84 -56.2904      85 -55.9417
      86 -56.0935      87 -55.8828      88 -56.1628      89 -56.0717      90 -55.8718
      91 -56.1233      92 -56.2060      93 -56.3551      94 -56.5534      95 -55.7910
      96 -56.1104
```

H51, 3.0 Å away, lies 3.7 V from the far atoms' median. So the alignment leaves out H25. Fe60, 7.1 Å away, lies 2.0 V from the far atoms' median, and its moment has gone from 1.20 to 2.15 μB, so it holds a carrier. So the alignment leaves out H1, H6, H12, H44 and Fe60.

The point-charge model gives +0.154 eV for the images. Beyond 6.05 Å the 57 remaining far atoms' potentials differ from the model's by +0.036 V, with a scatter of 0.157 V. So E_corr = 0.154 − (+1)(0.036) = +0.118 eV.

E_defect − E_perfect = −1112.9562 − (−1099.7685) = −13.188 eV.

With the second sampling of k the same atoms gave this.

```
   1 F= -.11129499E+04 E0= -.11129499E+04  d E =-.480687E-21  mag=     3.0000
```

There the difference is −1112.9499 − (−1099.7644) = −13.185 eV. The error bar is √(0.002² + 0.157² + 0.037²), which is rounded to 0.16 eV.

Against the pure elements, with E_F = 0, E_f = −13.188 + (0.118) − (−24.561) + (−11.032) + (+1)(0.310) = 0.77 ± 0.16 eV. It becomes 0.77 − (−0.51) + (−0.92) = 0.36 eV when fixed by the rival phases.

##### Charge 0

VASP printed this energy after each step of the relaxation, in eV, and then these last iterations.

```
   1 F= -.11079798E+04 E0= -.11079798E+04  d E =-.198124E-06  mag=     3.9992
   1 F= -.11088247E+04 E0= -.11088247E+04  d E =-.110882E+04  mag=     4.0019
   2 F= -.11090267E+04 E0= -.11090267E+04  d E =-.110903E+04  mag=     4.0000
   3 F= -.11092426E+04 E0= -.11092426E+04  d E =-.110924E+04  mag=     3.9991
   4 F= -.11092770E+04 E0= -.11092770E+04  d E =-.110928E+04  mag=     4.0001
   5 F= -.11093607E+04 E0= -.11093607E+04  d E =-.110936E+04  mag=     3.9995
   6 F= -.11093851E+04 E0= -.11093851E+04  d E =-.110939E+04  mag=     3.9997
   7 F= -.11094421E+04 E0= -.11094421E+04  d E =-.110944E+04  mag=     4.0005
   8 F= -.11094656E+04 E0= -.11094656E+04  d E =-.110947E+04  mag=     3.9998
   9 F= -.11095008E+04 E0= -.11095008E+04  d E =-.110950E+04  mag=     3.9998
  10 F= -.11095152E+04 E0= -.11095152E+04  d E =-.110952E+04  mag=     4.0000
  11 F= -.11095405E+04 E0= -.11095405E+04  d E =-.110954E+04  mag=     4.0002
  12 F= -.11095547E+04 E0= -.11095547E+04  d E =-.110955E+04  mag=     4.0002
  13 F= -.11095800E+04 E0= -.11095800E+04  d E =-.110958E+04  mag=     4.0004
  14 F= -.11096077E+04 E0= -.11096077E+04  d E =-.110961E+04  mag=     4.0004
  15 F= -.11096351E+04 E0= -.11096351E+04  d E =-.110964E+04  mag=     3.9999
  16 F= -.11096638E+04 E0= -.11096638E+04  d E =-.110966E+04  mag=     4.0000
  17 F= -.11096781E+04 E0= -.11096781E+04  d E =-.110968E+04  mag=     3.9999
  18 F= -.11096897E+04 E0= -.11096897E+04  d E =-.110969E+04  mag=     4.0000
  19 F= -.11096971E+04 E0= -.11096971E+04  d E =-.110970E+04  mag=     3.9997
  20 F= -.11096993E+04 E0= -.11096993E+04  d E =-.110970E+04  mag=     3.9998
  21 F= -.11097048E+04 E0= -.11097048E+04  d E =-.110970E+04  mag=     4.0002
  22 F= -.11097065E+04 E0= -.11097065E+04  d E =-.110971E+04  mag=     4.0000
  23 F= -.11097102E+04 E0= -.11097102E+04  d E =-.110971E+04  mag=     3.9999
  24 F= -.11097120E+04 E0= -.11097120E+04  d E =-.110971E+04  mag=     3.9999
  25 F= -.11097141E+04 E0= -.11097141E+04  d E =-.110971E+04  mag=     4.0002
  26 F= -.11097148E+04 E0= -.11097148E+04  d E =-.110971E+04  mag=     3.9997
   1 F= -.11097158E+04 E0= -.11097158E+04  d E =-.267808E-15  mag=     4.0000
   1 F= -.11097120E+04 E0= -.11097120E+04  d E =-.231509E-11  mag=     4.0000
   1 F= -.11097184E+04 E0= -.11097184E+04  d E =-.699157E-20  mag=     4.0000
   1 F= -.11088089E+04 E0= -.11088089E+04  d E =-.720693E-23  mag=     3.9984
   1 F= -.11097096E+04 E0= -.11097096E+04  d E =-.196200E-23  mag=     3.9999
   1 F= -.11097140E+04 E0= -.11097140E+04  d E =-.500733E-15  mag=     3.9973

       N       E                     dE             d eps       ncg     rms          rms(c)
...
DAV:   9    -0.110975572209E+04    0.40855E-01   -0.47017E-02  1128   0.794E-01    0.430E-01
DAV:  10    -0.110972818157E+04    0.27541E-01   -0.51928E-02  1144   0.788E-01    0.324E-01
DAV:  11    -0.110971204081E+04    0.16141E-01   -0.48020E-02  1088   0.806E-01    0.219E-01
DAV:  12    -0.110971283958E+04   -0.79876E-03   -0.47917E-02  1144   0.540E-01    0.234E-01
DAV:  13    -0.110971387076E+04   -0.10312E-02   -0.96976E-03   952   0.221E-01    0.225E-01
DAV:  14    -0.110971398168E+04   -0.11091E-03   -0.26745E-04   528   0.647E-02
   1 F= -.11097140E+04 E0= -.11097140E+04  d E =-.500733E-15  mag=     3.9973

  free  energy   TOTEN  =     -1109.71398168 eV
  energy  without entropy=    -1109.71398168  energy(sigma->0) =    -1109.71398168
```

It has 2 holes more than the nominal charges would give. It started from PET-MAD's structure, with the bonds round one or two ions bent to hold the extra charge, slightly shaken. In 33 steps F fell by 1.73 eV, E0 ended at −1109.7140 eV, and the largest force ended at 0.092 eV/Å. The cell's moment is 4.00 μB, against 2.00 without the defect. The relaxation and the second sampling of k took 111 min of wall time on 16 CPU cores.

Its atoms are H 1 to 56, Sc 57 to 58, Fe 59 to 60, Co 61 to 62, Ga 63 and Cs 64 to 96. These are the relaxed atoms nearest to the defect, and any others that moved far, with the moments that VASP found in their spheres.

| Atom | From the defect (Å) | Offset x, y, z (Å) | Moved (Å) | Moment (μB) |
|---|---|---|---|---|
| Cs80 (the defect's) | 0.00 | 0.00 0.00 0.00 | 1.24 | 0.00 |
| H45 | 2.77 | −1.63 1.08 1.96 | 0.73 | 0.00 |
| H51 | 2.97 | 2.10 −0.18 2.08 | 0.67 | 0.00 |
| H32 | 2.97 | 1.53 2.36 −0.96 | 1.67 | 0.00 |
| H36 | 3.11 | −2.42 −1.93 −0.32 | 2.51 | 0.00 |
| H41 | 3.31 | 1.82 −2.75 −0.30 | 0.33 | 0.00 |
| H35 | 3.39 | −1.44 0.60 −3.00 | 0.35 | 0.00 |
| Cs95 | 3.60 | 3.54 −0.16 −0.65 | 0.42 | 0.00 |
| Cs88 | 3.73 | 0.44 −2.42 −2.81 | 0.17 | 0.00 |
| Cs81 | 3.74 | −3.53 1.15 −0.47 | 0.80 | 0.00 |
| H54 | 4.26 | 2.40 −0.28 −3.51 | 0.14 | 0.00 |
| Cs84 | 4.35 | −3.08 −1.50 2.68 | 0.20 | 0.00 |
| Cs92 | 4.46 | 0.31 0.48 4.42 | 0.78 | 0.00 |
| Cs76 | 4.54 | 1.97 −3.08 2.69 | 0.20 | 0.00 |
| H46 | 4.60 | −2.14 4.05 −0.37 | 0.42 | 0.00 |
| Cs94 | 4.76 | 0.96 4.58 0.88 | 0.39 | 0.00 |
| Cs90 | 4.82 | −0.60 3.76 −2.95 | 0.48 | 0.00 |
| Cs91 | 5.25 | −2.59 3.75 2.60 | 0.58 | 0.00 |
| H55 | 5.43 | 4.88 2.37 −0.33 | 0.89 | 0.00 |
| H50 | 5.57 | 0.65 3.60 4.19 | 0.35 | 0.00 |
| H56 | 5.72 | −5.55 −0.74 1.13 | 2.21 | 0.00 |
| H3 | 6.06 | −2.00 −5.22 −2.34 | 0.36 | 0.00 |
| Cs89 | 6.24 | −5.17 −3.47 −0.46 | 0.60 | 0.00 |
| H25 | 6.36 | 4.03 −1.59 4.66 | 0.68 | −0.02 |
| Fe59 | 7.42 | 1.86 −5.66 −4.42 | 0.10 | 2.16 |

VASP's levels round the last filled one were these, in eV.

```
 spin component 1
 k-point     1 :       0.2300   -0.2720    0.4170
  band No.  band energies     occupation
    208      -0.0605      1.00000
    209      -0.0087      1.00000
    210       0.0412      1.00000
    211       0.0987      1.00000
    212       0.1152      1.00000
    213       0.1726      1.00000
    214       1.7130      0.00000
    215       1.8541      0.00000
    216       1.9119      0.00000
    217       1.9521      0.00000
    218       2.5547      0.00000
    219       2.6412      0.00000
 spin component 2
 k-point     1 :       0.2300   -0.2720    0.4170
  band No.  band energies     occupation
    204      -0.0597      1.00000
    205      -0.0079      1.00000
    206       0.0426      1.00000
    207       0.1004      1.00000
    208       0.1197      1.00000
    209       0.1735      1.00000
    210       1.0805      0.00000
    211       1.1760      0.00000
    212       1.2369      0.00000
    213       1.3617      0.00000
    214       2.2652      0.00000
    215       2.3211      0.00000
```

The mean potential at the atoms differs from the perfect cell's so that +0.085 eV is added to each, and the perfect cell's highest filled level, 0.297 eV, is taken away. The shares are from VASP's projections on the atoms.

| Spin | Band | Level (eV) | Filling | Atoms spanned | Largest shares |
|---|---|---|---|---|---|
| up | 213 | −0.04 | 1.00 | 7.2 | H55 27%, H32 23%, H13 5% |
| up | 214 | 1.50 | 0.00 | 3.4 | Fe59 50%, Sc58 19%, H53 7% |
| up | 215 | 1.64 | 0.00 | 3.8 | Fe60 45%, Sc57 22%, H25 8% |
| up | 216 | 1.70 | 0.00 | 4.5 | Fe59 42%, Sc58 18%, Fe60 7% |
| up | 217 | 1.74 | 0.00 | 4.3 | Fe60 42%, Sc57 21%, Fe59 6% |
| down | 209 | −0.04 | 1.00 | 7.2 | H55 27%, H32 24%, H13 5% |
| down | 210 | 0.87 | 0.00 | 1.2 | Fe59 90%, Sc58 4% |
| down | 211 | 0.96 | 0.00 | 1.2 | Fe59 89%, Sc58 6% |
| down | 212 | 1.02 | 0.00 | 1.3 | Fe60 89%, Sc57 4% |
| down | 213 | 1.15 | 0.00 | 1.2 | Fe60 90%, Sc57 6% |
| down | 214 | 2.05 | 0.00 | 3.9 | Fe60 39%, Sc57 31%, Co62 8% |
| down | 215 | 2.11 | 0.00 | 3.1 | Fe59 53%, Sc58 16%, Co61 6% |

An extra carrier sits on Fe59, 7.4 Å away, so this state is a polaron at a distance from the defect, and a nearer ion might bind it more strongly.

E_defect − E_perfect = −1109.7140 − (−1099.7685) = −9.945 eV.

With the second sampling of k the same atoms gave this.

```
   1 F= -.11097095E+04 E0= -.11097095E+04  d E =-.214011E-19  mag=     4.0000
```

There the difference is −1109.7095 − (−1099.7644) = −9.945 eV. The error bar is √(0.000² + 0.010²), which is rounded to 0.01 eV.

Against the pure elements, with E_F = 0, E_f = −9.945 − (−24.561) + (−11.032) = 3.58 ± 0.01 eV. It becomes 3.58 − (−0.51) + (−0.92) = 3.17 eV when fixed by the rival phases.

##### Charge −1

VASP printed this energy after each step of the relaxation, in eV, and then these last iterations.

```
   1 F= -.10939417E+04 E0= -.10939417E+04  d E =-.530451E-22  mag=     3.0004
   1 F= -.11004828E+04 E0= -.11004828E+04  d E =-.110048E+04  mag=     3.0000
   2 F= -.11025677E+04 E0= -.11025677E+04  d E =-.110257E+04  mag=     3.0000
   3 F= -.11042290E+04 E0= -.11042290E+04  d E =-.110423E+04  mag=     3.0000
   4 F= -.11052776E+04 E0= -.11052776E+04  d E =-.110528E+04  mag=     3.0000
   5 F= -.11061866E+04 E0= -.11061866E+04  d E =-.110619E+04  mag=     3.0000
   6 F= -.11067600E+04 E0= -.11067600E+04  d E =-.110676E+04  mag=     3.0000
   7 F= -.11072468E+04 E0= -.11072468E+04  d E =-.110725E+04  mag=     3.0000
   8 F= -.11075319E+04 E0= -.11075319E+04  d E =-.110753E+04  mag=     3.0000
   9 F= -.11078144E+04 E0= -.11078144E+04  d E =-.110781E+04  mag=     3.0000
  10 F= -.11080417E+04 E0= -.11080417E+04  d E =-.110804E+04  mag=     3.0000
  11 F= -.11082752E+04 E0= -.11082752E+04  d E =-.110828E+04  mag=     3.0000
  12 F= -.11086072E+04 E0= -.11086072E+04  d E =-.110861E+04  mag=     3.0000
  13 F= -.11086914E+04 E0= -.11086914E+04  d E =-.110869E+04  mag=     3.0000
  14 F= -.11089727E+04 E0= -.11089727E+04  d E =-.110897E+04  mag=     3.0000
  15 F= -.11091580E+04 E0= -.11091580E+04  d E =-.110916E+04  mag=     3.0000
  16 F= -.11092707E+04 E0= -.11092707E+04  d E =-.110927E+04  mag=     3.0000
  17 F= -.11093879E+04 E0= -.11093879E+04  d E =-.110939E+04  mag=     3.0000
  18 F= -.11094220E+04 E0= -.11094220E+04  d E =-.110942E+04  mag=     3.0000
  19 F= -.11094769E+04 E0= -.11094769E+04  d E =-.110948E+04  mag=     3.0000
  20 F= -.11095110E+04 E0= -.11095110E+04  d E =-.110951E+04  mag=     3.0000
  21 F= -.11095354E+04 E0= -.11095354E+04  d E =-.110954E+04  mag=     3.0000
  22 F= -.11095669E+04 E0= -.11095669E+04  d E =-.110957E+04  mag=     3.0000
  23 F= -.11095909E+04 E0= -.11095909E+04  d E =-.110959E+04  mag=     3.0000
  24 F= -.11096108E+04 E0= -.11096108E+04  d E =-.110961E+04  mag=     3.0000
  25 F= -.11096255E+04 E0= -.11096255E+04  d E =-.110963E+04  mag=     3.0000
  26 F= -.11096398E+04 E0= -.11096398E+04  d E =-.110964E+04  mag=     3.0000
  27 F= -.11096527E+04 E0= -.11096527E+04  d E =-.110965E+04  mag=     3.0000
  28 F= -.11096608E+04 E0= -.11096608E+04  d E =-.110966E+04  mag=     3.0000
  29 F= -.11096681E+04 E0= -.11096681E+04  d E =-.110967E+04  mag=     3.0000
  30 F= -.11096709E+04 E0= -.11096709E+04  d E =-.110967E+04  mag=     3.0000
  31 F= -.11096749E+04 E0= -.11096749E+04  d E =-.110967E+04  mag=     3.0000
  32 F= -.11096782E+04 E0= -.11096782E+04  d E =-.110968E+04  mag=     3.0000
  33 F= -.11096808E+04 E0= -.11096808E+04  d E =-.110968E+04  mag=     3.0000
  34 F= -.11096819E+04 E0= -.11096819E+04  d E =-.110968E+04  mag=     3.0000
  35 F= -.11096845E+04 E0= -.11096845E+04  d E =-.110968E+04  mag=     3.0000
  36 F= -.11096871E+04 E0= -.11096871E+04  d E =-.110969E+04  mag=     3.0000
  37 F= -.11096894E+04 E0= -.11096894E+04  d E =-.110969E+04  mag=     3.0000
  38 F= -.11096921E+04 E0= -.11096921E+04  d E =-.110969E+04  mag=     3.0000
  39 F= -.11096937E+04 E0= -.11096937E+04  d E =-.110969E+04  mag=     3.0000
  40 F= -.11096971E+04 E0= -.11096971E+04  d E =-.110970E+04  mag=     3.0000
  41 F= -.11096998E+04 E0= -.11096998E+04  d E =-.110970E+04  mag=     3.0000
  42 F= -.11097024E+04 E0= -.11097024E+04  d E =-.110970E+04  mag=     3.0000
  43 F= -.11097050E+04 E0= -.11097050E+04  d E =-.110970E+04  mag=     3.0000
  44 F= -.11097074E+04 E0= -.11097074E+04  d E =-.110971E+04  mag=     3.0000
  45 F= -.11097090E+04 E0= -.11097090E+04  d E =-.110971E+04  mag=     3.0000
  46 F= -.11097080E+04 E0= -.11097080E+04  d E =-.110971E+04  mag=     3.0000
  47 F= -.11097119E+04 E0= -.11097119E+04  d E =-.110971E+04  mag=     3.0000
  48 F= -.11097117E+04 E0= -.11097117E+04  d E =-.110971E+04  mag=     3.0000
  49 F= -.11097143E+04 E0= -.11097143E+04  d E =-.110971E+04  mag=     3.0000
   1 F= -.11097159E+04 E0= -.11097159E+04  d E =-.588264E-14  mag=     3.0000
   1 F= -.11096405E+04 E0= -.11096405E+04  d E =-.367690E-16  mag=     3.0004
   1 F= -.11097160E+04 E0= -.11097160E+04  d E =-.342256E-15  mag=     2.9999

       N       E                     dE             d eps       ncg     rms          rms(c)
...
DAV:  11    -0.110971886525E+04   -0.62192E-02   -0.58907E-02  1016   0.586E-01    0.258E-01
DAV:  12    -0.110971841884E+04    0.44641E-03   -0.32075E-02  1160   0.408E-01    0.184E-01
DAV:  13    -0.110971677828E+04    0.16406E-02   -0.53287E-03  1224   0.223E-01    0.110E-01
DAV:  14    -0.110971587199E+04    0.90630E-03   -0.31979E-03   936   0.174E-01    0.735E-02
DAV:  15    -0.110971594914E+04   -0.77154E-04   -0.21487E-03   952   0.107E-01    0.572E-02
DAV:  16    -0.110971597606E+04   -0.26920E-04   -0.26224E-04   552   0.593E-02
   1 F= -.11097160E+04 E0= -.11097160E+04  d E =-.342256E-15  mag=     2.9999

  free  energy   TOTEN  =     -1109.71597606 eV
  energy  without entropy=    -1109.71597606  energy(sigma->0) =    -1109.71597606
```

It started from the perfect crystal's positions, with the bonds round one or two ions bent to hold the extra charge, slightly shaken. In 53 steps F fell by 15.77 eV, E0 ended at −1109.7160 eV, and the largest force ended at 0.072 eV/Å. The cell's moment is 3.00 μB, against 2.00 without the defect. The relaxation and the second sampling of k took 97 min of wall time on 16 CPU cores.

Its atoms are H 1 to 56, Sc 57 to 58, Fe 59 to 60, Co 61 to 62, Ga 63 and Cs 64 to 96. These are the relaxed atoms nearest to the defect, and any others that moved far, with the moments that VASP found in their spheres.

| Atom | From the defect (Å) | Offset x, y, z (Å) | Moved (Å) | Moment (μB) |
|---|---|---|---|---|
| Cs80 (the defect's) | 0.00 | 0.00 0.00 0.00 | 1.80 | 0.01 |
| H32 | 2.95 | −0.02 2.78 0.99 | 1.59 | 0.00 |
| H45 | 2.96 | −0.46 2.47 1.55 | 1.05 | 0.01 |
| H36 | 2.97 | −1.23 −2.68 0.33 | 3.15 | 0.00 |
| H41 | 2.98 | 2.24 −1.89 −0.53 | 0.59 | 0.00 |
| H51 | 2.98 | 2.21 0.57 1.92 | 0.19 | 0.00 |
| H56 | 3.35 | −3.34 −0.04 −0.12 | 0.52 | 0.00 |
| H35 | 3.42 | −0.75 1.22 −3.11 | 0.41 | 0.00 |
| Cs88 | 3.84 | 1.10 −1.65 −3.29 | 0.60 | 0.00 |
| Cs95 | 3.88 | 3.73 0.62 −0.84 | 0.21 | 0.01 |
| Cs84 | 3.88 | −2.62 −1.03 2.67 | 0.37 | 0.00 |
| Cs81 | 3.95 | −2.69 2.66 −1.14 | 0.80 | 0.00 |
| Cs82 | 4.17 | −2.57 −1.23 −3.04 | 0.26 | 0.00 |
| Cs76 | 4.20 | 2.44 −2.30 2.52 | 0.24 | 0.00 |
| Cs70 | 4.89 | 1.32 −4.62 −0.94 | 0.76 | 0.00 |
| H46 | 5.36 | −1.49 5.13 −0.40 | 0.46 | 0.00 |
| Cs89 | 5.41 | −4.38 −3.12 −0.59 | 0.37 | 0.00 |
| H3 | 5.49 | −1.68 −4.63 −2.42 | 0.46 | 0.00 |
| H14 | 5.70 | 1.06 −5.23 2.00 | 0.38 | 0.00 |
| Cs91 | 5.76 | −2.02 4.77 2.51 | 0.70 | 0.00 |
| Cs72 | 5.90 | 5.02 −2.94 −0.98 | 0.36 | 0.00 |
| Cs94 | 5.96 | 1.58 5.68 0.87 | 0.47 | 0.02 |
| H55 | 5.99 | 5.09 3.12 −0.49 | 0.51 | 0.00 |
| H50 | 6.03 | 1.21 4.32 4.02 | 0.33 | 0.00 |

These pairs are much closer than any of their kind in the perfect crystal: H–H at 0.78 Å.

VASP's levels round the last filled one were these, in eV.

```
 spin component 1
 k-point     1 :       0.2300   -0.2720    0.4170
  band No.  band energies     occupation
    208      -0.0780      1.00000
    209      -0.0518      1.00000
    210      -0.0175      1.00000
    211       0.0216      1.00000
    212       0.0832      1.00000
    213       2.3292      1.00000
    214       2.6127      0.00000
    215       2.6650      0.00000
    216       2.6948      0.00000
    217       2.7487      0.00000
    218       2.9204      0.00000
    219       3.0169      0.00000
 spin component 2
 k-point     1 :       0.2300   -0.2720    0.4170
  band No.  band energies     occupation
    205       0.0257      1.00000
    206       0.0836      1.00000
    207       0.1339      1.00000
    208       0.2021      1.00000
    209       0.2797      1.00000
    210       0.3711      1.00000
    211       2.6224      0.00000
    212       2.6459      0.00000
    213       2.7317      0.00000
    214       2.7834      0.00000
    215       2.8592      0.00000
    216       2.9524      0.00000
```

The mean potential at the atoms differs from the perfect cell's so that −0.023 eV is added to each, and the perfect cell's highest filled level, 0.297 eV, is taken away. The shares are from VASP's projections on the atoms.

| Spin | Band | Level (eV) | Filling | Atoms spanned | Largest shares |
|---|---|---|---|---|---|
| up | 213 | 2.01 | 1.00 | 14.9 | Sc58 16%, Cs94 9%, H45 8% |
| up | 214 | 2.29 | 0.00 | 8.7 | Fe59 21%, Co61 15%, Co62 13% |
| down | 210 | 0.05 | 1.00 | 1.1 | Fe60 94% |
| down | 211 | 2.30 | 0.00 | 4 | Fe59 42%, Sc58 23%, Fe60 9% |

The defect, or an ion beside it, has given up one or more of the electrons that its nominal charge would keep. The orbital that holds the electron, or part of it, spans 14.9 atoms and lies near the conduction band's edge, so the electron has gone to the band. From this start the defect doesn't localise that carrier, so this isn't counted as a charge state of its own. The carrier is taken as free, which leaves out any weaker binding.

##### Charge −2

VASP printed this energy after each step of the relaxation, in eV, and then these last iterations.

```
   1 F= -.10921035E+04 E0= -.10921035E+04  d E =-.515149E-11  mag=     2.0021
   1 F= -.10990754E+04 E0= -.10990754E+04  d E =-.109908E+04  mag=     2.0000
   2 F= -.11020654E+04 E0= -.11020654E+04  d E =-.110207E+04  mag=     2.0000
   3 F= -.11038032E+04 E0= -.11038032E+04  d E =-.110380E+04  mag=     2.0000
   4 F= -.11049473E+04 E0= -.11049473E+04  d E =-.110495E+04  mag=     2.0000
   5 F= -.11059134E+04 E0= -.11059134E+04  d E =-.110591E+04  mag=     2.0000
   6 F= -.11065546E+04 E0= -.11065546E+04  d E =-.110655E+04  mag=     2.0000
   7 F= -.11069179E+04 E0= -.11069179E+04  d E =-.110692E+04  mag=     2.0000
   8 F= -.11071228E+04 E0= -.11071228E+04  d E =-.110712E+04  mag=     2.0000
   9 F= -.11072727E+04 E0= -.11072727E+04  d E =-.110727E+04  mag=     2.0000
  10 F= -.11073960E+04 E0= -.11073960E+04  d E =-.110740E+04  mag=     2.0000
  11 F= -.11075369E+04 E0= -.11075369E+04  d E =-.110754E+04  mag=     2.0000
  12 F= -.11076542E+04 E0= -.11076542E+04  d E =-.110765E+04  mag=     2.0000
  13 F= -.11077578E+04 E0= -.11077578E+04  d E =-.110776E+04  mag=     2.0000
  14 F= -.11078533E+04 E0= -.11078533E+04  d E =-.110785E+04  mag=     2.0000
  15 F= -.11079389E+04 E0= -.11079389E+04  d E =-.110794E+04  mag=     2.0000
  16 F= -.11079888E+04 E0= -.11079888E+04  d E =-.110799E+04  mag=     2.0000
  17 F= -.11080260E+04 E0= -.11080260E+04  d E =-.110803E+04  mag=     2.0000
  18 F= -.11080522E+04 E0= -.11080522E+04  d E =-.110805E+04  mag=     2.0000
  19 F= -.11080781E+04 E0= -.11080781E+04  d E =-.110808E+04  mag=     2.0000
  20 F= -.11080928E+04 E0= -.11080928E+04  d E =-.110809E+04  mag=     2.0000
  21 F= -.11081041E+04 E0= -.11081041E+04  d E =-.110810E+04  mag=     2.0000
  22 F= -.11081113E+04 E0= -.11081113E+04  d E =-.110811E+04  mag=     2.0000
  23 F= -.11081160E+04 E0= -.11081160E+04  d E =-.110812E+04  mag=     2.0000
  24 F= -.11081218E+04 E0= -.11081218E+04  d E =-.110812E+04  mag=     2.0000
  25 F= -.11081264E+04 E0= -.11081264E+04  d E =-.110813E+04  mag=     2.0000
  26 F= -.11081297E+04 E0= -.11081297E+04  d E =-.110813E+04  mag=     2.0000
  27 F= -.11081363E+04 E0= -.11081363E+04  d E =-.110814E+04  mag=     2.0000
  28 F= -.11081398E+04 E0= -.11081398E+04  d E =-.110814E+04  mag=     2.0000
  29 F= -.11081442E+04 E0= -.11081442E+04  d E =-.110814E+04  mag=     2.0000
  30 F= -.11081480E+04 E0= -.11081480E+04  d E =-.110815E+04  mag=     2.0000
  31 F= -.11081543E+04 E0= -.11081543E+04  d E =-.110815E+04  mag=     2.0000
  32 F= -.11081654E+04 E0= -.11081654E+04  d E =-.110817E+04  mag=     2.0000
  33 F= -.11081823E+04 E0= -.11081823E+04  d E =-.110818E+04  mag=     2.0000
  34 F= -.11082021E+04 E0= -.11082021E+04  d E =-.110820E+04  mag=     2.0000
  35 F= -.11082202E+04 E0= -.11082202E+04  d E =-.110822E+04  mag=     2.0000
  36 F= -.11082376E+04 E0= -.11082376E+04  d E =-.110824E+04  mag=     2.0000
  37 F= -.11082465E+04 E0= -.11082465E+04  d E =-.110825E+04  mag=     2.0000
  38 F= -.11082553E+04 E0= -.11082553E+04  d E =-.110826E+04  mag=     2.0000
  39 F= -.11082615E+04 E0= -.11082615E+04  d E =-.110826E+04  mag=     2.0000
  40 F= -.11082665E+04 E0= -.11082665E+04  d E =-.110827E+04  mag=     2.0000
  41 F= -.11082719E+04 E0= -.11082719E+04  d E =-.110827E+04  mag=     2.0000
  42 F= -.11082743E+04 E0= -.11082743E+04  d E =-.110827E+04  mag=     2.0000
  43 F= -.11082769E+04 E0= -.11082769E+04  d E =-.110828E+04  mag=     2.0000
  44 F= -.11082805E+04 E0= -.11082805E+04  d E =-.110828E+04  mag=     2.0000
  45 F= -.11082831E+04 E0= -.11082831E+04  d E =-.110828E+04  mag=     2.0000
  46 F= -.11082855E+04 E0= -.11082855E+04  d E =-.110829E+04  mag=     2.0000
  47 F= -.11082885E+04 E0= -.11082885E+04  d E =-.110829E+04  mag=     2.0000
  48 F= -.11082909E+04 E0= -.11082909E+04  d E =-.110829E+04  mag=     2.0000
   1 F= -.11082912E+04 E0= -.11082912E+04  d E =-.350146E-23  mag=     2.0000

       N       E                     dE             d eps       ncg     rms          rms(c)
...
DAV:   8    -0.110829282943E+04   -0.47909E-03   -0.26147E-02  1104   0.336E-01    0.205E-01
DAV:   9    -0.110829285978E+04   -0.30344E-04   -0.34175E-03  1072   0.173E-01    0.146E-01
DAV:  10    -0.110829231154E+04    0.54824E-03   -0.46167E-04   688   0.121E-01    0.720E-02
DAV:  11    -0.110829081544E+04    0.14961E-02   -0.38793E-03   976   0.312E-01    0.760E-02
DAV:  12    -0.110829124051E+04   -0.42507E-03   -0.55865E-03  1032   0.140E-01    0.561E-02
DAV:  13    -0.110829122441E+04    0.16100E-04   -0.31207E-04   568   0.650E-02
   1 F= -.11082912E+04 E0= -.11082912E+04  d E =-.350146E-23  mag=     2.0000

  free  energy   TOTEN  =     -1108.29122441 eV
  energy  without entropy=    -1108.29122441  energy(sigma->0) =    -1108.29122441
```

At this charge every ion could keep its nominal one. It started from the perfect crystal's positions, slightly shaken. In 50 steps F fell by 16.19 eV, E0 ended at −1108.2912 eV, and the largest force ended at 0.068 eV/Å. The cell's moment is 2.00 μB, against 2.00 without the defect. The relaxation and the second sampling of k took 95 min of wall time on 16 CPU cores.

Its atoms are H 1 to 56, Sc 57 to 58, Fe 59 to 60, Co 61 to 62, Ga 63 and Cs 64 to 96. These are the relaxed atoms nearest to the defect, and any others that moved far, with the moments that VASP found in their spheres.

| Atom | From the defect (Å) | Offset x, y, z (Å) | Moved (Å) | Moment (μB) |
|---|---|---|---|---|
| Cs80 (the defect's) | 0.00 | 0.00 0.00 0.00 | 2.75 | 0.00 |
| H45 | 2.89 | −0.69 2.74 0.63 | 0.38 | 0.00 |
| H36 | 2.93 | −2.19 0.17 −1.94 | 2.60 | 0.00 |
| H41 | 2.95 | 2.16 −1.00 −1.74 | 0.31 | 0.00 |
| H51 | 3.03 | 2.62 1.33 0.72 | 1.26 | 0.00 |
| H9 | 3.15 | −0.15 −0.42 3.12 | 0.24 | 0.00 |
| H14 | 3.27 | 0.37 −3.23 0.40 | 0.22 | 0.00 |
| Cs76 | 3.55 | 2.95 −1.55 1.23 | 1.03 | 0.00 |
| Cs84 | 3.76 | −3.47 1.11 0.93 | 0.88 | 0.00 |
| Cs92 | 4.09 | 1.07 2.26 3.24 | 0.41 | 0.00 |
| Cs88 | 4.24 | 0.69 −0.33 −4.17 | 0.18 | 0.00 |
| Cs95 | 4.33 | 3.16 2.01 −2.16 | 0.30 | 0.00 |
| Cs81 | 4.33 | −1.79 3.34 −2.11 | 0.89 | 0.00 |
| Cs77 | 4.34 | −2.42 −3.47 −0.98 | 0.49 | 0.00 |
| Cs70 | 4.80 | 1.51 −3.90 −2.37 | 0.39 | 0.00 |
| H3 | 5.09 | −1.93 −2.53 −3.97 | 0.32 | 0.00 |
| H5 | 5.18 | −4.84 −1.78 0.57 | 0.50 | 0.00 |
| H32 | 5.25 | 1.12 4.29 −2.81 | 1.66 | 0.00 |
| H25 | 5.47 | 4.10 0.51 3.59 | 0.47 | −0.02 |
| H56 | 5.57 | −4.78 2.61 −1.19 | 2.03 | 0.00 |
| Cs89 | 5.69 | −5.01 −1.15 −2.44 | 0.47 | 0.00 |
| Cs91 | 5.78 | −1.31 5.47 1.35 | 0.73 | 0.00 |
| H27 | 6.12 | −0.90 −5.61 −2.27 | 1.43 | 0.00 |
| H50 | 6.33 | 1.27 5.36 3.12 | 0.66 | 0.00 |

VASP's levels round the last filled one were these, in eV.

```
 spin component 1
 k-point     1 :       0.2300   -0.2720    0.4170
  band No.  band energies     occupation
    208      -0.0860      1.00000
    209      -0.0726      1.00000
    210      -0.0383      1.00000
    211      -0.0191      1.00000
    212       0.0662      1.00000
    213       0.0740      1.00000
    214       2.5556      0.00000
    215       2.6808      0.00000
    216       2.7070      0.00000
    217       2.7304      0.00000
    218       2.8854      0.00000
    219       3.0258      0.00000
 spin component 2
 k-point     1 :       0.2300   -0.2720    0.4170
  band No.  band energies     occupation
    206       0.0169      1.00000
    207       0.0581      1.00000
    208       0.0694      1.00000
    209       0.1430      1.00000
    210       0.1910      1.00000
    211       0.2780      1.00000
    212       2.5488      0.00000
    213       2.6414      0.00000
    214       2.7116      0.00000
    215       2.7661      0.00000
    216       2.8146      0.00000
    217       2.9214      0.00000
```

The mean potential at the atoms differs from the perfect cell's so that −0.098 eV is added to each, and the perfect cell's highest filled level, 0.297 eV, is taken away. The shares are from VASP's projections on the atoms.

| Spin | Band | Level (eV) | Filling | Atoms spanned | Largest shares |
|---|---|---|---|---|---|
| up | 213 | −0.32 | 1.00 | 4.9 | H32 43%, H51 7%, H56 7% |
| up | 214 | 2.16 | 0.00 | 6.7 | Fe59 31%, Co61 16%, Sc58 10% |
| down | 211 | −0.12 | 1.00 | 1.1 | Fe60 93% |
| down | 212 | 2.15 | 0.00 | 1.8 | Fe59 74%, Sc58 14%, Co61 4% |

VASP's potentials at the atoms were these, in eV.

```
       1 -36.1119       2 -36.2849       3 -34.2151       4 -37.4272       5 -34.5076
       6 -36.4820       7 -34.5838       8 -37.3629       9 -34.4475      10 -36.6716
      11 -36.7380      12 -36.1466      13 -34.3046      14 -34.3825      15 -36.7030
      16 -36.7245      17 -37.5254      18 -34.3698      19 -35.3784      20 -36.6587
      21 -35.4137      22 -34.4590      23 -37.6669      24 -36.3028      25 -35.9827
      26 -36.3357      27 -34.2173      28 -34.2975      29 -36.2185      30 -36.3350
      31 -34.4860      32 -33.9903      33 -34.6249      34 -36.5264      35 -34.3034
      36 -34.2629      37 -34.5649      38 -36.6578      39 -36.6896      40 -36.2667
      41 -34.5137      42 -34.2677      43 -36.7200      44 -36.6435      45 -34.0810
      46 -34.4254      47 -35.3313      48 -36.6361      49 -35.3176      50 -34.4990
      51 -34.0116      52 -36.2635      53 -36.1014      54 -36.2744      55 -34.3202
      56 -34.2460      57 -54.1627      58 -54.1141      59 -52.6900      60 -52.5908
      61 -91.5507      62 -91.5494      63 -74.0043      64 -56.5175      65 -56.2866
      66 -56.4765      67 -56.2596      68 -55.8603      69 -56.4180      70 -56.1275
      71 -56.3411      72 -56.4658      73 -56.1686      74 -56.2842      75 -56.2036
      76 -56.5711      77 -56.3250      78 -56.0016      79 -56.5137      80 -56.0089
      81 -55.9429      82 -56.2058      83 -56.7421      84 -56.1131      85 -56.0170
      86 -56.3421      87 -55.9482      88 -56.6142      89 -56.3824      90 -56.1524
      91 -56.1125      92 -55.9420      93 -56.5083      94 -56.4260      95 -55.8159
      96 -56.2208
```

H32, 5.3 Å away, lies 3.4 V from the far atoms' median. So the alignment leaves out H35, H46, H55, Cs94 and Cs96.

The point-charge model gives +0.616 eV for the images. Beyond 6.05 Å the 59 remaining far atoms' potentials differ from the model's by −0.051 V, with a scatter of 0.092 V. So E_corr = 0.616 − (−2)(−0.051) = +0.514 eV.

E_defect − E_perfect = −1108.2912 − (−1099.7685) = −8.523 eV.

With the second sampling of k the same atoms gave this.

```
   1 F= -.11082861E+04 E0= -.11082861E+04  d E =-.449103E-30  mag=     2.0001
```

There the difference is −1108.2860 − (−1099.7644) = −8.522 eV. The error bar is √(0.001² + 0.184² + 0.003²), which is rounded to 0.19 eV.

Against the pure elements, with E_F = 0, E_f = −8.523 + (0.514) − (−24.561) + (−11.032) + (−2)(0.310) = 4.90 ± 0.19 eV. It becomes 4.90 − (−0.51) + (−0.92) = 4.49 eV when fixed by the rival phases.

##### Its transition levels

Its lowest states cross where E_F = (4.90 − (0.77))/3 = 1.38 eV, from +1 to −2.

#### The Cs-on-Fe antisite, on site Fe1

##### Charge +1

VASP printed this energy after each step of the relaxation, in eV, and then these last iterations.

```
   1 F= -.10903662E+04 E0= -.10903662E+04  d E =-.156784E-16  mag=     1.9963
   1 F= -.10971051E+04 E0= -.10971051E+04  d E =-.109711E+04  mag=     2.0000
   1 F= -.11010884E+04 E0= -.11010846E+04  d E =-.761311E-02  mag=     2.0000
   1 F= -.11036078E+04 E0= -.11036078E+04  d E =-.219317E-64  mag=     2.0000
   1 F= -.11049239E+04 E0= -.11049239E+04  d E =-.302459E-12  mag=     2.0000
   1 F= -.11057656E+04 E0= -.11057656E+04  d E =-.541053E-21  mag=     2.0000
   1 F= -.11064785E+04 E0= -.11064785E+04  d E =-.182037E-17  mag=     2.0000
   1 F= -.11072951E+04 E0= -.11072951E+04  d E =-.555356E-49  mag=     2.0000
   1 F= -.11079622E+04 E0= -.11079622E+04  d E =-.251835E-30  mag=     2.0000
   1 F= -.11081881E+04 E0= -.11081881E+04  d E =-.731423E-15  mag=     2.0007
   1 F= -.11079799E+04 E0= -.11079799E+04  d E =-.385412E-48  mag=     1.9999
   1 F= -.11085567E+04 E0= -.11085567E+04  d E =-.207474E-20  mag=     2.0000
   1 F= -.11090403E+04 E0= -.11090403E+04  d E =-.323040E-12  mag=    -1.9985
   1 F= -.11092784E+04 E0= -.11092784E+04  d E =-.609008E-61  mag=    -2.0042
   1 F= -.11095184E+04 E0= -.11095184E+04  d E =-.101554E-18  mag=    -1.9993
   1 F= -.11097541E+04 E0= -.11097541E+04  d E =-.134539E-13  mag=    -2.0092
   1 F= -.11099778E+04 E0= -.11099778E+04  d E =-.197985E-48  mag=    -1.9978
   1 F= -.11101580E+04 E0= -.11101580E+04  d E =-.179708E-60  mag=    -2.0000
   1 F= -.11103368E+04 E0= -.11103368E+04  d E =-.195287E-14  mag=    -2.0000
   1 F= -.11104348E+04 E0= -.11104348E+04  d E =-.541115E-13  mag=    -1.9990
   1 F= -.11105153E+04 E0= -.11105153E+04  d E =-.178905E-56  mag=    -1.9992
   1 F= -.11105961E+04 E0= -.11105961E+04  d E =-.111100E-62  mag=    -2.0000
   1 F= -.11107008E+04 E0= -.11107008E+04  d E =-.269971E-12  mag=    -2.0000
   1 F= -.11107805E+04 E0= -.11107805E+04  d E =-.394374E-16  mag=    -2.0000
   1 F= -.11108364E+04 E0= -.11108364E+04  d E =-.446058E-13  mag=    -2.0008
   1 F= -.11108843E+04 E0= -.11108843E+04  d E =-.139887E-12  mag=    -2.0009
   1 F= -.11109161E+04 E0= -.11109161E+04  d E =-.388287E-11  mag=    -2.0000
   1 F= -.11109640E+04 E0= -.11109640E+04  d E =-.288679E-57  mag=    -1.9996
   1 F= -.11109869E+04 E0= -.11109869E+04  d E =-.360420E-52  mag=    -2.0006
   1 F= -.11110048E+04 E0= -.11110048E+04  d E =-.878070E-50  mag=    -2.0000
   1 F= -.11110230E+04 E0= -.11110230E+04  d E =-.905955E-52  mag=    -2.0000
   1 F= -.11110314E+04 E0= -.11110314E+04  d E =-.194028E-46  mag=    -2.0000
   1 F= -.11110538E+04 E0= -.11110538E+04  d E =-.253697E-40  mag=    -2.0000
   1 F= -.11110706E+04 E0= -.11110706E+04  d E =-.191314E-30  mag=    -2.0000
   1 F= -.11110963E+04 E0= -.11110963E+04  d E =-.272220E-26  mag=    -2.0000
   1 F= -.11111218E+04 E0= -.11111218E+04  d E =-.105495E-29  mag=    -2.0000
   1 F= -.11111270E+04 E0= -.11111270E+04  d E =-.362606E-29  mag=    -2.0000
   1 F= -.11111636E+04 E0= -.11111636E+04  d E =-.252214E-22  mag=    -2.0000
   1 F= -.11111589E+04 E0= -.11111589E+04  d E =-.105516E-11  mag=    -2.0000
   1 F= -.11111589E+04 E0= -.11111589E+04  d E =-.139493E-21  mag=    -1.9881
   1 F= -.11112101E+04 E0= -.11112101E+04  d E =-.162664E-21  mag=    -1.9999
   1 F= -.11112302E+04 E0= -.11112302E+04  d E =-.610869E-17  mag=    -2.0000
   1 F= -.11112498E+04 E0= -.11112498E+04  d E =-.391101E-12  mag=    -2.0000
   1 F= -.11112713E+04 E0= -.11112713E+04  d E =-.287482E-14  mag=    -1.9992
   1 F= -.11113092E+04 E0= -.11113092E+04  d E =-.889451E-24  mag=    -2.0000
   1 F= -.11113445E+04 E0= -.11113445E+04  d E =-.496837E-26  mag=    -2.0000
   1 F= -.11113657E+04 E0= -.11113657E+04  d E =-.710204E-24  mag=    -2.0000
   1 F= -.11113803E+04 E0= -.11113803E+04  d E =-.540763E-28  mag=    -2.0000
   1 F= -.11113914E+04 E0= -.11113914E+04  d E =-.738887E-26  mag=    -2.0000
   1 F= -.11114020E+04 E0= -.11114020E+04  d E =-.251658E-26  mag=    -2.0000
   1 F= -.11114118E+04 E0= -.11114118E+04  d E =-.124182E-23  mag=    -2.0000
   1 F= -.11114184E+04 E0= -.11114184E+04  d E =-.454334E-25  mag=    -2.0000
   1 F= -.11114287E+04 E0= -.11114287E+04  d E =-.285770E-27  mag=    -2.0000
   1 F= -.11114373E+04 E0= -.11114373E+04  d E =-.640901E-29  mag=    -2.0000
   1 F= -.11114432E+04 E0= -.11114432E+04  d E =-.264451E-29  mag=    -2.0000
   1 F= -.11114329E+04 E0= -.11114329E+04  d E =-.721284E-39  mag=    -2.0000
   1 F= -.11114480E+04 E0= -.11114480E+04  d E =-.464240E-37  mag=    -2.0000
   1 F= -.11113553E+04 E0= -.11113553E+04  d E =-.834590E-40  mag=    -2.0126
   1 F= -.11114596E+04 E0= -.11114596E+04  d E =-.368346E-53  mag=    -1.9997
   1 F= -.11114639E+04 E0= -.11114639E+04  d E =-.126993E-30  mag=    -2.0000

       N       E                     dE             d eps       ncg     rms          rms(c)
...
DAV:   8    -0.111146611530E+04    0.61343E-03   -0.31390E-02  1072   0.368E-01    0.205E-01
DAV:   9    -0.111146617914E+04   -0.63840E-04   -0.41821E-03  1192   0.195E-01    0.162E-01
DAV:  10    -0.111146472987E+04    0.14493E-02   -0.15341E-03   816   0.180E-01    0.783E-02
DAV:  11    -0.111146368454E+04    0.10453E-02   -0.43827E-03   992   0.252E-01    0.614E-02
DAV:  12    -0.111146392303E+04   -0.23849E-03   -0.35288E-03  1000   0.116E-01    0.412E-02
DAV:  13    -0.111146388919E+04    0.33839E-04   -0.12961E-04   528   0.483E-02
   1 F= -.11114639E+04 E0= -.11114639E+04  d E =-.126993E-30  mag=    -2.0000

  free  energy   TOTEN  =     -1111.46388919 eV
  energy  without entropy=    -1111.46388919  energy(sigma->0) =    -1111.46388919
```

It has 3 holes more than the nominal charges would give. It started from the perfect crystal's positions, with the bonds round one or two ions bent to hold the extra charge, slightly shaken. In 60 steps F fell by 21.10 eV, E0 ended at −1111.4639 eV, and the largest force ended at 0.173 eV/Å. The cell's moment is −2.00 μB, against 2.00 without the defect. The relaxation and the second sampling of k took 338 min of wall time on 16 CPU cores.

Its atoms are H 1 to 56, Sc 57 to 58, Fe 59, Co 60 to 61, Ga 62 to 63 and Cs 64 to 96. These are the relaxed atoms nearest to the defect, and any others that moved far, with the moments that VASP found in their spheres.

| Atom | From the defect (Å) | Offset x, y, z (Å) | Moved (Å) | Moment (μB) |
|---|---|---|---|---|
| Cs80 (the defect's) | 0.00 | 0.00 0.00 0.00 | 3.44 | 0.00 |
| H19 | 2.89 | −0.08 2.85 0.47 | 0.36 | 0.00 |
| H25 | 3.12 | −2.77 −0.88 1.13 | 0.97 | 0.00 |
| H28 | 3.22 | 0.04 −0.10 −3.22 | 0.28 | 0.00 |
| H17 | 3.24 | 2.56 1.63 −1.13 | 0.50 | 0.00 |
| H37 | 3.33 | 2.94 −1.15 1.07 | 0.57 | 0.00 |
| H33 | 3.41 | 0.02 −3.24 −1.05 | 0.90 | 0.00 |
| H44 | 3.68 | 1.50 2.16 2.57 | 2.82 | 0.00 |
| Cs67 | 3.84 | 2.53 −1.71 −2.33 | 2.81 | 0.00 |
| H38 | 3.94 | −2.11 2.55 2.13 | 0.52 | 0.00 |
| Sc57 | 3.97 | −0.24 3.12 2.44 | 0.47 | 0.00 |
| Cs83 | 3.99 | −1.02 −3.34 1.91 | 0.28 | 0.00 |
| Cs73 | 4.15 | 1.22 −0.53 3.93 | 0.37 | 0.00 |
| Cs86 | 4.39 | −2.73 3.39 −0.53 | 0.16 | 0.00 |
| H21 | 4.48 | 2.49 3.64 0.81 | 2.72 | 0.00 |
| H12 | 4.60 | −0.61 2.05 4.06 | 2.86 | 0.00 |
| H1 | 4.76 | −1.40 −1.70 4.22 | 1.12 | 0.00 |
| H8 | 5.10 | 3.72 0.94 −3.35 | 0.53 | 0.00 |
| H6 | 5.12 | 3.17 3.96 0.68 | 5.14 | 0.00 |
| Cs76 | 5.16 | −4.73 −1.95 −0.73 | 0.53 | 0.00 |
| Cs74 | 5.42 | 0.75 5.30 −0.86 | 1.11 | 0.00 |
| H39 | 5.46 | −1.19 4.93 2.03 | 0.48 | 0.00 |
| H20 | 5.49 | 0.99 4.95 2.15 | 0.41 | 0.00 |
| Cs92 | 5.61 | −5.12 1.36 1.84 | 0.32 | 0.00 |
| Fe59 | 8.64 | 8.15 0.60 2.83 | 0.09 | −2.17 |

On the way, 1 of the magnetic ions' moments turned over, so this energy also has that change of spin order in it.

These pairs are much closer than any of their kind in the perfect crystal: H–H at 0.76 Å.

VASP's levels round the last filled one were these, in eV.

```
 spin component 1
 k-point     1 :       0.2300   -0.2720    0.4170
  band No.  band energies     occupation
    207       0.0147      1.00000
    208       0.0250      1.00000
    209       0.0525      1.00000
    210       0.0744      1.00000
    211       0.1123      1.00000
    212       0.2305      1.00000
    213       1.1411      0.00000
    214       1.2810      0.00000
    215       2.2777      0.00000
    216       2.6438      0.00000
    217       2.7464      0.00000
    218       2.9827      0.00000
 spin component 2
 k-point     1 :       0.2300   -0.2720    0.4170
  band No.  band energies     occupation
    209       0.0141      1.00000
    210       0.0248      1.00000
    211       0.0522      1.00000
    212       0.0743      1.00000
    213       0.1128      1.00000
    214       0.2303      1.00000
    215       1.8040      0.00000
    216       1.9488      0.00000
    217       2.6366      0.00000
    218       2.9535      0.00000
    219       3.0122      0.00000
    220       3.0383      0.00000
```

The mean potential at the atoms differs from the perfect cell's so that +0.010 eV is added to each, and the perfect cell's highest filled level, 0.297 eV, is taken away. The shares are from VASP's projections on the atoms.

| Spin | Band | Level (eV) | Filling | Atoms spanned | Largest shares |
|---|---|---|---|---|---|
| up | 212 | −0.06 | 1.00 | 6.9 | H1 29%, H25 22%, H41 6% |
| up | 213 | 0.85 | 0.00 | 1.2 | Fe59 90%, Sc58 4% |
| up | 214 | 0.99 | 0.00 | 1.2 | Fe59 91%, Sc58 5% |
| up | 215 | 1.99 | 0.00 | 3.1 | Fe59 50%, Sc58 27%, Co60 6% |
| down | 214 | −0.06 | 1.00 | 6.8 | H1 29%, H25 22%, H41 6% |
| down | 215 | 1.52 | 0.00 | 3.4 | Fe59 49%, Sc58 22%, H53 7% |
| down | 216 | 1.66 | 0.00 | 3.4 | Fe59 48%, Sc58 23%, H40 7% |

An extra carrier sits on Fe59, 8.6 Å away, so this state is a polaron at a distance from the defect, and a nearer ion might bind it more strongly.

VASP's potentials at the atoms were these, in eV.

```
       1 -33.8475       2 -36.3868       3 -34.3709       4 -37.3662       5 -34.3708
       6 -38.9787       7 -34.0571       8 -37.2168       9 -34.2772      10 -37.6039
      11 -36.7345      12 -34.9262      13 -34.1910      14 -34.1436      15 -36.6800
      16 -37.7503      17 -37.2642      18 -34.0884      19 -35.0599      20 -36.3662
      21 -38.9737      22 -34.1244      23 -37.4134      24 -36.2685      25 -33.9300
      26 -36.1604      27 -34.2797      28 -34.2602      29 -37.3469      30 -36.0714
      31 -34.6189      32 -37.3515      33 -34.1886      34 -37.6011      35 -34.2679
      36 -37.2699      37 -34.3153      38 -34.9127      39 -36.5815      40 -37.5862
      41 -34.0689      42 -34.2144      43 -36.6640      44 -35.0563      45 -37.3846
      46 -34.3466      47 -35.4942      48 -36.7928      49 -35.4870      50 -34.2338
      51 -37.4359      52 -36.0814      53 -37.5040      54 -36.3616      55 -34.1287
      56 -34.1811      57 -53.6976      58 -54.5405      59 -54.7474      60 -91.6340
      61 -91.4181      62 -73.8116      63 -73.8654      64 -55.7977      65 -56.1980
      66 -56.3405      67 -56.2432      68 -55.7711      69 -56.2519      70 -56.0375
      71 -56.2132      72 -56.1544      73 -56.0416      74 -56.1407      75 -56.0682
      76 -55.9196      77 -56.2229      78 -56.0025      79 -56.4444      80 -56.2014
      81 -56.2738      82 -56.1655      83 -56.0270      84 -56.2570      85 -55.6669
      86 -56.2574      87 -55.7910      88 -56.2403      89 -55.9381      90 -56.4031
      91 -56.1970      92 -56.2238      93 -56.5178      94 -56.4173      95 -56.0074
      96 -56.2455
```

H1, 4.8 Å away, lies 2.3 V from the far atoms' median. So the alignment leaves out Cs87. Fe59, 8.6 Å away, lies 2.2 V from the far atoms' median, and its moment has gone from 1.20 to −2.17 μB, so it holds a carrier. So the alignment leaves out H10, H16, Fe59, H29, H34, H40 and H53.

The point-charge model gives +0.154 eV for the images. Beyond 6.05 Å the 50 remaining far atoms' potentials differ from the model's by +0.030 V, with a scatter of 0.139 V. So E_corr = 0.154 − (+1)(0.030) = +0.124 eV.

E_defect − E_perfect = −1111.4639 − (−1099.7685) = −11.695 eV.

With the second sampling of k the same atoms gave this.

```
   1 F= -.11114566E+04 E0= -.11114566E+04  d E =-.248693E-20  mag=    -2.0022
```

There the difference is −1111.4566 − (−1099.7644) = −11.692 eV. The error bar is √(0.003² + 0.139² + 0.016²), which is rounded to 0.14 eV.

Against the pure elements, with E_F = 0, E_f = −11.695 + (0.124) − (−24.561) + (−13.072) + (+1)(0.310) = 0.23 ± 0.14 eV. It becomes 0.23 − (−0.51) + (0.02) = 0.76 eV when fixed by the rival phases.

##### Charge 0

VASP printed this energy after each step of the relaxation, in eV, and then these last iterations.

```
   1 F= -.11055668E+04 E0= -.11055638E+04  d E =-.604183E-02  mag=     0.7421
   1 F= -.11064547E+04 E0= -.11064547E+04  d E =-.110645E+04  mag=     1.0000
   2 F= -.11064344E+04 E0= -.11064344E+04  d E =-.110643E+04  mag=     1.0000
   3 F= -.11067149E+04 E0= -.11067149E+04  d E =-.110671E+04  mag=     1.0000
   4 F= -.11067822E+04 E0= -.11067822E+04  d E =-.110678E+04  mag=     1.0000
   5 F= -.11068493E+04 E0= -.11068493E+04  d E =-.110685E+04  mag=     1.0000
   6 F= -.11068665E+04 E0= -.11068665E+04  d E =-.110687E+04  mag=     1.0000
   7 F= -.11069378E+04 E0= -.11069378E+04  d E =-.110694E+04  mag=     1.0000
   8 F= -.11069698E+04 E0= -.11069698E+04  d E =-.110697E+04  mag=     1.0000
   9 F= -.11070063E+04 E0= -.11070063E+04  d E =-.110701E+04  mag=     1.0000
  10 F= -.11070628E+04 E0= -.11070628E+04  d E =-.110706E+04  mag=     1.0000
  11 F= -.11070761E+04 E0= -.11070761E+04  d E =-.110708E+04  mag=     1.0000
  12 F= -.11071316E+04 E0= -.11071316E+04  d E =-.110713E+04  mag=     1.0000
  13 F= -.11071422E+04 E0= -.11071422E+04  d E =-.110714E+04  mag=     1.0000
  14 F= -.11071841E+04 E0= -.11071841E+04  d E =-.110718E+04  mag=     1.0000
  15 F= -.11071730E+04 E0= -.11071730E+04  d E =-.110717E+04  mag=     1.0000
  16 F= -.11072603E+04 E0= -.11072603E+04  d E =-.110726E+04  mag=     1.0000
  17 F= -.11072322E+04 E0= -.11072322E+04  d E =-.110723E+04  mag=     1.0000
  18 F= -.11073226E+04 E0= -.11073226E+04  d E =-.110732E+04  mag=     1.0000
  19 F= -.11074005E+04 E0= -.11074005E+04  d E =-.110740E+04  mag=     1.0000
  20 F= -.11073896E+04 E0= -.11073896E+04  d E =-.110739E+04  mag=     1.0000
  21 F= -.11076444E+04 E0= -.11076444E+04  d E =-.110764E+04  mag=     1.0000
  22 F= -.11078343E+04 E0= -.11078311E+04  d E =-.110783E+04  mag=     1.0000
  23 F= -.11078205E+04 E0= -.11078177E+04  d E =-.110782E+04  mag=     1.0000
  24 F= -.11070552E+04 E0= -.11070548E+04  d E =-.110706E+04  mag=     1.0000
  25 F= -.11079480E+04 E0= -.11079452E+04  d E =-.110795E+04  mag=     1.0000
  26 F= -.11086161E+04 E0= -.11086161E+04  d E =-.110862E+04  mag=     1.0000
  27 F= -.11084025E+04 E0= -.11084025E+04  d E =-.110840E+04  mag=     1.0000
  28 F= -.11087046E+04 E0= -.11087046E+04  d E =-.110870E+04  mag=     1.0000
  29 F= -.11090147E+04 E0= -.11090147E+04  d E =-.110901E+04  mag=     1.0000
  30 F= -.11091804E+04 E0= -.11091804E+04  d E =-.110918E+04  mag=     1.0000
  31 F= -.11092934E+04 E0= -.11092934E+04  d E =-.110929E+04  mag=     1.0000
  32 F= -.11094540E+04 E0= -.11094540E+04  d E =-.110945E+04  mag=     1.0000
  33 F= -.11094834E+04 E0= -.11094834E+04  d E =-.110948E+04  mag=     1.0000
  34 F= -.11096406E+04 E0= -.11096406E+04  d E =-.110964E+04  mag=     1.0000
  35 F= -.11096750E+04 E0= -.11096750E+04  d E =-.110967E+04  mag=     1.0000
  36 F= -.11097465E+04 E0= -.11097465E+04  d E =-.110975E+04  mag=     1.0000
  37 F= -.11097527E+04 E0= -.11097527E+04  d E =-.110975E+04  mag=     1.0000
  38 F= -.11098128E+04 E0= -.11098128E+04  d E =-.110981E+04  mag=     1.0000
  39 F= -.11098375E+04 E0= -.11098375E+04  d E =-.110984E+04  mag=     1.0000
  40 F= -.11098900E+04 E0= -.11098900E+04  d E =-.110989E+04  mag=     1.0000
  41 F= -.11099218E+04 E0= -.11099218E+04  d E =-.110992E+04  mag=     1.0000
  42 F= -.11099654E+04 E0= -.11099654E+04  d E =-.110997E+04  mag=     1.0000
  43 F= -.11099953E+04 E0= -.11099953E+04  d E =-.111000E+04  mag=     1.0000
  44 F= -.11100275E+04 E0= -.11100275E+04  d E =-.111003E+04  mag=     1.0000
  45 F= -.11100580E+04 E0= -.11100580E+04  d E =-.111006E+04  mag=     1.0000
  46 F= -.11100700E+04 E0= -.11100700E+04  d E =-.111007E+04  mag=     1.0000
  47 F= -.11100949E+04 E0= -.11100949E+04  d E =-.111009E+04  mag=     1.0000
  48 F= -.11101026E+04 E0= -.11101026E+04  d E =-.111010E+04  mag=     1.0000
  49 F= -.11101217E+04 E0= -.11101217E+04  d E =-.111012E+04  mag=     1.0000
  50 F= -.11101285E+04 E0= -.11101285E+04  d E =-.111013E+04  mag=     1.0000
  51 F= -.11101459E+04 E0= -.11101459E+04  d E =-.111015E+04  mag=     1.0000
  52 F= -.11101583E+04 E0= -.11101583E+04  d E =-.111016E+04  mag=     1.0000
  53 F= -.11101702E+04 E0= -.11101702E+04  d E =-.111017E+04  mag=     1.0000
  54 F= -.11101805E+04 E0= -.11101805E+04  d E =-.111018E+04  mag=     1.0000
  55 F= -.11101860E+04 E0= -.11101860E+04  d E =-.111019E+04  mag=     1.0000
  56 F= -.11101946E+04 E0= -.11101946E+04  d E =-.111019E+04  mag=     1.0000
  57 F= -.11101980E+04 E0= -.11101980E+04  d E =-.111020E+04  mag=     1.0000
  58 F= -.11102011E+04 E0= -.11102011E+04  d E =-.111020E+04  mag=     1.0000
  59 F= -.11101827E+04 E0= -.11101827E+04  d E =-.111018E+04  mag=     1.0000
   1 F= -.11101837E+04 E0= -.11101837E+04  d E =-.994153E-47  mag=     1.0000
   1 F= -.11102034E+04 E0= -.11102034E+04  d E =-.162309E-53  mag=     1.0000

       N       E                     dE             d eps       ncg     rms          rms(c)
DAV:   1    -0.111020343660E+04   -0.11102E+04   -0.75616E-04   576   0.948E-02    0.580E-02
DAV:   2    -0.111020344467E+04   -0.80620E-05   -0.12455E-04   488   0.547E-02    0.517E-02
DAV:   3    -0.111020344616E+04   -0.14952E-05   -0.49462E-05   480   0.319E-02
   1 F= -.11102034E+04 E0= -.11102034E+04  d E =-.162309E-53  mag=     1.0000

  free  energy   TOTEN  =     -1110.20344616 eV
  energy  without entropy=    -1110.20344616  energy(sigma->0) =    -1110.20344616
```

It has 2 holes more than the nominal charges would give. It started from PET-MAD's structure, with the bonds round one or two ions bent to hold the extra charge, slightly shaken. In 62 steps F fell by 4.64 eV, E0 ended at −1110.2034 eV, and the largest force ended at 0.079 eV/Å. The relaxation hadn't ended, with about 0.07 eV still to gain, so the energy is an upper bound. The cell's moment is 1.00 μB, against 2.00 without the defect. The relaxation and the second sampling of k took 271 min of wall time on 16 CPU cores.

Its atoms are H 1 to 56, Sc 57 to 58, Fe 59, Co 60 to 61, Ga 62 to 63 and Cs 64 to 96. These are the relaxed atoms nearest to the defect, and any others that moved far, with the moments that VASP found in their spheres.

| Atom | From the defect (Å) | Offset x, y, z (Å) | Moved (Å) | Moment (μB) |
|---|---|---|---|---|
| Cs80 (the defect's) | 0.00 | 0.00 0.00 0.00 | 2.71 | 0.00 |
| H25 | 2.93 | −1.85 −2.21 −0.53 | 2.99 | 0.00 |
| H19 | 2.94 | 2.18 1.93 0.46 | 1.87 | 0.00 |
| H12 | 3.06 | −2.69 1.28 0.67 | 2.37 | 0.00 |
| H38 | 3.17 | 0.90 3.04 −0.07 | 2.79 | 0.00 |
| H1 | 3.26 | −0.28 −1.18 3.03 | 1.05 | 0.00 |
| H6 | 3.29 | 2.57 1.74 1.11 | 2.34 | 0.00 |
| H33 | 3.29 | 1.35 −2.74 −1.23 | 1.49 | 0.00 |
| H44 | 3.51 | 0.23 2.19 2.73 | 0.68 | 0.00 |
| H28 | 3.52 | 0.58 0.56 −3.42 | 0.63 | 0.00 |
| Cs83 | 3.91 | 0.14 −3.67 1.34 | 1.17 | 0.00 |
| Sc57 | 4.11 | 1.36 3.46 1.76 | 0.77 | 0.00 |
| Cs72 | 4.17 | −0.71 −2.18 −3.48 | 1.22 | 0.00 |
| Cs86 | 4.18 | −1.59 3.65 −1.25 | 0.31 | 0.00 |
| Cs96 | 4.29 | −3.15 −1.48 2.50 | 0.96 | 0.00 |
| Cs67 | 4.46 | 3.33 −1.17 −2.72 | 2.67 | 0.00 |
| H37 | 4.47 | 4.36 −0.62 0.76 | 0.30 | 0.00 |
| H17 | 4.50 | 3.38 2.64 −1.36 | 0.40 | 0.00 |
| Cs76 | 4.69 | −4.34 −1.10 −1.40 | 1.01 | 0.00 |
| H21 | 4.88 | 2.84 2.82 2.79 | 0.72 | 0.00 |
| H39 | 5.20 | 0.12 5.06 1.19 | 0.65 | 0.00 |
| H51 | 5.27 | −4.32 1.91 −2.33 | 0.77 | 0.00 |
| H24 | 5.28 | −2.94 −4.14 1.43 | 0.37 | 0.00 |
| Cs85 | 5.33 | 3.90 −3.58 0.62 | 0.46 | 0.00 |

These pairs are much closer than any of their kind in the perfect crystal: H–H at 0.78 Å.

VASP's levels round the last filled one were these, in eV.

```
 spin component 1
 k-point     1 :       0.2300   -0.2720    0.4170
  band No.  band energies     occupation
    209      -0.0799      1.00000
    210      -0.0416      1.00000
    211      -0.0105      1.00000
    212       0.0315      1.00000
    213       0.0430      1.00000
    214       0.0892      1.00000
    215       2.4513      0.00000
    216       2.5760      0.00000
    217       2.7739      0.00000
    218       2.8172      0.00000
    219       2.9369      0.00000
    220       3.0193      0.00000
 spin component 2
 k-point     1 :       0.2300   -0.2720    0.4170
  band No.  band energies     occupation
    208      -0.0119      1.00000
    209       0.0254      1.00000
    210       0.0403      1.00000
    211       0.0878      1.00000
    212       0.2025      1.00000
    213       0.4013      1.00000
    214       2.4541      0.00000
    215       2.5773      0.00000
    216       2.6877      0.00000
    217       2.8820      0.00000
    218       2.9249      0.00000
    219       3.0117      0.00000
```

The mean potential at the atoms differs from the perfect cell's so that −0.028 eV is added to each, and the perfect cell's highest filled level, 0.297 eV, is taken away. The shares are from VASP's projections on the atoms.

| Spin | Band | Level (eV) | Filling | Atoms spanned | Largest shares |
|---|---|---|---|---|---|
| up | 214 | −0.24 | 1.00 | 7.4 | Co60 29%, H41 17%, H9 8% |
| up | 215 | 2.13 | 0.00 | 1.5 | Sc57 80%, Co61 9% |
| down | 213 | 0.08 | 1.00 | 1.2 | Fe59 93% |
| down | 214 | 2.13 | 0.00 | 1.5 | Sc57 81%, Co61 9% |

E_defect − E_perfect = −1110.2034 − (−1099.7685) = −10.435 eV.

With the second sampling of k the same atoms gave this.

```
   1 F= -.11101973E+04 E0= -.11101973E+04  d E =-.572834E-17  mag=     1.0000
```

There the difference is −1110.1973 − (−1099.7644) = −10.433 eV. The error bar is √(0.002² + 0.067²), which is rounded to 0.07 eV.

Against the pure elements, with E_F = 0, E_f = −10.435 − (−24.561) + (−13.072) = 1.05 ± 0.07 eV. It becomes 1.05 − (−0.51) + (0.02) = 1.58 eV when fixed by the rival phases.

##### Charge −1

VASP printed this energy after each step of the relaxation, in eV, and then these last iterations.

```
   1 F= -.10866176E+04 E0= -.10866176E+04  d E =-.110782E-29  mag=     0.0000
   1 F= -.10939944E+04 E0= -.10939944E+04  d E =-.109399E+04  mag=     0.0000
   2 F= -.10982787E+04 E0= -.10982787E+04  d E =-.109828E+04  mag=     0.0000
   3 F= -.11012475E+04 E0= -.11012475E+04  d E =-.110125E+04  mag=     0.0000
   4 F= -.11031376E+04 E0= -.11031376E+04  d E =-.110314E+04  mag=     0.0000
   5 F= -.11041372E+04 E0= -.11041372E+04  d E =-.110414E+04  mag=     0.0000
   6 F= -.11048354E+04 E0= -.11048354E+04  d E =-.110484E+04  mag=     0.0000
   7 F= -.11052730E+04 E0= -.11052730E+04  d E =-.110527E+04  mag=     0.0000
   8 F= -.11056116E+04 E0= -.11056116E+04  d E =-.110561E+04  mag=     0.0000
   9 F= -.11058041E+04 E0= -.11058041E+04  d E =-.110580E+04  mag=     0.0000
  10 F= -.11060398E+04 E0= -.11060398E+04  d E =-.110604E+04  mag=    -0.0000
  11 F= -.11063798E+04 E0= -.11063798E+04  d E =-.110638E+04  mag=     0.0000
  12 F= -.11035855E+04 E0= -.11035855E+04  d E =-.110359E+04  mag=     0.0000
  13 F= -.11065723E+04 E0= -.11065723E+04  d E =-.110657E+04  mag=     0.0000
  14 F= -.11067752E+04 E0= -.11067752E+04  d E =-.110678E+04  mag=     0.0000
  15 F= -.11068362E+04 E0= -.11068362E+04  d E =-.110684E+04  mag=     0.0000
  16 F= -.11069453E+04 E0= -.11069453E+04  d E =-.110695E+04  mag=    -0.0000
  17 F= -.11070103E+04 E0= -.11070103E+04  d E =-.110701E+04  mag=    -0.0000
  18 F= -.11071057E+04 E0= -.11071057E+04  d E =-.110711E+04  mag=    -0.0000
  19 F= -.11071898E+04 E0= -.11071898E+04  d E =-.110719E+04  mag=    -0.0000
  20 F= -.11072162E+04 E0= -.11072162E+04  d E =-.110722E+04  mag=     0.0000
  21 F= -.11073097E+04 E0= -.11073097E+04  d E =-.110731E+04  mag=     0.0000
  22 F= -.11073502E+04 E0= -.11073502E+04  d E =-.110735E+04  mag=    -0.0000
  23 F= -.11073910E+04 E0= -.11073910E+04  d E =-.110739E+04  mag=    -0.0000
  24 F= -.11074189E+04 E0= -.11074189E+04  d E =-.110742E+04  mag=    -0.0000
  25 F= -.11074370E+04 E0= -.11074370E+04  d E =-.110744E+04  mag=     0.0000
  26 F= -.11074514E+04 E0= -.11074514E+04  d E =-.110745E+04  mag=     0.0000
  27 F= -.11074639E+04 E0= -.11074639E+04  d E =-.110746E+04  mag=     0.0000
  28 F= -.11074749E+04 E0= -.11074749E+04  d E =-.110747E+04  mag=     0.0000
  29 F= -.11074812E+04 E0= -.11074812E+04  d E =-.110748E+04  mag=     0.0000
  30 F= -.11074902E+04 E0= -.11074902E+04  d E =-.110749E+04  mag=     0.0000
  31 F= -.11074942E+04 E0= -.11074942E+04  d E =-.110749E+04  mag=     0.0000
  32 F= -.11075010E+04 E0= -.11075010E+04  d E =-.110750E+04  mag=     0.0000
  33 F= -.11074993E+04 E0= -.11074993E+04  d E =-.110750E+04  mag=     0.0000
  34 F= -.11075051E+04 E0= -.11075051E+04  d E =-.110751E+04  mag=     0.0000
  35 F= -.11075030E+04 E0= -.11075030E+04  d E =-.110750E+04  mag=     0.0000
  36 F= -.11075154E+04 E0= -.11075154E+04  d E =-.110752E+04  mag=     0.0000
  37 F= -.11075134E+04 E0= -.11075134E+04  d E =-.110751E+04  mag=     0.0000
  38 F= -.11075246E+04 E0= -.11075246E+04  d E =-.110752E+04  mag=     0.0000
  39 F= -.11074981E+04 E0= -.11074981E+04  d E =-.110750E+04  mag=     0.0000
  40 F= -.11075320E+04 E0= -.11075320E+04  d E =-.110753E+04  mag=     0.0000
  41 F= -.11075350E+04 E0= -.11075350E+04  d E =-.110753E+04  mag=     0.0000
  42 F= -.11075314E+04 E0= -.11075314E+04  d E =-.110753E+04  mag=     0.0000
  43 F= -.11075419E+04 E0= -.11075419E+04  d E =-.110754E+04  mag=     0.0000
  44 F= -.11075349E+04 E0= -.11075349E+04  d E =-.110753E+04  mag=     0.0000
  45 F= -.11075444E+04 E0= -.11075444E+04  d E =-.110754E+04  mag=     0.0000
  46 F= -.11075423E+04 E0= -.11075423E+04  d E =-.110754E+04  mag=     0.0000
  47 F= -.11075522E+04 E0= -.11075522E+04  d E =-.110755E+04  mag=     0.0000
  48 F= -.11075449E+04 E0= -.11075449E+04  d E =-.110754E+04  mag=     0.0000
  49 F= -.11075591E+04 E0= -.11075591E+04  d E =-.110756E+04  mag=     0.0000
  50 F= -.11075231E+04 E0= -.11075231E+04  d E =-.110752E+04  mag=     0.0000
  51 F= -.11075610E+04 E0= -.11075610E+04  d E =-.110756E+04  mag=     0.0000
  52 F= -.11075620E+04 E0= -.11075620E+04  d E =-.110756E+04  mag=     0.0000
  53 F= -.11075609E+04 E0= -.11075609E+04  d E =-.110756E+04  mag=     0.0000
  54 F= -.11075606E+04 E0= -.11075606E+04  d E =-.110756E+04  mag=     0.0000
  55 F= -.11075641E+04 E0= -.11075641E+04  d E =-.110756E+04  mag=     0.0000
  56 F= -.11075673E+04 E0= -.11075673E+04  d E =-.110757E+04  mag=    -0.0000
  57 F= -.11075695E+04 E0= -.11075695E+04  d E =-.110757E+04  mag=    -0.0000
  58 F= -.11075734E+04 E0= -.11075734E+04  d E =-.110757E+04  mag=    -0.0000
  59 F= -.11075721E+04 E0= -.11075721E+04  d E =-.110757E+04  mag=     0.0000
   1 F= -.11075727E+04 E0= -.11075727E+04  d E =-.261849E-14  mag=     0.0000

       N       E                     dE             d eps       ncg     rms          rms(c)
DAV:   1    -0.110757267357E+04   -0.11076E+04   -0.52580E-05   480   0.180E-02    0.159E-02
DAV:   2    -0.110757267444E+04   -0.87258E-06   -0.98745E-06   468   0.105E-02    0.113E-02
DAV:   3    -0.110757267477E+04   -0.32992E-06   -0.41713E-06   456   0.606E-03
   1 F= -.11075727E+04 E0= -.11075727E+04  d E =-.261849E-14  mag=     0.0000

  free  energy   TOTEN  =     -1107.57267477 eV
  energy  without entropy=    -1107.57267477  energy(sigma->0) =    -1107.57267477
```

It has 1 hole more than the nominal charges would give. It started from the perfect crystal's positions, with the bonds round one or two ions bent to hold the extra charge, slightly shaken. In 61 steps F fell by 20.96 eV, E0 ended at −1107.5727 eV, and the largest force ended at 0.145 eV/Å. The relaxation hadn't ended, with about 0.05 eV still to gain, so the energy is an upper bound. The cell's moment is 0.00 μB, against 2.00 without the defect. The relaxation and the second sampling of k took 265 min of wall time on 16 CPU cores.

Its atoms are H 1 to 56, Sc 57 to 58, Fe 59, Co 60 to 61, Ga 62 to 63 and Cs 64 to 96. These are the relaxed atoms nearest to the defect, and any others that moved far, with the moments that VASP found in their spheres.

| Atom | From the defect (Å) | Offset x, y, z (Å) | Moved (Å) | Moment (μB) |
|---|---|---|---|---|
| Cs80 (the defect's) | 0.00 | 0.00 0.00 0.00 | 2.62 | −0.01 |
| H12 | 2.95 | −2.13 1.51 1.37 | 1.82 | 0.00 |
| H25 | 2.99 | −2.01 −2.19 −0.30 | 2.94 | 0.00 |
| H38 | 3.00 | 0.23 2.17 2.06 | 1.12 | −0.04 |
| H6 | 3.10 | 2.63 1.24 1.06 | 1.75 | 0.00 |
| H33 | 3.31 | 1.66 −2.60 −1.20 | 1.17 | 0.00 |
| H1 | 3.31 | 0.13 −1.11 3.12 | 0.84 | 0.00 |
| H19 | 3.33 | 1.57 2.92 −0.35 | 0.22 | 0.00 |
| H44 | 3.49 | 0.67 2.00 2.78 | 0.65 | −0.03 |
| H28 | 3.68 | 1.12 0.45 −3.47 | 0.48 | 0.00 |
| Cs67 | 3.75 | 3.41 −0.20 −1.54 | 1.31 | 0.00 |
| Cs86 | 3.89 | −1.23 3.59 −0.87 | 0.29 | −0.01 |
| Cs83 | 3.93 | 0.57 −3.60 1.47 | 0.96 | 0.00 |
| Sc57 | 4.01 | 1.99 3.10 1.60 | 0.77 | −0.34 |
| Cs96 | 4.10 | −2.81 −1.39 2.63 | 0.82 | 0.00 |
| Cs72 | 4.50 | −0.17 −2.25 −3.89 | 0.70 | 0.00 |
| H51 | 4.52 | −3.72 1.67 −1.96 | 0.54 | 0.00 |
| H39 | 4.96 | 0.65 4.77 1.20 | 0.64 | 0.00 |
| H24 | 5.09 | −2.32 −4.21 1.69 | 0.46 | 0.00 |
| Cs76 | 5.12 | −4.53 −1.51 −1.83 | 1.85 | 0.00 |
| H21 | 5.21 | 3.41 2.62 2.93 | 0.69 | 0.01 |
| H37 | 5.34 | 5.20 −0.86 0.90 | 0.50 | 0.00 |
| Cs71 | 5.38 | −1.66 3.98 3.21 | 0.94 | 0.00 |
| Cs92 | 5.46 | −4.97 2.07 0.94 | 1.03 | 0.00 |

These pairs are much closer than any of their kind in the perfect crystal: H–H at 0.86 Å.

VASP's levels round the last filled one were these, in eV.

```
 spin component 1
 k-point     1 :       0.2300   -0.2720    0.4170
  band No.  band energies     occupation
    209      -0.0222      1.00000
    210       0.0108      1.00000
    211       0.0285      1.00000
    212       0.0707      1.00000
    213       0.0804      1.00000
    214       0.0955      1.00000
    215       2.6168      0.00000
    216       2.7329      0.00000
    217       2.7814      0.00000
    218       2.9384      0.00000
    219       2.9994      0.00000
    220       3.1185      0.00000
 spin component 2
 k-point     1 :       0.2300   -0.2720    0.4170
  band No.  band energies     occupation
    209       0.0407      1.00000
    210       0.0734      1.00000
    211       0.0908      1.00000
    212       0.1474      1.00000
    213       0.3062      1.00000
    214       1.4990      1.00000
    215       2.6630      0.00000
    216       2.8296      0.00000
    217       2.9086      0.00000
    218       2.9978      0.00000
    219       3.0644      0.00000
    220       3.1064      0.00000
```

The mean potential at the atoms differs from the perfect cell's so that −0.075 eV is added to each, and the perfect cell's highest filled level, 0.297 eV, is taken away. The shares are from VASP's projections on the atoms.

| Spin | Band | Level (eV) | Filling | Atoms spanned | Largest shares |
|---|---|---|---|---|---|
| up | 214 | −0.28 | 1.00 | 14.7 | H41 16%, H27 12%, H55 9% |
| up | 215 | 2.25 | 0.00 | 5.7 | Sc57 35%, Co61 19%, Fe59 8% |
| down | 214 | 1.13 | 1.00 | 2.2 | Sc57 65%, H38 8%, H44 7% |
| down | 215 | 2.29 | 0.00 | 2.1 | Fe59 66%, Sc58 22%, Co60 5% |

But the nominal charges don't describe this state. The highest filled orbital is led by Sc57, where an electron's potential energy has changed by +0.6 eV, so that ion has been reduced.

VASP's potentials at the atoms were these, in eV.

```
       1 -34.2455       2 -36.1682       3 -34.3161       4 -37.4790       5 -34.4884
       6 -34.8586       7 -34.2508       8 -37.3645       9 -34.4042      10 -36.5681
      11 -36.6679      12 -34.1472      13 -34.2241      14 -34.3193      15 -36.3806
      16 -36.5726      17 -37.4579      18 -34.2944      19 -34.9216      20 -36.4086
      21 -35.0355      22 -34.2694      23 -37.5648      24 -36.2374      25 -34.1072
      26 -36.3190      27 -34.2025      28 -34.3604      29 -36.0268      30 -36.1575
      31 -34.3990      32 -37.4215      33 -34.3051      34 -36.4632      35 -34.2739
      36 -37.3937      37 -34.3938      38 -39.0974      39 -36.4779      40 -36.0712
      41 -34.1911      42 -34.2116      43 -36.4148      44 -39.0167      45 -37.4851
      46 -34.3244      47 -35.3221      48 -36.4535      49 -35.3188      50 -34.3031
      51 -37.5391      52 -36.0704      53 -35.9298      54 -36.2660      55 -34.2350
      56 -34.3967      57 -53.4729      58 -53.9657      59 -52.5864      60 -91.4280
      61 -91.3892      62 -73.9627      63 -73.9955      64 -56.2086      65 -56.4668
      66 -56.3085      67 -56.2819      68 -55.9322      69 -56.5506      70 -55.9516
      71 -56.3440      72 -56.2254      73 -56.2210      74 -56.0381      75 -56.2388
      76 -56.1009      77 -56.2319      78 -55.8820      79 -56.2435      80 -56.1358
      81 -56.4022      82 -56.2168      83 -55.9583      84 -56.3395      85 -55.9987
      86 -56.3785      87 -56.0941      88 -56.2268      89 -56.1415      90 -56.1060
      91 -56.1478      92 -56.0654      93 -56.4966      94 -56.3504      95 -55.9262
      96 -56.3496
```

H1, 3.3 Å away, lies 1.6 V from the far atoms' median. So the alignment leaves out Cs64.

The point-charge model gives +0.154 eV for the images. Beyond 6.05 Å the 58 remaining far atoms' potentials differ from the model's by −0.083 V, with a scatter of 0.108 V. So E_corr = 0.154 − (−1)(−0.083) = +0.071 eV.

E_defect − E_perfect = −1107.5727 − (−1099.7685) = −7.804 eV.

With the second sampling of k the same atoms gave this.

```
   1 F= -.11075628E+04 E0= -.11075628E+04  d E =-.406236E-11  mag=     0.0000
```

There the difference is −1107.5628 − (−1099.7644) = −7.798 eV. The error bar is √(0.006² + 0.108² + 0.053²), which is rounded to 0.12 eV.

Against the pure elements, with E_F = 0, E_f = −7.804 + (0.071) − (−24.561) + (−13.072) + (−1)(0.310) = 3.45 ± 0.12 eV. It becomes 3.45 − (−0.51) + (0.02) = 3.97 eV when fixed by the rival phases.

##### Charge −2

VASP printed this energy after each step of the relaxation, in eV, and then these last iterations.

```
   1 F= -.10845617E+04 E0= -.10845617E+04  d E =-.290029E-36  mag=    -0.9993
   1 F= -.10919786E+04 E0= -.10919786E+04  d E =-.109198E+04  mag=    -1.0019
   2 F= -.10962498E+04 E0= -.10962498E+04  d E =-.109625E+04  mag=    -0.9994
   3 F= -.10992482E+04 E0= -.10992482E+04  d E =-.109925E+04  mag=    -1.0006
   4 F= -.11011841E+04 E0= -.11011837E+04  d E =-.110118E+04  mag=    -0.9824
   1 F= -.11024841E+04 E0= -.11024841E+04  d E =-.123607E-15  mag=     0.9374
   1 F= -.11033582E+04 E0= -.11033582E+04  d E =-.124611E-61  mag=     1.0006
   1 F= -.11040315E+04 E0= -.11040315E+04  d E =-.950690E-30  mag=     1.0008
   1 F= -.11045157E+04 E0= -.11045157E+04  d E =-.795968E-44  mag=     1.0000
   1 F= -.11047464E+04 E0= -.11047464E+04  d E =-.245171E-46  mag=     1.0000
   1 F= -.11049923E+04 E0= -.11049923E+04  d E =-.135889E-11  mag=    -0.9956
   1 F= -.11052020E+04 E0= -.11052020E+04  d E =-.145894E-24  mag=    -1.0000
   1 F= -.11053379E+04 E0= -.11053379E+04  d E =-.419907E-26  mag=    -1.0000
   1 F= -.11054617E+04 E0= -.11054617E+04  d E =-.346279E-45  mag=    -1.0000
   1 F= -.11055365E+04 E0= -.11055365E+04  d E =-.334862E-40  mag=    -1.0000
   1 F= -.11056049E+04 E0= -.11056049E+04  d E =-.548248E-59  mag=    -0.9999
   1 F= -.11057075E+04 E0= -.11057075E+04  d E =-.275506E-22  mag=    -1.0000
   1 F= -.11057461E+04 E0= -.11057461E+04  d E =-.345371E-59  mag=    -1.0000
   1 F= -.11058564E+04 E0= -.11058564E+04  d E =-.847005E-13  mag=    -1.0000
   1 F= -.11059437E+04 E0= -.11059437E+04  d E =-.344425E-16  mag=    -1.0011
   1 F= -.11060026E+04 E0= -.11060026E+04  d E =-.324330E-20  mag=    -1.0000
   1 F= -.11060839E+04 E0= -.11060839E+04  d E =-.288863E-74  mag=    -1.0000
   1 F= -.11061340E+04 E0= -.11061340E+04  d E =-.823013E-13  mag=    -1.0000
   1 F= -.11061955E+04 E0= -.11061955E+04  d E =-.276962E-15  mag=    -1.0000
   1 F= -.11062580E+04 E0= -.11062580E+04  d E =-.103637E-18  mag=    -1.0000
   1 F= -.11063140E+04 E0= -.11063140E+04  d E =-.255016E-26  mag=    -1.0000
   1 F= -.11063549E+04 E0= -.11063549E+04  d E =-.339105E-25  mag=    -1.0000
   1 F= -.11063879E+04 E0= -.11063879E+04  d E =-.143726E-26  mag=    -1.0000
   1 F= -.11064121E+04 E0= -.11064121E+04  d E =-.325861E-33  mag=    -1.0000
   1 F= -.11064406E+04 E0= -.11064406E+04  d E =-.116335E-30  mag=    -1.0000
   1 F= -.11064598E+04 E0= -.11064598E+04  d E =-.446394E-29  mag=    -1.0000
   1 F= -.11064732E+04 E0= -.11064732E+04  d E =-.167247E-26  mag=    -1.0000
   1 F= -.11064870E+04 E0= -.11064870E+04  d E =-.247415E-25  mag=    -1.0000
   1 F= -.11064962E+04 E0= -.11064962E+04  d E =-.546348E-38  mag=    -1.0000
   1 F= -.11065059E+04 E0= -.11065059E+04  d E =-.153098E-36  mag=    -1.0000
   1 F= -.11065150E+04 E0= -.11065150E+04  d E =-.370868E-41  mag=    -1.0000
   1 F= -.11063744E+04 E0= -.11063744E+04  d E =-.333050E-51  mag=    -0.9995
   1 F= -.11065157E+04 E0= -.11065157E+04  d E =-.664569E-55  mag=    -0.9999
   1 F= -.11065255E+04 E0= -.11065255E+04  d E =-.109797E-39  mag=    -1.0000
   1 F= -.11065173E+04 E0= -.11065173E+04  d E =-.750131E-43  mag=    -1.0002
   1 F= -.11065349E+04 E0= -.11065349E+04  d E =-.366170E-35  mag=    -1.0000
   1 F= -.11064672E+04 E0= -.11064672E+04  d E =-.108866E-55  mag=    -1.0000
   1 F= -.11065457E+04 E0= -.11065457E+04  d E =-.271823E-38  mag=    -1.0043
   1 F= -.11065466E+04 E0= -.11065466E+04  d E =-.373361E-34  mag=    -1.0000
   1 F= -.11065500E+04 E0= -.11065500E+04  d E =-.523916E-35  mag=    -1.0000
   1 F= -.11065473E+04 E0= -.11065473E+04  d E =-.572347E-28  mag=    -1.0000
   1 F= -.11065543E+04 E0= -.11065543E+04  d E =-.279739E-29  mag=    -1.0000
   1 F= -.11065508E+04 E0= -.11065508E+04  d E =-.139970E-47  mag=    -1.0000
   1 F= -.11065492E+04 E0= -.11065492E+04  d E =-.123778E-53  mag=    -1.0000
   1 F= -.11065562E+04 E0= -.11065562E+04  d E =-.610979E-50  mag=    -1.0000
   1 F= -.11065523E+04 E0= -.11065523E+04  d E =-.460817E-37  mag=    -1.0000
   1 F= -.11065645E+04 E0= -.11065645E+04  d E =-.891244E-41  mag=    -1.0000
   1 F= -.11065381E+04 E0= -.11065381E+04  d E =-.141841E-58  mag=    -1.0000
   1 F= -.11065638E+04 E0= -.11065638E+04  d E =-.235186E-45  mag=    -1.0000

       N       E                     dE             d eps       ncg     rms          rms(c)
...
DAV:  10    -0.110656132096E+04    0.51308E-02   -0.53109E-02  1120   0.112E+00    0.413E-01
DAV:  11    -0.110656481766E+04   -0.34967E-02   -0.41477E-02  1136   0.495E-01    0.322E-01
DAV:  12    -0.110656245839E+04    0.23593E-02   -0.16264E-02  1016   0.633E-01    0.163E-01
DAV:  13    -0.110656355314E+04   -0.10947E-02   -0.11184E-02  1144   0.220E-01    0.914E-02
DAV:  14    -0.110656377065E+04   -0.21752E-03   -0.18379E-03   960   0.131E-01    0.807E-02
DAV:  15    -0.110656380948E+04   -0.38833E-04   -0.41589E-04   640   0.704E-02
   1 F= -.11065638E+04 E0= -.11065638E+04  d E =-.235186E-45  mag=    -1.0000

  free  energy   TOTEN  =     -1106.56380948 eV
  energy  without entropy=    -1106.56380948  energy(sigma->0) =    -1106.56380948
```

At this charge every ion could keep its nominal one. It started from the perfect crystal's positions, slightly shaken. In 54 steps F fell by 22.00 eV, E0 ended at −1106.5638 eV, and the largest force ended at 0.068 eV/Å. The cell's moment is −1.00 μB, against 2.00 without the defect. The relaxation and the second sampling of k took 273 min of wall time on 16 CPU cores.

Its atoms are H 1 to 56, Sc 57 to 58, Fe 59, Co 60 to 61, Ga 62 to 63 and Cs 64 to 96. These are the relaxed atoms nearest to the defect, and any others that moved far, with the moments that VASP found in their spheres.

| Atom | From the defect (Å) | Offset x, y, z (Å) | Moved (Å) | Moment (μB) |
|---|---|---|---|---|
| Cs80 (the defect's) | 0.00 | 0.00 0.00 0.00 | 1.74 | 0.00 |
| H38 | 2.74 | 0.49 2.68 0.25 | 0.75 | 0.00 |
| H1 | 2.94 | 0.64 −1.43 2.49 | 1.20 | 0.00 |
| H6 | 2.97 | 2.73 1.15 0.20 | 1.20 | 0.00 |
| H25 | 3.06 | −2.53 −1.57 −0.69 | 2.75 | 0.00 |
| H12 | 3.08 | −2.11 1.25 1.86 | 0.97 | 0.00 |
| H44 | 3.50 | 1.57 2.10 2.32 | 0.51 | 0.00 |
| H33 | 3.61 | 1.53 −2.58 −2.00 | 0.61 | 0.00 |
| Cs96 | 3.92 | −2.37 −1.72 2.60 | 0.37 | 0.00 |
| Sc57 | 3.93 | 2.36 3.06 0.71 | 0.51 | 0.00 |
| Cs83 | 4.05 | 1.34 −3.74 0.78 | 1.21 | 0.00 |
| H19 | 4.12 | 2.47 3.02 −1.33 | 0.42 | 0.00 |
| Cs67 | 4.15 | 3.49 −0.02 −2.25 | 0.69 | 0.00 |
| Cs73 | 4.28 | 3.50 −0.34 2.43 | 0.12 | 0.00 |
| Cs92 | 4.40 | −4.10 1.58 −0.26 | 0.96 | 0.00 |
| H24 | 4.54 | −1.64 −4.13 0.93 | 0.67 | 0.00 |
| H51 | 4.60 | −2.94 1.68 −3.12 | 0.53 | 0.00 |
| Cs87 | 4.67 | −0.53 0.83 4.57 | 0.47 | 0.00 |
| Cs71 | 4.67 | −0.79 3.95 2.36 | 0.87 | 0.00 |
| Cs91 | 5.03 | −1.22 −4.50 −1.88 | 1.52 | 0.00 |
| H21 | 5.12 | 4.03 2.62 1.77 | 0.57 | 0.00 |
| H39 | 5.13 | 1.30 4.95 0.24 | 0.64 | 0.00 |
| Cs95 | 5.39 | −0.74 1.18 −5.21 | 0.39 | 0.00 |
| H2 | 5.47 | −0.71 −4.71 2.68 | 0.68 | 0.00 |

On the way, 1 of the magnetic ions' moments turned over, so this energy also has that change of spin order in it.

VASP's levels round the last filled one were these, in eV.

```
 spin component 1
 k-point     1 :       0.2300   -0.2720    0.4170
  band No.  band energies     occupation
    209       0.0302      1.00000
    210       0.0887      1.00000
    211       0.1434      1.00000
    212       0.1756      1.00000
    213       0.1948      1.00000
    214       0.2088      1.00000
    215       2.5391      0.00000
    216       2.6984      0.00000
    217       2.8760      0.00000
    218       3.0010      0.00000
    219       3.0859      0.00000
    220       3.1133      0.00000
 spin component 2
 k-point     1 :       0.2300   -0.2720    0.4170
  band No.  band energies     occupation
    210      -0.0481      1.00000
    211       0.0285      1.00000
    212       0.0905      1.00000
    213       0.1444      1.00000
    214       0.1935      1.00000
    215       0.2083      1.00000
    216       2.6035      0.00000
    217       2.6498      0.00000
    218       2.8842      0.00000
    219       3.0085      0.00000
    220       3.0824      0.00000
    221       3.1236      0.00000
```

The mean potential at the atoms differs from the perfect cell's so that −0.143 eV is added to each, and the perfect cell's highest filled level, 0.297 eV, is taken away. The shares are from VASP's projections on the atoms.

| Spin | Band | Level (eV) | Filling | Atoms spanned | Largest shares |
|---|---|---|---|---|---|
| up | 214 | −0.23 | 1.00 | 1.1 | Co61 93% |
| up | 215 | 2.10 | 0.00 | 1.9 | Fe59 69%, Sc58 20%, Co60 4% |
| down | 215 | −0.23 | 1.00 | 1.1 | Co61 95% |
| down | 216 | 2.16 | 0.00 | 4.1 | Fe59 34%, Sc58 31%, Co60 16% |
| down | 217 | 2.21 | 0.00 | 3.9 | Fe59 41%, Sc58 25%, Co60 14% |

VASP's potentials at the atoms were these, in eV.

```
       1 -34.2578       2 -36.3036       3 -34.4356       4 -37.5792       5 -34.4850
       6 -34.6471       7 -34.3207       8 -37.4151       9 -34.2752      10 -36.7388
      11 -36.7168      12 -33.9984      13 -34.1570      14 -34.4922      15 -36.6260
      16 -36.7170      17 -37.5069      18 -34.2509      19 -34.7362      20 -36.1368
      21 -34.8595      22 -34.3823      23 -37.6772      24 -36.3774      25 -34.0908
      26 -36.2153      27 -34.3788      28 -34.3056      29 -36.1736      30 -36.0275
      31 -34.1086      32 -37.5343      33 -34.5414      34 -36.6051      35 -34.3150
      36 -37.5551      37 -34.5276      38 -34.8390      39 -36.3622      40 -36.1879
      41 -34.3093      42 -34.3462      43 -36.3579      44 -34.6183      45 -37.4616
      46 -34.4028      47 -35.3419      48 -36.5544      49 -35.4913      50 -34.3955
      51 -37.6156      52 -35.9886      53 -36.0662      54 -36.3837      55 -34.2167
      56 -34.3673      57 -53.3565      58 -54.1201      59 -52.7112      60 -91.5556
      61 -91.2494      62 -74.0371      63 -74.0785      64 -56.0569      65 -56.3991
      66 -56.2111      67 -56.1949      68 -55.9062      69 -56.5647      70 -56.0147
      71 -55.8615      72 -56.1740      73 -56.0942      74 -56.0392      75 -56.3439
      76 -56.2057      77 -56.4062      78 -55.9378      79 -56.4114      80 -55.8861
      81 -56.3925      82 -56.1444      83 -56.1742      84 -56.2678      85 -56.1371
      86 -56.2810      87 -55.8865      88 -56.3610      89 -55.8958      90 -56.1895
      91 -56.3699      92 -56.2516      93 -56.4930      94 -56.3881      95 -56.0999
      96 -56.2677
```

H12, 3.1 Å away, lies 1.6 V from the far atoms' median. So the alignment leaves out H31.

The point-charge model gives +0.616 eV for the images. Beyond 6.05 Å the 56 remaining far atoms' potentials differ from the model's by −0.100 V, with a scatter of 0.155 V. So E_corr = 0.616 − (−2)(−0.100) = +0.416 eV.

E_defect − E_perfect = −1106.5638 − (−1099.7685) = −6.795 eV.

With the second sampling of k the same atoms gave this.

```
   1 F= -.11065550E+04 E0= -.11065550E+04  d E =-.247326E-41  mag=    -1.0001
```

There the difference is −1106.5550 − (−1099.7644) = −6.791 eV. The error bar is √(0.005² + 0.310² + 0.004²), which is rounded to 0.31 eV.

Against the pure elements, with E_F = 0, E_f = −6.795 + (0.416) − (−24.561) + (−13.072) + (−2)(0.310) = 4.49 ± 0.31 eV. It becomes 4.49 − (−0.51) + (0.02) = 5.02 eV when fixed by the rival phases.

##### Its transition levels

Its lowest states cross where E_F = (1.05 − (0.23))/1 = 0.83 eV, from +1 to 0 and E_F = (4.49 − (1.05))/2 = 1.72 eV, from 0 to −2.

#### The Cs-on-Co antisite, on site Co1

##### Charge +1

VASP printed this energy after each step of the relaxation, in eV, and then these last iterations.

```
   1 F= -.10859737E+04 E0= -.10859737E+04  d E =-.849601E-29  mag=     3.0000
   1 F= -.10941004E+04 E0= -.10941004E+04  d E =-.109410E+04  mag=     3.0000
   2 F= -.10986507E+04 E0= -.10986457E+04  d E =-.109865E+04  mag=     3.0000
   3 F= -.11015529E+04 E0= -.11015474E+04  d E =-.110155E+04  mag=     3.0000
   4 F= -.11029670E+04 E0= -.11029614E+04  d E =-.110297E+04  mag=     3.0000
   5 F= -.11039918E+04 E0= -.11039863E+04  d E =-.110399E+04  mag=     3.0000
   6 F= -.11047721E+04 E0= -.11047669E+04  d E =-.110477E+04  mag=     3.0000
   7 F= -.11056669E+04 E0= -.11056621E+04  d E =-.110567E+04  mag=     3.0000
   8 F= -.11052840E+04 E0= -.11052793E+04  d E =-.110528E+04  mag=     3.0000
   9 F= -.11058271E+04 E0= -.11058223E+04  d E =-.110583E+04  mag=     3.0000
  10 F= -.11065069E+04 E0= -.11065017E+04  d E =-.110651E+04  mag=     3.0000
  11 F= -.11065630E+04 E0= -.11065576E+04  d E =-.110656E+04  mag=     3.0000
  12 F= -.11070679E+04 E0= -.11070635E+04  d E =-.110707E+04  mag=     3.0000
  13 F= -.11072882E+04 E0= -.11072882E+04  d E =-.110729E+04  mag=     3.0000
  14 F= -.11071789E+04 E0= -.11071789E+04  d E =-.110718E+04  mag=     3.0000
  15 F= -.11077879E+04 E0= -.11077879E+04  d E =-.110779E+04  mag=     3.0000
  16 F= -.11079730E+04 E0= -.11079730E+04  d E =-.110797E+04  mag=     3.0000
  17 F= -.11080840E+04 E0= -.11080840E+04  d E =-.110808E+04  mag=     3.0000
  18 F= -.11083365E+04 E0= -.11083365E+04  d E =-.110834E+04  mag=     3.0000
  19 F= -.11084724E+04 E0= -.11084724E+04  d E =-.110847E+04  mag=     3.0000
  20 F= -.11086187E+04 E0= -.11086187E+04  d E =-.110862E+04  mag=     3.0000
  21 F= -.11087579E+04 E0= -.11087579E+04  d E =-.110876E+04  mag=     3.0000
  22 F= -.11088302E+04 E0= -.11088302E+04  d E =-.110883E+04  mag=     3.0000
  23 F= -.11089440E+04 E0= -.11089440E+04  d E =-.110894E+04  mag=     3.0000
  24 F= -.11090140E+04 E0= -.11090140E+04  d E =-.110901E+04  mag=     3.0000
  25 F= -.11090727E+04 E0= -.11090727E+04  d E =-.110907E+04  mag=     3.0000
  26 F= -.11090913E+04 E0= -.11090913E+04  d E =-.110909E+04  mag=     3.0000
  27 F= -.11091392E+04 E0= -.11091392E+04  d E =-.110914E+04  mag=     3.0000
  28 F= -.11091312E+04 E0= -.11091312E+04  d E =-.110913E+04  mag=     3.0000
  29 F= -.11091704E+04 E0= -.11091704E+04  d E =-.110917E+04  mag=     3.0000
  30 F= -.11091803E+04 E0= -.11091803E+04  d E =-.110918E+04  mag=     3.0000
  31 F= -.11091929E+04 E0= -.11091929E+04  d E =-.110919E+04  mag=     3.0000
  32 F= -.11092006E+04 E0= -.11092006E+04  d E =-.110920E+04  mag=     3.0000
  33 F= -.11092028E+04 E0= -.11092028E+04  d E =-.110920E+04  mag=     3.0000
  34 F= -.11092152E+04 E0= -.11092152E+04  d E =-.110922E+04  mag=     3.0000
  35 F= -.11092132E+04 E0= -.11092132E+04  d E =-.110921E+04  mag=     3.0000
  36 F= -.11092225E+04 E0= -.11092225E+04  d E =-.110922E+04  mag=     3.0000
  37 F= -.11092015E+04 E0= -.11092015E+04  d E =-.110920E+04  mag=     3.0000
  38 F= -.11092288E+04 E0= -.11092288E+04  d E =-.110923E+04  mag=     3.0000
  39 F= -.11092295E+04 E0= -.11092295E+04  d E =-.110923E+04  mag=     3.0000
  40 F= -.11092267E+04 E0= -.11092267E+04  d E =-.110923E+04  mag=     3.0000
  41 F= -.11092264E+04 E0= -.11092264E+04  d E =-.110923E+04  mag=     3.0000
  42 F= -.11092338E+04 E0= -.11092338E+04  d E =-.110923E+04  mag=     3.0000
  43 F= -.11092381E+04 E0= -.11092381E+04  d E =-.110924E+04  mag=     3.0000
  44 F= -.11092423E+04 E0= -.11092423E+04  d E =-.110924E+04  mag=     3.0000
  45 F= -.11092337E+04 E0= -.11092337E+04  d E =-.110923E+04  mag=     3.0000
  46 F= -.11092457E+04 E0= -.11092457E+04  d E =-.110925E+04  mag=     3.0000
  47 F= -.11092343E+04 E0= -.11092343E+04  d E =-.110923E+04  mag=     3.0000
  48 F= -.11092493E+04 E0= -.11092493E+04  d E =-.110925E+04  mag=     3.0000
  49 F= -.11091724E+04 E0= -.11091724E+04  d E =-.110917E+04  mag=     3.0000
  50 F= -.11092523E+04 E0= -.11092523E+04  d E =-.110925E+04  mag=     3.0000
  51 F= -.11092531E+04 E0= -.11092531E+04  d E =-.110925E+04  mag=     3.0000
  52 F= -.11092470E+04 E0= -.11092470E+04  d E =-.110925E+04  mag=     3.0000
  53 F= -.11092547E+04 E0= -.11092547E+04  d E =-.110925E+04  mag=     3.0000
  54 F= -.11092442E+04 E0= -.11092442E+04  d E =-.110924E+04  mag=     3.0000
  55 F= -.11092580E+04 E0= -.11092580E+04  d E =-.110926E+04  mag=     3.0000
  56 F= -.11091284E+04 E0= -.11091284E+04  d E =-.110913E+04  mag=     3.0000
  57 F= -.11092568E+04 E0= -.11092568E+04  d E =-.110926E+04  mag=     3.0000
   1 F= -.11092584E+04 E0= -.11092584E+04  d E =-.198501E-26  mag=     3.0000

       N       E                     dE             d eps       ncg     rms          rms(c)
DAV:   1    -0.110925840290E+04   -0.11093E+04   -0.49060E-04   528   0.724E-02    0.580E-02
DAV:   2    -0.110925841339E+04   -0.10494E-04   -0.12973E-04   528   0.527E-02    0.474E-02
DAV:   3    -0.110925841552E+04   -0.21220E-05   -0.52455E-05   480   0.258E-02
   1 F= -.11092584E+04 E0= -.11092584E+04  d E =-.198501E-26  mag=     3.0000

  free  energy   TOTEN  =     -1109.25841552 eV
  energy  without entropy=    -1109.25841552  energy(sigma->0) =    -1109.25841552
```

It has 3 holes more than the nominal charges would give. It started from the perfect crystal's positions, with the bonds round one or two ions bent to hold the extra charge, slightly shaken. In 59 steps F fell by 23.28 eV, E0 ended at −1109.2584 eV, and the largest force ended at 0.140 eV/Å. The cell's moment is 3.00 μB, against 2.00 without the defect. The relaxation and the second sampling of k took 290 min of wall time on 16 CPU cores.

Its atoms are H 1 to 56, Sc 57 to 58, Fe 59 to 60, Co 61, Ga 62 to 63 and Cs 64 to 96. These are the relaxed atoms nearest to the defect, and any others that moved far, with the moments that VASP found in their spheres.

| Atom | From the defect (Å) | Offset x, y, z (Å) | Moved (Å) | Moment (μB) |
|---|---|---|---|---|
| Cs80 (the defect's) | 0.00 | 0.00 0.00 0.00 | 1.44 | 0.00 |
| H39 | 2.80 | −1.73 −2.18 0.37 | 0.86 | 0.00 |
| H26 | 2.88 | −1.84 0.46 2.17 | 0.89 | 0.00 |
| H30 | 2.94 | 1.66 0.91 2.25 | 1.15 | 0.00 |
| H52 | 2.98 | 0.23 2.92 −0.55 | 2.68 | 0.00 |
| H43 | 3.24 | 0.48 −2.54 1.96 | 0.80 | 0.00 |
| H42 | 3.26 | −1.96 0.07 −2.61 | 0.39 | 0.00 |
| H19 | 3.49 | 0.29 −3.27 −1.18 | 0.29 | 0.00 |
| Cs85 | 3.68 | −3.62 0.65 −0.07 | 0.53 | 0.00 |
| Sc57 | 3.69 | −0.47 −3.60 0.64 | 0.54 | −0.05 |
| Cs74 | 3.79 | 2.66 −1.39 −2.31 | 0.83 | 0.00 |
| Cs66 | 3.85 | 3.15 2.22 0.11 | 0.64 | 0.00 |
| Cs79 | 3.91 | −0.43 3.06 2.39 | 0.21 | 0.00 |
| Cs82 | 4.22 | 3.24 −1.55 2.22 | 0.17 | 0.00 |
| Cs93 | 4.42 | −1.61 3.02 −2.80 | 1.46 | 0.00 |
| Cs78 | 4.51 | −0.14 −0.18 4.50 | 0.34 | 0.00 |
| H20 | 4.97 | 1.69 −4.65 0.47 | 3.19 | 0.00 |
| H38 | 4.98 | −2.34 −4.37 0.45 | 0.50 | −0.01 |
| H53 | 4.98 | 1.56 4.73 0.24 | 0.32 | −0.03 |
| H5 | 5.07 | 4.11 1.41 −2.61 | 1.07 | 0.00 |
| H37 | 5.10 | −3.44 3.74 −0.38 | 0.86 | 0.00 |
| H44 | 5.33 | −0.96 −4.73 2.25 | 0.32 | −0.01 |
| H22 | 5.35 | 4.96 −1.97 −0.44 | 0.66 | 0.00 |
| H7 | 5.95 | −5.40 1.03 2.28 | 0.44 | 0.00 |
| Fe59 | 6.19 | 2.30 5.59 1.30 | 0.24 | 2.17 |

These pairs are much closer than any of their kind in the perfect crystal: H–H at 0.76 Å.

VASP's levels round the last filled one were these, in eV.

```
 spin component 1
 k-point     1 :       0.2300   -0.2720    0.4170
  band No.  band energies     occupation
    209      -0.0612      1.00000
    210      -0.0462      1.00000
    211      -0.0074      1.00000
    212       0.0299      1.00000
    213       0.0797      1.00000
    214       0.1575      1.00000
    215       2.0604      0.00000
    216       2.1520      0.00000
    217       2.3834      0.00000
    218       2.5363      0.00000
    219       2.7890      0.00000
    220       2.8209      0.00000
 spin component 2
 k-point     1 :       0.2300   -0.2720    0.4170
  band No.  band energies     occupation
    206      -0.0437      1.00000
    207      -0.0076      1.00000
    208       0.0372      1.00000
    209       0.0782      1.00000
    210       0.1408      1.00000
    211       0.1621      1.00000
    212       1.3375      0.00000
    213       1.4309      0.00000
    214       2.3516      0.00000
    215       2.4406      0.00000
    216       2.4983      0.00000
    217       2.6826      0.00000
```

The mean potential at the atoms differs from the perfect cell's so that +0.051 eV is added to each, and the perfect cell's highest filled level, 0.297 eV, is taken away. The shares are from VASP's projections on the atoms.

| Spin | Band | Level (eV) | Filling | Atoms spanned | Largest shares |
|---|---|---|---|---|---|
| up | 214 | −0.09 | 1.00 | 21.4 | H13 11%, H56 10%, H41 7% |
| up | 215 | 1.81 | 0.00 | 3.3 | Fe59 50%, Sc58 20%, H40 6% |
| up | 216 | 1.91 | 0.00 | 3.9 | Fe59 44%, Sc58 22%, H53 9% |
| up | 217 | 2.14 | 0.00 | 1.9 | Sc57 71%, Fe60 16% |
| down | 211 | −0.08 | 1.00 | 7.1 | Fe60 35%, H13 7%, H56 6% |
| down | 212 | 1.09 | 0.00 | 1.3 | Fe59 89%, Sc58 5% |
| down | 213 | 1.19 | 0.00 | 1.2 | Fe59 90%, Sc58 5% |
| down | 214 | 2.11 | 0.00 | 2.4 | Sc57 49%, Fe60 41% |
| down | 215 | 2.20 | 0.00 | 2.8 | Sc57 52%, Fe60 27%, Fe59 4% |

An extra carrier sits on Fe59, 6.2 Å away, so this state is a polaron at a distance from the defect, and a nearer ion might bind it more strongly.

VASP's potentials at the atoms were these, in eV.

```
       1 -36.1588       2 -36.2585       3 -34.4093       4 -37.4719       5 -34.2352
       6 -36.7554       7 -34.1695       8 -37.3736       9 -34.2871      10 -37.5004
      11 -36.6507      12 -36.3756      13 -34.0703      14 -34.1258      15 -36.6564
      16 -37.3591      17 -37.4520      18 -34.2597      19 -35.7612      20 -40.3979
      21 -40.4377      22 -34.3079      23 -37.4767      24 -36.1552      25 -36.0940
      26 -34.0191      27 -34.1741      28 -34.2422      29 -37.2609      30 -34.1643
      31 -34.2929      32 -37.2665      33 -34.3281      34 -37.4395      35 -34.0996
      36 -37.1587      37 -34.2206      38 -37.0162      39 -35.7290      40 -37.3003
      41 -34.0962      42 -34.2722      43 -35.8566      44 -36.7900      45 -37.3129
      46 -34.2478      47 -35.3910      48 -36.6010      49 -35.4604      50 -34.1769
      51 -37.3813      52 -34.2814      53 -37.4920      54 -36.2477      55 -34.1987
      56 -34.0987      57 -54.4684      58 -54.3466      59 -54.5230      60 -52.7630
      61 -91.5153      62 -73.9502      63 -73.7794      64 -56.2153      65 -56.0672
      66 -56.1908      67 -56.1856      68 -55.6353      69 -56.2131      70 -55.9726
      71 -56.2504      72 -56.0117      73 -56.0934      74 -56.5165      75 -56.1254
      76 -56.2835      77 -56.3787      78 -55.8050      79 -56.0133      80 -56.2213
      81 -55.9434      82 -56.2485      83 -56.0770      84 -56.2781      85 -55.9294
      86 -56.2522      87 -55.9436      88 -56.2601      89 -55.9660      90 -56.2389
      91 -56.0085      92 -56.0700      93 -56.0585      94 -56.3218      95 -55.9475
      96 -56.2153
```

Fe59, 6.2 Å away, lies 2.0 V from the far atoms' median, and its moment has gone from 1.20 to 2.17 μB, so it holds a carrier. So the alignment leaves out H10, H16, Fe59, H34 and H40.

The point-charge model gives +0.154 eV for the images. Beyond 6.05 Å the 54 remaining far atoms' potentials differ from the model's by +0.001 V, with a scatter of 0.121 V. So E_corr = 0.154 − (+1)(0.001) = +0.154 eV.

E_defect − E_perfect = −1109.2584 − (−1099.7685) = −9.490 eV.

With the second sampling of k the same atoms gave this.

```
   1 F= -.11092598E+04 E0= -.11092598E+04  d E =-.121648E-39  mag=     3.0000
```

There the difference is −1109.2598 − (−1099.7644) = −9.495 eV. The error bar is √(0.006² + 0.121² + 0.004²), which is rounded to 0.12 eV.

Against the pure elements, with E_F = 0, E_f = −9.490 + (0.154) − (−24.561) + (−13.017) + (+1)(0.310) = 2.52 ± 0.12 eV. It becomes 2.52 − (−0.51) + (−1.08) = 1.95 eV when fixed by the rival phases.

##### Charge 0

VASP printed this energy after each step of the relaxation, in eV, and then these last iterations.

```
   1 F= -.11054079E+04 E0= -.11054079E+04  d E =-.934290E-16  mag=     4.0091
   1 F= -.11065736E+04 E0= -.11065736E+04  d E =-.110657E+04  mag=     3.9977
   2 F= -.11067104E+04 E0= -.11067104E+04  d E =-.110671E+04  mag=     3.9931
   3 F= -.11070547E+04 E0= -.11070547E+04  d E =-.110705E+04  mag=     3.9974
   4 F= -.11070879E+04 E0= -.11070879E+04  d E =-.110709E+04  mag=     4.0000
   5 F= -.11072160E+04 E0= -.11072160E+04  d E =-.110722E+04  mag=     3.9992
   6 F= -.11072620E+04 E0= -.11072620E+04  d E =-.110726E+04  mag=     3.9986
   7 F= -.11073355E+04 E0= -.11073355E+04  d E =-.110734E+04  mag=     3.9995
   8 F= -.11073586E+04 E0= -.11073586E+04  d E =-.110736E+04  mag=     4.0000
   9 F= -.11073867E+04 E0= -.11073867E+04  d E =-.110739E+04  mag=     4.0002
  10 F= -.11074003E+04 E0= -.11074003E+04  d E =-.110740E+04  mag=     4.0007
  11 F= -.11074194E+04 E0= -.11074194E+04  d E =-.110742E+04  mag=     3.9999
  12 F= -.11074249E+04 E0= -.11074249E+04  d E =-.110742E+04  mag=     3.9998
  13 F= -.11074385E+04 E0= -.11074385E+04  d E =-.110744E+04  mag=     4.0000
  14 F= -.11074438E+04 E0= -.11074438E+04  d E =-.110744E+04  mag=     4.0001
  15 F= -.11074515E+04 E0= -.11074515E+04  d E =-.110745E+04  mag=     4.0002
  16 F= -.11074586E+04 E0= -.11074586E+04  d E =-.110746E+04  mag=     4.0000
  17 F= -.11074642E+04 E0= -.11074642E+04  d E =-.110746E+04  mag=     3.9998
  18 F= -.11074684E+04 E0= -.11074684E+04  d E =-.110747E+04  mag=     3.9997
  19 F= -.11074701E+04 E0= -.11074701E+04  d E =-.110747E+04  mag=     4.0000
  20 F= -.11074735E+04 E0= -.11074735E+04  d E =-.110747E+04  mag=     3.9997
  21 F= -.11074742E+04 E0= -.11074742E+04  d E =-.110747E+04  mag=     3.9998
  22 F= -.11074760E+04 E0= -.11074760E+04  d E =-.110748E+04  mag=     4.0000
  23 F= -.11074767E+04 E0= -.11074767E+04  d E =-.110748E+04  mag=     4.0002
  24 F= -.11074786E+04 E0= -.11074786E+04  d E =-.110748E+04  mag=     4.0002
  25 F= -.11074794E+04 E0= -.11074794E+04  d E =-.110748E+04  mag=     3.9998
  26 F= -.11074819E+04 E0= -.11074819E+04  d E =-.110748E+04  mag=     4.0001
  27 F= -.11074826E+04 E0= -.11074826E+04  d E =-.110748E+04  mag=     3.9998
  28 F= -.11074845E+04 E0= -.11074845E+04  d E =-.110748E+04  mag=     4.0000
  29 F= -.11074816E+04 E0= -.11074816E+04  d E =-.110748E+04  mag=     3.9992
  30 F= -.11074870E+04 E0= -.11074870E+04  d E =-.110749E+04  mag=     3.9999
  31 F= -.11074873E+04 E0= -.11074873E+04  d E =-.110749E+04  mag=     4.0002
  32 F= -.11074897E+04 E0= -.11074897E+04  d E =-.110749E+04  mag=     4.0001
  33 F= -.11074898E+04 E0= -.11074898E+04  d E =-.110749E+04  mag=     4.0001
   1 F= -.11074922E+04 E0= -.11074922E+04  d E =-.131934E-35  mag=     4.0000
   1 F= -.11073589E+04 E0= -.11073589E+04  d E =-.909630E-45  mag=     4.0030
   1 F= -.11074927E+04 E0= -.11074927E+04  d E =-.103787E-42  mag=     4.0000

       N       E                     dE             d eps       ncg     rms          rms(c)
...
DAV:  13    -0.110749650340E+04    0.73961E-02   -0.28880E-02  1048   0.603E-01    0.288E-01
DAV:  14    -0.110749507275E+04    0.14306E-02   -0.25798E-02  1176   0.416E-01    0.255E-01
DAV:  15    -0.110749405786E+04    0.10149E-02   -0.48907E-03  1256   0.234E-01    0.142E-01
DAV:  16    -0.110749231923E+04    0.17386E-02   -0.36631E-03   952   0.307E-01    0.772E-02
DAV:  17    -0.110749268064E+04   -0.36140E-03   -0.55474E-03  1016   0.149E-01    0.565E-02
DAV:  18    -0.110749268409E+04   -0.34511E-05   -0.42485E-04   632   0.685E-02
   1 F= -.11074927E+04 E0= -.11074927E+04  d E =-.103787E-42  mag=     4.0000

  free  energy   TOTEN  =     -1107.49268409 eV
  energy  without entropy=    -1107.49268409  energy(sigma->0) =    -1107.49268409
```

It has 2 holes more than the nominal charges would give. It started from PET-MAD's structure, with the bonds round one or two ions bent to hold the extra charge, slightly shaken. In 37 steps F fell by 2.08 eV, E0 ended at −1107.4927 eV, and the largest force ended at 0.085 eV/Å. The cell's moment is 4.00 μB, against 2.00 without the defect. The relaxation and the second sampling of k took 76 min of wall time on 16 CPU cores.

Its atoms are H 1 to 56, Sc 57 to 58, Fe 59 to 60, Co 61, Ga 62 to 63 and Cs 64 to 96. These are the relaxed atoms nearest to the defect, and any others that moved far, with the moments that VASP found in their spheres.

| Atom | From the defect (Å) | Offset x, y, z (Å) | Moved (Å) | Moment (μB) |
|---|---|---|---|---|
| Cs80 (the defect's) | 0.00 | 0.00 0.00 0.00 | 1.62 | 0.00 |
| H20 | 2.77 | 1.43 −2.37 0.11 | 0.66 | 0.00 |
| H39 | 2.79 | −1.23 −2.49 0.24 | 0.74 | 0.00 |
| H30 | 2.98 | 1.86 0.72 2.21 | 1.17 | 0.00 |
| H52 | 2.98 | 1.65 1.11 −2.22 | 2.96 | 0.00 |
| H26 | 3.01 | −1.88 0.36 2.32 | 1.29 | 0.00 |
| H42 | 3.33 | −2.01 0.07 −2.65 | 0.42 | 0.00 |
| Cs85 | 3.61 | −3.59 0.37 −0.01 | 0.78 | 0.00 |
| Cs79 | 3.75 | −0.26 2.86 2.42 | 0.30 | 0.00 |
| H43 | 3.83 | 0.38 −3.04 2.31 | 0.79 | 0.00 |
| Cs93 | 3.85 | −0.65 2.81 −2.55 | 0.78 | 0.00 |
| H37 | 3.86 | −2.31 3.09 −0.07 | 0.27 | 0.00 |
| Sc57 | 3.90 | 0.24 −3.86 0.46 | 0.24 | −0.01 |
| Cs66 | 3.95 | 3.56 1.71 −0.01 | 0.63 | 0.00 |
| Cs74 | 3.97 | 2.84 −1.65 −2.23 | 0.73 | 0.00 |
| H19 | 4.32 | 0.30 −4.00 −1.58 | 0.38 | 0.00 |
| Cs82 | 4.44 | 3.19 −2.05 2.31 | 0.36 | 0.00 |
| Cs78 | 4.47 | 0.01 −0.46 4.44 | 0.34 | 0.00 |
| H53 | 4.78 | 1.74 4.45 −0.15 | 0.38 | −0.03 |
| H38 | 4.99 | −1.89 −4.60 0.40 | 0.35 | −0.02 |
| H21 | 5.21 | 1.98 −4.77 0.72 | 0.67 | 0.00 |
| Cs87 | 5.41 | −0.34 −0.05 −5.40 | 0.39 | 0.00 |
| H44 | 5.53 | −0.76 −5.06 2.08 | 0.40 | −0.02 |
| H50 | 5.67 | −5.27 −1.91 −0.85 | 0.35 | 0.00 |
| Fe59 | 5.89 | 2.49 5.25 1.00 | 0.16 | 2.16 |

VASP's levels round the last filled one were these, in eV.

```
 spin component 1
 k-point     1 :       0.2300   -0.2720    0.4170
  band No.  band energies     occupation
    210      -0.1158      1.00000
    211      -0.0851      1.00000
    212      -0.0312      1.00000
    213       0.0487      1.00000
    214       0.1278      1.00000
    215       0.1725      1.00000
    216       1.7451      0.00000
    217       2.0023      0.00000
    218       2.2960      0.00000
    219       2.4402      0.00000
    220       2.6223      0.00000
    221       2.9152      0.00000
 spin component 2
 k-point     1 :       0.2300   -0.2720    0.4170
  band No.  band energies     occupation
    206      -0.1156      1.00000
    207      -0.0838      1.00000
    208      -0.0305      1.00000
    209       0.0489      1.00000
    210       0.1280      1.00000
    211       0.1723      1.00000
    212       1.1444      0.00000
    213       1.2726      0.00000
    214       1.6476      0.00000
    215       1.6738      0.00000
    216       2.2012      0.00000
    217       2.6407      0.00000
```

The mean potential at the atoms differs from the perfect cell's so that +0.023 eV is added to each, and the perfect cell's highest filled level, 0.297 eV, is taken away. The shares are from VASP's projections on the atoms.

| Spin | Band | Level (eV) | Filling | Atoms spanned | Largest shares |
|---|---|---|---|---|---|
| up | 215 | −0.10 | 1.00 | 14.6 | H13 21%, H37 8%, H56 6% |
| up | 216 | 1.47 | 0.00 | 3.3 | Fe59 49%, Sc58 23%, H53 7% |
| up | 217 | 1.73 | 0.00 | 3.5 | Fe59 47%, Sc58 22%, H40 6% |
| up | 218 | 2.02 | 0.00 | 3.4 | Fe60 47%, Sc57 24%, H44 6% |
| up | 219 | 2.17 | 0.00 | 3.5 | Fe60 48%, Sc57 22%, H12 8% |
| down | 211 | −0.10 | 1.00 | 14.7 | H13 20%, H37 8%, H56 6% |
| down | 212 | 0.87 | 0.00 | 1.3 | Fe59 89%, Sc58 4% |
| down | 213 | 1.00 | 0.00 | 1.2 | Fe59 91%, Sc58 5% |
| down | 214 | 1.37 | 0.00 | 1.2 | Fe60 90%, Sc57 4% |
| down | 215 | 1.40 | 0.00 | 1.3 | Fe60 89%, Sc57 6% |
| down | 216 | 1.93 | 0.00 | 3.1 | Fe59 49%, Sc58 29%, Co61 5% |

E_defect − E_perfect = −1107.4927 − (−1099.7685) = −7.724 eV.

With the second sampling of k the same atoms gave this.

```
   1 F= -.11074922E+04 E0= -.11074922E+04  d E =-.514101E-45  mag=     4.0000
```

There the difference is −1107.4922 − (−1099.7644) = −7.728 eV. The error bar is √(0.004² + 0.003²), which is rounded to 0.01 eV.

Against the pure elements, with E_F = 0, E_f = −7.724 − (−24.561) + (−13.017) = 3.82 ± 0.01 eV. It becomes 3.82 − (−0.51) + (−1.08) = 3.25 eV when fixed by the rival phases.

##### Charge −1

VASP printed this energy after each step of the relaxation, in eV, and then these last iterations.

```
   1 F= -.10822730E+04 E0= -.10822730E+04  d E =-.263206E-27  mag=     2.9995
   1 F= -.10907676E+04 E0= -.10907676E+04  d E =-.109077E+04  mag=     2.9982
   2 F= -.10952658E+04 E0= -.10952658E+04  d E =-.109527E+04  mag=     3.0010
   3 F= -.10987028E+04 E0= -.10987028E+04  d E =-.109870E+04  mag=     2.9976
   4 F= -.11013383E+04 E0= -.11013383E+04  d E =-.110134E+04  mag=     2.9965
   5 F= -.11028426E+04 E0= -.11028426E+04  d E =-.110284E+04  mag=     2.9990
   6 F= -.11038018E+04 E0= -.11038018E+04  d E =-.110380E+04  mag=     3.0006
   7 F= -.11043298E+04 E0= -.11043298E+04  d E =-.110433E+04  mag=     2.9987
   8 F= -.11047868E+04 E0= -.11047868E+04  d E =-.110479E+04  mag=     2.9993
   9 F= -.11051267E+04 E0= -.11051267E+04  d E =-.110513E+04  mag=     3.0000
  10 F= -.11052385E+04 E0= -.11052385E+04  d E =-.110524E+04  mag=     3.0004
  11 F= -.11054712E+04 E0= -.11054712E+04  d E =-.110547E+04  mag=     2.9994
  12 F= -.11055474E+04 E0= -.11055474E+04  d E =-.110555E+04  mag=     3.0006
  13 F= -.11056854E+04 E0= -.11056854E+04  d E =-.110569E+04  mag=     2.9998
  14 F= -.11057411E+04 E0= -.11057411E+04  d E =-.110574E+04  mag=     2.9999
  15 F= -.11058335E+04 E0= -.11058335E+04  d E =-.110583E+04  mag=     2.9999
  16 F= -.11059136E+04 E0= -.11059136E+04  d E =-.110591E+04  mag=     2.9998
  17 F= -.11059964E+04 E0= -.11059964E+04  d E =-.110600E+04  mag=     2.9999
  18 F= -.11060504E+04 E0= -.11060504E+04  d E =-.110605E+04  mag=     3.0000
  19 F= -.11061100E+04 E0= -.11061100E+04  d E =-.110611E+04  mag=     3.0000
  20 F= -.11061363E+04 E0= -.11061363E+04  d E =-.110614E+04  mag=     2.9999
  21 F= -.11061737E+04 E0= -.11061737E+04  d E =-.110617E+04  mag=     3.0000
  22 F= -.11061947E+04 E0= -.11061947E+04  d E =-.110619E+04  mag=     3.0000
  23 F= -.11062315E+04 E0= -.11062315E+04  d E =-.110623E+04  mag=     3.0000
  24 F= -.11062471E+04 E0= -.11062471E+04  d E =-.110625E+04  mag=     3.0000
  25 F= -.11062624E+04 E0= -.11062624E+04  d E =-.110626E+04  mag=     3.0000
  26 F= -.11062730E+04 E0= -.11062730E+04  d E =-.110627E+04  mag=     3.0000
  27 F= -.11062863E+04 E0= -.11062863E+04  d E =-.110629E+04  mag=     3.0001
  28 F= -.11062936E+04 E0= -.11062936E+04  d E =-.110629E+04  mag=     3.0000
  29 F= -.11062981E+04 E0= -.11062981E+04  d E =-.110630E+04  mag=     3.0000
  30 F= -.11063031E+04 E0= -.11063031E+04  d E =-.110630E+04  mag=     3.0000
  31 F= -.11063070E+04 E0= -.11063070E+04  d E =-.110631E+04  mag=     3.0000
  32 F= -.11063098E+04 E0= -.11063098E+04  d E =-.110631E+04  mag=     3.0000
  33 F= -.11063123E+04 E0= -.11063123E+04  d E =-.110631E+04  mag=     3.0000
  34 F= -.11063138E+04 E0= -.11063138E+04  d E =-.110631E+04  mag=     3.0001
  35 F= -.11063151E+04 E0= -.11063151E+04  d E =-.110632E+04  mag=     3.0000
  36 F= -.11063170E+04 E0= -.11063170E+04  d E =-.110632E+04  mag=     3.0000
  37 F= -.11063190E+04 E0= -.11063190E+04  d E =-.110632E+04  mag=     3.0000
  38 F= -.11063196E+04 E0= -.11063196E+04  d E =-.110632E+04  mag=     3.0000
  39 F= -.11063194E+04 E0= -.11063194E+04  d E =-.110632E+04  mag=     2.9999
  40 F= -.11063228E+04 E0= -.11063228E+04  d E =-.110632E+04  mag=     3.0000
  41 F= -.11063223E+04 E0= -.11063223E+04  d E =-.110632E+04  mag=     3.0000
  42 F= -.11063249E+04 E0= -.11063249E+04  d E =-.110632E+04  mag=     3.0000
   1 F= -.11063253E+04 E0= -.11063253E+04  d E =-.757709E-20  mag=     3.0000

       N       E                     dE             d eps       ncg     rms          rms(c)
...
DAV:   4    -0.110632946464E+04    0.19833E-01   -0.33535E-01  1264   0.130E+00    0.367E-01
DAV:   5    -0.110633107916E+04   -0.16145E-02   -0.31002E-02  1072   0.403E-01    0.370E-01
DAV:   6    -0.110632801690E+04    0.30623E-02   -0.60251E-03   992   0.246E-01    0.219E-01
DAV:   7    -0.110632498549E+04    0.30314E-02   -0.75613E-03  1032   0.311E-01    0.943E-02
DAV:   8    -0.110632531323E+04   -0.32774E-03   -0.51840E-03  1032   0.153E-01    0.871E-02
DAV:   9    -0.110632528666E+04    0.26570E-04   -0.19917E-04   576   0.593E-02
   1 F= -.11063253E+04 E0= -.11063253E+04  d E =-.757709E-20  mag=     3.0000

  free  energy   TOTEN  =     -1106.32528666 eV
  energy  without entropy=    -1106.32528666  energy(sigma->0) =    -1106.32528666
```

It has 1 hole more than the nominal charges would give. It started from the perfect crystal's positions, with the bonds round one or two ions bent to hold the extra charge, slightly shaken. In 44 steps F fell by 24.05 eV, E0 ended at −1106.3253 eV, and the largest force ended at 0.058 eV/Å. The cell's moment is 3.00 μB, against 2.00 without the defect. The relaxation and the second sampling of k took 89 min of wall time on 16 CPU cores.

Its atoms are H 1 to 56, Sc 57 to 58, Fe 59 to 60, Co 61, Ga 62 to 63 and Cs 64 to 96. These are the relaxed atoms nearest to the defect, and any others that moved far, with the moments that VASP found in their spheres.

| Atom | From the defect (Å) | Offset x, y, z (Å) | Moved (Å) | Moment (μB) |
|---|---|---|---|---|
| Cs80 (the defect's) | 0.00 | 0.00 0.00 0.00 | 1.35 | 0.00 |
| H39 | 2.76 | −1.41 −2.36 0.25 | 0.86 | 0.00 |
| H20 | 2.84 | 1.58 −2.35 0.05 | 1.00 | 0.00 |
| H52 | 2.92 | −0.21 2.85 −0.63 | 2.59 | 0.00 |
| H30 | 2.95 | 1.78 0.92 2.16 | 1.21 | 0.00 |
| H26 | 2.95 | −1.87 0.68 2.18 | 1.11 | 0.00 |
| H43 | 3.22 | 0.16 −2.38 2.16 | 0.44 | 0.00 |
| H42 | 3.45 | −2.06 0.12 −2.76 | 0.35 | 0.00 |
| Cs85 | 3.59 | −3.51 0.76 −0.15 | 0.48 | 0.00 |
| Sc57 | 3.64 | 0.17 −3.60 0.56 | 0.27 | −0.01 |
| Cs66 | 3.70 | 2.78 2.43 −0.18 | 0.81 | 0.00 |
| Cs74 | 3.85 | 2.68 −1.47 −2.35 | 0.84 | 0.00 |
| H19 | 3.92 | 0.16 −3.63 −1.46 | 0.20 | 0.00 |
| Cs79 | 3.94 | −0.17 3.18 2.31 | 0.40 | 0.00 |
| Cs93 | 4.64 | −1.80 3.10 −2.95 | 1.70 | 0.00 |
| H38 | 4.82 | −1.94 −4.40 0.31 | 0.39 | −0.02 |
| H21 | 4.94 | 1.73 −4.38 1.51 | 0.63 | 0.00 |
| H53 | 5.17 | 1.49 4.94 0.17 | 0.44 | −0.02 |
| H37 | 5.20 | −3.68 3.63 −0.59 | 1.14 | 0.00 |
| H5 | 5.20 | 4.27 1.45 −2.59 | 1.19 | 0.00 |
| H44 | 5.27 | −0.98 −4.72 2.14 | 0.35 | −0.02 |
| H22 | 5.59 | 5.16 −2.02 −0.70 | 0.72 | 0.00 |
| H7 | 5.87 | −5.35 1.05 2.18 | 0.43 | 0.00 |
| H35 | 5.91 | 5.40 0.96 2.19 | 0.43 | 0.00 |
| Fe60 | 6.07 | −1.67 −5.72 1.12 | 0.33 | 2.17 |

VASP's levels round the last filled one were these, in eV.

```
 spin component 1
 k-point     1 :       0.2300   -0.2720    0.4170
  band No.  band energies     occupation
    210      -0.0697      1.00000
    211      -0.0620      1.00000
    212      -0.0454      1.00000
    213       0.0143      1.00000
    214       0.0731      1.00000
    215       0.1052      1.00000
    216       2.1564      0.00000
    217       2.3453      0.00000
    218       2.7741      0.00000
    219       2.8511      0.00000
    220       3.0640      0.00000
    221       3.0963      0.00000
 spin component 2
 k-point     1 :       0.2300   -0.2720    0.4170
  band No.  band energies     occupation
    207      -0.0518      1.00000
    208       0.0111      1.00000
    209       0.0672      1.00000
    210       0.0947      1.00000
    211       0.2661      1.00000
    212       0.4452      1.00000
    213       1.5548      0.00000
    214       1.6132      0.00000
    215       2.6513      0.00000
    216       2.7106      0.00000
    217       2.8633      0.00000
    218       2.9566      0.00000
```

The mean potential at the atoms differs from the perfect cell's so that −0.072 eV is added to each, and the perfect cell's highest filled level, 0.297 eV, is taken away. The shares are from VASP's projections on the atoms.

| Spin | Band | Level (eV) | Filling | Atoms spanned | Largest shares |
|---|---|---|---|---|---|
| up | 215 | −0.26 | 1.00 | 12.2 | H52 17%, H13 17%, H37 11% |
| up | 216 | 1.79 | 0.00 | 3.3 | Fe60 50%, Sc57 21%, H44 6% |
| up | 217 | 1.98 | 0.00 | 3.5 | Fe60 48%, Sc57 22%, H12 7% |
| down | 212 | 0.08 | 1.00 | 1.1 | Fe59 94% |
| down | 213 | 1.19 | 0.00 | 1.2 | Fe60 91%, Sc57 3% |
| down | 214 | 1.24 | 0.00 | 1.2 | Fe60 91%, Sc57 5% |

The extra carrier sits on Fe60, 6.1 Å away, so this state is a polaron at a distance from the defect, and a nearer ion might bind it more strongly.

VASP's potentials at the atoms were these, in eV.

```
       1 -36.9204       2 -36.2543       3 -34.3233       4 -37.5623       5 -34.3120
       6 -37.1270       7 -34.2767       8 -37.4635       9 -34.5218      10 -36.6130
      11 -36.6226      12 -37.1636      13 -34.0872      14 -34.2550      15 -36.6882
      16 -36.4960      17 -37.5009      18 -34.2895      19 -35.1087      20 -35.1214
      21 -34.8884      22 -34.3357      23 -37.5605      24 -36.2091      25 -37.2069
      26 -34.0713      27 -34.2358      28 -34.3965      29 -35.9635      30 -34.1928
      31 -34.5325      32 -37.5357      33 -34.4769      34 -36.3448      35 -34.1772
      36 -37.4001      37 -34.1740      38 -37.6274      39 -35.2055      40 -36.0660
      41 -34.2722      42 -34.3751      43 -34.9881      44 -37.4228      45 -37.5173
      46 -34.3482      47 -35.3078      48 -36.5117      49 -35.4052      50 -34.3948
      51 -37.6362      52 -34.0659      53 -35.9164      54 -36.2639      55 -34.3906
      56 -34.1504      57 -53.8197      58 -53.9724      59 -52.4108      60 -54.3472
      61 -91.5102      62 -74.0346      63 -74.0313      64 -56.3344      65 -56.2232
      66 -56.1932      67 -56.0978      68 -55.7870      69 -56.2833      70 -55.9942
      71 -56.2368      72 -56.1239      73 -56.1283      74 -56.3407      75 -56.1861
      76 -56.4840      77 -56.4398      78 -55.8039      79 -55.9170      80 -55.9003
      81 -55.9935      82 -56.0926      83 -56.2423      84 -56.3872      85 -55.9962
      86 -56.3025      87 -56.0588      88 -56.2043      89 -55.9118      90 -56.2311
      91 -56.1177      92 -56.4688      93 -56.0963      94 -56.4730      95 -56.1044
      96 -56.4932
```

H52, 2.9 Å away, lies 1.9 V from the far atoms' median. So the alignment leaves out Cs75. Fe60, 6.1 Å away, lies 1.8 V from the far atoms' median, and its moment has gone from 1.20 to 2.17 μB, so it holds a carrier. So the alignment leaves out H1, H12, H25 and Fe60.

The point-charge model gives +0.154 eV for the images. Beyond 6.05 Å the 55 remaining far atoms' potentials differ from the model's by −0.055 V, with a scatter of 0.103 V. So E_corr = 0.154 − (−1)(−0.055) = +0.099 eV.

E_defect − E_perfect = −1106.3253 − (−1099.7685) = −6.557 eV.

With the second sampling of k the same atoms gave this.

```
   1 F= -.11063237E+04 E0= -.11063237E+04  d E =-.369052E-27  mag=     2.9998
```

There the difference is −1106.3237 − (−1099.7644) = −6.559 eV. The error bar is √(0.003² + 0.103² + 0.002²), which is rounded to 0.10 eV.

Against the pure elements, with E_F = 0, E_f = −6.557 + (0.099) − (−24.561) + (−13.017) + (−1)(0.310) = 4.78 ± 0.10 eV. It becomes 4.78 − (−0.51) + (−1.08) = 4.21 eV when fixed by the rival phases.

##### Charge −2

VASP printed this energy after each step of the relaxation, in eV, and then these last iterations.

```
   1 F= -.10802055E+04 E0= -.10802055E+04  d E =-.708808E-17  mag=    -0.0026
   1 F= -.10886626E+04 E0= -.10886626E+04  d E =-.108866E+04  mag=    -0.0001
   2 F= -.10932461E+04 E0= -.10932461E+04  d E =-.109325E+04  mag=    -0.0002
   3 F= -.10966928E+04 E0= -.10966928E+04  d E =-.109669E+04  mag=    -0.0000
   4 F= -.10992623E+04 E0= -.10992623E+04  d E =-.109926E+04  mag=    -0.0001
   5 F= -.11007260E+04 E0= -.11007257E+04  d E =-.110073E+04  mag=    -0.0017
   6 F= -.11018638E+04 E0= -.11018604E+04  d E =-.110186E+04  mag=    -0.0020
   7 F= -.11031664E+04 E0= -.11031664E+04  d E =-.110317E+04  mag=     0.0228
   8 F= -.11036673E+04 E0= -.11036673E+04  d E =-.110367E+04  mag=     0.0329
   9 F= -.11039702E+04 E0= -.11039702E+04  d E =-.110397E+04  mag=    -0.0006
  10 F= -.11030536E+04 E0= -.11030536E+04  d E =-.110305E+04  mag=    -0.0097
  11 F= -.11041973E+04 E0= -.11041973E+04  d E =-.110420E+04  mag=     0.0014
  12 F= -.11044211E+04 E0= -.11044211E+04  d E =-.110442E+04  mag=    -0.0015
  13 F= -.11045149E+04 E0= -.11045149E+04  d E =-.110451E+04  mag=     0.0001
  14 F= -.11045952E+04 E0= -.11045952E+04  d E =-.110460E+04  mag=    -0.0023
  15 F= -.11046763E+04 E0= -.11046763E+04  d E =-.110468E+04  mag=    -0.0005
  16 F= -.11047518E+04 E0= -.11047518E+04  d E =-.110475E+04  mag=     0.0003
  17 F= -.11048270E+04 E0= -.11048270E+04  d E =-.110483E+04  mag=    -0.0004
  18 F= -.11048853E+04 E0= -.11048853E+04  d E =-.110489E+04  mag=    -0.0005
  19 F= -.11049741E+04 E0= -.11049741E+04  d E =-.110497E+04  mag=     0.0003
  20 F= -.11050178E+04 E0= -.11050178E+04  d E =-.110502E+04  mag=     0.0002
  21 F= -.11050749E+04 E0= -.11050749E+04  d E =-.110507E+04  mag=     0.0001
  22 F= -.11050992E+04 E0= -.11050992E+04  d E =-.110510E+04  mag=     0.0006
  23 F= -.11051512E+04 E0= -.11051512E+04  d E =-.110515E+04  mag=    -0.0001
  24 F= -.11051631E+04 E0= -.11051631E+04  d E =-.110516E+04  mag=    -0.0000
  25 F= -.11051882E+04 E0= -.11051882E+04  d E =-.110519E+04  mag=     0.0000
  26 F= -.11052004E+04 E0= -.11052004E+04  d E =-.110520E+04  mag=    -0.0001
  27 F= -.11052151E+04 E0= -.11052151E+04  d E =-.110522E+04  mag=     0.0000
  28 F= -.11052296E+04 E0= -.11052296E+04  d E =-.110523E+04  mag=     0.0001
  29 F= -.11052399E+04 E0= -.11052399E+04  d E =-.110524E+04  mag=     0.0001
  30 F= -.11052495E+04 E0= -.11052495E+04  d E =-.110525E+04  mag=    -0.0000
  31 F= -.11052575E+04 E0= -.11052575E+04  d E =-.110526E+04  mag=    -0.0000
  32 F= -.11052642E+04 E0= -.11052642E+04  d E =-.110526E+04  mag=     0.0002
  33 F= -.11052671E+04 E0= -.11052671E+04  d E =-.110527E+04  mag=    -0.0002
  34 F= -.11052702E+04 E0= -.11052702E+04  d E =-.110527E+04  mag=    -0.0004
  35 F= -.11052729E+04 E0= -.11052729E+04  d E =-.110527E+04  mag=    -0.0001
  36 F= -.11052756E+04 E0= -.11052756E+04  d E =-.110528E+04  mag=     0.0003
  37 F= -.11052797E+04 E0= -.11052797E+04  d E =-.110528E+04  mag=     0.0000
  38 F= -.11052822E+04 E0= -.11052822E+04  d E =-.110528E+04  mag=     0.0001
   1 F= -.11052849E+04 E0= -.11052849E+04  d E =-.289339E-37  mag=     0.0000
   1 F= -.11051468E+04 E0= -.11051468E+04  d E =-.141966E-50  mag=    -0.0000
   1 F= -.11052871E+04 E0= -.11052871E+04  d E =-.914115E-36  mag=     0.0000

       N       E                     dE             d eps       ncg     rms          rms(c)
...
DAV:  12    -0.110528859234E+04    0.23854E-02   -0.43754E-02  1112   0.558E-01    0.283E-01
DAV:  13    -0.110528803689E+04    0.55545E-03   -0.16033E-02  1120   0.316E-01    0.227E-01
DAV:  14    -0.110528771136E+04    0.32553E-03   -0.27897E-03  1072   0.134E-01    0.155E-01
DAV:  15    -0.110528735387E+04    0.35749E-03   -0.34103E-04   600   0.784E-02    0.996E-02
DAV:  16    -0.110528704644E+04    0.30743E-03   -0.17602E-03  1032   0.116E-01    0.392E-02
DAV:  17    -0.110528709887E+04   -0.52433E-04   -0.89994E-04   872   0.653E-02
   1 F= -.11052871E+04 E0= -.11052871E+04  d E =-.914115E-36  mag=     0.0000

  free  energy   TOTEN  =     -1105.28709887 eV
  energy  without entropy=    -1105.28709887  energy(sigma->0) =    -1105.28709887
```

At this charge every ion could keep its nominal one. It started from the perfect crystal's positions, slightly shaken. In 42 steps F fell by 25.08 eV, E0 ended at −1105.2871 eV, and the largest force ended at 0.063 eV/Å. The cell's moment is 0.00 μB, against 2.00 without the defect. The relaxation and the second sampling of k took 115 min of wall time on 16 CPU cores.

Its atoms are H 1 to 56, Sc 57 to 58, Fe 59 to 60, Co 61, Ga 62 to 63 and Cs 64 to 96. These are the relaxed atoms nearest to the defect, and any others that moved far, with the moments that VASP found in their spheres.

| Atom | From the defect (Å) | Offset x, y, z (Å) | Moved (Å) | Moment (μB) |
|---|---|---|---|---|
| Cs80 (the defect's) | 0.00 | 0.00 0.00 0.00 | 1.51 | 0.00 |
| H20 | 2.73 | 1.42 −2.33 0.12 | 0.77 | 0.00 |
| H39 | 2.73 | −1.37 −2.34 0.27 | 0.70 | 0.00 |
| H26 | 2.94 | −1.83 0.50 2.24 | 1.08 | 0.00 |
| H52 | 2.94 | −0.11 2.88 −0.62 | 2.78 | 0.00 |
| H30 | 2.97 | 1.76 0.78 2.26 | 1.19 | 0.00 |
| H42 | 3.39 | −2.05 −0.06 −2.70 | 0.36 | 0.00 |
| H43 | 3.43 | 0.22 −2.57 2.26 | 0.48 | 0.00 |
| Cs85 | 3.57 | −3.54 0.41 −0.02 | 0.53 | 0.00 |
| Cs66 | 3.68 | 2.92 2.25 −0.01 | 0.74 | 0.00 |
| Sc57 | 3.79 | 0.11 −3.74 0.60 | 0.23 | −0.03 |
| Cs79 | 3.86 | −0.19 3.03 2.38 | 0.37 | 0.00 |
| Cs74 | 3.90 | 2.68 −1.75 −2.24 | 0.88 | 0.00 |
| H19 | 4.03 | 0.26 −3.74 −1.46 | 0.14 | 0.00 |
| Cs93 | 4.48 | −1.81 2.87 −2.92 | 1.74 | 0.00 |
| Cs78 | 4.50 | −0.12 −0.35 4.49 | 0.31 | 0.00 |
| H38 | 4.95 | −1.87 −4.57 0.19 | 0.45 | −0.01 |
| H37 | 4.95 | −3.69 3.25 −0.58 | 1.20 | 0.00 |
| H21 | 4.99 | 1.87 −4.45 1.29 | 0.37 | 0.00 |
| H53 | 5.00 | 1.56 4.74 0.32 | 0.43 | 0.02 |
| H5 | 5.14 | 4.31 1.29 −2.49 | 1.21 | 0.00 |
| H22 | 5.68 | 5.20 −2.21 −0.56 | 0.78 | 0.00 |
| H35 | 5.80 | 5.31 0.85 2.19 | 0.32 | 0.00 |
| H7 | 5.87 | −5.33 0.87 2.28 | 0.43 | 0.00 |

On the way, 1 of the magnetic ions' moments turned over, so this energy also has that change of spin order in it.

VASP's levels round the last filled one were these, in eV.

```
 spin component 1
 k-point     1 :       0.2300   -0.2720    0.4170
  band No.  band energies     occupation
    209      -0.0970      1.00000
    210      -0.0193      1.00000
    211       0.0359      1.00000
    212       0.0879      1.00000
    213       0.2299      1.00000
    214       0.3899      1.00000
    215       2.6011      0.00000
    216       2.7729      0.00000
    217       2.9234      0.00000
    218       3.0253      0.00000
    219       3.0759      0.00000
    220       3.1020      0.00000
 spin component 2
 k-point     1 :       0.2300   -0.2720    0.4170
  band No.  band energies     occupation
    209      -0.0982      1.00000
    210      -0.0147      1.00000
    211       0.0358      1.00000
    212       0.1179      1.00000
    213       0.4527      1.00000
    214       0.5652      1.00000
    215       2.7150      0.00000
    216       2.7884      0.00000
    217       2.8934      0.00000
    218       2.9958      0.00000
    219       3.0825      0.00000
    220       3.1113      0.00000
```

The mean potential at the atoms differs from the perfect cell's so that −0.143 eV is added to each, and the perfect cell's highest filled level, 0.297 eV, is taken away. The shares are from VASP's projections on the atoms.

| Spin | Band | Level (eV) | Filling | Atoms spanned | Largest shares |
|---|---|---|---|---|---|
| up | 214 | −0.05 | 1.00 | 1.1 | Fe59 94% |
| up | 215 | 2.16 | 0.00 | 2.8 | Fe59 49%, Sc58 34%, Co61 7% |
| down | 214 | 0.13 | 1.00 | 1.1 | Fe60 95% |
| down | 215 | 2.28 | 0.00 | 3.1 | Sc58 51%, Co61 21%, Fe59 11% |

VASP's potentials at the atoms were these, in eV.

```
       1 -35.8003       2 -36.3085       3 -34.4184       4 -37.6390       5 -34.3845
       6 -36.1707       7 -34.3024       8 -37.5397       9 -34.5921      10 -36.6721
      11 -36.6821      12 -35.8584      13 -34.1359      14 -34.3337      15 -36.7457
      16 -36.5798      17 -37.6023      18 -34.3519      19 -34.8576      20 -34.7724
      21 -34.6796      22 -34.4645      23 -37.6419      24 -36.2710      25 -35.8533
      26 -34.0760      27 -34.3479      28 -34.4602      29 -36.0320      30 -34.2258
      31 -34.5523      32 -37.5995      33 -34.5238      34 -36.4360      35 -34.2755
      36 -37.4569      37 -34.2089      38 -36.3279      39 -34.8666      40 -36.1408
      41 -34.3410      42 -34.3847      43 -34.7569      44 -36.2846      45 -37.5952
      46 -34.4274      47 -35.4040      48 -36.6056      49 -35.4544      50 -34.4372
      51 -37.7096      52 -34.0637      53 -35.9905      54 -36.2956      55 -34.4280
      56 -34.2348      57 -53.4304      58 -54.0571      59 -52.4659      60 -52.2973
      61 -91.5645      62 -74.1169      63 -74.1004      64 -56.3944      65 -56.3121
      66 -56.2525      67 -56.0130      68 -55.8759      69 -56.4007      70 -56.0743
      71 -56.2045      72 -56.2129      73 -56.0366      74 -56.3456      75 -56.2561
      76 -56.5322      77 -56.5285      78 -55.8470      79 -56.0349      80 -55.8177
      81 -56.0860      82 -56.0460      83 -56.2086      84 -56.4746      85 -56.0144
      86 -56.2399      87 -56.0199      88 -56.3289      89 -56.0051      90 -56.3159
      91 -56.1723      92 -56.3843      93 -56.1156      94 -56.5230      95 -56.1664
      96 -56.3790
```

The point-charge model gives +0.616 eV for the images. Beyond 6.05 Å the 59 far atoms' potentials differ from the model's by −0.076 V, with a scatter of 0.132 V. So E_corr = 0.616 − (−2)(−0.076) = +0.465 eV.

E_defect − E_perfect = −1105.2871 − (−1099.7685) = −5.519 eV.

With the second sampling of k the same atoms gave this.

```
   1 F= -.11052821E+04 E0= -.11052821E+04  d E =-.429689E-36  mag=     0.0000
```

There the difference is −1105.2821 − (−1099.7644) = −5.518 eV. The error bar is √(0.001² + 0.265² + 0.002²), which is rounded to 0.27 eV.

Against the pure elements, with E_F = 0, E_f = −5.519 + (0.465) − (−24.561) + (−13.017) + (−2)(0.310) = 5.87 ± 0.27 eV. It becomes 5.87 − (−0.51) + (−1.08) = 5.30 eV when fixed by the rival phases.

##### Its transition levels

Its lowest states cross where E_F = (5.87 − (2.52))/3 = 1.12 eV, from +1 to −2.

#### The Sc vacancy, on site Sc1

##### Charge +1

VASP printed this energy after each step of the relaxation, in eV, and then these last iterations.

```
   1 F= -.10802167E+04 E0= -.10802153E+04  d E =-.282202E-02  mag=     4.0000
   1 F= -.10813557E+04 E0= -.10813557E+04  d E =-.108136E+04  mag=     4.0000
   2 F= -.10816839E+04 E0= -.10816839E+04  d E =-.108168E+04  mag=     4.0000
   3 F= -.10818754E+04 E0= -.10818754E+04  d E =-.108188E+04  mag=     4.0000
   4 F= -.10821879E+04 E0= -.10821879E+04  d E =-.108219E+04  mag=     4.0000
   5 F= -.10824813E+04 E0= -.10824813E+04  d E =-.108248E+04  mag=     4.0000
   6 F= -.10827993E+04 E0= -.10827993E+04  d E =-.108280E+04  mag=     4.0000
   7 F= -.10837365E+04 E0= -.10837317E+04  d E =-.108374E+04  mag=     3.4303
   8 F= -.10848885E+04 E0= -.10848830E+04  d E =-.108489E+04  mag=     3.1403
   9 F= -.10852321E+04 E0= -.10852271E+04  d E =-.108523E+04  mag=     2.6369
  10 F= -.10838719E+04 E0= -.10838703E+04  d E =-.108387E+04  mag=     2.1119
  11 F= -.10854156E+04 E0= -.10854126E+04  d E =-.108542E+04  mag=     2.2611
  12 F= -.10851806E+04 E0= -.10851806E+04  d E =-.108518E+04  mag=     2.0000
  13 F= -.10856949E+04 E0= -.10856949E+04  d E =-.108569E+04  mag=     2.0000
  14 F= -.10857253E+04 E0= -.10857253E+04  d E =-.108573E+04  mag=     2.0000
  15 F= -.10857909E+04 E0= -.10857909E+04  d E =-.108579E+04  mag=     2.0000
  16 F= -.10857399E+04 E0= -.10857399E+04  d E =-.108574E+04  mag=     2.0000
  17 F= -.10858303E+04 E0= -.10858303E+04  d E =-.108583E+04  mag=     2.0000
  18 F= -.10858507E+04 E0= -.10858507E+04  d E =-.108585E+04  mag=     2.0000
  19 F= -.10858773E+04 E0= -.10858773E+04  d E =-.108588E+04  mag=     2.0000
  20 F= -.10858830E+04 E0= -.10858830E+04  d E =-.108588E+04  mag=     2.0000
  21 F= -.10858597E+04 E0= -.10858597E+04  d E =-.108586E+04  mag=     2.0000
  22 F= -.10859188E+04 E0= -.10859188E+04  d E =-.108592E+04  mag=     2.0000
  23 F= -.10859604E+04 E0= -.10859604E+04  d E =-.108596E+04  mag=     2.0000
  24 F= -.10859301E+04 E0= -.10859301E+04  d E =-.108593E+04  mag=     2.0000
  25 F= -.10859856E+04 E0= -.10859856E+04  d E =-.108599E+04  mag=     2.0000
  26 F= -.10860107E+04 E0= -.10860107E+04  d E =-.108601E+04  mag=     2.0000
  27 F= -.10860187E+04 E0= -.10860187E+04  d E =-.108602E+04  mag=     2.0000
  28 F= -.10860388E+04 E0= -.10860388E+04  d E =-.108604E+04  mag=     2.0000
  29 F= -.10860519E+04 E0= -.10860519E+04  d E =-.108605E+04  mag=     2.0000
  30 F= -.10860595E+04 E0= -.10860595E+04  d E =-.108606E+04  mag=     2.0000
  31 F= -.10860649E+04 E0= -.10860649E+04  d E =-.108606E+04  mag=     2.0000
  32 F= -.10860721E+04 E0= -.10860721E+04  d E =-.108607E+04  mag=     2.0000
  33 F= -.10860788E+04 E0= -.10860788E+04  d E =-.108608E+04  mag=     2.0000
  34 F= -.10860723E+04 E0= -.10860723E+04  d E =-.108607E+04  mag=     2.0000
  35 F= -.10860740E+04 E0= -.10860740E+04  d E =-.108607E+04  mag=     2.0000
  36 F= -.10860814E+04 E0= -.10860814E+04  d E =-.108608E+04  mag=     2.0000
  37 F= -.10860869E+04 E0= -.10860869E+04  d E =-.108609E+04  mag=     2.0000
  38 F= -.10860777E+04 E0= -.10860777E+04  d E =-.108608E+04  mag=     2.0000
  39 F= -.10860895E+04 E0= -.10860895E+04  d E =-.108609E+04  mag=     2.0000
  40 F= -.10860852E+04 E0= -.10860852E+04  d E =-.108609E+04  mag=     2.0000
  41 F= -.10860926E+04 E0= -.10860926E+04  d E =-.108609E+04  mag=     2.0000
  42 F= -.10860918E+04 E0= -.10860918E+04  d E =-.108609E+04  mag=     2.0000
  43 F= -.10860953E+04 E0= -.10860953E+04  d E =-.108610E+04  mag=     2.0000
  44 F= -.10860917E+04 E0= -.10860917E+04  d E =-.108609E+04  mag=     2.0000
  45 F= -.10860929E+04 E0= -.10860929E+04  d E =-.108609E+04  mag=     2.0000
  46 F= -.10860911E+04 E0= -.10860911E+04  d E =-.108609E+04  mag=     2.0000
   1 F= -.10860920E+04 E0= -.10860920E+04  d E =-.139436E-76  mag=     2.0000

       N       E                     dE             d eps       ncg     rms          rms(c)
DAV:   1    -0.108609203472E+04   -0.10861E+04   -0.79673E-05   496   0.294E-02    0.186E-02
DAV:   2    -0.108609203717E+04   -0.24514E-05   -0.26933E-05   480   0.171E-02    0.164E-02
DAV:   3    -0.108609203834E+04   -0.11699E-05   -0.11102E-05   448   0.999E-03
   1 F= -.10860920E+04 E0= -.10860920E+04  d E =-.139436E-76  mag=     2.0000

  free  energy   TOTEN  =     -1086.09203834 eV
  energy  without entropy=    -1086.09203834  energy(sigma->0) =    -1086.09203834
```

It has 4 holes more than the nominal charges would give. It started from the perfect crystal's positions, with the bonds round one or two ions bent to hold the extra charge, slightly shaken. In 48 steps F fell by 5.88 eV, E0 ended at −1086.0920 eV, and the largest force ended at 0.271 eV/Å. The cell's moment is 2.00 μB, against 2.00 without the defect. The relaxation and the second sampling of k took 197 min of wall time on 16 CPU cores.

Its atoms are H 1 to 56, Sc 57, Fe 58 to 59, Co 60 to 61, Ga 62 to 63 and Cs 64 to 95. These are the relaxed atoms nearest to the defect, and any others that moved far, with the moments that VASP found in their spheres.

| Atom | From the defect (Å) | Offset x, y, z (Å) | Moved (Å) | Moment (μB) |
|---|---|---|---|---|
| H49 | 1.30 | 1.15 −0.31 −0.52 | 1.36 | 0.00 |
| H47 | 1.96 | 1.51 −0.45 −1.17 | 1.50 | 0.00 |
| H15 | 1.97 | 0.30 1.73 0.90 | 0.96 | 0.00 |
| H16 | 2.13 | −0.90 −1.54 1.16 | 0.64 | −0.03 |
| H11 | 2.61 | −0.80 2.45 −0.41 | 0.80 | 0.01 |
| H10 | 2.74 | −2.33 −1.32 −0.58 | 0.85 | −0.03 |
| H34 | 3.02 | −0.64 −2.87 −0.70 | 0.91 | −0.02 |
| Fe58 | 3.12 | −1.84 −2.51 0.32 | 0.56 | 2.18 |
| H48 | 3.21 | 1.43 2.87 −0.10 | 1.09 | 0.01 |
| Cs87 | 3.21 | −2.62 0.96 1.59 | 0.89 | 0.00 |
| Co60 | 3.24 | 0.11 3.20 0.54 | 0.69 | −0.91 |
| Cs69 | 3.38 | −2.02 0.65 −2.63 | 0.47 | 0.00 |
| H40 | 3.88 | −3.08 −2.05 1.16 | 0.28 | −0.03 |
| Cs89 | 3.96 | 1.55 −3.29 1.55 | 0.26 | 0.00 |
| H54 | 4.01 | −1.22 3.61 1.24 | 0.40 | 0.01 |
| H24 | 4.13 | 0.08 4.07 −0.71 | 0.54 | 0.00 |
| H2 | 4.38 | 0.99 3.96 1.59 | 0.57 | 0.01 |
| H53 | 4.52 | −2.81 −3.51 −0.45 | 0.60 | −0.03 |
| H31 | 4.71 | 3.76 −1.23 2.57 | 0.58 | 0.00 |
| Cs83 | 4.72 | 1.22 −3.39 −3.05 | 0.50 | 0.00 |
| H41 | 4.79 | −1.71 0.62 4.43 | 0.48 | 0.00 |
| H22 | 5.15 | −4.77 1.54 −1.20 | 0.54 | 0.00 |
| Cs70 | 5.23 | −2.41 −2.21 4.09 | 0.30 | 0.00 |
| Cs68 | 5.37 | −3.21 4.20 −0.95 | 0.40 | 0.00 |

These pairs are much closer than any of their kind in the perfect crystal: H–H at 0.76 Å.

VASP's levels round the last filled one were these, in eV.

```
 spin component 1
 k-point     1 :       0.2300   -0.2720    0.4170
  band No.  band energies     occupation
    203      -0.1801      1.00000
    204      -0.1534      1.00000
    205      -0.0635      1.00000
    206      -0.0281      1.00000
    207      -0.0106      1.00000
    208       0.0181      1.00000
    209       1.1541      0.00000
    210       2.4809      0.00000
    211       2.5942      0.00000
    212       2.6873      0.00000
    213       2.7470      0.00000
    214       2.9671      0.00000
 spin component 2
 k-point     1 :       0.2300   -0.2720    0.4170
  band No.  band energies     occupation
    201      -0.0649      1.00000
    202      -0.0340      1.00000
    203      -0.0118      1.00000
    204       0.0177      1.00000
    205       0.1472      1.00000
    206       0.3132      1.00000
    207       1.9002      0.00000
    208       2.1207      0.00000
    209       2.6036      0.00000
    210       2.7248      0.00000
    211       2.8070      0.00000
    212       2.8477      0.00000
```

The mean potential at the atoms differs from the perfect cell's so that +0.185 eV is added to each, and the perfect cell's highest filled level, 0.297 eV, is taken away. The shares are from VASP's projections on the atoms.

| Spin | Band | Level (eV) | Filling | Atoms spanned | Largest shares |
|---|---|---|---|---|---|
| up | 208 | −0.09 | 1.00 | 14.6 | H41 14%, H13 14%, H55 10% |
| up | 209 | 1.04 | 0.00 | 1.1 | Co60 93% |
| down | 206 | 0.20 | 1.00 | 1.1 | Fe59 94% |
| down | 207 | 1.79 | 0.00 | 1.2 | Fe58 93% |
| down | 208 | 2.01 | 0.00 | 1.1 | Fe58 97% |

VASP's potentials at the atoms were these, in eV.

```
       1 -36.0584       2 -36.5322       3 -34.3636       4 -37.4240       5 -34.3909
       6 -36.3470       7 -34.3673       8 -37.3512       9 -34.4303      10 -37.0387
      11 -37.1468      12 -36.1209      13 -34.2072      14 -34.1961      15 -37.1292
      16 -36.6272      17 -37.4987      18 -34.3639      19 -35.2881      20 -36.5244
      21 -35.2935      22 -34.4533      23 -37.4557      24 -37.0807      25 -35.9161
      26 -36.2186      27 -34.3704      28 -34.2985      29 -36.8329      30 -36.2074
      31 -34.5185      32 -37.3747      33 -34.3949      34 -36.6801      35 -34.3775
      36 -37.2366      37 -34.4178      38 -36.5753      39 -36.6196      40 -37.0515
      41 -34.1881      42 -34.2092      43 -36.5626      44 -36.5438      45 -37.5291
      46 -34.2562      47 -39.7353      48 -37.1529      49 -39.6881      50 -34.3430
      51 -37.5726      52 -36.1111      53 -36.7028      54 -36.4936      55 -34.3046
      56 -34.3025      57 -54.0747      58 -53.9814      59 -52.5675      60 -92.5648
      61 -91.4697      62 -73.9629      63 -73.9468      64 -56.3811      65 -56.4748
      66 -56.2727      67 -56.2596      68 -55.9831      69 -56.7311      70 -55.8844
      71 -56.4273      72 -56.1470      73 -56.1295      74 -56.3234      75 -56.1988
      76 -56.4609      77 -56.4101      78 -55.9369      79 -56.4833      80 -56.3067
      81 -56.3895      82 -56.2783      83 -56.3797      84 -55.8312      85 -56.4324
      86 -55.9578      87 -56.4769      88 -56.1740      89 -56.3631      90 -56.3600
      91 -56.2352      92 -56.3541      93 -56.4477      94 -56.0819      95 -56.2506
```

The point-charge model gives +0.154 eV for the images. Beyond 6.05 Å the 56 far atoms' potentials differ from the model's by +0.040 V, with a scatter of 0.072 V. So E_corr = 0.154 − (+1)(0.040) = +0.114 eV.

E_defect − E_perfect = −1086.0920 − (−1099.7685) = 13.676 eV.

With the second sampling of k the same atoms gave this.

```
   1 F= -.10860862E+04 E0= -.10860862E+04  d E =-.114938E-12  mag=     2.0000
```

There the difference is −1086.0862 − (−1099.7644) = 13.678 eV. The error bar is √(0.002² + 0.072² + 0.009²), which is rounded to 0.07 eV.

Against the pure elements, with E_F = 0, E_f = 13.676 + (0.114) + (−11.085) + (+1)(0.310) = 3.02 ± 0.07 eV. It becomes 3.02 + (−2.35) = 0.66 eV when fixed by the rival phases.

##### Charge 0

VASP printed this energy after each step of the relaxation, in eV, and then these last iterations.

```
   1 F= -.10816467E+04 E0= -.10816460E+04  d E =-.144735E-02  mag=     1.0041
   1 F= -.10828812E+04 E0= -.10828812E+04  d E =-.108288E+04  mag=     1.0029
   2 F= -.10831096E+04 E0= -.10831096E+04  d E =-.108311E+04  mag=     0.9992
   3 F= -.10833266E+04 E0= -.10833266E+04  d E =-.108333E+04  mag=     1.0003
   4 F= -.10833907E+04 E0= -.10833907E+04  d E =-.108339E+04  mag=     0.9978
   5 F= -.10834237E+04 E0= -.10834237E+04  d E =-.108342E+04  mag=     1.0012
   6 F= -.10834894E+04 E0= -.10834894E+04  d E =-.108349E+04  mag=     1.0001
   7 F= -.10835167E+04 E0= -.10835167E+04  d E =-.108352E+04  mag=     1.0007
   8 F= -.10835518E+04 E0= -.10835518E+04  d E =-.108355E+04  mag=     0.9988
   9 F= -.10835866E+04 E0= -.10835866E+04  d E =-.108359E+04  mag=     0.9997
  10 F= -.10836216E+04 E0= -.10836216E+04  d E =-.108362E+04  mag=     0.9990
  11 F= -.10836478E+04 E0= -.10836478E+04  d E =-.108365E+04  mag=     0.9992
  12 F= -.10836695E+04 E0= -.10836695E+04  d E =-.108367E+04  mag=     1.0001
  13 F= -.10836955E+04 E0= -.10836955E+04  d E =-.108370E+04  mag=     0.9994
  14 F= -.10837096E+04 E0= -.10837096E+04  d E =-.108371E+04  mag=     1.0009
  15 F= -.10837263E+04 E0= -.10837263E+04  d E =-.108373E+04  mag=     1.0000
  16 F= -.10837478E+04 E0= -.10837478E+04  d E =-.108375E+04  mag=     0.9998
  17 F= -.10837642E+04 E0= -.10837642E+04  d E =-.108376E+04  mag=     0.9999
  18 F= -.10837921E+04 E0= -.10837921E+04  d E =-.108379E+04  mag=     0.9997
  19 F= -.10838182E+04 E0= -.10838182E+04  d E =-.108382E+04  mag=     0.9998
  20 F= -.10838576E+04 E0= -.10838576E+04  d E =-.108386E+04  mag=     0.9997
  21 F= -.10838783E+04 E0= -.10838783E+04  d E =-.108388E+04  mag=     0.9999
  22 F= -.10838864E+04 E0= -.10838864E+04  d E =-.108389E+04  mag=     1.0001
  23 F= -.10839541E+04 E0= -.10839541E+04  d E =-.108395E+04  mag=     0.9999
  24 F= -.10839830E+04 E0= -.10839830E+04  d E =-.108398E+04  mag=     0.9999
  25 F= -.10840219E+04 E0= -.10840219E+04  d E =-.108402E+04  mag=     1.0002
  26 F= -.10840480E+04 E0= -.10840480E+04  d E =-.108405E+04  mag=     1.0003
  27 F= -.10840571E+04 E0= -.10840571E+04  d E =-.108406E+04  mag=     1.0000
  28 F= -.10841161E+04 E0= -.10841161E+04  d E =-.108412E+04  mag=     0.9998
  29 F= -.10840957E+04 E0= -.10840957E+04  d E =-.108410E+04  mag=     1.0004
  30 F= -.10841747E+04 E0= -.10841747E+04  d E =-.108417E+04  mag=     0.9999
  31 F= -.10841416E+04 E0= -.10841416E+04  d E =-.108414E+04  mag=     1.0000
  32 F= -.10841936E+04 E0= -.10841936E+04  d E =-.108419E+04  mag=     0.9998
  33 F= -.10842000E+04 E0= -.10842000E+04  d E =-.108420E+04  mag=     0.9997
  34 F= -.10842064E+04 E0= -.10842064E+04  d E =-.108421E+04  mag=     0.9998
  35 F= -.10842087E+04 E0= -.10842087E+04  d E =-.108421E+04  mag=     0.9996
  36 F= -.10842125E+04 E0= -.10842125E+04  d E =-.108421E+04  mag=     1.0003
  37 F= -.10842125E+04 E0= -.10842125E+04  d E =-.108421E+04  mag=     1.0001
  38 F= -.10842168E+04 E0= -.10842168E+04  d E =-.108422E+04  mag=     0.9998
  39 F= -.10842176E+04 E0= -.10842176E+04  d E =-.108422E+04  mag=     1.0005
  40 F= -.10842214E+04 E0= -.10842214E+04  d E =-.108422E+04  mag=     0.9999
  41 F= -.10842223E+04 E0= -.10842223E+04  d E =-.108422E+04  mag=     1.0000
  42 F= -.10842253E+04 E0= -.10842253E+04  d E =-.108423E+04  mag=     0.9998
  43 F= -.10842266E+04 E0= -.10842266E+04  d E =-.108423E+04  mag=     0.9999
  44 F= -.10842288E+04 E0= -.10842288E+04  d E =-.108423E+04  mag=     1.0003
  45 F= -.10842291E+04 E0= -.10842291E+04  d E =-.108423E+04  mag=     0.9999
   1 F= -.10842310E+04 E0= -.10842310E+04  d E =-.292230E-19  mag=     1.0000
   1 F= -.10840569E+04 E0= -.10840569E+04  d E =-.759100E-56  mag=     1.0000
   1 F= -.10842305E+04 E0= -.10842305E+04  d E =-.125344E-20  mag=     0.9997

       N       E                     dE             d eps       ncg     rms          rms(c)
...
DAV:  14    -0.108423551034E+04    0.64261E-02   -0.18257E-02  1128   0.467E-01    0.229E-01
DAV:  15    -0.108423202287E+04    0.34875E-02   -0.98185E-03  1224   0.334E-01    0.203E-01
DAV:  16    -0.108423106289E+04    0.95998E-03   -0.61588E-03  1080   0.231E-01    0.151E-01
DAV:  17    -0.108423079788E+04    0.26501E-03   -0.19452E-03  1016   0.135E-01    0.898E-02
DAV:  18    -0.108423044288E+04    0.35500E-03   -0.74771E-04   768   0.136E-01    0.439E-02
DAV:  19    -0.108423045476E+04   -0.11876E-04   -0.83685E-04   728   0.717E-02
   1 F= -.10842305E+04 E0= -.10842305E+04  d E =-.125344E-20  mag=     0.9997

  free  energy   TOTEN  =     -1084.23045476 eV
  energy  without entropy=    -1084.23045476  energy(sigma->0) =    -1084.23045476
```

It has 3 holes more than the nominal charges would give. It started from PET-MAD's structure, slightly shaken. In 49 steps F fell by 2.58 eV, E0 ended at −1084.2305 eV, and the largest force ended at 0.071 eV/Å. The cell's moment is 1.00 μB, against 2.00 without the defect. The relaxation and the second sampling of k took 146 min of wall time on 16 CPU cores.

Its atoms are H 1 to 56, Sc 57, Fe 58 to 59, Co 60 to 61, Ga 62 to 63 and Cs 64 to 95. These are the relaxed atoms nearest to the defect, and any others that moved far, with the moments that VASP found in their spheres.

| Atom | From the defect (Å) | Offset x, y, z (Å) | Moved (Å) | Moment (μB) |
|---|---|---|---|---|
| H10 | 1.50 | −0.95 −1.16 0.05 | 1.17 | −0.01 |
| H16 | 1.92 | −0.82 −1.47 0.92 | 0.84 | −0.01 |
| H11 | 2.43 | −0.64 2.31 −0.43 | 0.69 | 0.02 |
| H15 | 2.56 | 0.15 2.02 1.55 | 0.61 | 0.01 |
| Fe58 | 3.06 | −1.78 −2.48 0.17 | 0.70 | 1.18 |
| H53 | 3.14 | −2.30 −1.81 −1.14 | 1.37 | −0.01 |
| Co60 | 3.25 | 0.15 3.20 0.53 | 0.62 | −0.84 |
| H49 | 3.27 | −0.56 −3.17 −0.58 | 3.77 | −0.01 |
| Cs87 | 3.28 | −2.67 1.14 1.54 | 0.91 | 0.00 |
| Cs69 | 3.52 | −2.12 0.80 −2.70 | 0.32 | 0.00 |
| H40 | 3.66 | −3.01 −1.85 0.96 | 0.44 | −0.01 |
| H48 | 3.69 | 1.06 3.48 −0.64 | 1.67 | 0.00 |
| H47 | 3.72 | 0.23 −0.32 −3.70 | 1.84 | 0.00 |
| Cs65 | 3.99 | 3.17 1.90 1.51 | 0.39 | −0.01 |
| H54 | 4.09 | −1.14 3.77 1.09 | 0.55 | −0.01 |
| Cs90 | 4.11 | 1.82 2.12 −3.01 | 0.31 | 0.00 |
| H45 | 4.29 | 3.13 −0.66 −2.85 | 0.51 | 0.00 |
| H2 | 4.43 | 1.05 4.04 1.49 | 0.57 | 0.01 |
| H24 | 4.46 | −0.28 4.45 −0.18 | 0.74 | 0.00 |
| H34 | 4.52 | −2.68 −3.63 −0.28 | 2.89 | −0.03 |
| H41 | 4.70 | −1.62 0.67 4.35 | 0.53 | 0.00 |
| H31 | 4.71 | 3.78 −1.17 2.55 | 0.60 | 0.00 |
| Cs70 | 5.22 | −2.54 −2.14 4.02 | 0.49 | 0.00 |
| H22 | 5.36 | −4.94 1.76 −1.11 | 0.34 | 0.00 |

These pairs are much closer than any of their kind in the perfect crystal: H–H at 0.93 Å.

VASP's levels round the last filled one were these, in eV.

```
 spin component 1
 k-point     1 :       0.2300   -0.2720    0.4170
  band No.  band energies     occupation
    203      -0.1542      1.00000
    204      -0.0995      1.00000
    205      -0.0803      1.00000
    206      -0.0452      1.00000
    207       0.0274      1.00000
    208       0.1056      1.00000
    209       1.2021      0.00000
    210       2.5784      0.00000
    211       2.6097      0.00000
    212       2.8590      0.00000
    213       2.9147      0.00000
    214       2.9511      0.00000
 spin component 2
 k-point     1 :       0.2300   -0.2720    0.4170
  band No.  band energies     occupation
    202      -0.0775      1.00000
    203      -0.0446      1.00000
    204      -0.0087      1.00000
    205       0.0283      1.00000
    206       0.1062      1.00000
    207       0.1472      1.00000
    208       2.4862      0.00000
    209       2.5306      0.00000
    210       2.6697      0.00000
    211       2.7071      0.00000
    212       2.8575      0.00000
    213       2.9006      0.00000
```

The mean potential at the atoms differs from the perfect cell's so that +0.163 eV is added to each, and the perfect cell's highest filled level, 0.297 eV, is taken away. The shares are from VASP's projections on the atoms.

| Spin | Band | Level (eV) | Filling | Atoms spanned | Largest shares |
|---|---|---|---|---|---|
| up | 208 | −0.03 | 1.00 | 3.3 | H47 53%, Cs69 5%, H56 5% |
| up | 209 | 1.07 | 0.00 | 1.2 | Co60 90% |
| down | 207 | 0.01 | 1.00 | 1.2 | Fe59 93% |
| down | 208 | 2.35 | 0.00 | 3.1 | Fe59 50%, Sc57 21%, Fe58 18% |

E_defect − E_perfect = −1084.2305 − (−1099.7685) = 15.538 eV.

With the second sampling of k the same atoms gave this.

```
   1 F= -.10842226E+04 E0= -.10842226E+04  d E =-.680263E-14  mag=     1.0005
```

There the difference is −1084.2226 − (−1099.7644) = 15.542 eV. The error bar is √(0.004² + 0.003²), which is rounded to 0.01 eV.

Against the pure elements, with E_F = 0, E_f = 15.538 + (−11.085) = 4.45 ± 0.01 eV. It becomes 4.45 + (−2.35) = 2.10 eV when fixed by the rival phases.

##### Charge −1

VASP printed this energy after each step of the relaxation, in eV, and then these last iterations.

```
   1 F= -.10789357E+04 E0= -.10789357E+04  d E =-.710028E-10  mag=     4.0000
   1 F= -.10802698E+04 E0= -.10802697E+04  d E =-.108027E+04  mag=     4.0000
   2 F= -.10806535E+04 E0= -.10806530E+04  d E =-.108065E+04  mag=     4.0000
   3 F= -.10808886E+04 E0= -.10808878E+04  d E =-.108089E+04  mag=     4.0000
   4 F= -.10810687E+04 E0= -.10810682E+04  d E =-.108107E+04  mag=     4.0000
   5 F= -.10812015E+04 E0= -.10812015E+04  d E =-.108120E+04  mag=     4.0000
   6 F= -.10813172E+04 E0= -.10813172E+04  d E =-.108132E+04  mag=     4.0000
   7 F= -.10814177E+04 E0= -.10814177E+04  d E =-.108142E+04  mag=     4.0000
   8 F= -.10814726E+04 E0= -.10814726E+04  d E =-.108147E+04  mag=     4.0000
   9 F= -.10815984E+04 E0= -.10815984E+04  d E =-.108160E+04  mag=     4.0000
  10 F= -.10816656E+04 E0= -.10816656E+04  d E =-.108167E+04  mag=     4.0000
  11 F= -.10817148E+04 E0= -.10817148E+04  d E =-.108171E+04  mag=     4.0000
  12 F= -.10816999E+04 E0= -.10816999E+04  d E =-.108170E+04  mag=     4.0000
  13 F= -.10817483E+04 E0= -.10817483E+04  d E =-.108175E+04  mag=     4.0000
  14 F= -.10817746E+04 E0= -.10817746E+04  d E =-.108177E+04  mag=     4.0000
  15 F= -.10818100E+04 E0= -.10818100E+04  d E =-.108181E+04  mag=     4.0000
  16 F= -.10818239E+04 E0= -.10818239E+04  d E =-.108182E+04  mag=     4.0000
  17 F= -.10818364E+04 E0= -.10818364E+04  d E =-.108184E+04  mag=     4.0000
  18 F= -.10818440E+04 E0= -.10818440E+04  d E =-.108184E+04  mag=     4.0000
  19 F= -.10818373E+04 E0= -.10818373E+04  d E =-.108184E+04  mag=     4.0000
  20 F= -.10818434E+04 E0= -.10818434E+04  d E =-.108184E+04  mag=     4.0000
  21 F= -.10818458E+04 E0= -.10818458E+04  d E =-.108185E+04  mag=     4.0000
  22 F= -.10818671E+04 E0= -.10818671E+04  d E =-.108187E+04  mag=     4.0000
  23 F= -.10818443E+04 E0= -.10818443E+04  d E =-.108184E+04  mag=     4.0000
  24 F= -.10818719E+04 E0= -.10818719E+04  d E =-.108187E+04  mag=     4.0000
  25 F= -.10818220E+04 E0= -.10818220E+04  d E =-.108182E+04  mag=     4.0000
  26 F= -.10818856E+04 E0= -.10818856E+04  d E =-.108189E+04  mag=     4.0000
  27 F= -.10818861E+04 E0= -.10818861E+04  d E =-.108189E+04  mag=     4.0000
  28 F= -.10818962E+04 E0= -.10818962E+04  d E =-.108190E+04  mag=     4.0000
  29 F= -.10818807E+04 E0= -.10818807E+04  d E =-.108188E+04  mag=     4.0000
  30 F= -.10819012E+04 E0= -.10819012E+04  d E =-.108190E+04  mag=     4.0000
  31 F= -.10817231E+04 E0= -.10817231E+04  d E =-.108172E+04  mag=     4.0000
  32 F= -.10819076E+04 E0= -.10819076E+04  d E =-.108191E+04  mag=     4.0000
  33 F= -.10819069E+04 E0= -.10819069E+04  d E =-.108191E+04  mag=     4.0000
  34 F= -.10819106E+04 E0= -.10819106E+04  d E =-.108191E+04  mag=     4.0000
  35 F= -.10819156E+04 E0= -.10819156E+04  d E =-.108192E+04  mag=     4.0000
  36 F= -.10819158E+04 E0= -.10819158E+04  d E =-.108192E+04  mag=     4.0000
  37 F= -.10819150E+04 E0= -.10819150E+04  d E =-.108191E+04  mag=     4.0000
  38 F= -.10819262E+04 E0= -.10819262E+04  d E =-.108193E+04  mag=     4.0000
  39 F= -.10819371E+04 E0= -.10819371E+04  d E =-.108194E+04  mag=     4.0000
  40 F= -.10819413E+04 E0= -.10819413E+04  d E =-.108194E+04  mag=     4.0000
  41 F= -.10819482E+04 E0= -.10819482E+04  d E =-.108195E+04  mag=     4.0000
  42 F= -.10819482E+04 E0= -.10819482E+04  d E =-.108195E+04  mag=     4.0000
  43 F= -.10819539E+04 E0= -.10819539E+04  d E =-.108195E+04  mag=     4.0000
  44 F= -.10819556E+04 E0= -.10819556E+04  d E =-.108196E+04  mag=     4.0000
  45 F= -.10819618E+04 E0= -.10819618E+04  d E =-.108196E+04  mag=     4.0000
  46 F= -.10819107E+04 E0= -.10819107E+04  d E =-.108191E+04  mag=     4.0000
  47 F= -.10819655E+04 E0= -.10819655E+04  d E =-.108197E+04  mag=     4.0000
  48 F= -.10819618E+04 E0= -.10819618E+04  d E =-.108196E+04  mag=     4.0000
  49 F= -.10819583E+04 E0= -.10819583E+04  d E =-.108196E+04  mag=     4.0000
  50 F= -.10819616E+04 E0= -.10819616E+04  d E =-.108196E+04  mag=     4.0000
  51 F= -.10819575E+04 E0= -.10819575E+04  d E =-.108196E+04  mag=     4.0000
  52 F= -.10819689E+04 E0= -.10819689E+04  d E =-.108197E+04  mag=     4.0000
  53 F= -.10819682E+04 E0= -.10819682E+04  d E =-.108197E+04  mag=     4.0000
  54 F= -.10819634E+04 E0= -.10819634E+04  d E =-.108196E+04  mag=     4.0000
   1 F= -.10819645E+04 E0= -.10819645E+04  d E =-.453395E-40  mag=     4.0000

       N       E                     dE             d eps       ncg     rms          rms(c)
DAV:   1    -0.108196449708E+04   -0.10820E+04   -0.19710E-04   496   0.482E-02    0.421E-02
DAV:   2    -0.108196449933E+04   -0.22454E-05   -0.46606E-05   496   0.196E-02    0.387E-02
DAV:   3    -0.108196449916E+04    0.16435E-06   -0.15136E-05   496   0.114E-02
   1 F= -.10819645E+04 E0= -.10819645E+04  d E =-.453395E-40  mag=     4.0000

  free  energy   TOTEN  =     -1081.96449916 eV
  energy  without entropy=    -1081.96449916  energy(sigma->0) =    -1081.96449916
```

It has 2 holes more than the nominal charges would give. It started from the perfect crystal's positions, with the bonds round one or two ions bent to hold the extra charge, slightly shaken. In 56 steps F fell by 3.03 eV, E0 ended at −1081.9645 eV, and the largest force ended at 0.142 eV/Å. The cell's moment is 4.00 μB, against 2.00 without the defect. The relaxation and the second sampling of k took 247 min of wall time on 16 CPU cores.

Its atoms are H 1 to 56, Sc 57, Fe 58 to 59, Co 60 to 61, Ga 62 to 63 and Cs 64 to 95. These are the relaxed atoms nearest to the defect, and any others that moved far, with the moments that VASP found in their spheres.

| Atom | From the defect (Å) | Offset x, y, z (Å) | Moved (Å) | Moment (μB) |
|---|---|---|---|---|
| H49 | 1.91 | 1.82 −0.33 0.47 | 0.33 | 0.01 |
| H15 | 2.08 | 0.50 1.97 0.44 | 1.53 | 0.01 |
| H16 | 2.44 | −1.09 −1.83 1.19 | 0.90 | −0.02 |
| Cs87 | 2.62 | −2.17 0.82 1.22 | 1.47 | 0.00 |
| H11 | 2.89 | −0.60 2.75 −0.67 | 1.22 | −0.01 |
| H10 | 3.00 | −2.35 −1.68 −0.79 | 1.27 | −0.02 |
| H34 | 3.40 | −0.78 −3.27 −0.51 | 1.25 | −0.02 |
| Fe58 | 3.45 | −2.03 −2.76 0.34 | 0.85 | 2.18 |
| Co60 | 3.48 | 0.24 3.45 0.38 | 0.99 | 0.85 |
| H48 | 3.61 | 1.59 3.23 −0.21 | 1.48 | −0.01 |
| Cs90 | 3.62 | 1.84 1.77 −2.57 | 0.48 | 0.00 |
| Cs69 | 3.63 | −2.22 0.86 −2.74 | 0.30 | 0.00 |
| H47 | 3.73 | 0.04 −0.45 −3.71 | 1.88 | 0.00 |
| Cs89 | 3.77 | 1.56 −3.10 1.48 | 0.42 | 0.00 |
| H54 | 4.01 | −1.13 3.69 1.10 | 0.55 | −0.01 |
| H40 | 4.09 | −3.25 −2.18 1.17 | 0.44 | −0.02 |
| H45 | 4.27 | 3.09 −0.88 −2.81 | 0.58 | 0.00 |
| H29 | 4.50 | −1.77 −3.86 1.48 | 0.59 | −0.02 |
| H41 | 4.51 | −1.56 0.54 4.19 | 0.66 | 0.00 |
| H2 | 4.53 | 1.04 4.13 1.56 | 0.73 | −0.01 |
| H24 | 4.57 | 0.19 4.50 −0.74 | 0.93 | 0.01 |
| H53 | 4.87 | −3.03 −3.80 −0.32 | 0.97 | −0.02 |
| H22 | 5.06 | −4.72 1.59 −0.90 | 0.68 | 0.00 |
| H9 | 5.20 | 3.59 −3.66 −0.87 | 0.30 | 0.00 |

VASP's levels round the last filled one were these, in eV.

```
 spin component 1
 k-point     1 :       0.2300   -0.2720    0.4170
  band No.  band energies     occupation
    205      -0.1652      1.00000
    206      -0.1443      1.00000
    207      -0.1309      1.00000
    208      -0.0408      1.00000
    209       0.0075      1.00000
    210       0.1107      1.00000
    211       2.4032      0.00000
    212       2.5351      0.00000
    213       2.5838      0.00000
    214       2.6648      0.00000
    215       2.7535      0.00000
    216       2.8989      0.00000
 spin component 2
 k-point     1 :       0.2300   -0.2720    0.4170
  band No.  band energies     occupation
    201      -0.1314      1.00000
    202      -0.0412      1.00000
    203      -0.0139      1.00000
    204       0.0066      1.00000
    205       0.0950      1.00000
    206       0.1789      1.00000
    207       1.2369      0.00000
    208       1.8722      0.00000
    209       2.0294      0.00000
    210       2.4668      0.00000
    211       2.6440      0.00000
    212       2.7822      0.00000
```

The mean potential at the atoms differs from the perfect cell's so that +0.146 eV is added to each, and the perfect cell's highest filled level, 0.297 eV, is taken away. The shares are from VASP's projections on the atoms.

| Spin | Band | Level (eV) | Filling | Atoms spanned | Largest shares |
|---|---|---|---|---|---|
| up | 210 | −0.04 | 1.00 | 3.2 | H49 54%, Co60 7%, H35 5% |
| up | 211 | 2.25 | 0.00 | 3.8 | Fe58 49%, Co61 8%, H10 6% |
| down | 206 | 0.03 | 1.00 | 1.6 | Fe59 80%, H49 9% |
| down | 207 | 1.09 | 0.00 | 1.2 | Co60 90% |
| down | 208 | 1.72 | 0.00 | 1.1 | Fe58 93% |
| down | 209 | 1.88 | 0.00 | 1.1 | Fe58 95% |

VASP's potentials at the atoms were these, in eV.

```
       1 -36.2144       2 -36.6187       3 -34.3878       4 -37.4948       5 -34.4225
       6 -36.5482       7 -34.4929       8 -37.5235       9 -34.4298      10 -36.8553
      11 -37.2765      12 -36.3329      13 -34.3920      14 -34.2634      15 -37.4035
      16 -36.7844      17 -37.5543      18 -34.4693      19 -35.5435      20 -36.5709
      21 -35.5038      22 -34.5080      23 -37.5938      24 -36.9165      25 -36.0644
      26 -36.4130      27 -34.2868      28 -34.4919      29 -36.9327      30 -36.3120
      31 -34.5290      32 -37.5592      33 -34.4593      34 -36.8003      35 -34.3756
      36 -37.3694      37 -34.6465      38 -36.7658      39 -36.7923      40 -36.9120
      41 -34.3352      42 -34.5273      43 -36.6982      44 -36.7552      45 -37.5467
      46 -34.3489      47 -34.0713      48 -37.2845      49 -34.0726      50 -34.5411
      51 -37.6703      52 -36.2516      53 -36.8041      54 -36.5878      55 -34.4817
      56 -34.0863      57 -54.1957      58 -54.0191      59 -52.7223      60 -92.5083
      61 -91.6029      62 -74.0889      63 -74.0270      64 -56.4728      65 -56.4346
      66 -56.2690      67 -56.4832      68 -56.0298      69 -56.3391      70 -55.9979
      71 -56.5103      72 -56.2235      73 -56.2895      74 -56.4230      75 -56.5285
      76 -56.5536      77 -56.4641      78 -56.0677      79 -56.3690      80 -56.1488
      81 -56.3730      82 -56.2916      83 -56.0094      84 -56.0954      85 -56.6432
      86 -56.1582      87 -56.5497      88 -56.1091      89 -56.3727      90 -56.2040
      91 -56.0564      92 -56.5531      93 -56.5359      94 -56.2382      95 -56.3515
```

The point-charge model gives +0.154 eV for the images. Beyond 6.05 Å the 57 far atoms' potentials differ from the model's by +0.027 V, with a scatter of 0.106 V. So E_corr = 0.154 − (−1)(0.027) = +0.181 eV.

E_defect − E_perfect = −1081.9645 − (−1099.7685) = 17.804 eV.

With the second sampling of k the same atoms gave this.

```
   1 F= -.10819542E+04 E0= -.10819542E+04  d E =-.279232E-30  mag=     4.0000
```

There the difference is −1081.9542 − (−1099.7644) = 17.810 eV. The error bar is √(0.006² + 0.106² + 0.010²), which is rounded to 0.11 eV.

Against the pure elements, with E_F = 0, E_f = 17.804 + (0.181) + (−11.085) + (−1)(0.310) = 6.59 ± 0.11 eV. It becomes 6.59 + (−2.35) = 4.24 eV when fixed by the rival phases.

##### Charge −2

VASP printed this energy after each step of the relaxation, in eV, and then these last iterations.

```
   1 F= -.10774740E+04 E0= -.10774740E+04  d E =-.967674E-10  mag=     3.0068
   1 F= -.10791014E+04 E0= -.10791014E+04  d E =-.107910E+04  mag=     2.9999
   2 F= -.10796702E+04 E0= -.10796702E+04  d E =-.107967E+04  mag=     2.9999
   3 F= -.10800009E+04 E0= -.10800009E+04  d E =-.108000E+04  mag=     2.9996
   4 F= -.10802862E+04 E0= -.10802862E+04  d E =-.108029E+04  mag=     2.9999
   5 F= -.10805042E+04 E0= -.10805042E+04  d E =-.108050E+04  mag=     3.0002
   6 F= -.10806554E+04 E0= -.10806554E+04  d E =-.108066E+04  mag=     2.9999
   7 F= -.10807979E+04 E0= -.10807979E+04  d E =-.108080E+04  mag=     3.0001
   8 F= -.10808746E+04 E0= -.10808746E+04  d E =-.108087E+04  mag=     3.0002
   9 F= -.10809538E+04 E0= -.10809538E+04  d E =-.108095E+04  mag=     3.0001
  10 F= -.10810065E+04 E0= -.10810065E+04  d E =-.108101E+04  mag=     3.0001
  11 F= -.10810488E+04 E0= -.10810488E+04  d E =-.108105E+04  mag=     3.0001
  12 F= -.10810758E+04 E0= -.10810758E+04  d E =-.108108E+04  mag=     3.0000
  13 F= -.10811000E+04 E0= -.10811000E+04  d E =-.108110E+04  mag=     3.0000
  14 F= -.10811154E+04 E0= -.10811154E+04  d E =-.108112E+04  mag=     3.0000
  15 F= -.10811288E+04 E0= -.10811288E+04  d E =-.108113E+04  mag=     3.0000
  16 F= -.10811399E+04 E0= -.10811399E+04  d E =-.108114E+04  mag=     3.0000
  17 F= -.10811468E+04 E0= -.10811468E+04  d E =-.108115E+04  mag=     3.0000
  18 F= -.10811561E+04 E0= -.10811561E+04  d E =-.108116E+04  mag=     3.0001
  19 F= -.10811665E+04 E0= -.10811665E+04  d E =-.108117E+04  mag=     3.0000
  20 F= -.10811757E+04 E0= -.10811757E+04  d E =-.108118E+04  mag=     2.9999
  21 F= -.10811898E+04 E0= -.10811898E+04  d E =-.108119E+04  mag=     3.0000
  22 F= -.10811981E+04 E0= -.10811981E+04  d E =-.108120E+04  mag=     3.0000
  23 F= -.10812078E+04 E0= -.10812078E+04  d E =-.108121E+04  mag=     3.0000
  24 F= -.10812095E+04 E0= -.10812095E+04  d E =-.108121E+04  mag=     3.0000
  25 F= -.10812085E+04 E0= -.10812085E+04  d E =-.108121E+04  mag=     3.0000
  26 F= -.10812175E+04 E0= -.10812175E+04  d E =-.108122E+04  mag=     3.0000
  27 F= -.10812203E+04 E0= -.10812203E+04  d E =-.108122E+04  mag=     3.0000
  28 F= -.10812243E+04 E0= -.10812243E+04  d E =-.108122E+04  mag=     2.9999
  29 F= -.10812269E+04 E0= -.10812269E+04  d E =-.108123E+04  mag=     3.0000
  30 F= -.10812302E+04 E0= -.10812302E+04  d E =-.108123E+04  mag=     3.0000
  31 F= -.10812312E+04 E0= -.10812312E+04  d E =-.108123E+04  mag=     3.0000
  32 F= -.10812334E+04 E0= -.10812334E+04  d E =-.108123E+04  mag=     3.0000
  33 F= -.10812348E+04 E0= -.10812348E+04  d E =-.108123E+04  mag=     3.0000
   1 F= -.10812363E+04 E0= -.10812363E+04  d E =-.798699E-47  mag=     3.0000
   1 F= -.10812154E+04 E0= -.10812154E+04  d E =-.820051E-45  mag=     3.0000
   1 F= -.10812369E+04 E0= -.10812369E+04  d E =-.328240E-44  mag=     3.0000

       N       E                     dE             d eps       ncg     rms          rms(c)
...
DAV:  10    -0.108123962689E+04    0.40317E-02   -0.55639E-03  1008   0.335E-01    0.163E-01
DAV:  11    -0.108123658003E+04    0.30469E-02   -0.18568E-02  1088   0.418E-01    0.139E-01
DAV:  12    -0.108123738916E+04   -0.80912E-03   -0.10451E-02  1096   0.219E-01    0.138E-01
DAV:  13    -0.108123713304E+04    0.25612E-03   -0.73872E-04   776   0.839E-02    0.907E-02
DAV:  14    -0.108123693074E+04    0.20230E-03   -0.49997E-04   632   0.842E-02    0.605E-02
DAV:  15    -0.108123688963E+04    0.41110E-04   -0.66859E-04   688   0.733E-02
   1 F= -.10812369E+04 E0= -.10812369E+04  d E =-.328240E-44  mag=     3.0000

  free  energy   TOTEN  =     -1081.23688963 eV
  energy  without entropy=    -1081.23688963  energy(sigma->0) =    -1081.23688963
```

It has 1 hole more than the nominal charges would give. It started from the perfect crystal's positions, with the bonds round one or two ions bent to hold the extra charge, slightly shaken. In 37 steps F fell by 3.76 eV, E0 ended at −1081.2369 eV, and the largest force ended at 0.057 eV/Å. The cell's moment is 3.00 μB, against 2.00 without the defect. The relaxation and the second sampling of k took 126 min of wall time on 16 CPU cores.

Its atoms are H 1 to 56, Sc 57, Fe 58 to 59, Co 60 to 61, Ga 62 to 63 and Cs 64 to 95. These are the relaxed atoms nearest to the defect, and any others that moved far, with the moments that VASP found in their spheres.

| Atom | From the defect (Å) | Offset x, y, z (Å) | Moved (Å) | Moment (μB) |
|---|---|---|---|---|
| H49 | 2.09 | 1.96 −0.54 0.49 | 0.23 | 0.00 |
| H16 | 2.42 | −1.08 −1.81 1.19 | 0.86 | −0.03 |
| H15 | 2.62 | 0.35 2.17 1.42 | 0.92 | 0.00 |
| H11 | 2.68 | −0.58 2.56 −0.53 | 1.02 | 0.00 |
| Cs87 | 2.71 | −2.16 0.91 1.35 | 1.34 | 0.00 |
| H10 | 2.90 | −2.32 −1.60 −0.73 | 1.14 | −0.03 |
| H34 | 3.41 | −0.81 −3.26 −0.55 | 1.25 | −0.02 |
| Fe58 | 3.42 | −2.02 −2.74 0.35 | 0.82 | 2.19 |
| H48 | 3.43 | 1.49 3.09 −0.19 | 1.31 | 0.00 |
| Co60 | 3.47 | 0.19 3.43 0.52 | 0.93 | 0.00 |
| Cs90 | 3.48 | 1.74 1.71 −2.48 | 0.59 | 0.00 |
| Cs69 | 3.61 | −2.24 0.91 −2.68 | 0.35 | 0.00 |
| H47 | 3.76 | −0.05 −0.48 −3.72 | 1.89 | 0.00 |
| Cs89 | 3.86 | 1.51 −3.23 1.47 | 0.36 | 0.00 |
| H40 | 4.06 | −3.22 −2.16 1.20 | 0.38 | −0.02 |
| H54 | 4.14 | −1.14 3.77 1.27 | 0.53 | 0.00 |
| H45 | 4.40 | 3.11 −0.87 −2.98 | 0.47 | 0.00 |
| H29 | 4.49 | −1.77 −3.86 1.47 | 0.58 | −0.02 |
| H41 | 4.59 | −1.53 0.49 4.30 | 0.53 | 0.00 |
| H2 | 4.64 | 1.04 4.24 1.57 | 0.85 | 0.00 |
| H24 | 4.70 | 0.03 4.68 −0.40 | 0.98 | 0.00 |
| H53 | 4.84 | −3.05 −3.74 −0.34 | 0.92 | −0.02 |
| Cs94 | 5.24 | −0.60 3.32 4.01 | 0.40 | 0.00 |
| Cs68 | 5.27 | −3.01 4.25 −0.78 | 0.33 | 0.00 |

VASP's levels round the last filled one were these, in eV.

```
 spin component 1
 k-point     1 :       0.2300   -0.2720    0.4170
  band No.  band energies     occupation
    205      -0.1218      1.00000
    206      -0.1015      1.00000
    207       0.1898      1.00000
    208       0.6953      1.00000
    209       0.7083      1.00000
    210       0.7597      1.00000
    211       2.3263      0.00000
    212       2.4834      0.00000
    213       2.5518      0.00000
    214       2.6525      0.00000
    215       2.8442      0.00000
    216       2.9685      0.00000
 spin component 2
 k-point     1 :       0.2300   -0.2720    0.4170
  band No.  band energies     occupation
    202      -0.0412      1.00000
    203       0.1056      1.00000
    204       0.2152      1.00000
    205       0.6952      1.00000
    206       0.7088      1.00000
    207       0.7600      1.00000
    208       1.7928      0.00000
    209       2.0238      0.00000
    210       2.4089      0.00000
    211       2.5592      0.00000
    212       2.7191      0.00000
    213       2.8000      0.00000
```

The mean potential at the atoms differs from the perfect cell's so that +0.081 eV is added to each, and the perfect cell's highest filled level, 0.297 eV, is taken away. The shares are from VASP's projections on the atoms.

| Spin | Band | Level (eV) | Filling | Atoms spanned | Largest shares |
|---|---|---|---|---|---|
| up | 208 | 0.48 | 1.00 | 1 | Co60 99% |
| up | 209 | 0.49 | 1.00 | 1 | Co60 99% |
| up | 210 | 0.54 | 1.00 | 1 | Co60 98% |
| up | 211 | 2.11 | 0.00 | 3.8 | Fe58 49%, Co61 10%, H10 7% |
| down | 205 | 0.48 | 1.00 | 1 | Co60 99% |
| down | 206 | 0.49 | 1.00 | 1 | Co60 99% |
| down | 207 | 0.54 | 1.00 | 1 | Co60 98% |
| down | 208 | 1.58 | 0.00 | 1.1 | Fe58 94% |
| down | 209 | 1.81 | 0.00 | 1.1 | Fe58 97% |
| down | 210 | 2.19 | 0.00 | 2.6 | Fe59 52%, Sc57 33%, Co61 7% |

VASP's potentials at the atoms were these, in eV.

```
       1 -36.2402       2 -35.6394       3 -34.4798       4 -37.5755       5 -34.5429
       6 -36.6008       7 -34.5459       8 -37.5890       9 -34.4140      10 -36.9500
      11 -35.5733      12 -36.3752      13 -34.4793      14 -34.3137      15 -35.5726
      16 -36.7940      17 -37.6087      18 -34.5561      19 -35.6262      20 -36.7016
      21 -35.6061      22 -34.5793      23 -37.6955      24 -35.5193      25 -36.1013
      26 -36.5146      27 -34.3687      28 -34.4649      29 -37.0182      30 -36.4304
      31 -34.4813      32 -37.6474      33 -34.4475      34 -36.9168      35 -34.4216
      36 -37.4485      37 -34.7277      38 -36.8533      39 -36.9070      40 -37.0462
      41 -34.2725      42 -34.6110      43 -36.8126      44 -36.8154      45 -37.6334
      46 -34.4518      47 -34.1959      48 -35.8139      49 -33.8719      50 -34.6132
      51 -37.7753      52 -36.3749      53 -36.8280      54 -35.5778      55 -34.5227
      56 -34.2403      57 -54.2512      58 -54.0987      59 -52.7412      60 -90.6791
      61 -91.7082      62 -74.1654      63 -74.1214      64 -56.4735      65 -56.1474
      66 -56.3142      67 -56.4886      68 -55.8377      69 -56.3916      70 -56.1094
      71 -56.5895      72 -56.2322      73 -56.3402      74 -56.5590      75 -56.5995
      76 -56.4713      77 -56.5358      78 -56.1974      79 -56.4844      80 -56.2706
      81 -56.4691      82 -56.1412      83 -56.1690      84 -56.1997      85 -56.6976
      86 -56.1971      87 -56.3696      88 -56.2124      89 -56.3732      90 -56.2192
      91 -56.0522      92 -56.6067      93 -56.5830      94 -55.9997      95 -56.1513
```

The point-charge model gives +0.616 eV for the images. Beyond 6.05 Å the 56 far atoms' potentials differ from the model's by +0.030 V, with a scatter of 0.119 V. So E_corr = 0.616 − (−2)(0.030) = +0.676 eV.

E_defect − E_perfect = −1081.2369 − (−1099.7685) = 18.532 eV.

With the second sampling of k the same atoms gave this.

```
   1 F= -.10812284E+04 E0= -.10812284E+04  d E =-.149648E-47  mag=     3.0000
```

There the difference is −1081.2284 − (−1099.7644) = 18.536 eV. The error bar is √(0.004² + 0.239² + 0.003²), which is rounded to 0.24 eV.

Against the pure elements, with E_F = 0, E_f = 18.532 + (0.676) + (−11.085) + (−2)(0.310) = 7.50 ± 0.24 eV. It becomes 7.50 + (−2.35) = 5.15 eV when fixed by the rival phases.

##### Charge −3

VASP printed this energy after each step of the relaxation, in eV, and then these last iterations.

```
   1 F= -.10756913E+04 E0= -.10756913E+04  d E =-.229245E-20  mag=     1.9998
   1 F= -.10771685E+04 E0= -.10771685E+04  d E =-.107717E+04  mag=     2.0004
   2 F= -.10777407E+04 E0= -.10777407E+04  d E =-.107774E+04  mag=     1.9965
   3 F= -.10781080E+04 E0= -.10781080E+04  d E =-.107811E+04  mag=     1.9997
   4 F= -.10783851E+04 E0= -.10783851E+04  d E =-.107839E+04  mag=     2.0010
   5 F= -.10785949E+04 E0= -.10785949E+04  d E =-.107859E+04  mag=     2.0001
   6 F= -.10787497E+04 E0= -.10787497E+04  d E =-.107875E+04  mag=     2.0004
   7 F= -.10788824E+04 E0= -.10788824E+04  d E =-.107888E+04  mag=     1.9993
   8 F= -.10789610E+04 E0= -.10789610E+04  d E =-.107896E+04  mag=     1.9996
   9 F= -.10790343E+04 E0= -.10790343E+04  d E =-.107903E+04  mag=     2.0004
  10 F= -.10790899E+04 E0= -.10790899E+04  d E =-.107909E+04  mag=     1.9998
  11 F= -.10791209E+04 E0= -.10791209E+04  d E =-.107912E+04  mag=     2.0003
  12 F= -.10791500E+04 E0= -.10791500E+04  d E =-.107915E+04  mag=     2.0002
  13 F= -.10791697E+04 E0= -.10791697E+04  d E =-.107917E+04  mag=     2.0001
  14 F= -.10791913E+04 E0= -.10791913E+04  d E =-.107919E+04  mag=     1.9999
  15 F= -.10792153E+04 E0= -.10792153E+04  d E =-.107922E+04  mag=     2.0001
  16 F= -.10792231E+04 E0= -.10792231E+04  d E =-.107922E+04  mag=     1.9998
  17 F= -.10792135E+04 E0= -.10792135E+04  d E =-.107921E+04  mag=     2.0005
  18 F= -.10791942E+04 E0= -.10791942E+04  d E =-.107919E+04  mag=     2.0009
  19 F= -.10792456E+04 E0= -.10792456E+04  d E =-.107925E+04  mag=     2.0000
  20 F= -.10792655E+04 E0= -.10792655E+04  d E =-.107927E+04  mag=     1.9999
  21 F= -.10792769E+04 E0= -.10792769E+04  d E =-.107928E+04  mag=     2.0000
  22 F= -.10792916E+04 E0= -.10792916E+04  d E =-.107929E+04  mag=     2.0000
  23 F= -.10793015E+04 E0= -.10793015E+04  d E =-.107930E+04  mag=     2.0000
  24 F= -.10793058E+04 E0= -.10793058E+04  d E =-.107931E+04  mag=     2.0000
  25 F= -.10793088E+04 E0= -.10793088E+04  d E =-.107931E+04  mag=     2.0002
  26 F= -.10793031E+04 E0= -.10793031E+04  d E =-.107930E+04  mag=     2.0000
  27 F= -.10793200E+04 E0= -.10793200E+04  d E =-.107932E+04  mag=     2.0000
  28 F= -.10793190E+04 E0= -.10793190E+04  d E =-.107932E+04  mag=     2.0000
  29 F= -.10793363E+04 E0= -.10793363E+04  d E =-.107934E+04  mag=     2.0000
  30 F= -.10793405E+04 E0= -.10793405E+04  d E =-.107934E+04  mag=     2.0001
  31 F= -.10793474E+04 E0= -.10793474E+04  d E =-.107935E+04  mag=     2.0000
  32 F= -.10793509E+04 E0= -.10793509E+04  d E =-.107935E+04  mag=     1.9999
  33 F= -.10793562E+04 E0= -.10793562E+04  d E =-.107936E+04  mag=     2.0000
  34 F= -.10793598E+04 E0= -.10793598E+04  d E =-.107936E+04  mag=     2.0000
  35 F= -.10793645E+04 E0= -.10793645E+04  d E =-.107936E+04  mag=     2.0000
  36 F= -.10793673E+04 E0= -.10793673E+04  d E =-.107937E+04  mag=     2.0000
  37 F= -.10793695E+04 E0= -.10793695E+04  d E =-.107937E+04  mag=     2.0000
   1 F= -.10793723E+04 E0= -.10793723E+04  d E =-.314883E-11  mag=     2.0000
   1 F= -.10790784E+04 E0= -.10790784E+04  d E =-.202798E-55  mag=     2.0008
   1 F= -.10793734E+04 E0= -.10793734E+04  d E =-.162311E-12  mag=     1.9994

       N       E                     dE             d eps       ncg     rms          rms(c)
...
DAV:  11    -0.107937936492E+04    0.74495E-02   -0.16129E-02  1144   0.417E-01    0.329E-01
DAV:  12    -0.107937236265E+04    0.70023E-02   -0.28775E-02  1040   0.573E-01    0.202E-01
DAV:  13    -0.107937353217E+04   -0.11695E-02   -0.26258E-02  1040   0.325E-01    0.153E-01
DAV:  14    -0.107937360310E+04   -0.70932E-04   -0.19718E-03  1096   0.141E-01    0.994E-02
DAV:  15    -0.107937340947E+04    0.19363E-03   -0.81473E-04   728   0.958E-02    0.555E-02
DAV:  16    -0.107937338500E+04    0.24469E-04   -0.74404E-04   704   0.795E-02
   1 F= -.10793734E+04 E0= -.10793734E+04  d E =-.162311E-12  mag=     1.9994

  free  energy   TOTEN  =     -1079.37338500 eV
  energy  without entropy=    -1079.37338500  energy(sigma->0) =    -1079.37338500
```

At this charge every ion could keep its nominal one. It started from the perfect crystal's positions, slightly shaken. In 41 steps F fell by 3.68 eV, E0 ended at −1079.3734 eV, and the largest force ended at 0.090 eV/Å. The cell's moment is 2.00 μB, against 2.00 without the defect. The relaxation and the second sampling of k took 72 min of wall time on 16 CPU cores.

Its atoms are H 1 to 56, Sc 57, Fe 58 to 59, Co 60 to 61, Ga 62 to 63 and Cs 64 to 95. These are the relaxed atoms nearest to the defect, and any others that moved far, with the moments that VASP found in their spheres.

| Atom | From the defect (Å) | Offset x, y, z (Å) | Moved (Å) | Moment (μB) |
|---|---|---|---|---|
| H49 | 2.07 | 1.99 −0.55 −0.13 | 0.80 | 0.00 |
| H16 | 2.42 | −1.09 −1.75 1.26 | 0.79 | −0.02 |
| H15 | 2.56 | 0.32 2.09 1.43 | 0.84 | 0.00 |
| H11 | 2.63 | −0.61 2.50 −0.52 | 0.96 | 0.00 |
| Cs87 | 2.84 | −2.28 0.96 1.39 | 1.24 | 0.00 |
| H10 | 3.03 | −2.40 −1.66 −0.82 | 1.27 | −0.02 |
| H34 | 3.29 | −0.77 −3.16 −0.46 | 1.13 | −0.03 |
| Fe58 | 3.37 | −2.03 −2.66 0.36 | 0.76 | 2.17 |
| H48 | 3.39 | 1.48 3.04 −0.20 | 1.26 | 0.00 |
| Co60 | 3.41 | 0.18 3.37 0.53 | 0.86 | 0.00 |
| Cs90 | 3.45 | 1.76 1.63 −2.47 | 0.65 | 0.00 |
| Cs69 | 3.59 | −2.23 0.92 −2.66 | 0.36 | 0.00 |
| Cs89 | 3.73 | 1.61 −3.04 1.43 | 0.48 | 0.00 |
| H47 | 3.81 | −0.10 −0.47 −3.78 | 1.96 | 0.00 |
| Cs65 | 3.85 | 3.11 1.70 1.51 | 0.37 | 0.00 |
| H40 | 4.05 | −3.27 −2.09 1.17 | 0.40 | −0.02 |
| H54 | 4.11 | −1.15 3.74 1.28 | 0.50 | 0.00 |
| H29 | 4.43 | −1.77 −3.79 1.45 | 0.54 | −0.02 |
| H45 | 4.45 | 3.11 −0.89 −3.06 | 0.40 | 0.00 |
| H2 | 4.58 | 1.04 4.17 1.58 | 0.78 | 0.00 |
| H24 | 4.64 | 0.02 4.62 −0.39 | 0.92 | 0.00 |
| H41 | 4.64 | −1.56 0.51 4.34 | 0.51 | 0.00 |
| H53 | 4.79 | −2.95 −3.76 −0.30 | 0.90 | −0.02 |
| H22 | 5.25 | −4.87 1.69 −1.01 | 0.48 | 0.00 |
| Fe59 | 8.56 | 8.33 −1.83 0.67 | 0.22 | 0.00 |

VASP's levels round the last filled one were these, in eV.

```
 spin component 1
 k-point     1 :       0.2300   -0.2720    0.4170
  band No.  band energies     occupation
    205       0.6348      1.00000
    206       0.6389      1.00000
    207       0.6977      1.00000
    208       0.8391      1.00000
    209       1.0878      1.00000
    210       1.0938      1.00000
    211       2.2860      0.00000
    212       2.4668      0.00000
    213       2.7698      0.00000
    214       2.8885      0.00000
    215       2.9437      0.00000
    216       3.0864      0.00000
 spin component 2
 k-point     1 :       0.2300   -0.2720    0.4170
  band No.  band energies     occupation
    203       0.6346      1.00000
    204       0.6386      1.00000
    205       0.6975      1.00000
    206       0.8395      1.00000
    207       1.0882      1.00000
    208       1.0936      1.00000
    209       1.7812      0.00000
    210       1.8951      0.00000
    211       2.6139      0.00000
    212       2.7603      0.00000
    213       2.9269      0.00000
    214       2.9585      0.00000
```

The mean potential at the atoms differs from the perfect cell's so that +0.015 eV is added to each, and the perfect cell's highest filled level, 0.297 eV, is taken away. The shares are from VASP's projections on the atoms.

| Spin | Band | Level (eV) | Filling | Atoms spanned | Largest shares |
|---|---|---|---|---|---|
| up | 205 | 0.35 | 1.00 | 1 | Co60 99% |
| up | 206 | 0.36 | 1.00 | 1 | Co60 98% |
| up | 207 | 0.42 | 1.00 | 1 | Co60 98% |
| up | 208 | 0.56 | 1.00 | 1.2 | Fe59 91%, Sc57 5% |
| up | 209 | 0.81 | 1.00 | 1.1 | Fe59 96% |
| up | 210 | 0.81 | 1.00 | 1.1 | Fe59 96% |
| up | 211 | 2.00 | 0.00 | 3.2 | Fe58 54%, H29 6%, Co61 6% |
| up | 212 | 2.19 | 0.00 | 3.2 | Fe58 55%, H34 7%, H40 6% |
| down | 203 | 0.35 | 1.00 | 1 | Co60 99% |
| down | 204 | 0.36 | 1.00 | 1 | Co60 98% |
| down | 205 | 0.42 | 1.00 | 1 | Co60 98% |
| down | 206 | 0.56 | 1.00 | 1.2 | Fe59 91%, Sc57 5% |
| down | 207 | 0.81 | 1.00 | 1.1 | Fe59 95% |
| down | 208 | 0.81 | 1.00 | 1.1 | Fe59 96% |
| down | 209 | 1.50 | 0.00 | 1.2 | Fe58 93% |
| down | 210 | 1.61 | 0.00 | 1.1 | Fe58 96% |

But the nominal charges don't describe this state. The highest filled orbital is led by Fe59, where an electron's potential energy has changed by +1.5 eV, so that ion has been reduced.

VASP's potentials at the atoms were these, in eV.

```
       1 -35.1459       2 -35.6956       3 -34.5373       4 -37.6328       5 -34.6267
       6 -35.7674       7 -34.5704       8 -37.6729       9 -34.4519      10 -37.0492
      11 -35.6443      12 -35.1544      13 -34.5041      14 -34.4014      15 -35.6338
      16 -37.0713      17 -37.6536      18 -34.5992      19 -35.3653      20 -36.4919
      21 -35.3642      22 -34.7056      23 -37.7928      24 -35.6402      25 -34.9914
      26 -36.3675      27 -34.4608      28 -34.5753      29 -37.1408      30 -36.3087
      31 -34.5772      32 -37.6440      33 -34.5424      34 -36.8746      35 -34.5064
      36 -37.4337      37 -34.7960      38 -35.9520      39 -36.7601      40 -36.9352
      41 -34.3860      42 -34.6278      43 -36.6526      44 -35.9452      45 -37.6379
      46 -34.4966      47 -34.2405      48 -35.8546      49 -33.8826      50 -34.6082
      51 -37.7517      52 -36.2714      53 -37.1870      54 -35.6497      55 -34.5201
      56 -34.2594      57 -53.7309      58 -54.1592      59 -51.1379      60 -90.7443
      61 -91.5472      62 -74.2377      63 -74.1024      64 -56.5029      65 -56.3204
      66 -56.3855      67 -56.4180      68 -55.9043      69 -56.4710      70 -56.1614
      71 -56.4695      72 -56.3677      73 -56.2214      74 -56.5581      75 -56.6962
      76 -56.6048      77 -56.6203      78 -56.2067      79 -56.5308      80 -56.3551
      81 -56.5134      82 -56.0344      83 -56.1732      84 -56.2087      85 -56.6819
      86 -56.0529      87 -56.5359      88 -56.2263      89 -56.4379      90 -56.1291
      91 -55.9329      92 -56.7121      93 -56.6479      94 -56.0283      95 -56.0201
```

Fe59, 8.6 Å away, lies 1.6 V from the far atoms' median, and its moment has gone from 1.20 to 0.00 μB, so it holds a carrier. So the alignment leaves out H1, H6, H12, H25, H38, H44 and Fe59.

The point-charge model gives +1.386 eV for the images. Beyond 6.05 Å the 49 remaining far atoms' potentials differ from the model's by −0.059 V, with a scatter of 0.191 V. So E_corr = 1.386 − (−3)(−0.059) = +1.209 eV.

E_defect − E_perfect = −1079.3734 − (−1099.7685) = 20.395 eV.

With the second sampling of k the same atoms gave this.

```
   1 F= -.10793282E+04 E0= -.10793282E+04  d E =-.688755E-18  mag=     2.0000
```

There the difference is −1079.3282 − (−1099.7644) = 20.436 eV. The error bar is √(0.041² + 0.574² + 0.004²), which is rounded to 0.58 eV.

Against the pure elements, with E_F = 0, E_f = 20.395 + (1.209) + (−11.085) + (−3)(0.310) = 9.59 ± 0.58 eV. It becomes 9.59 + (−2.35) = 7.24 eV when fixed by the rival phases.

##### Its transition levels

Its lowest states cross where E_F = (4.45 − (3.02))/1 = 1.44 eV, from +1 to 0, E_F = (7.50 − (4.45))/2 = 1.52 eV, from 0 to −2 and E_F = (9.59 − (7.50))/1 = 2.09 eV, from −2 to −3.

#### The Sc interstitial, from void 3

##### Charge +3

VASP printed this energy after each step of the relaxation, in eV, and then these last iterations.

```
   1 F= -.11154123E+04 E0= -.11154123E+04  d E =-.122399E-06  mag=     2.0003
   1 F= -.11158271E+04 E0= -.11158271E+04  d E =-.111583E+04  mag=     2.0047
   2 F= -.11160198E+04 E0= -.11160198E+04  d E =-.111602E+04  mag=     2.0001
   3 F= -.11162314E+04 E0= -.11162314E+04  d E =-.111623E+04  mag=     1.9999
   4 F= -.11162852E+04 E0= -.11162852E+04  d E =-.111629E+04  mag=     2.0018
   5 F= -.11163724E+04 E0= -.11163724E+04  d E =-.111637E+04  mag=     2.0004
   6 F= -.11163981E+04 E0= -.11163981E+04  d E =-.111640E+04  mag=     1.9991
   7 F= -.11164368E+04 E0= -.11164368E+04  d E =-.111644E+04  mag=     1.9997
   8 F= -.11164545E+04 E0= -.11164545E+04  d E =-.111645E+04  mag=     2.0001
   9 F= -.11164841E+04 E0= -.11164841E+04  d E =-.111648E+04  mag=     2.0005
  10 F= -.11165039E+04 E0= -.11165039E+04  d E =-.111650E+04  mag=     1.9997
  11 F= -.11165284E+04 E0= -.11165284E+04  d E =-.111653E+04  mag=     1.9999
  12 F= -.11165504E+04 E0= -.11165504E+04  d E =-.111655E+04  mag=     1.9992
  13 F= -.11165709E+04 E0= -.11165709E+04  d E =-.111657E+04  mag=     1.9997
  14 F= -.11166021E+04 E0= -.11166021E+04  d E =-.111660E+04  mag=     1.9996
  15 F= -.11166188E+04 E0= -.11166188E+04  d E =-.111662E+04  mag=     2.0014
  16 F= -.11166265E+04 E0= -.11166265E+04  d E =-.111663E+04  mag=     1.9998
  17 F= -.11166483E+04 E0= -.11166483E+04  d E =-.111665E+04  mag=     2.0000
  18 F= -.11166396E+04 E0= -.11166396E+04  d E =-.111664E+04  mag=     1.9995
  19 F= -.11166691E+04 E0= -.11166691E+04  d E =-.111667E+04  mag=     2.0002
  20 F= -.11166796E+04 E0= -.11166796E+04  d E =-.111668E+04  mag=     2.0001
  21 F= -.11166913E+04 E0= -.11166913E+04  d E =-.111669E+04  mag=     2.0000
  22 F= -.11166973E+04 E0= -.11166973E+04  d E =-.111670E+04  mag=     2.0000
  23 F= -.11167028E+04 E0= -.11167028E+04  d E =-.111670E+04  mag=     2.0000
  24 F= -.11166953E+04 E0= -.11166953E+04  d E =-.111670E+04  mag=     1.9999
  25 F= -.11166902E+04 E0= -.11166902E+04  d E =-.111669E+04  mag=     2.0000
  26 F= -.11166812E+04 E0= -.11166812E+04  d E =-.111668E+04  mag=     2.0000
  27 F= -.11167029E+04 E0= -.11167029E+04  d E =-.111670E+04  mag=     2.0000
  28 F= -.11167095E+04 E0= -.11167095E+04  d E =-.111671E+04  mag=     2.0000
  29 F= -.11167142E+04 E0= -.11167142E+04  d E =-.111671E+04  mag=     2.0000
  30 F= -.11167159E+04 E0= -.11167159E+04  d E =-.111672E+04  mag=     2.0000
  31 F= -.11167210E+04 E0= -.11167210E+04  d E =-.111672E+04  mag=     2.0000
  32 F= -.11167243E+04 E0= -.11167243E+04  d E =-.111672E+04  mag=     2.0000
  33 F= -.11167241E+04 E0= -.11167241E+04  d E =-.111672E+04  mag=     2.0000
  34 F= -.11167230E+04 E0= -.11167230E+04  d E =-.111672E+04  mag=     2.0000
  35 F= -.11167278E+04 E0= -.11167278E+04  d E =-.111673E+04  mag=     2.0000
   1 F= -.11167308E+04 E0= -.11167308E+04  d E =-.819412E-17  mag=     2.0000
   1 F= -.11167223E+04 E0= -.11167223E+04  d E =-.397834E-19  mag=     2.0000
   1 F= -.11167301E+04 E0= -.11167301E+04  d E =-.116335E-21  mag=     2.0000

       N       E                     dE             d eps       ncg     rms          rms(c)
...
DAV:   4    -0.111673158444E+04    0.34323E-01   -0.50066E-01  1288   0.165E+00    0.453E-01
DAV:   5    -0.111673487225E+04   -0.32878E-02   -0.46363E-02  1056   0.537E-01    0.448E-01
DAV:   6    -0.111673301092E+04    0.18613E-02   -0.46225E-03  1264   0.216E-01    0.326E-01
DAV:   7    -0.111673010302E+04    0.29079E-02   -0.47186E-03  1032   0.261E-01    0.962E-02
DAV:   8    -0.111673009624E+04    0.67736E-05   -0.38747E-03  1160   0.150E-01    0.816E-02
DAV:   9    -0.111673010921E+04   -0.12967E-04   -0.30042E-04   624   0.641E-02
   1 F= -.11167301E+04 E0= -.11167301E+04  d E =-.116335E-21  mag=     2.0000

  free  energy   TOTEN  =     -1116.73010921 eV
  energy  without entropy=    -1116.73010921  energy(sigma->0) =    -1116.73010921
```

At this charge every ion could keep its nominal one. It started from PET-MAD's structure, slightly shaken. In 39 steps F fell by 1.32 eV, E0 ended at −1116.7301 eV, and the largest force ended at 0.104 eV/Å. The cell's moment is 2.00 μB, against 2.00 without the defect. The relaxation and the second sampling of k took 145 min of wall time on 16 CPU cores.

Its atoms are H 1 to 56, Sc 57 to 59, Fe 60 to 61, Co 62 to 63, Ga 64 to 65 and Cs 66 to 97. These are the relaxed atoms nearest to the defect, and any others that moved far, with the moments that VASP found in their spheres.

| Atom | From the defect (Å) | Offset x, y, z (Å) | Moved (Å) | Moment (μB) |
|---|---|---|---|---|
| Sc59 (the defect's) | 0.00 | 0.00 0.00 0.00 |  | 0.00 |
| H28 | 1.97 | −0.82 0.53 −1.71 | 2.68 | 0.00 |
| H33 | 1.98 | 0.66 −1.74 −0.67 | 1.91 | 0.00 |
| H25 | 2.03 | −1.43 −0.85 1.16 | 0.60 | 0.00 |
| H6 | 2.03 | 0.75 −0.07 1.89 | 0.36 | 0.00 |
| H19 | 2.04 | 1.09 1.71 0.17 | 0.45 | 0.00 |
| H38 | 2.21 | −1.03 1.41 1.36 | 0.58 | 0.00 |
| Fe61 | 2.48 | −0.81 0.13 2.35 | 0.31 | 0.00 |
| Sc57 | 3.19 | 0.82 2.16 2.19 | 0.18 | 0.00 |
| H1 | 3.58 | −0.67 −1.14 3.33 | 0.10 | 0.00 |
| H44 | 3.72 | −0.22 1.07 3.55 | 0.19 | 0.00 |
| H12 | 3.74 | −2.27 0.34 2.95 | 0.44 | 0.00 |
| Cs87 | 3.77 | −1.57 3.31 −0.88 | 0.40 | 0.00 |
| H17 | 3.93 | 3.34 1.34 −1.58 | 0.49 | 0.00 |
| H21 | 4.18 | 2.52 1.59 2.94 | 0.32 | 0.00 |
| Cs78 | 4.33 | −3.65 −2.11 −0.98 | 0.49 | 0.00 |
| H51 | 4.40 | −3.94 1.20 −1.54 | 0.61 | 0.00 |
| Cs69 | 4.46 | 3.44 −1.94 −2.08 | 2.46 | 0.00 |
| Cs96 | 4.94 | −2.44 0.64 −4.25 | 0.38 | 0.00 |
| Cs66 | 4.95 | 1.48 2.19 −4.19 | 0.32 | 0.00 |
| H37 | 5.00 | 4.53 −1.78 1.15 | 0.38 | 0.00 |
| Cs76 | 5.18 | 2.80 4.28 −0.81 | 0.30 | 0.00 |
| Cs97 | 5.36 | −3.42 −2.36 3.38 | 0.34 | 0.00 |
| H55 | 5.52 | −1.70 3.42 −3.99 | 0.46 | 0.00 |
| Fe60 | 9.39 | 9.05 0.18 2.50 | 0.16 | 2.19 |

These pairs are much closer than any of their kind in the perfect crystal: Sc–Sc at 3.19 Å.

VASP's levels round the last filled one were these, in eV.

```
 spin component 1
 k-point     1 :       0.2300   -0.2720    0.4170
  band No.  band energies     occupation
    213       0.0746      1.00000
    214       0.0842      1.00000
    215       0.1069      1.00000
    216       0.1896      1.00000
    217       0.2724      1.00000
    218       0.3209      1.00000
    219       1.9562      0.00000
    220       2.1044      0.00000
    221       2.3740      0.00000
    222       2.5635      0.00000
    223       2.6513      0.00000
    224       2.7216      0.00000
 spin component 2
 k-point     1 :       0.2300   -0.2720    0.4170
  band No.  band energies     occupation
    211       0.0750      1.00000
    212       0.0844      1.00000
    213       0.1071      1.00000
    214       0.1891      1.00000
    215       0.2725      1.00000
    216       0.3208      1.00000
    217       1.3043      0.00000
    218       1.3890      0.00000
    219       2.3722      0.00000
    220       2.4986      0.00000
    221       2.5756      0.00000
    222       2.6621      0.00000
```

The mean potential at the atoms differs from the perfect cell's so that −0.009 eV is added to each, and the perfect cell's highest filled level, 0.297 eV, is taken away. The shares are from VASP's projections on the atoms.

| Spin | Band | Level (eV) | Filling | Atoms spanned | Largest shares |
|---|---|---|---|---|---|
| up | 218 | 0.02 | 1.00 | 1.2 | Fe61 91%, Sc59 3% |
| up | 219 | 1.65 | 0.00 | 3.4 | Fe60 49%, Sc58 21%, H53 6% |
| up | 220 | 1.80 | 0.00 | 3.5 | Fe60 47%, Sc58 24%, H40 8% |
| up | 221 | 2.07 | 0.00 | 2.5 | Sc59 57%, Sc57 25%, Fe61 9% |
| down | 216 | 0.02 | 1.00 | 1.2 | Fe61 91%, Sc59 3% |
| down | 217 | 1.00 | 0.00 | 1.3 | Fe60 89%, Sc58 5% |
| down | 218 | 1.08 | 0.00 | 1.2 | Fe60 89%, Sc58 6% |
| down | 219 | 2.07 | 0.00 | 2.5 | Sc59 57%, Sc57 24%, Fe61 9% |
| down | 220 | 2.19 | 0.00 | 4.5 | Sc58 33%, Fe60 30%, Sc59 12% |

But the nominal charges don't describe this state. The lowest empty orbital is led by Fe60, where an electron's potential energy has changed by −2.0 eV, so that ion has been oxidised.

VASP's potentials at the atoms were these, in eV.

```
       1 -35.4626       2 -36.2184       3 -34.1608       4 -37.2706       5 -34.1601
       6 -36.8520       7 -34.1558       8 -37.1148       9 -34.2398      10 -37.5167
      11 -36.6393      12 -35.4847      13 -34.0663      14 -34.0435      15 -36.6145
      16 -37.5141      17 -37.2126      18 -34.1322      19 -36.2888      20 -36.3962
      21 -35.2244      22 -34.1113      23 -37.2113      24 -36.1729      25 -36.4756
      26 -36.1010      27 -34.0678      28 -35.5059      29 -37.1900      30 -36.1103
      31 -34.2806      32 -37.1578      33 -35.5196      34 -37.3233      35 -34.0992
      36 -37.0736      37 -34.0622      38 -36.8110      39 -36.5170      40 -37.3217
      41 -34.0118      42 -34.0530      43 -36.4821      44 -36.3567      45 -37.1782
      46 -34.2588      47 -35.3529      48 -36.6340      49 -35.4426      50 -34.2274
      51 -37.2289      52 -36.0173      53 -37.2842      54 -36.2242      55 -34.1935
      56 -33.9918      57 -54.1357      58 -54.4457      59 -54.5820      60 -54.5758
      61 -51.9253      62 -91.5262      63 -91.3642      64 -73.7273      65 -73.6727
      66 -56.5705      67 -56.2447      68 -56.2904      69 -56.1437      70 -55.7009
      71 -56.2200      72 -55.6849      73 -56.1914      74 -56.3990      75 -55.9242
      76 -56.0174      77 -55.9742      78 -56.3129      79 -56.2765      80 -55.7766
      81 -56.2833      82 -56.1846      83 -55.9365      84 -56.2449      85 -56.0059
      86 -55.7211      87 -56.1693      88 -55.6108      89 -56.2241      90 -56.0409
      91 -56.2923      92 -56.1329      93 -56.2397      94 -56.2120      95 -56.3171
      96 -55.8902      97 -56.2255
```

Fe60, 9.4 Å away, lies 2.3 V from the far atoms' median, and its moment has gone from 1.20 to 2.19 μB, so it holds a carrier. So the alignment leaves out H10, H16, Fe60, H29, H34, H40 and H53.

The point-charge model gives +1.386 eV for the images. Beyond 6.05 Å the 49 remaining far atoms' potentials differ from the model's by +0.018 V, with a scatter of 0.147 V. So E_corr = 1.386 − (+3)(0.018) = +1.332 eV.

E_defect − E_perfect = −1116.7301 − (−1099.7685) = −16.962 eV.

With the second sampling of k the same atoms gave this.

```
   1 F= -.11167235E+04 E0= -.11167235E+04  d E =-.516612E-17  mag=     1.9999
```

There the difference is −1116.7235 − (−1099.7644) = −16.959 eV. The error bar is √(0.003² + 0.442² + 0.004²), which is rounded to 0.44 eV.

Against the pure elements, with E_F = 0, E_f = −16.962 + (1.332) − (−11.085) + (+3)(0.310) = −3.61 ± 0.44 eV. It becomes −3.61 − (−2.35) = −1.26 eV when fixed by the rival phases.

##### Charge +2

VASP printed this energy after each step of the relaxation, in eV, and then these last iterations.

```
   1 F= -.11144523E+04 E0= -.11144523E+04  d E =-.888897E-12  mag=     1.0011
   1 F= -.11151977E+04 E0= -.11151977E+04  d E =-.111520E+04  mag=     1.0001
   2 F= -.11152098E+04 E0= -.11152098E+04  d E =-.111521E+04  mag=     1.0000
   3 F= -.11153909E+04 E0= -.11153909E+04  d E =-.111539E+04  mag=     1.0002
   4 F= -.11153594E+04 E0= -.11153594E+04  d E =-.111536E+04  mag=     1.0001
   5 F= -.11155095E+04 E0= -.11155095E+04  d E =-.111551E+04  mag=     0.9999
   6 F= -.11155146E+04 E0= -.11155146E+04  d E =-.111551E+04  mag=     1.0000
   7 F= -.11155783E+04 E0= -.11155783E+04  d E =-.111558E+04  mag=     1.0000
   8 F= -.11155829E+04 E0= -.11155829E+04  d E =-.111558E+04  mag=     1.0000
   9 F= -.11156184E+04 E0= -.11156184E+04  d E =-.111562E+04  mag=     1.0001
  10 F= -.11156379E+04 E0= -.11156379E+04  d E =-.111564E+04  mag=     0.9999
  11 F= -.11156763E+04 E0= -.11156763E+04  d E =-.111568E+04  mag=     0.9999
  12 F= -.11156978E+04 E0= -.11156978E+04  d E =-.111570E+04  mag=     1.0000
  13 F= -.11157293E+04 E0= -.11157293E+04  d E =-.111573E+04  mag=     1.0000
  14 F= -.11157436E+04 E0= -.11157436E+04  d E =-.111574E+04  mag=     1.0001
  15 F= -.11157576E+04 E0= -.11157576E+04  d E =-.111576E+04  mag=     0.9999
  16 F= -.11157642E+04 E0= -.11157642E+04  d E =-.111576E+04  mag=     1.0000
  17 F= -.11157727E+04 E0= -.11157727E+04  d E =-.111577E+04  mag=     1.0001
  18 F= -.11157758E+04 E0= -.11157758E+04  d E =-.111578E+04  mag=     1.0001
  19 F= -.11157800E+04 E0= -.11157800E+04  d E =-.111578E+04  mag=     0.9998
  20 F= -.11157817E+04 E0= -.11157817E+04  d E =-.111578E+04  mag=     0.9999
  21 F= -.11157848E+04 E0= -.11157848E+04  d E =-.111578E+04  mag=     0.9999
  22 F= -.11157870E+04 E0= -.11157870E+04  d E =-.111579E+04  mag=     1.0001
  23 F= -.11157882E+04 E0= -.11157882E+04  d E =-.111579E+04  mag=     1.0000
  24 F= -.11157903E+04 E0= -.11157903E+04  d E =-.111579E+04  mag=     1.0002
  25 F= -.11157908E+04 E0= -.11157908E+04  d E =-.111579E+04  mag=     1.0000
  26 F= -.11157930E+04 E0= -.11157930E+04  d E =-.111579E+04  mag=     1.0001
  27 F= -.11157921E+04 E0= -.11157921E+04  d E =-.111579E+04  mag=     0.9999
  28 F= -.11157938E+04 E0= -.11157938E+04  d E =-.111579E+04  mag=     1.0000
  29 F= -.11157938E+04 E0= -.11157938E+04  d E =-.111579E+04  mag=     1.0000
  30 F= -.11157952E+04 E0= -.11157952E+04  d E =-.111580E+04  mag=     1.0001
   1 F= -.11157952E+04 E0= -.11157952E+04  d E =-.388084E-11  mag=     1.0000

       N       E                     dE             d eps       ncg     rms          rms(c)
...
DAV:   4    -0.111580011301E+04    0.12865E-01   -0.34664E-01  1368   0.145E+00    0.447E-01
DAV:   5    -0.111580054568E+04   -0.43267E-03   -0.26300E-02  1184   0.431E-01    0.393E-01
DAV:   6    -0.111579802419E+04    0.25215E-02   -0.41649E-03  1096   0.195E-01    0.252E-01
DAV:   7    -0.111579508830E+04    0.29359E-02   -0.74683E-03  1224   0.326E-01    0.867E-02
DAV:   8    -0.111579530185E+04   -0.21354E-03   -0.43150E-03  1056   0.148E-01    0.848E-02
DAV:   9    -0.111579524948E+04    0.52366E-04   -0.23229E-04   560   0.688E-02
   1 F= -.11157952E+04 E0= -.11157952E+04  d E =-.388084E-11  mag=     1.0000

  free  energy   TOTEN  =     -1115.79524948 eV
  energy  without entropy=    -1115.79524948  energy(sigma->0) =    -1115.79524948
```

It has 1 electron more than the nominal charges would give. It started from PET-MAD's structure, with the bonds round one or two ions bent to hold the extra charge, slightly shaken. In 32 steps F fell by 1.34 eV, E0 ended at −1115.7952 eV, and the largest force ended at 0.078 eV/Å. The cell's moment is 1.00 μB, against 2.00 without the defect. The relaxation and the second sampling of k took 80 min of wall time on 16 CPU cores.

Its atoms are H 1 to 56, Sc 57 to 59, Fe 60 to 61, Co 62 to 63, Ga 64 to 65 and Cs 66 to 97. These are the relaxed atoms nearest to the defect, and any others that moved far, with the moments that VASP found in their spheres.

| Atom | From the defect (Å) | Offset x, y, z (Å) | Moved (Å) | Moment (μB) |
|---|---|---|---|---|
| Sc59 (the defect's) | 0.00 | 0.00 0.00 0.00 |  | 0.00 |
| H28 | 1.97 | −0.83 0.51 −1.72 | 2.68 | 0.00 |
| H33 | 1.98 | 0.69 −1.73 −0.65 | 1.93 | 0.00 |
| H25 | 2.03 | −1.43 −0.85 1.17 | 0.60 | 0.00 |
| H6 | 2.03 | 0.75 −0.07 1.89 | 0.32 | 0.00 |
| H19 | 2.03 | 1.06 1.73 0.15 | 0.40 | 0.00 |
| H38 | 2.21 | −1.02 1.41 1.36 | 0.59 | 0.00 |
| Fe61 | 2.48 | −0.79 0.13 2.35 | 0.32 | 0.00 |
| Sc57 | 3.19 | 0.85 2.17 2.18 | 0.15 | 0.00 |
| H1 | 3.57 | −0.65 −1.14 3.32 | 0.13 | 0.00 |
| H44 | 3.71 | −0.20 1.08 3.55 | 0.20 | 0.00 |
| H12 | 3.74 | −2.25 0.34 2.97 | 0.44 | 0.00 |
| Cs87 | 3.77 | −1.58 3.31 −0.88 | 0.40 | 0.00 |
| H17 | 3.95 | 3.35 1.35 −1.60 | 0.52 | 0.00 |
| Cs78 | 4.33 | −3.64 −2.14 −0.97 | 0.49 | 0.00 |
| H51 | 4.38 | −3.94 1.18 −1.51 | 0.61 | 0.00 |
| Cs69 | 4.47 | 3.48 −1.93 −2.04 | 2.45 | 0.00 |
| Cs66 | 4.94 | 1.46 2.17 −4.19 | 0.37 | 0.00 |
| Cs96 | 4.99 | −2.51 0.62 −4.27 | 0.47 | 0.00 |
| H37 | 5.00 | 4.53 −1.78 1.15 | 0.35 | 0.00 |
| Cs76 | 5.23 | 2.89 4.29 −0.76 | 0.34 | 0.00 |
| Cs97 | 5.37 | −3.42 −2.39 3.39 | 0.35 | 0.00 |
| H55 | 5.51 | −1.69 3.41 −3.99 | 0.49 | 0.00 |
| H8 | 5.89 | 4.47 0.58 −3.79 | 0.69 | 0.00 |

These pairs are much closer than any of their kind in the perfect crystal: Sc–Sc at 3.19 Å.

VASP's levels round the last filled one were these, in eV.

```
 spin component 1
 k-point     1 :       0.2300   -0.2720    0.4170
  band No.  band energies     occupation
    213       0.0453      1.00000
    214       0.0740      1.00000
    215       0.0887      1.00000
    216       0.1286      1.00000
    217       0.1804      1.00000
    218       0.2290      1.00000
    219       2.2985      0.00000
    220       2.4699      0.00000
    221       2.5649      0.00000
    222       2.8060      0.00000
    223       2.8510      0.00000
    224       2.9273      0.00000
 spin component 2
 k-point     1 :       0.2300   -0.2720    0.4170
  band No.  band energies     occupation
    212       0.0874      1.00000
    213       0.1273      1.00000
    214       0.1798      1.00000
    215       0.2285      1.00000
    216       0.3624      1.00000
    217       0.5298      1.00000
    218       2.2991      0.00000
    219       2.4707      0.00000
    220       2.5655      0.00000
    221       2.7974      0.00000
    222       2.8710      0.00000
    223       2.9263      0.00000
```

The mean potential at the atoms differs from the perfect cell's so that −0.085 eV is added to each, and the perfect cell's highest filled level, 0.297 eV, is taken away. The shares are from VASP's projections on the atoms.

| Spin | Band | Level (eV) | Filling | Atoms spanned | Largest shares |
|---|---|---|---|---|---|
| up | 218 | −0.15 | 1.00 | 1.2 | Fe61 90%, Co63 3%, Sc59 3% |
| up | 219 | 1.92 | 0.00 | 2.4 | Sc59 59%, Sc57 24%, Fe61 9% |
| up | 220 | 2.09 | 0.00 | 1.9 | Sc59 72%, Fe61 8%, Sc57 5% |
| up | 221 | 2.18 | 0.00 | 2.4 | Sc59 64%, Sc57 11%, Fe61 7% |
| down | 217 | 0.15 | 1.00 | 1.1 | Fe60 94% |
| down | 218 | 1.92 | 0.00 | 2.4 | Sc59 59%, Sc57 24%, Fe61 9% |
| down | 219 | 2.09 | 0.00 | 1.9 | Sc59 72%, Fe61 8%, Sc57 5% |
| down | 220 | 2.18 | 0.00 | 2.4 | Sc59 64%, Sc57 11%, Fe61 7% |

VASP's potentials at the atoms were these, in eV.

```
       1 -35.5602       2 -36.1149       3 -34.1135       4 -37.3411       5 -34.2091
       6 -36.9655       7 -34.2617       8 -37.2334       9 -34.3055      10 -36.3890
      11 -36.4824      12 -35.5722      13 -34.1371      14 -34.0663      15 -36.5016
      16 -36.3904      17 -37.2909      18 -34.1960      19 -36.3827      20 -36.4919
      21 -35.2604      22 -34.1395      23 -37.3189      24 -36.0511      25 -36.5792
      26 -36.1516      27 -34.1005      28 -35.6111      29 -35.8076      30 -36.1839
      31 -34.3894      32 -37.2489      33 -35.6398      34 -36.1754      35 -34.1166
      36 -37.1019      37 -34.1302      38 -36.9007      39 -36.5865      40 -35.8676
      41 -34.0617      42 -34.1453      43 -36.5584      44 -36.4527      45 -37.2715
      46 -34.3124      47 -35.1420      48 -36.4308      49 -35.2445      50 -34.3481
      51 -37.3337      52 -36.0811      53 -35.7161      54 -36.1058      55 -34.3175
      56 -34.0299      57 -54.2170      58 -53.9906      59 -54.6677      60 -52.3497
      61 -52.0198      62 -91.3766      63 -91.4265      64 -73.8187      65 -73.7466
      66 -56.6755      67 -56.3019      68 -56.2475      69 -56.2162      70 -55.7351
      71 -56.2194      72 -55.6472      73 -56.3118      74 -56.4014      75 -55.9784
      76 -56.0490      77 -55.9199      78 -56.3697      79 -56.2624      80 -55.8467
      81 -56.1808      82 -56.2530      83 -55.9690      84 -56.3707      85 -55.9434
      86 -55.8060      87 -56.2763      88 -55.7256      89 -56.1144      90 -56.0765
      91 -56.1349      92 -56.1292      93 -56.3326      94 -56.2675      95 -56.4322
      96 -55.9596      97 -56.3127
```

The point-charge model gives +0.616 eV for the images. Beyond 6.05 Å the 55 far atoms' potentials differ from the model's by −0.046 V, with a scatter of 0.069 V. So E_corr = 0.616 − (+2)(−0.046) = +0.708 eV.

E_defect − E_perfect = −1115.7952 − (−1099.7685) = −16.027 eV.

With the second sampling of k the same atoms gave this.

```
   1 F= -.11157895E+04 E0= -.11157895E+04  d E =-.271750E-41  mag=     0.9998
```

There the difference is −1115.7894 − (−1099.7644) = −16.025 eV. The error bar is √(0.002² + 0.139² + 0.004²), which is rounded to 0.14 eV.

Against the pure elements, with E_F = 0, E_f = −16.027 + (0.708) − (−11.085) + (+2)(0.310) = −3.61 ± 0.14 eV. It becomes −3.61 − (−2.35) = −1.26 eV when fixed by the rival phases.

##### Charge +1

VASP printed this energy after each step of the relaxation, in eV, and then these last iterations.

```
   1 F= -.11117977E+04 E0= -.11117977E+04  d E =-.400016E-21  mag=    -1.9978
   1 F= -.11128671E+04 E0= -.11128671E+04  d E =-.111287E+04  mag=    -1.9998
   2 F= -.11128297E+04 E0= -.11128297E+04  d E =-.111283E+04  mag=    -2.0000
   3 F= -.11131383E+04 E0= -.11131383E+04  d E =-.111314E+04  mag=    -2.0000
   4 F= -.11132410E+04 E0= -.11132410E+04  d E =-.111324E+04  mag=    -1.9999
   5 F= -.11133477E+04 E0= -.11133477E+04  d E =-.111335E+04  mag=    -2.0000
   6 F= -.11133407E+04 E0= -.11133407E+04  d E =-.111334E+04  mag=    -2.0001
   7 F= -.11133986E+04 E0= -.11133986E+04  d E =-.111340E+04  mag=    -2.0000
   8 F= -.11133905E+04 E0= -.11133905E+04  d E =-.111339E+04  mag=    -2.0000
   9 F= -.11134347E+04 E0= -.11134347E+04  d E =-.111343E+04  mag=    -2.0000
  10 F= -.11134358E+04 E0= -.11134358E+04  d E =-.111344E+04  mag=    -2.0000
  11 F= -.11134614E+04 E0= -.11134614E+04  d E =-.111346E+04  mag=    -2.0000
  12 F= -.11134688E+04 E0= -.11134688E+04  d E =-.111347E+04  mag=    -2.0001
  13 F= -.11134865E+04 E0= -.11134865E+04  d E =-.111349E+04  mag=    -2.0000
  14 F= -.11134962E+04 E0= -.11134962E+04  d E =-.111350E+04  mag=    -2.0000
  15 F= -.11135141E+04 E0= -.11135141E+04  d E =-.111351E+04  mag=    -2.0000
  16 F= -.11135258E+04 E0= -.11135258E+04  d E =-.111353E+04  mag=    -2.0000
  17 F= -.11135357E+04 E0= -.11135357E+04  d E =-.111354E+04  mag=    -2.0000
  18 F= -.11135399E+04 E0= -.11135399E+04  d E =-.111354E+04  mag=    -2.0000
  19 F= -.11135472E+04 E0= -.11135472E+04  d E =-.111355E+04  mag=    -2.0000
  20 F= -.11135507E+04 E0= -.11135507E+04  d E =-.111355E+04  mag=    -2.0000
  21 F= -.11135540E+04 E0= -.11135540E+04  d E =-.111355E+04  mag=    -2.0000
  22 F= -.11135558E+04 E0= -.11135558E+04  d E =-.111356E+04  mag=    -2.0000
  23 F= -.11135575E+04 E0= -.11135575E+04  d E =-.111356E+04  mag=    -2.0000
  24 F= -.11135581E+04 E0= -.11135581E+04  d E =-.111356E+04  mag=    -2.0000
  25 F= -.11135590E+04 E0= -.11135590E+04  d E =-.111356E+04  mag=    -2.0000
  26 F= -.11135607E+04 E0= -.11135607E+04  d E =-.111356E+04  mag=    -2.0000
   1 F= -.11135605E+04 E0= -.11135605E+04  d E =-.121390E-12  mag=    -2.0000

       N       E                     dE             d eps       ncg     rms          rms(c)
...
DAV:   4    -0.111356321954E+04    0.79311E-02   -0.11793E-01  1264   0.779E-01    0.226E-01
DAV:   5    -0.111356366296E+04   -0.44342E-03   -0.11957E-02  1112   0.266E-01    0.222E-01
DAV:   6    -0.111356233727E+04    0.13257E-02   -0.15731E-03   984   0.144E-01    0.147E-01
DAV:   7    -0.111356056796E+04    0.17693E-02   -0.28690E-03   952   0.214E-01    0.644E-02
DAV:   8    -0.111356059171E+04   -0.23751E-04   -0.30379E-03  1064   0.122E-01    0.631E-02
DAV:   9    -0.111356054306E+04    0.48652E-04   -0.19827E-04   560   0.594E-02
   1 F= -.11135605E+04 E0= -.11135605E+04  d E =-.121390E-12  mag=    -2.0000

  free  energy   TOTEN  =     -1113.56054306 eV
  energy  without entropy=    -1113.56054306  energy(sigma->0) =    -1113.56054306
```

It has 2 electrons more than the nominal charges would give. It started from PET-MAD's structure, with the bonds round one or two ions bent to hold the extra charge, slightly shaken. In 28 steps F fell by 1.76 eV, E0 ended at −1113.5605 eV, and the largest force ended at 0.104 eV/Å. The cell's moment is −2.00 μB, against 2.00 without the defect. The relaxation and the second sampling of k took 78 min of wall time on 16 CPU cores.

Its atoms are H 1 to 56, Sc 57 to 59, Fe 60 to 61, Co 62 to 63, Ga 64 to 65 and Cs 66 to 97. These are the relaxed atoms nearest to the defect, and any others that moved far, with the moments that VASP found in their spheres.

| Atom | From the defect (Å) | Offset x, y, z (Å) | Moved (Å) | Moment (μB) |
|---|---|---|---|---|
| Sc59 (the defect's) | 0.00 | 0.00 0.00 0.00 |  | −0.47 |
| H28 | 2.06 | −0.15 0.64 −1.95 | 2.21 | 0.00 |
| H6 | 2.07 | 0.80 −0.10 1.91 | 0.25 | 0.00 |
| H33 | 2.08 | 0.21 −1.92 −0.78 | 1.57 | 0.00 |
| H19 | 2.11 | 1.09 1.79 0.20 | 0.34 | 0.00 |
| H25 | 2.11 | −1.39 −0.85 1.35 | 0.46 | 0.00 |
| H38 | 2.26 | −0.94 1.41 1.50 | 0.52 | 0.00 |
| Fe61 | 2.62 | −0.72 0.13 2.51 | 0.23 | −0.02 |
| Sc57 | 3.20 | 0.96 2.10 2.22 | 0.16 | −0.05 |
| Cs87 | 3.63 | −1.36 3.26 −0.83 | 0.39 | −0.01 |
| H1 | 3.71 | −0.52 −1.16 3.49 | 0.06 | 0.00 |
| H44 | 3.83 | −0.04 1.08 3.68 | 0.18 | 0.00 |
| H12 | 3.90 | −2.15 0.38 3.23 | 0.27 | 0.00 |
| Cs84 | 3.97 | −0.01 −3.57 1.74 | 0.18 | 0.00 |
| Cs78 | 4.12 | −3.40 −2.17 −0.83 | 0.39 | 0.00 |
| H17 | 4.15 | 3.61 1.43 −1.47 | 0.38 | 0.00 |
| Cs69 | 4.18 | 3.36 −1.82 −1.71 | 2.08 | −0.01 |
| H51 | 4.21 | −3.77 1.16 −1.45 | 0.59 | 0.00 |
| Cs96 | 4.78 | −2.29 0.65 −4.14 | 0.41 | 0.00 |
| Cs66 | 4.91 | 1.67 2.17 −4.08 | 0.31 | 0.00 |
| Cs74 | 5.00 | −0.40 −2.76 −4.15 | 0.33 | 0.00 |
| H37 | 5.19 | 4.69 −1.83 1.26 | 0.38 | 0.00 |
| Cs76 | 5.25 | 3.00 4.26 −0.65 | 0.33 | 0.00 |
| Cs97 | 5.33 | −3.28 −2.34 3.49 | 0.32 | 0.00 |

On the way, 1 of the magnetic ions' moments turned over, so this energy also has that change of spin order in it.

These pairs are much closer than any of their kind in the perfect crystal: Sc–Sc at 3.20 Å.

VASP's levels round the last filled one were these, in eV.

```
 spin component 1
 k-point     1 :       0.2300   -0.2720    0.4170
  band No.  band energies     occupation
    212       0.1655      1.00000
    213       0.2632      1.00000
    214       0.4262      1.00000
    215       0.4270      1.00000
    216       0.6632      1.00000
    217       0.6847      1.00000
    218       2.7195      0.00000
    219       2.8028      0.00000
    220       2.8959      0.00000
    221       2.9390      0.00000
    222       3.0116      0.00000
    223       3.0948      0.00000
 spin component 2
 k-point     1 :       0.2300   -0.2720    0.4170
  band No.  band energies     occupation
    214       0.1292      1.00000
    215       0.1652      1.00000
    216       0.4163      1.00000
    217       0.6331      1.00000
    218       0.7098      1.00000
    219       2.0962      1.00000
    220       2.7227      0.00000
    221       2.7620      0.00000
    222       2.8330      0.00000
    223       2.9573      0.00000
    224       3.0271      0.00000
    225       3.0710      0.00000
```

The mean potential at the atoms differs from the perfect cell's so that −0.103 eV is added to each, and the perfect cell's highest filled level, 0.297 eV, is taken away. The shares are from VASP's projections on the atoms.

| Spin | Band | Level (eV) | Filling | Atoms spanned | Largest shares |
|---|---|---|---|---|---|
| up | 216 | 0.26 | 1.00 | 1.1 | Fe61 94% |
| up | 217 | 0.28 | 1.00 | 1.1 | Fe61 95% |
| up | 218 | 2.32 | 0.00 | 3.3 | Fe60 39%, Sc58 36%, Co62 13% |
| down | 217 | 0.23 | 1.00 | 1.2 | Fe61 93%, Sc59 3% |
| down | 218 | 0.31 | 1.00 | 1.1 | Fe61 94% |
| down | 219 | 1.70 | 1.00 | 1.7 | Sc59 75%, Fe61 9%, Sc57 8% |
| down | 220 | 2.32 | 0.00 | 6.4 | Fe60 26%, Co62 25%, Sc58 15% |

VASP's potentials at the atoms were these, in eV.

```
       1 -35.2442       2 -36.1801       3 -34.2265       4 -37.4648       5 -34.3009
       6 -36.4020       7 -34.2452       8 -37.2304       9 -34.3738      10 -36.4970
      11 -36.5747      12 -35.2180      13 -34.1237      14 -34.1664      15 -36.5565
      16 -36.4822      17 -37.3575      18 -34.2600      19 -35.7714      20 -36.3759
      21 -35.0685      22 -34.2932      23 -37.3764      24 -36.1330      25 -35.9416
      26 -36.0718      27 -34.2047      28 -35.1104      29 -35.9254      30 -36.1045
      31 -34.3550      32 -37.2931      33 -35.2094      34 -36.2747      35 -34.2419
      36 -37.2061      37 -34.2023      38 -36.4348      39 -36.4545      40 -35.9740
      41 -34.1313      42 -34.1627      43 -36.4033      44 -36.0954      45 -37.3342
      46 -34.3762      47 -35.2241      48 -36.5255      49 -35.2699      50 -34.3477
      51 -37.3832      52 -35.9751      53 -35.8172      54 -36.1561      55 -34.3226
      56 -34.1404      57 -53.8210      58 -54.0735      59 -53.4247      60 -52.4499
      61 -51.5224      62 -91.4452      63 -91.3043      64 -73.8728      65 -73.8114
      66 -56.6004      67 -56.2942      68 -56.3391      69 -56.3516      70 -55.8584
      71 -56.3093      72 -55.7600      73 -56.1961      74 -56.4430      75 -55.9593
      76 -56.1183      77 -56.0359      78 -56.3779      79 -56.3952      80 -55.9050
      81 -56.2798      82 -56.3427      83 -56.0639      84 -56.2840      85 -56.0925
      86 -55.7885      87 -56.2669      88 -55.7072      89 -56.2333      90 -56.0977
      91 -56.2207      92 -56.2044      93 -56.2792      94 -56.2787      95 -56.3742
      96 -56.0057      97 -56.2554
```

The point-charge model gives +0.154 eV for the images. Beyond 6.05 Å the 57 far atoms' potentials differ from the model's by −0.043 V, with a scatter of 0.069 V. So E_corr = 0.154 − (+1)(−0.043) = +0.197 eV.

E_defect − E_perfect = −1113.5605 − (−1099.7685) = −13.792 eV.

With the second sampling of k the same atoms gave this.

```
   1 F= -.11135558E+04 E0= -.11135558E+04  d E =-.957610E-58  mag=    -2.0000
```

There the difference is −1113.5557 − (−1099.7644) = −13.791 eV. The error bar is √(0.001² + 0.069² + 0.002²), which is rounded to 0.07 eV.

Against the pure elements, with E_F = 0, E_f = −13.792 + (0.197) − (−11.085) + (+1)(0.310) = −2.20 ± 0.07 eV. It becomes −2.20 − (−2.35) = 0.15 eV when fixed by the rival phases.

##### Charge 0

VASP printed this energy after each step of the relaxation, in eV, and then these last iterations.

```
   1 F= -.11091988E+04 E0= -.11091988E+04  d E =-.819773E-26  mag=     1.0000
   1 F= -.11105181E+04 E0= -.11105181E+04  d E =-.111052E+04  mag=     1.0000
   2 F= -.11104921E+04 E0= -.11104921E+04  d E =-.111049E+04  mag=     1.0000
   3 F= -.11108550E+04 E0= -.11108550E+04  d E =-.111086E+04  mag=     1.0000
   4 F= -.11109424E+04 E0= -.11109424E+04  d E =-.111094E+04  mag=     1.0000
   5 F= -.11110535E+04 E0= -.11110535E+04  d E =-.111105E+04  mag=     1.0000
   6 F= -.11110867E+04 E0= -.11110867E+04  d E =-.111109E+04  mag=     1.0000
   7 F= -.11111340E+04 E0= -.11111340E+04  d E =-.111113E+04  mag=     1.0000
   8 F= -.11111417E+04 E0= -.11111417E+04  d E =-.111114E+04  mag=     1.0000
   9 F= -.11111858E+04 E0= -.11111858E+04  d E =-.111119E+04  mag=     1.0000
  10 F= -.11111930E+04 E0= -.11111930E+04  d E =-.111119E+04  mag=     1.0000
  11 F= -.11112206E+04 E0= -.11112206E+04  d E =-.111122E+04  mag=     1.0000
  12 F= -.11112296E+04 E0= -.11112296E+04  d E =-.111123E+04  mag=     1.0000
  13 F= -.11112545E+04 E0= -.11112545E+04  d E =-.111125E+04  mag=     1.0000
  14 F= -.11112602E+04 E0= -.11112602E+04  d E =-.111126E+04  mag=     1.0000
  15 F= -.11112867E+04 E0= -.11112867E+04  d E =-.111129E+04  mag=     1.0000
  16 F= -.11112842E+04 E0= -.11112842E+04  d E =-.111128E+04  mag=     1.0000
  17 F= -.11113044E+04 E0= -.11113044E+04  d E =-.111130E+04  mag=     1.0000
  18 F= -.11112974E+04 E0= -.11112974E+04  d E =-.111130E+04  mag=     1.0000
  19 F= -.11113177E+04 E0= -.11113177E+04  d E =-.111132E+04  mag=     1.0000
  20 F= -.11113105E+04 E0= -.11113105E+04  d E =-.111131E+04  mag=     1.0000
  21 F= -.11113200E+04 E0= -.11113200E+04  d E =-.111132E+04  mag=     1.0000
  22 F= -.11112554E+04 E0= -.11112554E+04  d E =-.111126E+04  mag=     1.0000
  23 F= -.11113233E+04 E0= -.11113233E+04  d E =-.111132E+04  mag=     1.0000
  24 F= -.11113202E+04 E0= -.11113202E+04  d E =-.111132E+04  mag=     1.0000
  25 F= -.11113262E+04 E0= -.11113262E+04  d E =-.111133E+04  mag=     1.0000
  26 F= -.11113165E+04 E0= -.11113165E+04  d E =-.111132E+04  mag=     1.0000
  27 F= -.11113261E+04 E0= -.11113261E+04  d E =-.111133E+04  mag=     1.0000
  28 F= -.11112093E+04 E0= -.11112093E+04  d E =-.111121E+04  mag=     1.0000
  29 F= -.11113267E+04 E0= -.11113267E+04  d E =-.111133E+04  mag=     1.0000
  30 F= -.11113270E+04 E0= -.11113270E+04  d E =-.111133E+04  mag=     1.0000
   1 F= -.11113277E+04 E0= -.11113277E+04  d E =-.122303E-18  mag=     1.0000

       N       E                     dE             d eps       ncg     rms          rms(c)
DAV:   1    -0.111132765231E+04   -0.11113E+04   -0.10134E-04   512   0.318E-02    0.196E-02
DAV:   2    -0.111132765455E+04   -0.22393E-05   -0.26456E-05   512   0.185E-02    0.169E-02
DAV:   3    -0.111132765555E+04   -0.10051E-05   -0.12824E-05   488   0.114E-02
   1 F= -.11113277E+04 E0= -.11113277E+04  d E =-.122303E-18  mag=     1.0000

  free  energy   TOTEN  =     -1111.32765555 eV
  energy  without entropy=    -1111.32765555  energy(sigma->0) =    -1111.32765555
```

It has 3 electrons more than the nominal charges would give. It started from PET-MAD's structure, with the bonds round one or two ions bent to hold the extra charge, slightly shaken. In 32 steps F fell by 2.13 eV, E0 ended at −1111.3277 eV, and the largest force ended at 0.157 eV/Å. The cell's moment is 1.00 μB, against 2.00 without the defect. The relaxation and the second sampling of k took 110 min of wall time on 16 CPU cores.

Its atoms are H 1 to 56, Sc 57 to 59, Fe 60 to 61, Co 62 to 63, Ga 64 to 65 and Cs 66 to 97. These are the relaxed atoms nearest to the defect, and any others that moved far, with the moments that VASP found in their spheres.

| Atom | From the defect (Å) | Offset x, y, z (Å) | Moved (Å) | Moment (μB) |
|---|---|---|---|---|
| Sc59 (the defect's) | 0.00 | 0.00 0.00 0.00 |  | 0.48 |
| H28 | 2.05 | −0.11 0.65 −1.94 | 2.24 | 0.00 |
| H33 | 2.07 | 0.24 −1.91 −0.75 | 1.59 | 0.00 |
| H6 | 2.08 | 0.82 −0.10 1.91 | 0.22 | 0.00 |
| H19 | 2.10 | 1.11 1.78 0.20 | 0.36 | 0.00 |
| H25 | 2.11 | −1.36 −0.86 1.36 | 0.45 | 0.00 |
| H38 | 2.26 | −0.91 1.41 1.51 | 0.51 | 0.00 |
| Fe61 | 2.62 | −0.69 0.13 2.52 | 0.22 | 0.02 |
| Sc57 | 3.20 | 1.02 2.08 2.22 | 0.17 | 0.05 |
| Cs87 | 3.63 | −1.32 3.28 −0.81 | 0.39 | 0.01 |
| H1 | 3.73 | −0.49 −1.16 3.51 | 0.07 | 0.00 |
| H44 | 3.84 | 0.00 1.08 3.68 | 0.19 | 0.00 |
| H12 | 3.89 | −2.12 0.38 3.24 | 0.26 | 0.00 |
| Cs84 | 3.98 | 0.02 −3.57 1.75 | 0.15 | 0.00 |
| Cs78 | 4.10 | −3.35 −2.22 −0.80 | 0.35 | 0.00 |
| H51 | 4.12 | −3.71 1.09 −1.42 | 0.52 | 0.00 |
| Cs69 | 4.15 | 3.36 −1.78 −1.66 | 2.00 | 0.01 |
| H17 | 4.21 | 3.64 1.47 −1.53 | 0.42 | 0.00 |
| Cs96 | 4.75 | −2.24 0.62 −4.14 | 0.41 | 0.00 |
| Cs66 | 4.93 | 1.68 2.17 −4.09 | 0.36 | 0.00 |
| H37 | 5.22 | 4.73 −1.80 1.26 | 0.35 | 0.00 |
| Cs76 | 5.33 | 3.10 4.28 −0.63 | 0.34 | 0.00 |
| H55 | 5.43 | −1.55 3.46 −3.89 | 0.57 | 0.00 |
| H8 | 5.93 | 4.64 0.44 −3.65 | 0.56 | 0.00 |

These pairs are much closer than any of their kind in the perfect crystal: Sc–Sc at 3.20 Å.

VASP's levels round the last filled one were these, in eV.

```
 spin component 1
 k-point     1 :       0.2300   -0.2720    0.4170
  band No.  band energies     occupation
    214       0.5268      1.00000
    215       0.6020      1.00000
    216       1.1078      1.00000
    217       1.3609      1.00000
    218       1.3881      1.00000
    219       2.0042      1.00000
    220       2.7157      0.00000
    221       2.8818      0.00000
    222       2.9474      0.00000
    223       3.0014      0.00000
    224       3.0329      0.00000
    225       3.0904      0.00000
 spin component 2
 k-point     1 :       0.2300   -0.2720    0.4170
  band No.  band energies     occupation
    213       0.3183      1.00000
    214       0.5571      1.00000
    215       0.5781      1.00000
    216       1.1092      1.00000
    217       1.3627      1.00000
    218       1.3892      1.00000
    219       2.8195      0.00000
    220       2.8747      0.00000
    221       2.9694      0.00000
    222       3.0034      0.00000
    223       3.0619      0.00000
    224       3.1171      0.00000
```

The mean potential at the atoms differs from the perfect cell's so that −0.162 eV is added to each, and the perfect cell's highest filled level, 0.297 eV, is taken away. The shares are from VASP's projections on the atoms.

| Spin | Band | Level (eV) | Filling | Atoms spanned | Largest shares |
|---|---|---|---|---|---|
| up | 215 | 0.14 | 1.00 | 1.1 | Fe61 94% |
| up | 216 | 0.65 | 1.00 | 1.2 | Fe60 93%, Sc58 5% |
| up | 217 | 0.90 | 1.00 | 1.1 | Fe60 96% |
| up | 218 | 0.93 | 1.00 | 1.1 | Fe60 96% |
| up | 219 | 1.54 | 1.00 | 1.7 | Sc59 76%, Fe61 9%, Sc57 8% |
| up | 220 | 2.26 | 0.00 | 5.6 | Sc57 33%, Sc59 21%, Co63 13% |
| down | 215 | 0.12 | 1.00 | 1.1 | Fe61 95% |
| down | 216 | 0.65 | 1.00 | 1.2 | Fe60 93%, Sc58 5% |
| down | 217 | 0.90 | 1.00 | 1.1 | Fe60 96% |
| down | 218 | 0.93 | 1.00 | 1.1 | Fe60 96% |
| down | 219 | 2.36 | 0.00 | 3.5 | Sc57 49%, Co63 18%, Sc59 9% |

E_defect − E_perfect = −1111.3277 − (−1099.7685) = −11.559 eV.

With the second sampling of k the same atoms gave this.

```
   1 F= -.11113233E+04 E0= -.11113233E+04  d E =-.746849E-23  mag=     1.0000
```

There the difference is −1111.3233 − (−1099.7644) = −11.559 eV. The error bar is √(0.000² + 0.006²), which is rounded to 0.01 eV.

Against the pure elements, with E_F = 0, E_f = −11.559 − (−11.085) = −0.47 ± 0.01 eV. It becomes −0.47 − (−2.35) = 1.88 eV when fixed by the rival phases.

##### Charge −1

VASP printed this energy after each step of the relaxation, in eV, and then these last iterations.

```
   1 F= -.11065620E+04 E0= -.11065620E+04  d E =-.122650E-08  mag=     2.0000
   1 F= -.11080370E+04 E0= -.11080370E+04  d E =-.110804E+04  mag=     2.0000
   2 F= -.11079612E+04 E0= -.11079612E+04  d E =-.110796E+04  mag=     2.0000
   3 F= -.11083861E+04 E0= -.11083861E+04  d E =-.110839E+04  mag=     2.0000
   4 F= -.11083840E+04 E0= -.11083840E+04  d E =-.110838E+04  mag=     2.0000
   5 F= -.11085351E+04 E0= -.11085351E+04  d E =-.110854E+04  mag=     2.0000
   6 F= -.11084636E+04 E0= -.11084636E+04  d E =-.110846E+04  mag=     2.0000
   7 F= -.11086438E+04 E0= -.11086438E+04  d E =-.110864E+04  mag=     2.0000
   8 F= -.11086288E+04 E0= -.11086288E+04  d E =-.110863E+04  mag=     2.0000
   9 F= -.11086869E+04 E0= -.11086869E+04  d E =-.110869E+04  mag=     2.0000
  10 F= -.11086810E+04 E0= -.11086810E+04  d E =-.110868E+04  mag=     2.0000
  11 F= -.11087095E+04 E0= -.11087095E+04  d E =-.110871E+04  mag=     2.0000
  12 F= -.11086964E+04 E0= -.11086964E+04  d E =-.110870E+04  mag=     2.0000
  13 F= -.11087257E+04 E0= -.11087257E+04  d E =-.110873E+04  mag=     2.0000
  14 F= -.11087147E+04 E0= -.11087147E+04  d E =-.110871E+04  mag=     2.0000
  15 F= -.11087486E+04 E0= -.11087486E+04  d E =-.110875E+04  mag=     2.0000
  16 F= -.11086927E+04 E0= -.11086927E+04  d E =-.110869E+04  mag=     2.0000
  17 F= -.11087629E+04 E0= -.11087629E+04  d E =-.110876E+04  mag=     2.0000
  18 F= -.11087751E+04 E0= -.11087751E+04  d E =-.110878E+04  mag=     2.0000
  19 F= -.11087833E+04 E0= -.11087833E+04  d E =-.110878E+04  mag=     2.0000
  20 F= -.11088038E+04 E0= -.11088038E+04  d E =-.110880E+04  mag=     2.0000
  21 F= -.11088214E+04 E0= -.11088214E+04  d E =-.110882E+04  mag=     2.0000
  22 F= -.11088464E+04 E0= -.11088464E+04  d E =-.110885E+04  mag=     2.0000
  23 F= -.11088335E+04 E0= -.11088335E+04  d E =-.110883E+04  mag=     2.0000
  24 F= -.11088739E+04 E0= -.11088739E+04  d E =-.110887E+04  mag=     2.0000
  25 F= -.11088681E+04 E0= -.11088681E+04  d E =-.110887E+04  mag=     2.0000
  26 F= -.11088957E+04 E0= -.11088957E+04  d E =-.110890E+04  mag=     2.0000
  27 F= -.11088834E+04 E0= -.11088834E+04  d E =-.110888E+04  mag=     2.0000
  28 F= -.11089051E+04 E0= -.11089051E+04  d E =-.110891E+04  mag=     2.0000
  29 F= -.11088571E+04 E0= -.11088571E+04  d E =-.110886E+04  mag=     2.0000
  30 F= -.11089180E+04 E0= -.11089180E+04  d E =-.110892E+04  mag=     2.0000
  31 F= -.11089230E+04 E0= -.11089230E+04  d E =-.110892E+04  mag=     2.0000
  32 F= -.11089253E+04 E0= -.11089253E+04  d E =-.110893E+04  mag=     2.0000
  33 F= -.11089283E+04 E0= -.11089283E+04  d E =-.110893E+04  mag=     2.0000
  34 F= -.11089302E+04 E0= -.11089302E+04  d E =-.110893E+04  mag=     2.0000
  35 F= -.11089369E+04 E0= -.11089369E+04  d E =-.110894E+04  mag=     2.0000
  36 F= -.11089404E+04 E0= -.11089404E+04  d E =-.110894E+04  mag=     2.0000
  37 F= -.11089390E+04 E0= -.11089390E+04  d E =-.110894E+04  mag=     2.0000
  38 F= -.11089262E+04 E0= -.11089262E+04  d E =-.110893E+04  mag=     2.0000
  39 F= -.11089277E+04 E0= -.11089277E+04  d E =-.110893E+04  mag=     2.0000
  40 F= -.11089276E+04 E0= -.11089276E+04  d E =-.110893E+04  mag=     2.0000
  41 F= -.11089341E+04 E0= -.11089341E+04  d E =-.110893E+04  mag=     2.0000
  42 F= -.11089268E+04 E0= -.11089268E+04  d E =-.110893E+04  mag=     2.0000
   1 F= -.11089280E+04 E0= -.11089280E+04  d E =-.745373E-12  mag=     2.0000

       N       E                     dE             d eps       ncg     rms          rms(c)
DAV:   1    -0.110892797635E+04   -0.11089E+04   -0.27209E-04   592   0.428E-02    0.384E-02
DAV:   2    -0.110892798022E+04   -0.38667E-05   -0.45434E-05   544   0.223E-02    0.253E-02
DAV:   3    -0.110892798202E+04   -0.18060E-05   -0.20691E-05   496   0.149E-02
   1 F= -.11089280E+04 E0= -.11089280E+04  d E =-.745373E-12  mag=     2.0000

  free  energy   TOTEN  =     -1108.92798202 eV
  energy  without entropy=    -1108.92798202  energy(sigma->0) =    -1108.92798202
```

It has 4 electrons more than the nominal charges would give. It started from PET-MAD's structure, with the bonds round one or two ions bent to hold the extra charge, slightly shaken. In 44 steps F fell by 2.37 eV, E0 ended at −1108.9280 eV, and the largest force ended at 0.319 eV/Å. The cell's moment is 2.00 μB, against 2.00 without the defect. The relaxation and the second sampling of k took 141 min of wall time on 16 CPU cores.

Its atoms are H 1 to 56, Sc 57 to 59, Fe 60 to 61, Co 62 to 63, Ga 64 to 65 and Cs 66 to 97. These are the relaxed atoms nearest to the defect, and any others that moved far, with the moments that VASP found in their spheres.

| Atom | From the defect (Å) | Offset x, y, z (Å) | Moved (Å) | Moment (μB) |
|---|---|---|---|---|
| Sc59 (the defect's) | 0.00 | 0.00 0.00 0.00 |  | 0.33 |
| H28 | 1.98 | −1.62 0.41 −1.06 | 3.87 | 0.00 |
| H6 | 2.04 | 0.92 −0.10 1.82 | 0.37 | −0.01 |
| H33 | 2.07 | 0.40 −1.89 −0.75 | 1.61 | 0.00 |
| H19 | 2.07 | 1.05 1.79 0.00 | 0.46 | −0.01 |
| H25 | 2.09 | −1.29 −0.89 1.38 | 0.34 | 0.00 |
| H38 | 2.21 | −0.85 1.40 1.49 | 0.39 | 0.00 |
| Fe61 | 2.55 | −0.57 0.12 2.49 | 0.18 | 0.06 |
| Sc57 | 3.14 | 1.11 2.12 2.04 | 0.26 | 0.20 |
| H1 | 3.68 | −0.33 −1.17 3.47 | 0.21 | 0.00 |
| Cs87 | 3.72 | −1.34 3.35 −0.91 | 0.35 | 0.01 |
| H44 | 3.76 | 0.17 1.10 3.59 | 0.15 | 0.00 |
| H12 | 3.79 | −1.98 0.38 3.21 | 0.09 | 0.00 |
| Cs84 | 3.98 | 0.08 −3.62 1.67 | 0.20 | 0.00 |
| Cs69 | 4.09 | 3.41 −1.50 −1.68 | 1.81 | 0.03 |
| H21 | 4.34 | 2.82 1.64 2.86 | 0.38 | 0.00 |
| H51 | 4.45 | −3.86 1.42 −1.69 | 0.81 | 0.00 |
| H17 | 4.50 | 3.78 1.67 −1.77 | 0.34 | 0.00 |
| H37 | 5.29 | 4.87 −1.71 1.13 | 0.44 | 0.00 |
| Cs66 | 5.41 | 1.85 2.37 −4.50 | 0.30 | 0.02 |
| H55 | 5.43 | −1.35 3.46 −3.96 | 0.37 | 0.00 |
| Ga65 | 5.94 | −5.14 1.41 −2.61 | 0.43 | 0.00 |
| H8 | 6.14 | 4.75 0.54 −3.86 | 0.54 | 0.00 |
| H36 | 6.29 | −5.47 −0.05 −3.11 | 0.45 | 0.00 |

These pairs are much closer than any of their kind in the perfect crystal: Sc–Sc at 3.14 Å.

VASP's levels round the last filled one were these, in eV.

```
 spin component 1
 k-point     1 :       0.2300   -0.2720    0.4170
  band No.  band energies     occupation
    215       0.6015      1.00000
    216       1.0684      1.00000
    217       1.3232      1.00000
    218       1.3531      1.00000
    219       2.0682      1.00000
    220       2.2730      1.00000
    221       2.8474      0.00000
    222       2.9015      0.00000
    223       2.9601      0.00000
    224       2.9928      0.00000
    225       3.0483      0.00000
    226       3.1526      0.00000
 spin component 2
 k-point     1 :       0.2300   -0.2720    0.4170
  band No.  band energies     occupation
    213       0.3563      1.00000
    214       0.5774      1.00000
    215       0.6104      1.00000
    216       1.0701      1.00000
    217       1.3256      1.00000
    218       1.3570      1.00000
    219       2.8535      0.00000
    220       2.9303      0.00000
    221       2.9676      0.00000
    222       3.0050      0.00000
    223       3.0476      0.00000
    224       3.1182      0.00000
```

The mean potential at the atoms differs from the perfect cell's so that −0.147 eV is added to each, and the perfect cell's highest filled level, 0.297 eV, is taken away. The shares are from VASP's projections on the atoms.

| Spin | Band | Level (eV) | Filling | Atoms spanned | Largest shares |
|---|---|---|---|---|---|
| up | 215 | 0.16 | 1.00 | 1.1 | Fe61 94% |
| up | 216 | 0.62 | 1.00 | 1.2 | Fe60 92%, Sc58 5% |
| up | 217 | 0.88 | 1.00 | 1.1 | Fe60 96% |
| up | 218 | 0.91 | 1.00 | 1.1 | Fe60 97% |
| up | 219 | 1.62 | 1.00 | 5 | Sc59 41%, Cs66 9%, Sc57 7% |
| up | 220 | 1.83 | 1.00 | 3.2 | Sc59 41%, Sc57 35%, Fe61 12% |
| up | 221 | 2.40 | 0.00 | 7.5 | Sc59 24%, Co63 20%, Co62 11% |
| down | 214 | 0.13 | 1.00 | 1.1 | Fe61 94% |
| down | 215 | 0.17 | 1.00 | 1.1 | Fe61 95% |
| down | 216 | 0.63 | 1.00 | 1.2 | Fe60 92%, Sc58 5% |
| down | 217 | 0.88 | 1.00 | 1.1 | Fe60 96% |
| down | 218 | 0.91 | 1.00 | 1.1 | Fe60 97% |
| down | 219 | 2.41 | 0.00 | 9.1 | Co63 22%, Co62 16%, Sc57 13% |

VASP's potentials at the atoms were these, in eV.

```
       1 -35.3363       2 -36.0861       3 -34.3064       4 -37.5530       5 -34.4025
       6 -36.5486       7 -34.4251       8 -37.3128       9 -34.4750      10 -35.7170
      11 -36.4284      12 -35.3427      13 -34.2885      14 -34.2166      15 -36.4359
      16 -35.7279      17 -37.3993      18 -34.3611      19 -35.7950      20 -36.5158
      21 -35.0360      22 -34.4021      23 -37.4779      24 -36.0291      25 -36.0677
      26 -36.1708      27 -34.2730      28 -35.1089      29 -34.9388      30 -36.2015
      31 -34.4474      32 -37.2270      33 -35.2242      34 -35.4619      35 -34.2571
      36 -37.3013      37 -34.3659      38 -36.5390      39 -36.5386      40 -34.9218
      41 -34.2120      42 -34.3087      43 -36.4481      44 -36.0954      45 -37.3497
      46 -34.4361      47 -35.0157      48 -36.3296      49 -34.9804      50 -34.5000
      51 -37.4257      52 -36.0915      53 -34.7841      54 -35.9844      55 -34.4658
      56 -34.2438      57 -53.6242      58 -53.5433      59 -53.5915      60 -50.9073
      61 -51.5901      62 -91.2934      63 -91.3803      64 -73.9460      65 -73.8164
      66 -56.5467      67 -56.3639      68 -56.2703      69 -56.3867      70 -55.8797
      71 -56.2757      72 -55.6291      73 -56.4141      74 -56.4284      75 -56.1043
      76 -56.2227      77 -56.0377      78 -56.3403      79 -56.4582      80 -56.0206
      81 -56.2117      82 -56.3046      83 -56.1935      84 -56.3589      85 -56.1095
      86 -55.9465      87 -56.3221      88 -55.8683      89 -56.1553      90 -56.1165
      91 -56.0147      92 -56.2708      93 -56.3781      94 -56.4067      95 -56.5137
      96 -56.0341      97 -56.4011
```

Fe60, 9.7 Å away, lies 1.6 V from the far atoms' median, and its moment has gone from 1.20 to 0.00 μB, so it holds a carrier. So the alignment leaves out H10, H16, Fe60, H29, H34, H40 and H53.

The point-charge model gives +0.154 eV for the images. Beyond 6.05 Å the 50 remaining far atoms' potentials differ from the model's by −0.136 V, with a scatter of 0.163 V. So E_corr = 0.154 − (−1)(−0.136) = +0.018 eV.

E_defect − E_perfect = −1108.9280 − (−1099.7685) = −9.159 eV.

With the second sampling of k the same atoms gave this.

```
   1 F= -.11089183E+04 E0= -.11089183E+04  d E =-.804190E-17  mag=     2.0000
```

There the difference is −1108.9183 − (−1099.7644) = −9.154 eV. The error bar is √(0.006² + 0.163² + 0.018²), which is rounded to 0.17 eV.

Against the pure elements, with E_F = 0, E_f = −9.159 + (0.018) − (−11.085) + (−1)(0.310) = 1.63 ± 0.17 eV. It becomes 1.63 − (−2.35) = 3.99 eV when fixed by the rival phases.

##### Its transition levels

Its lowest states cross where E_F = (−3.61 − (−3.61))/1 = 0.00 eV, from +3 to +2, E_F = (−2.20 − (−3.61))/1 = 1.41 eV, from +2 to +1, E_F = (−0.47 − (−2.20))/1 = 1.73 eV, from +1 to 0 and E_F = (1.63 − (−0.47))/1 = 2.11 eV, from 0 to −1.

#### The Sc-on-Cs antisite, on site Cs7

##### Charge +2

VASP printed this energy after each step of the relaxation, in eV, and then these last iterations.

```
   1 F= -.10850285E+04 E0= -.10850285E+04  d E =-.467601E-09  mag=     2.0000
   1 F= -.10863838E+04 E0= -.10863815E+04  d E =-.108638E+04  mag=     2.0000
   2 F= -.10869774E+04 E0= -.10869730E+04  d E =-.108698E+04  mag=     2.0000
   3 F= -.10882304E+04 E0= -.10882275E+04  d E =-.108823E+04  mag=     2.0000
   4 F= -.10890606E+04 E0= -.10890606E+04  d E =-.108906E+04  mag=     2.0000
   5 F= -.10893947E+04 E0= -.10893947E+04  d E =-.108939E+04  mag=     2.0000
   6 F= -.10899045E+04 E0= -.10899045E+04  d E =-.108990E+04  mag=     2.0000
   7 F= -.10899651E+04 E0= -.10899651E+04  d E =-.108997E+04  mag=     2.0000
   8 F= -.10902565E+04 E0= -.10902565E+04  d E =-.109026E+04  mag=     2.0000
   9 F= -.10903977E+04 E0= -.10903977E+04  d E =-.109040E+04  mag=     2.0000
  10 F= -.10904392E+04 E0= -.10904392E+04  d E =-.109044E+04  mag=     2.0000
  11 F= -.10905232E+04 E0= -.10905232E+04  d E =-.109052E+04  mag=     2.0000
  12 F= -.10905229E+04 E0= -.10905229E+04  d E =-.109052E+04  mag=     2.0000
  13 F= -.10905868E+04 E0= -.10905868E+04  d E =-.109059E+04  mag=     2.0000
  14 F= -.10905705E+04 E0= -.10905705E+04  d E =-.109057E+04  mag=     2.0000
  15 F= -.10906087E+04 E0= -.10906087E+04  d E =-.109061E+04  mag=     2.0000
  16 F= -.10906076E+04 E0= -.10906076E+04  d E =-.109061E+04  mag=     2.0000
  17 F= -.10906234E+04 E0= -.10906234E+04  d E =-.109062E+04  mag=     2.0000
  18 F= -.10906198E+04 E0= -.10906198E+04  d E =-.109062E+04  mag=     2.0000
  19 F= -.10906332E+04 E0= -.10906332E+04  d E =-.109063E+04  mag=     2.0000
  20 F= -.10906236E+04 E0= -.10906236E+04  d E =-.109062E+04  mag=     2.0000
  21 F= -.10906409E+04 E0= -.10906409E+04  d E =-.109064E+04  mag=     2.0000
  22 F= -.10906412E+04 E0= -.10906412E+04  d E =-.109064E+04  mag=     2.0000
  23 F= -.10906509E+04 E0= -.10906509E+04  d E =-.109065E+04  mag=     2.0000
  24 F= -.10905888E+04 E0= -.10905888E+04  d E =-.109059E+04  mag=     2.0000
  25 F= -.10906569E+04 E0= -.10906569E+04  d E =-.109066E+04  mag=     2.0000
  26 F= -.10906510E+04 E0= -.10906510E+04  d E =-.109065E+04  mag=     2.0000
  27 F= -.10906628E+04 E0= -.10906628E+04  d E =-.109066E+04  mag=     2.0000
  28 F= -.10906399E+04 E0= -.10906399E+04  d E =-.109064E+04  mag=     2.0000
  29 F= -.10906682E+04 E0= -.10906682E+04  d E =-.109067E+04  mag=     2.0000
  30 F= -.10906696E+04 E0= -.10906696E+04  d E =-.109067E+04  mag=     2.0000
  31 F= -.10906745E+04 E0= -.10906745E+04  d E =-.109067E+04  mag=     2.0000
  32 F= -.10906550E+04 E0= -.10906550E+04  d E =-.109066E+04  mag=     2.0000
  33 F= -.10906682E+04 E0= -.10906682E+04  d E =-.109067E+04  mag=     2.0000
  34 F= -.10906503E+04 E0= -.10906503E+04  d E =-.109065E+04  mag=     2.0000
  35 F= -.10906794E+04 E0= -.10906794E+04  d E =-.109068E+04  mag=     2.0000
  36 F= -.10906653E+04 E0= -.10906653E+04  d E =-.109067E+04  mag=     2.0000
  37 F= -.10906769E+04 E0= -.10906769E+04  d E =-.109068E+04  mag=     2.0000
  38 F= -.10906342E+04 E0= -.10906342E+04  d E =-.109063E+04  mag=     2.0000
   1 F= -.10906780E+04 E0= -.10906780E+04  d E =-.100699E-54  mag=     2.0000

       N       E                     dE             d eps       ncg     rms          rms(c)
DAV:   1    -0.109067802168E+04   -0.10907E+04   -0.87710E-04   592   0.102E-01    0.616E-02
DAV:   2    -0.109067803384E+04   -0.12163E-04   -0.17415E-04   528   0.641E-02    0.538E-02
DAV:   3    -0.109067803618E+04   -0.23385E-05   -0.70527E-05   512   0.341E-02
   1 F= -.10906780E+04 E0= -.10906780E+04  d E =-.100699E-54  mag=     2.0000

  free  energy   TOTEN  =     -1090.67803618 eV
  energy  without entropy=    -1090.67803618  energy(sigma->0) =    -1090.67803618
```

At this charge every ion could keep its nominal one. It started from the perfect crystal's positions, slightly shaken. In 40 steps F fell by 5.65 eV, E0 ended at −1090.6780 eV, and the largest force ended at 0.270 eV/Å. The cell's moment is 2.00 μB, against 2.00 without the defect. The relaxation and the second sampling of k took 237 min of wall time on 16 CPU cores.

Its atoms are H 1 to 56, Sc 57 to 59, Fe 60 to 61, Co 62 to 63, Ga 64 to 65 and Cs 66 to 96. These are the relaxed atoms nearest to the defect, and any others that moved far, with the moments that VASP found in their spheres.

| Atom | From the defect (Å) | Offset x, y, z (Å) | Moved (Å) | Moment (μB) |
|---|---|---|---|---|
| Sc59 (the defect's) | 0.00 | 0.00 0.00 0.00 | 0.56 | −0.03 |
| H18 | 1.99 | 1.84 −0.54 0.53 | 0.92 | 0.00 |
| H13 | 2.00 | 0.24 1.92 0.52 | 1.30 | 0.00 |
| H55 | 2.04 | −0.87 −1.82 0.25 | 0.89 | 0.00 |
| H42 | 2.05 | −0.81 0.09 1.88 | 1.43 | 0.00 |
| H12 | 2.11 | −1.09 0.53 −1.72 | 0.84 | −0.01 |
| H1 | 2.14 | 0.48 −0.94 −1.87 | 0.64 | −0.01 |
| H44 | 2.42 | 1.09 1.25 −1.77 | 0.57 | −0.01 |
| Fe61 | 2.77 | 0.13 0.37 −2.74 | 0.61 | 1.19 |
| H25 | 3.84 | −0.80 −0.47 −3.72 | 0.60 | −0.02 |
| Cs89 | 3.95 | 3.29 2.17 0.16 | 0.24 | 0.00 |
| H38 | 3.96 | −0.24 1.68 −3.58 | 0.58 | −0.01 |
| Cs66 | 4.02 | 1.90 −3.52 0.36 | 0.34 | 0.00 |
| H6 | 4.02 | 1.35 0.26 −3.78 | 0.49 | −0.01 |
| Cs96 | 4.07 | −2.80 −2.01 −2.16 | 0.40 | 0.00 |
| Cs93 | 4.39 | 0.23 2.71 3.45 | 0.38 | 0.00 |
| Sc57 | 4.71 | 1.73 2.39 −3.67 | 0.33 | −0.03 |
| H8 | 5.47 | −1.65 5.03 1.40 | 0.52 | 0.00 |
| H32 | 5.57 | −4.43 −2.94 1.66 | 0.34 | 0.00 |
| H39 | 5.79 | 0.56 4.12 −4.04 | 0.37 | 0.00 |
| H3 | 5.99 | 5.87 0.72 −0.99 | 0.51 | 0.00 |
| H52 | 6.05 | 0.32 0.13 6.04 | 0.41 | 0.00 |
| H19 | 6.15 | 0.63 −3.70 4.88 | 0.40 | 0.00 |
| H4 | 6.18 | 5.08 −3.29 1.29 | 0.35 | 0.00 |

VASP's levels round the last filled one were these, in eV.

```
 spin component 1
 k-point     1 :       0.2300   -0.2720    0.4170
  band No.  band energies     occupation
    209      -0.0932      1.00000
    210      -0.0579      1.00000
    211      -0.0463      1.00000
    212       0.0020      1.00000
    213       0.0826      1.00000
    214       0.1099      1.00000
    215       2.2367      0.00000
    216       2.3480      0.00000
    217       2.6446      0.00000
    218       2.7418      0.00000
    219       2.7908      0.00000
    220       2.8115      0.00000
 spin component 2
 k-point     1 :       0.2300   -0.2720    0.4170
  band No.  band energies     occupation
    207      -0.0466      1.00000
    208       0.0009      1.00000
    209       0.0782      1.00000
    210       0.1092      1.00000
    211       0.3853      1.00000
    212       0.5458      1.00000
    213       2.0453      0.00000
    214       2.5176      0.00000
    215       2.6054      0.00000
    216       2.7104      0.00000
    217       2.7982      0.00000
    218       2.8169      0.00000
```

The mean potential at the atoms differs from the perfect cell's so that +0.058 eV is added to each, and the perfect cell's highest filled level, 0.297 eV, is taken away. The shares are from VASP's projections on the atoms.

| Spin | Band | Level (eV) | Filling | Atoms spanned | Largest shares |
|---|---|---|---|---|---|
| up | 214 | −0.13 | 1.00 | 1 | Co62 98% |
| up | 215 | 2.00 | 0.00 | 3.1 | Fe61 51%, Sc59 20%, Sc57 14% |
| up | 216 | 2.11 | 0.00 | 3.8 | Fe61 44%, Sc57 19%, Sc59 16% |
| down | 211 | 0.15 | 1.00 | 1.1 | Fe60 94% |
| down | 212 | 0.31 | 1.00 | 1.1 | Fe60 94% |
| down | 213 | 1.81 | 0.00 | 1.5 | Fe61 81%, Sc59 7%, Sc57 6% |

VASP's potentials at the atoms were these, in eV.

```
       1 -36.9596       2 -36.1374       3 -34.2841       4 -37.5702       5 -34.3840
       6 -36.9116       7 -34.5406       8 -37.5671       9 -34.2665      10 -36.3203
      11 -36.5091      12 -37.0240      13 -35.3351      14 -34.1075      15 -36.4180
      16 -36.2943      17 -37.6352      18 -35.6749      19 -35.4773      20 -36.6396
      21 -35.3976      22 -34.2742      23 -37.7175      24 -36.0348      25 -36.5952
      26 -36.1623      27 -34.2710      28 -34.3597      29 -35.8374      30 -36.2989
      31 -34.2499      32 -37.3870      33 -34.3378      34 -36.1153      35 -34.2475
      36 -37.1719      37 -34.3977      38 -37.0264      39 -36.6630      40 -35.8251
      41 -34.0576      42 -35.2506      43 -36.6922      44 -37.1769      45 -37.4330
      46 -34.1752      47 -35.0943      48 -36.4232      49 -35.0936      50 -34.2652
      51 -37.4117      52 -36.2149      53 -35.6662      54 -36.0843      55 -35.3820
      56 -34.2174      57 -54.3744      58 -53.9986      59 -54.6629      60 -52.3409
      61 -53.2636      62 -91.3547      63 -91.5465      64 -74.1465      65 -73.8724
      66 -56.4831      67 -56.2373      68 -56.4437      69 -56.2127      70 -55.7129
      71 -56.1497      72 -55.8813      73 -56.4611      74 -56.0006      75 -56.3843
      76 -56.4569      77 -56.0649      78 -56.2693      79 -56.4693      80 -56.3579
      81 -56.3374      82 -56.1362      83 -56.3264      84 -56.4193      85 -56.3136
      86 -56.0646      87 -56.6909      88 -56.1920      89 -56.1839      90 -55.9215
      91 -55.9577      92 -56.1130      93 -56.7316      94 -56.5189      95 -56.2064
      96 -56.4058
```

The point-charge model gives +0.616 eV for the images. Beyond 6.05 Å the 58 far atoms' potentials differ from the model's by +0.012 V, with a scatter of 0.095 V. So E_corr = 0.616 − (+2)(0.012) = +0.592 eV.

E_defect − E_perfect = −1090.6780 − (−1099.7685) = 9.090 eV.

With the second sampling of k the same atoms gave this.

```
   1 F= -.10906722E+04 E0= -.10906722E+04  d E =-.242458E-11  mag=     2.0000
```

There the difference is −1090.6722 − (−1099.7644) = 9.092 eV. The error bar is √(0.002² + 0.191² + 0.007²), which is rounded to 0.19 eV.

Against the pure elements, with E_F = 0, E_f = 9.090 + (0.592) + (−24.561) − (−11.085) + (+2)(0.310) = −3.17 ± 0.19 eV. It becomes −3.17 + (−0.51) − (−2.35) = −1.33 eV when fixed by the rival phases.

##### Charge +1

VASP printed this energy after each step of the relaxation, in eV, and then these last iterations.

```
   1 F= -.10837657E+04 E0= -.10837657E+04  d E =-.627255E-43  mag=     3.0150
   1 F= -.10850413E+04 E0= -.10850413E+04  d E =-.108504E+04  mag=     2.9993
   2 F= -.10860158E+04 E0= -.10860158E+04  d E =-.108602E+04  mag=     3.0004
   3 F= -.10868083E+04 E0= -.10868083E+04  d E =-.108681E+04  mag=     2.9982
   4 F= -.10873781E+04 E0= -.10873781E+04  d E =-.108738E+04  mag=     3.0002
   5 F= -.10876839E+04 E0= -.10876839E+04  d E =-.108768E+04  mag=     3.0047
   6 F= -.10879359E+04 E0= -.10879359E+04  d E =-.108794E+04  mag=     2.9975
   7 F= -.10882198E+04 E0= -.10882198E+04  d E =-.108822E+04  mag=     2.9997
   8 F= -.10883132E+04 E0= -.10883132E+04  d E =-.108831E+04  mag=     2.9999
   9 F= -.10885435E+04 E0= -.10885435E+04  d E =-.108854E+04  mag=     2.9998
  10 F= -.10886180E+04 E0= -.10886180E+04  d E =-.108862E+04  mag=     3.0005
  11 F= -.10887122E+04 E0= -.10887122E+04  d E =-.108871E+04  mag=     2.9999
  12 F= -.10887829E+04 E0= -.10887829E+04  d E =-.108878E+04  mag=     2.9997
  13 F= -.10888055E+04 E0= -.10888055E+04  d E =-.108881E+04  mag=     3.0005
  14 F= -.10888150E+04 E0= -.10888150E+04  d E =-.108881E+04  mag=     3.0000
  15 F= -.10888265E+04 E0= -.10888265E+04  d E =-.108883E+04  mag=     2.9992
  16 F= -.10888306E+04 E0= -.10888306E+04  d E =-.108883E+04  mag=     2.9999
  17 F= -.10888367E+04 E0= -.10888367E+04  d E =-.108884E+04  mag=     3.0006
  18 F= -.10888419E+04 E0= -.10888419E+04  d E =-.108884E+04  mag=     2.9995
  19 F= -.10888468E+04 E0= -.10888468E+04  d E =-.108885E+04  mag=     2.9995
  20 F= -.10888506E+04 E0= -.10888506E+04  d E =-.108885E+04  mag=     3.0000
  21 F= -.10888544E+04 E0= -.10888544E+04  d E =-.108885E+04  mag=     2.9996
   1 F= -.10888569E+04 E0= -.10888569E+04  d E =-.151795E-18  mag=     3.0000
   1 F= -.10888242E+04 E0= -.10888242E+04  d E =-.162638E-33  mag=     2.9998
   1 F= -.10888594E+04 E0= -.10888594E+04  d E =-.399622E-25  mag=     3.0062
   1 F= -.10888588E+04 E0= -.10888588E+04  d E =-.109042E-23  mag=     3.0000
   1 F= -.10888566E+04 E0= -.10888566E+04  d E =-.444082E-22  mag=     3.0000
   1 F= -.10888484E+04 E0= -.10888484E+04  d E =-.146717E-21  mag=     3.0001
   1 F= -.10888541E+04 E0= -.10888541E+04  d E =-.195776E-16  mag=     3.0000

       N       E                     dE             d eps       ncg     rms          rms(c)
...
DAV:   5    -0.108886500617E+04   -0.10610E-01   -0.13397E-01  1168   0.943E-01    0.494E-01
DAV:   6    -0.108886263540E+04    0.23708E-02   -0.96068E-03  1320   0.294E-01    0.400E-01
DAV:   7    -0.108885624146E+04    0.63939E-02   -0.98769E-03  1176   0.398E-01    0.140E-01
DAV:   8    -0.108885434187E+04    0.18996E-02   -0.79946E-03  1184   0.256E-01    0.129E-01
DAV:   9    -0.108885413831E+04    0.20356E-03   -0.46447E-03  1072   0.160E-01    0.108E-01
DAV:  10    -0.108885408799E+04    0.50312E-04   -0.38879E-04   664   0.673E-02
   1 F= -.10888541E+04 E0= -.10888541E+04  d E =-.195776E-16  mag=     3.0000

  free  energy   TOTEN  =     -1088.85408799 eV
  energy  without entropy=    -1088.85408799  energy(sigma->0) =    -1088.85408799
```

It has 1 electron more than the nominal charges would give. It started from the perfect crystal's positions, with the bonds round one or two ions bent to hold the extra charge, slightly shaken. In 29 steps F fell by 5.09 eV, E0 ended at −1088.8541 eV, and the largest force ended at 0.064 eV/Å. The cell's moment is 3.00 μB, against 2.00 without the defect. The relaxation and the second sampling of k took 98 min of wall time on 16 CPU cores.

Its atoms are H 1 to 56, Sc 57 to 59, Fe 60 to 61, Co 62 to 63, Ga 64 to 65 and Cs 66 to 96. These are the relaxed atoms nearest to the defect, and any others that moved far, with the moments that VASP found in their spheres.

| Atom | From the defect (Å) | Offset x, y, z (Å) | Moved (Å) | Moment (μB) |
|---|---|---|---|---|
| Sc59 (the defect's) | 0.00 | 0.00 0.00 0.00 | 0.49 | 0.02 |
| H18 | 2.01 | 1.85 −0.49 0.63 | 0.90 | 0.00 |
| H13 | 2.02 | 0.19 1.95 0.51 | 1.20 | 0.00 |
| H1 | 2.05 | 0.60 −1.05 −1.65 | 0.91 | 0.00 |
| H55 | 2.06 | −1.06 −1.74 0.30 | 0.83 | 0.00 |
| H12 | 2.09 | −1.10 0.48 −1.71 | 0.89 | −0.02 |
| H42 | 2.11 | −0.75 0.08 1.97 | 1.33 | 0.00 |
| H44 | 2.50 | 1.10 1.30 −1.83 | 0.51 | −0.02 |
| Fe61 | 2.84 | 0.16 0.35 −2.81 | 0.56 | 2.01 |
| Cs66 | 3.86 | 1.71 −3.45 0.28 | 0.12 | 0.00 |
| Cs89 | 3.87 | 3.19 2.17 0.20 | 0.10 | 0.00 |
| H25 | 3.96 | −0.77 −0.56 −3.84 | 0.54 | −0.03 |
| Cs73 | 4.03 | −1.22 3.53 −1.52 | 0.15 | 0.00 |
| Cs96 | 4.04 | −2.68 −2.06 −2.22 | 0.28 | 0.00 |
| H6 | 4.13 | 1.45 0.32 −3.85 | 0.38 | −0.02 |
| H38 | 4.22 | −0.21 1.91 −3.75 | 0.37 | 0.00 |
| Cs94 | 4.28 | −3.97 0.00 1.60 | 0.31 | 0.00 |
| Cs93 | 4.36 | 0.29 2.66 3.44 | 0.34 | 0.00 |
| H31 | 4.43 | −4.10 1.28 −1.11 | 0.32 | 0.00 |
| H8 | 5.57 | −1.77 5.12 1.30 | 0.30 | 0.00 |
| H50 | 6.97 | −4.43 −1.70 5.10 | 0.32 | 0.00 |
| H33 | 7.14 | −6.00 1.71 3.48 | 0.31 | 0.00 |
| Cs91 | 8.25 | −7.21 −1.19 3.82 | 0.30 | 0.00 |

VASP's levels round the last filled one were these, in eV.

```
 spin component 1
 k-point     1 :       0.2300   -0.2720    0.4170
  band No.  band energies     occupation
    210      -0.0783      1.00000
    211      -0.0088      1.00000
    212       0.0140      1.00000
    213       0.0232      1.00000
    214       0.0440      1.00000
    215       1.3605      1.00000
    216       2.4638      0.00000
    217       2.7028      0.00000
    218       2.7870      0.00000
    219       2.8612      0.00000
    220       2.9322      0.00000
    221       2.9698      0.00000
 spin component 2
 k-point     1 :       0.2300   -0.2720    0.4170
  band No.  band energies     occupation
    207       0.0238      1.00000
    208       0.0472      1.00000
    209       0.2289      1.00000
    210       0.3881      1.00000
    211       0.6358      1.00000
    212       0.8762      1.00000
    213       2.6813      0.00000
    214       2.7594      0.00000
    215       2.8187      0.00000
    216       2.8473      0.00000
    217       2.8878      0.00000
    218       2.9928      0.00000
```

The mean potential at the atoms differs from the perfect cell's so that +0.007 eV is added to each, and the perfect cell's highest filled level, 0.297 eV, is taken away. The shares are from VASP's projections on the atoms.

| Spin | Band | Level (eV) | Filling | Atoms spanned | Largest shares |
|---|---|---|---|---|---|
| up | 215 | 1.07 | 1.00 | 2.6 | Fe61 60%, Sc59 11%, Sc57 9% |
| up | 216 | 2.17 | 0.00 | 3.2 | Fe61 52%, Sc57 15%, Sc59 10% |
| down | 211 | 0.35 | 1.00 | 1.2 | Fe61 92%, Sc57 3% |
| down | 212 | 0.59 | 1.00 | 1.2 | Fe61 92% |
| down | 213 | 2.39 | 0.00 | 2.9 | Fe60 52%, Sc58 25%, Co62 8% |

VASP's potentials at the atoms were these, in eV.

```
       1 -35.6662       2 -36.2492       3 -34.3768       4 -37.5646       5 -34.4512
       6 -36.1700       7 -34.4546       8 -37.5123       9 -34.3410      10 -36.5073
      11 -36.5976      12 -36.2298      13 -35.1767      14 -34.2425      15 -36.5409
      16 -36.5060      17 -37.6259      18 -35.4350      19 -35.2568      20 -36.4830
      21 -35.1324      22 -34.3534      23 -37.6638      24 -36.1136      25 -35.7888
      26 -36.0768      27 -34.3966      28 -34.3379      29 -35.9978      30 -36.1692
      31 -34.2549      32 -37.4730      33 -34.3613      34 -36.3223      35 -34.3651
      36 -37.2850      37 -34.4312      38 -35.6597      39 -36.5226      40 -36.0197
      41 -34.2008      42 -34.9933      43 -36.5942      44 -36.5653      45 -37.4870
      46 -34.2743      47 -35.2120      48 -36.5379      49 -35.1903      50 -34.2898
      51 -37.5275      52 -36.1153      53 -35.8394      54 -36.1806      55 -35.1698
      56 -34.3074      57 -53.9728      58 -54.0743      59 -54.1523      60 -52.4904
      61 -52.1607      62 -91.4512      63 -91.4182      64 -74.1168      65 -73.9590
      66 -56.3805      67 -56.2145      68 -56.4615      69 -56.1915      70 -55.8493
      71 -56.2952      72 -55.9795      73 -56.3013      74 -56.0598      75 -56.2690
      76 -56.3563      77 -56.1568      78 -56.3752      79 -56.5760      80 -56.3540
      81 -56.3642      82 -56.3048      83 -56.3266      84 -56.4024      85 -56.2980
      86 -56.1016      87 -56.6739      88 -56.3334      89 -56.2063      90 -56.0345
      91 -56.0225      92 -56.0502      93 -56.7538      94 -56.6152      95 -56.3018
      96 -56.4002
```

The point-charge model gives +0.154 eV for the images. Beyond 6.05 Å the 59 far atoms' potentials differ from the model's by +0.024 V, with a scatter of 0.077 V. So E_corr = 0.154 − (+1)(0.024) = +0.130 eV.

E_defect − E_perfect = −1088.8541 − (−1099.7685) = 10.914 eV.

With the second sampling of k the same atoms gave this.

```
   1 F= -.10888450E+04 E0= -.10888450E+04  d E =-.885746E-22  mag=     3.0000
```

There the difference is −1088.8450 − (−1099.7644) = 10.919 eV. The error bar is √(0.005² + 0.077² + 0.011²), which is rounded to 0.08 eV.

Against the pure elements, with E_F = 0, E_f = 10.914 + (0.130) + (−24.561) − (−11.085) + (+1)(0.310) = −2.12 ± 0.08 eV. It becomes −2.12 + (−0.51) − (−2.35) = −0.28 eV when fixed by the rival phases.

##### Charge 0

VASP printed this energy after each step of the relaxation, in eV, and then these last iterations.

```
   1 F= -.10856682E+04 E0= -.10856682E+04  d E =-.624559E-60  mag=     0.0007
   1 F= -.10863241E+04 E0= -.10863241E+04  d E =-.108632E+04  mag=     0.0007
   2 F= -.10865325E+04 E0= -.10865325E+04  d E =-.108653E+04  mag=     0.0004
   3 F= -.10865338E+04 E0= -.10865338E+04  d E =-.108653E+04  mag=    -0.0002
   4 F= -.10866578E+04 E0= -.10866578E+04  d E =-.108666E+04  mag=    -0.0008
   5 F= -.10866824E+04 E0= -.10866824E+04  d E =-.108668E+04  mag=     0.0009
   6 F= -.10867630E+04 E0= -.10867630E+04  d E =-.108676E+04  mag=     0.0002
   7 F= -.10867368E+04 E0= -.10867368E+04  d E =-.108674E+04  mag=     0.0014
   8 F= -.10868408E+04 E0= -.10868408E+04  d E =-.108684E+04  mag=     0.0005
   9 F= -.10868213E+04 E0= -.10868213E+04  d E =-.108682E+04  mag=     0.0006
  10 F= -.10868593E+04 E0= -.10868593E+04  d E =-.108686E+04  mag=     0.0002
  11 F= -.10868567E+04 E0= -.10868567E+04  d E =-.108686E+04  mag=    -0.0001
  12 F= -.10868684E+04 E0= -.10868684E+04  d E =-.108687E+04  mag=    -0.0001
  13 F= -.10868698E+04 E0= -.10868698E+04  d E =-.108687E+04  mag=    -0.0008
  14 F= -.10868760E+04 E0= -.10868760E+04  d E =-.108688E+04  mag=    -0.0007
  15 F= -.10868805E+04 E0= -.10868805E+04  d E =-.108688E+04  mag=     0.0007
  16 F= -.10868875E+04 E0= -.10868875E+04  d E =-.108689E+04  mag=    -0.0003
  17 F= -.10868890E+04 E0= -.10868890E+04  d E =-.108689E+04  mag=     0.0006
  18 F= -.10868947E+04 E0= -.10868947E+04  d E =-.108689E+04  mag=     0.0007
  19 F= -.10868958E+04 E0= -.10868958E+04  d E =-.108690E+04  mag=    -0.0008
  20 F= -.10868985E+04 E0= -.10868985E+04  d E =-.108690E+04  mag=    -0.0003
  21 F= -.10868985E+04 E0= -.10868985E+04  d E =-.108690E+04  mag=    -0.0001
  22 F= -.10869011E+04 E0= -.10869011E+04  d E =-.108690E+04  mag=    -0.0001
  23 F= -.10869007E+04 E0= -.10869007E+04  d E =-.108690E+04  mag=    -0.0001
  24 F= -.10869027E+04 E0= -.10869027E+04  d E =-.108690E+04  mag=     0.0003
   1 F= -.10869031E+04 E0= -.10869031E+04  d E =-.128596E-35  mag=    -0.0000

       N       E                     dE             d eps       ncg     rms          rms(c)
...
DAV:   4    -0.108690903714E+04    0.15927E-01   -0.38114E-01  1312   0.154E+00    0.460E-01
DAV:   5    -0.108691000306E+04   -0.96592E-03   -0.27400E-02  1136   0.424E-01    0.425E-01
DAV:   6    -0.108690581083E+04    0.41922E-02   -0.59992E-03  1056   0.234E-01    0.229E-01
DAV:   7    -0.108690276512E+04    0.30457E-02   -0.85986E-03  1056   0.341E-01    0.991E-02
DAV:   8    -0.108690310494E+04   -0.33983E-03   -0.47255E-03  1056   0.149E-01    0.868E-02
DAV:   9    -0.108690308718E+04    0.17765E-04   -0.16483E-04   576   0.573E-02
   1 F= -.10869031E+04 E0= -.10869031E+04  d E =-.128596E-35  mag=    -0.0000

  free  energy   TOTEN  =     -1086.90308718 eV
  energy  without entropy=    -1086.90308718  energy(sigma->0) =    -1086.90308718
```

It has 2 electrons more than the nominal charges would give. It started from PET-MAD's structure, with the bonds round one or two ions bent to hold the extra charge, slightly shaken. In 26 steps F fell by 1.23 eV, E0 ended at −1086.9031 eV, and the largest force ended at 0.096 eV/Å. The cell's moment is 0.00 μB, against 2.00 without the defect. The relaxation and the second sampling of k took 50 min of wall time on 16 CPU cores.

Its atoms are H 1 to 56, Sc 57 to 59, Fe 60 to 61, Co 62 to 63, Ga 64 to 65 and Cs 66 to 96. These are the relaxed atoms nearest to the defect, and any others that moved far, with the moments that VASP found in their spheres.

| Atom | From the defect (Å) | Offset x, y, z (Å) | Moved (Å) | Moment (μB) |
|---|---|---|---|---|
| Sc59 (the defect's) | 0.00 | 0.00 0.00 0.00 | 0.78 | 0.00 |
| H13 | 1.99 | −0.01 1.80 0.86 | 1.28 | 0.00 |
| H18 | 2.00 | 1.74 −0.59 0.78 | 1.04 | 0.00 |
| H55 | 2.01 | −1.10 −1.60 0.52 | 1.12 | 0.00 |
| H12 | 2.05 | −1.16 0.46 −1.62 | 0.55 | 0.00 |
| H1 | 2.07 | 0.57 −1.08 −1.67 | 0.48 | 0.00 |
| H44 | 2.18 | 1.06 1.20 −1.48 | 0.44 | 0.00 |
| Fe61 | 2.53 | 0.19 0.29 −2.51 | 0.44 | 0.00 |
| H42 | 3.50 | −1.08 −0.09 3.33 | 0.53 | 0.00 |
| H25 | 3.68 | −0.67 −0.60 −3.57 | 0.36 | 0.00 |
| H38 | 3.74 | −0.22 1.62 −3.36 | 0.38 | 0.00 |
| H6 | 3.78 | 1.50 0.15 −3.47 | 0.34 | 0.00 |
| Cs89 | 3.82 | 3.17 2.06 0.55 | 0.13 | 0.00 |
| Cs66 | 3.95 | 1.61 −3.55 0.63 | 0.13 | 0.00 |
| H31 | 4.22 | −3.97 1.25 −0.68 | 0.30 | 0.00 |
| Cs94 | 4.32 | −3.84 −0.08 1.98 | 0.46 | 0.00 |
| Cs93 | 4.68 | 0.17 2.65 3.86 | 0.31 | 0.00 |
| Cs76 | 4.73 | 1.96 −1.23 4.13 | 0.42 | 0.00 |
| H5 | 5.16 | 3.35 1.62 3.58 | 0.31 | 0.00 |
| H3 | 5.91 | 5.83 0.78 −0.52 | 0.31 | 0.00 |
| H32 | 5.91 | −4.50 −3.11 2.23 | 0.47 | 0.00 |
| H4 | 6.07 | 4.84 −3.33 1.53 | 0.48 | 0.00 |
| H50 | 6.79 | −3.09 4.01 −4.52 | 0.53 | 0.00 |
| H33 | 7.19 | −5.86 1.54 3.88 | 0.47 | 0.00 |
| Fe60 | 9.68 | 2.68 5.42 7.56 | 0.05 | 0.00 |

These pairs are much closer than any of their kind in the perfect crystal: Sc–Sc at 4.37 Å.

VASP's levels round the last filled one were these, in eV. The second spin's were the same.

```
 spin component 1
 k-point     1 :       0.2300   -0.2720    0.4170
  band No.  band energies     occupation
    209       0.1596      1.00000
    210       0.1878      1.00000
    211       0.3513      1.00000
    212       1.0905      1.00000
    213       1.3427      1.00000
    214       1.3668      1.00000
    215       2.6027      0.00000
    216       2.6382      0.00000
    217       2.7710      0.00000
    218       2.8265      0.00000
    219       2.9389      0.00000
    220       3.0005      0.00000
```

The mean potential at the atoms differs from the perfect cell's so that −0.039 eV is added to each, and the perfect cell's highest filled level, 0.297 eV, is taken away. The shares are from VASP's projections on the atoms.

| Band | Level (eV) | Filling | Atoms spanned | Largest shares |
|---|---|---|---|---|
| 212 | 0.75 | 1.00 | 1.2 | Fe60 93%, Sc58 5% |
| 213 | 1.01 | 1.00 | 1.1 | Fe60 97% |
| 214 | 1.03 | 1.00 | 1.1 | Fe60 97% |
| 215 | 2.27 | 0.00 | 2.2 | Sc59 66%, Fe61 11%, Sc57 6% |

An extra carrier sits on Fe60, 9.7 Å away, so this state is a polaron at a distance from the defect, and a nearer ion might bind it more strongly.

E_defect − E_perfect = −1086.9031 − (−1099.7685) = 12.865 eV.

With the second sampling of k the same atoms gave this.

```
   1 F= -.10868956E+04 E0= -.10868956E+04  d E =-.160092E-11  mag=     0.0000
```

There the difference is −1086.8956 − (−1099.7644) = 12.869 eV. The error bar is √(0.003² + 0.003²), which is rounded to 0.01 eV.

Against the pure elements, with E_F = 0, E_f = 12.865 + (−24.561) − (−11.085) = −0.61 ± 0.01 eV. It becomes −0.61 + (−0.51) − (−2.35) = 1.23 eV when fixed by the rival phases.

##### Charge −1

VASP printed this energy after each step of the relaxation, in eV, and then these last iterations.

```
   1 F= -.10800092E+04 E0= -.10800092E+04  d E =-.137758E-10  mag=     3.0000
   1 F= -.10813068E+04 E0= -.10813068E+04  d E =-.108131E+04  mag=     3.0000
   2 F= -.10817931E+04 E0= -.10817931E+04  d E =-.108179E+04  mag=     3.0000
   3 F= -.10821852E+04 E0= -.10821852E+04  d E =-.108219E+04  mag=     3.0000
   4 F= -.10823557E+04 E0= -.10823557E+04  d E =-.108236E+04  mag=     3.0000
   5 F= -.10826121E+04 E0= -.10826121E+04  d E =-.108261E+04  mag=     3.0000
   6 F= -.10829395E+04 E0= -.10829395E+04  d E =-.108294E+04  mag=     3.0000
   7 F= -.10830899E+04 E0= -.10830899E+04  d E =-.108309E+04  mag=     3.0000
   8 F= -.10833675E+04 E0= -.10833675E+04  d E =-.108337E+04  mag=     3.0000
   9 F= -.10836074E+04 E0= -.10836074E+04  d E =-.108361E+04  mag=     3.0000
  10 F= -.10837932E+04 E0= -.10837932E+04  d E =-.108379E+04  mag=     3.0000
  11 F= -.10839223E+04 E0= -.10839223E+04  d E =-.108392E+04  mag=     3.0000
  12 F= -.10839968E+04 E0= -.10839968E+04  d E =-.108400E+04  mag=     3.0000
  13 F= -.10840437E+04 E0= -.10840437E+04  d E =-.108404E+04  mag=     3.0000
  14 F= -.10840748E+04 E0= -.10840748E+04  d E =-.108407E+04  mag=     3.0000
  15 F= -.10841111E+04 E0= -.10841111E+04  d E =-.108411E+04  mag=     3.0000
  16 F= -.10841394E+04 E0= -.10841394E+04  d E =-.108414E+04  mag=     3.0000
  17 F= -.10841688E+04 E0= -.10841688E+04  d E =-.108417E+04  mag=     3.0000
  18 F= -.10841951E+04 E0= -.10841951E+04  d E =-.108420E+04  mag=     3.0000
  19 F= -.10842043E+04 E0= -.10842043E+04  d E =-.108420E+04  mag=     3.0000
  20 F= -.10842157E+04 E0= -.10842157E+04  d E =-.108422E+04  mag=     3.0000
  21 F= -.10842217E+04 E0= -.10842217E+04  d E =-.108422E+04  mag=     3.0000
  22 F= -.10842297E+04 E0= -.10842297E+04  d E =-.108423E+04  mag=     3.0000
  23 F= -.10842383E+04 E0= -.10842383E+04  d E =-.108424E+04  mag=     3.0000
  24 F= -.10842427E+04 E0= -.10842427E+04  d E =-.108424E+04  mag=     3.0000
  25 F= -.10842400E+04 E0= -.10842400E+04  d E =-.108424E+04  mag=     3.0000
  26 F= -.10842472E+04 E0= -.10842472E+04  d E =-.108425E+04  mag=     3.0000
  27 F= -.10842195E+04 E0= -.10842195E+04  d E =-.108422E+04  mag=     3.0000
  28 F= -.10842516E+04 E0= -.10842516E+04  d E =-.108425E+04  mag=     3.0000
  29 F= -.10842512E+04 E0= -.10842512E+04  d E =-.108425E+04  mag=     3.0000
  30 F= -.10842482E+04 E0= -.10842482E+04  d E =-.108425E+04  mag=     3.0000
  31 F= -.10842460E+04 E0= -.10842460E+04  d E =-.108425E+04  mag=     3.0000
  32 F= -.10842531E+04 E0= -.10842531E+04  d E =-.108425E+04  mag=     3.0000
  33 F= -.10841998E+04 E0= -.10841998E+04  d E =-.108420E+04  mag=     3.0000
   1 F= -.10842549E+04 E0= -.10842549E+04  d E =-.853282E-55  mag=     3.0000
   1 F= -.10842147E+04 E0= -.10842147E+04  d E =-.125995E-13  mag=     3.0000
   1 F= -.10842604E+04 E0= -.10842604E+04  d E =-.444791E-59  mag=     3.0000

       N       E                     dE             d eps       ncg     rms          rms(c)
DAV:   1    -0.108426038153E+04   -0.10843E+04   -0.17990E-03   592   0.120E-01    0.700E-02
DAV:   2    -0.108426039504E+04   -0.13515E-04   -0.18810E-04   528   0.675E-02    0.604E-02
DAV:   3    -0.108426039747E+04   -0.24312E-05   -0.72394E-05   480   0.374E-02
   1 F= -.10842604E+04 E0= -.10842604E+04  d E =-.444791E-59  mag=     3.0000

  free  energy   TOTEN  =     -1084.26039747 eV
  energy  without entropy=    -1084.26039747  energy(sigma->0) =    -1084.26039747
```

It has 3 electrons more than the nominal charges would give. It started from the perfect crystal's positions, with the bonds round one or two ions bent to hold the extra charge, slightly shaken. In 37 steps F fell by 4.25 eV, E0 ended at −1084.2604 eV, and the largest force ended at 0.078 eV/Å. The cell's moment is 3.00 μB, against 2.00 without the defect. The relaxation and the second sampling of k took 265 min of wall time on 16 CPU cores.

Its atoms are H 1 to 56, Sc 57 to 59, Fe 60 to 61, Co 62 to 63, Ga 64 to 65 and Cs 66 to 96. These are the relaxed atoms nearest to the defect, and any others that moved far, with the moments that VASP found in their spheres.

| Atom | From the defect (Å) | Offset x, y, z (Å) | Moved (Å) | Moment (μB) |
|---|---|---|---|---|
| Sc59 (the defect's) | 0.00 | 0.00 0.00 0.00 | 0.61 | 0.10 |
| H13 | 2.02 | 0.13 1.92 0.61 | 1.17 | 0.00 |
| H18 | 2.03 | 1.91 −0.55 0.42 | 0.71 | 0.00 |
| H42 | 2.07 | −0.14 −0.29 2.05 | 1.92 | 0.00 |
| H55 | 2.10 | −1.27 −1.65 0.27 | 0.91 | 0.00 |
| H12 | 2.10 | −1.22 0.50 −1.64 | 0.97 | 0.00 |
| H1 | 2.12 | 0.45 −1.03 −1.80 | 0.77 | 0.00 |
| H44 | 2.33 | 0.99 1.24 −1.70 | 0.66 | 0.00 |
| Fe61 | 2.70 | 0.05 0.33 −2.68 | 0.70 | 0.01 |
| Cs66 | 3.72 | 1.43 −3.43 0.30 | 0.04 | 0.00 |
| Cs89 | 3.77 | 3.06 2.18 0.27 | 0.18 | 0.00 |
| H25 | 3.84 | −0.88 −0.54 −3.70 | 0.66 | 0.00 |
| H38 | 3.92 | −0.42 1.65 −3.53 | 0.65 | 0.00 |
| Cs73 | 3.94 | −1.45 3.40 −1.37 | 0.32 | 0.01 |
| H6 | 3.95 | 1.30 0.16 −3.73 | 0.53 | 0.00 |
| Cs94 | 4.29 | −4.09 −0.11 1.30 | 0.54 | 0.03 |
| Cs93 | 4.31 | −0.06 2.52 3.50 | 0.38 | 0.02 |
| Sc57 | 4.54 | 1.54 2.28 −3.62 | 0.42 | 0.00 |
| H31 | 4.73 | −4.35 1.33 −1.27 | 0.45 | 0.00 |
| Cs87 | 4.76 | −1.84 −2.49 3.62 | 0.32 | 0.00 |
| Cs84 | 5.08 | 0.55 −3.08 −4.00 | 0.30 | 0.00 |
| H39 | 5.72 | 0.41 4.07 −3.99 | 0.34 | 0.00 |
| H4 | 5.81 | 4.71 −3.12 1.34 | 0.32 | 0.00 |
| H32 | 5.86 | −4.72 −3.04 1.68 | 0.33 | 0.00 |

VASP's levels round the last filled one were these, in eV.

```
 spin component 1
 k-point     1 :       0.2300   -0.2720    0.4170
  band No.  band energies     occupation
    211       0.1248      1.00000
    212       0.3987      1.00000
    213       0.5128      1.00000
    214       0.7063      1.00000
    215       1.8606      1.00000
    216       2.2720      1.00000
    217       2.7454      0.00000
    218       2.7719      0.00000
    219       2.8514      0.00000
    220       2.9137      0.00000
    221       2.9827      0.00000
    222       3.0425      0.00000
 spin component 2
 k-point     1 :       0.2300   -0.2720    0.4170
  band No.  band energies     occupation
    208       0.1033      1.00000
    209       0.3992      1.00000
    210       0.5190      1.00000
    211       0.7057      1.00000
    212       1.1516      1.00000
    213       1.3954      1.00000
    214       2.7409      0.00000
    215       2.7876      0.00000
    216       2.8746      0.00000
    217       2.9378      0.00000
    218       3.0030      0.00000
    219       3.0533      0.00000
```

The mean potential at the atoms differs from the perfect cell's so that −0.021 eV is added to each, and the perfect cell's highest filled level, 0.297 eV, is taken away. The shares are from VASP's projections on the atoms.

| Spin | Band | Level (eV) | Filling | Atoms spanned | Largest shares |
|---|---|---|---|---|---|
| up | 213 | 0.19 | 1.00 | 1.1 | Fe61 95% |
| up | 214 | 0.39 | 1.00 | 1.1 | Fe61 96% |
| up | 215 | 1.54 | 1.00 | 2.4 | Fe60 63%, Sc58 11%, H53 6% |
| up | 216 | 1.95 | 1.00 | 5.6 | Sc59 38%, Cs94 12%, Cs93 7% |
| up | 217 | 2.43 | 0.00 | 4 | Co63 35%, Sc57 34%, Fe61 5% |
| down | 210 | 0.20 | 1.00 | 1.1 | Fe61 95% |
| down | 211 | 0.39 | 1.00 | 1.1 | Fe61 97% |
| down | 212 | 0.83 | 1.00 | 1.1 | Fe60 95% |
| down | 213 | 1.08 | 1.00 | 1.1 | Fe60 94% |
| down | 214 | 2.42 | 0.00 | 4.7 | Sc57 35%, Co63 29%, Sc59 8% |

VASP's potentials at the atoms were these, in eV.

```
       1 -36.0213       2 -36.1912       3 -34.4835       4 -37.7152       5 -34.5228
       6 -35.9294       7 -34.5814       8 -37.6131       9 -34.4246      10 -36.0029
      11 -36.5401      12 -35.9735      13 -35.2219      14 -34.2998      15 -36.4753
      16 -35.5991      17 -37.7973      18 -35.3499      19 -35.2884      20 -36.5602
      21 -35.2355      22 -34.4665      23 -37.7920      24 -36.0330      25 -35.3463
      26 -36.1946      27 -34.5093      28 -34.4663      29 -35.2586      30 -36.2953
      31 -34.3148      32 -37.5835      33 -34.3192      34 -35.9059      35 -34.4397
      36 -37.3801      37 -34.4091      38 -36.1216      39 -36.6136      40 -35.5346
      41 -34.2728      42 -34.8643      43 -36.6688      44 -36.3824      45 -37.6287
      46 -34.3781      47 -35.0532      48 -36.4882      49 -35.0184      50 -34.4465
      51 -37.6189      52 -36.2137      53 -34.7282      54 -36.1406      55 -35.2497
      56 -34.4631      57 -54.0240      58 -53.7472      59 -53.9604      60 -51.6727
      61 -51.5723      62 -91.3542      63 -91.4963      64 -74.2454      65 -74.0771
      66 -56.5201      67 -56.3433      68 -56.4354      69 -56.2219      70 -55.9402
      71 -56.3322      72 -56.0024      73 -56.3495      74 -56.1042      75 -56.2336
      76 -56.4246      77 -56.1069      78 -56.3210      79 -56.6315      80 -56.5221
      81 -56.3479      82 -56.4437      83 -56.4356      84 -56.3196      85 -56.3282
      86 -56.0765      87 -56.8398      88 -56.3100      89 -56.2650      90 -55.9394
      91 -56.0886      92 -56.0973      93 -56.5395      94 -56.6296      95 -56.3807
      96 -56.4308
```

The point-charge model gives +0.154 eV for the images. Beyond 6.05 Å the 57 far atoms' potentials differ from the model's by −0.158 V, with a scatter of 0.322 V. So E_corr = 0.154 − (−1)(−0.158) = −0.004 eV.

E_defect − E_perfect = −1084.2604 − (−1099.7685) = 15.508 eV.

With the second sampling of k the same atoms gave this.

```
   1 F= -.10842576E+04 E0= -.10842576E+04  d E =-.182140E-13  mag=     3.0000
```

There the difference is −1084.2576 − (−1099.7644) = 15.507 eV. The error bar is √(0.001² + 0.322² + 0.006²), which is rounded to 0.32 eV.

Against the pure elements, with E_F = 0, E_f = 15.508 + (−0.004) + (−24.561) − (−11.085) + (−1)(0.310) = 1.72 ± 0.32 eV. It becomes 1.72 + (−0.51) − (−2.35) = 3.56 eV when fixed by the rival phases.

##### Its transition levels

Its lowest states cross where E_F = (−2.12 − (−3.17))/1 = 1.05 eV, from +2 to +1 and E_F = (−0.61 − (−2.12))/1 = 1.51 eV, from +1 to 0.

#### The Sc-on-Ga antisite, on site Ga1

##### Charge +1

VASP printed this energy after each step of the relaxation, in eV, and then these last iterations.

```
   1 F= -.10966290E+04 E0= -.10966238E+04  d E =-.104373E-01  mag=     3.0000
   1 F= -.10991667E+04 E0= -.10991642E+04  d E =-.109917E+04  mag=     3.0000
   2 F= -.10987892E+04 E0= -.10987881E+04  d E =-.109879E+04  mag=     3.0000
   3 F= -.10993268E+04 E0= -.10993248E+04  d E =-.109933E+04  mag=     3.0000
   4 F= -.10987915E+04 E0= -.10987915E+04  d E =-.109879E+04  mag=     3.0000
   5 F= -.10994625E+04 E0= -.10994625E+04  d E =-.109946E+04  mag=     3.0000
   6 F= -.10994617E+04 E0= -.10994617E+04  d E =-.109946E+04  mag=     3.0000
   7 F= -.10995637E+04 E0= -.10995637E+04  d E =-.109956E+04  mag=     3.0000
   8 F= -.10995662E+04 E0= -.10995662E+04  d E =-.109957E+04  mag=     3.0000
   9 F= -.10996331E+04 E0= -.10996331E+04  d E =-.109963E+04  mag=     3.0000
  10 F= -.10996155E+04 E0= -.10996155E+04  d E =-.109962E+04  mag=     3.0000
  11 F= -.10997137E+04 E0= -.10997137E+04  d E =-.109971E+04  mag=     3.0000
  12 F= -.10997989E+04 E0= -.10997989E+04  d E =-.109980E+04  mag=     3.0000
  13 F= -.10999514E+04 E0= -.10999514E+04  d E =-.109995E+04  mag=     3.0000
  14 F= -.11000671E+04 E0= -.11000671E+04  d E =-.110007E+04  mag=     3.0000
  15 F= -.11002067E+04 E0= -.11002067E+04  d E =-.110021E+04  mag=     3.0000
  16 F= -.11003023E+04 E0= -.11003023E+04  d E =-.110030E+04  mag=     3.0000
  17 F= -.11003428E+04 E0= -.11003428E+04  d E =-.110034E+04  mag=     3.0000
  18 F= -.11003472E+04 E0= -.11003472E+04  d E =-.110035E+04  mag=     3.0000
  19 F= -.11004044E+04 E0= -.11004044E+04  d E =-.110040E+04  mag=     3.0000
  20 F= -.11004455E+04 E0= -.11004455E+04  d E =-.110045E+04  mag=     3.0000
  21 F= -.11004564E+04 E0= -.11004564E+04  d E =-.110046E+04  mag=     3.0000
  22 F= -.11004702E+04 E0= -.11004702E+04  d E =-.110047E+04  mag=     3.0000
  23 F= -.11004794E+04 E0= -.11004794E+04  d E =-.110048E+04  mag=     3.0000
  24 F= -.11004864E+04 E0= -.11004864E+04  d E =-.110049E+04  mag=     3.0000
  25 F= -.11004933E+04 E0= -.11004933E+04  d E =-.110049E+04  mag=     3.0000
  26 F= -.11004983E+04 E0= -.11004983E+04  d E =-.110050E+04  mag=     3.0000
  27 F= -.11005016E+04 E0= -.11005016E+04  d E =-.110050E+04  mag=     3.0000
  28 F= -.11005043E+04 E0= -.11005043E+04  d E =-.110050E+04  mag=     3.0000
  29 F= -.11004868E+04 E0= -.11004868E+04  d E =-.110049E+04  mag=     3.0000
  30 F= -.11005040E+04 E0= -.11005040E+04  d E =-.110050E+04  mag=     3.0000
  31 F= -.11004990E+04 E0= -.11004990E+04  d E =-.110050E+04  mag=     3.0000
  32 F= -.11005067E+04 E0= -.11005067E+04  d E =-.110051E+04  mag=     3.0000
  33 F= -.11004635E+04 E0= -.11004635E+04  d E =-.110046E+04  mag=     3.0000
  34 F= -.11005066E+04 E0= -.11005066E+04  d E =-.110051E+04  mag=     3.0000
   1 F= -.11005070E+04 E0= -.11005070E+04  d E =-.660739E-62  mag=     3.0000

       N       E                     dE             d eps       ncg     rms          rms(c)
DAV:   1    -0.110050698743E+04   -0.11005E+04   -0.45881E-04   512   0.860E-02    0.478E-02
DAV:   2    -0.110050699791E+04   -0.10488E-04   -0.13193E-04   480   0.576E-02    0.358E-02
DAV:   3    -0.110050700150E+04   -0.35892E-05   -0.54089E-05   448   0.309E-02
   1 F= -.11005070E+04 E0= -.11005070E+04  d E =-.660739E-62  mag=     3.0000

  free  energy   TOTEN  =     -1100.50700150 eV
  energy  without entropy=    -1100.50700150  energy(sigma->0) =    -1100.50700150
```

It has 1 hole more than the nominal charges would give. It started from the perfect crystal's positions, with the bonds round one or two ions bent to hold the extra charge, slightly shaken. In 36 steps F fell by 3.88 eV, E0 ended at −1100.5070 eV, and the largest force ended at 0.104 eV/Å. The cell's moment is 3.00 μB, against 2.00 without the defect. The relaxation and the second sampling of k took 169 min of wall time on 16 CPU cores.

Its atoms are H 1 to 56, Sc 57 to 59, Fe 60 to 61, Co 62 to 63, Ga 64 and Cs 65 to 96. These are the relaxed atoms nearest to the defect, and any others that moved far, with the moments that VASP found in their spheres.

| Atom | From the defect (Å) | Offset x, y, z (Å) | Moved (Å) | Moment (μB) |
|---|---|---|---|---|
| Sc59 (the defect's) | 0.00 | 0.00 0.00 0.00 | 0.91 | 0.00 |
| H36 | 1.94 | −1.52 −0.93 −0.78 | 1.10 | 0.00 |
| H32 | 1.94 | 0.56 1.46 −1.14 | 1.07 | 0.00 |
| H45 | 1.95 | −1.23 0.86 1.24 | 0.40 | 0.00 |
| H51 | 1.96 | 1.41 −0.05 1.36 | 0.35 | 0.00 |
| H41 | 2.01 | 0.95 −1.69 −0.54 | 1.29 | 0.00 |
| Cs95 | 3.56 | 3.30 −0.08 −1.34 | 0.44 | 0.00 |
| Cs81 | 3.86 | −3.28 1.63 −1.22 | 0.16 | 0.00 |
| Cs88 | 3.90 | 0.08 −1.86 −3.42 | 0.39 | 0.00 |
| Cs77 | 4.09 | 1.70 −2.99 2.21 | 0.17 | 0.00 |
| Cs84 | 4.09 | −3.32 −1.34 1.98 | 0.14 | 0.00 |
| H35 | 4.29 | −1.76 0.90 −3.81 | 0.18 | 0.00 |
| Cs92 | 4.35 | 0.42 0.49 4.30 | 0.20 | 0.00 |
| Cs86 | 4.58 | 3.36 2.25 2.14 | 0.24 | 0.00 |
| Cs94 | 4.63 | 1.07 4.50 0.09 | 0.45 | 0.00 |
| H56 | 4.86 | −4.75 −0.85 −0.55 | 0.59 | 0.00 |
| Cs82 | 5.10 | −3.56 −1.54 −3.32 | 0.46 | 0.00 |
| Cs71 | 5.44 | 0.73 −5.23 −1.30 | 0.41 | 0.00 |
| H28 | 6.14 | 5.97 −1.12 −0.89 | 0.35 | 0.00 |
| Cs67 | 7.16 | −3.84 1.47 −5.86 | 0.34 | 0.00 |
| Fe60 | 7.46 | 1.48 −5.25 −5.08 | 0.12 | 2.18 |
| Cs79 | 7.47 | −7.34 0.05 −1.38 | 0.32 | 0.00 |
| Cs76 | 7.69 | −2.36 −4.21 −5.98 | 0.34 | 0.00 |
| H21 | 7.77 | −4.93 −3.82 −4.63 | 0.35 | 0.00 |
| Cs75 | 8.45 | 7.13 4.07 2.04 | 0.44 | 0.00 |

VASP's levels round the last filled one were these, in eV.

```
 spin component 1
 k-point     1 :       0.2300   -0.2720    0.4170
  band No.  band energies     occupation
    208      -0.1441      1.00000
    209      -0.0836      1.00000
    210      -0.0399      1.00000
    211       0.0209      1.00000
    212       0.0458      1.00000
    213       0.0717      1.00000
    214       1.7437      0.00000
    215       1.9081      0.00000
    216       2.5052      0.00000
    217       2.5975      0.00000
    218       2.6725      0.00000
    219       2.7178      0.00000
 spin component 2
 k-point     1 :       0.2300   -0.2720    0.4170
  band No.  band energies     occupation
    205      -0.0408      1.00000
    206       0.0161      1.00000
    207       0.0451      1.00000
    208       0.0710      1.00000
    209       0.2634      1.00000
    210       0.4215      1.00000
    211       1.1060      0.00000
    212       1.2286      0.00000
    213       2.2279      0.00000
    214       2.5136      0.00000
    215       2.5545      0.00000
    216       2.6553      0.00000
```

The mean potential at the atoms differs from the perfect cell's so that +0.022 eV is added to each, and the perfect cell's highest filled level, 0.297 eV, is taken away. The shares are from VASP's projections on the atoms.

| Spin | Band | Level (eV) | Filling | Atoms spanned | Largest shares |
|---|---|---|---|---|---|
| up | 213 | −0.20 | 1.00 | 2.9 | Co63 58%, H56 8%, H18 7% |
| up | 214 | 1.47 | 0.00 | 3.5 | Fe60 49%, Sc58 20%, H53 7% |
| up | 215 | 1.63 | 0.00 | 3.4 | Fe60 48%, Sc58 23%, H40 7% |
| down | 210 | 0.15 | 1.00 | 1.1 | Fe61 95% |
| down | 211 | 0.83 | 0.00 | 1.2 | Fe60 90%, Sc58 5% |
| down | 212 | 0.95 | 0.00 | 1.2 | Fe60 90%, Sc58 6% |
| down | 213 | 1.95 | 0.00 | 3.4 | Fe60 46%, Sc58 27%, Co62 8% |

The extra carrier sits on Fe60, 7.5 Å away, so this state is a polaron at a distance from the defect, and a nearer ion might bind it more strongly.

VASP's potentials at the atoms were these, in eV.

```
       1 -35.9249       2 -36.4971       3 -34.3825       4 -37.3359       5 -34.2931
       6 -36.2254       7 -34.3321       8 -37.1596       9 -34.3704      10 -37.6436
      11 -36.8692      12 -35.9801      13 -34.1215      14 -34.2354      15 -36.8365
      16 -37.7869      17 -37.3655      18 -34.1956      19 -35.2069      20 -36.3682
      21 -35.2753      22 -34.2859      23 -37.4749      24 -36.3958      25 -35.8169
      26 -36.1555      27 -34.3285      28 -34.2411      29 -37.4474      30 -36.1925
      31 -34.3655      32 -35.7497      33 -34.3704      34 -37.5873      35 -34.3219
      36 -35.4190      37 -34.3577      38 -36.5172      39 -36.5603      40 -37.6094
      41 -35.6529      42 -34.1049      43 -36.5153      44 -36.4812      45 -35.5663
      46 -34.3033      47 -35.5778      48 -36.8762      49 -35.5821      50 -34.3173
      51 -35.6412      52 -36.1020      53 -37.5209      54 -36.3988      55 -34.3192
      56 -34.1049      57 -54.0154      58 -54.5997      59 -54.6966      60 -54.7765
      61 -52.4484      62 -91.7359      63 -91.4150      64 -73.8443      65 -56.2355
      66 -56.3173      67 -56.4032      68 -56.2289      69 -55.8790      70 -56.4146
      71 -56.2348      72 -56.2793      73 -56.4094      74 -56.0802      75 -56.0637
      76 -56.2007      77 -56.4686      78 -56.3423      79 -55.8412      80 -56.5121
      81 -56.1744      82 -56.1804      83 -56.4325      84 -56.1335      85 -55.7712
      86 -56.2392      87 -55.7823      88 -56.6148      89 -56.0133      90 -56.3193
      91 -56.1244      92 -56.0699      93 -56.3142      94 -56.5441      95 -56.1125
      96 -56.3694
```

Fe60, 7.5 Å away, lies 2.2 V from the far atoms' median, and its moment has gone from 1.20 to 2.18 μB, so it holds a carrier. So the alignment leaves out H10, H16, Fe60, H29, H34, H40 and H53.

The point-charge model gives +0.154 eV for the images. Beyond 6.05 Å the 56 remaining far atoms' potentials differ from the model's by +0.011 V, with a scatter of 0.107 V. So E_corr = 0.154 − (+1)(0.011) = +0.143 eV.

E_defect − E_perfect = −1100.5070 − (−1099.7685) = −0.738 eV.

With the second sampling of k the same atoms gave this.

```
   1 F= -.11005005E+04 E0= -.11005005E+04  d E =-.708031E-27  mag=     3.0000
```

There the difference is −1100.5005 − (−1099.7644) = −0.736 eV. The error bar is √(0.002² + 0.107² + 0.003²), which is rounded to 0.11 eV.

Against the pure elements, with E_F = 0, E_f = −0.738 + (0.143) − (−11.085) + (−11.032) + (+1)(0.310) = −0.23 ± 0.11 eV. It becomes −0.23 − (−2.35) + (−0.92) = 1.20 eV when fixed by the rival phases.

##### Charge 0

VASP printed this energy after each step of the relaxation, in eV, and then these last iterations.

```
   1 F= -.10995383E+04 E0= -.10995383E+04  d E =-.479121E-25  mag=     2.0000
   1 F= -.10995481E+04 E0= -.10995481E+04  d E =-.109955E+04  mag=     2.0000
   2 F= -.10996363E+04 E0= -.10996363E+04  d E =-.109964E+04  mag=     2.0000
   3 F= -.10996236E+04 E0= -.10996236E+04  d E =-.109962E+04  mag=     2.0000
   4 F= -.10996785E+04 E0= -.10996785E+04  d E =-.109968E+04  mag=     2.0000
   5 F= -.10996681E+04 E0= -.10996681E+04  d E =-.109967E+04  mag=     2.0000
   6 F= -.10997036E+04 E0= -.10997036E+04  d E =-.109970E+04  mag=     2.0000
   7 F= -.10997105E+04 E0= -.10997105E+04  d E =-.109971E+04  mag=     2.0000
   8 F= -.10997298E+04 E0= -.10997298E+04  d E =-.109973E+04  mag=     2.0000
   9 F= -.10997381E+04 E0= -.10997381E+04  d E =-.109974E+04  mag=     2.0000
  10 F= -.10997542E+04 E0= -.10997542E+04  d E =-.109975E+04  mag=     2.0000
  11 F= -.10997623E+04 E0= -.10997623E+04  d E =-.109976E+04  mag=     2.0000
  12 F= -.10997718E+04 E0= -.10997718E+04  d E =-.109977E+04  mag=     2.0000
  13 F= -.10997742E+04 E0= -.10997742E+04  d E =-.109977E+04  mag=     2.0000
  14 F= -.10997785E+04 E0= -.10997785E+04  d E =-.109978E+04  mag=     2.0000
  15 F= -.10997801E+04 E0= -.10997801E+04  d E =-.109978E+04  mag=     2.0000
  16 F= -.10997832E+04 E0= -.10997832E+04  d E =-.109978E+04  mag=     2.0000
  17 F= -.10997833E+04 E0= -.10997833E+04  d E =-.109978E+04  mag=     2.0000
  18 F= -.10997859E+04 E0= -.10997859E+04  d E =-.109979E+04  mag=     2.0000
  19 F= -.10997856E+04 E0= -.10997856E+04  d E =-.109979E+04  mag=     2.0000
  20 F= -.10997875E+04 E0= -.10997875E+04  d E =-.109979E+04  mag=     2.0000
  21 F= -.10997874E+04 E0= -.10997874E+04  d E =-.109979E+04  mag=     2.0000
   1 F= -.10997896E+04 E0= -.10997896E+04  d E =-.198124E-17  mag=     2.0000
   1 F= -.10997817E+04 E0= -.10997817E+04  d E =-.409197E-11  mag=     2.0000
   1 F= -.10997900E+04 E0= -.10997900E+04  d E =-.563368E-20  mag=     2.0000
   1 F= -.10996842E+04 E0= -.10996842E+04  d E =-.531859E-16  mag=     2.0000
   1 F= -.10997901E+04 E0= -.10997901E+04  d E =-.313445E-21  mag=     2.0012

       N       E                     dE             d eps       ncg     rms          rms(c)
...
DAV:  13    -0.109979927304E+04    0.31617E-01   -0.78697E-02  1072   0.102E+00    0.624E-01
DAV:  14    -0.109979654170E+04    0.27313E-02   -0.87335E-02  1168   0.707E-01    0.486E-01
DAV:  15    -0.109979341892E+04    0.31228E-02   -0.16319E-02  1328   0.432E-01    0.290E-01
DAV:  16    -0.109979058558E+04    0.28333E-02   -0.81699E-03  1136   0.403E-01    0.149E-01
DAV:  17    -0.109979021681E+04    0.36877E-03   -0.79199E-03  1128   0.213E-01    0.105E-01
DAV:  18    -0.109979014650E+04    0.70310E-04   -0.15810E-03  1032   0.109E-01
   1 F= -.10997901E+04 E0= -.10997901E+04  d E =-.313445E-21  mag=     2.0012

  free  energy   TOTEN  =     -1099.79014650 eV
  energy  without entropy=    -1099.79014650  energy(sigma->0) =    -1099.79014650
```

At this charge every ion could keep its nominal one. It started from PET-MAD's structure, slightly shaken. In 27 steps F fell by 0.25 eV, E0 ended at −1099.7902 eV, and the largest force ended at 0.044 eV/Å. The cell's moment is 2.00 μB, against 2.00 without the defect. The relaxation and the second sampling of k took 27 min of wall time on 16 CPU cores.

Its atoms are H 1 to 56, Sc 57 to 59, Fe 60 to 61, Co 62 to 63, Ga 64 and Cs 65 to 96. These are the relaxed atoms nearest to the defect, and any others that moved far, with the moments that VASP found in their spheres.

| Atom | From the defect (Å) | Offset x, y, z (Å) | Moved (Å) | Moment (μB) |
|---|---|---|---|---|
| Sc59 (the defect's) | 0.00 | 0.00 0.00 0.00 | 0.94 | 0.00 |
| H32 | 1.94 | 0.59 1.45 −1.14 | 1.13 | 0.00 |
| H36 | 1.94 | −1.53 −0.92 −0.75 | 1.13 | 0.00 |
| H45 | 1.95 | −1.22 0.89 1.23 | 0.45 | 0.00 |
| H51 | 1.97 | 1.38 −0.04 1.40 | 0.31 | 0.00 |
| H41 | 2.01 | 0.92 −1.72 −0.48 | 1.32 | 0.00 |
| Cs95 | 3.53 | 3.29 −0.13 −1.28 | 0.42 | 0.00 |
| Cs81 | 3.87 | −3.29 1.63 −1.22 | 0.18 | 0.00 |
| Cs88 | 3.96 | 0.15 −2.04 −3.39 | 0.33 | 0.00 |
| Cs84 | 4.12 | −3.31 −1.29 2.09 | 0.14 | 0.00 |
| Cs77 | 4.13 | 1.69 −3.01 2.26 | 0.12 | 0.00 |
| H35 | 4.31 | −1.81 0.94 −3.79 | 0.10 | 0.00 |
| Cs92 | 4.39 | 0.41 0.46 4.35 | 0.24 | 0.00 |
| Cs94 | 4.54 | 0.95 4.43 0.12 | 0.47 | 0.00 |
| H56 | 4.86 | −4.77 −0.82 −0.49 | 0.64 | 0.00 |
| Cs82 | 5.10 | −3.51 −1.55 −3.36 | 0.33 | 0.00 |
| H28 | 6.15 | 5.98 −1.18 −0.82 | 0.36 | 0.00 |
| Cs79 | 7.47 | −7.34 0.04 −1.35 | 0.38 | 0.00 |

VASP's levels round the last filled one were these, in eV.

```
 spin component 1
 k-point     1 :       0.2300   -0.2720    0.4170
  band No.  band energies     occupation
    208      -0.1238      1.00000
    209      -0.1036      1.00000
    210      -0.0929      1.00000
    211      -0.0130      1.00000
    212      -0.0093      1.00000
    213       0.0211      1.00000
    214       2.4634      0.00000
    215       2.5574      0.00000
    216       2.6276      0.00000
    217       2.6593      0.00000
    218       2.6960      0.00000
    219       2.7248      0.00000
 spin component 2
 k-point     1 :       0.2300   -0.2720    0.4170
  band No.  band energies     occupation
    206      -0.0121      1.00000
    207       0.0199      1.00000
    208       0.1305      1.00000
    209       0.1934      1.00000
    210       0.2896      1.00000
    211       0.3439      1.00000
    212       2.4652      0.00000
    213       2.5783      0.00000
    214       2.6124      0.00000
    215       2.6390      0.00000
    216       2.6903      0.00000
    217       2.7045      0.00000
```

The mean potential at the atoms differs from the perfect cell's so that −0.056 eV is added to each, and the perfect cell's highest filled level, 0.297 eV, is taken away. The shares are from VASP's projections on the atoms.

| Spin | Band | Level (eV) | Filling | Atoms spanned | Largest shares |
|---|---|---|---|---|---|
| up | 213 | −0.33 | 1.00 | 1.1 | Co63 95% |
| up | 214 | 2.11 | 0.00 | 1.6 | Sc59 78%, Co62 5%, Sc58 3% |
| up | 215 | 2.20 | 0.00 | 3.8 | Sc59 48%, Co62 12%, Fe60 12% |
| down | 211 | −0.01 | 1.00 | 1.1 | Fe61 94% |
| down | 212 | 2.11 | 0.00 | 1.6 | Sc59 79%, Co62 4%, Sc58 4% |

E_defect − E_perfect = −1099.7902 − (−1099.7685) = −0.022 eV.

With the second sampling of k the same atoms gave this.

```
   1 F= -.10997835E+04 E0= -.10997835E+04  d E =-.261608E-15  mag=     2.0001
```

There the difference is −1099.7834 − (−1099.7644) = −0.019 eV. The error bar is √(0.003² + 0.002²), which is rounded to 0.01 eV.

Against the pure elements, with E_F = 0, E_f = −0.022 − (−11.085) + (−11.032) = 0.03 ± 0.01 eV. It becomes 0.03 − (−2.35) + (−0.92) = 1.46 eV when fixed by the rival phases.

##### Charge −1

VASP printed this energy after each step of the relaxation, in eV, and then these last iterations.

```
   1 F= -.10954911E+04 E0= -.10954911E+04  d E =-.234139E-20  mag=     1.0005
   1 F= -.10965947E+04 E0= -.10965947E+04  d E =-.109659E+04  mag=     0.9993
   2 F= -.10967105E+04 E0= -.10967105E+04  d E =-.109671E+04  mag=     1.0030
   3 F= -.10967653E+04 E0= -.10967653E+04  d E =-.109677E+04  mag=     0.9984
   4 F= -.10967918E+04 E0= -.10967918E+04  d E =-.109679E+04  mag=     1.0007
   5 F= -.10968321E+04 E0= -.10968321E+04  d E =-.109683E+04  mag=     1.0004
   6 F= -.10969064E+04 E0= -.10969064E+04  d E =-.109691E+04  mag=     1.0006
   7 F= -.10970002E+04 E0= -.10970002E+04  d E =-.109700E+04  mag=     1.0006
   8 F= -.10970828E+04 E0= -.10970828E+04  d E =-.109708E+04  mag=     0.9994
   9 F= -.10971385E+04 E0= -.10971385E+04  d E =-.109714E+04  mag=     1.0022
  10 F= -.10973030E+04 E0= -.10973030E+04  d E =-.109730E+04  mag=     0.9991
  11 F= -.10974697E+04 E0= -.10974697E+04  d E =-.109747E+04  mag=     1.0006
  12 F= -.10975605E+04 E0= -.10975605E+04  d E =-.109756E+04  mag=     0.9999
  13 F= -.10976052E+04 E0= -.10976052E+04  d E =-.109761E+04  mag=     1.0006
  14 F= -.10976371E+04 E0= -.10976371E+04  d E =-.109764E+04  mag=     1.0008
  15 F= -.10976555E+04 E0= -.10976555E+04  d E =-.109766E+04  mag=     1.0002
  16 F= -.10976671E+04 E0= -.10976671E+04  d E =-.109767E+04  mag=     0.9998
  17 F= -.10976736E+04 E0= -.10976736E+04  d E =-.109767E+04  mag=     1.0003
  18 F= -.10976812E+04 E0= -.10976812E+04  d E =-.109768E+04  mag=     0.9991
  19 F= -.10976855E+04 E0= -.10976855E+04  d E =-.109769E+04  mag=     0.9993
  20 F= -.10976896E+04 E0= -.10976896E+04  d E =-.109769E+04  mag=     1.0006
  21 F= -.10976929E+04 E0= -.10976929E+04  d E =-.109769E+04  mag=     1.0000
  22 F= -.10976962E+04 E0= -.10976962E+04  d E =-.109770E+04  mag=     0.9999
  23 F= -.10976983E+04 E0= -.10976983E+04  d E =-.109770E+04  mag=     0.9998
  24 F= -.10976990E+04 E0= -.10976990E+04  d E =-.109770E+04  mag=     1.0006
   1 F= -.10977005E+04 E0= -.10977005E+04  d E =-.837933E-22  mag=     1.0000

       N       E                     dE             d eps       ncg     rms          rms(c)
...
DAV:   7    -0.109770190700E+04    0.32224E-02   -0.13333E-02  1200   0.345E-01    0.114E-01
DAV:   8    -0.109770228612E+04   -0.37912E-03   -0.55104E-03  1008   0.159E-01    0.811E-02
DAV:   9    -0.109770146514E+04    0.82098E-03   -0.77827E-04   792   0.131E-01    0.509E-02
DAV:  10    -0.109770031918E+04    0.11460E-02   -0.27103E-03  1008   0.211E-01    0.428E-02
DAV:  11    -0.109770047639E+04   -0.15721E-03   -0.32754E-03   976   0.110E-01    0.451E-02
DAV:  12    -0.109770045957E+04    0.16818E-04   -0.20040E-04   576   0.539E-02
   1 F= -.10977005E+04 E0= -.10977005E+04  d E =-.837933E-22  mag=     1.0000

  free  energy   TOTEN  =     -1097.70045957 eV
  energy  without entropy=    -1097.70045957  energy(sigma->0) =    -1097.70045957
```

It has 1 electron more than the nominal charges would give. It started from the perfect crystal's positions, with the bonds round one or two ions bent to hold the extra charge, slightly shaken. In 26 steps F fell by 2.21 eV, E0 ended at −1097.7005 eV, and the largest force ended at 0.051 eV/Å. The cell's moment is 1.00 μB, against 2.00 without the defect. The relaxation and the second sampling of k took 58 min of wall time on 16 CPU cores.

Its atoms are H 1 to 56, Sc 57 to 59, Fe 60 to 61, Co 62 to 63, Ga 64 and Cs 65 to 96. These are the relaxed atoms nearest to the defect, and any others that moved far, with the moments that VASP found in their spheres.

| Atom | From the defect (Å) | Offset x, y, z (Å) | Moved (Å) | Moment (μB) |
|---|---|---|---|---|
| Sc59 (the defect's) | 0.00 | 0.00 0.00 0.00 | 0.92 | 0.00 |
| H32 | 1.94 | 0.61 1.49 −1.08 | 1.05 | 0.00 |
| H36 | 1.94 | −1.52 −0.90 −0.81 | 1.15 | 0.00 |
| H45 | 1.95 | −1.22 0.83 1.27 | 0.42 | 0.00 |
| H51 | 1.97 | 1.39 −0.03 1.40 | 0.28 | 0.00 |
| H41 | 1.99 | 0.92 −1.71 −0.44 | 1.37 | 0.00 |
| Cs95 | 3.53 | 3.30 −0.16 −1.26 | 0.39 | 0.00 |
| Cs81 | 3.91 | −3.30 1.65 −1.30 | 0.24 | 0.00 |
| Cs88 | 4.03 | 0.22 −2.18 −3.38 | 0.26 | 0.00 |
| Cs77 | 4.15 | 1.69 −3.04 2.26 | 0.10 | 0.00 |
| Cs84 | 4.18 | −3.37 −1.26 2.12 | 0.21 | 0.00 |
| Cs92 | 4.39 | 0.40 0.44 4.35 | 0.23 | 0.00 |
| H35 | 4.39 | −1.85 0.96 −3.86 | 0.15 | 0.00 |
| Cs94 | 4.57 | 0.91 4.48 0.16 | 0.41 | 0.00 |
| H56 | 4.85 | −4.76 −0.82 −0.54 | 0.65 | 0.00 |
| H28 | 6.16 | 5.99 −1.20 −0.82 | 0.34 | 0.00 |
| Fe60 | 7.34 | 1.59 −5.28 −4.84 | 0.08 | 0.00 |
| Cs79 | 7.47 | −7.33 0.05 −1.39 | 0.42 | 0.00 |

VASP's levels round the last filled one were these, in eV.

```
 spin component 1
 k-point     1 :       0.2300   -0.2720    0.4170
  band No.  band energies     occupation
    208      -0.0404      1.00000
    209       0.0486      1.00000
    210       0.0850      1.00000
    211       1.0034      1.00000
    212       1.2570      1.00000
    213       1.2782      1.00000
    214       2.4312      0.00000
    215       2.5686      0.00000
    216       2.5973      0.00000
    217       2.6243      0.00000
    218       2.6428      0.00000
    219       2.7383      0.00000
 spin component 2
 k-point     1 :       0.2300   -0.2720    0.4170
  band No.  band energies     occupation
    207       0.0824      1.00000
    208       0.0878      1.00000
    209       0.2338      1.00000
    210       1.0033      1.00000
    211       1.2570      1.00000
    212       1.2781      1.00000
    213       2.4310      0.00000
    214       2.5642      0.00000
    215       2.5882      0.00000
    216       2.6154      0.00000
    217       2.6373      0.00000
    218       2.7940      0.00000
```

The mean potential at the atoms differs from the perfect cell's so that −0.119 eV is added to each, and the perfect cell's highest filled level, 0.297 eV, is taken away. The shares are from VASP's projections on the atoms.

| Spin | Band | Level (eV) | Filling | Atoms spanned | Largest shares |
|---|---|---|---|---|---|
| up | 211 | 0.59 | 1.00 | 1.2 | Fe60 92%, Sc58 5% |
| up | 212 | 0.84 | 1.00 | 1.1 | Fe60 96% |
| up | 213 | 0.86 | 1.00 | 1.1 | Fe60 97% |
| up | 214 | 2.01 | 0.00 | 1.3 | Sc59 87% |
| up | 215 | 2.15 | 0.00 | 2 | Sc59 69%, Fe61 7%, Co63 5% |
| up | 216 | 2.18 | 0.00 | 1.7 | Sc59 77%, Sc57 6%, Co63 3% |
| up | 217 | 2.21 | 0.00 | 2.9 | Sc59 57%, Fe61 13%, Sc57 8% |
| down | 210 | 0.59 | 1.00 | 1.2 | Fe60 92%, Sc58 5% |
| down | 211 | 0.84 | 1.00 | 1.1 | Fe60 96% |
| down | 212 | 0.86 | 1.00 | 1.1 | Fe60 97% |
| down | 213 | 2.01 | 0.00 | 1.4 | Sc59 86% |
| down | 214 | 2.15 | 0.00 | 3.2 | Sc59 46%, Fe61 28%, Sc57 13% |
| down | 215 | 2.17 | 0.00 | 2.3 | Sc59 64%, Sc57 11%, Fe61 11% |
| down | 216 | 2.20 | 0.00 | 2.3 | Sc59 63%, Fe61 18%, Sc57 5% |

The extra carrier sits on Fe60, 7.3 Å away, so this state is a polaron at a distance from the defect, and a nearer ion might bind it more strongly.

VASP's potentials at the atoms were these, in eV.

```
       1 -36.1304       2 -36.2363       3 -34.3319       4 -37.5521       5 -34.3974
       6 -36.4490       7 -34.5530       8 -37.3962       9 -34.4784      10 -35.7188
      11 -36.5087      12 -36.1793      13 -34.2730      14 -34.2470      15 -36.5185
      16 -35.7954      17 -37.5651      18 -34.3717      19 -35.3940      20 -36.6044
      21 -35.3501      22 -34.3785      23 -37.6493      24 -36.1055      25 -36.0315
      26 -36.2635      27 -34.3979      28 -34.4448      29 -34.9572      30 -36.2924
      31 -34.4969      32 -35.9136      33 -34.5439      34 -35.4798      35 -34.3268
      36 -35.4735      37 -34.4781      38 -36.6829      39 -36.7113      40 -34.9999
      41 -35.8017      42 -34.2718      43 -36.6287      44 -36.6728      45 -35.6988
      46 -34.4074      47 -35.0510      48 -36.4550      49 -35.0880      50 -34.5320
      51 -35.7578      52 -36.1987      53 -34.8384      54 -36.0747      55 -34.5413
      56 -34.1940      57 -54.2077      58 -53.6292      59 -54.7963      60 -50.9767
      61 -52.6328      62 -91.3776      63 -91.5128      64 -74.0472      65 -56.4644
      66 -56.3506      67 -56.2686      68 -56.4400      69 -55.8988      70 -56.2878
      71 -56.0684      72 -56.5314      73 -56.4958      74 -56.2177      75 -56.1990
      76 -55.9989      77 -56.5650      78 -56.4286      79 -55.9850      80 -56.3062
      81 -56.2922      82 -56.3083      83 -56.5907      84 -56.0492      85 -55.9318
      86 -56.4372      87 -56.0120      88 -56.3389      89 -56.1312      90 -56.0149
      91 -56.1860      92 -56.2625      93 -56.4714      94 -56.6136      95 -56.2551
      96 -56.5270
```

Fe60, 7.3 Å away, lies 1.6 V from the far atoms' median, and its moment has gone from 1.20 to 0.00 μB, so it holds a carrier. So the alignment leaves out H10, H16, Fe60, H29, H34, H40 and H53.

The point-charge model gives +0.154 eV for the images. Beyond 6.05 Å the 56 remaining far atoms' potentials differ from the model's by −0.033 V, with a scatter of 0.122 V. So E_corr = 0.154 − (−1)(−0.033) = +0.121 eV.

E_defect − E_perfect = −1097.7005 − (−1099.7685) = 2.068 eV.

With the second sampling of k the same atoms gave this.

```
   1 F= -.10976936E+04 E0= -.10976936E+04  d E =-.177416E-32  mag=     0.9998
```

There the difference is −1097.6936 − (−1099.7644) = 2.071 eV. The error bar is √(0.003² + 0.122² + 0.004²), which is rounded to 0.12 eV.

Against the pure elements, with E_F = 0, E_f = 2.068 + (0.121) − (−11.085) + (−11.032) + (−1)(0.310) = 1.93 ± 0.12 eV. It becomes 1.93 − (−2.35) + (−0.92) = 3.36 eV when fixed by the rival phases.

##### Its transition levels

Its lowest states cross where E_F = (0.03 − (−0.23))/1 = 0.26 eV, from +1 to 0 and E_F = (1.93 − (0.03))/1 = 1.90 eV, from 0 to −1.

#### The Sc-on-Fe antisite, on site Fe1

##### Charge +1

VASP printed this energy after each step of the relaxation, in eV, and then these last iterations.

```
   1 F= -.10947656E+04 E0= -.10947656E+04  d E =-.154969E-11  mag=     2.0039
   1 F= -.10984205E+04 E0= -.10984205E+04  d E =-.109842E+04  mag=     2.0000
   2 F= -.10996182E+04 E0= -.10996182E+04  d E =-.109962E+04  mag=     2.0000
   3 F= -.10997153E+04 E0= -.10997153E+04  d E =-.109972E+04  mag=     2.0000
   4 F= -.10998632E+04 E0= -.10998632E+04  d E =-.109986E+04  mag=     2.0000
   5 F= -.10999055E+04 E0= -.10999055E+04  d E =-.109991E+04  mag=     2.0000
   6 F= -.10999334E+04 E0= -.10999334E+04  d E =-.109993E+04  mag=     2.0000
   7 F= -.10999390E+04 E0= -.10999390E+04  d E =-.109994E+04  mag=     2.0000
   8 F= -.10999490E+04 E0= -.10999490E+04  d E =-.109995E+04  mag=     2.0000
   9 F= -.10999573E+04 E0= -.10999573E+04  d E =-.109996E+04  mag=     2.0000
  10 F= -.10999622E+04 E0= -.10999622E+04  d E =-.109996E+04  mag=     2.0000
  11 F= -.10999669E+04 E0= -.10999669E+04  d E =-.109997E+04  mag=     2.0000
  12 F= -.10999704E+04 E0= -.10999704E+04  d E =-.109997E+04  mag=     2.0000
  13 F= -.10999739E+04 E0= -.10999739E+04  d E =-.109997E+04  mag=     2.0000
  14 F= -.10999766E+04 E0= -.10999766E+04  d E =-.109998E+04  mag=     2.0000
  15 F= -.10999790E+04 E0= -.10999790E+04  d E =-.109998E+04  mag=     2.0000
  16 F= -.10999810E+04 E0= -.10999810E+04  d E =-.109998E+04  mag=     2.0000
  17 F= -.10999820E+04 E0= -.10999820E+04  d E =-.109998E+04  mag=     2.0000
  18 F= -.10999840E+04 E0= -.10999840E+04  d E =-.109998E+04  mag=     2.0000
   1 F= -.10999865E+04 E0= -.10999865E+04  d E =-.353033E-16  mag=     2.0000
   1 F= -.10998904E+04 E0= -.10998904E+04  d E =-.147277E-16  mag=     2.0000
   1 F= -.10999841E+04 E0= -.10999841E+04  d E =-.688117E-16  mag=     2.0003
   1 F= -.10999880E+04 E0= -.10999880E+04  d E =-.329867E-15  mag=     2.0000
   1 F= -.10999151E+04 E0= -.10999151E+04  d E =-.927779E-14  mag=     2.0002
   1 F= -.10999889E+04 E0= -.10999889E+04  d E =-.534961E-16  mag=     2.0000

       N       E                     dE             d eps       ncg     rms          rms(c)
...
DAV:  10    -0.110000534597E+04    0.27764E-01   -0.10493E-01  1184   0.848E-01    0.363E-01
DAV:  11    -0.109999737962E+04    0.79663E-02   -0.30863E-02  1320   0.516E-01    0.323E-01
DAV:  12    -0.109999310498E+04    0.42746E-02   -0.84717E-03  1224   0.312E-01    0.235E-01
DAV:  13    -0.109998831943E+04    0.47855E-02   -0.10484E-02  1080   0.442E-01    0.108E-01
DAV:  14    -0.109998904628E+04   -0.72684E-03   -0.15095E-02  1064   0.233E-01    0.857E-02
DAV:  15    -0.109998893740E+04    0.10888E-03   -0.13560E-03   912   0.116E-01
   1 F= -.10999889E+04 E0= -.10999889E+04  d E =-.534961E-16  mag=     2.0000

  free  energy   TOTEN  =     -1099.98893740 eV
  energy  without entropy=    -1099.98893740  energy(sigma->0) =    -1099.98893740
```

It has 1 hole more than the nominal charges would give. It started from the perfect crystal's positions, with the bonds round one or two ions bent to hold the extra charge, slightly shaken. In 25 steps F fell by 5.22 eV, E0 ended at −1099.9889 eV, and the largest force ended at 0.109 eV/Å. The cell's moment is 2.00 μB, against 2.00 without the defect. The relaxation and the second sampling of k took 79 min of wall time on 16 CPU cores.

Its atoms are H 1 to 56, Sc 57 to 59, Fe 60, Co 61 to 62, Ga 63 to 64 and Cs 65 to 96. These are the relaxed atoms nearest to the defect, and any others that moved far, with the moments that VASP found in their spheres.

| Atom | From the defect (Å) | Offset x, y, z (Å) | Moved (Å) | Moment (μB) |
|---|---|---|---|---|
| Sc59 (the defect's) | 0.00 | 0.00 0.00 0.00 | 0.27 | 0.00 |
| H12 | 1.92 | −1.56 0.55 0.98 | 0.33 | 0.00 |
| H6 | 1.97 | 1.76 0.30 −0.83 | 0.36 | 0.00 |
| H25 | 1.97 | −0.96 −1.04 −1.37 | 0.58 | 0.00 |
| H38 | 1.98 | −0.07 1.82 −0.77 | 0.28 | 0.00 |
| H1 | 1.99 | 0.46 −1.56 1.15 | 0.57 | 0.00 |
| H44 | 2.03 | 1.09 1.27 1.14 | 0.20 | 0.00 |
| Sc57 | 3.08 | 1.89 2.39 −0.44 | 0.20 | 0.00 |
| Cs96 | 3.75 | −2.69 −2.34 1.13 | 0.16 | 0.00 |
| Cs87 | 3.77 | −0.51 0.04 3.73 | 0.09 | 0.00 |
| Cs74 | 3.90 | 3.55 −1.05 1.23 | 0.17 | 0.00 |
| H19 | 3.90 | 2.13 2.23 −2.40 | 0.21 | 0.00 |
| Cs92 | 4.01 | −3.72 1.11 −1.01 | 0.15 | 0.00 |
| Cs83 | 4.01 | 0.81 −3.83 −0.86 | 0.37 | 0.00 |
| Cs75 | 6.68 | 3.31 4.67 −3.44 | 0.31 | 0.00 |
| H53 | 9.36 | 9.26 −0.54 −1.28 | 0.36 | −0.03 |
| Fe60 | 9.89 | −9.89 0.23 −0.11 | 0.14 | 2.17 |

These pairs are much closer than any of their kind in the perfect crystal: Sc–Sc at 3.08 Å.

VASP's levels round the last filled one were these, in eV.

```
 spin component 1
 k-point     1 :       0.2300   -0.2720    0.4170
  band No.  band energies     occupation
    210      -0.0818      1.00000
    211      -0.0478      1.00000
    212       0.0017      1.00000
    213       0.0199      1.00000
    214       0.0611      1.00000
    215       0.1429      1.00000
    216       1.7972      0.00000
    217       1.9520      0.00000
    218       2.4688      0.00000
    219       2.5422      0.00000
    220       2.5928      0.00000
    221       2.6874      0.00000
 spin component 2
 k-point     1 :       0.2300   -0.2720    0.4170
  band No.  band energies     occupation
    208      -0.0820      1.00000
    209      -0.0473      1.00000
    210       0.0023      1.00000
    211       0.0202      1.00000
    212       0.0611      1.00000
    213       0.1426      1.00000
    214       1.1685      0.00000
    215       1.3135      0.00000
    216       2.2547      0.00000
    217       2.4650      0.00000
    218       2.5458      0.00000
    219       2.5915      0.00000
```

The mean potential at the atoms differs from the perfect cell's so that +0.017 eV is added to each, and the perfect cell's highest filled level, 0.297 eV, is taken away. The shares are from VASP's projections on the atoms.

| Spin | Band | Level (eV) | Filling | Atoms spanned | Largest shares |
|---|---|---|---|---|---|
| up | 215 | −0.14 | 1.00 | 13.6 | H13 15%, H41 14%, H55 10% |
| up | 216 | 1.52 | 0.00 | 3.4 | Fe60 48%, Sc58 22%, H53 7% |
| up | 217 | 1.67 | 0.00 | 3.5 | Fe60 48%, Sc58 23%, H40 7% |
| up | 218 | 2.19 | 0.00 | 2 | Sc59 70%, Sc57 10%, Sc58 5% |
| down | 213 | −0.14 | 1.00 | 13.6 | H13 15%, H41 14%, H55 10% |
| down | 214 | 0.89 | 0.00 | 1.3 | Fe60 89%, Sc58 4% |
| down | 215 | 1.03 | 0.00 | 1.2 | Fe60 91%, Sc58 5% |
| down | 216 | 1.98 | 0.00 | 3.2 | Fe60 46%, Sc58 30%, Co61 6% |
| down | 217 | 2.19 | 0.00 | 2.1 | Sc59 68%, Sc57 10%, Co62 4% |

The extra carrier sits on Fe60, 9.9 Å away, so this state is a polaron at a distance from the defect, and a nearer ion might bind it more strongly.

VASP's potentials at the atoms were these, in eV.

```
       1 -35.7089       2 -36.3826       3 -34.4026       4 -37.2816       5 -34.2924
       6 -36.0632       7 -34.2037       8 -37.1291       9 -34.3352      10 -37.5910
      11 -36.8107      12 -35.5455      13 -34.0633      14 -34.1903      15 -36.7335
      16 -37.7581      17 -37.2584      18 -34.1740      19 -35.1276      20 -36.4707
      21 -35.2586      22 -34.2912      23 -37.3622      24 -36.2968      25 -35.6855
      26 -36.1914      27 -34.2596      28 -34.1342      29 -37.4254      30 -36.1953
      31 -34.1381      32 -37.2952      33 -34.2295      34 -37.5994      35 -34.3598
      36 -37.2411      37 -34.3250      38 -36.2030      39 -36.5313      40 -37.5550
      41 -34.1464      42 -34.1615      43 -36.5587      44 -36.0651      45 -37.3775
      46 -34.2156      47 -35.5377      48 -36.7441      49 -35.5497      50 -34.2399
      51 -37.4407      52 -36.0900      53 -37.4361      54 -36.3841      55 -34.1898
      56 -34.1844      57 -53.9584      58 -54.5440      59 -54.4960      60 -54.7132
      61 -91.6680      62 -91.4359      63 -73.7852      64 -73.8642      65 -56.1283
      66 -56.2267      67 -56.4524      68 -56.1559      69 -55.8208      70 -56.3865
      71 -55.8923      72 -56.2279      73 -55.9401      74 -56.1783      75 -56.0092
      76 -56.2651      77 -56.1539      78 -56.3751      79 -55.9041      80 -56.4665
      81 -56.2140      82 -56.1919      83 -56.2492      84 -56.2327      85 -55.7881
      86 -56.2721      87 -55.8180      88 -56.4523      89 -55.9626      90 -56.1704
      91 -56.1509      92 -56.1413      93 -56.2614      94 -56.2773      95 -55.9532
      96 -56.4671
```

Fe60, 9.9 Å away, lies 2.2 V from the far atoms' median, and its moment has gone from 1.20 to 2.17 μB, so it holds a carrier. So the alignment leaves out H10, H16, Fe60, H29, H34, H40 and H53.

The point-charge model gives +0.154 eV for the images. Beyond 6.05 Å the 51 remaining far atoms' potentials differ from the model's by +0.015 V, with a scatter of 0.130 V. So E_corr = 0.154 − (+1)(0.015) = +0.139 eV.

E_defect − E_perfect = −1099.9889 − (−1099.7685) = −0.220 eV.

With the second sampling of k the same atoms gave this.

```
   1 F= -.10999845E+04 E0= -.10999845E+04  d E =-.622240E-20  mag=     2.0001
```

There the difference is −1099.9845 − (−1099.7644) = −0.220 eV. The error bar is √(0.000² + 0.130² + 0.003²), which is rounded to 0.13 eV.

Against the pure elements, with E_F = 0, E_f = −0.220 + (0.139) − (−11.085) + (−13.072) + (+1)(0.310) = −1.76 ± 0.13 eV. It becomes −1.76 − (−2.35) + (0.02) = 0.61 eV when fixed by the rival phases.

##### Charge 0

VASP printed this energy after each step of the relaxation, in eV, and then these last iterations.

```
   1 F= -.10989263E+04 E0= -.10989263E+04  d E =-.116862E-20  mag=     1.0000
   1 F= -.10987633E+04 E0= -.10987633E+04  d E =-.109876E+04  mag=     1.0000
   2 F= -.10991331E+04 E0= -.10991331E+04  d E =-.109913E+04  mag=     1.0001
   3 F= -.10990411E+04 E0= -.10990411E+04  d E =-.109904E+04  mag=     1.0000
   4 F= -.10991906E+04 E0= -.10991906E+04  d E =-.109919E+04  mag=     0.9999
   5 F= -.10991817E+04 E0= -.10991817E+04  d E =-.109918E+04  mag=     1.0002
   6 F= -.10992056E+04 E0= -.10992056E+04  d E =-.109921E+04  mag=     1.0002
   7 F= -.10991922E+04 E0= -.10991922E+04  d E =-.109919E+04  mag=     0.9998
   8 F= -.10992179E+04 E0= -.10992179E+04  d E =-.109922E+04  mag=     0.9998
   9 F= -.10992125E+04 E0= -.10992125E+04  d E =-.109921E+04  mag=     0.9999
  10 F= -.10992246E+04 E0= -.10992246E+04  d E =-.109922E+04  mag=     1.0001
  11 F= -.10992240E+04 E0= -.10992240E+04  d E =-.109922E+04  mag=     1.0001
  12 F= -.10992288E+04 E0= -.10992288E+04  d E =-.109923E+04  mag=     1.0001
  13 F= -.10992288E+04 E0= -.10992288E+04  d E =-.109923E+04  mag=     1.0001
  14 F= -.10992318E+04 E0= -.10992318E+04  d E =-.109923E+04  mag=     1.0000
  15 F= -.10992319E+04 E0= -.10992319E+04  d E =-.109923E+04  mag=     1.0000
  16 F= -.10992346E+04 E0= -.10992346E+04  d E =-.109923E+04  mag=     0.9998
  17 F= -.10992343E+04 E0= -.10992343E+04  d E =-.109923E+04  mag=     1.0003
  18 F= -.10992372E+04 E0= -.10992372E+04  d E =-.109924E+04  mag=     0.9998
  19 F= -.10992369E+04 E0= -.10992369E+04  d E =-.109924E+04  mag=     1.0000
  20 F= -.10992393E+04 E0= -.10992393E+04  d E =-.109924E+04  mag=     1.0000
   1 F= -.10992399E+04 E0= -.10992399E+04  d E =-.167457E-11  mag=     1.0000
   1 F= -.10992160E+04 E0= -.10992160E+04  d E =-.196081E-18  mag=     1.0000
   1 F= -.10992410E+04 E0= -.10992410E+04  d E =-.180038E-18  mag=     1.0000
   1 F= -.10992421E+04 E0= -.10992421E+04  d E =-.161076E-11  mag=     1.0000
   1 F= -.10992338E+04 E0= -.10992338E+04  d E =-.733786E-16  mag=     1.0000

       N       E                     dE             d eps       ncg     rms          rms(c)
...
DAV:   8    -0.109923552976E+04   -0.61894E-02   -0.69875E-02  1280   0.603E-01    0.378E-01
DAV:   9    -0.109923567221E+04   -0.14245E-03   -0.19922E-03  1000   0.168E-01    0.288E-01
DAV:  10    -0.109923428323E+04    0.13890E-02   -0.40742E-03  1032   0.271E-01    0.124E-01
DAV:  11    -0.109923379821E+04    0.48502E-03   -0.64395E-03  1048   0.211E-01    0.693E-02
DAV:  12    -0.109923391328E+04   -0.11507E-03   -0.25384E-03  1184   0.117E-01    0.688E-02
DAV:  13    -0.109923383290E+04    0.80379E-04   -0.13222E-04   560   0.481E-02
   1 F= -.10992338E+04 E0= -.10992338E+04  d E =-.733786E-16  mag=     1.0000

  free  energy   TOTEN  =     -1099.23383290 eV
  energy  without entropy=    -1099.23383290  energy(sigma->0) =    -1099.23383290
```

At this charge every ion could keep its nominal one. It started from PET-MAD's structure, slightly shaken. In 26 steps F fell by 0.31 eV, E0 ended at −1099.2338 eV, and the largest force ended at 0.091 eV/Å. The cell's moment is 1.00 μB, against 2.00 without the defect. The relaxation and the second sampling of k took 49 min of wall time on 16 CPU cores.

Its atoms are H 1 to 56, Sc 57 to 59, Fe 60, Co 61 to 62, Ga 63 to 64 and Cs 65 to 96. These are the relaxed atoms nearest to the defect, and any others that moved far, with the moments that VASP found in their spheres.

| Atom | From the defect (Å) | Offset x, y, z (Å) | Moved (Å) | Moment (μB) |
|---|---|---|---|---|
| Sc59 (the defect's) | 0.00 | 0.00 0.00 0.00 | 0.23 | 0.00 |
| H12 | 1.91 | −1.57 0.55 0.94 | 0.32 | 0.00 |
| H25 | 1.96 | −0.90 −1.04 −1.40 | 0.56 | 0.00 |
| H6 | 1.97 | 1.74 0.32 −0.86 | 0.39 | 0.00 |
| H38 | 1.98 | −0.08 1.82 −0.79 | 0.30 | 0.00 |
| H1 | 1.98 | 0.46 −1.55 1.15 | 0.54 | 0.00 |
| H44 | 2.02 | 1.11 1.27 1.11 | 0.24 | 0.00 |
| Sc57 | 3.09 | 1.88 2.40 −0.48 | 0.22 | 0.00 |
| Cs87 | 3.78 | −0.60 0.05 3.73 | 0.16 | 0.00 |
| Cs96 | 3.78 | −2.72 −2.38 1.10 | 0.16 | 0.00 |
| Cs74 | 3.87 | 3.52 −1.05 1.21 | 0.16 | 0.00 |
| H19 | 3.92 | 2.07 2.26 −2.45 | 0.18 | 0.00 |
| H21 | 4.04 | 3.62 1.79 0.18 | 0.22 | 0.00 |
| Cs83 | 4.05 | 0.83 −3.87 −0.87 | 0.39 | 0.00 |
| Cs91 | 7.18 | −0.65 −6.27 −3.45 | 0.40 | 0.00 |

These pairs are much closer than any of their kind in the perfect crystal: Sc–Sc at 3.09 Å.

VASP's levels round the last filled one were these, in eV.

```
 spin component 1
 k-point     1 :       0.2300   -0.2720    0.4170
  band No.  band energies     occupation
    210      -0.0569      1.00000
    211      -0.0455      1.00000
    212      -0.0393      1.00000
    213      -0.0262      1.00000
    214      -0.0082      1.00000
    215       0.0798      1.00000
    216       2.3750      0.00000
    217       2.4443      0.00000
    218       2.5362      0.00000
    219       2.6999      0.00000
    220       2.7619      0.00000
    221       2.8886      0.00000
 spin component 2
 k-point     1 :       0.2300   -0.2720    0.4170
  band No.  band energies     occupation
    209      -0.0400      1.00000
    210      -0.0266      1.00000
    211      -0.0100      1.00000
    212       0.0784      1.00000
    213       0.1696      1.00000
    214       0.3316      1.00000
    215       2.3757      0.00000
    216       2.4434      0.00000
    217       2.5352      0.00000
    218       2.6671      0.00000
    219       2.8063      0.00000
    220       2.8799      0.00000
```

The mean potential at the atoms differs from the perfect cell's so that −0.061 eV is added to each, and the perfect cell's highest filled level, 0.297 eV, is taken away. The shares are from VASP's projections on the atoms.

| Spin | Band | Level (eV) | Filling | Atoms spanned | Largest shares |
|---|---|---|---|---|---|
| up | 215 | −0.28 | 1.00 | 13.4 | H41 16%, H13 14%, H27 10% |
| up | 216 | 2.02 | 0.00 | 1.7 | Sc59 75%, Sc57 11%, Co62 3% |
| up | 217 | 2.09 | 0.00 | 1.6 | Sc59 78%, Sc57 11% |
| up | 218 | 2.18 | 0.00 | 1.5 | Sc59 81%, Sc57 5%, Sc58 3% |
| down | 214 | −0.03 | 1.00 | 1.1 | Fe60 94% |
| down | 215 | 2.02 | 0.00 | 1.7 | Sc59 75%, Sc57 11%, Co62 3% |
| down | 216 | 2.09 | 0.00 | 1.6 | Sc59 78%, Sc57 11% |
| down | 217 | 2.18 | 0.00 | 1.6 | Sc59 79%, Sc57 4%, Sc58 4% |

E_defect − E_perfect = −1099.2338 − (−1099.7685) = 0.535 eV.

With the second sampling of k the same atoms gave this.

```
   1 F= -.10992300E+04 E0= -.10992300E+04  d E =-.577424E-20  mag=     0.9998
```

There the difference is −1099.2300 − (−1099.7644) = 0.534 eV. The error bar is √(0.000² + 0.014²), which is rounded to 0.02 eV.

Against the pure elements, with E_F = 0, E_f = 0.535 − (−11.085) + (−13.072) = −1.45 ± 0.02 eV. It becomes −1.45 − (−2.35) + (0.02) = 0.92 eV when fixed by the rival phases.

##### Charge −1

VASP printed this energy after each step of the relaxation, in eV, and then these last iterations.

```
   1 F= -.10944168E+04 E0= -.10944123E+04  d E =-.899550E-02  mag=     1.2482
   1 F= -.10961888E+04 E0= -.10961832E+04  d E =-.109619E+04  mag=     1.0901
   2 F= -.10962989E+04 E0= -.10962933E+04  d E =-.109630E+04  mag=     1.1656
   3 F= -.10965604E+04 E0= -.10965550E+04  d E =-.109656E+04  mag=     0.7426
   4 F= -.10963430E+04 E0= -.10963430E+04  d E =-.109634E+04  mag=    -0.0000
   5 F= -.10969616E+04 E0= -.10969616E+04  d E =-.109696E+04  mag=     0.0000
   6 F= -.10969680E+04 E0= -.10969680E+04  d E =-.109697E+04  mag=    -0.0000
   7 F= -.10970526E+04 E0= -.10970526E+04  d E =-.109705E+04  mag=     0.0000
   8 F= -.10970510E+04 E0= -.10970510E+04  d E =-.109705E+04  mag=    -0.0000
   9 F= -.10970767E+04 E0= -.10970767E+04  d E =-.109708E+04  mag=    -0.0000
  10 F= -.10970751E+04 E0= -.10970751E+04  d E =-.109708E+04  mag=     0.0000
  11 F= -.10970901E+04 E0= -.10970901E+04  d E =-.109709E+04  mag=     0.0000
  12 F= -.10970871E+04 E0= -.10970871E+04  d E =-.109709E+04  mag=    -0.0000
  13 F= -.10970953E+04 E0= -.10970953E+04  d E =-.109710E+04  mag=     0.0000
  14 F= -.10970392E+04 E0= -.10970392E+04  d E =-.109704E+04  mag=     0.0000
  15 F= -.10970989E+04 E0= -.10970989E+04  d E =-.109710E+04  mag=     0.0000
  16 F= -.10970994E+04 E0= -.10970994E+04  d E =-.109710E+04  mag=     0.0000
  17 F= -.10970984E+04 E0= -.10970984E+04  d E =-.109710E+04  mag=     0.0000
  18 F= -.10970926E+04 E0= -.10970926E+04  d E =-.109709E+04  mag=     0.0000
  19 F= -.10971023E+04 E0= -.10971023E+04  d E =-.109710E+04  mag=     0.0000
  20 F= -.10971012E+04 E0= -.10971012E+04  d E =-.109710E+04  mag=     0.0000
  21 F= -.10971085E+04 E0= -.10971085E+04  d E =-.109711E+04  mag=     0.0000
  22 F= -.10971033E+04 E0= -.10971033E+04  d E =-.109710E+04  mag=     0.0000
  23 F= -.10971123E+04 E0= -.10971123E+04  d E =-.109711E+04  mag=     0.0000
  24 F= -.10970984E+04 E0= -.10970984E+04  d E =-.109710E+04  mag=     0.0000
  25 F= -.10971169E+04 E0= -.10971169E+04  d E =-.109712E+04  mag=     0.0000
  26 F= -.10971114E+04 E0= -.10971114E+04  d E =-.109711E+04  mag=     0.0000
  27 F= -.10971217E+04 E0= -.10971217E+04  d E =-.109712E+04  mag=     0.0000
  28 F= -.10970994E+04 E0= -.10970994E+04  d E =-.109710E+04  mag=     0.0000
  29 F= -.10971233E+04 E0= -.10971233E+04  d E =-.109712E+04  mag=     0.0000
  30 F= -.10971239E+04 E0= -.10971239E+04  d E =-.109712E+04  mag=     0.0000
  31 F= -.10971244E+04 E0= -.10971244E+04  d E =-.109712E+04  mag=     0.0000
  32 F= -.10971227E+04 E0= -.10971227E+04  d E =-.109712E+04  mag=     0.0000
  33 F= -.10971205E+04 E0= -.10971205E+04  d E =-.109712E+04  mag=     0.0000
  34 F= -.10971156E+04 E0= -.10971156E+04  d E =-.109712E+04  mag=     0.0000
   1 F= -.10971163E+04 E0= -.10971163E+04  d E =-.101840E-17  mag=     0.0000

       N       E                     dE             d eps       ncg     rms          rms(c)
DAV:   1    -0.109711633265E+04   -0.10971E+04   -0.18972E-05   512   0.123E-02    0.121E-02
DAV:   2    -0.109711633324E+04   -0.59425E-06   -0.64392E-06   528   0.104E-02    0.566E-03
DAV:   3    -0.109711633351E+04   -0.26819E-06   -0.32838E-06   528   0.533E-03
   1 F= -.10971163E+04 E0= -.10971163E+04  d E =-.101840E-17  mag=     0.0000

  free  energy   TOTEN  =     -1097.11633351 eV
  energy  without entropy=    -1097.11633351  energy(sigma->0) =    -1097.11633351
```

It has 1 electron more than the nominal charges would give. It started from the perfect crystal's positions, with the bonds round one or two ions bent to hold the extra charge, slightly shaken. In 36 steps F fell by 2.70 eV, E0 ended at −1097.1163 eV, and the largest force ended at 0.101 eV/Å. The cell's moment is 0.00 μB, against 2.00 without the defect. The relaxation and the second sampling of k took 197 min of wall time on 16 CPU cores.

Its atoms are H 1 to 56, Sc 57 to 59, Fe 60, Co 61 to 62, Ga 63 to 64 and Cs 65 to 96. These are the relaxed atoms nearest to the defect, and any others that moved far, with the moments that VASP found in their spheres.

| Atom | From the defect (Å) | Offset x, y, z (Å) | Moved (Å) | Moment (μB) |
|---|---|---|---|---|
| Sc59 (the defect's) | 0.00 | 0.00 0.00 0.00 | 0.27 | 0.00 |
| H12 | 1.92 | −1.58 0.55 0.93 | 0.33 | 0.00 |
| H6 | 1.96 | 1.72 0.31 −0.87 | 0.34 | 0.00 |
| H25 | 1.96 | −0.92 −1.08 −1.35 | 0.60 | 0.00 |
| H38 | 1.99 | −0.10 1.82 −0.78 | 0.26 | 0.00 |
| H1 | 1.99 | 0.47 −1.54 1.17 | 0.54 | 0.00 |
| H44 | 2.03 | 1.10 1.29 1.11 | 0.20 | 0.00 |
| Sc57 | 3.09 | 1.87 2.40 −0.50 | 0.18 | 0.00 |
| Cs87 | 3.81 | −0.59 0.09 3.76 | 0.19 | 0.00 |
| Cs96 | 3.81 | −2.73 −2.41 1.13 | 0.23 | 0.00 |
| H19 | 3.93 | 2.02 2.29 −2.47 | 0.13 | 0.00 |
| Cs74 | 3.93 | 3.59 −1.02 1.22 | 0.19 | 0.00 |
| H21 | 4.06 | 3.64 1.79 0.09 | 0.16 | 0.00 |
| Cs83 | 4.07 | 0.81 −3.90 −0.83 | 0.42 | 0.00 |
| Cs91 | 7.15 | −0.70 −6.25 −3.41 | 0.47 | 0.00 |
| H14 | 7.56 | −3.91 −5.13 −3.95 | 0.30 | 0.00 |
| Fe60 | 9.79 | −9.78 0.22 0.07 | 0.05 | 0.00 |

These pairs are much closer than any of their kind in the perfect crystal: Sc–Sc at 3.09 Å.

VASP's levels round the last filled one were these, in eV. The second spin's were the same.

```
 spin component 1
 k-point     1 :       0.2300   -0.2720    0.4170
  band No.  band energies     occupation
    210       0.0258      1.00000
    211       0.1321      1.00000
    212       0.1641      1.00000
    213       1.0392      1.00000
    214       1.2902      1.00000
    215       1.3194      1.00000
    216       2.2976      0.00000
    217       2.3680      0.00000
    218       2.4574      0.00000
    219       2.8264      0.00000
    220       2.9137      0.00000
    221       2.9994      0.00000
```

The mean potential at the atoms differs from the perfect cell's so that −0.125 eV is added to each, and the perfect cell's highest filled level, 0.297 eV, is taken away. The shares are from VASP's projections on the atoms.

| Band | Level (eV) | Filling | Atoms spanned | Largest shares |
|---|---|---|---|---|
| 213 | 0.62 | 1.00 | 1.2 | Fe60 92%, Sc58 5% |
| 214 | 0.87 | 1.00 | 1.1 | Fe60 96% |
| 215 | 0.90 | 1.00 | 1.1 | Fe60 96% |
| 216 | 1.88 | 0.00 | 1.7 | Sc59 76%, Sc57 12%, Co62 3% |
| 217 | 1.95 | 0.00 | 1.6 | Sc59 79%, Sc57 12% |
| 218 | 2.04 | 0.00 | 1.3 | Sc59 86%, Sc57 5% |

The extra carrier sits on Fe60, 9.8 Å away, so this state is a polaron at a distance from the defect, and a nearer ion might bind it more strongly.

VASP's potentials at the atoms were these, in eV.

```
       1 -35.9138       2 -36.1145       3 -34.3723       4 -37.4688       5 -34.3969
       6 -36.3094       7 -34.4346       8 -37.3592       9 -34.4360      10 -35.7044
      11 -36.4088      12 -35.7546      13 -34.2555      14 -34.1827      15 -36.4113
      16 -35.7290      17 -37.5146      18 -34.3659      19 -35.3348      20 -36.7021
      21 -35.3228      22 -34.3781      23 -37.5842      24 -35.9946      25 -35.8690
      26 -36.2918      27 -34.3180      28 -34.3319      29 -34.9644      30 -36.2813
      31 -34.2767      32 -37.4465      33 -34.3864      34 -35.4851      35 -34.3383
      36 -37.3179      37 -34.4950      38 -36.3859      39 -36.7010      40 -34.9546
      41 -34.1742      42 -34.3536      43 -36.6729      44 -36.2680      45 -37.4878
      46 -34.2951      47 -35.0259      48 -36.2752      49 -35.1071      50 -34.4415
      51 -37.5141      52 -36.2307      53 -34.8206      54 -36.0450      55 -34.3860
      56 -34.2846      57 -54.1475      58 -53.5661      59 -54.6733      60 -50.9321
      61 -91.2927      62 -91.5428      63 -73.9958      64 -73.9596      65 -56.3675
      66 -56.3009      67 -56.2478      68 -56.3848      69 -55.8352      70 -56.3021
      71 -55.6775      72 -56.5384      73 -56.0640      74 -56.3776      75 -56.1555
      76 -56.0577      77 -56.2280      78 -56.4920      79 -56.0498      80 -56.2220
      81 -56.3471      82 -56.2778      83 -56.3937      84 -56.1430      85 -55.9675
      86 -56.4705      87 -56.0707      88 -56.1014      89 -56.0744      90 -55.8762
      91 -56.1732      92 -56.3307      93 -56.4548      94 -56.3669      95 -56.0164
      96 -56.5972
```

Fe60, 9.8 Å away, lies 1.6 V from the far atoms' median, and its moment has gone from 1.20 to 0.00 μB, so it holds a carrier. So the alignment leaves out H10, H16, Fe60, H29, H34, H40 and H53.

The point-charge model gives +0.154 eV for the images. Beyond 6.05 Å the 51 remaining far atoms' potentials differ from the model's by −0.126 V, with a scatter of 0.150 V. So E_corr = 0.154 − (−1)(−0.126) = +0.028 eV.

E_defect − E_perfect = −1097.1163 − (−1099.7685) = 2.652 eV.

With the second sampling of k the same atoms gave this.

```
   1 F= -.10971117E+04 E0= -.10971117E+04  d E =-.671561E-30  mag=     0.0000
```

There the difference is −1097.1117 − (−1099.7644) = 2.653 eV. The error bar is √(0.000² + 0.150² + 0.014²), which is rounded to 0.15 eV.

Against the pure elements, with E_F = 0, E_f = 2.652 + (0.028) − (−11.085) + (−13.072) + (−1)(0.310) = 0.38 ± 0.15 eV. It becomes 0.38 − (−2.35) + (0.02) = 2.75 eV when fixed by the rival phases.

##### Its transition levels

Its lowest states cross where E_F = (−1.45 − (−1.76))/1 = 0.31 eV, from +1 to 0 and E_F = (0.38 − (−1.45))/1 = 1.84 eV, from 0 to −1.

#### The Sc-on-Co antisite, on site Co1

##### Charge +1

VASP printed this energy after each step of the relaxation, in eV, and then these last iterations.

```
   1 F= -.10917892E+04 E0= -.10917836E+04  d E =-.112385E-01  mag=     3.0000
   1 F= -.10968545E+04 E0= -.10968509E+04  d E =-.109685E+04  mag=     3.0000
   2 F= -.10984848E+04 E0= -.10984848E+04  d E =-.109848E+04  mag=     3.0000
   3 F= -.10986784E+04 E0= -.10986784E+04  d E =-.109868E+04  mag=     3.0000
   4 F= -.10988646E+04 E0= -.10988646E+04  d E =-.109886E+04  mag=     3.0000
   5 F= -.10989061E+04 E0= -.10989061E+04  d E =-.109891E+04  mag=     3.0000
   6 F= -.10989717E+04 E0= -.10989717E+04  d E =-.109897E+04  mag=     3.0000
   7 F= -.10989797E+04 E0= -.10989797E+04  d E =-.109898E+04  mag=     3.0000
   8 F= -.10989956E+04 E0= -.10989956E+04  d E =-.109900E+04  mag=     3.0000
   9 F= -.10989946E+04 E0= -.10989946E+04  d E =-.109899E+04  mag=     3.0000
  10 F= -.10990055E+04 E0= -.10990055E+04  d E =-.109901E+04  mag=     3.0000
  11 F= -.10989708E+04 E0= -.10989708E+04  d E =-.109897E+04  mag=     3.0000
  12 F= -.10990077E+04 E0= -.10990077E+04  d E =-.109901E+04  mag=     3.0000
  13 F= -.10990080E+04 E0= -.10990080E+04  d E =-.109901E+04  mag=     3.0000
  14 F= -.10989928E+04 E0= -.10989928E+04  d E =-.109899E+04  mag=     3.0000
  15 F= -.10990091E+04 E0= -.10990091E+04  d E =-.109901E+04  mag=     3.0000
  16 F= -.10989781E+04 E0= -.10989781E+04  d E =-.109898E+04  mag=     3.0000
  17 F= -.10990114E+04 E0= -.10990114E+04  d E =-.109901E+04  mag=     3.0000
   1 F= -.10990128E+04 E0= -.10990128E+04  d E =-.402005E-44  mag=     3.0000

       N       E                     dE             d eps       ncg     rms          rms(c)
DAV:   1    -0.109901274477E+04   -0.10990E+04   -0.35421E-04   528   0.692E-02    0.425E-02
DAV:   2    -0.109901275279E+04   -0.80154E-05   -0.10334E-04   528   0.483E-02    0.350E-02
DAV:   3    -0.109901275534E+04   -0.25485E-05   -0.40175E-05   480   0.247E-02
   1 F= -.10990128E+04 E0= -.10990128E+04  d E =-.402005E-44  mag=     3.0000

  free  energy   TOTEN  =     -1099.01275534 eV
  energy  without entropy=    -1099.01275534  energy(sigma->0) =    -1099.01275534
```

It has 1 hole more than the nominal charges would give. It started from the perfect crystal's positions, with the bonds round one or two ions bent to hold the extra charge, slightly shaken. In 19 steps F fell by 7.22 eV, E0 ended at −1099.0128 eV, and the largest force ended at 0.080 eV/Å. The cell's moment is 3.00 μB, against 2.00 without the defect. The relaxation and the second sampling of k took 164 min of wall time on 16 CPU cores.

Its atoms are H 1 to 56, Sc 57 to 59, Fe 60 to 61, Co 62, Ga 63 to 64 and Cs 65 to 96. These are the relaxed atoms nearest to the defect, and any others that moved far, with the moments that VASP found in their spheres.

| Atom | From the defect (Å) | Offset x, y, z (Å) | Moved (Å) | Moment (μB) |
|---|---|---|---|---|
| Sc59 (the defect's) | 0.00 | 0.00 0.00 0.00 | 0.35 | 0.00 |
| H26 | 1.94 | −1.54 0.63 1.01 | 0.54 | 0.00 |
| H52 | 1.94 | 0.22 1.31 −1.42 | 0.66 | 0.00 |
| H30 | 1.96 | 1.34 0.86 1.14 | 0.63 | 0.00 |
| H20 | 1.97 | 1.17 −1.33 −0.86 | 0.29 | 0.00 |
| H39 | 2.02 | −1.16 −1.37 −0.91 | 0.26 | 0.00 |
| H43 | 2.03 | 0.05 −1.76 1.02 | 0.25 | 0.00 |
| Sc57 | 3.08 | 0.06 −3.01 −0.65 | 0.10 | −0.01 |
| Cs85 | 3.72 | −3.25 1.12 −1.43 | 0.19 | 0.00 |
| Cs82 | 3.79 | 3.39 −1.26 1.12 | 0.12 | 0.00 |
| Cs79 | 3.79 | −0.25 0.29 3.77 | 0.22 | 0.00 |
| Cs80 | 3.80 | −0.40 3.64 1.04 | 0.23 | 0.00 |
| Cs72 | 4.01 | −3.04 −1.84 1.84 | 0.18 | 0.00 |
| Cs67 | 4.02 | 3.05 2.41 −1.02 | 0.35 | 0.00 |
| Fe61 | 5.36 | −1.69 −5.09 −0.17 | 0.17 | 2.17 |

These pairs are much closer than any of their kind in the perfect crystal: Sc–Sc at 3.08 Å.

VASP's levels round the last filled one were these, in eV.

```
 spin component 1
 k-point     1 :       0.2300   -0.2720    0.4170
  band No.  band energies     occupation
    210      -0.1083      1.00000
    211      -0.0502      1.00000
    212       0.0076      1.00000
    213       0.0289      1.00000
    214       0.0452      1.00000
    215       0.1077      1.00000
    216       1.7559      0.00000
    217       1.8773      0.00000
    218       2.2215      0.00000
    219       2.3581      0.00000
    220       2.3935      0.00000
    221       2.7628      0.00000
 spin component 2
 k-point     1 :       0.2300   -0.2720    0.4170
  band No.  band energies     occupation
    207       0.0032      1.00000
    208       0.0283      1.00000
    209       0.0438      1.00000
    210       0.1069      1.00000
    211       0.2366      1.00000
    212       0.4002      1.00000
    213       1.0803      0.00000
    214       1.1613      0.00000
    215       2.1570      0.00000
    216       2.2608      0.00000
    217       2.3464      0.00000
    218       2.4631      0.00000
```

The mean potential at the atoms differs from the perfect cell's so that +0.032 eV is added to each, and the perfect cell's highest filled level, 0.297 eV, is taken away. The shares are from VASP's projections on the atoms.

| Spin | Band | Level (eV) | Filling | Atoms spanned | Largest shares |
|---|---|---|---|---|---|
| up | 215 | −0.16 | 1.00 | 19.9 | H13 10%, H41 10%, H27 9% |
| up | 216 | 1.49 | 0.00 | 3.4 | Fe61 48%, Sc57 23%, H25 7% |
| up | 217 | 1.61 | 0.00 | 4 | Fe61 39%, Sc57 27%, Sc59 12% |
| up | 218 | 1.96 | 0.00 | 1.8 | Sc59 71%, Sc57 20% |
| up | 219 | 2.09 | 0.00 | 1.5 | Sc59 81%, Fe61 6% |
| up | 220 | 2.13 | 0.00 | 1.4 | Sc59 83%, Sc57 3%, Fe61 3% |
| down | 212 | 0.13 | 1.00 | 1.1 | Fe60 94% |
| down | 213 | 0.81 | 0.00 | 1.3 | Fe61 89%, Sc57 6% |
| down | 214 | 0.90 | 0.00 | 1.2 | Fe61 89%, Sc57 6% |
| down | 215 | 1.89 | 0.00 | 2.9 | Sc59 50%, Sc57 28%, Fe61 13% |
| down | 216 | 2.00 | 0.00 | 1.6 | Sc59 77%, Sc57 9%, Fe61 6% |
| down | 217 | 2.08 | 0.00 | 1.9 | Sc59 71%, Fe61 14%, Sc57 6% |
| down | 218 | 2.20 | 0.00 | 3.3 | Sc59 45%, Fe61 30%, Sc57 9% |

VASP's potentials at the atoms were these, in eV.

```
       1 -37.4832       2 -36.2190       3 -34.3072       4 -37.3449       5 -34.2230
       6 -37.5267       7 -34.3097       8 -37.2675       9 -34.3435      10 -36.5000
      11 -36.5627      12 -37.6895      13 -34.1573      14 -34.0998      15 -36.5566
      16 -36.5198      17 -37.3831      18 -34.2380      19 -35.5043      20 -36.5443
      21 -35.5207      22 -34.2481      23 -37.5029      24 -36.1002      25 -37.4782
      26 -35.9002      27 -34.1926      28 -34.1983      29 -35.9775      30 -35.9205
      31 -34.4489      32 -37.2953      33 -34.3130      34 -36.2371      35 -34.2143
      36 -37.1653      37 -34.3154      38 -37.7062      39 -36.5360      40 -36.0499
      41 -34.1357      42 -34.1820      43 -36.4544      44 -37.8492      45 -37.3623
      46 -34.2002      47 -35.1741      48 -36.4698      49 -35.2916      50 -34.3070
      51 -37.3982      52 -35.9311      53 -35.8269      54 -36.1580      55 -34.3062
      56 -34.1201      57 -54.5894      58 -54.0320      59 -54.8413      60 -52.4715
      61 -54.7986      62 -91.4330      63 -73.8807      64 -73.8153      65 -56.2489
      66 -56.1530      67 -56.2848      68 -56.2650      69 -55.7257      70 -56.2245
      71 -55.8195      72 -56.5290      73 -56.0436      74 -56.2369      75 -56.1032
      76 -56.0883      77 -56.2768      78 -56.3140      79 -56.1065      80 -56.2837
      81 -56.1489      82 -56.3402      83 -56.4104      84 -56.1530      85 -56.0522
      86 -56.3669      87 -55.9629      88 -56.2251      89 -55.9423      90 -56.1020
      91 -56.0535      92 -56.2341      93 -56.1687      94 -56.3584      95 -55.9643
      96 -56.5233
```

Fe61, 5.4 Å away, lies 2.3 V from the far atoms' median, and its moment has gone from 1.20 to 2.17 μB, so it holds a carrier. So the alignment leaves out H1 and H25.

The point-charge model gives +0.154 eV for the images. Beyond 6.05 Å the 54 remaining far atoms' potentials differ from the model's by −0.023 V, with a scatter of 0.059 V. So E_corr = 0.154 − (+1)(−0.023) = +0.177 eV.

E_defect − E_perfect = −1099.0128 − (−1099.7685) = 0.756 eV.

With the second sampling of k the same atoms gave this.

```
   1 F= -.10990094E+04 E0= -.10990094E+04  d E =-.172259E-14  mag=     3.0000
```

There the difference is −1099.0094 − (−1099.7644) = 0.755 eV. The error bar is √(0.001² + 0.059² + 0.002²), which is rounded to 0.06 eV.

Against the pure elements, with E_F = 0, E_f = 0.756 + (0.177) − (−11.085) + (−13.017) + (+1)(0.310) = −0.69 ± 0.06 eV. It becomes −0.69 − (−2.35) + (−1.08) = 0.58 eV when fixed by the rival phases.

##### Charge 0

VASP printed this energy after each step of the relaxation, in eV, and then these last iterations.

```
   1 F= -.10981474E+04 E0= -.10981474E+04  d E =-.157789E-11  mag=     2.0000
   1 F= -.10981249E+04 E0= -.10981249E+04  d E =-.109812E+04  mag=     2.0000
   2 F= -.10982340E+04 E0= -.10982340E+04  d E =-.109823E+04  mag=     2.0000
   3 F= -.10982016E+04 E0= -.10982016E+04  d E =-.109820E+04  mag=     2.0000
   4 F= -.10982635E+04 E0= -.10982635E+04  d E =-.109826E+04  mag=     2.0000
   5 F= -.10982592E+04 E0= -.10982592E+04  d E =-.109826E+04  mag=     2.0000
   6 F= -.10982736E+04 E0= -.10982736E+04  d E =-.109827E+04  mag=     2.0000
   7 F= -.10982693E+04 E0= -.10982693E+04  d E =-.109827E+04  mag=     2.0000
   8 F= -.10982785E+04 E0= -.10982785E+04  d E =-.109828E+04  mag=     2.0000
   9 F= -.10982759E+04 E0= -.10982759E+04  d E =-.109828E+04  mag=     2.0000
  10 F= -.10982827E+04 E0= -.10982827E+04  d E =-.109828E+04  mag=     2.0000
  11 F= -.10982827E+04 E0= -.10982827E+04  d E =-.109828E+04  mag=     2.0000
  12 F= -.10982841E+04 E0= -.10982841E+04  d E =-.109828E+04  mag=     2.0000
  13 F= -.10982830E+04 E0= -.10982830E+04  d E =-.109828E+04  mag=     2.0000
  14 F= -.10982850E+04 E0= -.10982850E+04  d E =-.109828E+04  mag=     2.0000
  15 F= -.10982842E+04 E0= -.10982842E+04  d E =-.109828E+04  mag=     2.0000
  16 F= -.10982862E+04 E0= -.10982862E+04  d E =-.109829E+04  mag=     2.0000
   1 F= -.10982861E+04 E0= -.10982861E+04  d E =-.717436E-14  mag=     2.0000

       N       E                     dE             d eps       ncg     rms          rms(c)
...
DAV:   4    -0.109828771987E+04    0.28660E-01   -0.23604E-01  1144   0.142E+00    0.284E-01
DAV:   5    -0.109828957245E+04   -0.18526E-02   -0.29028E-02  1072   0.433E-01    0.279E-01
DAV:   6    -0.109828813937E+04    0.14331E-02   -0.33676E-03  1216   0.184E-01    0.208E-01
DAV:   7    -0.109828614992E+04    0.19894E-02   -0.33422E-03  1056   0.273E-01    0.591E-02
DAV:   8    -0.109828603530E+04    0.11462E-03   -0.31177E-03  1040   0.127E-01    0.606E-02
DAV:   9    -0.109828606629E+04   -0.30990E-04   -0.40090E-04   624   0.622E-02
   1 F= -.10982861E+04 E0= -.10982861E+04  d E =-.717436E-14  mag=     2.0000

  free  energy   TOTEN  =     -1098.28606629 eV
  energy  without entropy=    -1098.28606629  energy(sigma->0) =    -1098.28606629
```

At this charge every ion could keep its nominal one. It started from PET-MAD's structure, slightly shaken. In 18 steps F fell by 0.14 eV, E0 ended at −1098.2861 eV, and the largest force ended at 0.060 eV/Å. The cell's moment is 2.00 μB, against 2.00 without the defect. The relaxation and the second sampling of k took 41 min of wall time on 16 CPU cores.

Its atoms are H 1 to 56, Sc 57 to 59, Fe 60 to 61, Co 62, Ga 63 to 64 and Cs 65 to 96. These are the relaxed atoms nearest to the defect, and any others that moved far, with the moments that VASP found in their spheres.

| Atom | From the defect (Å) | Offset x, y, z (Å) | Moved (Å) | Moment (μB) |
|---|---|---|---|---|
| Sc59 (the defect's) | 0.00 | 0.00 0.00 0.00 | 0.35 | 0.00 |
| H20 | 1.95 | 1.16 −1.32 −0.85 | 0.27 | 0.00 |
| H26 | 1.95 | −1.54 0.63 1.01 | 0.56 | 0.00 |
| H52 | 1.95 | 0.24 1.34 −1.40 | 0.68 | 0.00 |
| H30 | 1.98 | 1.34 0.89 1.16 | 0.65 | 0.00 |
| H39 | 2.00 | −1.17 −1.35 −0.89 | 0.24 | 0.00 |
| H43 | 2.01 | 0.07 −1.70 1.06 | 0.20 | 0.00 |
| Sc57 | 3.11 | 0.03 −3.05 −0.60 | 0.14 | −0.03 |
| Cs85 | 3.73 | −3.26 1.10 −1.44 | 0.21 | 0.00 |
| Cs82 | 3.77 | 3.37 −1.26 1.12 | 0.09 | 0.00 |
| Cs79 | 3.78 | −0.29 0.26 3.76 | 0.20 | 0.00 |
| Cs80 | 3.81 | −0.45 3.63 1.06 | 0.23 | 0.00 |
| Cs72 | 3.99 | −3.00 −1.98 1.74 | 0.14 | 0.00 |
| Cs67 | 4.02 | 3.05 2.41 −1.02 | 0.34 | 0.00 |

These pairs are much closer than any of their kind in the perfect crystal: Sc–Sc at 3.11 Å.

VASP's levels round the last filled one were these, in eV.

```
 spin component 1
 k-point     1 :       0.2300   -0.2720    0.4170
  band No.  band energies     occupation
    210      -0.1499      1.00000
    211      -0.1328      1.00000
    212      -0.0560      1.00000
    213      -0.0416      1.00000
    214      -0.0295      1.00000
    215       0.0335      1.00000
    216       2.3158      0.00000
    217       2.3516      0.00000
    218       2.4439      0.00000
    219       2.6962      0.00000
    220       2.7548      0.00000
    221       2.8645      0.00000
 spin component 2
 k-point     1 :       0.2300   -0.2720    0.4170
  band No.  band energies     occupation
    208      -0.0319      1.00000
    209       0.0325      1.00000
    210       0.1507      1.00000
    211       0.1695      1.00000
    212       0.3151      1.00000
    213       0.3267      1.00000
    214       2.3155      0.00000
    215       2.3613      0.00000
    216       2.4322      0.00000
    217       2.6296      0.00000
    218       2.7025      0.00000
    219       2.8075      0.00000
```

The mean potential at the atoms differs from the perfect cell's so that −0.047 eV is added to each, and the perfect cell's highest filled level, 0.297 eV, is taken away. The shares are from VASP's projections on the atoms.

| Spin | Band | Level (eV) | Filling | Atoms spanned | Largest shares |
|---|---|---|---|---|---|
| up | 215 | −0.31 | 1.00 | 17.5 | H13 14%, H41 11%, H27 9% |
| up | 216 | 1.97 | 0.00 | 1.6 | Sc59 78%, Sc57 13% |
| up | 217 | 2.01 | 0.00 | 1.5 | Sc59 82%, Sc57 7% |
| up | 218 | 2.10 | 0.00 | 1.3 | Sc59 87%, Sc57 3% |
| down | 213 | −0.02 | 1.00 | 1.1 | Fe61 94% |
| down | 214 | 1.97 | 0.00 | 1.6 | Sc59 79%, Sc57 13% |
| down | 215 | 2.02 | 0.00 | 1.4 | Sc59 84%, Sc57 6% |
| down | 216 | 2.09 | 0.00 | 1.5 | Sc59 80%, Sc57 5%, Fe61 5% |

E_defect − E_perfect = −1098.2861 − (−1099.7685) = 1.482 eV.

With the second sampling of k the same atoms gave this.

```
   1 F= -.10982828E+04 E0= -.10982828E+04  d E =-.156330E-22  mag=     2.0003
```

There the difference is −1098.2828 − (−1099.7644) = 1.482 eV. The error bar is √(0.001² + 0.001²), which is rounded to 0.01 eV.

Against the pure elements, with E_F = 0, E_f = 1.482 − (−11.085) + (−13.017) = −0.45 ± 0.01 eV. It becomes −0.45 − (−2.35) + (−1.08) = 0.82 eV when fixed by the rival phases.

##### Charge −1

VASP printed this energy after each step of the relaxation, in eV, and then these last iterations.

```
   1 F= -.10922160E+04 E0= -.10922160E+04  d E =-.338713E-26  mag=     1.0012
   1 F= -.10951408E+04 E0= -.10951408E+04  d E =-.109514E+04  mag=     1.0000
   2 F= -.10959574E+04 E0= -.10959574E+04  d E =-.109596E+04  mag=     1.0000
   3 F= -.10960061E+04 E0= -.10960061E+04  d E =-.109601E+04  mag=     1.0000
   4 F= -.10961001E+04 E0= -.10961001E+04  d E =-.109610E+04  mag=     1.0000
   5 F= -.10961065E+04 E0= -.10961065E+04  d E =-.109611E+04  mag=     1.0000
   6 F= -.10961335E+04 E0= -.10961335E+04  d E =-.109613E+04  mag=     1.0000
   7 F= -.10961347E+04 E0= -.10961347E+04  d E =-.109613E+04  mag=     1.0000
   8 F= -.10961451E+04 E0= -.10961451E+04  d E =-.109615E+04  mag=     1.0000
   9 F= -.10961458E+04 E0= -.10961458E+04  d E =-.109615E+04  mag=     1.0000
  10 F= -.10961508E+04 E0= -.10961508E+04  d E =-.109615E+04  mag=     1.0000
  11 F= -.10961512E+04 E0= -.10961512E+04  d E =-.109615E+04  mag=     1.0000
  12 F= -.10961546E+04 E0= -.10961546E+04  d E =-.109615E+04  mag=     1.0000
  13 F= -.10961543E+04 E0= -.10961543E+04  d E =-.109615E+04  mag=     1.0000
  14 F= -.10961561E+04 E0= -.10961561E+04  d E =-.109616E+04  mag=     1.0000
  15 F= -.10961560E+04 E0= -.10961560E+04  d E =-.109616E+04  mag=     1.0000
  16 F= -.10961583E+04 E0= -.10961583E+04  d E =-.109616E+04  mag=     1.0000
   1 F= -.10961590E+04 E0= -.10961590E+04  d E =-.649209E-17  mag=     1.0000

       N       E                     dE             d eps       ncg     rms          rms(c)
...
DAV:   4    -0.109616069292E+04    0.12748E-01   -0.19366E-01  1264   0.103E+00    0.294E-01
DAV:   5    -0.109616207541E+04   -0.13825E-02   -0.21454E-02  1120   0.371E-01    0.296E-01
DAV:   6    -0.109616077459E+04    0.13008E-02   -0.22500E-03   992   0.161E-01    0.190E-01
DAV:   7    -0.109615894857E+04    0.18260E-02   -0.32598E-03   992   0.222E-01    0.644E-02
DAV:   8    -0.109615902684E+04   -0.78271E-04   -0.34857E-03  1144   0.128E-01    0.623E-02
DAV:   9    -0.109615895071E+04    0.76133E-04   -0.22024E-04   576   0.569E-02
   1 F= -.10961590E+04 E0= -.10961590E+04  d E =-.649209E-17  mag=     1.0000

  free  energy   TOTEN  =     -1096.15895071 eV
  energy  without entropy=    -1096.15895071  energy(sigma->0) =    -1096.15895071
```

It has 1 electron more than the nominal charges would give. It started from the perfect crystal's positions, with the bonds round one or two ions bent to hold the extra charge, slightly shaken. In 18 steps F fell by 3.94 eV, E0 ended at −1096.1590 eV, and the largest force ended at 0.039 eV/Å. The cell's moment is 1.00 μB, against 2.00 without the defect. The relaxation and the second sampling of k took 40 min of wall time on 16 CPU cores.

Its atoms are H 1 to 56, Sc 57 to 59, Fe 60 to 61, Co 62, Ga 63 to 64 and Cs 65 to 96. These are the relaxed atoms nearest to the defect, and any others that moved far, with the moments that VASP found in their spheres.

| Atom | From the defect (Å) | Offset x, y, z (Å) | Moved (Å) | Moment (μB) |
|---|---|---|---|---|
| Sc59 (the defect's) | 0.00 | 0.00 0.00 0.00 | 0.32 | 0.00 |
| H20 | 1.94 | 1.18 −1.29 −0.82 | 0.27 | 0.00 |
| H52 | 1.96 | 0.26 1.36 −1.38 | 0.67 | 0.00 |
| H26 | 1.96 | −1.55 0.67 1.00 | 0.57 | 0.00 |
| H39 | 1.99 | −1.19 −1.33 −0.88 | 0.26 | 0.00 |
| H30 | 1.99 | 1.32 0.93 1.17 | 0.64 | 0.00 |
| H43 | 2.00 | 0.08 −1.66 1.11 | 0.20 | 0.00 |
| Sc57 | 3.16 | −0.01 −3.11 −0.57 | 0.24 | 0.00 |
| Cs82 | 3.74 | 3.35 −1.24 1.12 | 0.08 | 0.00 |
| Cs85 | 3.74 | −3.28 1.10 −1.43 | 0.23 | 0.00 |
| Cs79 | 3.77 | −0.33 0.28 3.74 | 0.19 | 0.00 |
| Cs80 | 3.83 | −0.47 3.65 1.06 | 0.22 | 0.00 |
| Cs72 | 3.98 | −2.94 −2.06 1.71 | 0.23 | 0.00 |
| Cs67 | 4.02 | 3.06 2.42 −1.00 | 0.32 | 0.00 |
| Fe61 | 5.28 | −1.61 −5.03 −0.03 | 0.11 | 0.00 |

These pairs are much closer than any of their kind in the perfect crystal: Sc–Sc at 3.16 Å.

VASP's levels round the last filled one were these, in eV.

```
 spin component 1
 k-point     1 :       0.2300   -0.2720    0.4170
  band No.  band energies     occupation
    210      -0.0989      1.00000
    211      -0.0810      1.00000
    212      -0.0231      1.00000
    213       1.0501      1.00000
    214       1.3130      1.00000
    215       1.3312      1.00000
    216       2.4151      0.00000
    217       2.4473      0.00000
    218       2.5284      0.00000
    219       2.6407      0.00000
    220       2.6968      0.00000
    221       2.9573      0.00000
 spin component 2
 k-point     1 :       0.2300   -0.2720    0.4170
  band No.  band energies     occupation
    209      -0.0238      1.00000
    210       0.0481      1.00000
    211       0.2091      1.00000
    212       1.0501      1.00000
    213       1.3131      1.00000
    214       1.3312      1.00000
    215       2.4123      0.00000
    216       2.4464      0.00000
    217       2.5127      0.00000
    218       2.5732      0.00000
    219       2.7460      0.00000
    220       2.8655      0.00000
```

The mean potential at the atoms differs from the perfect cell's so that −0.103 eV is added to each, and the perfect cell's highest filled level, 0.297 eV, is taken away. The shares are from VASP's projections on the atoms.

| Spin | Band | Level (eV) | Filling | Atoms spanned | Largest shares |
|---|---|---|---|---|---|
| up | 213 | 0.65 | 1.00 | 1.1 | Fe61 93%, Sc57 4% |
| up | 214 | 0.91 | 1.00 | 1.1 | Fe61 97% |
| up | 215 | 0.93 | 1.00 | 1.1 | Fe61 96% |
| up | 216 | 2.01 | 0.00 | 1.4 | Sc59 85%, Sc57 6% |
| up | 217 | 2.05 | 0.00 | 1.4 | Sc59 85%, Sc57 4% |
| up | 218 | 2.13 | 0.00 | 1.4 | Sc59 86% |
| down | 212 | 0.65 | 1.00 | 1.1 | Fe61 93%, Sc57 4% |
| down | 213 | 0.91 | 1.00 | 1.1 | Fe61 97% |
| down | 214 | 0.93 | 1.00 | 1.1 | Fe61 96% |
| down | 215 | 2.01 | 0.00 | 1.5 | Sc59 82%, Sc57 6%, Fe60 3% |
| down | 216 | 2.05 | 0.00 | 1.4 | Sc59 84%, Sc57 4% |
| down | 217 | 2.11 | 0.00 | 2.6 | Sc59 57%, Fe60 22%, Sc58 9% |
| down | 218 | 2.17 | 0.00 | 3.3 | Fe60 40%, Sc59 34%, Sc58 15% |

VASP's potentials at the atoms were these, in eV.

```
       1 -34.9401       2 -36.3261       3 -34.4802       4 -37.4987       5 -34.4034
       6 -35.5088       7 -34.3241       8 -37.3918       9 -34.4941      10 -36.7086
      11 -36.7166      12 -34.9493      13 -34.2020      14 -34.2870      15 -36.6692
      16 -36.7028      17 -37.5802      18 -34.3368      19 -34.9506      20 -36.0586
      21 -35.0008      22 -34.4796      23 -37.6479      24 -36.2415      25 -34.8334
      26 -35.7581      27 -34.4213      28 -34.3199      29 -36.1702      30 -35.8558
      31 -34.3889      32 -37.4571      33 -34.4177      34 -36.4610      35 -34.4342
      36 -37.3563      37 -34.4343      38 -35.6640      39 -36.1439      40 -36.2548
      41 -34.2982      42 -34.2020      43 -36.0678      44 -35.6975      45 -37.5157
      46 -34.3703      47 -35.3849      48 -36.6748      49 -35.3583      50 -34.3763
      51 -37.5575      52 -35.8952      53 -36.0482      54 -36.2657      55 -34.3523
      56 -34.3077      57 -53.6123      58 -54.1917      59 -54.5919      60 -52.6604
      61 -50.9224      62 -91.5473      63 -74.0372      64 -73.9786      65 -56.3910
      66 -56.2694      67 -56.4687      68 -56.1595      69 -55.9308      70 -56.4456
      71 -56.0357      72 -56.2291      73 -56.1501      74 -55.9478      75 -56.2151
      76 -56.2781      77 -56.4332      78 -56.4541      79 -56.2099      80 -56.4730
      81 -56.3658      82 -56.4172      83 -56.1687      84 -56.3537      85 -56.1144
      86 -56.2288      87 -55.7543      88 -56.4721      89 -56.0309      90 -56.2643
      91 -56.1774      92 -56.0564      93 -56.2497      94 -56.4477      95 -56.0878
      96 -56.2891
```

Fe61, 5.3 Å away, lies 1.6 V from the far atoms' median, and its moment has gone from 1.20 to 0.00 μB, so it holds a carrier. So the alignment leaves out H1 and H25.

The point-charge model gives +0.154 eV for the images. Beyond 6.05 Å the 53 remaining far atoms' potentials differ from the model's by −0.035 V, with a scatter of 0.086 V. So E_corr = 0.154 − (−1)(−0.035) = +0.119 eV.

E_defect − E_perfect = −1096.1590 − (−1099.7685) = 3.610 eV.

With the second sampling of k the same atoms gave this.

```
   1 F= -.10961549E+04 E0= -.10961549E+04  d E =-.328418E-23  mag=     1.0000
```

There the difference is −1096.1549 − (−1099.7644) = 3.610 eV. The error bar is √(0.000² + 0.086² + 0.004²), which is rounded to 0.09 eV.

Against the pure elements, with E_F = 0, E_f = 3.610 + (0.119) − (−11.085) + (−13.017) + (−1)(0.310) = 1.49 ± 0.09 eV. It becomes 1.49 − (−2.35) + (−1.08) = 2.76 eV when fixed by the rival phases.

##### Its transition levels

Its lowest states cross where E_F = (−0.45 − (−0.69))/1 = 0.24 eV, from +1 to 0 and E_F = (1.49 − (−0.45))/1 = 1.94 eV, from 0 to −1.

#### The Ga vacancy, on site Ga1

##### Charge −1

VASP printed this energy after each step of the relaxation, in eV, and then these last iterations.

```
   1 F= -.10797080E+04 E0= -.10797080E+04  d E =-.501266E-14  mag=     1.9992
   1 F= -.10810086E+04 E0= -.10810086E+04  d E =-.108101E+04  mag=     1.9922
   2 F= -.10812480E+04 E0= -.10812480E+04  d E =-.108125E+04  mag=     1.9975
   3 F= -.10814551E+04 E0= -.10814551E+04  d E =-.108146E+04  mag=     2.0001
   4 F= -.10816960E+04 E0= -.10816960E+04  d E =-.108170E+04  mag=     1.9998
   5 F= -.10823810E+04 E0= -.10823810E+04  d E =-.108238E+04  mag=     1.9995
   6 F= -.10832095E+04 E0= -.10832095E+04  d E =-.108321E+04  mag=     1.9999
   7 F= -.10805290E+04 E0= -.10805290E+04  d E =-.108053E+04  mag=     2.0009
   8 F= -.10835950E+04 E0= -.10835950E+04  d E =-.108360E+04  mag=     2.0000
   9 F= -.10840568E+04 E0= -.10840568E+04  d E =-.108406E+04  mag=     1.9999
  10 F= -.10844789E+04 E0= -.10844789E+04  d E =-.108448E+04  mag=     2.0004
  11 F= -.10847712E+04 E0= -.10847712E+04  d E =-.108477E+04  mag=     1.9998
  12 F= -.10849489E+04 E0= -.10849489E+04  d E =-.108495E+04  mag=     2.0000
  13 F= -.10850234E+04 E0= -.10850234E+04  d E =-.108502E+04  mag=     1.9997
  14 F= -.10850661E+04 E0= -.10850661E+04  d E =-.108507E+04  mag=     1.9999
  15 F= -.10850927E+04 E0= -.10850927E+04  d E =-.108509E+04  mag=     1.9995
  16 F= -.10851098E+04 E0= -.10851098E+04  d E =-.108511E+04  mag=     2.0000
  17 F= -.10851440E+04 E0= -.10851440E+04  d E =-.108514E+04  mag=     2.0001
  18 F= -.10851591E+04 E0= -.10851591E+04  d E =-.108516E+04  mag=     1.9999
  19 F= -.10851833E+04 E0= -.10851833E+04  d E =-.108518E+04  mag=     2.0001
  20 F= -.10852030E+04 E0= -.10852030E+04  d E =-.108520E+04  mag=     1.9999
  21 F= -.10852177E+04 E0= -.10852177E+04  d E =-.108522E+04  mag=     2.0000
  22 F= -.10852273E+04 E0= -.10852273E+04  d E =-.108523E+04  mag=     1.9999
  23 F= -.10852379E+04 E0= -.10852379E+04  d E =-.108524E+04  mag=     2.0000
  24 F= -.10852455E+04 E0= -.10852455E+04  d E =-.108525E+04  mag=     2.0003
  25 F= -.10852531E+04 E0= -.10852531E+04  d E =-.108525E+04  mag=     1.9998
  26 F= -.10852608E+04 E0= -.10852608E+04  d E =-.108526E+04  mag=     2.0001
  27 F= -.10852706E+04 E0= -.10852706E+04  d E =-.108527E+04  mag=     1.9998
  28 F= -.10852760E+04 E0= -.10852760E+04  d E =-.108528E+04  mag=     1.9997
  29 F= -.10852932E+04 E0= -.10852932E+04  d E =-.108529E+04  mag=     2.0000
  30 F= -.10853155E+04 E0= -.10853155E+04  d E =-.108532E+04  mag=     2.0000
  31 F= -.10853389E+04 E0= -.10853389E+04  d E =-.108534E+04  mag=     2.0002
  32 F= -.10853594E+04 E0= -.10853594E+04  d E =-.108536E+04  mag=     2.0000
  33 F= -.10853784E+04 E0= -.10853784E+04  d E =-.108538E+04  mag=     2.0000
  34 F= -.10853887E+04 E0= -.10853887E+04  d E =-.108539E+04  mag=     2.0001
  35 F= -.10854040E+04 E0= -.10854040E+04  d E =-.108540E+04  mag=     2.0000
  36 F= -.10854101E+04 E0= -.10854101E+04  d E =-.108541E+04  mag=     2.0000
  37 F= -.10854160E+04 E0= -.10854160E+04  d E =-.108542E+04  mag=     1.9998
  38 F= -.10854210E+04 E0= -.10854210E+04  d E =-.108542E+04  mag=     2.0001
  39 F= -.10854246E+04 E0= -.10854246E+04  d E =-.108542E+04  mag=     2.0000
  40 F= -.10854278E+04 E0= -.10854278E+04  d E =-.108543E+04  mag=     2.0000
  41 F= -.10854291E+04 E0= -.10854291E+04  d E =-.108543E+04  mag=     2.0001
   1 F= -.10854306E+04 E0= -.10854306E+04  d E =-.170796E-33  mag=     2.0000
   1 F= -.10853126E+04 E0= -.10853126E+04  d E =-.748134E-40  mag=     1.9999
   1 F= -.10854304E+04 E0= -.10854304E+04  d E =-.217765E-43  mag=     2.0000

       N       E                     dE             d eps       ncg     rms          rms(c)
...
DAV:  11    -0.108543178256E+04    0.49750E-02   -0.38319E-02  1008   0.747E-01    0.274E-01
DAV:  12    -0.108543180087E+04   -0.18307E-04   -0.33009E-02  1064   0.430E-01    0.225E-01
DAV:  13    -0.108543124063E+04    0.56024E-03   -0.69930E-03  1320   0.315E-01    0.131E-01
DAV:  14    -0.108543034930E+04    0.89133E-03   -0.56913E-03  1080   0.289E-01    0.942E-02
DAV:  15    -0.108543046592E+04   -0.11662E-03   -0.53883E-03  1192   0.177E-01    0.715E-02
DAV:  16    -0.108543038239E+04    0.83535E-04   -0.40044E-04   640   0.732E-02
   1 F= -.10854304E+04 E0= -.10854304E+04  d E =-.217765E-43  mag=     2.0000

  free  energy   TOTEN  =     -1085.43038239 eV
  energy  without entropy=    -1085.43038239  energy(sigma->0) =    -1085.43038239
```

It has 2 holes more than the nominal charges would give. It started from the perfect crystal's positions, with the bonds round one or two ions bent to hold the extra charge, slightly shaken. In 45 steps F fell by 5.72 eV, E0 ended at −1085.4304 eV, and the largest force ended at 0.080 eV/Å. The cell's moment is 2.00 μB, against 2.00 without the defect. The relaxation and the second sampling of k took 108 min of wall time on 16 CPU cores.

Its atoms are H 1 to 56, Sc 57 to 58, Fe 59 to 60, Co 61 to 62, Ga 63 and Cs 64 to 95. These are the relaxed atoms nearest to the defect, and any others that moved far, with the moments that VASP found in their spheres.

| Atom | From the defect (Å) | Offset x, y, z (Å) | Moved (Å) | Moment (μB) |
|---|---|---|---|---|
| H45 | 1.02 | −0.30 0.97 −0.04 | 1.41 | 0.00 |
| H51 | 1.67 | 1.24 −0.50 1.00 | 0.17 | 0.00 |
| H32 | 1.69 | −0.66 1.48 −0.49 | 1.31 | 0.00 |
| Cs94 | 3.19 | 2.57 −0.67 −1.76 | 0.48 | 0.00 |
| Cs83 | 3.63 | −2.78 −1.93 1.31 | 0.35 | 0.00 |
| H36 | 3.64 | −2.32 −2.16 −1.79 | 2.27 | 0.00 |
| Cs91 | 3.85 | 0.45 −0.06 3.83 | 0.13 | 0.00 |
| Cs80 | 3.92 | −3.34 0.67 −1.94 | 0.47 | 0.00 |
| Cs85 | 4.02 | 3.35 1.65 1.50 | 0.12 | 0.00 |
| Cs76 | 4.13 | 1.74 −3.41 1.56 | 0.27 | 0.00 |
| H41 | 4.15 | 1.78 −3.49 −1.35 | 0.13 | 0.00 |
| H46 | 4.25 | −1.96 3.47 −1.46 | 0.24 | 0.00 |
| Cs93 | 4.30 | 1.08 4.15 −0.32 | 0.18 | 0.00 |
| H50 | 4.32 | 0.56 3.03 3.02 | 0.17 | 0.00 |
| H55 | 4.36 | 3.46 2.15 −1.56 | 0.38 | 0.00 |
| H47 | 4.42 | −3.50 0.90 2.54 | 0.37 | 0.00 |
| Cs90 | 4.67 | −2.69 3.51 1.50 | 0.55 | 0.00 |
| H56 | 5.42 | −5.29 −1.17 −0.16 | 1.80 | 0.00 |
| H49 | 5.72 | −2.26 0.47 5.23 | 0.33 | 0.00 |
| H28 | 5.81 | 5.48 −1.48 −1.24 | 0.41 | 0.00 |
| Cs81 | 6.09 | −3.19 −2.23 −4.68 | 0.32 | 0.00 |
| H14 | 6.45 | 0.32 −6.38 0.88 | 0.40 | 0.00 |
| H5 | 6.58 | −4.40 −4.76 1.12 | 0.40 | 0.00 |
| Cs69 | 6.62 | −6.34 1.30 1.38 | 0.46 | 0.00 |

These pairs are much closer than any of their kind in the perfect crystal: H–H at 0.76 Å.

VASP's levels round the last filled one were these, in eV.

```
 spin component 1
 k-point     1 :       0.2300   -0.2720    0.4170
  band No.  band energies     occupation
    203      -0.1640      1.00000
    204      -0.1533      1.00000
    205      -0.1359      1.00000
    206      -0.1148      1.00000
    207      -0.0760      1.00000
    208      -0.0254      1.00000
    209       2.4957      0.00000
    210       2.5714      0.00000
    211       2.6091      0.00000
    212       2.6670      0.00000
    213       2.8038      0.00000
    214       2.9160      0.00000
 spin component 2
 k-point     1 :       0.2300   -0.2720    0.4170
  band No.  band energies     occupation
    201      -0.0788      1.00000
    202      -0.0308      1.00000
    203       0.0198      1.00000
    204       0.0238      1.00000
    205       0.1693      1.00000
    206       0.1818      1.00000
    207       2.5018      0.00000
    208       2.5258      0.00000
    209       2.6256      0.00000
    210       2.6834      0.00000
    211       2.7309      0.00000
    212       2.8492      0.00000
```

The mean potential at the atoms differs from the perfect cell's so that +0.082 eV is added to each, and the perfect cell's highest filled level, 0.297 eV, is taken away. The shares are from VASP's projections on the atoms.

| Spin | Band | Level (eV) | Filling | Atoms spanned | Largest shares |
|---|---|---|---|---|---|
| up | 208 | −0.24 | 1.00 | 5.4 | Co61 33%, H51 20%, H36 18% |
| up | 209 | 2.28 | 0.00 | 8.6 | Fe59 18%, Fe60 18%, Co62 16% |
| down | 206 | −0.03 | 1.00 | 1.2 | Fe60 90%, Fe59 4% |
| down | 207 | 2.29 | 0.00 | 4.8 | Fe59 33%, Sc58 21%, Fe60 20% |

VASP's potentials at the atoms were these, in eV.

```
       1 -36.1849       2 -36.3353       3 -34.3884       4 -37.5881       5 -34.5033
       6 -36.5579       7 -34.5833       8 -37.4945       9 -34.5073      10 -36.7439
      11 -36.7266      12 -36.2441      13 -34.3254      14 -34.2919      15 -36.6769
      16 -36.7444      17 -37.6472      18 -34.4132      19 -35.4094      20 -36.7895
      21 -35.4751      22 -34.5142      23 -37.7349      24 -36.3012      25 -36.0855
      26 -36.3935      27 -34.4475      28 -34.4388      29 -36.2340      30 -36.3878
      31 -34.5118      32 -39.4495      33 -34.5753      34 -36.4202      35 -34.4993
      36 -34.1204      37 -34.5713      38 -36.7682      39 -36.8091      40 -36.2992
      41 -34.3232      42 -34.2838      43 -36.7163      44 -36.6973      45 -39.4311
      46 -34.5565      47 -35.4426      48 -36.6309      49 -35.4767      50 -34.4832
      51 -34.1386      52 -36.2915      53 -36.0918      54 -36.2725      55 -34.5128
      56 -34.2082      57 -54.2699      58 -54.2685      59 -52.6970      60 -52.6889
      61 -91.5861      62 -91.6305      63 -74.1263      64 -56.7283      65 -56.4500
      66 -56.6014      67 -56.3638      68 -55.9982      69 -56.3724      70 -56.0345
      71 -56.6051      72 -56.3345      73 -56.1990      74 -56.3422      75 -56.3202
      76 -56.3289      77 -56.5086      78 -56.0222      79 -56.5494      80 -56.5622
      81 -56.3664      82 -56.6140      83 -56.2644      84 -56.0221      85 -56.3542
      86 -55.9437      87 -56.4008      88 -56.2729      89 -56.2560      90 -56.3072
      91 -56.2614      92 -56.6550      93 -56.6419      94 -56.0745      95 -56.5183
```

H36, 3.6 Å away, lies 3.2 V from the far atoms' median. So the alignment leaves out Cs81 and Cs88.

The point-charge model gives +0.154 eV for the images. Beyond 6.05 Å the 62 remaining far atoms' potentials differ from the model's by +0.071 V, with a scatter of 0.066 V. So E_corr = 0.154 − (−1)(0.071) = +0.225 eV.

E_defect − E_perfect = −1085.4304 − (−1099.7685) = 14.338 eV.

With the second sampling of k the same atoms gave this.

```
   1 F= -.10854229E+04 E0= -.10854229E+04  d E =-.309817E-39  mag=     2.0003
```

There the difference is −1085.4229 − (−1099.7644) = 14.341 eV. The error bar is √(0.003² + 0.066² + 0.003²), which is rounded to 0.07 eV.

Against the pure elements, with E_F = 0, E_f = 14.338 + (0.225) + (−11.032) + (−1)(0.310) = 3.22 ± 0.07 eV. It becomes 3.22 + (−0.92) = 2.30 eV when fixed by the rival phases.

##### Charge −2

VASP printed this energy after each step of the relaxation, in eV, and then these last iterations.

```
   1 F= -.10784269E+04 E0= -.10784269E+04  d E =-.817734E-16  mag=     1.0016
   1 F= -.10800340E+04 E0= -.10800340E+04  d E =-.108003E+04  mag=     3.0145
   2 F= -.10806082E+04 E0= -.10806082E+04  d E =-.108061E+04  mag=     3.0032
   3 F= -.10809990E+04 E0= -.10809990E+04  d E =-.108100E+04  mag=     3.0217
   4 F= -.10813702E+04 E0= -.10813702E+04  d E =-.108137E+04  mag=     3.0001
   5 F= -.10817727E+04 E0= -.10817727E+04  d E =-.108177E+04  mag=     3.0007
   6 F= -.10821602E+04 E0= -.10821602E+04  d E =-.108216E+04  mag=     3.0005
   7 F= -.10822923E+04 E0= -.10822923E+04  d E =-.108229E+04  mag=     2.9996
   8 F= -.10822397E+04 E0= -.10822397E+04  d E =-.108224E+04  mag=     2.9995
   9 F= -.10824847E+04 E0= -.10824847E+04  d E =-.108248E+04  mag=     2.9982
  10 F= -.10826059E+04 E0= -.10826059E+04  d E =-.108261E+04  mag=     3.0023
  11 F= -.10826432E+04 E0= -.10826432E+04  d E =-.108264E+04  mag=     3.0001
  12 F= -.10826901E+04 E0= -.10826901E+04  d E =-.108269E+04  mag=     3.0009
  13 F= -.10827287E+04 E0= -.10827287E+04  d E =-.108273E+04  mag=     3.0010
  14 F= -.10827600E+04 E0= -.10827600E+04  d E =-.108276E+04  mag=     3.0013
  15 F= -.10827862E+04 E0= -.10827862E+04  d E =-.108279E+04  mag=     2.9997
  16 F= -.10828175E+04 E0= -.10828175E+04  d E =-.108282E+04  mag=     2.9984
  17 F= -.10828316E+04 E0= -.10828316E+04  d E =-.108283E+04  mag=     2.9996
  18 F= -.10828448E+04 E0= -.10828448E+04  d E =-.108284E+04  mag=     2.9993
  19 F= -.10828533E+04 E0= -.10828533E+04  d E =-.108285E+04  mag=     3.0001
  20 F= -.10828610E+04 E0= -.10828610E+04  d E =-.108286E+04  mag=     2.9988
  21 F= -.10828664E+04 E0= -.10828664E+04  d E =-.108287E+04  mag=     3.0002
  22 F= -.10828710E+04 E0= -.10828710E+04  d E =-.108287E+04  mag=     2.9995
  23 F= -.10828757E+04 E0= -.10828757E+04  d E =-.108288E+04  mag=     3.0003
  24 F= -.10828793E+04 E0= -.10828793E+04  d E =-.108288E+04  mag=     2.9996
  25 F= -.10828844E+04 E0= -.10828844E+04  d E =-.108288E+04  mag=     2.9999
  26 F= -.10828882E+04 E0= -.10828882E+04  d E =-.108289E+04  mag=     2.9987
  27 F= -.10828918E+04 E0= -.10828918E+04  d E =-.108289E+04  mag=     2.9998
  28 F= -.10828951E+04 E0= -.10828951E+04  d E =-.108290E+04  mag=     3.0006
  29 F= -.10828992E+04 E0= -.10828992E+04  d E =-.108290E+04  mag=     2.9992
  30 F= -.10829025E+04 E0= -.10829025E+04  d E =-.108290E+04  mag=     3.0003
  31 F= -.10829045E+04 E0= -.10829045E+04  d E =-.108290E+04  mag=     3.0001
   1 F= -.10829065E+04 E0= -.10829065E+04  d E =-.469842E-25  mag=     3.0000

       N       E                     dE             d eps       ncg     rms          rms(c)
...
DAV:   8    -0.108290915074E+04   -0.89800E-03   -0.20410E-02  1088   0.296E-01    0.157E-01
DAV:   9    -0.108290857403E+04    0.57671E-03   -0.18971E-03   936   0.129E-01    0.105E-01
DAV:  10    -0.108290689202E+04    0.16820E-02   -0.23905E-03   864   0.238E-01    0.565E-02
DAV:  11    -0.108290617644E+04    0.71557E-03   -0.55741E-03   976   0.232E-01    0.487E-02
DAV:  12    -0.108290652165E+04   -0.34520E-03   -0.33005E-03  1032   0.126E-01    0.481E-02
DAV:  13    -0.108290649797E+04    0.23676E-04   -0.15361E-04   536   0.457E-02
   1 F= -.10829065E+04 E0= -.10829065E+04  d E =-.469842E-25  mag=     3.0000

  free  energy   TOTEN  =     -1082.90649797 eV
  energy  without entropy=    -1082.90649797  energy(sigma->0) =    -1082.90649797
```

It has 1 hole more than the nominal charges would give. It started from the perfect crystal's positions, with the bonds round one or two ions bent to hold the extra charge, slightly shaken. In 33 steps F fell by 4.48 eV, E0 ended at −1082.9065 eV, and the largest force ended at 0.043 eV/Å. The cell's moment is 3.00 μB, against 2.00 without the defect. The relaxation and the second sampling of k took 75 min of wall time on 16 CPU cores.

Its atoms are H 1 to 56, Sc 57 to 58, Fe 59 to 60, Co 61 to 62, Ga 63 and Cs 64 to 95. These are the relaxed atoms nearest to the defect, and any others that moved far, with the moments that VASP found in their spheres.

| Atom | From the defect (Å) | Offset x, y, z (Å) | Moved (Å) | Moment (μB) |
|---|---|---|---|---|
| H45 | 1.19 | −0.42 −1.07 0.31 | 1.83 | 0.02 |
| H36 | 1.80 | −0.64 −1.67 −0.17 | 1.03 | 0.01 |
| Cs80 | 2.62 | −1.93 0.73 −1.60 | 1.19 | 0.01 |
| H51 | 2.97 | 2.61 −0.83 1.15 | 1.47 | 0.00 |
| H32 | 3.05 | 0.75 1.89 −2.27 | 1.63 | 0.00 |
| Cs94 | 3.23 | 2.61 −0.56 −1.83 | 0.37 | 0.00 |
| Cs91 | 3.72 | 0.76 −0.20 3.64 | 0.41 | 0.00 |
| Cs76 | 4.04 | 1.48 −3.52 1.31 | 0.30 | 0.01 |
| Cs83 | 4.06 | −3.20 −1.97 1.53 | 0.05 | 0.01 |
| H50 | 4.16 | 0.48 2.99 2.86 | 0.14 | 0.00 |
| H41 | 4.17 | 1.72 −3.44 −1.61 | 0.26 | 0.00 |
| Cs85 | 4.21 | 3.43 1.92 1.50 | 0.19 | 0.00 |
| Cs93 | 4.35 | 0.84 4.25 −0.42 | 0.21 | 0.00 |
| H47 | 4.55 | −3.80 0.88 2.34 | 0.14 | 0.00 |
| H56 | 4.70 | −4.37 −1.22 −1.22 | 0.52 | 0.00 |
| Cs90 | 4.76 | −2.84 3.55 1.42 | 0.63 | 0.00 |
| H55 | 4.86 | 4.24 1.91 −1.42 | 0.53 | 0.00 |
| Cs67 | 6.00 | 5.59 −1.68 1.37 | 1.18 | 0.00 |
| H33 | 6.45 | −1.38 6.21 1.06 | 0.34 | 0.00 |
| H14 | 6.49 | 0.20 −6.43 0.86 | 0.41 | 0.00 |
| H27 | 7.48 | −6.93 2.28 −1.63 | 0.82 | 0.00 |
| H17 | 8.53 | 8.46 −0.01 1.08 | 0.54 | 0.00 |
| H4 | 9.85 | −9.76 1.33 −0.39 | 0.55 | 0.00 |

These pairs are much closer than any of their kind in the perfect crystal: H–H at 0.81 Å.

VASP's levels round the last filled one were these, in eV.

```
 spin component 1
 k-point     1 :       0.2300   -0.2720    0.4170
  band No.  band energies     occupation
    204      -0.1659      1.00000
    205      -0.1425      1.00000
    206      -0.0911      1.00000
    207      -0.0679      1.00000
    208      -0.0172      1.00000
    209       2.1340      1.00000
    210       2.4848      0.00000
    211       2.5503      0.00000
    212       2.5607      0.00000
    213       2.6532      0.00000
    214       2.7895      0.00000
    215       2.8762      0.00000
 spin component 2
 k-point     1 :       0.2300   -0.2720    0.4170
  band No.  band energies     occupation
    201      -0.0700      1.00000
    202      -0.0102      1.00000
    203       0.0050      1.00000
    204       0.0425      1.00000
    205       0.1570      1.00000
    206       0.1827      1.00000
    207       2.4687      0.00000
    208       2.4923      0.00000
    209       2.6095      0.00000
    210       2.6601      0.00000
    211       2.7206      0.00000
    212       2.8383      0.00000
```

The mean potential at the atoms differs from the perfect cell's so that +0.086 eV is added to each, and the perfect cell's highest filled level, 0.297 eV, is taken away. The shares are from VASP's projections on the atoms.

| Spin | Band | Level (eV) | Filling | Atoms spanned | Largest shares |
|---|---|---|---|---|---|
| up | 209 | 1.92 | 1.00 | 14.4 | H45 15%, H36 10%, Cs83 10% |
| up | 210 | 2.27 | 0.00 | 8.8 | Fe59 21%, Co62 16%, Fe60 13% |
| down | 206 | −0.03 | 1.00 | 1.2 | Fe60 93% |
| down | 207 | 2.26 | 0.00 | 3.1 | Fe59 48%, Sc58 29%, Fe60 6% |

VASP's potentials at the atoms were these, in eV.

```
       1 -36.2001       2 -36.3822       3 -34.4845       4 -37.5555       5 -34.6579
       6 -36.5501       7 -34.6262       8 -37.5423       9 -34.5453      10 -36.7963
      11 -36.7698      12 -36.2491      13 -34.4490      14 -34.3750      15 -36.7505
      16 -36.7827      17 -37.6517      18 -34.5093      19 -35.5049      20 -36.7844
      21 -35.5347      22 -34.6614      23 -37.7785      24 -36.3396      25 -36.0882
      26 -36.4732      27 -34.4215      28 -34.1957      29 -36.2430      30 -36.5273
      31 -34.4084      32 -34.1349      33 -34.5436      34 -36.5944      35 -34.5752
      36 -39.0354      37 -34.5284      38 -36.7261      39 -36.8742      40 -36.3150
      41 -34.2260      42 -34.3520      43 -36.8839      44 -36.7181      45 -38.9870
      46 -34.4329      47 -35.5415      48 -36.7053      49 -35.4229      50 -34.5207
      51 -34.0435      52 -36.4296      53 -36.1175      54 -36.3312      55 -34.3082
      56 -34.5154      57 -54.2437      58 -54.2999      59 -52.7175      60 -52.6781
      61 -91.6135      62 -91.7250      63 -74.1539      64 -56.2970      65 -56.2793
      66 -56.6329      67 -56.1807      68 -56.0931      69 -56.6037      70 -56.0211
      71 -56.6322      72 -56.1990      73 -56.2906      74 -56.4717      75 -56.3722
      76 -56.1932      77 -56.5072      78 -56.2147      79 -56.4992      80 -56.3956
      81 -56.5117      82 -56.6739      83 -56.3851      84 -56.0657      85 -56.2462
      86 -56.0518      87 -56.4289      88 -56.4283      89 -56.1880      90 -56.2724
      91 -56.2973      92 -56.5629      93 -56.4142      94 -55.7593      95 -56.4167
```

The point-charge model gives +0.616 eV for the images. Beyond 6.05 Å the 64 far atoms' potentials differ from the model's by +0.050 V, with a scatter of 0.080 V. So E_corr = 0.616 − (−2)(0.050) = +0.715 eV.

E_defect − E_perfect = −1082.9065 − (−1099.7685) = 16.862 eV.

With the second sampling of k the same atoms gave this.

```
   1 F= -.10829145E+04 E0= -.10829145E+04  d E =-.275270E-23  mag=     2.9999
```

There the difference is −1082.9145 − (−1099.7644) = 16.850 eV. The error bar is √(0.012² + 0.160² + 0.004²), which is rounded to 0.16 eV.

Against the pure elements, with E_F = 0, E_f = 16.862 + (0.715) + (−11.032) + (−2)(0.310) = 5.93 ± 0.16 eV. It becomes 5.93 + (−0.92) = 5.00 eV when fixed by the rival phases.

##### Charge −3

VASP printed this energy after each step of the relaxation, in eV, and then these last iterations.

```
   1 F= -.10765344E+04 E0= -.10765317E+04  d E =-.549507E-02  mag=     2.0000
   1 F= -.10782887E+04 E0= -.10782887E+04  d E =-.107829E+04  mag=     2.0000
   2 F= -.10794623E+04 E0= -.10794623E+04  d E =-.107946E+04  mag=     2.0000
   3 F= -.10799939E+04 E0= -.10799939E+04  d E =-.107999E+04  mag=     2.0000
   4 F= -.10803341E+04 E0= -.10803341E+04  d E =-.108033E+04  mag=     2.0000
   5 F= -.10805812E+04 E0= -.10805812E+04  d E =-.108058E+04  mag=     2.0000
   6 F= -.10807563E+04 E0= -.10807563E+04  d E =-.108076E+04  mag=     2.0000
   7 F= -.10808794E+04 E0= -.10808794E+04  d E =-.108088E+04  mag=     2.0000
   8 F= -.10809717E+04 E0= -.10809717E+04  d E =-.108097E+04  mag=     2.0000
   9 F= -.10810730E+04 E0= -.10810730E+04  d E =-.108107E+04  mag=     2.0000
  10 F= -.10811593E+04 E0= -.10811593E+04  d E =-.108116E+04  mag=     2.0000
  11 F= -.10812330E+04 E0= -.10812330E+04  d E =-.108123E+04  mag=     2.0000
  12 F= -.10812823E+04 E0= -.10812823E+04  d E =-.108128E+04  mag=     2.0000
  13 F= -.10813287E+04 E0= -.10813287E+04  d E =-.108133E+04  mag=     2.0000
  14 F= -.10813458E+04 E0= -.10813458E+04  d E =-.108135E+04  mag=     2.0000
  15 F= -.10813842E+04 E0= -.10813842E+04  d E =-.108138E+04  mag=     2.0000
  16 F= -.10814115E+04 E0= -.10814115E+04  d E =-.108141E+04  mag=     2.0000
  17 F= -.10814336E+04 E0= -.10814336E+04  d E =-.108143E+04  mag=     2.0000
  18 F= -.10814603E+04 E0= -.10814603E+04  d E =-.108146E+04  mag=     2.0000
  19 F= -.10814793E+04 E0= -.10814793E+04  d E =-.108148E+04  mag=     2.0000
  20 F= -.10814976E+04 E0= -.10814976E+04  d E =-.108150E+04  mag=     2.0000
  21 F= -.10815135E+04 E0= -.10815135E+04  d E =-.108151E+04  mag=     2.0000
  22 F= -.10815257E+04 E0= -.10815257E+04  d E =-.108153E+04  mag=     2.0000
  23 F= -.10815318E+04 E0= -.10815318E+04  d E =-.108153E+04  mag=     2.0000
  24 F= -.10815482E+04 E0= -.10815482E+04  d E =-.108155E+04  mag=     2.0000
  25 F= -.10815524E+04 E0= -.10815524E+04  d E =-.108155E+04  mag=     2.0000
  26 F= -.10815588E+04 E0= -.10815588E+04  d E =-.108156E+04  mag=     2.0000
  27 F= -.10815606E+04 E0= -.10815606E+04  d E =-.108156E+04  mag=     2.0000
  28 F= -.10815617E+04 E0= -.10815617E+04  d E =-.108156E+04  mag=     2.0000
  29 F= -.10815652E+04 E0= -.10815652E+04  d E =-.108157E+04  mag=     2.0000
  30 F= -.10815675E+04 E0= -.10815675E+04  d E =-.108157E+04  mag=     2.0000
  31 F= -.10815540E+04 E0= -.10815540E+04  d E =-.108155E+04  mag=     2.0000
  32 F= -.10815681E+04 E0= -.10815681E+04  d E =-.108157E+04  mag=     2.0000
  33 F= -.10814289E+04 E0= -.10814289E+04  d E =-.108143E+04  mag=     2.0000
  34 F= -.10815689E+04 E0= -.10815689E+04  d E =-.108157E+04  mag=     2.0000
  35 F= -.10815699E+04 E0= -.10815699E+04  d E =-.108157E+04  mag=     2.0000
  36 F= -.10815705E+04 E0= -.10815705E+04  d E =-.108157E+04  mag=     2.0000
   1 F= -.10815712E+04 E0= -.10815712E+04  d E =-.221119E-35  mag=     2.0000

       N       E                     dE             d eps       ncg     rms          rms(c)
DAV:   1    -0.108157124326E+04   -0.10816E+04   -0.55264E-05   496   0.290E-02    0.198E-02
DAV:   2    -0.108157124485E+04   -0.15951E-05   -0.17173E-05   496   0.142E-02    0.142E-02
DAV:   3    -0.108157124557E+04   -0.71158E-06   -0.73990E-06   496   0.950E-03
   1 F= -.10815712E+04 E0= -.10815712E+04  d E =-.221119E-35  mag=     2.0000

  free  energy   TOTEN  =     -1081.57124557 eV
  energy  without entropy=    -1081.57124557  energy(sigma->0) =    -1081.57124557
```

At this charge every ion could keep its nominal one. It started from the perfect crystal's positions, slightly shaken. In 38 steps F fell by 5.04 eV, E0 ended at −1081.5712 eV, and the largest force ended at 0.061 eV/Å. The cell's moment is 2.00 μB, against 2.00 without the defect. The relaxation and the second sampling of k took 183 min of wall time on 16 CPU cores.

Its atoms are H 1 to 56, Sc 57 to 58, Fe 59 to 60, Co 61 to 62, Ga 63 and Cs 64 to 95. These are the relaxed atoms nearest to the defect, and any others that moved far, with the moments that VASP found in their spheres.

| Atom | From the defect (Å) | Offset x, y, z (Å) | Moved (Å) | Moment (μB) |
|---|---|---|---|---|
| H45 | 1.15 | 0.32 0.88 0.66 | 1.65 | 0.00 |
| Cs80 | 2.41 | −1.74 0.48 −1.60 | 1.50 | 0.00 |
| Cs94 | 3.13 | 2.55 −0.64 −1.70 | 0.41 | 0.00 |
| H32 | 3.32 | 0.69 1.63 −2.81 | 2.06 | 0.00 |
| Cs91 | 3.59 | 0.82 −0.38 3.48 | 0.65 | 0.00 |
| H51 | 3.61 | 3.15 −1.39 1.11 | 2.19 | 0.00 |
| Cs90 | 3.76 | −1.68 2.87 1.76 | 0.82 | 0.00 |
| H36 | 3.79 | −2.20 −2.72 −1.47 | 2.38 | 0.00 |
| Cs93 | 3.95 | 1.17 3.70 −0.78 | 0.72 | 0.00 |
| Cs83 | 3.96 | −3.20 −1.86 1.39 | 0.12 | 0.00 |
| Cs85 | 4.03 | 3.38 1.61 1.50 | 0.24 | 0.00 |
| H46 | 4.25 | −1.96 3.55 −1.28 | 0.28 | 0.00 |
| H41 | 4.34 | 1.71 −3.75 −1.36 | 0.43 | 0.00 |
| Cs76 | 4.57 | 1.70 −3.93 1.59 | 0.35 | 0.00 |
| H50 | 4.66 | 0.81 2.68 3.72 | 0.87 | 0.00 |
| Cs87 | 4.82 | 0.19 −3.11 −3.69 | 0.34 | 0.00 |
| H56 | 4.96 | −4.86 −0.50 −0.82 | 1.42 | 0.00 |
| H49 | 5.14 | −2.25 0.40 4.60 | 0.37 | 0.00 |
| H25 | 5.75 | 3.54 −1.99 4.08 | 0.39 | −0.02 |
| H33 | 6.04 | −0.72 5.84 1.38 | 0.61 | 0.00 |
| Cs72 | 6.40 | 4.54 −4.24 −1.54 | 0.49 | 0.00 |
| Cs77 | 6.54 | −2.57 −5.98 −0.64 | 0.65 | 0.00 |
| Cs67 | 6.62 | 6.16 −1.90 1.53 | 0.54 | 0.00 |
| Cs70 | 6.67 | −4.82 4.18 −1.96 | 0.55 | 0.00 |

VASP's levels round the last filled one were these, in eV.

```
 spin component 1
 k-point     1 :       0.2300   -0.2720    0.4170
  band No.  band energies     occupation
    204      -0.1908      1.00000
    205      -0.1513      1.00000
    206      -0.1222      1.00000
    207      -0.1050      1.00000
    208      -0.0219      1.00000
    209       0.0976      1.00000
    210       2.4552      0.00000
    211       2.5184      0.00000
    212       2.5570      0.00000
    213       2.6136      0.00000
    214       2.7758      0.00000
    215       2.9019      0.00000
 spin component 2
 k-point     1 :       0.2300   -0.2720    0.4170
  band No.  band energies     occupation
    202      -0.0921      1.00000
    203      -0.0499      1.00000
    204       0.0237      1.00000
    205       0.0812      1.00000
    206       0.1065      1.00000
    207       0.1331      1.00000
    208       2.4287      0.00000
    209       2.4672      0.00000
    210       2.5958      0.00000
    211       2.6309      0.00000
    212       2.6946      0.00000
    213       2.7946      0.00000
```

The mean potential at the atoms differs from the perfect cell's so that +0.020 eV is added to each, and the perfect cell's highest filled level, 0.297 eV, is taken away. The shares are from VASP's projections on the atoms.

| Spin | Band | Level (eV) | Filling | Atoms spanned | Largest shares |
|---|---|---|---|---|---|
| up | 209 | −0.18 | 1.00 | 3 | H51 57%, Cs76 5%, Cs94 4% |
| up | 210 | 2.18 | 0.00 | 8 | Fe59 25%, Co62 14%, Fe60 12% |
| down | 207 | −0.14 | 1.00 | 1.9 | Fe60 72%, H51 10%, Fe59 6% |
| down | 208 | 2.15 | 0.00 | 2.3 | Fe59 63%, Sc58 19%, Sc57 4% |
| down | 209 | 2.19 | 0.00 | 3.7 | Fe60 39%, Sc57 32%, Co62 9% |

VASP's potentials at the atoms were these, in eV.

```
       1 -36.2727       2 -36.3594       3 -34.3862       4 -37.5922       5 -34.6994
       6 -36.6285       7 -34.6829       8 -37.5486       9 -34.6237      10 -36.7698
      11 -36.7813      12 -36.3063      13 -34.4759      14 -34.3566      15 -36.7217
      16 -36.7978      17 -37.7097      18 -34.5445      19 -35.5215      20 -36.8379
      21 -35.5721      22 -34.6645      23 -37.8371      24 -36.3425      25 -36.1626
      26 -36.5102      27 -34.4057      28 -34.2914      29 -36.3786      30 -36.5477
      31 -34.5422      32 -34.0618      33 -34.7324      34 -36.6041      35 -34.4438
      36 -34.2730      37 -34.6535      38 -36.8413      39 -36.8781      40 -36.3866
      41 -34.4394      42 -34.4028      43 -36.9235      44 -36.7787      45 -34.3120
      46 -34.5329      47 -35.4735      48 -36.7214      49 -35.4212      50 -34.5051
      51 -33.9661      52 -36.4574      53 -36.1974      54 -36.3113      55 -34.4771
      56 -34.4228      57 -54.3014      58 -54.2678      59 -52.7695      60 -52.7385
      61 -91.5955      62 -91.7461      63 -74.1889      64 -56.5891      65 -56.2245
      66 -56.5476      67 -56.2050      68 -56.0854      69 -56.5123      70 -56.2745
      71 -56.5417      72 -56.5247      73 -56.2950      74 -56.5204      75 -56.3665
      76 -56.4201      77 -56.3798      78 -56.2368      79 -56.5732      80 -56.1585
      81 -56.4542      82 -56.8108      83 -56.4324      84 -56.1375      85 -56.3002
      86 -56.0945      87 -56.5072      88 -56.5662      89 -56.1416      90 -56.2731
      91 -56.2368      92 -56.7284      93 -56.3589      94 -55.8938      95 -56.3372
```

H51, 3.6 Å away, lies 3.2 V from the far atoms' median. So the alignment leaves out H28 and Cs67. H36, 3.8 Å away, lies 2.9 V from the far atoms' median. So the alignment leaves out H3, Cs77 and Cs88.

The point-charge model gives +1.386 eV for the images. Beyond 6.05 Å the 60 remaining far atoms' potentials differ from the model's by +0.042 V, with a scatter of 0.105 V. So E_corr = 1.386 − (−3)(0.042) = +1.512 eV.

E_defect − E_perfect = −1081.5712 − (−1099.7685) = 18.197 eV.

With the second sampling of k the same atoms gave this.

```
   1 F= -.10815663E+04 E0= -.10815663E+04  d E =-.191858E-33  mag=     2.0000
```

There the difference is −1081.5663 − (−1099.7644) = 18.198 eV. The error bar is √(0.001² + 0.316² + 0.004²), which is rounded to 0.32 eV.

Against the pure elements, with E_F = 0, E_f = 18.197 + (1.512) + (−11.032) + (−3)(0.310) = 7.75 ± 0.32 eV. It becomes 7.75 + (−0.92) = 6.82 eV when fixed by the rival phases.

##### Its transition levels

Its lowest states cross where E_F = (7.75 − (3.22))/2 = 2.26 eV, from −1 to −3. This leaves out charge 0, for which no run reached a usable energy, and which could add a level or replace one.

#### The Ga interstitial, from void 5

##### Charge +3

VASP printed this energy after each step of the relaxation, in eV, and then these last iterations.

```
   1 F= -.11138247E+04 E0= -.11138247E+04  d E =-.242523E-10  mag=     3.9866
   1 F= -.11146353E+04 E0= -.11146353E+04  d E =-.111464E+04  mag=     1.9953
   2 F= -.11146992E+04 E0= -.11146992E+04  d E =-.111470E+04  mag=     2.0004
   3 F= -.11148221E+04 E0= -.11148221E+04  d E =-.111482E+04  mag=     2.0002
   4 F= -.11148424E+04 E0= -.11148424E+04  d E =-.111484E+04  mag=     1.9996
   5 F= -.11149090E+04 E0= -.11149090E+04  d E =-.111491E+04  mag=     1.9998
   6 F= -.11149287E+04 E0= -.11149287E+04  d E =-.111493E+04  mag=     2.0004
   7 F= -.11149553E+04 E0= -.11149553E+04  d E =-.111496E+04  mag=     2.0000
   8 F= -.11149742E+04 E0= -.11149742E+04  d E =-.111497E+04  mag=     1.9996
   9 F= -.11149919E+04 E0= -.11149919E+04  d E =-.111499E+04  mag=     2.0001
  10 F= -.11150013E+04 E0= -.11150013E+04  d E =-.111500E+04  mag=     1.9999
  11 F= -.11150133E+04 E0= -.11150133E+04  d E =-.111501E+04  mag=     1.9998
  12 F= -.11150221E+04 E0= -.11150221E+04  d E =-.111502E+04  mag=     1.9988
  13 F= -.11150292E+04 E0= -.11150292E+04  d E =-.111503E+04  mag=     2.0016
  14 F= -.11150350E+04 E0= -.11150350E+04  d E =-.111503E+04  mag=     1.9993
  15 F= -.11150383E+04 E0= -.11150383E+04  d E =-.111504E+04  mag=     1.9991
  16 F= -.11150416E+04 E0= -.11150416E+04  d E =-.111504E+04  mag=     1.9999
  17 F= -.11150433E+04 E0= -.11150433E+04  d E =-.111504E+04  mag=     1.9999
  18 F= -.11150464E+04 E0= -.11150464E+04  d E =-.111505E+04  mag=     2.0003
  19 F= -.11150473E+04 E0= -.11150473E+04  d E =-.111505E+04  mag=     1.9999
  20 F= -.11150496E+04 E0= -.11150496E+04  d E =-.111505E+04  mag=     2.0004
  21 F= -.11150499E+04 E0= -.11150499E+04  d E =-.111505E+04  mag=     2.0000
  22 F= -.11150513E+04 E0= -.11150513E+04  d E =-.111505E+04  mag=     2.0000
  23 F= -.11150520E+04 E0= -.11150520E+04  d E =-.111505E+04  mag=     1.9997
   1 F= -.11150532E+04 E0= -.11150532E+04  d E =-.195286E-18  mag=     2.0000

       N       E                     dE             d eps       ncg     rms          rms(c)
...
DAV:   4    -0.111505397946E+04    0.14319E-01   -0.14961E-01  1264   0.902E-01    0.249E-01
DAV:   5    -0.111505523028E+04   -0.12508E-02   -0.18006E-02  1088   0.340E-01    0.254E-01
DAV:   6    -0.111505464885E+04    0.58143E-03   -0.11970E-03   856   0.116E-01    0.196E-01
DAV:   7    -0.111505314022E+04    0.15086E-02   -0.21976E-03   912   0.200E-01    0.554E-02
DAV:   8    -0.111505318988E+04   -0.49658E-04   -0.25908E-03  1072   0.111E-01    0.517E-02
DAV:   9    -0.111505320174E+04   -0.11861E-04   -0.12314E-04   552   0.444E-02
   1 F= -.11150532E+04 E0= -.11150532E+04  d E =-.195286E-18  mag=     2.0000

  free  energy   TOTEN  =     -1115.05320174 eV
  energy  without entropy=    -1115.05320174  energy(sigma->0) =    -1115.05320174
```

At this charge every ion could keep its nominal one. It started from PET-MAD's structure, slightly shaken. In 25 steps F fell by 1.23 eV, E0 ended at −1115.0532 eV, and the largest force ended at 0.030 eV/Å. The cell's moment is 2.00 μB, against 2.00 without the defect. The relaxation and the second sampling of k took 64 min of wall time on 16 CPU cores.

Its atoms are H 1 to 56, Sc 57 to 58, Fe 59 to 60, Co 61 to 62, Ga 63 to 65 and Cs 66 to 97. These are the relaxed atoms nearest to the defect, and any others that moved far, with the moments that VASP found in their spheres.

| Atom | From the defect (Å) | Offset x, y, z (Å) | Moved (Å) | Moment (μB) |
|---|---|---|---|---|
| Ga65 (the defect's) | 0.00 | 0.00 0.00 0.00 |  | −0.30 |
| H31 | 1.62 | −0.82 −0.51 −1.30 | 1.71 | −0.01 |
| H13 | 1.62 | 1.49 0.44 −0.47 | 1.26 | −0.01 |
| H42 | 1.63 | 0.25 −1.26 0.99 | 1.21 | −0.02 |
| H8 | 3.37 | 0.77 3.22 −0.60 | 0.55 | 0.00 |
| Cs88 | 3.56 | 2.23 −2.43 −1.33 | 0.32 | −0.01 |
| Cs94 | 3.67 | 2.74 0.44 2.40 | 0.25 | 0.00 |
| Cs69 | 3.86 | −2.36 1.97 2.32 | 0.20 | −0.02 |
| Cs73 | 3.90 | 1.19 1.39 −3.45 | 0.43 | 0.00 |
| Cs95 | 3.97 | −2.25 −3.21 0.61 | 0.81 | 0.00 |
| H28 | 4.14 | −3.26 2.49 −0.52 | 0.24 | 0.00 |
| Ga63 | 4.19 | 1.06 3.98 0.76 | 0.14 | 0.00 |
| H23 | 4.26 | 2.25 3.26 1.56 | 0.19 | 0.00 |
| H17 | 4.40 | −0.25 4.07 1.66 | 0.35 | 0.00 |
| Cs74 | 4.51 | −4.38 −0.26 −1.02 | 0.30 | 0.00 |
| H55 | 4.63 | 0.41 −4.55 −0.75 | 0.55 | 0.00 |
| Cs66 | 5.34 | −1.77 4.90 −1.17 | 0.35 | 0.00 |
| H4 | 5.69 | 1.55 5.46 0.42 | 0.54 | 0.00 |
| Cs87 | 5.89 | 0.52 −5.44 2.21 | 0.34 | 0.00 |
| H49 | 5.89 | −3.83 −0.57 −4.44 | 0.42 | 0.00 |
| H53 | 6.57 | 4.42 2.25 4.31 | 0.42 | −0.02 |
| Cs76 | 6.64 | 5.00 −3.78 2.19 | 0.32 | 0.00 |
| H32 | 6.69 | −2.67 −6.10 −0.67 | 0.83 | 0.00 |
| Cs92 | 7.08 | −5.83 −3.39 2.15 | 0.72 | 0.00 |
| Fe59 | 8.09 | 5.07 3.02 5.53 | 0.09 | 2.17 |

VASP's levels round the last filled one were these, in eV.

```
 spin component 1
 k-point     1 :       0.2300   -0.2720    0.4170
  band No.  band energies     occupation
    214      -0.0171      1.00000
    215       0.0231      1.00000
    216       0.0966      1.00000
    217       0.1337      1.00000
    218       0.1607      1.00000
    219       0.1999      1.00000
    220       1.8838      0.00000
    221       1.9655      0.00000
    222       2.1131      0.00000
    223       2.7311      0.00000
    224       2.8324      0.00000
    225       2.8746      0.00000
 spin component 2
 k-point     1 :       0.2300   -0.2720    0.4170
  band No.  band energies     occupation
    212       0.1290      1.00000
    213       0.1597      1.00000
    214       0.1774      1.00000
    215       0.3495      1.00000
    216       0.4180      1.00000
    217       0.5226      1.00000
    218       1.3425      0.00000
    219       1.4866      0.00000
    220       2.3683      0.00000
    221       2.7386      0.00000
    222       2.8091      0.00000
    223       2.8538      0.00000
```

The mean potential at the atoms differs from the perfect cell's so that +0.033 eV is added to each, and the perfect cell's highest filled level, 0.297 eV, is taken away. The shares are from VASP's projections on the atoms.

| Spin | Band | Level (eV) | Filling | Atoms spanned | Largest shares |
|---|---|---|---|---|---|
| up | 219 | −0.06 | 1.00 | 16 | H28 13%, H56 10%, H18 9% |
| up | 220 | 1.62 | 0.00 | 5.4 | Fe59 34%, Ga65 19%, Sc58 16% |
| up | 221 | 1.70 | 0.00 | 5.2 | Ga65 33%, Fe59 24%, Sc58 13% |
| up | 222 | 1.85 | 0.00 | 3.4 | Fe59 48%, Sc58 23%, H40 7% |
| down | 216 | 0.15 | 1.00 | 3.1 | Ga65 55%, H28 7%, Fe60 6% |
| down | 217 | 0.26 | 1.00 | 1.1 | Fe60 94% |
| down | 218 | 1.08 | 0.00 | 1.3 | Fe59 89%, Sc58 4% |
| down | 219 | 1.22 | 0.00 | 1.2 | Fe59 91%, Sc58 6% |
| down | 220 | 2.10 | 0.00 | 3.1 | Fe59 49%, Sc58 29%, Co61 5% |

But the nominal charges don't describe this state. The lowest empty orbital is led by Fe59, where an electron's potential energy has changed by −1.9 eV, so that ion has been oxidised.

VASP's potentials at the atoms were these, in eV.

```
       1 -35.8345       2 -36.2813       3 -34.2144       4 -37.1269       5 -34.1693
       6 -36.2372       7 -34.2186       8 -37.1106       9 -34.1669      10 -37.4415
      11 -36.6247      12 -35.7930      13 -37.3297      14 -34.0171      15 -36.5775
      16 -37.6153      17 -37.2731      18 -34.1367      19 -35.0719      20 -36.2932
      21 -35.1353      22 -34.1244      23 -37.3657      24 -36.1815      25 -35.7115
      26 -36.0114      27 -34.1540      28 -34.0270      29 -37.1931      30 -36.0638
      31 -37.3556      32 -37.0850      33 -34.1075      34 -37.4290      35 -34.1012
      36 -37.0853      37 -34.1379      38 -36.4232      39 -36.4145      40 -37.3953
      41 -33.9596      42 -37.3335      43 -36.4706      44 -36.3580      45 -37.0913
      46 -34.1169      47 -35.3322      48 -36.5544      49 -35.4648      50 -34.1059
      51 -37.3082      52 -35.9907      53 -37.2696      54 -36.2365      55 -34.2182
      56 -34.0380      57 -53.9404      58 -54.4672      59 -54.5459      60 -52.3758
      61 -91.5275      62 -91.3063      63 -73.7120      64 -73.6581      65 -73.8732
      66 -56.2433      67 -56.2653      68 -56.2851      69 -55.8262      70 -55.6114
      71 -56.2051      72 -55.7989      73 -56.2074      74 -55.9219      75 -55.9770
      76 -55.8930      77 -56.0506      78 -56.1244      79 -56.2671      80 -56.0788
      81 -56.2922      82 -56.0380      83 -55.9880      84 -56.1789      85 -56.0761
      86 -55.8808      87 -56.3771      88 -56.0986      89 -56.2496      90 -56.2024
      91 -56.2442      92 -55.9454      93 -56.0946      94 -56.6101      95 -56.2264
      96 -55.7020      97 -56.3193
```

Fe59, 8.1 Å away, lies 2.2 V from the far atoms' median, and its moment has gone from 1.20 to 2.17 μB, so it holds a carrier. So the alignment leaves out H10, H16, Fe59, H29, H34, H40 and H53.

The point-charge model gives +1.386 eV for the images. Beyond 6.05 Å the 52 remaining far atoms' potentials differ from the model's by −0.016 V, with a scatter of 0.159 V. So E_corr = 1.386 − (+3)(−0.016) = +1.433 eV.

E_defect − E_perfect = −1115.0532 − (−1099.7685) = −15.285 eV.

With the second sampling of k the same atoms gave this.

```
   1 F= -.11150463E+04 E0= -.11150463E+04  d E =-.638124E-15  mag=     1.9998
```

There the difference is −1115.0463 − (−1099.7644) = −15.282 eV. The error bar is √(0.003² + 0.477² + 0.003²), which is rounded to 0.48 eV.

Against the pure elements, with E_F = 0, E_f = −15.285 + (1.433) − (−11.032) + (+3)(0.310) = −1.89 ± 0.48 eV. It becomes −1.89 − (−0.92) = −0.97 eV when fixed by the rival phases.

##### Charge +1

VASP printed this energy after each step of the relaxation, in eV, and then these last iterations.

```
   1 F= -.11119374E+04 E0= -.11119374E+04  d E =-.305585E-36  mag=     2.0000
   1 F= -.11123163E+04 E0= -.11123163E+04  d E =-.111232E+04  mag=     2.0000
   2 F= -.11125894E+04 E0= -.11125894E+04  d E =-.111259E+04  mag=     2.0000
   3 F= -.11125631E+04 E0= -.11125631E+04  d E =-.111256E+04  mag=     2.0000
   4 F= -.11126609E+04 E0= -.11126609E+04  d E =-.111266E+04  mag=     2.0000
   5 F= -.11126638E+04 E0= -.11126638E+04  d E =-.111266E+04  mag=     2.0000
   6 F= -.11126998E+04 E0= -.11126998E+04  d E =-.111270E+04  mag=     2.0000
   7 F= -.11126955E+04 E0= -.11126955E+04  d E =-.111270E+04  mag=     2.0000
   8 F= -.11127241E+04 E0= -.11127241E+04  d E =-.111272E+04  mag=     2.0000
   9 F= -.11127228E+04 E0= -.11127228E+04  d E =-.111272E+04  mag=     2.0000
  10 F= -.11127383E+04 E0= -.11127383E+04  d E =-.111274E+04  mag=     2.0000
  11 F= -.11127402E+04 E0= -.11127402E+04  d E =-.111274E+04  mag=     2.0000
  12 F= -.11127473E+04 E0= -.11127473E+04  d E =-.111275E+04  mag=     2.0000
  13 F= -.11127148E+04 E0= -.11127148E+04  d E =-.111271E+04  mag=     2.0000
  14 F= -.11127526E+04 E0= -.11127526E+04  d E =-.111275E+04  mag=     2.0000
  15 F= -.11127516E+04 E0= -.11127516E+04  d E =-.111275E+04  mag=     2.0000
  16 F= -.11127579E+04 E0= -.11127579E+04  d E =-.111276E+04  mag=     2.0000
  17 F= -.11127311E+04 E0= -.11127311E+04  d E =-.111273E+04  mag=     2.0000
  18 F= -.11127613E+04 E0= -.11127613E+04  d E =-.111276E+04  mag=     2.0000
  19 F= -.11127590E+04 E0= -.11127590E+04  d E =-.111276E+04  mag=     2.0000
  20 F= -.11127638E+04 E0= -.11127638E+04  d E =-.111276E+04  mag=     2.0000
  21 F= -.11127215E+04 E0= -.11127215E+04  d E =-.111272E+04  mag=     2.0000
  22 F= -.11127648E+04 E0= -.11127648E+04  d E =-.111276E+04  mag=     2.0000
  23 F= -.11127644E+04 E0= -.11127644E+04  d E =-.111276E+04  mag=     2.0000
  24 F= -.11127628E+04 E0= -.11127628E+04  d E =-.111276E+04  mag=     2.0000
  25 F= -.11127594E+04 E0= -.11127594E+04  d E =-.111276E+04  mag=     2.0000
   1 F= -.11127599E+04 E0= -.11127599E+04  d E =-.807422E-15  mag=     2.0000

       N       E                     dE             d eps       ncg     rms          rms(c)
DAV:   1    -0.111275992137E+04   -0.11128E+04   -0.35087E-05   512   0.157E-02    0.852E-03
DAV:   2    -0.111275992218E+04   -0.81518E-06   -0.86250E-06   512   0.109E-02    0.757E-03
DAV:   3    -0.111275992254E+04   -0.35558E-06   -0.37757E-06   512   0.555E-03
   1 F= -.11127599E+04 E0= -.11127599E+04  d E =-.807422E-15  mag=     2.0000

  free  energy   TOTEN  =     -1112.75992254 eV
  energy  without entropy=    -1112.75992254  energy(sigma->0) =    -1112.75992254
```

It has 2 electrons more than the nominal charges would give. It started from PET-MAD's structure, with the bonds round one or two ions bent to hold the extra charge, slightly shaken. In 27 steps F fell by 0.82 eV, E0 ended at −1112.7599 eV, and the largest force ended at 0.119 eV/Å. The cell's moment is 2.00 μB, against 2.00 without the defect. The relaxation and the second sampling of k took 95 min of wall time on 16 CPU cores.

Its atoms are H 1 to 56, Sc 57 to 58, Fe 59 to 60, Co 61 to 62, Ga 63 to 65 and Cs 66 to 97. These are the relaxed atoms nearest to the defect, and any others that moved far, with the moments that VASP found in their spheres.

| Atom | From the defect (Å) | Offset x, y, z (Å) | Moved (Å) | Moment (μB) |
|---|---|---|---|---|
| Ga65 (the defect's) | 0.00 | 0.00 0.00 0.00 |  | 0.00 |
| H31 | 1.74 | −0.46 −0.84 −1.45 | 1.82 | 0.00 |
| H13 | 1.75 | 1.61 0.36 −0.58 | 1.12 | 0.00 |
| H42 | 1.76 | 0.57 −1.47 0.78 | 0.88 | 0.00 |
| Cs94 | 3.47 | 2.60 0.50 2.25 | 0.25 | 0.00 |
| Cs95 | 3.56 | −2.25 −2.72 0.38 | 0.50 | 0.00 |
| Cs88 | 3.63 | 2.21 −2.40 −1.59 | 0.38 | 0.00 |
| H8 | 3.67 | 0.73 3.49 −0.87 | 0.76 | 0.00 |
| Cs73 | 3.80 | 1.11 1.31 −3.39 | 0.16 | 0.00 |
| Cs69 | 3.82 | −2.53 2.07 1.98 | 0.24 | 0.00 |
| H23 | 4.17 | 2.13 3.32 1.34 | 0.17 | 0.00 |
| Ga63 | 4.26 | 0.97 4.11 0.57 | 0.14 | 0.00 |
| Cs86 | 4.29 | −0.28 −1.68 3.94 | 0.23 | 0.00 |
| H17 | 4.43 | −0.35 4.17 1.44 | 0.30 | 0.00 |
| H37 | 4.45 | 0.36 1.15 4.29 | 0.30 | 0.00 |
| H28 | 4.46 | −3.56 2.56 −0.80 | 0.34 | 0.00 |
| H33 | 4.71 | −4.37 −0.68 1.63 | 0.38 | 0.00 |
| H4 | 5.81 | 1.52 5.60 0.39 | 0.73 | 0.00 |
| H49 | 6.08 | −3.88 −0.52 −4.66 | 0.40 | 0.00 |
| H32 | 6.28 | −2.64 −5.68 −0.52 | 0.35 | 0.00 |
| Cs76 | 6.55 | 5.01 −3.68 2.07 | 0.37 | 0.00 |
| Cs92 | 7.04 | −5.82 −3.45 1.97 | 0.60 | 0.00 |

VASP's levels round the last filled one were these, in eV.

```
 spin component 1
 k-point     1 :       0.2300   -0.2720    0.4170
  band No.  band energies     occupation
    215       0.0011      1.00000
    216       0.0133      1.00000
    217       0.0265      1.00000
    218       0.0448      1.00000
    219       0.0784      1.00000
    220       1.0092      1.00000
    221       2.6923      0.00000
    222       2.7611      0.00000
    223       2.7972      0.00000
    224       2.8891      0.00000
    225       2.9832      0.00000
    226       3.0698      0.00000
 spin component 2
 k-point     1 :       0.2300   -0.2720    0.4170
  band No.  band energies     occupation
    213       0.0768      1.00000
    214       0.2489      1.00000
    215       0.2626      1.00000
    216       0.4144      1.00000
    217       0.4252      1.00000
    218       1.0101      1.00000
    219       2.7018      0.00000
    220       2.7146      0.00000
    221       2.8378      0.00000
    222       2.8918      0.00000
    223       2.9369      0.00000
    224       3.0354      0.00000
```

The mean potential at the atoms differs from the perfect cell's so that −0.043 eV is added to each, and the perfect cell's highest filled level, 0.297 eV, is taken away. The shares are from VASP's projections on the atoms.

| Spin | Band | Level (eV) | Filling | Atoms spanned | Largest shares |
|---|---|---|---|---|---|
| up | 220 | 0.67 | 1.00 | 2.2 | Ga65 66%, H31 7%, H42 6% |
| up | 221 | 2.35 | 0.00 | 9.1 | Fe60 19%, Co62 16%, Fe59 14% |
| down | 218 | 0.67 | 1.00 | 2.3 | Ga65 65%, H31 7%, H42 6% |
| down | 219 | 2.36 | 0.00 | 3.8 | Fe59 37%, Sc58 33%, Co61 9% |

VASP's potentials at the atoms were these, in eV.

```
       1 -35.9975       2 -36.2355       3 -34.2914       4 -37.1630       5 -34.3476
       6 -36.3091       7 -34.2881       8 -37.1815       9 -34.3452      10 -36.4888
      11 -36.5485      12 -35.9018      13 -36.0407      14 -34.1153      15 -36.5503
      16 -36.4720      17 -37.3779      18 -34.2209      19 -35.1790      20 -36.4720
      21 -35.1805      22 -34.2746      23 -37.3752      24 -36.1275      25 -35.8553
      26 -36.0904      27 -34.2917      28 -34.0939      29 -35.9286      30 -36.2298
      31 -35.9251      32 -37.3109      33 -34.2099      34 -36.2697      35 -34.2787
      36 -37.2365      37 -34.1544      38 -36.4584      39 -36.5414      40 -35.9732
      41 -34.0816      42 -35.9284      43 -36.5876      44 -36.4774      45 -37.3377
      46 -34.2166      47 -35.2077      48 -36.4265      49 -35.3401      50 -34.2706
      51 -37.5398      52 -36.1385      53 -35.8252      54 -36.2079      55 -34.2615
      56 -34.2459      57 -54.0370      58 -54.1028      59 -52.4518      60 -52.4693
      61 -91.4395      62 -91.4235      63 -73.7757      64 -73.8709      65 -72.4489
      66 -56.3010      67 -56.3734      68 -56.3503      69 -55.7999      70 -55.8175
      71 -56.2535      72 -55.7882      73 -56.3340      74 -56.0594      75 -56.0211
      76 -56.0816      77 -56.0423      78 -56.1913      79 -56.3715      80 -56.2323
      81 -56.1990      82 -56.2542      83 -56.1391      84 -56.3167      85 -56.1935
      86 -55.9305      87 -56.5250      88 -55.8215      89 -56.2511      90 -56.3904
      91 -56.1649      92 -56.0087      93 -56.2522      94 -56.4214      95 -56.2756
      96 -55.7705      97 -56.4811
```

The point-charge model gives +0.154 eV for the images. Beyond 6.05 Å the 64 far atoms' potentials differ from the model's by −0.049 V, with a scatter of 0.066 V. So E_corr = 0.154 − (+1)(−0.049) = +0.203 eV.

E_defect − E_perfect = −1112.7599 − (−1099.7685) = −12.991 eV.

With the second sampling of k the same atoms gave this.

```
   1 F= -.11127557E+04 E0= -.11127557E+04  d E =-.141919E-20  mag=     2.0000
```

There the difference is −1112.7557 − (−1099.7644) = −12.991 eV. The error bar is √(0.000² + 0.066² + 0.011²), which is rounded to 0.07 eV.

Against the pure elements, with E_F = 0, E_f = −12.991 + (0.203) − (−11.032) + (+1)(0.310) = −1.45 ± 0.07 eV. It becomes −1.45 − (−0.92) = −0.52 eV when fixed by the rival phases.

##### Charge +1, another start, started with one Ga reduced by two

VASP printed this energy after each step of the relaxation, in eV, and then these last iterations.

```
   1 F= -.11115172E+04 E0= -.11115172E+04  d E =-.400513E-21  mag=     2.0003
   1 F= -.11122920E+04 E0= -.11122920E+04  d E =-.634558E-13  mag=    -0.0000
   1 F= -.11124940E+04 E0= -.11124940E+04  d E =-.427381E-63  mag=     0.0004
   1 F= -.11126047E+04 E0= -.11126047E+04  d E =-.921754E-14  mag=     0.0000
   1 F= -.11126382E+04 E0= -.11126382E+04  d E =-.462515E-18  mag=    -0.0000
   1 F= -.11126814E+04 E0= -.11126814E+04  d E =-.897911E-13  mag=     0.0000
   1 F= -.11126887E+04 E0= -.11126887E+04  d E =-.119931E-24  mag=     0.0000
   1 F= -.11127008E+04 E0= -.11127008E+04  d E =-.232506E-49  mag=     0.0000
   1 F= -.11126992E+04 E0= -.11126992E+04  d E =-.518038E-49  mag=     0.0000
   1 F= -.11127133E+04 E0= -.11127133E+04  d E =-.506673E-35  mag=     0.0000
   1 F= -.11127191E+04 E0= -.11127191E+04  d E =-.200008E-43  mag=     0.0000
   1 F= -.11127218E+04 E0= -.11127218E+04  d E =-.366329E-49  mag=     0.0000
   1 F= -.11127252E+04 E0= -.11127252E+04  d E =-.513030E-60  mag=     0.0000
   1 F= -.11127288E+04 E0= -.11127288E+04  d E =-.215854E-47  mag=     0.0000
   1 F= -.11127145E+04 E0= -.11127145E+04  d E =-.181416E-44  mag=     0.0000
   1 F= -.11127317E+04 E0= -.11127317E+04  d E =-.459702E-46  mag=     0.0000
   1 F= -.11127254E+04 E0= -.11127254E+04  d E =-.889890E-14  mag=     0.0000
   1 F= -.11127352E+04 E0= -.11127352E+04  d E =-.123339E-55  mag=     0.0000
   1 F= -.11127282E+04 E0= -.11127282E+04  d E =-.732217E-13  mag=     0.0000
   1 F= -.11127369E+04 E0= -.11127369E+04  d E =-.204187E-52  mag=     0.0000
   1 F= -.11127289E+04 E0= -.11127289E+04  d E =-.320921E-15  mag=    -0.0003
   1 F= -.11127360E+04 E0= -.11127360E+04  d E =-.727098E-63  mag=     0.0000
   1 F= -.11126074E+04 E0= -.11126074E+04  d E =-.472787E-29  mag=     0.0010
   1 F= -.11127238E+04 E0= -.11127238E+04  d E =-.527623E-51  mag=     0.0047

       N       E                     dE             d eps       ncg     rms          rms(c)
...
DAV:  17    -0.111272535461E+04    0.13378E-01   -0.61124E-02  1216   0.880E-01    0.724E-01
DAV:  18    -0.111271898372E+04    0.63709E-02   -0.41238E-02  1192   0.811E-01    0.438E-01
DAV:  19    -0.111272298040E+04   -0.39967E-02   -0.33411E-02  1064   0.445E-01    0.269E-01
DAV:  20    -0.111272353519E+04   -0.55479E-03   -0.39496E-03   984   0.178E-01    0.200E-01
DAV:  21    -0.111272365375E+04   -0.11856E-03   -0.21223E-03   984   0.127E-01    0.124E-01
DAV:  22    -0.111272378534E+04   -0.13159E-03   -0.11737E-03   736   0.901E-02
   1 F= -.11127238E+04 E0= -.11127238E+04  d E =-.527623E-51  mag=     0.0047

  free  energy   TOTEN  =     -1112.72378534 eV
  energy  without entropy=    -1112.72378534  energy(sigma->0) =    -1112.72378534
```

It has 2 electrons more than the nominal charges would give. It started from the atoms of charge +3, with that cation's neighbours pushed out. In 24 steps F fell by 1.21 eV, E0 ended at −1112.7238 eV, and the largest force ended at 0.320 eV/Å. The cell's moment is 0.00 μB, against 2.00 without the defect. The relaxation and the second sampling of k took 124 min of wall time on 16 CPU cores.

Its atoms are H 1 to 56, Sc 57 to 58, Fe 59 to 60, Co 61 to 62, Ga 63 to 65 and Cs 66 to 97. These are the relaxed atoms nearest to the defect, and any others that moved far, with the moments that VASP found in their spheres.

| Atom | From the defect (Å) | Offset x, y, z (Å) | Moved (Å) | Moment (μB) |
|---|---|---|---|---|
| Ga65 (the defect's) | 0.00 | 0.00 0.00 0.00 |  | 0.00 |
| H31 | 1.73 | −0.40 −0.90 −1.42 | 1.71 | 0.00 |
| H42 | 1.75 | 0.58 −1.41 0.85 | 0.96 | 0.00 |
| H13 | 1.75 | 1.62 0.35 −0.55 | 1.18 | 0.00 |
| Cs94 | 3.53 | 2.63 0.52 2.29 | 0.17 | 0.00 |
| Cs95 | 3.61 | −2.08 −2.92 0.41 | 0.52 | 0.00 |
| Cs88 | 3.63 | 2.25 −2.45 −1.45 | 0.40 | 0.00 |
| H8 | 3.63 | 0.84 3.47 −0.68 | 0.70 | 0.00 |
| Cs73 | 3.79 | 1.18 1.31 −3.36 | 0.22 | 0.00 |
| Cs69 | 3.81 | −2.39 2.04 2.16 | 0.21 | 0.00 |
| Ga63 | 4.33 | 1.09 4.12 0.74 | 0.19 | 0.00 |
| H23 | 4.34 | 2.28 3.37 1.50 | 0.17 | 0.00 |
| Cs86 | 4.36 | −0.18 −1.70 4.01 | 0.25 | 0.00 |
| H17 | 4.47 | −0.23 4.16 1.62 | 0.33 | 0.00 |
| H28 | 4.47 | −3.52 2.70 −0.59 | 0.48 | 0.00 |
| Cs74 | 4.53 | −4.39 −0.16 −1.10 | 0.30 | 0.00 |
| Cs67 | 4.64 | −2.47 1.94 −3.42 | 0.32 | 0.00 |
| H33 | 4.69 | −4.28 −0.65 1.81 | 0.39 | 0.00 |
| H55 | 4.73 | 0.45 −4.62 −0.94 | 0.45 | 0.00 |
| Cs66 | 5.40 | −1.79 4.95 −1.17 | 0.33 | 0.00 |
| H4 | 5.87 | 1.59 5.62 0.52 | 0.73 | 0.00 |
| H49 | 5.92 | −3.76 −0.48 −4.54 | 0.40 | 0.00 |
| H32 | 6.48 | −2.72 −5.85 −0.58 | 0.66 | 0.00 |
| Cs76 | 6.67 | 5.12 −3.67 2.19 | 0.40 | 0.00 |

On the way, 1 of the magnetic ions' moments turned over, so this energy also has that change of spin order in it.

VASP's levels round the last filled one were these, in eV.

```
 spin component 1
 k-point     1 :       0.2300   -0.2720    0.4170
  band No.  band energies     occupation
    214       0.0426      1.00000
    215       0.0523      1.00000
    216       0.0714      1.00000
    217       0.2977      1.00000
    218       0.4515      1.00000
    219       1.0216      1.00000
    220       2.6625      0.00000
    221       2.7144      0.00000
    222       2.7819      0.00000
    223       2.8879      0.00000
    224       2.9862      0.00000
    225       3.0287      0.00000
 spin component 2
 k-point     1 :       0.2300   -0.2720    0.4170
  band No.  band energies     occupation
    214       0.0423      1.00000
    215       0.0532      1.00000
    216       0.0720      1.00000
    217       0.2228      1.00000
    218       0.3903      1.00000
    219       1.0227      1.00000
    220       2.6941      0.00000
    221       2.7360      0.00000
    222       2.7977      0.00000
    223       2.8786      0.00000
    224       2.9688      0.00000
    225       3.0312      0.00000
```

The mean potential at the atoms differs from the perfect cell's so that −0.043 eV is added to each, and the perfect cell's highest filled level, 0.297 eV, is taken away. The shares are from VASP's projections on the atoms.

| Spin | Band | Level (eV) | Filling | Atoms spanned | Largest shares |
|---|---|---|---|---|---|
| up | 218 | 0.11 | 1.00 | 1.1 | Fe59 94% |
| up | 219 | 0.68 | 1.00 | 2.3 | Ga65 66%, H31 7%, H42 6% |
| up | 220 | 2.32 | 0.00 | 3.6 | Fe59 45%, Sc58 25%, Co61 7% |
| down | 219 | 0.68 | 1.00 | 2.3 | Ga65 65%, H31 7%, H42 6% |
| down | 220 | 2.35 | 0.00 | 4.1 | Fe60 43%, Sc57 21%, Co62 12% |

VASP's potentials at the atoms were these, in eV.

```
       1 -35.9875       2 -36.2071       3 -34.3159       4 -37.2264       5 -34.3091
       6 -36.3635       7 -34.3578       8 -37.2137       9 -34.3194      10 -36.5130
      11 -36.5293      12 -35.9483      13 -36.0060      14 -34.1153      15 -36.4947
      16 -36.3877      17 -37.3709      18 -34.2595      19 -35.1989      20 -36.4581
      21 -35.2180      22 -34.2477      23 -37.4738      24 -36.1069      25 -35.8621
      26 -36.0927      27 -34.3044      28 -34.1335      29 -35.9931      30 -36.1945
      31 -35.9151      32 -37.2491      33 -34.1859      34 -36.3769      35 -34.2303
      36 -37.1936      37 -34.2031      38 -36.5182      39 -36.5488      40 -36.0649
      41 -34.0593      42 -35.9436      43 -36.5911      44 -36.5040      45 -37.2709
      46 -34.2143      47 -35.1913      48 -36.4002      49 -35.3455      50 -34.2636
      51 -37.4684      52 -36.1243      53 -35.7340      54 -36.1681      55 -34.2386
      56 -34.2174      57 -54.0564      58 -54.0936      59 -52.4691      60 -52.4983
      61 -91.4096      62 -91.4247      63 -73.8147      64 -73.8115      65 -72.4285
      66 -56.4177      67 -56.4181      68 -56.3052      69 -55.7852      70 -55.7675
      71 -56.2559      72 -55.8167      73 -56.3172      74 -56.0686      75 -56.0960
      76 -56.0551      77 -56.0414      78 -56.1734      79 -56.3856      80 -56.2144
      81 -56.2672      82 -56.2524      83 -56.1137      84 -56.3037      85 -56.1218
      86 -55.9655      87 -56.5297      88 -55.8799      89 -56.2554      90 -56.3847
      91 -56.1543      92 -55.9909      93 -56.2659      94 -56.4390      95 -56.2100
      96 -55.6879      97 -56.4401
```

The point-charge model gives +0.154 eV for the images. Beyond 6.05 Å the 62 far atoms' potentials differ from the model's by −0.060 V, with a scatter of 0.067 V. So E_corr = 0.154 − (+1)(−0.060) = +0.214 eV.

E_defect − E_perfect = −1112.7238 − (−1099.7685) = −12.955 eV.

With the second sampling of k the same atoms gave this.

```
   1 F= -.11127332E+04 E0= -.11127332E+04  d E =-.654831E-11  mag=     0.0000
```

There the difference is −1112.7332 − (−1099.7644) = −12.969 eV. The error bar is √(0.013² + 0.067² + 0.019²), which is rounded to 0.07 eV.

Against the pure elements, with E_F = 0, E_f = −12.955 + (0.214) − (−11.032) + (+1)(0.310) = −1.40 ± 0.07 eV. It becomes −1.40 − (−0.92) = −0.47 eV when fixed by the rival phases. The first start shown for this charge has a formation energy lower by 0.047 eV, and that one counts.

##### Charge 0

VASP printed this energy after each step of the relaxation, in eV, and then these last iterations.

```
   1 F= -.11093392E+04 E0= -.11093392E+04  d E =-.301974E-17  mag=     1.0003
   1 F= -.11098371E+04 E0= -.11098371E+04  d E =-.110984E+04  mag=     0.9946
   2 F= -.11103019E+04 E0= -.11103019E+04  d E =-.111030E+04  mag=     0.9964
   3 F= -.11102978E+04 E0= -.11102978E+04  d E =-.111030E+04  mag=     0.9964
   4 F= -.11104301E+04 E0= -.11104301E+04  d E =-.111043E+04  mag=     0.9958
   5 F= -.11103755E+04 E0= -.11103755E+04  d E =-.111038E+04  mag=     0.9994
   6 F= -.11104704E+04 E0= -.11104704E+04  d E =-.111047E+04  mag=     1.0015
   7 F= -.11104934E+04 E0= -.11104934E+04  d E =-.111049E+04  mag=     1.0001
   8 F= -.11105050E+04 E0= -.11105050E+04  d E =-.111050E+04  mag=     1.0002
   9 F= -.11105179E+04 E0= -.11105179E+04  d E =-.111052E+04  mag=     0.9996
  10 F= -.11105290E+04 E0= -.11105290E+04  d E =-.111053E+04  mag=     1.0002
  11 F= -.11105384E+04 E0= -.11105384E+04  d E =-.111054E+04  mag=     1.0008
  12 F= -.11105420E+04 E0= -.11105420E+04  d E =-.111054E+04  mag=     1.0006
  13 F= -.11105486E+04 E0= -.11105486E+04  d E =-.111055E+04  mag=     0.9983
  14 F= -.11105499E+04 E0= -.11105499E+04  d E =-.111055E+04  mag=     0.9997
  15 F= -.11105545E+04 E0= -.11105545E+04  d E =-.111055E+04  mag=     1.0002
  16 F= -.11105552E+04 E0= -.11105552E+04  d E =-.111056E+04  mag=     0.9998
  17 F= -.11105580E+04 E0= -.11105580E+04  d E =-.111056E+04  mag=     1.0002
  18 F= -.11105583E+04 E0= -.11105583E+04  d E =-.111056E+04  mag=     0.9995
  19 F= -.11105609E+04 E0= -.11105609E+04  d E =-.111056E+04  mag=     0.9994
  20 F= -.11105606E+04 E0= -.11105606E+04  d E =-.111056E+04  mag=     1.0005
  21 F= -.11105636E+04 E0= -.11105636E+04  d E =-.111056E+04  mag=     0.9997
   1 F= -.11105635E+04 E0= -.11105635E+04  d E =-.152876E-16  mag=     1.0000
   1 F= -.11104937E+04 E0= -.11104937E+04  d E =-.539217E-11  mag=     1.0000
   1 F= -.11105629E+04 E0= -.11105629E+04  d E =-.331609E-15  mag=     1.0000

       N       E                     dE             d eps       ncg     rms          rms(c)
...
DAV:  10    -0.111056855459E+04    0.53732E-02   -0.10004E-02  1200   0.315E-01    0.264E-01
DAV:  11    -0.111056367029E+04    0.48843E-02   -0.17071E-02  1152   0.426E-01    0.145E-01
DAV:  12    -0.111056342778E+04    0.24251E-03   -0.16630E-02  1144   0.280E-01    0.131E-01
DAV:  13    -0.111056316480E+04    0.26298E-03   -0.32309E-03  1232   0.148E-01    0.991E-02
DAV:  14    -0.111056292928E+04    0.23552E-03   -0.93914E-04   760   0.105E-01    0.624E-02
DAV:  15    -0.111056288325E+04    0.46031E-04   -0.80344E-04   752   0.847E-02
   1 F= -.11105629E+04 E0= -.11105629E+04  d E =-.331609E-15  mag=     1.0000

  free  energy   TOTEN  =     -1110.56288325 eV
  energy  without entropy=    -1110.56288325  energy(sigma->0) =    -1110.56288325
```

It has 3 electrons more than the nominal charges would give. It started from PET-MAD's structure, with the bonds round one or two ions bent to hold the extra charge, slightly shaken. In 25 steps F fell by 1.22 eV, E0 ended at −1110.5629 eV, and the largest force ended at 0.063 eV/Å. The cell's moment is 1.00 μB, against 2.00 without the defect. The relaxation and the second sampling of k took 45 min of wall time on 16 CPU cores.

Its atoms are H 1 to 56, Sc 57 to 58, Fe 59 to 60, Co 61 to 62, Ga 63 to 65 and Cs 66 to 97. These are the relaxed atoms nearest to the defect, and any others that moved far, with the moments that VASP found in their spheres.

| Atom | From the defect (Å) | Offset x, y, z (Å) | Moved (Å) | Moment (μB) |
|---|---|---|---|---|
| Ga65 (the defect's) | 0.00 | 0.00 0.00 0.00 |  | 0.00 |
| H31 | 1.74 | −0.45 −0.85 −1.45 | 1.77 | 0.00 |
| H13 | 1.74 | 1.59 0.40 −0.59 | 1.20 | 0.00 |
| H42 | 1.76 | 0.61 −1.46 0.77 | 0.85 | 0.00 |
| Cs94 | 3.52 | 2.66 0.56 2.23 | 0.23 | 0.00 |
| Cs95 | 3.55 | −2.28 −2.67 0.51 | 0.65 | 0.00 |
| Cs88 | 3.63 | 2.29 −2.32 −1.61 | 0.40 | 0.00 |
| H8 | 3.69 | 0.76 3.51 −0.85 | 0.69 | 0.00 |
| Cs69 | 3.80 | −2.44 2.11 2.02 | 0.22 | 0.00 |
| Cs73 | 3.88 | 1.16 1.38 −3.43 | 0.19 | 0.00 |
| H23 | 4.21 | 2.18 3.34 1.34 | 0.21 | 0.00 |
| Cs86 | 4.27 | −0.19 −1.60 3.95 | 0.22 | 0.00 |
| Ga63 | 4.30 | 1.02 4.13 0.58 | 0.12 | 0.00 |
| H28 | 4.40 | −3.49 2.58 −0.77 | 0.31 | 0.00 |
| H17 | 4.46 | −0.30 4.21 1.44 | 0.34 | 0.00 |
| H33 | 4.67 | −4.32 −0.62 1.67 | 0.40 | 0.00 |
| H4 | 5.85 | 1.58 5.62 0.38 | 0.70 | 0.00 |
| H49 | 6.00 | −3.79 −0.46 −4.63 | 0.44 | 0.00 |
| H32 | 6.14 | −2.50 −5.58 −0.55 | 0.32 | 0.00 |
| Cs76 | 6.61 | 5.13 −3.61 2.08 | 0.43 | 0.00 |
| Cs92 | 7.07 | −5.90 −3.35 1.99 | 0.75 | 0.00 |
| Fe59 | 8.15 | 5.14 3.13 5.50 | 0.12 | 0.00 |
| H47 | 9.06 | −5.23 −0.04 −7.39 | 0.31 | 0.00 |

VASP's levels round the last filled one were these, in eV.

```
 spin component 1
 k-point     1 :       0.2300   -0.2720    0.4170
  band No.  band energies     occupation
    215       0.1745      1.00000
    216       0.2074      1.00000
    217       0.8908      1.00000
    218       1.1313      1.00000
    219       1.3848      1.00000
    220       1.4117      1.00000
    221       2.6421      0.00000
    222       2.7173      0.00000
    223       2.9400      0.00000
    224       3.0102      0.00000
    225       3.0553      0.00000
    226       3.1046      0.00000
 spin component 2
 k-point     1 :       0.2300   -0.2720    0.4170
  band No.  band energies     occupation
    214       0.2073      1.00000
    215       0.3056      1.00000
    216       0.8917      1.00000
    217       1.1312      1.00000
    218       1.3848      1.00000
    219       1.4117      1.00000
    220       2.6199      0.00000
    221       2.7839      0.00000
    222       2.8518      0.00000
    223       2.9874      0.00000
    224       3.0670      0.00000
    225       3.0930      0.00000
```

The mean potential at the atoms differs from the perfect cell's so that −0.101 eV is added to each, and the perfect cell's highest filled level, 0.297 eV, is taken away. The shares are from VASP's projections on the atoms.

| Spin | Band | Level (eV) | Filling | Atoms spanned | Largest shares |
|---|---|---|---|---|---|
| up | 217 | 0.49 | 1.00 | 2.3 | Ga65 65%, H31 7%, H42 6% |
| up | 218 | 0.73 | 1.00 | 1.2 | Fe59 93%, Sc58 5% |
| up | 219 | 0.99 | 1.00 | 1.1 | Fe59 96% |
| up | 220 | 1.01 | 1.00 | 1.1 | Fe59 97% |
| up | 221 | 2.24 | 0.00 | 4.7 | Fe60 30%, Sc57 27%, Co62 22% |
| down | 216 | 0.49 | 1.00 | 2.3 | Ga65 65%, H31 7%, H42 6% |
| down | 217 | 0.73 | 1.00 | 1.2 | Fe59 93%, Sc58 5% |
| down | 218 | 0.99 | 1.00 | 1.1 | Fe59 96% |
| down | 219 | 1.01 | 1.00 | 1.1 | Fe59 97% |
| down | 220 | 2.22 | 0.00 | 2.7 | Fe60 53%, Sc57 26%, Co62 10% |

An extra carrier sits on Fe59, 8.2 Å away, so this state is a polaron at a distance from the defect, and a nearer ion might bind it more strongly.

E_defect − E_perfect = −1110.5629 − (−1099.7685) = −10.794 eV.

With the second sampling of k the same atoms gave this.

```
   1 F= -.11105577E+04 E0= -.11105577E+04  d E =-.321402E-12  mag=     1.0001
```

There the difference is −1110.5577 − (−1099.7644) = −10.793 eV. The error bar is √(0.001² + 0.004²), which is rounded to 0.01 eV.

Against the pure elements, with E_F = 0, E_f = −10.794 − (−11.032) = 0.24 ± 0.01 eV. It becomes 0.24 − (−0.92) = 1.16 eV when fixed by the rival phases.

##### Charge −1

VASP printed this energy after each step of the relaxation, in eV, and then these last iterations.

```
   1 F= -.11073339E+04 E0= -.11073339E+04  d E =-.213847E-27  mag=     0.0067
   1 F= -.11078170E+04 E0= -.11078170E+04  d E =-.110782E+04  mag=     0.0007
   2 F= -.11081032E+04 E0= -.11081032E+04  d E =-.110810E+04  mag=    -0.0002
   3 F= -.11082146E+04 E0= -.11082146E+04  d E =-.110821E+04  mag=    -0.0002
   4 F= -.11083304E+04 E0= -.11083304E+04  d E =-.110833E+04  mag=    -0.0003
   5 F= -.11083534E+04 E0= -.11083534E+04  d E =-.110835E+04  mag=     0.0005
   6 F= -.11084073E+04 E0= -.11084073E+04  d E =-.110841E+04  mag=     0.0003
   7 F= -.11084080E+04 E0= -.11084080E+04  d E =-.110841E+04  mag=     0.0000
   8 F= -.11084291E+04 E0= -.11084291E+04  d E =-.110843E+04  mag=     0.0000
   9 F= -.11084298E+04 E0= -.11084298E+04  d E =-.110843E+04  mag=     0.0000
  10 F= -.11084430E+04 E0= -.11084430E+04  d E =-.110844E+04  mag=     0.0000
  11 F= -.11084457E+04 E0= -.11084457E+04  d E =-.110845E+04  mag=     0.0002
  12 F= -.11084530E+04 E0= -.11084530E+04  d E =-.110845E+04  mag=     0.0001
  13 F= -.11084546E+04 E0= -.11084546E+04  d E =-.110845E+04  mag=    -0.0000
  14 F= -.11084599E+04 E0= -.11084599E+04  d E =-.110846E+04  mag=     0.0001
  15 F= -.11084607E+04 E0= -.11084607E+04  d E =-.110846E+04  mag=     0.0002
  16 F= -.11084649E+04 E0= -.11084649E+04  d E =-.110846E+04  mag=    -0.0000
  17 F= -.11084640E+04 E0= -.11084640E+04  d E =-.110846E+04  mag=     0.0002
  18 F= -.11084682E+04 E0= -.11084682E+04  d E =-.110847E+04  mag=     0.0000
  19 F= -.11084658E+04 E0= -.11084658E+04  d E =-.110847E+04  mag=     0.0000
  20 F= -.11084705E+04 E0= -.11084705E+04  d E =-.110847E+04  mag=     0.0001
  21 F= -.11084699E+04 E0= -.11084699E+04  d E =-.110847E+04  mag=     0.0000
   1 F= -.11084721E+04 E0= -.11084721E+04  d E =-.376743E-60  mag=    -0.0000
   1 F= -.11081948E+04 E0= -.11081948E+04  d E =-.117943E-19  mag=     0.0000
   1 F= -.11084728E+04 E0= -.11084728E+04  d E =-.176550E-14  mag=     0.0000

       N       E                     dE             d eps       ncg     rms          rms(c)
...
DAV:  20    -0.110847667480E+04    0.16216E-02   -0.40091E-03  1128   0.127E-01    0.330E-01
DAV:  21    -0.110847639802E+04    0.27678E-03   -0.40608E-04   712   0.520E-02    0.315E-01
DAV:  22    -0.110847604012E+04    0.35791E-03   -0.83419E-05   592   0.445E-02    0.308E-01
DAV:  23    -0.110847432091E+04    0.17192E-02   -0.17586E-03  1024   0.118E-01    0.246E-01
DAV:  24    -0.110847277620E+04    0.15447E-02   -0.35842E-03  1096   0.165E-01    0.163E-01
DAV:  25    -0.110847278195E+04   -0.57489E-05   -0.16813E-03   952   0.775E-02
   1 F= -.11084728E+04 E0= -.11084728E+04  d E =-.176550E-14  mag=     0.0000

  free  energy   TOTEN  =     -1108.47278195 eV
  energy  without entropy=    -1108.47278195  energy(sigma->0) =    -1108.47278195
```

It has 4 electrons more than the nominal charges would give. It started from PET-MAD's structure, with the bonds round one or two ions bent to hold the extra charge, slightly shaken. In 25 steps F fell by 1.14 eV, E0 ended at −1108.4728 eV, and the largest force ended at 0.063 eV/Å. The cell's moment is 0.00 μB, against 2.00 without the defect. The relaxation and the second sampling of k took 54 min of wall time on 16 CPU cores.

Its atoms are H 1 to 56, Sc 57 to 58, Fe 59 to 60, Co 61 to 62, Ga 63 to 65 and Cs 66 to 97. These are the relaxed atoms nearest to the defect, and any others that moved far, with the moments that VASP found in their spheres.

| Atom | From the defect (Å) | Offset x, y, z (Å) | Moved (Å) | Moment (μB) |
|---|---|---|---|---|
| Ga65 (the defect's) | 0.00 | 0.00 0.00 0.00 |  | 0.00 |
| H31 | 1.74 | −0.47 −0.85 −1.44 | 1.83 | 0.00 |
| H13 | 1.74 | 1.58 0.39 −0.61 | 1.21 | 0.00 |
| H42 | 1.76 | 0.62 −1.47 0.75 | 0.86 | 0.00 |
| Cs94 | 3.48 | 2.66 0.51 2.19 | 0.27 | 0.00 |
| Cs95 | 3.55 | −2.18 −2.77 0.39 | 0.57 | 0.00 |
| Cs88 | 3.66 | 2.28 −2.34 −1.65 | 0.34 | 0.00 |
| H8 | 3.67 | 0.71 3.47 −0.96 | 0.71 | 0.00 |
| Cs69 | 3.82 | −2.54 2.12 1.90 | 0.34 | 0.00 |
| Cs73 | 3.91 | 1.20 1.17 −3.53 | 0.18 | 0.00 |
| H23 | 4.10 | 2.11 3.28 1.25 | 0.20 | 0.00 |
| Ga63 | 4.24 | 0.98 4.09 0.47 | 0.07 | 0.00 |
| Cs86 | 4.25 | −0.20 −1.69 3.89 | 0.20 | 0.00 |
| H37 | 4.39 | 0.47 1.14 4.21 | 0.33 | 0.00 |
| H28 | 4.41 | −3.46 2.56 −0.98 | 0.32 | 0.00 |
| H33 | 4.62 | −4.31 −0.69 1.51 | 0.40 | 0.00 |
| H4 | 5.79 | 1.58 5.56 0.27 | 0.67 | 0.00 |
| Fe60 | 6.03 | 2.49 −1.82 −5.18 | 0.11 | 0.00 |
| H49 | 6.13 | −3.78 −0.53 −4.80 | 0.34 | 0.00 |
| H32 | 6.27 | −2.56 −5.69 −0.61 | 0.36 | 0.00 |
| Cs76 | 6.58 | 5.05 −3.69 2.02 | 0.36 | 0.00 |
| Cs92 | 7.01 | −5.80 −3.43 1.91 | 0.66 | 0.00 |
| H36 | 8.85 | −3.66 −8.05 −0.45 | 0.31 | 0.00 |

VASP's levels round the last filled one were these, in eV. The second spin's were the same.

```
 spin component 1
 k-point     1 :       0.2300   -0.2720    0.4170
  band No.  band energies     occupation
    215       0.9776      1.00000
    216       1.0256      1.00000
    217       1.2363      1.00000
    218       1.2646      1.00000
    219       1.2763      1.00000
    220       1.2978      1.00000
    221       2.8865      0.00000
    222       2.9623      0.00000
    223       3.0084      0.00000
    224       3.0281      0.00000
    225       3.0715      0.00000
    226       3.1567      0.00000
```

The mean potential at the atoms differs from the perfect cell's so that −0.160 eV is added to each, and the perfect cell's highest filled level, 0.297 eV, is taken away. The shares are from VASP's projections on the atoms.

| Band | Level (eV) | Filling | Atoms spanned | Largest shares |
|---|---|---|---|---|
| 215 | 0.52 | 1.00 | 1.2 | Fe59 91%, Sc58 5% |
| 216 | 0.57 | 1.00 | 1.2 | Fe60 91%, Sc57 4% |
| 217 | 0.78 | 1.00 | 1.1 | Fe59 96% |
| 218 | 0.81 | 1.00 | 1.1 | Fe59 95% |
| 219 | 0.82 | 1.00 | 1.1 | Fe60 95% |
| 220 | 0.84 | 1.00 | 1.1 | Fe60 97% |
| 221 | 2.43 | 0.00 | 8.4 | Co61 27%, Co62 18%, Sc58 6% |

VASP's potentials at the atoms were these, in eV.

```
       1 -34.9832       2 -36.1497       3 -34.4109       4 -37.3113       5 -34.4620
       6 -35.5142       7 -34.3834       8 -37.2985       9 -34.4478      10 -35.7716
      11 -36.4534      12 -34.9258      13 -36.1512      14 -34.2369      15 -36.4390
      16 -35.7568      17 -37.4869      18 -34.3294      19 -35.0009      20 -36.3396
      21 -34.9795      22 -34.4054      23 -37.5529      24 -36.0713      25 -34.8290
      26 -35.9632      27 -34.4362      28 -34.2117      29 -35.0230      30 -36.0940
      31 -36.0444      32 -37.4567      33 -34.3457      34 -35.5583      35 -34.3704
      36 -37.3883      37 -34.2559      38 -35.7345      39 -36.4263      40 -34.9952
      41 -34.2042      42 -36.0166      43 -36.4606      44 -35.7494      45 -37.4850
      46 -34.3569      47 -35.0448      48 -36.3352      49 -35.1653      50 -34.4287
      51 -37.6309      52 -36.0363      53 -34.8788      54 -36.0902      55 -34.3642
      56 -34.3610      57 -53.6502      58 -53.7236      59 -51.0078      60 -50.9649
      61 -91.3268      62 -91.2823      63 -73.9120      64 -74.0089      65 -72.5655
      66 -56.4024      67 -56.4118      68 -56.3320      69 -55.8542      70 -55.8780
      71 -56.3132      72 -55.7753      73 -56.2948      74 -56.1754      75 -55.9334
      76 -56.1476      77 -56.0575      78 -56.2843      79 -56.5058      80 -56.3436
      81 -56.1936      82 -56.3952      83 -56.1951      84 -56.3032      85 -56.2115
      86 -56.0214      87 -56.5446      88 -55.7327      89 -56.1820      90 -56.4714
      91 -56.0881      92 -56.1255      93 -56.2269      94 -56.5030      95 -56.4309
      96 -55.8679      97 -56.4426
```

The point-charge model gives +0.154 eV for the images. Beyond 6.05 Å the 65 far atoms' potentials differ from the model's by −0.316 V, with a scatter of 0.376 V. So E_corr = 0.154 − (−1)(−0.316) = −0.162 eV.

E_defect − E_perfect = −1108.4728 − (−1099.7685) = −8.704 eV.

With the second sampling of k the same atoms gave this.

```
   1 F= -.11084664E+04 E0= -.11084664E+04  d E =-.453012E-20  mag=     0.0001
```

There the difference is −1108.4664 − (−1099.7644) = −8.702 eV. The error bar is √(0.002² + 0.376² + 0.002²), which is rounded to 0.38 eV.

Against the pure elements, with E_F = 0, E_f = −8.704 + (−0.162) − (−11.032) + (−1)(0.310) = 1.86 ± 0.38 eV. It becomes 1.86 − (−0.92) = 2.78 eV when fixed by the rival phases.

##### Its transition levels

Its lowest states cross where E_F = (−1.45 − (−1.89))/2 = 0.22 eV, from +3 to +1 and E_F = (1.86 − (−1.45))/2 = 1.65 eV, from +1 to −1. This leaves out charge +2, for which no run reached a usable energy, and which could add a level or replace one.

#### The Ga-on-Cs antisite, on site Cs9

##### Charge +2

VASP printed this energy after each step of the relaxation, in eV, and then these last iterations.

```
   1 F= -.10843560E+04 E0= -.10843560E+04  d E =-.488064E-18  mag=     3.9994
   1 F= -.10852737E+04 E0= -.10852737E+04  d E =-.108527E+04  mag=     4.0018
   2 F= -.10857535E+04 E0= -.10857535E+04  d E =-.108575E+04  mag=     4.0031
   3 F= -.10861047E+04 E0= -.10861047E+04  d E =-.108610E+04  mag=     3.9992
   4 F= -.10864556E+04 E0= -.10864500E+04  d E =-.108646E+04  mag=     3.5396
   5 F= -.10866027E+04 E0= -.10865975E+04  d E =-.108660E+04  mag=     2.6898
   6 F= -.10863333E+04 E0= -.10863332E+04  d E =-.108633E+04  mag=     3.0783
   7 F= -.10868476E+04 E0= -.10868476E+04  d E =-.108685E+04  mag=     2.2873
   8 F= -.10873075E+04 E0= -.10873075E+04  d E =-.108731E+04  mag=     1.9993
   9 F= -.10877558E+04 E0= -.10877558E+04  d E =-.108776E+04  mag=     2.0109
  10 F= -.10884401E+04 E0= -.10884401E+04  d E =-.108844E+04  mag=     1.5846
  11 F= -.10892168E+04 E0= -.10892168E+04  d E =-.108922E+04  mag=     2.0008
  12 F= -.10892320E+04 E0= -.10892320E+04  d E =-.108923E+04  mag=     1.9994
  13 F= -.10890639E+04 E0= -.10890639E+04  d E =-.108906E+04  mag=     1.9995
  14 F= -.10896412E+04 E0= -.10896412E+04  d E =-.108964E+04  mag=     1.9998
  15 F= -.10894985E+04 E0= -.10894985E+04  d E =-.108950E+04  mag=     1.9997
  16 F= -.10898621E+04 E0= -.10898621E+04  d E =-.108986E+04  mag=     2.0001
  17 F= -.10898317E+04 E0= -.10898317E+04  d E =-.108983E+04  mag=     2.0001
  18 F= -.10899028E+04 E0= -.10899028E+04  d E =-.108990E+04  mag=     2.0000
  19 F= -.10898922E+04 E0= -.10898922E+04  d E =-.108989E+04  mag=     2.0001
  20 F= -.10899061E+04 E0= -.10899061E+04  d E =-.108991E+04  mag=     2.0000
  21 F= -.10898906E+04 E0= -.10898906E+04  d E =-.108989E+04  mag=     2.0000
  22 F= -.10899309E+04 E0= -.10899309E+04  d E =-.108993E+04  mag=     2.0000
  23 F= -.10899252E+04 E0= -.10899252E+04  d E =-.108993E+04  mag=     2.0000
  24 F= -.10899426E+04 E0= -.10899426E+04  d E =-.108994E+04  mag=     2.0000
  25 F= -.10899424E+04 E0= -.10899424E+04  d E =-.108994E+04  mag=     2.0000
  26 F= -.10899475E+04 E0= -.10899475E+04  d E =-.108995E+04  mag=     2.0000
  27 F= -.10899497E+04 E0= -.10899497E+04  d E =-.108995E+04  mag=     2.0000
  28 F= -.10899526E+04 E0= -.10899526E+04  d E =-.108995E+04  mag=     2.0000
   1 F= -.10899549E+04 E0= -.10899549E+04  d E =-.802600E-19  mag=     2.0000
   1 F= -.10898366E+04 E0= -.10898366E+04  d E =-.465377E-24  mag=     2.0000
   1 F= -.10899554E+04 E0= -.10899554E+04  d E =-.406733E-14  mag=     2.0000

       N       E                     dE             d eps       ncg     rms          rms(c)
...
DAV:  10    -0.108996199799E+04    0.71459E-02   -0.18172E-02  1144   0.441E-01    0.240E-01
DAV:  11    -0.108995796786E+04    0.40301E-02   -0.19702E-02  1136   0.455E-01    0.157E-01
DAV:  12    -0.108995691207E+04    0.10558E-02   -0.12046E-02  1176   0.275E-01    0.151E-01
DAV:  13    -0.108995606451E+04    0.84756E-03   -0.31763E-03  1088   0.164E-01    0.109E-01
DAV:  14    -0.108995561277E+04    0.45174E-03   -0.10961E-03   824   0.126E-01    0.779E-02
DAV:  15    -0.108995542200E+04    0.19077E-03   -0.11473E-03   816   0.114E-01
   1 F= -.10899554E+04 E0= -.10899554E+04  d E =-.406733E-14  mag=     2.0000

  free  energy   TOTEN  =     -1089.95542200 eV
  energy  without entropy=    -1089.95542200  energy(sigma->0) =    -1089.95542200
```

At this charge every ion could keep its nominal one. It started from the perfect crystal's positions, slightly shaken. In 32 steps F fell by 5.60 eV, E0 ended at −1089.9554 eV, and the largest force ended at 0.099 eV/Å. The cell's moment is 2.00 μB, against 2.00 without the defect. The relaxation and the second sampling of k took 247 min of wall time on 16 CPU cores.

Its atoms are H 1 to 56, Sc 57 to 58, Fe 59 to 60, Co 61 to 62, Ga 63 to 65 and Cs 66 to 96. These are the relaxed atoms nearest to the defect, and any others that moved far, with the moments that VASP found in their spheres.

| Atom | From the defect (Å) | Offset x, y, z (Å) | Moved (Å) | Moment (μB) |
|---|---|---|---|---|
| Ga65 (the defect's) | 0.00 | 0.00 0.00 0.00 | 1.45 | 0.00 |
| H13 | 1.59 | −1.44 0.60 −0.28 | 1.16 | 0.00 |
| H18 | 1.59 | 0.14 −1.39 −0.77 | 1.53 | 0.00 |
| H56 | 1.60 | 1.11 1.06 −0.44 | 1.61 | 0.00 |
| H5 | 1.60 | 0.16 −0.26 1.57 | 0.66 | 0.00 |
| Cs93 | 3.81 | −2.85 0.85 2.37 | 0.45 | 0.00 |
| Cs79 | 3.84 | 3.03 −2.35 0.00 | 0.21 | 0.00 |
| Cs76 | 3.97 | −0.86 −3.30 2.03 | 0.42 | 0.00 |
| Cs80 | 3.99 | −1.43 3.43 −1.46 | 0.19 | 0.00 |
| Cs88 | 4.06 | −3.43 −1.60 −1.47 | 0.48 | 0.00 |
| Cs83 | 4.14 | 1.95 1.59 −3.29 | 0.73 | 0.00 |
| Cs85 | 4.25 | 2.63 2.42 2.30 | 0.28 | 0.00 |
| H44 | 4.44 | −1.81 −0.69 −3.99 | 0.12 | −0.01 |
| H43 | 4.46 | −1.08 1.75 −3.96 | 0.13 | 0.00 |
| Cs68 | 4.79 | 0.56 −0.79 4.69 | 0.30 | 0.00 |
| H22 | 4.89 | 2.15 −3.26 2.95 | 0.77 | 0.00 |
| H8 | 5.39 | −4.52 2.90 −0.37 | 0.35 | 0.00 |
| Cs73 | 5.78 | −4.11 1.56 −3.75 | 0.59 | 0.00 |
| H36 | 5.78 | 4.87 3.10 −0.26 | 0.32 | 0.00 |
| H4 | 5.85 | 2.17 −5.41 −0.50 | 0.36 | 0.00 |
| H35 | 6.74 | 3.80 4.13 −3.73 | 0.56 | 0.00 |
| H50 | 9.12 | −7.35 −3.79 3.85 | 0.36 | 0.00 |

VASP's levels round the last filled one were these, in eV.

```
 spin component 1
 k-point     1 :       0.2300   -0.2720    0.4170
  band No.  band energies     occupation
    210      -0.0534      1.00000
    211      -0.0377      1.00000
    212      -0.0144      1.00000
    213       0.0199      1.00000
    214       0.1694      1.00000
    215       0.2011      1.00000
    216       2.6188      0.00000
    217       2.7346      0.00000
    218       2.8299      0.00000
    219       2.8935      0.00000
    220       2.9144      0.00000
    221       2.9946      0.00000
 spin component 2
 k-point     1 :       0.2300   -0.2720    0.4170
  band No.  band energies     occupation
    208       0.1636      1.00000
    209       0.1975      1.00000
    210       0.2789      1.00000
    211       0.3372      1.00000
    212       0.4518      1.00000
    213       0.5760      1.00000
    214       2.6455      0.00000
    215       2.7214      0.00000
    216       2.7882      0.00000
    217       2.8153      0.00000
    218       2.9695      0.00000
    219       3.0016      0.00000
```

The mean potential at the atoms differs from the perfect cell's so that +0.080 eV is added to each, and the perfect cell's highest filled level, 0.297 eV, is taken away. The shares are from VASP's projections on the atoms.

| Spin | Band | Level (eV) | Filling | Atoms spanned | Largest shares |
|---|---|---|---|---|---|
| up | 215 | −0.02 | 1.00 | 1.1 | Co61 97% |
| up | 216 | 2.40 | 0.00 | 8.3 | Co62 25%, Fe60 18%, Sc57 14% |
| down | 211 | 0.12 | 1.00 | 1.2 | Fe59 93% |
| down | 212 | 0.23 | 1.00 | 1.1 | Fe60 94% |
| down | 213 | 0.36 | 1.00 | 1.2 | Fe59 93% |
| down | 214 | 2.43 | 0.00 | 6.1 | Sc57 26%, Co62 23%, Fe60 19% |

VASP's potentials at the atoms were these, in eV.

```
       1 -35.9005       2 -36.0695       3 -34.1702       4 -37.5007       5 -37.8451
       6 -36.2500       7 -34.2535       8 -37.4264       9 -34.3761      10 -36.4322
      11 -36.4344      12 -35.9873      13 -37.8902      14 -34.1006      15 -36.3511
      16 -36.3586      17 -37.5339      18 -37.8607      19 -35.2460      20 -36.4765
      21 -35.2677      22 -34.2146      23 -37.6294      24 -35.9313      25 -35.7537
      26 -36.2025      27 -34.4545      28 -34.1812      29 -35.8686      30 -36.2474
      31 -34.2860      32 -37.3924      33 -34.2285      34 -36.2340      35 -34.3206
      36 -37.3289      37 -34.3463      38 -36.4674      39 -36.5610      40 -35.8394
      41 -34.0001      42 -34.2177      43 -36.6415      44 -36.4577      45 -37.4125
      46 -34.3081      47 -35.1551      48 -36.4003      49 -35.1633      50 -34.2778
      51 -37.5005      52 -36.1171      53 -35.7840      54 -35.9605      55 -34.3157
      56 -37.8837      57 -54.0612      58 -53.9496      59 -52.3616      60 -52.4338
      61 -91.2750      62 -91.4761      63 -74.0533      64 -73.9242      65 -74.3832
      66 -56.5326      67 -56.0250      68 -56.4695      69 -56.0320      70 -55.7625
      71 -56.2399      72 -55.8148      73 -56.5752      74 -56.0181      75 -56.1456
      76 -56.4759      77 -56.1889      78 -56.1781      79 -56.4888      80 -56.5969
      81 -56.2417      82 -56.6067      83 -56.3561      84 -56.2599      85 -56.6554
      86 -55.8784      87 -56.3002      88 -56.1837      89 -56.1454      90 -56.1436
      91 -56.0490      92 -55.9816      93 -56.6237      94 -56.4379      95 -55.9035
      96 -56.3225
```

The point-charge model gives +0.616 eV for the images. Beyond 6.05 Å the 58 far atoms' potentials differ from the model's by −0.022 V, with a scatter of 0.094 V. So E_corr = 0.616 − (+2)(−0.022) = +0.661 eV.

E_defect − E_perfect = −1089.9554 − (−1099.7685) = 9.813 eV.

With the second sampling of k the same atoms gave this.

```
   1 F= -.10898727E+04 E0= -.10898727E+04  d E =-.359613E-11  mag=     2.0000
```

There the difference is −1089.8727 − (−1099.7644) = 9.892 eV. The error bar is √(0.079² + 0.188² + 0.003²), which is rounded to 0.21 eV.

Against the pure elements, with E_F = 0, E_f = 9.813 + (0.661) + (−24.561) − (−11.032) + (+2)(0.310) = −2.43 ± 0.21 eV. It becomes −2.43 + (−0.51) − (−0.92) = −2.02 eV when fixed by the rival phases.

##### Charge +1

VASP printed this energy after each step of the relaxation, in eV, and then these last iterations.

```
   1 F= -.10834821E+04 E0= -.10834765E+04  d E =-.111632E-01  mag=     3.0000
   1 F= -.10842230E+04 E0= -.10842174E+04  d E =-.108422E+04  mag=     3.0000
   2 F= -.10845358E+04 E0= -.10845305E+04  d E =-.108454E+04  mag=     3.0000
   3 F= -.10849188E+04 E0= -.10849142E+04  d E =-.108492E+04  mag=     3.0000
   4 F= -.10854131E+04 E0= -.10854119E+04  d E =-.108541E+04  mag=     3.0000
   5 F= -.10859250E+04 E0= -.10859250E+04  d E =-.108593E+04  mag=     3.0000
   6 F= -.10855257E+04 E0= -.10855257E+04  d E =-.108553E+04  mag=     3.0000
   7 F= -.10861964E+04 E0= -.10861964E+04  d E =-.108620E+04  mag=     3.0000
   8 F= -.10864834E+04 E0= -.10864834E+04  d E =-.108648E+04  mag=     3.0000
   9 F= -.10868012E+04 E0= -.10868012E+04  d E =-.108680E+04  mag=     3.0000
  10 F= -.10868063E+04 E0= -.10868063E+04  d E =-.108681E+04  mag=     3.0000
  11 F= -.10868196E+04 E0= -.10868196E+04  d E =-.108682E+04  mag=     3.0000
  12 F= -.10870430E+04 E0= -.10870430E+04  d E =-.108704E+04  mag=     3.0000
  13 F= -.10871762E+04 E0= -.10871762E+04  d E =-.108718E+04  mag=     3.0000
  14 F= -.10872065E+04 E0= -.10872065E+04  d E =-.108721E+04  mag=     3.0000
  15 F= -.10873137E+04 E0= -.10873137E+04  d E =-.108731E+04  mag=     3.0000
  16 F= -.10873218E+04 E0= -.10873218E+04  d E =-.108732E+04  mag=     3.0000
  17 F= -.10873723E+04 E0= -.10873723E+04  d E =-.108737E+04  mag=     3.0000
  18 F= -.10873752E+04 E0= -.10873752E+04  d E =-.108738E+04  mag=     3.0000
  19 F= -.10873954E+04 E0= -.10873954E+04  d E =-.108740E+04  mag=     3.0000
  20 F= -.10873952E+04 E0= -.10873952E+04  d E =-.108740E+04  mag=     3.0000
  21 F= -.10874108E+04 E0= -.10874108E+04  d E =-.108741E+04  mag=     3.0000
  22 F= -.10873877E+04 E0= -.10873877E+04  d E =-.108739E+04  mag=     3.0000
  23 F= -.10874167E+04 E0= -.10874167E+04  d E =-.108742E+04  mag=     3.0000
  24 F= -.10874118E+04 E0= -.10874118E+04  d E =-.108741E+04  mag=     3.0000
  25 F= -.10874237E+04 E0= -.10874237E+04  d E =-.108742E+04  mag=     3.0000
  26 F= -.10873704E+04 E0= -.10873704E+04  d E =-.108737E+04  mag=     3.0000
  27 F= -.10874247E+04 E0= -.10874247E+04  d E =-.108742E+04  mag=     3.0000
  28 F= -.10874264E+04 E0= -.10874264E+04  d E =-.108743E+04  mag=     3.0000
  29 F= -.10874257E+04 E0= -.10874257E+04  d E =-.108743E+04  mag=     3.0000
  30 F= -.10874311E+04 E0= -.10874311E+04  d E =-.108743E+04  mag=     3.0000
  31 F= -.10874303E+04 E0= -.10874303E+04  d E =-.108743E+04  mag=     3.0000
  32 F= -.10874364E+04 E0= -.10874364E+04  d E =-.108744E+04  mag=     3.0000
  33 F= -.10874268E+04 E0= -.10874268E+04  d E =-.108743E+04  mag=     3.0000
  34 F= -.10874449E+04 E0= -.10874449E+04  d E =-.108744E+04  mag=     3.0000
  35 F= -.10874514E+04 E0= -.10874514E+04  d E =-.108745E+04  mag=     3.0000
  36 F= -.10874547E+04 E0= -.10874547E+04  d E =-.108745E+04  mag=     3.0000
  37 F= -.10874551E+04 E0= -.10874551E+04  d E =-.108746E+04  mag=     3.0000
  38 F= -.10874687E+04 E0= -.10874687E+04  d E =-.108747E+04  mag=     3.0000
  39 F= -.10874808E+04 E0= -.10874808E+04  d E =-.108748E+04  mag=     3.0000
  40 F= -.10874699E+04 E0= -.10874699E+04  d E =-.108747E+04  mag=     3.0000
  41 F= -.10874955E+04 E0= -.10874955E+04  d E =-.108750E+04  mag=     3.0000
  42 F= -.10875045E+04 E0= -.10875045E+04  d E =-.108750E+04  mag=     3.0000
  43 F= -.10875215E+04 E0= -.10875215E+04  d E =-.108752E+04  mag=     3.0000
  44 F= -.10875260E+04 E0= -.10875260E+04  d E =-.108753E+04  mag=     3.0000
  45 F= -.10875455E+04 E0= -.10875455E+04  d E =-.108755E+04  mag=     3.0000
  46 F= -.10875560E+04 E0= -.10875560E+04  d E =-.108756E+04  mag=     3.0000
  47 F= -.10875641E+04 E0= -.10875641E+04  d E =-.108756E+04  mag=     3.0000
  48 F= -.10875725E+04 E0= -.10875725E+04  d E =-.108757E+04  mag=     3.0000
  49 F= -.10875790E+04 E0= -.10875790E+04  d E =-.108758E+04  mag=     3.0000
  50 F= -.10875834E+04 E0= -.10875834E+04  d E =-.108758E+04  mag=     3.0000
  51 F= -.10875737E+04 E0= -.10875737E+04  d E =-.108757E+04  mag=     3.0000
  52 F= -.10875862E+04 E0= -.10875862E+04  d E =-.108759E+04  mag=     3.0000
  53 F= -.10875833E+04 E0= -.10875833E+04  d E =-.108758E+04  mag=     3.0000
  54 F= -.10875936E+04 E0= -.10875936E+04  d E =-.108759E+04  mag=     3.0000
  55 F= -.10875592E+04 E0= -.10875592E+04  d E =-.108756E+04  mag=     3.0000
  56 F= -.10875972E+04 E0= -.10875972E+04  d E =-.108760E+04  mag=     3.0000
  57 F= -.10875970E+04 E0= -.10875970E+04  d E =-.108760E+04  mag=     3.0000
  58 F= -.10875938E+04 E0= -.10875938E+04  d E =-.108759E+04  mag=     3.0000
  59 F= -.10875886E+04 E0= -.10875886E+04  d E =-.108759E+04  mag=     3.0000
   1 F= -.10875891E+04 E0= -.10875891E+04  d E =-.399763E-46  mag=     3.0000

       N       E                     dE             d eps       ncg     rms          rms(c)
DAV:   1    -0.108758906405E+04   -0.10876E+04   -0.49579E-05   504   0.185E-02    0.160E-02
DAV:   2    -0.108758906543E+04   -0.13778E-05   -0.13976E-05   480   0.119E-02    0.103E-02
DAV:   3    -0.108758906595E+04   -0.52255E-06   -0.57288E-06   480   0.651E-03
   1 F= -.10875891E+04 E0= -.10875891E+04  d E =-.399763E-46  mag=     3.0000

  free  energy   TOTEN  =     -1087.58906595 eV
  energy  without entropy=    -1087.58906595  energy(sigma->0) =    -1087.58906595
```

It started from the perfect crystal's positions, with the bonds round one or two ions bent to hold the extra charge, slightly shaken. In 61 steps F fell by 4.11 eV, E0 ended at −1087.5891 eV, and the largest force ended at 0.172 eV/Å. The relaxation hadn't ended, with about 0.09 eV still to gain, so the energy is an upper bound. The cell's moment is 3.00 μB, against 2.00 without the defect. The relaxation and the second sampling of k took 266 min of wall time on 16 CPU cores.

Its atoms are H 1 to 56, Sc 57 to 58, Fe 59 to 60, Co 61 to 62, Ga 63 to 65 and Cs 66 to 96. These are the relaxed atoms nearest to the defect, and any others that moved far, with the moments that VASP found in their spheres.

| Atom | From the defect (Å) | Offset x, y, z (Å) | Moved (Å) | Moment (μB) |
|---|---|---|---|---|
| Ga65 (the defect's) | 0.00 | 0.00 0.00 0.00 | 1.35 | 0.01 |
| H56 | 1.57 | 1.39 0.37 −0.62 | 2.74 | 0.00 |
| H13 | 1.59 | −1.20 0.94 −0.48 | 1.31 | 0.00 |
| H5 | 1.61 | 0.08 0.01 1.61 | 0.81 | 0.00 |
| H18 | 1.63 | −0.35 −1.53 −0.43 | 0.90 | 0.01 |
| Cs79 | 3.72 | 3.12 −2.02 0.17 | 0.34 | 0.00 |
| Cs76 | 3.78 | −0.67 −2.94 2.28 | 0.30 | 0.00 |
| Cs93 | 3.84 | −2.65 1.43 2.38 | 0.35 | 0.00 |
| Cs88 | 3.84 | −3.45 −1.09 −1.29 | 0.50 | 0.00 |
| Cs83 | 4.09 | 1.93 2.11 −2.93 | 0.88 | 0.01 |
| H44 | 4.20 | −1.78 −0.19 −3.80 | 0.11 | −0.01 |
| Cs75 | 4.20 | 0.81 −2.22 −3.47 | 0.33 | 0.00 |
| Cs80 | 4.46 | −1.49 4.00 −1.29 | 0.27 | 0.02 |
| H3 | 4.48 | 3.53 −0.68 −2.68 | 0.35 | 0.00 |
| H22 | 4.81 | 2.29 −2.86 3.12 | 0.71 | 0.00 |
| Cs68 | 4.86 | 0.60 −0.29 4.81 | 0.33 | 0.00 |
| H4 | 5.33 | 2.00 −4.92 −0.40 | 0.58 | 0.00 |
| H8 | 5.66 | −4.55 3.37 −0.14 | 0.36 | 0.00 |
| H23 | 5.69 | −3.02 4.55 1.57 | 0.39 | 0.00 |
| Cs73 | 5.80 | −4.05 2.06 −3.61 | 0.63 | 0.00 |
| H35 | 7.01 | 3.85 4.63 −3.59 | 0.58 | 0.00 |
| H50 | 8.94 | −7.26 −3.25 4.08 | 0.41 | 0.00 |

VASP's levels round the last filled one were these, in eV.

```
 spin component 1
 k-point     1 :       0.2300   -0.2720    0.4170
  band No.  band energies     occupation
    211      -0.0588      1.00000
    212      -0.0369      1.00000
    213      -0.0210      1.00000
    214       0.0912      1.00000
    215       0.1190      1.00000
    216       2.2385      1.00000
    217       2.6501      0.00000
    218       2.7197      0.00000
    219       2.7950      0.00000
    220       2.8490      0.00000
    221       2.9475      0.00000
    222       3.0026      0.00000
 spin component 2
 k-point     1 :       0.2300   -0.2720    0.4170
  band No.  band energies     occupation
    208       0.0851      1.00000
    209       0.1182      1.00000
    210       0.1862      1.00000
    211       0.3182      1.00000
    212       0.3617      1.00000
    213       0.4901      1.00000
    214       2.6807      0.00000
    215       2.7512      0.00000
    216       2.7792      0.00000
    217       2.8402      0.00000
    218       2.9261      0.00000
    219       2.9934      0.00000
```

The mean potential at the atoms differs from the perfect cell's so that +0.107 eV is added to each, and the perfect cell's highest filled level, 0.297 eV, is taken away. The shares are from VASP's projections on the atoms.

| Spin | Band | Level (eV) | Filling | Atoms spanned | Largest shares |
|---|---|---|---|---|---|
| up | 216 | 2.05 | 1.00 | 13 | Cs80 15%, Cs85 13%, Cs82 11% |
| up | 217 | 2.46 | 0.00 | 6.7 | Fe60 26%, Co62 24%, Sc57 13% |
| down | 211 | 0.13 | 1.00 | 1.1 | Fe59 94% |
| down | 212 | 0.17 | 1.00 | 1.1 | Fe60 93% |
| down | 213 | 0.30 | 1.00 | 1.1 | Fe59 94% |
| down | 214 | 2.49 | 0.00 | 3.1 | Fe60 46%, Sc57 32%, Co62 11% |

The orbital that holds the electron, or part of it, spans 13 atoms and lies near the conduction band's edge, so the electron has gone to the band. From this start the defect doesn't localise that carrier, so this isn't counted as a charge state of its own. The carrier is taken as free, which leaves out any weaker binding.

##### Charge 0

VASP printed this energy after each step of the relaxation, in eV, and then these last iterations.

```
   1 F= -.10845573E+04 E0= -.10845573E+04  d E =-.244534E-45  mag=     0.0009
   1 F= -.10844575E+04 E0= -.10844575E+04  d E =-.108446E+04  mag=    -0.0000
   2 F= -.10852816E+04 E0= -.10852816E+04  d E =-.108528E+04  mag=     0.0000
   3 F= -.10852126E+04 E0= -.10852126E+04  d E =-.108521E+04  mag=     0.0001
   4 F= -.10854164E+04 E0= -.10854164E+04  d E =-.108542E+04  mag=     0.0001
   5 F= -.10854332E+04 E0= -.10854332E+04  d E =-.108543E+04  mag=    -0.0000
   6 F= -.10854880E+04 E0= -.10854880E+04  d E =-.108549E+04  mag=    -0.0000
   7 F= -.10854767E+04 E0= -.10854767E+04  d E =-.108548E+04  mag=     0.0000
   8 F= -.10855126E+04 E0= -.10855126E+04  d E =-.108551E+04  mag=    -0.0000
   9 F= -.10855110E+04 E0= -.10855110E+04  d E =-.108551E+04  mag=     0.0000
  10 F= -.10855288E+04 E0= -.10855288E+04  d E =-.108553E+04  mag=    -0.0000
  11 F= -.10855298E+04 E0= -.10855298E+04  d E =-.108553E+04  mag=    -0.0001
  12 F= -.10855405E+04 E0= -.10855405E+04  d E =-.108554E+04  mag=    -0.0000
  13 F= -.10855407E+04 E0= -.10855407E+04  d E =-.108554E+04  mag=    -0.0000
  14 F= -.10855476E+04 E0= -.10855476E+04  d E =-.108555E+04  mag=    -0.0000
  15 F= -.10855480E+04 E0= -.10855480E+04  d E =-.108555E+04  mag=    -0.0000
  16 F= -.10855515E+04 E0= -.10855515E+04  d E =-.108555E+04  mag=     0.0000
  17 F= -.10855500E+04 E0= -.10855500E+04  d E =-.108555E+04  mag=    -0.0000
  18 F= -.10855534E+04 E0= -.10855534E+04  d E =-.108555E+04  mag=    -0.0000
  19 F= -.10855520E+04 E0= -.10855520E+04  d E =-.108555E+04  mag=     0.0000
  20 F= -.10855550E+04 E0= -.10855550E+04  d E =-.108556E+04  mag=     0.0000
  21 F= -.10855545E+04 E0= -.10855545E+04  d E =-.108555E+04  mag=     0.0000
   1 F= -.10855565E+04 E0= -.10855565E+04  d E =-.512195E-19  mag=    -0.0000

       N       E                     dE             d eps       ncg     rms          rms(c)
...
DAV:   3    -0.108556130191E+04    0.84592E-01   -0.21073E-01  1116   0.135E+00    0.392E-01
DAV:   4    -0.108555761946E+04    0.36824E-02   -0.75118E-02  1312   0.679E-01    0.208E-01
DAV:   5    -0.108555770552E+04   -0.86058E-04   -0.43850E-03  1056   0.176E-01    0.187E-01
DAV:   6    -0.108555675861E+04    0.94691E-03   -0.16832E-03   976   0.128E-01    0.883E-02
DAV:   7    -0.108555647379E+04    0.28482E-03   -0.15638E-03   944   0.115E-01    0.418E-02
DAV:   8    -0.108555648661E+04   -0.12820E-04   -0.36157E-04   560   0.612E-02
   1 F= -.10855565E+04 E0= -.10855565E+04  d E =-.512195E-19  mag=    -0.0000

  free  energy   TOTEN  =     -1085.55648661 eV
  energy  without entropy=    -1085.55648661  energy(sigma->0) =    -1085.55648661
```

It has 2 electrons more than the nominal charges would give. It started from PET-MAD's structure, with the bonds round one or two ions bent to hold the extra charge, slightly shaken. In 23 steps F fell by 1.00 eV, E0 ended at −1085.5565 eV, and the largest force ended at 0.046 eV/Å. The cell's moment is 0.00 μB, against 2.00 without the defect. The relaxation and the second sampling of k took 82 min of wall time on 16 CPU cores.

Its atoms are H 1 to 56, Sc 57 to 58, Fe 59 to 60, Co 61 to 62, Ga 63 to 65 and Cs 66 to 96. These are the relaxed atoms nearest to the defect, and any others that moved far, with the moments that VASP found in their spheres.

| Atom | From the defect (Å) | Offset x, y, z (Å) | Moved (Å) | Moment (μB) |
|---|---|---|---|---|
| Ga65 (the defect's) | 0.00 | 0.00 0.00 0.00 | 1.44 | 0.00 |
| H56 | 1.59 | 1.09 1.05 −0.49 | 1.57 | 0.00 |
| H13 | 1.59 | −1.45 0.60 −0.25 | 1.19 | 0.00 |
| H18 | 1.59 | 0.11 −1.41 −0.74 | 1.55 | 0.00 |
| H5 | 1.60 | 0.20 −0.23 1.57 | 0.61 | 0.00 |
| Cs93 | 3.82 | −2.86 0.79 2.41 | 0.45 | 0.00 |
| Cs79 | 3.88 | 3.02 −2.43 −0.03 | 0.25 | 0.00 |
| Cs80 | 3.99 | −1.47 3.40 −1.49 | 0.22 | 0.00 |
| Cs88 | 4.03 | −3.35 −1.67 −1.49 | 0.39 | 0.00 |
| Cs76 | 4.05 | −0.81 −3.35 2.13 | 0.33 | 0.00 |
| Cs83 | 4.22 | 1.93 1.59 −3.40 | 0.63 | 0.00 |
| Cs85 | 4.24 | 2.58 2.39 2.36 | 0.32 | 0.00 |
| H44 | 4.38 | −1.84 −0.72 −3.91 | 0.13 | 0.00 |
| H43 | 4.45 | −1.10 1.72 −3.95 | 0.13 | 0.00 |
| Cs75 | 4.71 | 0.63 −2.77 −3.76 | 0.31 | 0.00 |
| H22 | 4.98 | 2.20 −3.37 2.93 | 0.72 | 0.00 |
| H21 | 5.38 | 0.84 −0.31 −5.31 | 0.34 | 0.00 |
| H8 | 5.40 | −4.56 2.87 −0.41 | 0.34 | 0.00 |
| H36 | 5.70 | 4.79 3.08 −0.34 | 0.32 | 0.00 |
| Cs73 | 5.71 | −4.09 1.39 −3.73 | 0.54 | 0.00 |
| H4 | 5.86 | 2.11 −5.44 −0.51 | 0.39 | 0.00 |
| Fe59 | 6.37 | −0.13 3.18 5.52 | 0.06 | 0.00 |
| H35 | 6.75 | 3.73 4.18 −3.75 | 0.48 | 0.00 |

VASP's levels round the last filled one were these, in eV. The second spin's were the same.

```
 spin component 1
 k-point     1 :       0.2300   -0.2720    0.4170
  band No.  band energies     occupation
    210       1.0338      1.00000
    211       1.0918      1.00000
    212       1.2949      1.00000
    213       1.3102      1.00000
    214       1.3457      1.00000
    215       1.3654      1.00000
    216       2.6054      0.00000
    217       2.8483      0.00000
    218       2.9148      0.00000
    219       2.9954      0.00000
    220       3.0365      0.00000
    221       3.0845      0.00000
```

The mean potential at the atoms differs from the perfect cell's so that −0.036 eV is added to each, and the perfect cell's highest filled level, 0.297 eV, is taken away. The shares are from VASP's projections on the atoms.

| Band | Level (eV) | Filling | Atoms spanned | Largest shares |
|---|---|---|---|---|
| 210 | 0.70 | 1.00 | 1.2 | Fe60 91%, Sc57 5% |
| 211 | 0.76 | 1.00 | 1.2 | Fe59 92%, Sc58 4% |
| 212 | 0.96 | 1.00 | 1.1 | Fe60 96% |
| 213 | 0.98 | 1.00 | 1.1 | Fe60 96% |
| 214 | 1.01 | 1.00 | 1.1 | Fe59 96% |
| 215 | 1.03 | 1.00 | 1.1 | Fe59 97% |
| 216 | 2.27 | 0.00 | 13.6 | Co62 16%, Ga65 14%, Cs80 9% |

An extra carrier sits on Fe59, 6.4 Å away, so this state is a polaron at a distance from the defect, and a nearer ion might bind it more strongly.

E_defect − E_perfect = −1085.5565 − (−1099.7685) = 14.212 eV.

With the second sampling of k the same atoms gave this.

```
   1 F= -.10855487E+04 E0= -.10855487E+04  d E =-.205979E-44  mag=    -0.0000
```

There the difference is −1085.5487 − (−1099.7644) = 14.216 eV. The error bar is √(0.004² + 0.003²), which is rounded to 0.01 eV.

Against the pure elements, with E_F = 0, E_f = 14.212 + (−24.561) − (−11.032) = 0.68 ± 0.01 eV. It becomes 0.68 + (−0.51) − (−0.92) = 1.09 eV when fixed by the rival phases.

##### Charge 0, another start, started with one Ga reduced by two

VASP printed this energy after each step of the relaxation, in eV, and then these last iterations.

```
   1 F= -.10835454E+04 E0= -.10835454E+04  d E =-.431265E-18  mag=     0.0000
   1 F= -.10848084E+04 E0= -.10848084E+04  d E =-.108481E+04  mag=     0.0000
   2 F= -.10850353E+04 E0= -.10850353E+04  d E =-.108504E+04  mag=     0.0000
   3 F= -.10850878E+04 E0= -.10850878E+04  d E =-.108509E+04  mag=     0.0000
   4 F= -.10846996E+04 E0= -.10846996E+04  d E =-.108470E+04  mag=    -0.0000
   5 F= -.10851899E+04 E0= -.10851899E+04  d E =-.108519E+04  mag=     0.0000
   6 F= -.10849422E+04 E0= -.10849422E+04  d E =-.108494E+04  mag=     0.0000
   7 F= -.10852136E+04 E0= -.10852136E+04  d E =-.108521E+04  mag=     0.0000
   8 F= -.10851962E+04 E0= -.10851962E+04  d E =-.108520E+04  mag=     0.0000
   9 F= -.10852608E+04 E0= -.10852608E+04  d E =-.108526E+04  mag=     0.0000
  10 F= -.10852707E+04 E0= -.10852707E+04  d E =-.108527E+04  mag=     0.0000
  11 F= -.10852946E+04 E0= -.10852946E+04  d E =-.108529E+04  mag=    -0.0000
  12 F= -.10853036E+04 E0= -.10853036E+04  d E =-.108530E+04  mag=    -0.0000
  13 F= -.10853268E+04 E0= -.10853268E+04  d E =-.108533E+04  mag=    -0.0000
  14 F= -.10853402E+04 E0= -.10853402E+04  d E =-.108534E+04  mag=    -0.0000
  15 F= -.10853529E+04 E0= -.10853529E+04  d E =-.108535E+04  mag=    -0.0000
  16 F= -.10853702E+04 E0= -.10853702E+04  d E =-.108537E+04  mag=    -0.0000
  17 F= -.10853769E+04 E0= -.10853769E+04  d E =-.108538E+04  mag=    -0.0000
  18 F= -.10853858E+04 E0= -.10853858E+04  d E =-.108539E+04  mag=    -0.0000
  19 F= -.10853959E+04 E0= -.10853959E+04  d E =-.108540E+04  mag=    -0.0000
  20 F= -.10853977E+04 E0= -.10853977E+04  d E =-.108540E+04  mag=     0.0000
  21 F= -.10854046E+04 E0= -.10854046E+04  d E =-.108540E+04  mag=     0.0000
  22 F= -.10854044E+04 E0= -.10854044E+04  d E =-.108540E+04  mag=     0.0000
  23 F= -.10854084E+04 E0= -.10854084E+04  d E =-.108541E+04  mag=     0.0000
  24 F= -.10853491E+04 E0= -.10853491E+04  d E =-.108535E+04  mag=     0.0000
  25 F= -.10854121E+04 E0= -.10854121E+04  d E =-.108541E+04  mag=     0.0000
  26 F= -.10854067E+04 E0= -.10854067E+04  d E =-.108541E+04  mag=     0.0000
  27 F= -.10854127E+04 E0= -.10854127E+04  d E =-.108541E+04  mag=     0.0000
  28 F= -.10854071E+04 E0= -.10854071E+04  d E =-.108541E+04  mag=     0.0000
  29 F= -.10854136E+04 E0= -.10854136E+04  d E =-.108541E+04  mag=     0.0000
  30 F= -.10853959E+04 E0= -.10853959E+04  d E =-.108540E+04  mag=     0.0000
   1 F= -.10853967E+04 E0= -.10853967E+04  d E =-.298252E-13  mag=     0.0000
   1 F= -.10854152E+04 E0= -.10854152E+04  d E =-.105976E-32  mag=     0.0000

       N       E                     dE             d eps       ncg     rms          rms(c)
DAV:   1    -0.108541518063E+04   -0.10854E+04   -0.10468E-03   576   0.929E-02    0.683E-02
DAV:   2    -0.108541518808E+04   -0.74448E-05   -0.13065E-04   504   0.504E-02    0.581E-02
DAV:   3    -0.108541518728E+04    0.79522E-06   -0.51659E-05   480   0.294E-02
   1 F= -.10854152E+04 E0= -.10854152E+04  d E =-.105976E-32  mag=     0.0000

  free  energy   TOTEN  =     -1085.41518728 eV
  energy  without entropy=    -1085.41518728  energy(sigma->0) =    -1085.41518728
```

It has 2 electrons more than the nominal charges would give. It started from the atoms of charge +2, with that cation's neighbours pushed out. In 33 steps F fell by 1.87 eV, E0 ended at −1085.4152 eV, and the largest force ended at 0.110 eV/Å. The cell's moment is 0.00 μB, against 2.00 without the defect. The relaxation and the second sampling of k took 218 min of wall time on 16 CPU cores.

Its atoms are H 1 to 56, Sc 57 to 58, Fe 59 to 60, Co 61 to 62, Ga 63 to 65 and Cs 66 to 96. These are the relaxed atoms nearest to the defect, and any others that moved far, with the moments that VASP found in their spheres.

| Atom | From the defect (Å) | Offset x, y, z (Å) | Moved (Å) | Moment (μB) |
|---|---|---|---|---|
| Ga65 (the defect's) | 0.00 | 0.00 0.00 0.00 | 1.40 | −0.01 |
| H56 | 1.57 | 1.41 0.45 −0.52 | 2.60 | 0.00 |
| H13 | 1.59 | −1.20 0.90 −0.52 | 1.35 | 0.00 |
| H5 | 1.60 | 0.00 −0.02 1.60 | 0.81 | 0.00 |
| H18 | 1.63 | −0.27 −1.54 −0.47 | 0.95 | −0.01 |
| Cs79 | 3.72 | 3.05 −2.13 0.05 | 0.37 | 0.00 |
| Cs76 | 3.82 | −0.89 −2.98 2.22 | 0.45 | 0.00 |
| Cs93 | 3.84 | −2.77 1.37 2.27 | 0.37 | −0.01 |
| Cs88 | 3.85 | −3.39 −1.18 −1.38 | 0.42 | 0.00 |
| Cs83 | 4.04 | 1.81 2.00 −3.01 | 0.94 | −0.01 |
| H44 | 4.21 | −1.84 −0.27 −3.78 | 0.11 | 0.00 |
| Cs75 | 4.32 | 0.66 −2.30 −3.59 | 0.30 | 0.00 |
| Cs85 | 4.44 | 2.48 2.82 2.37 | 0.18 | −0.02 |
| Cs80 | 4.45 | −1.58 3.93 −1.39 | 0.31 | −0.02 |
| H3 | 4.49 | 3.47 −0.72 −2.74 | 0.33 | 0.00 |
| H22 | 4.73 | 2.17 −2.88 3.05 | 0.73 | 0.00 |
| Cs68 | 4.81 | 0.55 −0.45 4.75 | 0.42 | 0.00 |
| H4 | 5.42 | 1.93 −5.04 −0.51 | 0.62 | 0.00 |
| H8 | 5.67 | −4.63 3.26 −0.16 | 0.40 | 0.00 |
| H23 | 5.68 | −3.13 4.49 1.51 | 0.40 | 0.00 |
| Cs73 | 5.78 | −4.06 1.87 −3.67 | 0.58 | 0.00 |
| H17 | 5.97 | 0.38 −5.78 1.45 | 0.32 | 0.00 |
| H35 | 6.94 | 3.80 4.50 −3.67 | 0.64 | 0.00 |
| H50 | 8.98 | −7.35 −3.37 3.91 | 0.33 | 0.00 |

VASP's levels round the last filled one were these, in eV.

```
 spin component 1
 k-point     1 :       0.2300   -0.2720    0.4170
  band No.  band energies     occupation
    210       0.0368      1.00000
    211       0.1036      1.00000
    212       0.1373      1.00000
    213       1.0612      1.00000
    214       1.3130      1.00000
    215       1.3382      1.00000
    216       2.6590      0.00000
    217       2.7658      0.00000
    218       2.8688      0.00000
    219       2.9495      0.00000
    220       2.9988      0.00000
    221       3.0422      0.00000
 spin component 2
 k-point     1 :       0.2300   -0.2720    0.4170
  band No.  band energies     occupation
    210       0.2015      1.00000
    211       0.4486      1.00000
    212       1.0593      1.00000
    213       1.3130      1.00000
    214       1.3366      1.00000
    215       2.1982      1.00000
    216       2.6008      0.00000
    217       2.8105      0.00000
    218       2.8797      0.00000
    219       2.9223      0.00000
    220       2.9929      0.00000
    221       3.0181      0.00000
```

The mean potential at the atoms differs from the perfect cell's so that +0.048 eV is added to each, and the perfect cell's highest filled level, 0.297 eV, is taken away. The shares are from VASP's projections on the atoms.

| Spin | Band | Level (eV) | Filling | Atoms spanned | Largest shares |
|---|---|---|---|---|---|
| up | 213 | 0.81 | 1.00 | 1.2 | Fe60 93%, Sc57 5% |
| up | 214 | 1.06 | 1.00 | 1.1 | Fe60 96% |
| up | 215 | 1.09 | 1.00 | 1.1 | Fe60 97% |
| up | 216 | 2.41 | 0.00 | 4.5 | Fe59 41%, Sc58 16%, Co61 16% |
| down | 211 | 0.20 | 1.00 | 1.2 | Fe59 92% |
| down | 212 | 0.81 | 1.00 | 1.2 | Fe60 93%, Sc57 5% |
| down | 213 | 1.06 | 1.00 | 1.1 | Fe60 96% |
| down | 214 | 1.09 | 1.00 | 1.1 | Fe60 97% |
| down | 215 | 1.95 | 1.00 | 11.5 | Cs80 16%, Cs85 15%, Cs82 13% |
| down | 216 | 2.35 | 0.00 | 2.4 | Fe59 55%, Sc58 33%, Co61 3% |

E_defect − E_perfect = −1085.4152 − (−1099.7685) = 14.353 eV.

With the second sampling of k the same atoms gave this.

```
   1 F= -.10854063E+04 E0= -.10854063E+04  d E =-.806273E-12  mag=     0.0000
```

There the difference is −1085.4063 − (−1099.7644) = 14.358 eV. The error bar is √(0.005² + 0.006²), which is rounded to 0.01 eV.

Against the pure elements, with E_F = 0, E_f = 14.353 + (−24.561) − (−11.032) = 0.82 ± 0.01 eV. It becomes 0.82 + (−0.51) − (−0.92) = 1.24 eV when fixed by the rival phases. The first start shown for this charge has a formation energy lower by 0.141 eV, and that one counts.

##### Charge −1

VASP printed this energy after each step of the relaxation, in eV, and then these last iterations.

```
   1 F= -.10803623E+04 E0= -.10803623E+04  d E =-.972227E-12  mag=     0.9996
   1 F= -.10814841E+04 E0= -.10814841E+04  d E =-.108148E+04  mag=     1.0014
   2 F= -.10820089E+04 E0= -.10820089E+04  d E =-.108201E+04  mag=     1.0035
   3 F= -.10823790E+04 E0= -.10823790E+04  d E =-.108238E+04  mag=     0.9994
   4 F= -.10827041E+04 E0= -.10827041E+04  d E =-.108270E+04  mag=     0.9989
   5 F= -.10829006E+04 E0= -.10829006E+04  d E =-.108290E+04  mag=     0.9998
   6 F= -.10828685E+04 E0= -.10828685E+04  d E =-.108287E+04  mag=     1.0021
   7 F= -.10830599E+04 E0= -.10830599E+04  d E =-.108306E+04  mag=     1.0012
   8 F= -.10831216E+04 E0= -.10831216E+04  d E =-.108312E+04  mag=     1.0025
   9 F= -.10831753E+04 E0= -.10831753E+04  d E =-.108318E+04  mag=     0.9995
  10 F= -.10832902E+04 E0= -.10832902E+04  d E =-.108329E+04  mag=     0.9985
  11 F= -.10833554E+04 E0= -.10833554E+04  d E =-.108336E+04  mag=     1.0023
  12 F= -.10834748E+04 E0= -.10834748E+04  d E =-.108347E+04  mag=     0.9998
  13 F= -.10835269E+04 E0= -.10835269E+04  d E =-.108353E+04  mag=     1.0028
  14 F= -.10835854E+04 E0= -.10835854E+04  d E =-.108359E+04  mag=     0.9951
  15 F= -.10835817E+04 E0= -.10835817E+04  d E =-.108358E+04  mag=     0.9999
  16 F= -.10836275E+04 E0= -.10836275E+04  d E =-.108363E+04  mag=     1.0017
  17 F= -.10836237E+04 E0= -.10836237E+04  d E =-.108362E+04  mag=     1.0010
  18 F= -.10836478E+04 E0= -.10836478E+04  d E =-.108365E+04  mag=     0.9988
  19 F= -.10836473E+04 E0= -.10836473E+04  d E =-.108365E+04  mag=     0.9992
  20 F= -.10836570E+04 E0= -.10836570E+04  d E =-.108366E+04  mag=     1.0000
  21 F= -.10836579E+04 E0= -.10836579E+04  d E =-.108366E+04  mag=     1.0003
  22 F= -.10836639E+04 E0= -.10836639E+04  d E =-.108366E+04  mag=     0.9998
  23 F= -.10836656E+04 E0= -.10836656E+04  d E =-.108367E+04  mag=     0.9998
  24 F= -.10836699E+04 E0= -.10836699E+04  d E =-.108367E+04  mag=     1.0010
  25 F= -.10836710E+04 E0= -.10836710E+04  d E =-.108367E+04  mag=     1.0003
  26 F= -.10836761E+04 E0= -.10836761E+04  d E =-.108368E+04  mag=     0.9999
  27 F= -.10836827E+04 E0= -.10836827E+04  d E =-.108368E+04  mag=     1.0005
  28 F= -.10836875E+04 E0= -.10836875E+04  d E =-.108369E+04  mag=     1.0001
  29 F= -.10836948E+04 E0= -.10836948E+04  d E =-.108369E+04  mag=     0.9993
  30 F= -.10837027E+04 E0= -.10837027E+04  d E =-.108370E+04  mag=     0.9994
  31 F= -.10837310E+04 E0= -.10837310E+04  d E =-.108373E+04  mag=     0.9997
  32 F= -.10837613E+04 E0= -.10837613E+04  d E =-.108376E+04  mag=     0.9997
  33 F= -.10837776E+04 E0= -.10837776E+04  d E =-.108378E+04  mag=     0.9996
  34 F= -.10838073E+04 E0= -.10838073E+04  d E =-.108381E+04  mag=     1.0003
  35 F= -.10838136E+04 E0= -.10838136E+04  d E =-.108381E+04  mag=     1.0003
  36 F= -.10838242E+04 E0= -.10838242E+04  d E =-.108382E+04  mag=     1.0002
  37 F= -.10838061E+04 E0= -.10838061E+04  d E =-.108381E+04  mag=     1.0004
  38 F= -.10838319E+04 E0= -.10838319E+04  d E =-.108383E+04  mag=     0.9996
  39 F= -.10838297E+04 E0= -.10838297E+04  d E =-.108383E+04  mag=     0.9996
  40 F= -.10838370E+04 E0= -.10838370E+04  d E =-.108384E+04  mag=     1.0005
  41 F= -.10838337E+04 E0= -.10838337E+04  d E =-.108383E+04  mag=     1.0001
  42 F= -.10838392E+04 E0= -.10838392E+04  d E =-.108384E+04  mag=     0.9995
  43 F= -.10838373E+04 E0= -.10838373E+04  d E =-.108384E+04  mag=     0.9998
  44 F= -.10838407E+04 E0= -.10838407E+04  d E =-.108384E+04  mag=     1.0003
   1 F= -.10838408E+04 E0= -.10838408E+04  d E =-.328849E-16  mag=     1.0000
   1 F= -.10836162E+04 E0= -.10836162E+04  d E =-.176824E-23  mag=     1.0000
   1 F= -.10838395E+04 E0= -.10838395E+04  d E =-.425088E-21  mag=     1.0004

       N       E                     dE             d eps       ncg     rms          rms(c)
...
DAV:  14    -0.108384172963E+04    0.24307E-02   -0.47413E-02  1136   0.522E-01    0.279E-01
DAV:  15    -0.108384099059E+04    0.73904E-03   -0.11891E-02  1272   0.284E-01    0.157E-01
DAV:  16    -0.108384015764E+04    0.83295E-03   -0.23065E-03  1032   0.172E-01    0.120E-01
DAV:  17    -0.108383986501E+04    0.29262E-03   -0.19563E-03  1032   0.124E-01    0.686E-02
DAV:  18    -0.108383962424E+04    0.24077E-03   -0.67038E-04   744   0.984E-02    0.387E-02
DAV:  19    -0.108383951543E+04    0.10881E-03   -0.56282E-04   696   0.845E-02
   1 F= -.10838395E+04 E0= -.10838395E+04  d E =-.425088E-21  mag=     1.0004

  free  energy   TOTEN  =     -1083.83951543 eV
  energy  without entropy=    -1083.83951543  energy(sigma->0) =    -1083.83951543
```

It has 3 electrons more than the nominal charges would give. It started from the perfect crystal's positions, with the bonds round one or two ions bent to hold the extra charge, slightly shaken. In 48 steps F fell by 3.48 eV, E0 ended at −1083.8395 eV, and the largest force ended at 0.061 eV/Å. The cell's moment is 1.00 μB, against 2.00 without the defect. The relaxation and the second sampling of k took 116 min of wall time on 16 CPU cores.

Its atoms are H 1 to 56, Sc 57 to 58, Fe 59 to 60, Co 61 to 62, Ga 63 to 65 and Cs 66 to 96. These are the relaxed atoms nearest to the defect, and any others that moved far, with the moments that VASP found in their spheres.

| Atom | From the defect (Å) | Offset x, y, z (Å) | Moved (Å) | Moment (μB) |
|---|---|---|---|---|
| Ga65 (the defect's) | 0.00 | 0.00 0.00 0.00 | 1.85 | 0.00 |
| H13 | 1.69 | −1.57 −0.43 −0.45 | 1.38 | 0.00 |
| H56 | 1.70 | −0.58 1.31 0.92 | 2.38 | 0.00 |
| H5 | 1.72 | 0.10 −1.04 1.37 | 0.62 | 0.00 |
| Cs80 | 3.44 | −1.95 2.36 −1.57 | 0.30 | 0.00 |
| Cs85 | 3.47 | 2.12 1.32 2.41 | 0.37 | 0.00 |
| Cs79 | 3.72 | 2.14 −3.04 −0.05 | 0.54 | 0.00 |
| Cs93 | 3.73 | −2.98 −0.22 2.23 | 0.35 | 0.00 |
| Cs83 | 3.86 | 1.56 0.52 −3.49 | 0.58 | 0.00 |
| H18 | 4.25 | −0.63 −4.11 −0.91 | 0.12 | 0.00 |
| H43 | 4.41 | −1.56 0.63 −4.07 | 0.24 | 0.00 |
| Cs88 | 4.45 | −3.20 −2.77 −1.39 | 0.48 | 0.00 |
| Cs82 | 4.58 | 2.13 3.90 −1.07 | 0.33 | 0.00 |
| H23 | 4.70 | −3.59 2.71 1.37 | 0.22 | 0.00 |
| H27 | 5.07 | −0.69 4.90 −1.09 | 0.37 | 0.00 |
| H42 | 5.59 | −4.71 −2.75 1.25 | 0.31 | 0.00 |
| H21 | 5.61 | 0.39 −1.40 −5.42 | 0.43 | 0.00 |
| H14 | 5.82 | 4.87 −2.86 1.39 | 0.32 | 0.00 |
| Cs73 | 5.91 | −4.54 0.41 −3.75 | 0.56 | 0.00 |
| H22 | 5.93 | 1.86 −4.66 3.16 | 0.40 | 0.00 |
| H35 | 5.97 | 3.31 3.29 −3.73 | 0.36 | 0.00 |
| Fe59 | 5.99 | −0.56 2.20 5.54 | 0.07 | 0.00 |
| H4 | 6.14 | −4.28 4.38 −0.49 | 0.31 | 0.00 |
| H17 | 7.13 | −6.06 3.55 1.22 | 0.36 | 0.00 |
| Cs91 | 7.45 | 3.29 6.29 2.27 | 0.40 | 0.00 |

VASP's levels round the last filled one were these, in eV.

```
 spin component 1
 k-point     1 :       0.2300   -0.2720    0.4170
  band No.  band energies     occupation
    211       0.0913      1.00000
    212       0.1260      1.00000
    213       0.6829      1.00000
    214       1.0556      1.00000
    215       1.3239      1.00000
    216       1.3495      1.00000
    217       2.5875      0.00000
    218       2.6337      0.00000
    219       2.8787      0.00000
    220       2.9353      0.00000
    221       2.9622      0.00000
    222       2.9964      0.00000
 spin component 2
 k-point     1 :       0.2300   -0.2720    0.4170
  band No.  band energies     occupation
    210       0.1255      1.00000
    211       0.1695      1.00000
    212       0.6830      1.00000
    213       1.0557      1.00000
    214       1.3238      1.00000
    215       1.3499      1.00000
    216       2.5306      0.00000
    217       2.6862      0.00000
    218       2.7825      0.00000
    219       2.9224      0.00000
    220       2.9603      0.00000
    221       2.9928      0.00000
```

The mean potential at the atoms differs from the perfect cell's so that +0.032 eV is added to each, and the perfect cell's highest filled level, 0.297 eV, is taken away. The shares are from VASP's projections on the atoms.

| Spin | Band | Level (eV) | Filling | Atoms spanned | Largest shares |
|---|---|---|---|---|---|
| up | 213 | 0.42 | 1.00 | 2.2 | Ga65 66%, H56 7%, H13 5% |
| up | 214 | 0.79 | 1.00 | 1.2 | Fe59 92%, Sc58 5% |
| up | 215 | 1.06 | 1.00 | 1.1 | Fe59 96% |
| up | 216 | 1.08 | 1.00 | 1.1 | Fe59 97% |
| up | 217 | 2.32 | 0.00 | 4.2 | Fe60 41%, Co62 19%, Sc57 17% |
| down | 212 | 0.42 | 1.00 | 2.2 | Ga65 66%, H56 7%, H13 5% |
| down | 213 | 0.79 | 1.00 | 1.2 | Fe59 92%, Sc58 5% |
| down | 214 | 1.06 | 1.00 | 1.1 | Fe59 96% |
| down | 215 | 1.08 | 1.00 | 1.1 | Fe59 97% |
| down | 216 | 2.27 | 0.00 | 1.9 | Fe60 70%, Sc57 20%, Co62 4% |

VASP's potentials at the atoms were these, in eV.

```
       1 -36.2256       2 -36.1737       3 -34.2130       4 -37.4981       5 -36.3244
       6 -36.5274       7 -34.4957       8 -37.4768       9 -34.5716      10 -35.6846
      11 -36.4840      12 -36.2468      13 -36.3111      14 -34.1748      15 -36.4491
      16 -35.6831      17 -37.6493      18 -34.1941      19 -35.4709      20 -36.6523
      21 -35.3988      22 -34.3083      23 -37.6550      24 -36.0647      25 -36.0645
      26 -36.2824      27 -34.4270      28 -34.4014      29 -34.9537      30 -36.3504
      31 -34.5422      32 -37.7444      33 -34.5685      34 -35.5798      35 -34.4721
      36 -37.6382      37 -34.4117      38 -36.7354      39 -36.7474      40 -34.9244
      41 -34.2897      42 -34.3784      43 -36.7354      44 -36.7798      45 -37.8282
      46 -34.4951      47 -35.0357      48 -36.4380      49 -35.0956      50 -34.6062
      51 -37.7946      52 -36.2263      53 -34.8041      54 -36.0579      55 -34.5471
      56 -36.1210      57 -54.2588      58 -53.6404      59 -50.9167      60 -52.7072
      61 -91.3410      62 -91.5663      63 -74.0976      64 -74.2573      65 -72.6609
      66 -56.4313      67 -56.2557      68 -56.5959      69 -56.3366      70 -55.9050
      71 -56.2308      72 -55.8222      73 -56.7969      74 -56.3176      75 -56.1029
      76 -56.2518      77 -56.0510      78 -56.5389      79 -56.2116      80 -56.2461
      81 -56.2215      82 -56.6731      83 -56.2482      84 -56.5996      85 -56.2811
      86 -56.0619      87 -56.5633      88 -56.1530      89 -56.2412      90 -56.1315
      91 -56.3248      92 -56.2119      93 -56.4216      94 -56.6117      95 -56.2201
      96 -56.5380
```

Fe59, 6.0 Å away, lies 1.7 V from the far atoms' median, and its moment has gone from 1.20 to 0.00 μB, so it holds a carrier. So the alignment leaves out H16, H29 and H40.

The point-charge model gives +0.154 eV for the images. Beyond 6.05 Å the 51 remaining far atoms' potentials differ from the model's by −0.011 V, with a scatter of 0.161 V. So E_corr = 0.154 − (−1)(−0.011) = +0.143 eV.

E_defect − E_perfect = −1083.8395 − (−1099.7685) = 15.929 eV.

With the second sampling of k the same atoms gave this.

```
   1 F= -.10838332E+04 E0= -.10838332E+04  d E =-.135547E-20  mag=     1.0003
```

There the difference is −1083.8332 − (−1099.7644) = 15.931 eV. The error bar is √(0.002² + 0.161² + 0.003²), which is rounded to 0.16 eV.

Against the pure elements, with E_F = 0, E_f = 15.929 + (0.143) + (−24.561) − (−11.032) + (−1)(0.310) = 2.23 ± 0.16 eV. It becomes 2.23 + (−0.51) − (−0.92) = 2.64 eV when fixed by the rival phases.

##### Its transition levels

Its lowest states cross where E_F = (2.23 − (−2.43))/3 = 1.56 eV, from +2 to −1.

#### The Ga-on-Sc antisite, on site Sc1

##### Charge +1

VASP printed this energy after each step of the relaxation, in eV, and then these last iterations.

```
   1 F= -.10968330E+04 E0= -.10968330E+04  d E =-.558711E-10  mag=     2.9999
   1 F= -.10980744E+04 E0= -.10980744E+04  d E =-.109807E+04  mag=     3.0000
   2 F= -.10982888E+04 E0= -.10982888E+04  d E =-.109829E+04  mag=     3.0000
   3 F= -.10983064E+04 E0= -.10983064E+04  d E =-.109831E+04  mag=     3.0000
   4 F= -.10983668E+04 E0= -.10983668E+04  d E =-.109837E+04  mag=     3.0000
   5 F= -.10983411E+04 E0= -.10983411E+04  d E =-.109834E+04  mag=     3.0000
   6 F= -.10984038E+04 E0= -.10984038E+04  d E =-.109840E+04  mag=     3.0000
   7 F= -.10984337E+04 E0= -.10984337E+04  d E =-.109843E+04  mag=     3.0000
   8 F= -.10984491E+04 E0= -.10984491E+04  d E =-.109845E+04  mag=     3.0000
   9 F= -.10984700E+04 E0= -.10984700E+04  d E =-.109847E+04  mag=     3.0000
  10 F= -.10985107E+04 E0= -.10985107E+04  d E =-.109851E+04  mag=     3.0000
  11 F= -.10985512E+04 E0= -.10985512E+04  d E =-.109855E+04  mag=     3.0000
  12 F= -.10985642E+04 E0= -.10985642E+04  d E =-.109856E+04  mag=     3.0000
  13 F= -.10985988E+04 E0= -.10985988E+04  d E =-.109860E+04  mag=     3.0000
  14 F= -.10986044E+04 E0= -.10986044E+04  d E =-.109860E+04  mag=     3.0000
  15 F= -.10986138E+04 E0= -.10986138E+04  d E =-.109861E+04  mag=     3.0000
  16 F= -.10986157E+04 E0= -.10986157E+04  d E =-.109862E+04  mag=     3.0000
  17 F= -.10986207E+04 E0= -.10986207E+04  d E =-.109862E+04  mag=     3.0000
  18 F= -.10986200E+04 E0= -.10986200E+04  d E =-.109862E+04  mag=     3.0000
  19 F= -.10986234E+04 E0= -.10986234E+04  d E =-.109862E+04  mag=     3.0000
  20 F= -.10986245E+04 E0= -.10986245E+04  d E =-.109862E+04  mag=     3.0000
  21 F= -.10986274E+04 E0= -.10986274E+04  d E =-.109863E+04  mag=     3.0000
  22 F= -.10986285E+04 E0= -.10986285E+04  d E =-.109863E+04  mag=     3.0000
   1 F= -.10986306E+04 E0= -.10986306E+04  d E =-.434335E-30  mag=     3.0000
   1 F= -.10985718E+04 E0= -.10985718E+04  d E =-.384744E-28  mag=     3.0000
   1 F= -.10986300E+04 E0= -.10986300E+04  d E =-.210414E-26  mag=     3.0000

       N       E                     dE             d eps       ncg     rms          rms(c)
...
DAV:  16    -0.109863468581E+04    0.22848E-02   -0.72412E-03  1008   0.319E-01    0.327E-01
DAV:  17    -0.109863167304E+04    0.30128E-02   -0.67847E-03  1048   0.303E-01    0.339E-01
DAV:  18    -0.109863121329E+04    0.45976E-03   -0.56450E-03  1144   0.227E-01    0.238E-01
DAV:  19    -0.109863052343E+04    0.68986E-03   -0.27457E-03   832   0.231E-01    0.990E-02
DAV:  20    -0.109863009719E+04    0.42624E-03   -0.17624E-03   888   0.142E-01    0.835E-02
DAV:  21    -0.109863003967E+04    0.57523E-04   -0.16905E-03  1064   0.127E-01
   1 F= -.10986300E+04 E0= -.10986300E+04  d E =-.210414E-26  mag=     3.0000

  free  energy   TOTEN  =     -1098.63003967 eV
  energy  without entropy=    -1098.63003967  energy(sigma->0) =    -1098.63003967
```

It has 1 hole more than the nominal charges would give. It started from the perfect crystal's positions, with the bonds round one or two ions bent to hold the extra charge, slightly shaken. In 26 steps F fell by 1.80 eV, E0 ended at −1098.6300 eV, and the largest force ended at 0.085 eV/Å. The cell's moment is 3.00 μB, against 2.00 without the defect. The relaxation and the second sampling of k took 65 min of wall time on 16 CPU cores.

Its atoms are H 1 to 56, Sc 57, Fe 58 to 59, Co 60 to 61, Ga 62 to 64 and Cs 65 to 96. These are the relaxed atoms nearest to the defect, and any others that moved far, with the moments that VASP found in their spheres.

| Atom | From the defect (Å) | Offset x, y, z (Å) | Moved (Å) | Moment (μB) |
|---|---|---|---|---|
| Ga63 (the defect's) | 0.00 | 0.00 0.00 0.00 | 0.47 | 0.00 |
| H47 | 1.62 | −0.03 −0.44 −1.56 | 0.46 | 0.00 |
| H49 | 1.63 | 1.30 −0.75 0.64 | 0.22 | 0.00 |
| H16 | 1.82 | −1.15 −1.16 0.81 | 0.77 | −0.01 |
| H48 | 2.01 | 0.94 1.76 −0.15 | 0.29 | 0.00 |
| H11 | 2.02 | −1.37 1.47 −0.28 | 0.11 | 0.00 |
| H15 | 2.14 | −0.24 1.24 1.73 | 0.22 | 0.00 |
| Co60 | 2.33 | −0.33 2.24 0.56 | 0.10 | 0.00 |
| Fe58 | 3.16 | −2.05 −2.40 0.14 | 0.38 | 2.11 |
| H10 | 3.27 | −2.90 −1.35 −0.67 | 0.79 | −0.02 |
| H34 | 3.30 | −0.85 −3.13 −0.63 | 0.76 | −0.02 |
| H24 | 3.40 | −0.39 3.34 −0.50 | 0.11 | 0.00 |
| H2 | 3.50 | 0.56 3.16 1.39 | 0.03 | 0.00 |
| H54 | 3.51 | −1.50 2.90 1.26 | 0.12 | 0.00 |

These pairs are much closer than any of their kind in the perfect crystal: Co–Ga at 2.33 Å and Fe–Ga at 3.16 Å.

VASP's levels round the last filled one were these, in eV.

```
 spin component 1
 k-point     1 :       0.2300   -0.2720    0.4170
  band No.  band energies     occupation
    210      -0.1421      1.00000
    211      -0.0906      1.00000
    212       0.0009      1.00000
    213       0.0230      1.00000
    214       0.0527      1.00000
    215       0.0846      1.00000
    216       2.1015      0.00000
    217       2.5672      0.00000
    218       2.7471      0.00000
    219       2.8166      0.00000
    220       3.0103      0.00000
    221       3.0652      0.00000
 spin component 2
 k-point     1 :       0.2300   -0.2720    0.4170
  band No.  band energies     occupation
    207       0.0000      1.00000
    208       0.0180      1.00000
    209       0.0521      1.00000
    210       0.0840      1.00000
    211       0.2437      1.00000
    212       0.4027      1.00000
    213       1.9513      0.00000
    214       2.0211      0.00000
    215       2.6966      0.00000
    216       2.7180      0.00000
    217       2.8206      0.00000
    218       2.9014      0.00000
```

The mean potential at the atoms differs from the perfect cell's so that +0.090 eV is added to each, and the perfect cell's highest filled level, 0.297 eV, is taken away. The shares are from VASP's projections on the atoms.

| Spin | Band | Level (eV) | Filling | Atoms spanned | Largest shares |
|---|---|---|---|---|---|
| up | 215 | −0.12 | 1.00 | 13.9 | H13 17%, H41 12%, H55 11% |
| up | 216 | 1.89 | 0.00 | 3.5 | Fe58 51%, Ga63 11%, H53 9% |
| down | 212 | 0.20 | 1.00 | 1.1 | Fe59 94% |
| down | 213 | 1.74 | 0.00 | 1.1 | Fe58 97% |
| down | 214 | 1.81 | 0.00 | 1.3 | Fe58 89% |

VASP's potentials at the atoms were these, in eV.

```
       1 -35.9528       2 -36.5148       3 -34.3715       4 -37.3219       5 -34.3084
       6 -36.2637       7 -34.3079       8 -37.1963       9 -34.4068      10 -37.2499
      11 -37.2396      12 -36.0173      13 -34.1105      14 -34.2074      15 -37.0140
      16 -37.7101      17 -37.3693      18 -34.2256      19 -35.2105      20 -36.4643
      21 -35.2805      22 -34.3458      23 -37.4017      24 -36.3401      25 -35.8245
      26 -36.1336      27 -34.3219      28 -34.2107      29 -37.0978      30 -36.1968
      31 -34.3652      32 -37.3678      33 -34.3286      34 -36.9100      35 -34.3972
      36 -37.2373      37 -34.3461      38 -36.4881      39 -36.5626      40 -37.2357
      41 -34.1760      42 -34.1089      43 -36.5246      44 -36.5018      45 -37.4406
      46 -34.2758      47 -36.9856      48 -37.2603      49 -37.0228      50 -34.2783
      51 -37.5121      52 -36.0783      53 -37.3764      54 -36.4697      55 -34.2510
      56 -34.2209      57 -54.0422      58 -54.0267      59 -52.4773      60 -91.7689
      61 -91.4191      62 -73.8386      63 -73.9612      64 -73.9082      65 -56.2880
      66 -56.3279      67 -56.4251      68 -56.1974      69 -55.9086      70 -56.4630
      71 -55.9480      72 -56.3047      73 -56.0682      74 -56.0865      75 -56.1251
      76 -56.1503      77 -56.3606      78 -56.4016      79 -55.9065      80 -56.5553
      81 -56.2755      82 -56.2854      83 -56.3664      84 -56.3249      85 -55.7779
      86 -56.3275      87 -55.8114      88 -56.5015      89 -56.0175      90 -56.3303
      91 -56.2858      92 -56.1790      93 -56.2972      94 -56.3729      95 -55.9669
      96 -56.4172
```

The point-charge model gives +0.154 eV for the images. Beyond 6.05 Å the 57 far atoms' potentials differ from the model's by −0.019 V, with a scatter of 0.038 V. So E_corr = 0.154 − (+1)(−0.019) = +0.173 eV.

E_defect − E_perfect = −1098.6300 − (−1099.7685) = 1.138 eV.

With the second sampling of k the same atoms gave this.

```
   1 F= -.10986269E+04 E0= -.10986269E+04  d E =-.133349E-18  mag=     3.0000
```

There the difference is −1098.6269 − (−1099.7644) = 1.138 eV. The error bar is √(0.001² + 0.038² + 0.003²), which is rounded to 0.04 eV.

Against the pure elements, with E_F = 0, E_f = 1.138 + (0.173) + (−11.085) − (−11.032) + (+1)(0.310) = 1.57 ± 0.04 eV. It becomes 1.57 + (−2.35) − (−0.92) = 0.14 eV when fixed by the rival phases.

##### Charge 0

VASP printed this energy after each step of the relaxation, in eV, and then these last iterations.

```
   1 F= -.10971636E+04 E0= -.10971636E+04  d E =-.381007E-16  mag=     2.0000
   1 F= -.10971932E+04 E0= -.10971932E+04  d E =-.109719E+04  mag=     2.0000
   2 F= -.10972905E+04 E0= -.10972905E+04  d E =-.109729E+04  mag=     2.0000
   3 F= -.10972950E+04 E0= -.10972950E+04  d E =-.109729E+04  mag=     2.0000
   4 F= -.10973119E+04 E0= -.10973119E+04  d E =-.109731E+04  mag=     2.0000
   5 F= -.10973109E+04 E0= -.10973109E+04  d E =-.109731E+04  mag=     2.0000
   6 F= -.10973184E+04 E0= -.10973184E+04  d E =-.109732E+04  mag=     2.0000
   7 F= -.10973186E+04 E0= -.10973186E+04  d E =-.109732E+04  mag=     2.0000
   8 F= -.10973231E+04 E0= -.10973231E+04  d E =-.109732E+04  mag=     2.0000
   9 F= -.10973239E+04 E0= -.10973239E+04  d E =-.109732E+04  mag=     2.0000
  10 F= -.10973255E+04 E0= -.10973255E+04  d E =-.109733E+04  mag=     2.0000
  11 F= -.10973254E+04 E0= -.10973254E+04  d E =-.109733E+04  mag=     2.0000
  12 F= -.10973280E+04 E0= -.10973280E+04  d E =-.109733E+04  mag=     2.0000
   1 F= -.10973285E+04 E0= -.10973285E+04  d E =-.113276E-42  mag=     2.0000
   1 F= -.10972371E+04 E0= -.10972371E+04  d E =-.471328E-44  mag=     2.0000
   1 F= -.10973288E+04 E0= -.10973288E+04  d E =-.458525E-45  mag=     2.0000

       N       E                     dE             d eps       ncg     rms          rms(c)
...
DAV:  11    -0.109732943995E+04    0.80170E-02   -0.29971E-02  1040   0.589E-01    0.255E-01
DAV:  12    -0.109732985175E+04   -0.41180E-03   -0.29885E-02  1104   0.350E-01    0.241E-01
DAV:  13    -0.109732972581E+04    0.12594E-03   -0.25414E-03  1160   0.135E-01    0.212E-01
DAV:  14    -0.109732899897E+04    0.72684E-03   -0.35534E-03   936   0.152E-01    0.115E-01
DAV:  15    -0.109732880146E+04    0.19750E-03   -0.19883E-03  1000   0.105E-01    0.679E-02
DAV:  16    -0.109732880431E+04   -0.28523E-05   -0.27244E-04   592   0.516E-02
   1 F= -.10973288E+04 E0= -.10973288E+04  d E =-.458525E-45  mag=     2.0000

  free  energy   TOTEN  =     -1097.32880431 eV
  energy  without entropy=    -1097.32880431  energy(sigma->0) =    -1097.32880431
```

At this charge every ion could keep its nominal one. It started from PET-MAD's structure, slightly shaken. In 16 steps F fell by 0.17 eV, E0 ended at −1097.3288 eV, and the largest force ended at 0.077 eV/Å. The cell's moment is 2.00 μB, against 2.00 without the defect. The relaxation and the second sampling of k took 44 min of wall time on 16 CPU cores.

Its atoms are H 1 to 56, Sc 57, Fe 58 to 59, Co 60 to 61, Ga 62 to 64 and Cs 65 to 96. These are the relaxed atoms nearest to the defect, and any others that moved far, with the moments that VASP found in their spheres.

| Atom | From the defect (Å) | Offset x, y, z (Å) | Moved (Å) | Moment (μB) |
|---|---|---|---|---|
| Ga63 (the defect's) | 0.00 | 0.00 0.00 0.00 | 0.10 | −0.02 |
| H47 | 1.66 | 0.16 −0.13 −1.64 | 0.35 | 0.00 |
| H49 | 1.66 | 1.49 −0.53 0.50 | 0.21 | 0.00 |
| H16 | 1.90 | −0.81 −1.04 1.37 | 0.21 | −0.01 |
| H11 | 1.98 | −1.13 1.62 −0.22 | 0.19 | 0.00 |
| H15 | 2.27 | 0.02 1.43 1.76 | 0.19 | 0.00 |
| H48 | 2.28 | 1.15 1.97 −0.12 | 0.20 | 0.00 |
| H10 | 2.32 | −2.19 −0.67 −0.36 | 0.14 | −0.01 |
| Co60 | 2.51 | −0.10 2.44 0.59 | 0.13 | −0.01 |
| H34 | 2.57 | −0.40 −2.51 −0.38 | 0.34 | −0.01 |
| Fe58 | 2.63 | −1.69 −1.98 0.38 | 0.18 | 1.20 |
| H24 | 3.57 | −0.18 3.54 −0.50 | 0.19 | 0.00 |
| H54 | 3.62 | −1.30 3.12 1.31 | 0.17 | 0.00 |
| H40 | 3.66 | −2.99 −1.70 1.25 | 0.24 | −0.01 |

These pairs are much closer than any of their kind in the perfect crystal: Co–Ga at 2.51 Å and Fe–Ga at 2.63 Å.

VASP's levels round the last filled one were these, in eV.

```
 spin component 1
 k-point     1 :       0.2300   -0.2720    0.4170
  band No.  band energies     occupation
    210      -0.0718      1.00000
    211      -0.0377      1.00000
    212      -0.0111      1.00000
    213       0.0116      1.00000
    214       0.0761      1.00000
    215       0.1171      1.00000
    216       2.6643      0.00000
    217       2.7289      0.00000
    218       2.9418      0.00000
    219       3.0047      0.00000
    220       3.0732      0.00000
    221       3.0972      0.00000
 spin component 2
 k-point     1 :       0.2300   -0.2720    0.4170
  band No.  band energies     occupation
    208       0.0371      1.00000
    209       0.1114      1.00000
    210       0.1531      1.00000
    211       0.3114      1.00000
    212       0.3844      1.00000
    213       0.5322      1.00000
    214       2.6325      0.00000
    215       2.7893      0.00000
    216       2.8685      0.00000
    217       2.9392      0.00000
    218       3.0899      0.00000
    219       3.1102      0.00000
```

The mean potential at the atoms differs from the perfect cell's so that +0.014 eV is added to each, and the perfect cell's highest filled level, 0.297 eV, is taken away. The shares are from VASP's projections on the atoms.

| Spin | Band | Level (eV) | Filling | Atoms spanned | Largest shares |
|---|---|---|---|---|---|
| up | 215 | −0.17 | 1.00 | 1.1 | Co60 97% |
| up | 216 | 2.38 | 0.00 | 4.8 | Fe59 34%, Sc57 24%, Co61 19% |
| down | 212 | 0.10 | 1.00 | 1.4 | Fe58 84%, Co60 7%, Ga63 4% |
| down | 213 | 0.25 | 1.00 | 1.1 | Fe58 96% |
| down | 214 | 2.35 | 0.00 | 2.7 | Fe59 52%, Sc57 32%, Co61 8% |

E_defect − E_perfect = −1097.3288 − (−1099.7685) = 2.440 eV.

With the second sampling of k the same atoms gave this.

```
   1 F= -.10973251E+04 E0= -.10973251E+04  d E =-.952195E-14  mag=     2.0001
```

There the difference is −1097.3251 − (−1099.7644) = 2.439 eV. The error bar is √(0.000² + 0.002²), which is rounded to 0.01 eV.

Against the pure elements, with E_F = 0, E_f = 2.440 + (−11.085) − (−11.032) = 2.39 ± 0.01 eV. It becomes 2.39 + (−2.35) − (−0.92) = 0.96 eV when fixed by the rival phases.

##### Charge −1

VASP printed this energy after each step of the relaxation, in eV, and then these last iterations.

```
   1 F= -.10938611E+04 E0= -.10938611E+04  d E =-.360011E-14  mag=     0.9993
   1 F= -.10947950E+04 E0= -.10947950E+04  d E =-.109479E+04  mag=     1.0008
   2 F= -.10948905E+04 E0= -.10948905E+04  d E =-.109489E+04  mag=     1.0025
   3 F= -.10949742E+04 E0= -.10949742E+04  d E =-.109497E+04  mag=     1.0044
   4 F= -.10950223E+04 E0= -.10950223E+04  d E =-.109502E+04  mag=     0.9995
   5 F= -.10950771E+04 E0= -.10950771E+04  d E =-.109508E+04  mag=     0.9999
   6 F= -.10950815E+04 E0= -.10950815E+04  d E =-.109508E+04  mag=     0.9990
   7 F= -.10951016E+04 E0= -.10951016E+04  d E =-.109510E+04  mag=     1.0007
   8 F= -.10950994E+04 E0= -.10950994E+04  d E =-.109510E+04  mag=     0.9995
   9 F= -.10951223E+04 E0= -.10951223E+04  d E =-.109512E+04  mag=     1.0006
  10 F= -.10951367E+04 E0= -.10951367E+04  d E =-.109514E+04  mag=     1.0009
  11 F= -.10951586E+04 E0= -.10951586E+04  d E =-.109516E+04  mag=     1.0009
  12 F= -.10951739E+04 E0= -.10951739E+04  d E =-.109517E+04  mag=     1.0009
  13 F= -.10951971E+04 E0= -.10951971E+04  d E =-.109520E+04  mag=     1.0010
  14 F= -.10952026E+04 E0= -.10952026E+04  d E =-.109520E+04  mag=     1.0002
  15 F= -.10952084E+04 E0= -.10952084E+04  d E =-.109521E+04  mag=     1.0003
  16 F= -.10952130E+04 E0= -.10952130E+04  d E =-.109521E+04  mag=     1.0002
  17 F= -.10952152E+04 E0= -.10952152E+04  d E =-.109522E+04  mag=     1.0002
  18 F= -.10952171E+04 E0= -.10952171E+04  d E =-.109522E+04  mag=     0.9997
   1 F= -.10952173E+04 E0= -.10952173E+04  d E =-.141356E-32  mag=     1.0000
   1 F= -.10950781E+04 E0= -.10950781E+04  d E =-.585002E-11  mag=     1.0001
   1 F= -.10952161E+04 E0= -.10952161E+04  d E =-.352759E-43  mag=     1.0000

       N       E                     dE             d eps       ncg     rms          rms(c)
...
DAV:  12    -0.109521802398E+04    0.14572E-02   -0.41306E-02  1040   0.444E-01    0.193E-01
DAV:  13    -0.109521794575E+04    0.78232E-04   -0.84214E-03  1248   0.241E-01    0.113E-01
DAV:  14    -0.109521677827E+04    0.11675E-02   -0.17027E-03   904   0.177E-01    0.798E-02
DAV:  15    -0.109521608276E+04    0.69551E-03   -0.38911E-03  1032   0.191E-01    0.690E-02
DAV:  16    -0.109521620331E+04   -0.12055E-03   -0.25052E-03  1056   0.108E-01    0.556E-02
DAV:  17    -0.109521614316E+04    0.60143E-04   -0.14020E-04   576   0.493E-02
   1 F= -.10952161E+04 E0= -.10952161E+04  d E =-.352759E-43  mag=     1.0000

  free  energy   TOTEN  =     -1095.21614316 eV
  energy  without entropy=    -1095.21614316  energy(sigma->0) =    -1095.21614316
```

It has 1 electron more than the nominal charges would give. It started from the perfect crystal's positions, with the bonds round one or two ions bent to hold the extra charge, slightly shaken. In 22 steps F fell by 1.36 eV, E0 ended at −1095.2161 eV, and the largest force ended at 0.082 eV/Å. The cell's moment is 1.00 μB, against 2.00 without the defect. The relaxation and the second sampling of k took 51 min of wall time on 16 CPU cores.

Its atoms are H 1 to 56, Sc 57, Fe 58 to 59, Co 60 to 61, Ga 62 to 64 and Cs 65 to 96. These are the relaxed atoms nearest to the defect, and any others that moved far, with the moments that VASP found in their spheres.

| Atom | From the defect (Å) | Offset x, y, z (Å) | Moved (Å) | Moment (μB) |
|---|---|---|---|---|
| Ga63 (the defect's) | 0.00 | 0.00 0.00 0.00 | 0.53 | 0.00 |
| H49 | 1.65 | 1.56 −0.03 0.53 | 0.35 | 0.00 |
| H47 | 1.67 | 0.24 0.22 −1.64 | 0.19 | 0.00 |
| H11 | 1.98 | −0.47 1.92 0.12 | 0.73 | 0.00 |
| H34 | 2.06 | −0.25 −2.04 −0.17 | 0.37 | 0.00 |
| H10 | 2.09 | −2.06 −0.33 −0.17 | 0.24 | 0.00 |
| H16 | 2.15 | −0.74 −0.81 1.84 | 0.20 | 0.00 |
| Fe58 | 2.31 | −1.55 −1.58 0.68 | 0.12 | 0.00 |
| H15 | 3.08 | 0.42 2.22 2.10 | 0.57 | 0.00 |
| H48 | 3.24 | 1.56 2.83 0.28 | 0.68 | 0.00 |
| Co60 | 3.33 | 0.22 3.19 0.92 | 0.31 | 0.00 |
| H40 | 3.52 | −2.87 −1.32 1.53 | 0.14 | 0.00 |
| H53 | 3.53 | −2.47 −2.50 −0.34 | 0.11 | 0.00 |
| H29 | 3.59 | −1.34 −2.92 1.60 | 0.04 | 0.00 |
| Cs88 | 3.77 | −2.66 1.44 2.25 | 0.43 | 0.00 |
| Cs91 | 3.98 | 1.58 2.68 −2.48 | 0.35 | 0.00 |
| H2 | 4.69 | 0.98 4.24 1.76 | 0.35 | 0.00 |

These pairs are much closer than any of their kind in the perfect crystal: Fe–Ga at 2.31 Å.

VASP's levels round the last filled one were these, in eV.

```
 spin component 1
 k-point     1 :       0.2300   -0.2720    0.4170
  band No.  band energies     occupation
    210       0.5058      1.00000
    211       0.5634      1.00000
    212       0.5929      1.00000
    213       0.6098      1.00000
    214       1.0444      1.00000
    215       1.1301      1.00000
    216       2.6000      0.00000
    217       2.6451      0.00000
    218       2.9106      0.00000
    219       2.9947      0.00000
    220       3.0261      0.00000
    221       3.0834      0.00000
 spin component 2
 k-point     1 :       0.2300   -0.2720    0.4170
  band No.  band energies     occupation
    209       0.5059      1.00000
    210       0.5635      1.00000
    211       0.5930      1.00000
    212       0.6100      1.00000
    213       1.0444      1.00000
    214       1.1301      1.00000
    215       2.5474      0.00000
    216       2.7092      0.00000
    217       2.8106      0.00000
    218       2.9909      0.00000
    219       3.0331      0.00000
    220       3.1542      0.00000
```

The mean potential at the atoms differs from the perfect cell's so that −0.037 eV is added to each, and the perfect cell's highest filled level, 0.297 eV, is taken away. The shares are from VASP's projections on the atoms.

| Spin | Band | Level (eV) | Filling | Atoms spanned | Largest shares |
|---|---|---|---|---|---|
| up | 210 | 0.17 | 1.00 | 1.6 | Co60 77%, Fe58 19% |
| up | 211 | 0.23 | 1.00 | 2.3 | Fe58 52%, Co60 39%, Ga63 4% |
| up | 212 | 0.26 | 1.00 | 1.1 | Co60 96% |
| up | 213 | 0.28 | 1.00 | 1.3 | Co60 86%, Fe58 10% |
| up | 214 | 0.71 | 1.00 | 1.1 | Fe58 97% |
| up | 215 | 0.80 | 1.00 | 1.1 | Fe58 97% |
| up | 216 | 2.27 | 0.00 | 4.5 | Fe59 33%, Sc57 27%, Co61 20% |
| down | 209 | 0.17 | 1.00 | 1.6 | Co60 77%, Fe58 18% |
| down | 210 | 0.23 | 1.00 | 2.3 | Fe58 52%, Co60 39%, Ga63 4% |
| down | 211 | 0.26 | 1.00 | 1.1 | Co60 96% |
| down | 212 | 0.28 | 1.00 | 1.3 | Co60 86%, Fe58 10% |
| down | 213 | 0.71 | 1.00 | 1.1 | Fe58 97% |
| down | 214 | 0.80 | 1.00 | 1.1 | Fe58 97% |
| down | 215 | 2.21 | 0.00 | 2.5 | Fe59 54%, Sc57 30%, Co61 7% |

VASP's potentials at the atoms were these, in eV.

```
       1 -36.1538       2 -36.0449       3 -34.4262       4 -37.5096       5 -34.4556
       6 -36.4920       7 -34.4891       8 -37.4220       9 -34.5118      10 -36.1702
      11 -36.2624      12 -36.2013      13 -34.3161      14 -34.2426      15 -35.7471
      16 -35.9499      17 -37.5630      18 -34.4050      19 -35.3967      20 -36.6919
      21 -35.4015      22 -34.4920      23 -37.6337      24 -35.5950      25 -36.0249
      26 -36.3088      27 -34.4230      28 -34.3337      29 -35.2153      30 -36.3463
      31 -34.4907      32 -37.4825      33 -34.4047      34 -36.0065      35 -34.4120
      36 -37.3350      37 -34.5322      38 -36.6969      39 -36.7674      40 -35.2099
      41 -34.1847      42 -34.3057      43 -36.7214      44 -36.7037      45 -37.5351
      46 -34.2841      47 -36.4318      48 -35.8371      49 -36.3761      50 -34.4290
      51 -37.5831      52 -36.2625      53 -35.0853      54 -35.6390      55 -34.4125
      56 -34.3707      57 -54.2234      58 -51.1667      59 -52.6546      60 -90.8600
      61 -91.5874      62 -74.0433      63 -73.2614      64 -74.0070      65 -56.4709
      66 -56.2386      67 -56.2851      68 -56.3560      69 -55.9313      70 -56.4392
      71 -55.7699      72 -56.5695      73 -56.1303      74 -56.2826      75 -56.2790
      76 -56.1336      77 -56.3959      78 -56.5362      79 -56.1263      80 -56.4036
      81 -56.3991      82 -56.4431      83 -56.3319      84 -56.3454      85 -55.9947
      86 -56.4929      87 -56.0119      88 -56.0743      89 -56.1770      90 -56.0760
      91 -56.1354      92 -56.3891      93 -56.4837      94 -56.4455      95 -55.9437
      96 -56.4461
```

The point-charge model gives +0.154 eV for the images. Beyond 6.05 Å the 54 far atoms' potentials differ from the model's by +0.011 V, with a scatter of 0.039 V. So E_corr = 0.154 − (−1)(0.011) = +0.165 eV.

E_defect − E_perfect = −1095.2161 − (−1099.7685) = 4.552 eV.

With the second sampling of k the same atoms gave this.

```
   1 F= -.10952117E+04 E0= -.10952117E+04  d E =-.829155E-19  mag=     1.0002
```

There the difference is −1095.2117 − (−1099.7644) = 4.553 eV. The error bar is √(0.000² + 0.039² + 0.003²), which is rounded to 0.04 eV.

Against the pure elements, with E_F = 0, E_f = 4.552 + (0.165) + (−11.085) − (−11.032) + (−1)(0.310) = 4.35 ± 0.04 eV. It becomes 4.35 + (−2.35) − (−0.92) = 2.93 eV when fixed by the rival phases.

##### Charge −2, started with one Ga reduced by two

VASP printed this energy after each step of the relaxation, in eV, and then these last iterations.

```
   1 F= -.10917056E+04 E0= -.10917056E+04  d E =-.179746E-17  mag=     0.0021
   1 F= -.10928971E+04 E0= -.10928971E+04  d E =-.109290E+04  mag=     0.0000
   2 F= -.10929985E+04 E0= -.10929985E+04  d E =-.109300E+04  mag=    -0.0000
   3 F= -.10929497E+04 E0= -.10929497E+04  d E =-.109295E+04  mag=    -0.0000
   4 F= -.10931618E+04 E0= -.10931618E+04  d E =-.109316E+04  mag=     0.0000
   5 F= -.10931546E+04 E0= -.10931546E+04  d E =-.109315E+04  mag=    -0.0000
   6 F= -.10931787E+04 E0= -.10931787E+04  d E =-.109318E+04  mag=    -0.0000
   7 F= -.10931829E+04 E0= -.10931829E+04  d E =-.109318E+04  mag=    -0.0000
   8 F= -.10932048E+04 E0= -.10932048E+04  d E =-.109320E+04  mag=     0.0000
   9 F= -.10932059E+04 E0= -.10932059E+04  d E =-.109321E+04  mag=     0.0000
  10 F= -.10932095E+04 E0= -.10932095E+04  d E =-.109321E+04  mag=     0.0000
  11 F= -.10932097E+04 E0= -.10932097E+04  d E =-.109321E+04  mag=     0.0000
  12 F= -.10932119E+04 E0= -.10932119E+04  d E =-.109321E+04  mag=    -0.0000
  13 F= -.10932122E+04 E0= -.10932122E+04  d E =-.109321E+04  mag=     0.0000
  14 F= -.10932131E+04 E0= -.10932131E+04  d E =-.109321E+04  mag=    -0.0000
   1 F= -.10932138E+04 E0= -.10932138E+04  d E =-.161360E-46  mag=     0.0000
   1 F= -.10927919E+04 E0= -.10927919E+04  d E =-.544408E-16  mag=    -0.0000
   1 F= -.10932118E+04 E0= -.10932118E+04  d E =-.347486E-53  mag=    -0.0002

       N       E                     dE             d eps       ncg     rms          rms(c)
...
DAV:  15    -0.109321941549E+04    0.38787E-01   -0.15535E-01  1168   0.112E+00    0.780E-01
DAV:  16    -0.109321521766E+04    0.41978E-02   -0.10811E-01  1112   0.767E-01    0.395E-01
DAV:  17    -0.109321244318E+04    0.27745E-02   -0.24675E-02  1344   0.529E-01    0.275E-01
DAV:  18    -0.109321193586E+04    0.50732E-03   -0.15233E-02  1088   0.308E-01    0.133E-01
DAV:  19    -0.109321194731E+04   -0.11447E-04   -0.27464E-03  1296   0.146E-01    0.109E-01
DAV:  20    -0.109321180481E+04    0.14250E-03   -0.31201E-04   656   0.623E-02
   1 F= -.10932118E+04 E0= -.10932118E+04  d E =-.347486E-53  mag=    -0.0002

  free  energy   TOTEN  =     -1093.21180481 eV
  energy  without entropy=    -1093.21180481  energy(sigma->0) =    -1093.21180481
```

It has 2 electrons more than the nominal charges would give. It started from the atoms of charge −1, with that cation's neighbours pushed out. In 18 steps F fell by 1.51 eV, E0 ended at −1093.2118 eV, and the largest force ended at 0.077 eV/Å. The cell's moment is 0.00 μB, against 2.00 without the defect. The relaxation and the second sampling of k took 48 min of wall time on 16 CPU cores.

Its atoms are H 1 to 56, Sc 57, Fe 58 to 59, Co 60 to 61, Ga 62 to 64 and Cs 65 to 96. These are the relaxed atoms nearest to the defect, and any others that moved far, with the moments that VASP found in their spheres.

| Atom | From the defect (Å) | Offset x, y, z (Å) | Moved (Å) | Moment (μB) |
|---|---|---|---|---|
| Ga63 (the defect's) | 0.00 | 0.00 0.00 0.00 | 0.54 | 0.00 |
| H49 | 1.65 | 1.58 −0.05 0.48 | 0.43 | 0.00 |
| H47 | 1.68 | 0.22 0.22 −1.65 | 0.16 | 0.00 |
| H11 | 1.94 | −0.47 1.88 0.13 | 0.70 | 0.00 |
| H34 | 2.07 | −0.23 −2.06 −0.14 | 0.37 | 0.00 |
| H10 | 2.10 | −2.06 −0.36 −0.15 | 0.29 | 0.00 |
| H16 | 2.16 | −0.73 −0.82 1.86 | 0.17 | 0.00 |
| Fe58 | 2.32 | −1.54 −1.60 0.70 | 0.14 | 0.00 |
| H15 | 3.08 | 0.43 2.19 2.12 | 0.54 | 0.00 |
| H48 | 3.25 | 1.56 2.83 0.30 | 0.67 | 0.00 |
| Co60 | 3.31 | 0.22 3.17 0.93 | 0.27 | 0.00 |
| H40 | 3.53 | −2.87 −1.35 1.55 | 0.13 | 0.00 |
| H53 | 3.54 | −2.45 −2.53 −0.31 | 0.13 | 0.00 |
| H29 | 3.62 | −1.33 −2.94 1.63 | 0.02 | 0.00 |
| Cs88 | 3.77 | −2.67 1.41 2.25 | 0.44 | 0.00 |
| H2 | 4.68 | 0.96 4.23 1.76 | 0.34 | 0.00 |
| Fe59 | 8.50 | 8.33 −1.49 0.83 | 0.06 | 0.00 |

These pairs are much closer than any of their kind in the perfect crystal: Fe–Ga at 2.32 Å.

VASP's levels round the last filled one were these, in eV. The second spin's were the same.

```
 spin component 1
 k-point     1 :       0.2300   -0.2720    0.4170
  band No.  band energies     occupation
    210       0.5616      1.00000
    211       0.9498      1.00000
    212       0.9802      1.00000
    213       1.0676      1.00000
    214       1.2049      1.00000
    215       1.2238      1.00000
    216       2.8635      0.00000
    217       2.9116      0.00000
    218       2.9771      0.00000
    219       3.0917      0.00000
    220       3.1405      0.00000
    221       3.1700      0.00000
```

The mean potential at the atoms differs from the perfect cell's so that −0.100 eV is added to each, and the perfect cell's highest filled level, 0.297 eV, is taken away. The shares are from VASP's projections on the atoms.

| Band | Level (eV) | Filling | Atoms spanned | Largest shares |
|---|---|---|---|---|
| 210 | 0.17 | 1.00 | 1.2 | Co60 89%, Fe58 7% |
| 211 | 0.55 | 1.00 | 1.2 | Fe59 92%, Sc57 5% |
| 212 | 0.58 | 1.00 | 1.1 | Fe58 97% |
| 213 | 0.67 | 1.00 | 1.1 | Fe58 97% |
| 214 | 0.81 | 1.00 | 1.1 | Fe59 96% |
| 215 | 0.83 | 1.00 | 1.1 | Fe59 96% |
| 216 | 2.47 | 0.00 | 3.9 | Co61 47%, Sc57 16%, Fe59 5% |

An extra carrier sits on Fe59, 8.5 Å away, so this state is a polaron at a distance from the defect, and a nearer ion might bind it more strongly.

VASP's potentials at the atoms were these, in eV.

```
       1 -35.0258       2 -36.1055       3 -34.5141       4 -37.5863       5 -34.5710
       6 -35.6176       7 -34.4949       8 -37.4755       9 -34.5644      10 -36.2402
      11 -36.4111      12 -35.0514      13 -34.3444      14 -34.3396      15 -35.8026
      16 -36.0060      17 -37.6339      18 -34.4662      19 -35.1230      20 -36.4959
      21 -35.1387      22 -34.6186      23 -37.6898      24 -35.6479      25 -34.9077
      26 -36.1498      27 -34.5488      28 -34.3983      29 -35.3023      30 -36.2177
      31 -34.5070      32 -37.5853      33 -34.4528      34 -36.0399      35 -34.5279
      36 -37.3972      37 -34.5745      38 -35.8105      39 -36.5740      40 -35.2878
      41 -34.2766      42 -34.3090      43 -36.5463      44 -35.8265      45 -37.6237
      46 -34.3927      47 -36.4847      48 -35.9213      49 -36.3970      50 -34.4659
      51 -37.6753      52 -36.1337      53 -35.1696      54 -35.7013      55 -34.4364
      56 -34.4692      57 -53.7232      58 -51.2349      59 -51.0307      60 -90.9146
      61 -91.4086      62 -74.1108      63 -73.3149      64 -74.0889      65 -56.5344
      66 -56.3007      67 -56.3877      68 -56.2808      69 -56.0228      70 -56.5457
      71 -55.8952      72 -56.3697      73 -56.2021      74 -56.1152      75 -56.3290
      76 -56.2062      77 -56.4553      78 -56.6061      79 -56.1532      80 -56.5048
      81 -56.5290      82 -56.4699      83 -56.2355      84 -56.4260      85 -55.9999
      86 -56.4288      87 -55.8514      88 -56.1875      89 -56.2479      90 -56.1512
      91 -56.1979      92 -56.2473      93 -56.5272      94 -56.5166      95 -56.0182
      96 -56.3236
```

Fe59, 8.5 Å away, lies 1.7 V from the far atoms' median, and its moment has gone from 1.20 to 0.00 μB, so it holds a carrier. So the alignment leaves out H1, H6, H12, H25, H38, H44 and Fe59.

The point-charge model gives +0.616 eV for the images. Beyond 6.05 Å the 48 remaining far atoms' potentials differ from the model's by −0.075 V, with a scatter of 0.164 V. So E_corr = 0.616 − (−2)(−0.075) = +0.466 eV.

E_defect − E_perfect = −1093.2118 − (−1099.7685) = 6.557 eV.

With the second sampling of k the same atoms gave this.

```
   1 F= -.10932071E+04 E0= -.10932071E+04  d E =-.458606E-20  mag=     0.0003
```

There the difference is −1093.2071 − (−1099.7644) = 6.557 eV. The error bar is √(0.001² + 0.329² + 0.004²), which is rounded to 0.33 eV.

Against the pure elements, with E_F = 0, E_f = 6.557 + (0.466) + (−11.085) − (−11.032) + (−2)(0.310) = 6.35 ± 0.33 eV. It becomes 6.35 + (−2.35) − (−0.92) = 4.92 eV when fixed by the rival phases.

##### Its transition levels

Its lowest states cross where E_F = (2.39 − (1.57))/1 = 0.82 eV, from +1 to 0, E_F = (4.35 − (2.39))/1 = 1.97 eV, from 0 to −1 and E_F = (6.35 − (4.35))/1 = 2.00 eV, from −1 to −2.

#### The Ga-on-Fe antisite, on site Fe1

##### Charge +1

VASP printed this energy after each step of the relaxation, in eV, and then these last iterations.

```
   1 F= -.10972685E+04 E0= -.10972685E+04  d E =-.152166E-10  mag=     2.0044
   1 F= -.10986130E+04 E0= -.10986130E+04  d E =-.109861E+04  mag=     1.9962
   2 F= -.10985361E+04 E0= -.10985361E+04  d E =-.109854E+04  mag=     2.0015
   3 F= -.10987610E+04 E0= -.10987610E+04  d E =-.109876E+04  mag=     1.9988
   4 F= -.10987658E+04 E0= -.10987658E+04  d E =-.109877E+04  mag=     2.0013
   5 F= -.10988033E+04 E0= -.10988033E+04  d E =-.109880E+04  mag=     1.9991
   6 F= -.10988008E+04 E0= -.10988008E+04  d E =-.109880E+04  mag=     1.9989
   7 F= -.10988118E+04 E0= -.10988118E+04  d E =-.109881E+04  mag=     1.9995
   8 F= -.10988134E+04 E0= -.10988134E+04  d E =-.109881E+04  mag=     1.9998
   9 F= -.10988206E+04 E0= -.10988206E+04  d E =-.109882E+04  mag=     1.9995
  10 F= -.10988215E+04 E0= -.10988215E+04  d E =-.109882E+04  mag=     1.9984
  11 F= -.10988272E+04 E0= -.10988272E+04  d E =-.109883E+04  mag=     2.0008
  12 F= -.10988287E+04 E0= -.10988287E+04  d E =-.109883E+04  mag=     1.9997
  13 F= -.10988314E+04 E0= -.10988314E+04  d E =-.109883E+04  mag=     2.0002
  14 F= -.10988320E+04 E0= -.10988320E+04  d E =-.109883E+04  mag=     1.9985
  15 F= -.10988345E+04 E0= -.10988345E+04  d E =-.109883E+04  mag=     2.0008
  16 F= -.10988345E+04 E0= -.10988345E+04  d E =-.109883E+04  mag=     1.9989
  17 F= -.10988365E+04 E0= -.10988365E+04  d E =-.109884E+04  mag=     2.0002
  18 F= -.10988361E+04 E0= -.10988361E+04  d E =-.109884E+04  mag=     2.0008
  19 F= -.10988362E+04 E0= -.10988362E+04  d E =-.109884E+04  mag=     1.9992
  20 F= -.10988367E+04 E0= -.10988367E+04  d E =-.109884E+04  mag=     2.0001
   1 F= -.10988379E+04 E0= -.10988379E+04  d E =-.464299E-30  mag=     2.0000

       N       E                     dE             d eps       ncg     rms          rms(c)
...
DAV:   3    -0.109884834037E+04    0.15095E+00   -0.36123E-01  1128   0.187E+00    0.623E-01
DAV:   4    -0.109883885243E+04    0.94879E-02   -0.12473E-01  1288   0.104E+00    0.268E-01
DAV:   5    -0.109883942765E+04   -0.57522E-03   -0.95642E-03  1032   0.253E-01    0.225E-01
DAV:   6    -0.109883826245E+04    0.11652E-02   -0.29335E-03  1008   0.147E-01    0.125E-01
DAV:   7    -0.109883787612E+04    0.38632E-03   -0.20751E-03   992   0.139E-01    0.503E-02
DAV:   8    -0.109883789041E+04   -0.14282E-04   -0.51898E-04   672   0.680E-02
   1 F= -.10988379E+04 E0= -.10988379E+04  d E =-.464299E-30  mag=     2.0000

  free  energy   TOTEN  =     -1098.83789041 eV
  energy  without entropy=    -1098.83789041  energy(sigma->0) =    -1098.83789041
```

It has 1 hole more than the nominal charges would give. It started from the perfect crystal's positions, with the bonds round one or two ions bent to hold the extra charge, slightly shaken. In 22 steps F fell by 1.57 eV, E0 ended at −1098.8379 eV, and the largest force ended at 0.077 eV/Å. The cell's moment is 2.00 μB, against 2.00 without the defect. The relaxation and the second sampling of k took 51 min of wall time on 16 CPU cores.

Its atoms are H 1 to 56, Sc 57 to 58, Fe 59, Co 60 to 61, Ga 62 to 64 and Cs 65 to 96. These are the relaxed atoms nearest to the defect, and any others that moved far, with the moments that VASP found in their spheres.

| Atom | From the defect (Å) | Offset x, y, z (Å) | Moved (Å) | Moment (μB) |
|---|---|---|---|---|
| Ga63 (the defect's) | 0.00 | 0.00 0.00 0.00 | 0.18 | 0.00 |
| H12 | 1.66 | −1.35 0.33 0.92 | 0.09 | 0.00 |
| H25 | 1.69 | −0.76 −0.84 −1.25 | 0.34 | 0.00 |
| H1 | 1.72 | 0.44 −1.38 0.94 | 0.22 | 0.00 |
| H6 | 1.74 | 1.58 0.19 −0.72 | 0.21 | 0.00 |
| H38 | 1.86 | −0.18 1.71 −0.71 | 0.19 | 0.00 |
| H44 | 2.06 | 1.06 1.25 1.26 | 0.26 | 0.00 |
| Sc57 | 2.87 | 1.75 2.25 −0.36 | 0.13 | 0.00 |
| Cs96 | 3.64 | −2.53 −2.36 1.11 | 0.08 | 0.00 |
| H19 | 3.66 | 1.95 2.04 −2.33 | 0.12 | 0.00 |
| Cs87 | 3.69 | −0.41 −0.09 3.67 | 0.06 | 0.00 |
| Cs74 | 3.79 | 3.40 −1.13 1.24 | 0.04 | 0.00 |
| Cs92 | 3.83 | −3.56 1.04 −0.95 | 0.03 | 0.00 |
| H21 | 3.86 | 3.51 1.60 0.23 | 0.15 | 0.00 |
| H53 | 9.33 | 9.23 −0.62 −1.21 | 0.33 | −0.03 |
| Fe59 | 9.88 | −9.88 0.14 −0.06 | 0.13 | 2.17 |

These pairs are much closer than any of their kind in the perfect crystal: Sc–Ga at 2.87 Å.

VASP's levels round the last filled one were these, in eV.

```
 spin component 1
 k-point     1 :       0.2300   -0.2720    0.4170
  band No.  band energies     occupation
    211      -0.0721      1.00000
    212      -0.0648      1.00000
    213       0.0539      1.00000
    214       0.1006      1.00000
    215       0.1277      1.00000
    216       0.1336      1.00000
    217       1.7735      0.00000
    218       1.9315      0.00000
    219       2.5770      0.00000
    220       2.8742      0.00000
    221       2.9368      0.00000
    222       2.9719      0.00000
 spin component 2
 k-point     1 :       0.2300   -0.2720    0.4170
  band No.  band energies     occupation
    209      -0.0722      1.00000
    210      -0.0646      1.00000
    211       0.0537      1.00000
    212       0.1013      1.00000
    213       0.1279      1.00000
    214       0.1335      1.00000
    215       1.1488      0.00000
    216       1.2972      0.00000
    217       2.2311      0.00000
    218       2.5796      0.00000
    219       2.7076      0.00000
    220       2.9259      0.00000
```

The mean potential at the atoms differs from the perfect cell's so that +0.049 eV is added to each, and the perfect cell's highest filled level, 0.297 eV, is taken away. The shares are from VASP's projections on the atoms.

| Spin | Band | Level (eV) | Filling | Atoms spanned | Largest shares |
|---|---|---|---|---|---|
| up | 216 | −0.11 | 1.00 | 10.5 | Co61 21%, H13 15%, H41 9% |
| up | 217 | 1.53 | 0.00 | 3.4 | Fe59 49%, Sc58 22%, H53 7% |
| up | 218 | 1.68 | 0.00 | 3.5 | Fe59 47%, Sc58 23%, H40 7% |
| down | 214 | −0.11 | 1.00 | 9.5 | Co61 25%, H13 14%, H41 8% |
| down | 215 | 0.90 | 0.00 | 1.3 | Fe59 89%, Sc58 4% |
| down | 216 | 1.05 | 0.00 | 1.2 | Fe59 91%, Sc58 5% |
| down | 217 | 1.98 | 0.00 | 3.1 | Fe59 47%, Sc58 30%, Co60 6% |

The extra carrier sits on Fe59, 9.9 Å away, so this state is a polaron at a distance from the defect, and a nearer ion might bind it more strongly.

VASP's potentials at the atoms were these, in eV.

```
       1 -36.2929       2 -36.4305       3 -34.3881       4 -37.2873       5 -34.2727
       6 -36.6565       7 -34.2508       8 -37.1510       9 -34.3643      10 -37.6423
      11 -36.8443      12 -36.4221      13 -34.0382      14 -34.1741      15 -36.7795
      16 -37.7790      17 -37.2978      18 -34.1781      19 -35.0486      20 -36.3876
      21 -35.1894      22 -34.2898      23 -37.3838      24 -36.3362      25 -36.3912
      26 -36.0752      27 -34.2562      28 -34.1561      29 -37.4290      30 -36.1058
      31 -34.2873      32 -37.3242      33 -34.2892      34 -37.6051      35 -34.3584
      36 -37.2381      37 -34.3121      38 -36.3474      39 -36.4623      40 -37.5935
      41 -34.1480      42 -34.1038      43 -36.4676      44 -35.8396      45 -37.3766
      46 -34.2304      47 -35.5643      48 -36.7980      49 -35.5655      50 -34.2679
      51 -37.4330      52 -35.9889      53 -37.4657      54 -36.3869      55 -34.2176
      56 -34.1674      57 -53.6874      58 -54.5974      59 -54.7365      60 -91.7027
      61 -91.3314      62 -73.8003      63 -73.4528      64 -73.8554      65 -56.1895
      66 -56.2567      67 -56.4266      68 -56.1699      69 -55.8456      70 -56.3981
      71 -55.8986      72 -56.2700      73 -56.0125      74 -56.0795      75 -56.0498
      76 -56.2227      77 -56.2613      78 -56.3405      79 -55.8683      80 -56.4823
      81 -56.2236      82 -56.1809      83 -56.3971      84 -56.2905      85 -55.7556
      86 -56.2398      87 -55.7896      88 -56.4884      89 -55.9197      90 -56.2682
      91 -56.1434      92 -56.2077      93 -56.2182      94 -56.3798      95 -55.9689
      96 -56.4706
```

Fe59, 9.9 Å away, lies 2.2 V from the far atoms' median, and its moment has gone from 1.20 to 2.17 μB, so it holds a carrier. So the alignment leaves out H10, H16, Fe59, H29, H34, H40 and H53.

The point-charge model gives +0.154 eV for the images. Beyond 6.05 Å the 51 remaining far atoms' potentials differ from the model's by +0.022 V, with a scatter of 0.141 V. So E_corr = 0.154 − (+1)(0.022) = +0.132 eV.

E_defect − E_perfect = −1098.8379 − (−1099.7685) = 0.931 eV.

With the second sampling of k the same atoms gave this.

```
   1 F= -.10988336E+04 E0= -.10988336E+04  d E =-.816527E-35  mag=     2.0001
```

There the difference is −1098.8336 − (−1099.7644) = 0.931 eV. The error bar is √(0.000² + 0.141² + 0.002²), which is rounded to 0.14 eV.

Against the pure elements, with E_F = 0, E_f = 0.931 + (0.132) − (−11.032) + (−13.072) + (+1)(0.310) = −0.67 ± 0.14 eV. It becomes −0.67 − (−0.92) + (0.02) = 0.27 eV when fixed by the rival phases.

##### Charge 0

VASP printed this energy after each step of the relaxation, in eV, and then these last iterations.

```
   1 F= -.10977745E+04 E0= -.10977745E+04  d E =-.166396E-12  mag=     1.0000
   1 F= -.10977329E+04 E0= -.10977329E+04  d E =-.109773E+04  mag=     1.0023
   2 F= -.10979833E+04 E0= -.10979833E+04  d E =-.109798E+04  mag=     1.0042
   3 F= -.10979626E+04 E0= -.10979626E+04  d E =-.109796E+04  mag=     1.0007
   4 F= -.10980549E+04 E0= -.10980549E+04  d E =-.109805E+04  mag=     1.0006
   5 F= -.10980596E+04 E0= -.10980596E+04  d E =-.109806E+04  mag=     1.0002
   6 F= -.10980726E+04 E0= -.10980726E+04  d E =-.109807E+04  mag=     1.0000
   7 F= -.10980722E+04 E0= -.10980722E+04  d E =-.109807E+04  mag=     1.0002
   8 F= -.10980757E+04 E0= -.10980757E+04  d E =-.109808E+04  mag=     1.0003
   9 F= -.10980756E+04 E0= -.10980756E+04  d E =-.109808E+04  mag=     1.0008
  10 F= -.10980777E+04 E0= -.10980777E+04  d E =-.109808E+04  mag=     0.9999
  11 F= -.10980778E+04 E0= -.10980778E+04  d E =-.109808E+04  mag=     0.9992
  12 F= -.10980791E+04 E0= -.10980791E+04  d E =-.109808E+04  mag=     1.0014
   1 F= -.10980801E+04 E0= -.10980801E+04  d E =-.149754E-39  mag=     1.0000
   1 F= -.10978614E+04 E0= -.10978614E+04  d E =-.144722E-26  mag=     1.0001
   1 F= -.10980763E+04 E0= -.10980763E+04  d E =-.481686E-38  mag=     1.0000

       N       E                     dE             d eps       ncg     rms          rms(c)
...
DAV:  12    -0.109807624884E+04    0.21098E-02   -0.74269E-02  1080   0.638E-01    0.335E-01
DAV:  13    -0.109807791126E+04   -0.16624E-02   -0.24568E-02  1128   0.343E-01    0.212E-01
DAV:  14    -0.109807662897E+04    0.12823E-02   -0.41848E-03  1000   0.258E-01    0.139E-01
DAV:  15    -0.109807602464E+04    0.60433E-03   -0.76747E-03   968   0.241E-01    0.740E-02
DAV:  16    -0.109807636468E+04   -0.34004E-03   -0.47413E-03  1152   0.150E-01    0.824E-02
DAV:  17    -0.109807632763E+04    0.37044E-04   -0.28010E-04   568   0.541E-02
   1 F= -.10980763E+04 E0= -.10980763E+04  d E =-.481686E-38  mag=     1.0000

  free  energy   TOTEN  =     -1098.07632763 eV
  energy  without entropy=    -1098.07632763  energy(sigma->0) =    -1098.07632763
```

At this charge every ion could keep its nominal one. It started from PET-MAD's structure, slightly shaken. In 16 steps F fell by 0.30 eV, E0 ended at −1098.0763 eV, and the largest force ended at 0.164 eV/Å. The cell's moment is 1.00 μB, against 2.00 without the defect. The relaxation and the second sampling of k took 44 min of wall time on 16 CPU cores.

Its atoms are H 1 to 56, Sc 57 to 58, Fe 59, Co 60 to 61, Ga 62 to 64 and Cs 65 to 96. These are the relaxed atoms nearest to the defect, and any others that moved far, with the moments that VASP found in their spheres.

| Atom | From the defect (Å) | Offset x, y, z (Å) | Moved (Å) | Moment (μB) |
|---|---|---|---|---|
| Ga63 (the defect's) | 0.00 | 0.00 0.00 0.00 | 0.20 | 0.00 |
| H12 | 1.66 | −1.34 0.32 0.92 | 0.09 | 0.00 |
| H25 | 1.69 | −0.76 −0.86 −1.25 | 0.34 | 0.00 |
| H6 | 1.73 | 1.56 0.19 −0.73 | 0.18 | 0.00 |
| H1 | 1.73 | 0.46 −1.37 0.94 | 0.23 | 0.00 |
| H38 | 1.86 | −0.19 1.71 −0.73 | 0.16 | 0.00 |
| H44 | 2.07 | 1.08 1.26 1.25 | 0.26 | 0.00 |
| Sc57 | 2.88 | 1.75 2.26 −0.39 | 0.10 | 0.00 |
| Cs96 | 3.64 | −2.54 −2.37 1.09 | 0.07 | 0.00 |
| H19 | 3.67 | 1.91 2.07 −2.36 | 0.11 | 0.00 |
| Cs87 | 3.70 | −0.39 −0.06 3.68 | 0.06 | 0.00 |
| Cs74 | 3.81 | 3.43 −1.11 1.23 | 0.05 | 0.00 |
| Cs92 | 3.82 | −3.55 1.04 −0.95 | 0.01 | 0.00 |
| Cs72 | 3.88 | −1.20 3.22 1.80 | 0.09 | 0.00 |

These pairs are much closer than any of their kind in the perfect crystal: Sc–Ga at 2.88 Å.

VASP's levels round the last filled one were these, in eV.

```
 spin component 1
 k-point     1 :       0.2300   -0.2720    0.4170
  band No.  band energies     occupation
    211      -0.0598      1.00000
    212      -0.0357      1.00000
    213      -0.0166      1.00000
    214       0.0556      1.00000
    215       0.0661      1.00000
    216       0.0854      1.00000
    217       2.6997      0.00000
    218       2.7461      0.00000
    219       2.8884      0.00000
    220       2.9958      0.00000
    221       3.0583      0.00000
    222       3.1196      0.00000
 spin component 2
 k-point     1 :       0.2300   -0.2720    0.4170
  band No.  band energies     occupation
    210      -0.0180      1.00000
    211       0.0545      1.00000
    212       0.0649      1.00000
    213       0.0853      1.00000
    214       0.1845      1.00000
    215       0.3479      1.00000
    216       2.6593      0.00000
    217       2.7946      0.00000
    218       2.8789      0.00000
    219       2.9297      0.00000
    220       3.0325      0.00000
    221       3.1194      0.00000
```

The mean potential at the atoms differs from the perfect cell's so that −0.032 eV is added to each, and the perfect cell's highest filled level, 0.297 eV, is taken away. The shares are from VASP's projections on the atoms.

| Spin | Band | Level (eV) | Filling | Atoms spanned | Largest shares |
|---|---|---|---|---|---|
| up | 216 | −0.24 | 1.00 | 1.1 | Co61 98% |
| up | 217 | 2.37 | 0.00 | 4.7 | Fe59 31%, Sc58 27%, Co60 21% |
| down | 215 | 0.02 | 1.00 | 1.1 | Fe59 94% |
| down | 216 | 2.33 | 0.00 | 2.7 | Fe59 50%, Sc58 32%, Co60 8% |

E_defect − E_perfect = −1098.0763 − (−1099.7685) = 1.692 eV.

With the second sampling of k the same atoms gave this.

```
   1 F= -.10980723E+04 E0= -.10980723E+04  d E =-.736542E-20  mag=     1.0002
```

There the difference is −1098.0723 − (−1099.7644) = 1.692 eV. The error bar is √(0.000² + 0.006²), which is rounded to 0.01 eV.

Against the pure elements, with E_F = 0, E_f = 1.692 − (−11.032) + (−13.072) = −0.35 ± 0.01 eV. It becomes −0.35 − (−0.92) + (0.02) = 0.59 eV when fixed by the rival phases.

##### Charge −1

VASP printed this energy after each step of the relaxation, in eV, and then these last iterations.

```
   1 F= -.10951747E+04 E0= -.10951747E+04  d E =-.291184E-18  mag=    -0.0003
   1 F= -.10955601E+04 E0= -.10955601E+04  d E =-.109556E+04  mag=     0.0000
   2 F= -.10958028E+04 E0= -.10958028E+04  d E =-.109580E+04  mag=     0.0000
   3 F= -.10958263E+04 E0= -.10958263E+04  d E =-.109583E+04  mag=    -0.0000
   4 F= -.10959018E+04 E0= -.10959018E+04  d E =-.109590E+04  mag=    -0.0000
   5 F= -.10959015E+04 E0= -.10959015E+04  d E =-.109590E+04  mag=    -0.0000
   6 F= -.10959257E+04 E0= -.10959257E+04  d E =-.109593E+04  mag=     0.0000
   7 F= -.10959168E+04 E0= -.10959168E+04  d E =-.109592E+04  mag=     0.0000
   8 F= -.10959332E+04 E0= -.10959332E+04  d E =-.109593E+04  mag=    -0.0000
   9 F= -.10959333E+04 E0= -.10959333E+04  d E =-.109593E+04  mag=    -0.0000
  10 F= -.10959371E+04 E0= -.10959371E+04  d E =-.109594E+04  mag=     0.0000
  11 F= -.10959378E+04 E0= -.10959378E+04  d E =-.109594E+04  mag=     0.0000
  12 F= -.10959394E+04 E0= -.10959394E+04  d E =-.109594E+04  mag=    -0.0000
  13 F= -.10959379E+04 E0= -.10959379E+04  d E =-.109594E+04  mag=    -0.0000
  14 F= -.10959405E+04 E0= -.10959405E+04  d E =-.109594E+04  mag=     0.0000
   1 F= -.10959411E+04 E0= -.10959411E+04  d E =-.111050E-26  mag=     0.0000

       N       E                     dE             d eps       ncg     rms          rms(c)
...
DAV:   4    -0.109594493477E+04    0.13136E-01   -0.27011E-01  1208   0.109E+00    0.327E-01
DAV:   5    -0.109594577128E+04   -0.83650E-03   -0.24778E-02  1096   0.339E-01    0.322E-01
DAV:   6    -0.109594287211E+04    0.28992E-02   -0.46538E-03   960   0.213E-01    0.171E-01
DAV:   7    -0.109594089230E+04    0.19798E-02   -0.69049E-03  1120   0.242E-01    0.786E-02
DAV:   8    -0.109594116983E+04   -0.27753E-03   -0.32011E-03   992   0.121E-01    0.773E-02
DAV:   9    -0.109594114057E+04    0.29259E-04   -0.13168E-04   528   0.480E-02
   1 F= -.10959411E+04 E0= -.10959411E+04  d E =-.111050E-26  mag=     0.0000

  free  energy   TOTEN  =     -1095.94114057 eV
  energy  without entropy=    -1095.94114057  energy(sigma->0) =    -1095.94114057
```

It has 1 electron more than the nominal charges would give. It started from the perfect crystal's positions, with the bonds round one or two ions bent to hold the extra charge, slightly shaken. In 16 steps F fell by 0.77 eV, E0 ended at −1095.9411 eV, and the largest force ended at 0.089 eV/Å. The cell's moment is 0.00 μB, against 2.00 without the defect. The relaxation and the second sampling of k took 45 min of wall time on 16 CPU cores.

Its atoms are H 1 to 56, Sc 57 to 58, Fe 59, Co 60 to 61, Ga 62 to 64 and Cs 65 to 96. These are the relaxed atoms nearest to the defect, and any others that moved far, with the moments that VASP found in their spheres.

| Atom | From the defect (Å) | Offset x, y, z (Å) | Moved (Å) | Moment (μB) |
|---|---|---|---|---|
| Ga63 (the defect's) | 0.00 | 0.00 0.00 0.00 | 0.23 | 0.00 |
| H12 | 1.66 | −1.33 0.34 0.92 | 0.13 | 0.00 |
| H25 | 1.69 | −0.77 −0.87 −1.23 | 0.32 | 0.00 |
| H1 | 1.72 | 0.47 −1.36 0.96 | 0.23 | 0.00 |
| H6 | 1.73 | 1.55 0.19 −0.75 | 0.14 | 0.00 |
| H38 | 1.88 | −0.20 1.71 −0.75 | 0.14 | 0.00 |
| H44 | 2.07 | 1.08 1.27 1.22 | 0.24 | 0.00 |
| Sc57 | 2.89 | 1.74 2.27 −0.43 | 0.08 | 0.00 |
| Cs96 | 3.67 | −2.57 −2.39 1.08 | 0.10 | 0.00 |
| H19 | 3.70 | 1.89 2.08 −2.41 | 0.12 | 0.00 |
| Cs87 | 3.70 | −0.40 −0.02 3.68 | 0.04 | 0.00 |
| Cs74 | 3.82 | 3.47 −1.08 1.19 | 0.05 | 0.00 |
| Cs92 | 3.84 | −3.56 1.05 −0.96 | 0.04 | 0.00 |
| H21 | 3.88 | 3.53 1.61 0.03 | 0.05 | 0.00 |
| Fe59 | 9.77 | −9.77 0.18 0.07 | 0.04 | 0.00 |

These pairs are much closer than any of their kind in the perfect crystal: Sc–Ga at 2.89 Å.

VASP's levels round the last filled one were these, in eV. The second spin's were the same.

```
 spin component 1
 k-point     1 :       0.2300   -0.2720    0.4170
  band No.  band energies     occupation
    211       0.0070      1.00000
    212       0.1173      1.00000
    213       0.1503      1.00000
    214       1.0686      1.00000
    215       1.3253      1.00000
    216       1.3519      1.00000
    217       2.8054      0.00000
    218       2.9407      0.00000
    219       2.9794      0.00000
    220       3.0385      0.00000
    221       3.0854      0.00000
    222       3.2024      0.00000
```

The mean potential at the atoms differs from the perfect cell's so that −0.094 eV is added to each, and the perfect cell's highest filled level, 0.297 eV, is taken away. The shares are from VASP's projections on the atoms.

| Band | Level (eV) | Filling | Atoms spanned | Largest shares |
|---|---|---|---|---|
| 214 | 0.68 | 1.00 | 1.2 | Fe59 93%, Sc58 5% |
| 215 | 0.93 | 1.00 | 1.1 | Fe59 96% |
| 216 | 0.96 | 1.00 | 1.1 | Fe59 96% |
| 217 | 2.41 | 0.00 | 3.1 | Sc57 44%, Co61 36% |

The extra carrier sits on Fe59, 9.8 Å away, so this state is a polaron at a distance from the defect, and a nearer ion might bind it more strongly.

VASP's potentials at the atoms were these, in eV.

```
       1 -36.5361       2 -36.1455       3 -34.3433       4 -37.4879       5 -34.3825
       6 -36.9234       7 -34.4843       8 -37.3715       9 -34.4639      10 -35.6788
      11 -36.4366      12 -36.7023      13 -34.2408      14 -34.1625      15 -36.4319
      16 -35.7064      17 -37.5402      18 -34.3725      19 -35.2660      20 -36.6091
      21 -35.2770      22 -34.3632      23 -37.5908      24 -36.0269      25 -36.6349
      26 -36.1982      27 -34.3059      28 -34.3365      29 -34.9257      30 -36.2388
      31 -34.4362      32 -37.4667      33 -34.4546      34 -35.4635      35 -34.3521
      36 -37.3324      37 -34.4607      38 -36.5336      39 -36.6377      40 -34.9130
      41 -34.1759      42 -34.3026      43 -36.6243      44 -36.0676      45 -37.4948
      46 -34.3142      47 -34.9896      48 -36.3474      49 -35.0534      50 -34.4948
      51 -37.5697      52 -36.1231      53 -34.7918      54 -36.0366      55 -34.4482
      56 -34.2815      57 -53.9002      58 -53.6107      59 -50.9093      60 -91.3114
      61 -91.4632      62 -74.0125      63 -73.7240      64 -73.9826      65 -56.4182
      66 -56.3011      67 -56.2398      68 -56.3886      69 -55.8554      70 -56.2513
      71 -55.6841      72 -56.5550      73 -56.1128      74 -56.2540      75 -56.2044
      76 -56.0306      77 -56.3286      78 -56.4292      79 -56.0349      80 -56.2553
      81 -56.3433      82 -56.2925      83 -56.5595      84 -56.1766      85 -55.9426
      86 -56.4563      87 -56.0424      88 -56.1543      89 -56.0588      90 -55.9501
      91 -56.1925      92 -56.3804      93 -56.3848      94 -56.4949      95 -56.0469
      96 -56.6513
```

Fe59, 9.8 Å away, lies 1.7 V from the far atoms' median, and its moment has gone from 1.20 to 0.00 μB, so it holds a carrier. So the alignment leaves out H10, H16, Fe59, H29, H34, H40 and H53.

The point-charge model gives +0.154 eV for the images. Beyond 6.05 Å the 51 remaining far atoms' potentials differ from the model's by −0.121 V, with a scatter of 0.142 V. So E_corr = 0.154 − (−1)(−0.121) = +0.033 eV.

E_defect − E_perfect = −1095.9411 − (−1099.7685) = 3.827 eV.

With the second sampling of k the same atoms gave this.

```
   1 F= -.10959361E+04 E0= -.10959361E+04  d E =-.400799E-11  mag=     0.0001
```

There the difference is −1095.9361 − (−1099.7644) = 3.828 eV. The error bar is √(0.001² + 0.142² + 0.002²), which is rounded to 0.14 eV.

Against the pure elements, with E_F = 0, E_f = 3.827 + (0.033) − (−11.032) + (−13.072) + (−1)(0.310) = 1.51 ± 0.14 eV. It becomes 1.51 − (−0.92) + (0.02) = 2.45 eV when fixed by the rival phases.

##### Charge −2, started with one Ga reduced by two

VASP printed this energy after each step of the relaxation, in eV, and then these last iterations.

```
   1 F= -.10916057E+04 E0= -.10916057E+04  d E =-.219134E-17  mag=     1.0026
   1 F= -.10926985E+04 E0= -.10926984E+04  d E =-.109270E+04  mag=     1.0013
   2 F= -.10928836E+04 E0= -.10928827E+04  d E =-.109288E+04  mag=     1.0013
   3 F= -.10929488E+04 E0= -.10929488E+04  d E =-.109295E+04  mag=     0.9976
   4 F= -.10926974E+04 E0= -.10926974E+04  d E =-.109270E+04  mag=     0.9994
   5 F= -.10931137E+04 E0= -.10931137E+04  d E =-.109311E+04  mag=     0.9972
   6 F= -.10929772E+04 E0= -.10929772E+04  d E =-.109298E+04  mag=     1.0003
   7 F= -.10931587E+04 E0= -.10931587E+04  d E =-.109316E+04  mag=     0.9997
   8 F= -.10931449E+04 E0= -.10931449E+04  d E =-.109314E+04  mag=     1.0002
   9 F= -.10931759E+04 E0= -.10931759E+04  d E =-.109318E+04  mag=     0.9997
  10 F= -.10931710E+04 E0= -.10931710E+04  d E =-.109317E+04  mag=     0.9980
  11 F= -.10931940E+04 E0= -.10931940E+04  d E =-.109319E+04  mag=     0.9984
  12 F= -.10931913E+04 E0= -.10931913E+04  d E =-.109319E+04  mag=     0.9997
  13 F= -.10931972E+04 E0= -.10931972E+04  d E =-.109320E+04  mag=     1.0010
   1 F= -.10931971E+04 E0= -.10931971E+04  d E =-.103126E-18  mag=     1.0000

       N       E                     dE             d eps       ncg     rms          rms(c)
...
DAV:   4    -0.109319800505E+04    0.21601E-01   -0.18937E-01  1208   0.101E+00    0.261E-01
DAV:   5    -0.109319980197E+04   -0.17969E-02   -0.27432E-02  1056   0.398E-01    0.252E-01
DAV:   6    -0.109319884007E+04    0.96190E-03   -0.33912E-03  1120   0.152E-01    0.192E-01
DAV:   7    -0.109319712685E+04    0.17132E-02   -0.37214E-03   992   0.199E-01    0.785E-02
DAV:   8    -0.109319708278E+04    0.44069E-04   -0.24932E-03  1080   0.109E-01    0.688E-02
DAV:   9    -0.109319708382E+04   -0.10433E-05   -0.14342E-04   560   0.427E-02
   1 F= -.10931971E+04 E0= -.10931971E+04  d E =-.103126E-18  mag=     1.0000

  free  energy   TOTEN  =     -1093.19708382 eV
  energy  without entropy=    -1093.19708382  energy(sigma->0) =    -1093.19708382
```

It started from the atoms of charge 0, with that cation's neighbours pushed out. In 15 steps F fell by 1.59 eV, E0 ended at −1093.1971 eV, and the largest force ended at 0.045 eV/Å. The cell's moment is 1.00 μB, against 2.00 without the defect. The relaxation and the second sampling of k took 43 min of wall time on 16 CPU cores.

Its atoms are H 1 to 56, Sc 57 to 58, Fe 59, Co 60 to 61, Ga 62 to 64 and Cs 65 to 96. These are the relaxed atoms nearest to the defect, and any others that moved far, with the moments that VASP found in their spheres.

| Atom | From the defect (Å) | Offset x, y, z (Å) | Moved (Å) | Moment (μB) |
|---|---|---|---|---|
| Ga63 (the defect's) | 0.00 | 0.00 0.00 0.00 | 0.16 | 0.01 |
| H12 | 1.68 | −1.37 0.29 0.93 | 0.14 | 0.00 |
| H25 | 1.71 | −0.81 −0.90 −1.21 | 0.29 | 0.00 |
| H6 | 1.74 | 1.56 0.09 −0.77 | 0.12 | 0.00 |
| H1 | 1.75 | 0.42 −1.40 0.96 | 0.22 | 0.00 |
| H38 | 1.84 | −0.22 1.66 −0.77 | 0.15 | 0.00 |
| H44 | 1.99 | 1.06 1.18 1.21 | 0.21 | 0.00 |
| Sc57 | 2.87 | 1.75 2.22 −0.45 | 0.07 | 0.14 |
| Cs96 | 3.67 | −2.56 −2.40 1.06 | 0.06 | 0.00 |
| Cs87 | 3.68 | −0.43 −0.06 3.65 | 0.05 | 0.00 |
| H19 | 3.71 | 1.90 2.01 −2.47 | 0.08 | 0.00 |
| Cs92 | 3.81 | −3.55 1.00 −0.97 | 0.02 | 0.00 |
| Cs74 | 3.82 | 3.45 −1.14 1.18 | 0.05 | 0.00 |
| Cs72 | 3.86 | −1.14 3.26 1.71 | 0.16 | 0.00 |
| Co61 | 5.15 | 1.75 4.84 0.14 | 0.12 | 0.55 |

These pairs are much closer than any of their kind in the perfect crystal: Sc–Ga at 2.87 Å.

VASP's levels round the last filled one were these, in eV.

```
 spin component 1
 k-point     1 :       0.2300   -0.2720    0.4170
  band No.  band energies     occupation
    212       0.5350      1.00000
    213       0.8389      1.00000
    214       0.9977      1.00000
    215       1.2545      1.00000
    216       1.2780      1.00000
    217       2.6116      1.00000
    218       2.8811      0.00000
    219       2.9516      0.00000
    220       3.0134      0.00000
    221       3.1093      0.00000
    222       3.1599      0.00000
    223       3.1818      0.00000
 spin component 2
 k-point     1 :       0.2300   -0.2720    0.4170
  band No.  band energies     occupation
    211       0.6671      1.00000
    212       0.8799      1.00000
    213       0.9744      1.00000
    214       1.0016      1.00000
    215       1.2548      1.00000
    216       1.2787      1.00000
    217       2.8849      0.00000
    218       2.9529      0.00000
    219       3.1085      0.00000
    220       3.1492      0.00000
    221       3.1858      0.00000
    222       3.2629      0.00000
```

The mean potential at the atoms differs from the perfect cell's so that −0.129 eV is added to each, and the perfect cell's highest filled level, 0.297 eV, is taken away. The shares are from VASP's projections on the atoms.

| Spin | Band | Level (eV) | Filling | Atoms spanned | Largest shares |
|---|---|---|---|---|---|
| up | 212 | 0.11 | 1.00 | 1.1 | Co61 97% |
| up | 213 | 0.41 | 1.00 | 1.1 | Co61 97% |
| up | 214 | 0.57 | 1.00 | 1.2 | Fe59 92%, Sc58 5% |
| up | 215 | 0.83 | 1.00 | 1.1 | Fe59 96% |
| up | 216 | 0.85 | 1.00 | 1.1 | Fe59 96% |
| up | 217 | 2.19 | 1.00 | 2.7 | Co61 55%, Sc57 24%, H26 3% |
| up | 218 | 2.45 | 0.00 | 3.3 | Co60 51%, Sc58 19%, Fe59 4% |
| down | 211 | 0.24 | 1.00 | 1.1 | Co61 96% |
| down | 212 | 0.45 | 1.00 | 1.1 | Co61 96% |
| down | 213 | 0.55 | 1.00 | 1.3 | Co61 88%, Fe59 9% |
| down | 214 | 0.58 | 1.00 | 1.5 | Fe59 82%, Co61 11%, Sc58 5% |
| down | 215 | 0.83 | 1.00 | 1.1 | Fe59 96% |
| down | 216 | 0.85 | 1.00 | 1.1 | Fe59 96% |
| down | 217 | 2.46 | 0.00 | 3.2 | Co60 52%, Sc58 20%, Fe59 4% |

The orbital that holds the electron, or part of it, spans 2.7 atoms and lies near the conduction band's edge, so the electron has gone to the band. From this start the defect doesn't localise that carrier, so this isn't counted as a charge state of its own. The carrier is taken as free, which leaves out any weaker binding.

##### Its transition levels

Its lowest states cross where E_F = (−0.35 − (−0.67))/1 = 0.32 eV, from +1 to 0 and E_F = (1.51 − (−0.35))/1 = 1.86 eV, from 0 to −1.

#### The Ga-on-Co antisite, on site Co1

##### Charge +1

VASP printed this energy after each step of the relaxation, in eV, and then these last iterations.

```
   1 F= -.10956836E+04 E0= -.10956800E+04  d E =-.718954E-02  mag=     3.0000
   1 F= -.10977593E+04 E0= -.10977593E+04  d E =-.109776E+04  mag=     3.0000
   2 F= -.10978350E+04 E0= -.10978350E+04  d E =-.109783E+04  mag=     3.0000
   3 F= -.10979072E+04 E0= -.10979072E+04  d E =-.109791E+04  mag=     3.0000
   4 F= -.10979112E+04 E0= -.10979112E+04  d E =-.109791E+04  mag=     3.0000
   5 F= -.10979307E+04 E0= -.10979307E+04  d E =-.109793E+04  mag=     3.0000
   6 F= -.10979282E+04 E0= -.10979282E+04  d E =-.109793E+04  mag=     3.0000
   7 F= -.10979470E+04 E0= -.10979470E+04  d E =-.109795E+04  mag=     3.0000
   8 F= -.10979479E+04 E0= -.10979479E+04  d E =-.109795E+04  mag=     3.0000
   9 F= -.10979555E+04 E0= -.10979555E+04  d E =-.109796E+04  mag=     3.0000
  10 F= -.10979232E+04 E0= -.10979232E+04  d E =-.109792E+04  mag=     3.0000
  11 F= -.10979581E+04 E0= -.10979581E+04  d E =-.109796E+04  mag=     3.0000
  12 F= -.10979602E+04 E0= -.10979602E+04  d E =-.109796E+04  mag=     3.0000
  13 F= -.10979562E+04 E0= -.10979562E+04  d E =-.109796E+04  mag=     3.0000
  14 F= -.10979566E+04 E0= -.10979566E+04  d E =-.109796E+04  mag=     3.0000
  15 F= -.10979324E+04 E0= -.10979324E+04  d E =-.109793E+04  mag=     3.0000
  16 F= -.10979632E+04 E0= -.10979632E+04  d E =-.109796E+04  mag=     3.0000
  17 F= -.10979609E+04 E0= -.10979609E+04  d E =-.109796E+04  mag=     3.0000
  18 F= -.10979660E+04 E0= -.10979660E+04  d E =-.109797E+04  mag=     3.0000
  19 F= -.10979609E+04 E0= -.10979609E+04  d E =-.109796E+04  mag=     3.0000
   1 F= -.10979616E+04 E0= -.10979616E+04  d E =-.106099E-15  mag=     3.0000

       N       E                     dE             d eps       ncg     rms          rms(c)
DAV:   1    -0.109796154450E+04   -0.10980E+04   -0.35888E-04   528   0.629E-02    0.391E-02
DAV:   2    -0.109796155362E+04   -0.91156E-05   -0.92661E-05   528   0.430E-02    0.349E-02
DAV:   3    -0.109796155733E+04   -0.37159E-05   -0.37299E-05   512   0.208E-02
   1 F= -.10979616E+04 E0= -.10979616E+04  d E =-.106099E-15  mag=     3.0000

  free  energy   TOTEN  =     -1097.96155733 eV
  energy  without entropy=    -1097.96155733  energy(sigma->0) =    -1097.96155733
```

It has 1 hole more than the nominal charges would give. It started from the perfect crystal's positions, with the bonds round one or two ions bent to hold the extra charge, slightly shaken. In 21 steps F fell by 2.28 eV, E0 ended at −1097.9616 eV, and the largest force ended at 0.103 eV/Å. The cell's moment is 3.00 μB, against 2.00 without the defect. The relaxation and the second sampling of k took 192 min of wall time on 16 CPU cores.

Its atoms are H 1 to 56, Sc 57 to 58, Fe 59 to 60, Co 61, Ga 62 to 64 and Cs 65 to 96. These are the relaxed atoms nearest to the defect, and any others that moved far, with the moments that VASP found in their spheres.

| Atom | From the defect (Å) | Offset x, y, z (Å) | Moved (Å) | Moment (μB) |
|---|---|---|---|---|
| Ga63 (the defect's) | 0.00 | 0.00 0.00 0.00 | 0.30 | 0.00 |
| H26 | 1.67 | −1.31 0.58 0.86 | 0.22 | 0.00 |
| H52 | 1.67 | 0.03 1.13 −1.24 | 0.34 | 0.00 |
| H30 | 1.69 | 1.16 0.73 0.99 | 0.34 | 0.00 |
| H20 | 1.76 | 1.12 −1.14 −0.74 | 0.14 | 0.00 |
| H39 | 1.90 | −1.17 −1.22 −0.87 | 0.15 | 0.00 |
| H43 | 2.03 | −0.04 −1.68 1.13 | 0.24 | 0.00 |
| Sc57 | 2.87 | 0.01 −2.81 −0.56 | 0.07 | −0.01 |
| Cs85 | 3.62 | −3.15 1.11 −1.39 | 0.05 | 0.00 |
| Cs79 | 3.68 | −0.32 0.32 3.65 | 0.07 | 0.00 |
| Cs82 | 3.69 | 3.30 −1.17 1.18 | 0.06 | 0.00 |
| Cs80 | 3.73 | −0.45 3.56 1.02 | 0.09 | 0.00 |
| H19 | 3.82 | 0.22 −2.87 −2.51 | 0.12 | 0.00 |
| H21 | 3.84 | 1.74 −3.42 0.07 | 0.13 | 0.00 |
| Fe60 | 5.25 | −1.72 −4.95 −0.18 | 0.14 | 2.17 |

These pairs are much closer than any of their kind in the perfect crystal: Sc–Ga at 2.87 Å.

VASP's levels round the last filled one were these, in eV.

```
 spin component 1
 k-point     1 :       0.2300   -0.2720    0.4170
  band No.  band energies     occupation
    211      -0.1236      1.00000
    212      -0.0447      1.00000
    213       0.0308      1.00000
    214       0.0415      1.00000
    215       0.0618      1.00000
    216       0.1154      1.00000
    217       1.8247      0.00000
    218       1.9383      0.00000
    219       2.7506      0.00000
    220       2.7900      0.00000
    221       2.8578      0.00000
    222       3.0991      0.00000
 spin component 2
 k-point     1 :       0.2300   -0.2720    0.4170
  band No.  band energies     occupation
    208       0.0271      1.00000
    209       0.0397      1.00000
    210       0.0610      1.00000
    211       0.1145      1.00000
    212       0.2875      1.00000
    213       0.4522      1.00000
    214       1.1333      0.00000
    215       1.2275      0.00000
    216       2.3576      0.00000
    217       2.6707      0.00000
    218       2.7483      0.00000
    219       2.8649      0.00000
```

The mean potential at the atoms differs from the perfect cell's so that +0.060 eV is added to each, and the perfect cell's highest filled level, 0.297 eV, is taken away. The shares are from VASP's projections on the atoms.

| Spin | Band | Level (eV) | Filling | Atoms spanned | Largest shares |
|---|---|---|---|---|---|
| up | 216 | −0.12 | 1.00 | 15.6 | H41 14%, H13 12%, H27 12% |
| up | 217 | 1.59 | 0.00 | 3.2 | Fe60 50%, Sc57 23%, H25 7% |
| up | 218 | 1.70 | 0.00 | 3.3 | Fe60 48%, Sc57 24%, H12 7% |
| down | 213 | 0.22 | 1.00 | 1.1 | Fe59 94% |
| down | 214 | 0.90 | 0.00 | 1.2 | Fe60 90%, Sc57 5% |
| down | 215 | 0.99 | 0.00 | 1.2 | Fe60 90%, Sc57 6% |
| down | 216 | 2.12 | 0.00 | 2.7 | Fe60 53%, Sc57 30% |

VASP's potentials at the atoms were these, in eV.

```
       1 -37.4575       2 -36.2243       3 -34.2593       4 -37.3452       5 -34.2547
       6 -37.5118       7 -34.3980       8 -37.2683       9 -34.3555      10 -36.4346
      11 -36.5210      12 -37.6591      13 -34.1443      14 -34.0746      15 -36.5128
      16 -36.4425      17 -37.3949      18 -34.2512      19 -35.4596      20 -37.0742
      21 -35.4983      22 -34.2291      23 -37.4688      24 -36.0869      25 -37.4080
      26 -36.7910      27 -34.1863      28 -34.2244      29 -35.9153      30 -36.6630
      31 -34.4615      32 -37.3310      33 -34.3315      34 -36.2121      35 -34.2403
      36 -37.2125      37 -34.3629      38 -37.6751      39 -36.6851      40 -35.9560
      41 -34.0975      42 -34.2161      43 -36.3276      44 -37.8319      45 -37.3666
      46 -34.1973      47 -35.1967      48 -36.4571      49 -35.2783      50 -34.3510
      51 -37.4320      52 -36.6836      53 -35.7779      54 -36.1416      55 -34.3238
      56 -34.1253      57 -54.3201      58 -54.0113      59 -52.4275      60 -54.7425
      61 -91.4074      62 -73.8828      63 -73.7924      64 -73.8484      65 -56.2904
      66 -56.2326      67 -56.3549      68 -56.3240      69 -55.7424      70 -56.2217
      71 -55.7523      72 -56.6024      73 -56.0311      74 -56.2810      75 -56.1433
      76 -56.0835      77 -56.2895      78 -56.3304      79 -56.0464      80 -56.3411
      81 -56.1645      82 -56.2627      83 -56.5170      84 -56.1545      85 -55.9822
      86 -56.4040      87 -55.9535      88 -56.2272      89 -55.9299      90 -56.0902
      91 -56.0620      92 -56.2626      93 -56.2624      94 -56.4320      95 -55.9553
      96 -56.5645
```

Fe60, 5.2 Å away, lies 2.2 V from the far atoms' median, and its moment has gone from 1.20 to 2.17 μB, so it holds a carrier. So the alignment leaves out H1 and H25.

The point-charge model gives +0.154 eV for the images. Beyond 6.05 Å the 53 remaining far atoms' potentials differ from the model's by −0.021 V, with a scatter of 0.073 V. So E_corr = 0.154 − (+1)(−0.021) = +0.175 eV.

E_defect − E_perfect = −1097.9616 − (−1099.7685) = 1.807 eV.

With the second sampling of k the same atoms gave this.

```
   1 F= -.10979575E+04 E0= -.10979575E+04  d E =-.154148E-13  mag=     3.0000
```

There the difference is −1097.9575 − (−1099.7644) = 1.807 eV. The error bar is √(0.000² + 0.073² + 0.010²), which is rounded to 0.08 eV.

Against the pure elements, with E_F = 0, E_f = 1.807 + (0.175) − (−11.032) + (−13.017) + (+1)(0.310) = 0.31 ± 0.08 eV. It becomes 0.31 − (−0.92) + (−1.08) = 0.15 eV when fixed by the rival phases.

##### Charge 0

VASP printed this energy after each step of the relaxation, in eV, and then these last iterations.

```
   1 F= -.10971110E+04 E0= -.10971110E+04  d E =-.471071E-76  mag=     2.0001
   1 F= -.10970172E+04 E0= -.10970172E+04  d E =-.109702E+04  mag=     2.0000
   2 F= -.10971657E+04 E0= -.10971657E+04  d E =-.109717E+04  mag=     2.0000
   3 F= -.10971552E+04 E0= -.10971552E+04  d E =-.109716E+04  mag=     2.0000
   4 F= -.10971785E+04 E0= -.10971785E+04  d E =-.109718E+04  mag=     2.0000
   5 F= -.10971774E+04 E0= -.10971774E+04  d E =-.109718E+04  mag=     2.0000
   6 F= -.10971819E+04 E0= -.10971819E+04  d E =-.109718E+04  mag=     2.0000
   7 F= -.10971812E+04 E0= -.10971812E+04  d E =-.109718E+04  mag=     2.0000
   8 F= -.10971839E+04 E0= -.10971839E+04  d E =-.109718E+04  mag=     2.0000
   9 F= -.10971838E+04 E0= -.10971838E+04  d E =-.109718E+04  mag=     2.0000
  10 F= -.10971851E+04 E0= -.10971851E+04  d E =-.109719E+04  mag=     2.0000
   1 F= -.10971859E+04 E0= -.10971859E+04  d E =-.376516E-25  mag=     2.0000
   1 F= -.10971746E+04 E0= -.10971746E+04  d E =-.220281E-25  mag=     2.0000
   1 F= -.10971873E+04 E0= -.10971873E+04  d E =-.274418E-22  mag=     2.0000

       N       E                     dE             d eps       ncg     rms          rms(c)
...
DAV:   8    -0.109718840740E+04   -0.12675E-02   -0.42678E-02  1128   0.437E-01    0.277E-01
DAV:   9    -0.109718846088E+04   -0.53480E-04   -0.37335E-03  1224   0.176E-01    0.202E-01
DAV:  10    -0.109718814110E+04    0.31978E-03   -0.16413E-03   920   0.160E-01    0.108E-01
DAV:  11    -0.109718720592E+04    0.93518E-03   -0.39798E-03  1056   0.199E-01    0.575E-02
DAV:  12    -0.109718731761E+04   -0.11169E-03   -0.30015E-03  1056   0.117E-01    0.575E-02
DAV:  13    -0.109718727358E+04    0.44030E-04   -0.19553E-04   552   0.494E-02
   1 F= -.10971873E+04 E0= -.10971873E+04  d E =-.274418E-22  mag=     2.0000

  free  energy   TOTEN  =     -1097.18727358 eV
  energy  without entropy=    -1097.18727358  energy(sigma->0) =    -1097.18727358
```

At this charge every ion could keep its nominal one. It started from PET-MAD's structure, slightly shaken. In 14 steps F fell by 0.08 eV, E0 ended at −1097.1873 eV, and the largest force ended at 0.055 eV/Å. The cell's moment is 2.00 μB, against 2.00 without the defect. The relaxation and the second sampling of k took 37 min of wall time on 16 CPU cores.

Its atoms are H 1 to 56, Sc 57 to 58, Fe 59 to 60, Co 61, Ga 62 to 64 and Cs 65 to 96. These are the relaxed atoms nearest to the defect, and any others that moved far, with the moments that VASP found in their spheres.

| Atom | From the defect (Å) | Offset x, y, z (Å) | Moved (Å) | Moment (μB) |
|---|---|---|---|---|
| Ga63 (the defect's) | 0.00 | 0.00 0.00 0.00 | 0.26 | 0.00 |
| H26 | 1.68 | −1.31 0.61 0.85 | 0.22 | 0.00 |
| H52 | 1.69 | 0.03 1.16 −1.23 | 0.34 | 0.00 |
| H30 | 1.72 | 1.15 0.78 1.00 | 0.35 | 0.00 |
| H20 | 1.76 | 1.15 −1.10 −0.74 | 0.15 | 0.00 |
| H39 | 1.87 | −1.15 −1.18 −0.89 | 0.14 | 0.00 |
| H43 | 1.96 | −0.01 −1.60 1.14 | 0.20 | 0.00 |
| Sc57 | 2.88 | −0.01 −2.84 −0.52 | 0.09 | −0.03 |
| Cs85 | 3.62 | −3.14 1.14 −1.40 | 0.05 | 0.00 |
| Cs79 | 3.65 | −0.35 0.35 3.62 | 0.04 | 0.00 |
| Cs82 | 3.67 | 3.28 −1.13 1.19 | 0.06 | 0.00 |
| Cs80 | 3.76 | −0.48 3.59 1.01 | 0.08 | 0.00 |
| H19 | 3.80 | 0.25 −2.86 −2.49 | 0.12 | 0.00 |
| H21 | 3.82 | 1.77 −3.39 0.07 | 0.13 | 0.00 |

These pairs are much closer than any of their kind in the perfect crystal: Sc–Ga at 2.88 Å.

VASP's levels round the last filled one were these, in eV.

```
 spin component 1
 k-point     1 :       0.2300   -0.2720    0.4170
  band No.  band energies     occupation
    211      -0.1582      1.00000
    212      -0.1416      1.00000
    213      -0.0486      1.00000
    214      -0.0422      1.00000
    215      -0.0189      1.00000
    216       0.0359      1.00000
    217       2.6883      0.00000
    218       2.7437      0.00000
    219       2.8546      0.00000
    220       2.8902      0.00000
    221       3.0329      0.00000
    222       3.1124      0.00000
 spin component 2
 k-point     1 :       0.2300   -0.2720    0.4170
  band No.  band energies     occupation
    209      -0.0203      1.00000
    210       0.0346      1.00000
    211       0.1465      1.00000
    212       0.2272      1.00000
    213       0.3059      1.00000
    214       0.3761      1.00000
    215       2.6324      0.00000
    216       2.7400      0.00000
    217       2.8040      0.00000
    218       2.9126      0.00000
    219       3.0028      0.00000
    220       3.1022      0.00000
```

The mean potential at the atoms differs from the perfect cell's so that −0.016 eV is added to each, and the perfect cell's highest filled level, 0.297 eV, is taken away. The shares are from VASP's projections on the atoms.

| Spin | Band | Level (eV) | Filling | Atoms spanned | Largest shares |
|---|---|---|---|---|---|
| up | 216 | −0.28 | 1.00 | 15.3 | H13 15%, H41 13%, H55 10% |
| up | 217 | 2.38 | 0.00 | 4.7 | Fe59 32%, Sc58 27%, Co61 20% |
| down | 214 | 0.06 | 1.00 | 1.1 | Fe60 95% |
| down | 215 | 2.32 | 0.00 | 2.5 | Fe59 56%, Sc58 28%, Co61 7% |

E_defect − E_perfect = −1097.1873 − (−1099.7685) = 2.581 eV.

With the second sampling of k the same atoms gave this.

```
   1 F= -.10971835E+04 E0= -.10971835E+04  d E =-.108926E-30  mag=     2.0005
```

There the difference is −1097.1835 − (−1099.7644) = 2.581 eV. The error bar is √(0.000² + 0.002²), which is rounded to 0.01 eV.

Against the pure elements, with E_F = 0, E_f = 2.581 − (−11.032) + (−13.017) = 0.60 ± 0.01 eV. It becomes 0.60 − (−0.92) + (−1.08) = 0.44 eV when fixed by the rival phases.

##### Charge −1

VASP printed this energy after each step of the relaxation, in eV, and then these last iterations.

```
   1 F= -.10939959E+04 E0= -.10939959E+04  d E =-.149218E-14  mag=     1.0000
   1 F= -.10945695E+04 E0= -.10945695E+04  d E =-.109457E+04  mag=     1.0000
   2 F= -.10948088E+04 E0= -.10948088E+04  d E =-.109481E+04  mag=     0.9995
   3 F= -.10948924E+04 E0= -.10948924E+04  d E =-.109489E+04  mag=     0.9999
   4 F= -.10949601E+04 E0= -.10949601E+04  d E =-.109496E+04  mag=     0.9997
   5 F= -.10949639E+04 E0= -.10949639E+04  d E =-.109496E+04  mag=     1.0005
   6 F= -.10949855E+04 E0= -.10949855E+04  d E =-.109499E+04  mag=     1.0010
   7 F= -.10949881E+04 E0= -.10949881E+04  d E =-.109499E+04  mag=     1.0003
   8 F= -.10949961E+04 E0= -.10949961E+04  d E =-.109500E+04  mag=     0.9995
   9 F= -.10949977E+04 E0= -.10949977E+04  d E =-.109500E+04  mag=     1.0001
  10 F= -.10950002E+04 E0= -.10950002E+04  d E =-.109500E+04  mag=     1.0002
  11 F= -.10950042E+04 E0= -.10950042E+04  d E =-.109500E+04  mag=     1.0000
  12 F= -.10950069E+04 E0= -.10950069E+04  d E =-.109501E+04  mag=     1.0004
  13 F= -.10950096E+04 E0= -.10950096E+04  d E =-.109501E+04  mag=     0.9996
  14 F= -.10950112E+04 E0= -.10950112E+04  d E =-.109501E+04  mag=     0.9998
  15 F= -.10950132E+04 E0= -.10950132E+04  d E =-.109501E+04  mag=     1.0000
  16 F= -.10950121E+04 E0= -.10950121E+04  d E =-.109501E+04  mag=     0.9999
  17 F= -.10950142E+04 E0= -.10950142E+04  d E =-.109501E+04  mag=     1.0004
  18 F= -.10950144E+04 E0= -.10950144E+04  d E =-.109501E+04  mag=     0.9996
   1 F= -.10950156E+04 E0= -.10950156E+04  d E =-.256355E-35  mag=     1.0000

       N       E                     dE             d eps       ncg     rms          rms(c)
...
DAV:   3    -0.109502127566E+04    0.16797E+00   -0.41652E-01  1184   0.162E+00    0.535E-01
DAV:   4    -0.109501789927E+04    0.33764E-02   -0.17148E-01  1304   0.953E-01    0.321E-01
DAV:   5    -0.109501827196E+04   -0.37270E-03   -0.98730E-03  1120   0.249E-01    0.301E-01
DAV:   6    -0.109501653432E+04    0.17376E-02   -0.24029E-03   960   0.164E-01    0.141E-01
DAV:   7    -0.109501551314E+04    0.10212E-02   -0.38786E-03  1088   0.196E-01    0.607E-02
DAV:   8    -0.109501563277E+04   -0.11963E-03   -0.14547E-03   984   0.831E-02
   1 F= -.10950156E+04 E0= -.10950156E+04  d E =-.256355E-35  mag=     1.0000

  free  energy   TOTEN  =     -1095.01563277 eV
  energy  without entropy=    -1095.01563277  energy(sigma->0) =    -1095.01563277
```

It has 1 electron more than the nominal charges would give. It started from the perfect crystal's positions, with the bonds round one or two ions bent to hold the extra charge, slightly shaken. In 20 steps F fell by 1.02 eV, E0 ended at −1095.0156 eV, and the largest force ended at 0.055 eV/Å. The cell's moment is 1.00 μB, against 2.00 without the defect. The relaxation and the second sampling of k took 52 min of wall time on 16 CPU cores.

Its atoms are H 1 to 56, Sc 57 to 58, Fe 59 to 60, Co 61, Ga 62 to 64 and Cs 65 to 96. These are the relaxed atoms nearest to the defect, and any others that moved far, with the moments that VASP found in their spheres.

| Atom | From the defect (Å) | Offset x, y, z (Å) | Moved (Å) | Moment (μB) |
|---|---|---|---|---|
| Ga63 (the defect's) | 0.00 | 0.00 0.00 0.00 | 0.22 | 0.00 |
| H26 | 1.70 | −1.33 0.64 0.84 | 0.23 | 0.00 |
| H52 | 1.72 | 0.02 1.22 −1.21 | 0.32 | 0.00 |
| H30 | 1.74 | 1.13 0.84 1.03 | 0.37 | 0.00 |
| H20 | 1.74 | 1.19 −1.03 −0.74 | 0.16 | 0.00 |
| H39 | 1.85 | −1.13 −1.13 −0.92 | 0.14 | 0.00 |
| H43 | 1.91 | 0.00 −1.53 1.14 | 0.20 | 0.00 |
| Sc57 | 2.92 | −0.04 −2.87 −0.51 | 0.16 | 0.00 |
| Cs85 | 3.62 | −3.14 1.13 −1.41 | 0.06 | 0.00 |
| Cs82 | 3.63 | 3.24 −1.09 1.22 | 0.10 | 0.00 |
| Cs79 | 3.64 | −0.43 0.38 3.59 | 0.09 | 0.00 |
| Cs80 | 3.76 | −0.51 3.59 0.97 | 0.04 | 0.00 |
| H21 | 3.80 | 1.79 −3.36 0.13 | 0.21 | 0.00 |
| H19 | 3.81 | 0.30 −2.86 −2.50 | 0.14 | 0.00 |
| Cs75 | 3.85 | 1.55 −0.43 −3.50 | 0.33 | 0.00 |
| Fe60 | 5.11 | −1.63 −4.84 −0.05 | 0.06 | 0.00 |

These pairs are much closer than any of their kind in the perfect crystal: Sc–Ga at 2.92 Å.

VASP's levels round the last filled one were these, in eV.

```
 spin component 1
 k-point     1 :       0.2300   -0.2720    0.4170
  band No.  band energies     occupation
    211      -0.1018      1.00000
    212      -0.0803      1.00000
    213      -0.0217      1.00000
    214       1.0921      1.00000
    215       1.3469      1.00000
    216       1.3696      1.00000
    217       2.6261      0.00000
    218       2.6840      0.00000
    219       2.9429      0.00000
    220       3.0417      0.00000
    221       3.0981      0.00000
    222       3.1487      0.00000
 spin component 2
 k-point     1 :       0.2300   -0.2720    0.4170
  band No.  band energies     occupation
    210      -0.0225      1.00000
    211       0.0695      1.00000
    212       0.2277      1.00000
    213       1.0921      1.00000
    214       1.3469      1.00000
    215       1.3695      1.00000
    216       2.5652      0.00000
    217       2.7375      0.00000
    218       2.8546      0.00000
    219       3.0316      0.00000
    220       3.1400      0.00000
    221       3.1838      0.00000
```

The mean potential at the atoms differs from the perfect cell's so that −0.072 eV is added to each, and the perfect cell's highest filled level, 0.297 eV, is taken away. The shares are from VASP's projections on the atoms.

| Spin | Band | Level (eV) | Filling | Atoms spanned | Largest shares |
|---|---|---|---|---|---|
| up | 214 | 0.72 | 1.00 | 1.1 | Fe60 94%, Sc57 4% |
| up | 215 | 0.98 | 1.00 | 1.1 | Fe60 97% |
| up | 216 | 1.00 | 1.00 | 1.1 | Fe60 97% |
| up | 217 | 2.26 | 0.00 | 4.3 | Fe59 34%, Sc58 28%, Co61 19% |
| down | 213 | 0.72 | 1.00 | 1.1 | Fe60 94%, Sc57 4% |
| down | 214 | 0.98 | 1.00 | 1.1 | Fe60 97% |
| down | 215 | 1.00 | 1.00 | 1.1 | Fe60 97% |
| down | 216 | 2.20 | 0.00 | 2.4 | Fe59 58%, Sc58 27%, Co61 6% |

VASP's potentials at the atoms were these, in eV.

```
       1 -34.9302       2 -36.3332       3 -34.4391       4 -37.4824       5 -34.4289
       6 -35.4690       7 -34.3870       8 -37.3606       9 -34.4796      10 -36.6902
      11 -36.7192      12 -34.9236      13 -34.2099      14 -34.2744      15 -36.6766
      16 -36.6834      17 -37.5041      18 -34.3292      19 -35.0004      20 -36.5938
      21 -35.0680      22 -34.4294      23 -37.6000      24 -36.2334      25 -34.7960
      26 -36.5223      27 -34.4166      28 -34.3338      29 -36.1480      30 -36.4025
      31 -34.3950      32 -37.4710      33 -34.4354      34 -36.4614      35 -34.4535
      36 -37.3489      37 -34.4936      38 -35.6702      39 -36.3889      40 -36.2095
      41 -34.2867      42 -34.2234      43 -36.1995      44 -35.6759      45 -37.5121
      46 -34.3695      47 -35.3869      48 -36.6782      49 -35.3684      50 -34.4126
      51 -37.5744      52 -36.4290      53 -36.0350      54 -36.2686      55 -34.3506
      56 -34.3215      57 -53.4728      58 -54.2046      59 -52.6436      60 -50.8855
      61 -91.5510      62 -74.0049      63 -73.5877      64 -73.9916      65 -56.3879
      66 -56.3487      67 -56.5346      68 -56.2151      69 -55.9372      70 -56.4690
      71 -55.9975      72 -56.2847      73 -56.1532      74 -55.9840      75 -56.2088
      76 -56.3161      77 -56.4492      78 -56.4453      79 -56.1285      80 -56.5436
      81 -56.3868      82 -56.3544      83 -56.2863      84 -56.3362      85 -56.0147
      86 -56.2890      87 -55.7094      88 -56.5142      89 -56.0384      90 -56.2459
      91 -56.2025      92 -56.0737      93 -56.3832      94 -56.5308      95 -56.0746
      96 -56.3051
```

Fe60, 5.1 Å away, lies 1.7 V from the far atoms' median, and its moment has gone from 1.20 to 0.00 μB, so it holds a carrier. So the alignment leaves out H1 and H25.

The point-charge model gives +0.154 eV for the images. Beyond 6.05 Å the 52 remaining far atoms' potentials differ from the model's by −0.034 V, with a scatter of 0.068 V. So E_corr = 0.154 − (−1)(−0.034) = +0.120 eV.

E_defect − E_perfect = −1095.0156 − (−1099.7685) = 4.753 eV.

With the second sampling of k the same atoms gave this.

```
   1 F= -.10950109E+04 E0= -.10950109E+04  d E =-.523126E-45  mag=     1.0000
```

There the difference is −1095.0109 − (−1099.7644) = 4.753 eV. The error bar is √(0.001² + 0.068² + 0.003²), which is rounded to 0.07 eV.

Against the pure elements, with E_F = 0, E_f = 4.753 + (0.120) − (−11.032) + (−13.017) + (−1)(0.310) = 2.58 ± 0.07 eV. It becomes 2.58 − (−0.92) + (−1.08) = 2.42 eV when fixed by the rival phases.

##### Charge −2, started with one Ga reduced by two

VASP printed this energy after each step of the relaxation, in eV, and then these last iterations.

```
   1 F= -.10906432E+04 E0= -.10906432E+04  d E =-.162213E-11  mag=     0.0008
   1 F= -.10920371E+04 E0= -.10920371E+04  d E =-.109204E+04  mag=     0.0002
   2 F= -.10923567E+04 E0= -.10923567E+04  d E =-.109236E+04  mag=    -0.0006
   3 F= -.10924979E+04 E0= -.10924979E+04  d E =-.109250E+04  mag=     0.0003
   4 F= -.10926141E+04 E0= -.10926141E+04  d E =-.109261E+04  mag=     0.0001
   5 F= -.10926937E+04 E0= -.10926937E+04  d E =-.109269E+04  mag=    -0.0011
   6 F= -.10928119E+04 E0= -.10928119E+04  d E =-.109281E+04  mag=    -0.0001
   7 F= -.10928997E+04 E0= -.10928997E+04  d E =-.109290E+04  mag=     0.0017
   8 F= -.10929314E+04 E0= -.10929314E+04  d E =-.109293E+04  mag=     0.0009
   9 F= -.10929420E+04 E0= -.10929420E+04  d E =-.109294E+04  mag=     0.0006
  10 F= -.10929465E+04 E0= -.10929465E+04  d E =-.109295E+04  mag=     0.0007
  11 F= -.10929754E+04 E0= -.10929754E+04  d E =-.109298E+04  mag=    -0.0005
  12 F= -.10929864E+04 E0= -.10929864E+04  d E =-.109299E+04  mag=    -0.0009
  13 F= -.10929968E+04 E0= -.10929968E+04  d E =-.109300E+04  mag=    -0.0010
  14 F= -.10929973E+04 E0= -.10929973E+04  d E =-.109300E+04  mag=     0.0005
  15 F= -.10930019E+04 E0= -.10930019E+04  d E =-.109300E+04  mag=    -0.0010
  16 F= -.10930019E+04 E0= -.10930019E+04  d E =-.109300E+04  mag=    -0.0001
  17 F= -.10930030E+04 E0= -.10930030E+04  d E =-.109300E+04  mag=    -0.0001
   1 F= -.10930032E+04 E0= -.10930032E+04  d E =-.989751E-18  mag=    -0.0000

       N       E                     dE             d eps       ncg     rms          rms(c)
...
DAV:   4    -0.109300482660E+04    0.81830E-02   -0.13966E-01  1280   0.769E-01    0.227E-01
DAV:   5    -0.109300552790E+04   -0.70130E-03   -0.13173E-02  1056   0.245E-01    0.234E-01
DAV:   6    -0.109300456560E+04    0.96230E-03   -0.16900E-03  1024   0.120E-01    0.161E-01
DAV:   7    -0.109300306941E+04    0.14962E-02   -0.30889E-03  1072   0.196E-01    0.621E-02
DAV:   8    -0.109300322516E+04   -0.15576E-03   -0.26781E-03  1016   0.104E-01    0.660E-02
DAV:   9    -0.109300317415E+04    0.51015E-04   -0.20774E-04   568   0.569E-02
   1 F= -.10930032E+04 E0= -.10930032E+04  d E =-.989751E-18  mag=    -0.0000

  free  energy   TOTEN  =     -1093.00317415 eV
  energy  without entropy=    -1093.00317415  energy(sigma->0) =    -1093.00317415
```

It has 2 electrons more than the nominal charges would give. It started from the atoms of charge 0, with that cation's neighbours pushed out. In 19 steps F fell by 2.36 eV, E0 ended at −1093.0032 eV, and the largest force ended at 0.065 eV/Å. The cell's moment is 0.00 μB, against 2.00 without the defect. The relaxation and the second sampling of k took 50 min of wall time on 16 CPU cores.

Its atoms are H 1 to 56, Sc 57 to 58, Fe 59 to 60, Co 61, Ga 62 to 64 and Cs 65 to 96. These are the relaxed atoms nearest to the defect, and any others that moved far, with the moments that VASP found in their spheres.

| Atom | From the defect (Å) | Offset x, y, z (Å) | Moved (Å) | Moment (μB) |
|---|---|---|---|---|
| Ga63 (the defect's) | 0.00 | 0.00 0.00 0.00 | 0.23 | 0.00 |
| H26 | 1.69 | −1.32 0.64 0.84 | 0.22 | 0.00 |
| H52 | 1.71 | 0.02 1.20 −1.23 | 0.33 | 0.00 |
| H30 | 1.73 | 1.14 0.82 1.01 | 0.36 | 0.00 |
| H20 | 1.74 | 1.15 −1.07 −0.75 | 0.16 | 0.00 |
| H39 | 1.86 | −1.16 −1.13 −0.90 | 0.14 | 0.00 |
| H43 | 1.92 | −0.01 −1.54 1.15 | 0.19 | 0.00 |
| Sc57 | 2.92 | −0.07 −2.87 −0.52 | 0.14 | 0.00 |
| Cs85 | 3.61 | −3.13 1.16 −1.38 | 0.03 | 0.00 |
| Cs82 | 3.63 | 3.27 −1.11 1.15 | 0.04 | 0.00 |
| Cs79 | 3.64 | −0.43 0.39 3.59 | 0.08 | 0.00 |
| H19 | 3.80 | 0.25 −2.84 −2.52 | 0.10 | 0.00 |
| H21 | 3.81 | 1.78 −3.37 0.05 | 0.12 | 0.00 |
| Cs80 | 3.83 | −0.40 3.69 0.98 | 0.17 | 0.00 |
| Fe60 | 5.13 | −1.65 −4.85 −0.05 | 0.04 | 0.00 |

These pairs are much closer than any of their kind in the perfect crystal: Sc–Ga at 2.92 Å.

VASP's levels round the last filled one were these, in eV. The second spin's were the same.

```
 spin component 1
 k-point     1 :       0.2300   -0.2720    0.4170
  band No.  band energies     occupation
    211       0.9229      1.00000
    212       1.0214      1.00000
    213       1.1756      1.00000
    214       1.2036      1.00000
    215       1.2755      1.00000
    216       1.2969      1.00000
    217       2.9000      0.00000
    218       2.9512      0.00000
    219       3.0848      0.00000
    220       3.1140      0.00000
    221       3.1493      0.00000
    222       3.2248      0.00000
```

The mean potential at the atoms differs from the perfect cell's so that −0.131 eV is added to each, and the perfect cell's highest filled level, 0.297 eV, is taken away. The shares are from VASP's projections on the atoms.

| Band | Level (eV) | Filling | Atoms spanned | Largest shares |
|---|---|---|---|---|
| 211 | 0.50 | 1.00 | 1.2 | Fe59 93%, Sc58 5% |
| 212 | 0.59 | 1.00 | 1.1 | Fe60 94%, Sc57 4% |
| 213 | 0.75 | 1.00 | 1.1 | Fe59 96% |
| 214 | 0.78 | 1.00 | 1.1 | Fe59 96% |
| 215 | 0.85 | 1.00 | 1.1 | Fe60 96% |
| 216 | 0.87 | 1.00 | 1.1 | Fe60 97% |
| 217 | 2.47 | 0.00 | 3.4 | Co61 50%, Sc58 20%, Fe59 5% |

VASP's potentials at the atoms were these, in eV.

```
       1 -35.0072       2 -36.2210       3 -34.4387       4 -37.5554       5 -34.4724
       6 -35.5455       7 -34.4924       8 -37.4296       9 -34.5410      10 -35.8137
      11 -36.5442      12 -35.0018      13 -34.2813      14 -34.2889      15 -36.5292
      16 -35.8390      17 -37.5844      18 -34.4120      19 -35.0592      20 -36.6994
      21 -35.0823      22 -34.4778      23 -37.6837      24 -36.1142      25 -34.8819
      26 -36.6097      27 -34.4508      28 -34.4155      29 -35.0843      30 -36.4833
      31 -34.4674      32 -37.5656      33 -34.5126      34 -35.6017      35 -34.4687
      36 -37.4519      37 -34.5479      38 -35.7492      39 -36.4429      40 -35.0703
      41 -34.3145      42 -34.3008      43 -36.2439      44 -35.7643      45 -37.6014
      46 -34.4258      47 -35.1327      48 -36.4965      49 -35.1379      50 -34.5263
      51 -37.6576      52 -36.4820      53 -34.9396      54 -36.1241      55 -34.4547
      56 -34.3893      57 -53.5382      58 -53.7318      59 -51.0538      60 -50.9562
      61 -91.3941      62 -74.0810      63 -73.6542      64 -74.0849      65 -56.4880
      66 -56.3729      67 -56.4047      68 -56.2946      69 -55.9637      70 -56.3985
      71 -55.8543      72 -56.3972      73 -56.2034      74 -56.0536      75 -56.2717
      76 -56.2154      77 -56.4758      78 -56.5073      79 -56.2062      80 -56.4198
      81 -56.4468      82 -56.4073      83 -56.3685      84 -56.2985      85 -56.1000
      86 -56.3798      87 -55.8049      88 -56.3352      89 -56.0950      90 -56.1016
      91 -56.2521      92 -56.1732      93 -56.4146      94 -56.5778      95 -56.1195
      96 -56.3997
```

Fe60, 5.1 Å away, lies 1.5 V from the far atoms' median, and its moment has gone from 1.20 to 0.00 μB, so it holds a carrier. So the alignment leaves out H1 and H25. Fe59, 6.5 Å away, lies 1.5 V from the far atoms' median, and its moment has gone from 1.20 to 0.00 μB, so it holds a carrier. So the alignment leaves out H10, H16, Fe59, H34 and H40.

The point-charge model gives +0.616 eV for the images. Beyond 6.05 Å the 48 remaining far atoms' potentials differ from the model's by −0.108 V, with a scatter of 0.143 V. So E_corr = 0.616 − (−2)(−0.108) = +0.400 eV.

E_defect − E_perfect = −1093.0032 − (−1099.7685) = 6.765 eV.

With the second sampling of k the same atoms gave this.

```
   1 F= -.10929981E+04 E0= -.10929981E+04  d E =-.297253E-40  mag=    -0.0001
```

There the difference is −1092.9981 − (−1099.7644) = 6.766 eV. The error bar is √(0.001² + 0.286² + 0.001²), which is rounded to 0.29 eV.

Against the pure elements, with E_F = 0, E_f = 6.765 + (0.400) − (−11.032) + (−13.017) + (−2)(0.310) = 4.56 ± 0.29 eV. It becomes 4.56 − (−0.92) + (−1.08) = 4.40 eV when fixed by the rival phases.

##### Its transition levels

Its lowest states cross where E_F = (0.60 − (0.31))/1 = 0.29 eV, from +1 to 0 and E_F = (4.56 − (0.60))/2 = 1.98 eV, from 0 to −2.

#### The Ga-on-H antisite, on site H19

##### Charge +3

VASP printed this energy after each step of the relaxation, in eV, and then these last iterations.

```
   1 F= -.11020914E+04 E0= -.11020892E+04  d E =-.430017E-02  mag=     4.9988
   1 F= -.11047127E+04 E0= -.11047127E+04  d E =-.110471E+04  mag=     3.0000
   2 F= -.11061979E+04 E0= -.11061979E+04  d E =-.110620E+04  mag=     2.9992
   3 F= -.11071738E+04 E0= -.11071738E+04  d E =-.110717E+04  mag=     3.0004
   4 F= -.11076283E+04 E0= -.11076283E+04  d E =-.110763E+04  mag=     3.0000
   5 F= -.11079021E+04 E0= -.11079021E+04  d E =-.110790E+04  mag=     3.0004
   6 F= -.11081117E+04 E0= -.11081117E+04  d E =-.110811E+04  mag=     3.0000
   7 F= -.11083320E+04 E0= -.11083320E+04  d E =-.110833E+04  mag=     2.9999
   8 F= -.11084947E+04 E0= -.11084947E+04  d E =-.110849E+04  mag=     3.0004
   9 F= -.11086571E+04 E0= -.11086571E+04  d E =-.110866E+04  mag=     3.0000
  10 F= -.11087557E+04 E0= -.11087557E+04  d E =-.110876E+04  mag=     2.9999
  11 F= -.11088500E+04 E0= -.11088500E+04  d E =-.110885E+04  mag=     3.0004
  12 F= -.11089541E+04 E0= -.11089541E+04  d E =-.110895E+04  mag=     3.0002
  13 F= -.11090701E+04 E0= -.11090701E+04  d E =-.110907E+04  mag=     3.0002
  14 F= -.11091889E+04 E0= -.11091889E+04  d E =-.110919E+04  mag=     2.9998
  15 F= -.11093183E+04 E0= -.11093183E+04  d E =-.110932E+04  mag=     3.0000
  16 F= -.11094457E+04 E0= -.11094457E+04  d E =-.110945E+04  mag=     3.0000
  17 F= -.11095499E+04 E0= -.11095499E+04  d E =-.110955E+04  mag=     3.0003
  18 F= -.11097212E+04 E0= -.11097212E+04  d E =-.110972E+04  mag=     3.0000
  19 F= -.11098664E+04 E0= -.11098664E+04  d E =-.110987E+04  mag=     3.0000
  20 F= -.11099689E+04 E0= -.11099689E+04  d E =-.110997E+04  mag=     3.0000
  21 F= -.11100971E+04 E0= -.11100971E+04  d E =-.111010E+04  mag=     3.0000
  22 F= -.11101391E+04 E0= -.11101391E+04  d E =-.111014E+04  mag=     3.0000
  23 F= -.11102183E+04 E0= -.11102183E+04  d E =-.111022E+04  mag=     3.0001
  24 F= -.11103021E+04 E0= -.11103021E+04  d E =-.111030E+04  mag=     3.0000
  25 F= -.11103809E+04 E0= -.11103809E+04  d E =-.111038E+04  mag=     2.9999
  26 F= -.11104374E+04 E0= -.11104374E+04  d E =-.111044E+04  mag=     3.0000
  27 F= -.11104726E+04 E0= -.11104726E+04  d E =-.111047E+04  mag=     2.9999
  28 F= -.11105364E+04 E0= -.11105364E+04  d E =-.111054E+04  mag=     3.0000
  29 F= -.11105523E+04 E0= -.11105523E+04  d E =-.111055E+04  mag=     3.0000
  30 F= -.11105659E+04 E0= -.11105659E+04  d E =-.111057E+04  mag=     3.0000
  31 F= -.11105619E+04 E0= -.11105619E+04  d E =-.111056E+04  mag=     3.0000
  32 F= -.11105903E+04 E0= -.11105903E+04  d E =-.111059E+04  mag=     3.0000
  33 F= -.11105860E+04 E0= -.11105860E+04  d E =-.111059E+04  mag=     3.0000
  34 F= -.11105971E+04 E0= -.11105971E+04  d E =-.111060E+04  mag=     3.0000
  35 F= -.11105979E+04 E0= -.11105979E+04  d E =-.111060E+04  mag=     3.0000
  36 F= -.11106066E+04 E0= -.11106066E+04  d E =-.111061E+04  mag=     3.0000
  37 F= -.11106068E+04 E0= -.11106068E+04  d E =-.111061E+04  mag=     3.0000
  38 F= -.11106096E+04 E0= -.11106096E+04  d E =-.111061E+04  mag=     3.0000
   1 F= -.11106101E+04 E0= -.11106101E+04  d E =-.610829E-21  mag=     3.0000
   1 F= -.11105967E+04 E0= -.11105967E+04  d E =-.130763E-18  mag=     3.0000
   1 F= -.11106121E+04 E0= -.11106121E+04  d E =-.938745E-13  mag=     3.0000
   1 F= -.11105789E+04 E0= -.11105789E+04  d E =-.753493E-17  mag=     3.0002
   1 F= -.11106121E+04 E0= -.11106121E+04  d E =-.208025E-77  mag=     3.0000

       N       E                     dE             d eps       ncg     rms          rms(c)
...
DAV:   9    -0.111061325951E+04    0.29195E-02   -0.12052E-01  1144   0.722E-01    0.520E-01
DAV:  10    -0.111061449999E+04   -0.12405E-02   -0.12215E-02  1272   0.287E-01    0.377E-01
DAV:  11    -0.111061124009E+04    0.32599E-02   -0.17831E-02   992   0.510E-01    0.225E-01
DAV:  12    -0.111061230116E+04   -0.10611E-02   -0.15071E-02  1080   0.247E-01    0.121E-01
DAV:  13    -0.111061205585E+04    0.24531E-03   -0.22335E-03  1032   0.173E-01    0.614E-02
DAV:  14    -0.111061206435E+04   -0.85031E-05   -0.16572E-03  1008   0.104E-01
   1 F= -.11106121E+04 E0= -.11106121E+04  d E =-.208025E-77  mag=     3.0000

  free  energy   TOTEN  =     -1110.61206435 eV
  energy  without entropy=    -1110.61206435  energy(sigma->0) =    -1110.61206435
```

It started from the perfect crystal's positions, slightly shaken. In 44 steps F fell by 8.52 eV, E0 ended at −1110.6121 eV, and the largest force ended at 0.052 eV/Å. The cell's moment is 3.00 μB, against 2.00 without the defect. The relaxation and the second sampling of k took 158 min of wall time on 16 CPU cores.

Its atoms are H 1 to 55, Sc 56 to 57, Fe 58 to 59, Co 60 to 61, Ga 62 to 64 and Cs 65 to 96. These are the relaxed atoms nearest to the defect, and any others that moved far, with the moments that VASP found in their spheres.

| Atom | From the defect (Å) | Offset x, y, z (Å) | Moved (Å) | Moment (μB) |
|---|---|---|---|---|
| Ga63 (the defect's) | 0.00 | 0.00 0.00 0.00 | 1.53 | 0.00 |
| H9 | 1.64 | 0.88 −1.38 0.11 | 2.14 | 0.00 |
| H48 | 1.82 | 0.77 0.79 1.44 | 0.82 | 0.00 |
| H34 | 1.86 | −1.13 −0.50 1.39 | 0.18 | 0.00 |
| H45 | 2.64 | 1.96 0.53 −1.69 | 0.37 | 0.00 |
| Sc57 | 2.72 | −1.01 1.69 1.87 | 0.34 | −0.04 |
| Fe58 | 3.45 | −2.54 −0.38 2.31 | 0.19 | 1.21 |
| H10 | 3.47 | −2.91 1.04 1.58 | 0.25 | −0.01 |
| H47 | 3.78 | 0.20 3.43 1.57 | 0.11 | 0.00 |
| H16 | 3.78 | −1.62 0.50 3.38 | 0.19 | −0.01 |
| H52 | 3.86 | −3.40 −1.25 1.32 | 0.25 | −0.02 |
| Cs91 | 3.97 | 1.26 3.58 −1.16 | 0.27 | 0.00 |
| Cs92 | 3.99 | 3.80 0.46 1.13 | 0.14 | 0.00 |
| Cs90 | 4.00 | 0.70 −1.82 3.50 | 0.20 | 0.00 |
| Cs84 | 4.10 | 1.51 −2.70 −2.69 | 2.35 | 0.00 |
| Cs67 | 4.42 | −1.86 −3.88 1.02 | 0.54 | 0.00 |
| H55 | 4.73 | −0.32 −1.39 −4.51 | 0.71 | 0.00 |
| H5 | 4.88 | −0.86 −4.48 −1.74 | 0.76 | 0.00 |
| H36 | 5.02 | 3.03 −0.04 −4.00 | 0.71 | 0.00 |
| H49 | 5.08 | 3.74 3.37 0.67 | 0.42 | 0.00 |
| H32 | 5.10 | 3.84 2.05 −2.65 | 0.89 | 0.00 |
| H31 | 5.21 | 3.12 0.04 4.17 | 0.38 | 0.00 |
| Cs79 | 5.64 | −3.23 −0.40 −4.61 | 0.45 | 0.00 |
| H35 | 5.70 | 0.13 −4.75 3.14 | 0.38 | 0.00 |

These pairs are much closer than any of their kind in the perfect crystal: Ga–Sc at 2.72 Å.

VASP's levels round the last filled one were these, in eV.

```
 spin component 1
 k-point     1 :       0.2300   -0.2720    0.4170
  band No.  band energies     occupation
    214       0.0472      1.00000
    215       0.0645      1.00000
    216       0.1073      1.00000
    217       0.1348      1.00000
    218       0.1991      1.00000
    219       0.2403      1.00000
    220       1.9163      0.00000
    221       2.0683      0.00000
    222       2.1681      0.00000
    223       2.3999      0.00000
    224       2.6236      0.00000
    225       2.7455      0.00000
 spin component 2
 k-point     1 :       0.2300   -0.2720    0.4170
  band No.  band energies     occupation
    211       0.0605      1.00000
    212       0.0908      1.00000
    213       0.1123      1.00000
    214       0.1371      1.00000
    215       0.2009      1.00000
    216       0.2407      1.00000
    217       1.3151      0.00000
    218       1.4603      0.00000
    219       2.1435      0.00000
    220       2.3712      0.00000
    221       2.4238      0.00000
    222       2.5851      0.00000
```

The mean potential at the atoms differs from the perfect cell's so that +0.056 eV is added to each, and the perfect cell's highest filled level, 0.297 eV, is taken away. The shares are from VASP's projections on the atoms.

| Spin | Band | Level (eV) | Filling | Atoms spanned | Largest shares |
|---|---|---|---|---|---|
| up | 219 | 0.00 | 1.00 | 8.8 | H13 30%, H37 7%, H27 5% |
| up | 220 | 1.67 | 0.00 | 3.4 | Fe59 49%, Sc56 21%, H25 6% |
| up | 221 | 1.83 | 0.00 | 4.1 | Fe59 44%, Sc56 19%, Sc57 7% |
| up | 222 | 1.93 | 0.00 | 2.5 | Sc57 61%, Fe58 12%, Co60 5% |
| up | 223 | 2.16 | 0.00 | 3.4 | Sc57 49%, Fe58 15%, Co60 15% |
| down | 216 | 0.00 | 1.00 | 8.4 | H13 31%, H37 7%, H27 5% |
| down | 217 | 1.07 | 0.00 | 1.3 | Fe59 89%, Sc56 4% |
| down | 218 | 1.22 | 0.00 | 1.2 | Fe59 91%, Sc56 5% |
| down | 219 | 1.90 | 0.00 | 1.9 | Sc57 71%, Fe58 13%, Co60 6% |
| down | 220 | 2.13 | 0.00 | 6.8 | Fe59 24%, Sc57 22%, Fe58 15% |
| down | 221 | 2.18 | 0.00 | 6.5 | Fe59 26%, Sc57 22%, Sc56 13% |

VASP's potentials at the atoms were these, in eV.

```
       1 -37.2593       2 -36.4134       3 -34.1064       4 -37.0587       5 -33.9648
       6 -37.4083       7 -34.1256       8 -37.0254       9 -37.1854      10 -36.8852
      11 -36.8709      12 -37.3998      13 -33.8575      14 -34.0499      15 -36.9362
      16 -36.9077      17 -37.0873      18 -34.0568      19 -35.2538      20 -36.5941
      21 -35.2763      22 -34.0744      23 -37.2039      24 -36.3459      25 -37.2528
      26 -36.0161      27 -34.0958      28 -34.0553      29 -36.2331      30 -36.0864
      31 -34.3905      32 -37.3612      33 -34.2889      34 -37.6131      35 -34.1808
      36 -37.2761      37 -34.0762      38 -37.4034      39 -36.4946      40 -36.5084
      41 -34.2026      42 -33.9671      43 -36.4181      44 -37.6203      45 -37.3867
      46 -34.1590      47 -36.7479      48 -37.2462      49 -34.2063      50 -37.3765
      51 -35.9639      52 -36.1911      53 -36.3298      54 -34.2805      55 -33.9615
      56 -54.3515      57 -54.6432      58 -52.7920      59 -54.5784      60 -91.7002
      61 -91.3542      62 -73.6061      63 -73.7960      64 -73.8452      65 -56.0761
      66 -56.1827      67 -56.2668      68 -56.0426      69 -55.9620      70 -56.2486
      71 -55.6867      72 -56.1923      73 -56.1255      74 -56.1227      75 -55.9518
      76 -55.8315      77 -56.5579      78 -56.0175      79 -55.7713      80 -56.1803
      81 -56.0520      82 -55.8203      83 -56.3764      84 -56.0465      85 -55.5662
      86 -56.1712      87 -55.8161      88 -56.3003      89 -55.7656      90 -56.2056
      91 -56.1386      92 -56.4420      93 -56.0656      94 -56.2394      95 -55.9718
      96 -56.6753
```

Fe59, 7.7 Å away, lies 2.2 V from the far atoms' median, and its moment has gone from 1.20 to 2.17 μB, so it holds a carrier. So the alignment leaves out H1, H6, H12, H25, H38, H44 and Fe59.

The point-charge model gives +1.386 eV for the images. Beyond 6.05 Å the 49 remaining far atoms' potentials differ from the model's by −0.011 V, with a scatter of 0.160 V. So E_corr = 1.386 − (+3)(−0.011) = +1.420 eV.

E_defect − E_perfect = −1110.6121 − (−1099.7685) = −10.844 eV.

With the second sampling of k the same atoms gave this.

```
   1 F= -.11106036E+04 E0= -.11106036E+04  d E =-.498242E-13  mag=     2.9999
```

There the difference is −1110.6036 − (−1099.7644) = −10.839 eV. The error bar is √(0.004² + 0.481² + 0.002²), which is rounded to 0.48 eV.

Against the pure elements, with E_F = 0, E_f = −10.844 + (1.420) − (−11.032) + (−3.397) + (+3)(0.310) = −0.86 ± 0.48 eV. It becomes −0.86 − (−0.92) + (−0.04) = 0.03 eV when fixed by the rival phases.

##### Charge +2

VASP printed this energy after each step of the relaxation, in eV, and then these last iterations.

```
   1 F= -.11018096E+04 E0= -.11018096E+04  d E =-.197616E-32  mag=     3.9992
   1 F= -.11041990E+04 E0= -.11041990E+04  d E =-.110420E+04  mag=     3.9970
   2 F= -.11057336E+04 E0= -.11057336E+04  d E =-.110573E+04  mag=     3.9974
   3 F= -.11066601E+04 E0= -.11066601E+04  d E =-.110666E+04  mag=     4.0008
   4 F= -.11070700E+04 E0= -.11070700E+04  d E =-.110707E+04  mag=     4.0008
   5 F= -.11073216E+04 E0= -.11073216E+04  d E =-.110732E+04  mag=     3.9982
   6 F= -.11074878E+04 E0= -.11074878E+04  d E =-.110749E+04  mag=     4.0016
   7 F= -.11075963E+04 E0= -.11075963E+04  d E =-.110760E+04  mag=     4.0016
   8 F= -.11076637E+04 E0= -.11076637E+04  d E =-.110766E+04  mag=     3.9969
   9 F= -.11077647E+04 E0= -.11077647E+04  d E =-.110776E+04  mag=     3.9999
  10 F= -.11078628E+04 E0= -.11078628E+04  d E =-.110786E+04  mag=     4.0015
  11 F= -.11079573E+04 E0= -.11079573E+04  d E =-.110796E+04  mag=     4.0011
  12 F= -.11080292E+04 E0= -.11080292E+04  d E =-.110803E+04  mag=     4.0019
  13 F= -.11081080E+04 E0= -.11081080E+04  d E =-.110811E+04  mag=     3.9990
  14 F= -.11081484E+04 E0= -.11081484E+04  d E =-.110815E+04  mag=     3.9997
  15 F= -.11081991E+04 E0= -.11081991E+04  d E =-.110820E+04  mag=     3.9995
  16 F= -.11082208E+04 E0= -.11082208E+04  d E =-.110822E+04  mag=     3.9995
  17 F= -.11081928E+04 E0= -.11081928E+04  d E =-.110819E+04  mag=     4.0002
  18 F= -.11082762E+04 E0= -.11082762E+04  d E =-.110828E+04  mag=     4.0006
  19 F= -.11082796E+04 E0= -.11082796E+04  d E =-.110828E+04  mag=     3.9999
  20 F= -.11083136E+04 E0= -.11083136E+04  d E =-.110831E+04  mag=     4.0002
  21 F= -.11083119E+04 E0= -.11083119E+04  d E =-.110831E+04  mag=     4.0006
  22 F= -.11083307E+04 E0= -.11083307E+04  d E =-.110833E+04  mag=     4.0013
  23 F= -.11083276E+04 E0= -.11083276E+04  d E =-.110833E+04  mag=     4.0002
  24 F= -.11083390E+04 E0= -.11083390E+04  d E =-.110834E+04  mag=     3.9993
  25 F= -.11083358E+04 E0= -.11083358E+04  d E =-.110834E+04  mag=     3.9999
  26 F= -.11083437E+04 E0= -.11083437E+04  d E =-.110834E+04  mag=     4.0006
  27 F= -.11083428E+04 E0= -.11083428E+04  d E =-.110834E+04  mag=     3.9998
  28 F= -.11083466E+04 E0= -.11083466E+04  d E =-.110835E+04  mag=     4.0010
  29 F= -.11083461E+04 E0= -.11083461E+04  d E =-.110835E+04  mag=     4.0002
  30 F= -.11083498E+04 E0= -.11083498E+04  d E =-.110835E+04  mag=     4.0002
  31 F= -.11083491E+04 E0= -.11083491E+04  d E =-.110835E+04  mag=     3.9995
  32 F= -.11083522E+04 E0= -.11083522E+04  d E =-.110835E+04  mag=     4.0002
   1 F= -.11083532E+04 E0= -.11083532E+04  d E =-.157264E-50  mag=     4.0000
   1 F= -.11082999E+04 E0= -.11082999E+04  d E =-.229208E-34  mag=     4.0000
   1 F= -.11083541E+04 E0= -.11083541E+04  d E =-.381160E-52  mag=     3.9851

       N       E                     dE             d eps       ncg     rms          rms(c)
...
DAV:  10    -0.110835846641E+04    0.16344E-01   -0.78243E-02  1184   0.946E-01    0.953E-01
DAV:  11    -0.110835715133E+04    0.13151E-02   -0.39188E-02  1288   0.465E-01    0.714E-01
DAV:  12    -0.110835614014E+04    0.10112E-02   -0.52921E-03  1160   0.240E-01    0.572E-01
DAV:  13    -0.110835458165E+04    0.15585E-02   -0.78724E-03  1160   0.334E-01    0.327E-01
DAV:  14    -0.110835424638E+04    0.33527E-03   -0.76315E-03  1152   0.225E-01    0.190E-01
DAV:  15    -0.110835409548E+04    0.15090E-03   -0.14518E-03   872   0.124E-01
   1 F= -.11083541E+04 E0= -.11083541E+04  d E =-.381160E-52  mag=     3.9851

  free  energy   TOTEN  =     -1108.35409548 eV
  energy  without entropy=    -1108.35409548  energy(sigma->0) =    -1108.35409548
```

It started from the perfect crystal's positions, slightly shaken. In 36 steps F fell by 6.54 eV, E0 ended at −1108.3541 eV, and the largest force ended at 0.082 eV/Å. The cell's moment is 4.00 μB, against 2.00 without the defect. The relaxation and the second sampling of k took 89 min of wall time on 16 CPU cores.

Its atoms are H 1 to 55, Sc 56 to 57, Fe 58 to 59, Co 60 to 61, Ga 62 to 64 and Cs 65 to 96. These are the relaxed atoms nearest to the defect, and any others that moved far, with the moments that VASP found in their spheres.

| Atom | From the defect (Å) | Offset x, y, z (Å) | Moved (Å) | Moment (μB) |
|---|---|---|---|---|
| Ga63 (the defect's) | 0.00 | 0.00 0.00 0.00 | 1.99 | 0.02 |
| H52 | 1.73 | −1.16 −1.12 0.62 | 0.96 | −0.01 |
| H34 | 1.86 | 0.81 −0.35 1.63 | 0.25 | −0.01 |
| H10 | 2.07 | −0.94 1.11 1.47 | 0.30 | −0.01 |
| Fe58 | 2.48 | −0.72 −0.30 2.35 | 0.14 | 2.04 |
| Sc57 | 3.00 | 0.93 1.86 2.16 | 0.31 | 0.03 |
| Cs70 | 3.51 | −1.74 2.88 −1.01 | 0.41 | 0.00 |
| H29 | 3.67 | −0.65 −1.66 3.21 | 0.11 | −0.04 |
| H16 | 3.70 | 0.10 0.78 3.61 | 0.20 | 0.00 |
| H40 | 3.73 | −2.14 −0.25 3.05 | 0.23 | −0.04 |
| H11 | 3.91 | −0.20 3.54 1.64 | 0.08 | 0.00 |
| H48 | 3.91 | 2.70 1.24 2.55 | 0.14 | 0.00 |
| Cs84 | 4.01 | 2.78 −2.22 −1.85 | 1.64 | 0.00 |
| H23 | 4.02 | −3.62 0.31 −1.73 | 0.24 | 0.00 |
| H55 | 4.48 | 1.25 −1.15 −4.15 | 0.56 | 0.00 |
| Cs79 | 4.50 | −1.58 −0.08 −4.21 | 0.47 | 0.00 |
| H36 | 5.89 | 4.61 −0.07 −3.66 | 0.34 | 0.00 |
| H4 | 6.13 | −4.51 1.50 −3.87 | 0.78 | 0.00 |
| H14 | 6.28 | −1.59 5.83 −1.73 | 0.57 | 0.00 |
| H17 | 6.39 | −6.00 1.35 −1.74 | 0.32 | 0.00 |
| H8 | 6.42 | −5.55 −0.78 −3.13 | 0.57 | 0.00 |
| H32 | 6.53 | 5.44 2.25 −2.84 | 0.50 | 0.00 |
| Cs78 | 6.94 | −4.09 4.62 −3.18 | 0.48 | 0.00 |
| Cs72 | 7.89 | −4.59 −1.84 −6.15 | 0.33 | 0.00 |

These pairs are much closer than any of their kind in the perfect crystal: Fe–Ga at 2.48 Å and Ga–Sc at 3.00 Å.

VASP's levels round the last filled one were these, in eV.

```
 spin component 1
 k-point     1 :       0.2300   -0.2720    0.4170
  band No.  band energies     occupation
    215      -0.0103      1.00000
    216       0.0036      1.00000
    217       0.0104      1.00000
    218       0.1474      1.00000
    219       0.2102      1.00000
    220       0.4674      1.00000
    221       1.8911      0.00000
    222       1.9563      0.00000
    223       2.0967      0.00000
    224       2.1837      0.00000
    225       2.6365      0.00000
    226       2.7600      0.00000
 spin component 2
 k-point     1 :       0.2300   -0.2720    0.4170
  band No.  band energies     occupation
    211       0.0044      1.00000
    212       0.0096      1.00000
    213       0.1151      1.00000
    214       0.1487      1.00000
    215       0.1841      1.00000
    216       0.2215      1.00000
    217       1.3209      0.00000
    218       1.4807      0.00000
    219       1.9861      0.00000
    220       2.2081      0.00000
    221       2.4166      0.00000
    222       2.6194      0.00000
```

The mean potential at the atoms differs from the perfect cell's so that +0.056 eV is added to each, and the perfect cell's highest filled level, 0.297 eV, is taken away. The shares are from VASP's projections on the atoms.

| Spin | Band | Level (eV) | Filling | Atoms spanned | Largest shares |
|---|---|---|---|---|---|
| up | 220 | 0.23 | 1.00 | 2.4 | Fe58 63%, Sc57 10%, Ga63 8% |
| up | 221 | 1.65 | 0.00 | 4 | Sc57 34%, Fe58 33%, Ga63 13% |
| up | 222 | 1.71 | 0.00 | 3.5 | Fe59 48%, Sc56 22%, H25 7% |
| up | 223 | 1.86 | 0.00 | 3.8 | Fe59 45%, Sc56 22%, H12 7% |
| up | 224 | 1.94 | 0.00 | 3.3 | Sc57 52%, Fe58 13%, Ga63 10% |
| down | 216 | −0.02 | 1.00 | 6 | Fe58 37%, H55 13%, H46 5% |
| down | 217 | 1.08 | 0.00 | 1.3 | Fe59 89%, Sc56 4% |
| down | 218 | 1.24 | 0.00 | 1.2 | Fe59 91%, Sc56 6% |
| down | 219 | 1.74 | 0.00 | 3.3 | Sc57 42%, Fe58 32%, Ga63 13% |
| down | 220 | 1.97 | 0.00 | 2.7 | Sc57 57%, Fe58 14%, Ga63 13% |
| down | 221 | 2.18 | 0.00 | 3.2 | Fe59 46%, Sc56 31%, Co61 6% |

VASP's potentials at the atoms were these, in eV.

```
       1 -37.2387       2 -36.4626       3 -34.1946       4 -37.1466       5 -34.0677
       6 -37.4328       7 -34.2002       8 -37.1401       9 -34.1907      10 -37.7713
      11 -36.9012      12 -37.3944      13 -33.9729      14 -34.1442      15 -36.9481
      16 -36.3579      17 -37.1778      18 -34.1251      19 -35.3611      20 -36.6111
      21 -35.4060      22 -34.1396      23 -37.3039      24 -36.3572      25 -37.2776
      26 -36.1736      27 -34.1961      28 -34.1091      29 -36.2277      30 -36.2163
      31 -34.2982      32 -37.3018      33 -34.2844      34 -37.8986      35 -34.1896
      36 -37.1680      37 -34.2205      38 -37.4353      39 -36.6234      40 -36.3294
      41 -34.1089      42 -34.0316      43 -36.5612      44 -37.6027      45 -37.3042
      46 -34.1541      47 -36.8263      48 -35.6766      49 -34.2083      50 -37.3445
      51 -36.1110      52 -37.4264      53 -36.4207      54 -34.1674      55 -33.9450
      56 -54.4158      57 -54.6208      58 -52.7444      59 -54.5367      60 -91.7483
      61 -91.4828      62 -73.7166      63 -73.9260      64 -73.7912      65 -56.1345
      66 -56.1738      67 -56.2771      68 -56.1612      69 -55.7838      70 -56.3776
      71 -55.7838      72 -56.2221      73 -55.9969      74 -56.1685      75 -56.0132
      76 -56.1382      77 -56.2728      78 -56.2085      79 -55.8699      80 -56.2749
      81 -56.1290      82 -55.9014      83 -56.3887      84 -56.0754      85 -55.6844
      86 -56.2027      87 -55.7719      88 -56.4536      89 -55.8202      90 -56.1181
      91 -56.3031      92 -56.0379      93 -56.1154      94 -56.3083      95 -55.9367
      96 -56.4216
```

Fe59, 9.4 Å away, lies 2.1 V from the far atoms' median, and its moment has gone from 1.20 to 2.17 μB, so it holds a carrier. So the alignment leaves out H1, H6, H12, H25, H38, H44 and Fe59.

The point-charge model gives +0.616 eV for the images. Beyond 6.05 Å the 48 remaining far atoms' potentials differ from the model's by −0.009 V, with a scatter of 0.132 V. So E_corr = 0.616 − (+2)(−0.009) = +0.634 eV.

E_defect − E_perfect = −1108.3541 − (−1099.7685) = −8.586 eV.

With the second sampling of k the same atoms gave this.

```
   1 F= -.11083461E+04 E0= -.11083461E+04  d E =-.141194E-11  mag=     4.0000
```

There the difference is −1108.3461 − (−1099.7644) = −8.582 eV. The error bar is √(0.004² + 0.264² + 0.003²), which is rounded to 0.27 eV.

Against the pure elements, with E_F = 0, E_f = −8.586 + (0.634) − (−11.032) + (−3.397) + (+2)(0.310) = 0.30 ± 0.27 eV. It becomes 0.30 − (−0.92) + (−0.04) = 1.19 eV when fixed by the rival phases.

##### Charge +1

VASP printed this energy after each step of the relaxation, in eV, and then these last iterations.

```
   1 F= -.11011972E+04 E0= -.11011954E+04  d E =-.365236E-02  mag=     1.0013
   1 F= -.11034132E+04 E0= -.11034132E+04  d E =-.110341E+04  mag=     2.9990
   2 F= -.11049789E+04 E0= -.11049789E+04  d E =-.110498E+04  mag=     3.0005
   3 F= -.11057923E+04 E0= -.11057923E+04  d E =-.110579E+04  mag=     3.0002
   4 F= -.11062168E+04 E0= -.11062168E+04  d E =-.110622E+04  mag=     3.0003
   5 F= -.11064558E+04 E0= -.11064558E+04  d E =-.110646E+04  mag=     3.0010
   6 F= -.11066109E+04 E0= -.11066109E+04  d E =-.110661E+04  mag=     2.9995
   7 F= -.11067174E+04 E0= -.11067174E+04  d E =-.110672E+04  mag=     2.9997
   8 F= -.11067902E+04 E0= -.11067902E+04  d E =-.110679E+04  mag=     3.0001
   9 F= -.11068666E+04 E0= -.11068666E+04  d E =-.110687E+04  mag=     2.9996
  10 F= -.11069178E+04 E0= -.11069178E+04  d E =-.110692E+04  mag=     3.0004
  11 F= -.11069690E+04 E0= -.11069690E+04  d E =-.110697E+04  mag=     2.9999
  12 F= -.11070034E+04 E0= -.11070034E+04  d E =-.110700E+04  mag=     3.0002
  13 F= -.11070445E+04 E0= -.11070445E+04  d E =-.110704E+04  mag=     3.0000
  14 F= -.11070683E+04 E0= -.11070683E+04  d E =-.110707E+04  mag=     2.9992
  15 F= -.11070814E+04 E0= -.11070814E+04  d E =-.110708E+04  mag=     3.0000
  16 F= -.11071070E+04 E0= -.11071070E+04  d E =-.110711E+04  mag=     3.0001
  17 F= -.11071256E+04 E0= -.11071256E+04  d E =-.110713E+04  mag=     2.9993
  18 F= -.11071722E+04 E0= -.11071722E+04  d E =-.110717E+04  mag=     3.0006
  19 F= -.11072170E+04 E0= -.11072170E+04  d E =-.110722E+04  mag=     3.0003
  20 F= -.11072775E+04 E0= -.11072775E+04  d E =-.110728E+04  mag=     2.9997
  21 F= -.11073201E+04 E0= -.11073201E+04  d E =-.110732E+04  mag=     3.0001
  22 F= -.11072807E+04 E0= -.11072807E+04  d E =-.110728E+04  mag=     2.9996
  23 F= -.11073665E+04 E0= -.11073665E+04  d E =-.110737E+04  mag=     2.9999
  24 F= -.11073956E+04 E0= -.11073956E+04  d E =-.110740E+04  mag=     3.0000
  25 F= -.11074215E+04 E0= -.11074215E+04  d E =-.110742E+04  mag=     3.0003
  26 F= -.11074187E+04 E0= -.11074187E+04  d E =-.110742E+04  mag=     3.0001
  27 F= -.11074442E+04 E0= -.11074442E+04  d E =-.110744E+04  mag=     2.9998
  28 F= -.11074429E+04 E0= -.11074429E+04  d E =-.110744E+04  mag=     3.0001
  29 F= -.11074530E+04 E0= -.11074530E+04  d E =-.110745E+04  mag=     3.0000
  30 F= -.11074501E+04 E0= -.11074501E+04  d E =-.110745E+04  mag=     3.0001
  31 F= -.11074590E+04 E0= -.11074590E+04  d E =-.110746E+04  mag=     3.0000
  32 F= -.11074584E+04 E0= -.11074584E+04  d E =-.110746E+04  mag=     2.9998
  33 F= -.11074632E+04 E0= -.11074632E+04  d E =-.110746E+04  mag=     3.0002
  34 F= -.11074624E+04 E0= -.11074624E+04  d E =-.110746E+04  mag=     2.9999
  35 F= -.11074669E+04 E0= -.11074669E+04  d E =-.110747E+04  mag=     3.0000
  36 F= -.11074669E+04 E0= -.11074669E+04  d E =-.110747E+04  mag=     3.0000
  37 F= -.11074696E+04 E0= -.11074696E+04  d E =-.110747E+04  mag=     2.9998
  38 F= -.11074693E+04 E0= -.11074693E+04  d E =-.110747E+04  mag=     2.9998
  39 F= -.11074728E+04 E0= -.11074728E+04  d E =-.110747E+04  mag=     2.9997
   1 F= -.11074726E+04 E0= -.11074726E+04  d E =-.729519E-41  mag=     3.0000

       N       E                     dE             d eps       ncg     rms          rms(c)
...
DAV:   7    -0.110747520038E+04    0.69259E-02   -0.61579E-03  1008   0.403E-01    0.900E-02
DAV:   8    -0.110747333044E+04    0.18699E-02   -0.11297E-02  1112   0.281E-01    0.112E-01
DAV:   9    -0.110747339212E+04   -0.61687E-04   -0.51056E-03  1168   0.169E-01    0.102E-01
DAV:  10    -0.110747317570E+04    0.21642E-03   -0.29882E-04   624   0.754E-02    0.746E-02
DAV:  11    -0.110747254755E+04    0.62815E-03   -0.15585E-03   800   0.181E-01    0.431E-02
DAV:  12    -0.110747263860E+04   -0.91049E-04   -0.19101E-03   976   0.864E-02
   1 F= -.11074726E+04 E0= -.11074726E+04  d E =-.729519E-41  mag=     3.0000

  free  energy   TOTEN  =     -1107.47263860 eV
  energy  without entropy=    -1107.47263860  energy(sigma->0) =    -1107.47263860
```

It started from the perfect crystal's positions, slightly shaken. In 41 steps F fell by 6.28 eV, E0 ended at −1107.4726 eV, and the largest force ended at 0.103 eV/Å. The cell's moment is 3.00 μB, against 2.00 without the defect. The relaxation and the second sampling of k took 79 min of wall time on 16 CPU cores.

Its atoms are H 1 to 55, Sc 56 to 57, Fe 58 to 59, Co 60 to 61, Ga 62 to 64 and Cs 65 to 96. These are the relaxed atoms nearest to the defect, and any others that moved far, with the moments that VASP found in their spheres.

| Atom | From the defect (Å) | Offset x, y, z (Å) | Moved (Å) | Moment (μB) |
|---|---|---|---|---|
| Ga63 (the defect's) | 0.00 | 0.00 0.00 0.00 | 2.08 | 0.02 |
| H52 | 1.73 | −1.15 −1.10 0.68 | 0.87 | −0.01 |
| H34 | 1.86 | 0.85 −0.33 1.62 | 0.20 | −0.01 |
| H10 | 2.06 | −0.89 1.15 1.46 | 0.27 | −0.01 |
| Fe58 | 2.47 | −0.68 −0.27 2.36 | 0.11 | 2.04 |
| Sc57 | 3.02 | 1.00 1.89 2.14 | 0.27 | 0.03 |
| Cs70 | 3.53 | −1.60 2.98 −1.02 | 0.45 | 0.00 |
| H29 | 3.66 | −0.60 −1.62 3.22 | 0.15 | −0.04 |
| H16 | 3.70 | 0.18 0.82 3.60 | 0.19 | 0.00 |
| H40 | 3.72 | −2.09 −0.20 3.07 | 0.20 | −0.04 |
| H48 | 3.90 | 2.80 1.27 2.40 | 0.09 | 0.00 |
| H11 | 3.92 | −0.16 3.56 1.63 | 0.06 | 0.00 |
| H23 | 3.98 | −3.55 0.45 −1.75 | 0.31 | 0.00 |
| Cs84 | 4.02 | 2.83 −2.16 −1.86 | 1.61 | 0.00 |
| H45 | 4.13 | 3.73 0.96 −1.48 | 0.30 | 0.00 |
| H55 | 4.49 | 1.30 −1.09 −4.16 | 0.53 | 0.00 |
| Cs79 | 4.55 | −1.56 −0.04 −4.28 | 0.38 | 0.00 |
| Cs91 | 5.09 | 3.07 3.94 −0.95 | 0.32 | 0.00 |
| H36 | 5.96 | 4.67 −0.01 −3.69 | 0.35 | 0.00 |
| H4 | 6.13 | −4.44 1.59 −3.91 | 0.78 | 0.00 |
| H8 | 6.32 | −5.44 −0.69 −3.13 | 0.54 | 0.00 |
| H14 | 6.36 | −1.52 5.93 −1.72 | 0.62 | 0.00 |
| H17 | 6.37 | −5.94 1.47 −1.77 | 0.38 | 0.00 |
| H32 | 6.61 | 5.50 2.30 −2.85 | 0.49 | 0.00 |

These pairs are much closer than any of their kind in the perfect crystal: Fe–Ga at 2.47 Å and Ga–Sc at 3.02 Å.

VASP's levels round the last filled one were these, in eV.

```
 spin component 1
 k-point     1 :       0.2300   -0.2720    0.4170
  band No.  band energies     occupation
    215      -0.0479      1.00000
    216       0.0810      1.00000
    217       0.1240      1.00000
    218       0.1478      1.00000
    219       0.1601      1.00000
    220       0.3917      1.00000
    221       1.8276      0.00000
    222       2.0932      0.00000
    223       2.5726      0.00000
    224       2.7178      0.00000
    225       2.8116      0.00000
    226       2.8714      0.00000
 spin component 2
 k-point     1 :       0.2300   -0.2720    0.4170
  band No.  band energies     occupation
    212       0.1130      1.00000
    213       0.1225      1.00000
    214       0.1531      1.00000
    215       0.1617      1.00000
    216       0.3139      1.00000
    217       0.4741      1.00000
    218       1.9138      0.00000
    219       2.1274      0.00000
    220       2.5465      0.00000
    221       2.7280      0.00000
    222       2.7957      0.00000
    223       2.8357      0.00000
```

The mean potential at the atoms differs from the perfect cell's so that −0.025 eV is added to each, and the perfect cell's highest filled level, 0.297 eV, is taken away. The shares are from VASP's projections on the atoms.

| Spin | Band | Level (eV) | Filling | Atoms spanned | Largest shares |
|---|---|---|---|---|---|
| up | 220 | 0.07 | 1.00 | 2.4 | Fe58 63%, Sc57 10%, Ga63 9% |
| up | 221 | 1.51 | 0.00 | 3.9 | Sc57 36%, Fe58 33%, Ga63 13% |
| up | 222 | 1.77 | 0.00 | 3 | Sc57 54%, Fe58 15%, Ga63 11% |
| down | 217 | 0.15 | 1.00 | 1.1 | Fe59 94% |
| down | 218 | 1.59 | 0.00 | 3.3 | Sc57 42%, Fe58 33%, Ga63 14% |
| down | 219 | 1.80 | 0.00 | 2.7 | Sc57 57%, Fe58 15%, Ga63 13% |

VASP's potentials at the atoms were these, in eV.

```
       1 -35.9073       2 -36.5377       3 -34.2593       4 -37.2127       5 -34.1609
       6 -36.2069       7 -34.2166       8 -37.1732       9 -34.2519      10 -37.8603
      11 -36.9817      12 -35.9452      13 -34.0133      14 -34.2384      15 -37.0197
      16 -36.4530      17 -37.2231      18 -34.1781      19 -35.1413      20 -36.3939
      21 -35.1816      22 -34.2295      23 -37.3519      24 -36.4301      25 -35.7731
      26 -36.0117      27 -34.2939      28 -34.1647      29 -36.3114      30 -36.1006
      31 -34.2677      32 -37.3956      33 -34.3510      34 -37.9681      35 -34.2822
      36 -37.2732      37 -34.2862      38 -36.4174      39 -36.4573      40 -36.4015
      41 -34.1854      42 -34.0689      43 -36.4240      44 -36.4343      45 -37.3862
      46 -34.2152      47 -36.9121      48 -35.6938      49 -34.2449      50 -37.4473
      51 -35.9870      52 -37.5222      53 -36.4769      54 -34.2142      55 -34.0202
      56 -53.9858      57 -54.7069      58 -52.8160      59 -52.4043      60 -91.8069
      61 -91.3149      62 -73.7784      63 -74.0071      64 -73.8923      65 -56.2086
      66 -56.2242      67 -56.3371      68 -56.1208      69 -55.8593      70 -56.4762
      71 -55.8675      72 -56.1315      73 -56.0263      74 -56.0403      75 -56.0373
      76 -56.2409      77 -56.3670      78 -56.2729      79 -55.9140      80 -56.3546
      81 -56.2099      82 -55.9404      83 -56.3279      84 -56.1832      85 -55.7190
      86 -56.1980      87 -55.7253      88 -56.5672      89 -55.8671      90 -56.1756
      91 -56.3219      92 -55.9415      93 -56.1738      94 -56.3711      95 -56.0179
      96 -56.3270
```

The point-charge model gives +0.154 eV for the images. Beyond 6.05 Å the 55 far atoms' potentials differ from the model's by −0.079 V, with a scatter of 0.086 V. So E_corr = 0.154 − (+1)(−0.079) = +0.233 eV.

E_defect − E_perfect = −1107.4726 − (−1099.7685) = −7.704 eV.

With the second sampling of k the same atoms gave this.

```
   1 F= -.11074680E+04 E0= -.11074680E+04  d E =-.171286E-16  mag=     3.0002
```

There the difference is −1107.4680 − (−1099.7644) = −7.704 eV. The error bar is √(0.001² + 0.086² + 0.003²), which is rounded to 0.09 eV.

Against the pure elements, with E_F = 0, E_f = −7.704 + (0.233) − (−11.032) + (−3.397) + (+1)(0.310) = 0.47 ± 0.09 eV. It becomes 0.47 − (−0.92) + (−0.04) = 1.36 eV when fixed by the rival phases.

##### Charge 0

VASP printed this energy after each step of the relaxation, in eV, and then these last iterations.

```
   1 F= -.11055527E+04 E0= -.11055527E+04  d E =-.391469E-17  mag=    -1.9956
   1 F= -.11057228E+04 E0= -.11057228E+04  d E =-.110572E+04  mag=    -2.0000
   2 F= -.11060101E+04 E0= -.11060101E+04  d E =-.110601E+04  mag=    -2.0000
   3 F= -.11060227E+04 E0= -.11060227E+04  d E =-.110602E+04  mag=    -1.9999
   4 F= -.11060914E+04 E0= -.11060914E+04  d E =-.110609E+04  mag=    -2.0000
   5 F= -.11060887E+04 E0= -.11060887E+04  d E =-.110609E+04  mag=    -2.0000
   6 F= -.11061126E+04 E0= -.11061126E+04  d E =-.110611E+04  mag=    -2.0001
   7 F= -.11061152E+04 E0= -.11061152E+04  d E =-.110612E+04  mag=    -2.0000
   8 F= -.11061288E+04 E0= -.11061288E+04  d E =-.110613E+04  mag=    -2.0000
   9 F= -.11061329E+04 E0= -.11061329E+04  d E =-.110613E+04  mag=    -2.0000
  10 F= -.11061412E+04 E0= -.11061412E+04  d E =-.110614E+04  mag=    -2.0000
  11 F= -.11061419E+04 E0= -.11061419E+04  d E =-.110614E+04  mag=    -1.9999
  12 F= -.11061464E+04 E0= -.11061464E+04  d E =-.110615E+04  mag=    -2.0000
  13 F= -.11061463E+04 E0= -.11061463E+04  d E =-.110615E+04  mag=    -2.0000
  14 F= -.11061498E+04 E0= -.11061498E+04  d E =-.110615E+04  mag=    -2.0000
  15 F= -.11061505E+04 E0= -.11061505E+04  d E =-.110615E+04  mag=    -2.0001
  16 F= -.11061523E+04 E0= -.11061523E+04  d E =-.110615E+04  mag=    -2.0000
  17 F= -.11061528E+04 E0= -.11061528E+04  d E =-.110615E+04  mag=    -2.0000
  18 F= -.11061541E+04 E0= -.11061541E+04  d E =-.110615E+04  mag=    -2.0000
   1 F= -.11061546E+04 E0= -.11061546E+04  d E =-.797293E-15  mag=    -2.0000
   1 F= -.11060365E+04 E0= -.11060365E+04  d E =-.424234E-21  mag=    -2.0000
   1 F= -.11061546E+04 E0= -.11061546E+04  d E =-.543939E-17  mag=    -2.0000

       N       E                     dE             d eps       ncg     rms          rms(c)
...
DAV:   9    -0.110617120021E+04   -0.36030E-02   -0.13890E-01  1056   0.898E-01    0.565E-01
DAV:  10    -0.110616783059E+04    0.33696E-02   -0.15227E-02  1416   0.392E-01    0.405E-01
DAV:  11    -0.110615682861E+04    0.11002E-01   -0.17505E-02  1064   0.545E-01    0.241E-01
DAV:  12    -0.110615370170E+04    0.31269E-02   -0.34057E-02  1120   0.509E-01    0.150E-01
DAV:  13    -0.110615471722E+04   -0.10155E-02   -0.15384E-02  1200   0.279E-01    0.106E-01
DAV:  14    -0.110615458525E+04    0.13198E-03   -0.92295E-04   776   0.101E-01
   1 F= -.11061546E+04 E0= -.11061546E+04  d E =-.543939E-17  mag=    -2.0000

  free  energy   TOTEN  =     -1106.15458525 eV
  energy  without entropy=    -1106.15458525  energy(sigma->0) =    -1106.15458525
```

It started from PET-MAD's structure, slightly shaken. In 22 steps F fell by 0.60 eV, E0 ended at −1106.1546 eV, and the largest force ended at 0.107 eV/Å. The cell's moment is −2.00 μB, against 2.00 without the defect. The relaxation and the second sampling of k took 88 min of wall time on 16 CPU cores.

Its atoms are H 1 to 55, Sc 56 to 57, Fe 58 to 59, Co 60 to 61, Ga 62 to 64 and Cs 65 to 96. These are the relaxed atoms nearest to the defect, and any others that moved far, with the moments that VASP found in their spheres.

| Atom | From the defect (Å) | Offset x, y, z (Å) | Moved (Å) | Moment (μB) |
|---|---|---|---|---|
| Ga63 (the defect's) | 0.00 | 0.00 0.00 0.00 | 2.41 | −0.09 |
| H34 | 1.93 | 1.07 −0.24 1.59 | 0.17 | 0.00 |
| H52 | 2.04 | −1.23 −0.95 1.32 | 0.08 | −0.01 |
| H10 | 2.24 | −0.78 1.36 1.60 | 0.02 | 0.00 |
| Fe58 | 2.36 | −0.37 −0.03 2.33 | 0.07 | −0.07 |
| Sc57 | 3.04 | 1.21 1.98 1.97 | 0.16 | −0.23 |
| H29 | 3.50 | −0.14 −1.35 3.23 | 0.06 | 0.00 |
| Cs70 | 3.50 | −1.32 3.06 −1.08 | 0.35 | −0.01 |
| H40 | 3.59 | −1.69 0.15 3.17 | 0.12 | 0.00 |
| H16 | 3.61 | 0.43 0.83 3.49 | 0.13 | 0.00 |
| H23 | 3.79 | −3.32 0.49 −1.75 | 0.13 | 0.00 |
| Cs84 | 3.80 | 2.89 −1.80 −1.70 | 1.25 | 0.00 |
| Cs67 | 4.00 | 0.21 −3.74 1.40 | 0.11 | 0.00 |
| Cs93 | 4.02 | −2.83 −2.63 −1.09 | 0.10 | −0.01 |
| Cs79 | 4.46 | −1.30 0.16 −4.26 | 0.38 | 0.00 |
| H55 | 4.60 | 1.59 −0.90 −4.22 | 0.52 | 0.00 |
| H4 | 5.90 | −4.15 1.97 −3.70 | 0.46 | 0.00 |
| H8 | 6.20 | −5.19 −0.39 −3.38 | 0.35 | 0.00 |
| H14 | 6.54 | −1.22 6.17 −1.80 | 0.65 | 0.00 |
| Cs78 | 6.96 | −3.64 4.97 −3.24 | 0.38 | 0.00 |
| H32 | 7.02 | 5.83 2.40 −3.08 | 0.30 | 0.00 |

On the way, 1 of the magnetic ions' moments turned over, so this energy also has that change of spin order in it.

These pairs are much closer than any of their kind in the perfect crystal: Fe–Ga at 2.36 Å and Ga–Sc at 3.04 Å.

VASP's levels round the last filled one were these, in eV.

```
 spin component 1
 k-point     1 :       0.2300   -0.2720    0.4170
  band No.  band energies     occupation
    213       0.1145      1.00000
    214       0.1830      1.00000
    215       0.2311      1.00000
    216       0.2854      1.00000
    217       0.3029      1.00000
    218       0.3859      1.00000
    219       2.6508      0.00000
    220       2.6794      0.00000
    221       2.7375      0.00000
    222       2.8307      0.00000
    223       2.8929      0.00000
    224       2.9608      0.00000
 spin component 2
 k-point     1 :       0.2300   -0.2720    0.4170
  band No.  band energies     occupation
    215       0.0836      1.00000
    216       0.1132      1.00000
    217       0.1241      1.00000
    218       0.2052      1.00000
    219       0.2602      1.00000
    220       1.5736      1.00000
    221       2.5492      0.00000
    222       2.7240      0.00000
    223       2.8155      0.00000
    224       2.8414      0.00000
    225       2.9049      0.00000
    226       3.0917      0.00000
```

The mean potential at the atoms differs from the perfect cell's so that −0.057 eV is added to each, and the perfect cell's highest filled level, 0.297 eV, is taken away. The shares are from VASP's projections on the atoms.

| Spin | Band | Level (eV) | Filling | Atoms spanned | Largest shares |
|---|---|---|---|---|---|
| up | 218 | 0.03 | 1.00 | 1.1 | Fe59 94% |
| up | 219 | 2.30 | 0.00 | 5.5 | Sc57 28%, Fe58 26%, Ga63 17% |
| down | 220 | 1.22 | 1.00 | 3.4 | Sc57 47%, Ga63 23%, Fe58 16% |
| down | 221 | 2.20 | 0.00 | 3.7 | Sc57 43%, Fe58 26%, Ga63 10% |

E_defect − E_perfect = −1106.1546 − (−1099.7685) = −6.386 eV.

With the second sampling of k the same atoms gave this.

```
   1 F= -.11061516E+04 E0= -.11061516E+04  d E =-.732172E-13  mag=    -2.0000
```

There the difference is −1106.1516 − (−1099.7644) = −6.387 eV. The error bar is √(0.001² + 0.003²), which is rounded to 0.01 eV.

Against the pure elements, with E_F = 0, E_f = −6.386 − (−11.032) + (−3.397) = 1.25 ± 0.01 eV. It becomes 1.25 − (−0.92) + (−0.04) = 2.14 eV when fixed by the rival phases.

##### Charge −1

VASP printed this energy after each step of the relaxation, in eV, and then these last iterations.

```
   1 F= -.10985930E+04 E0= -.10985930E+04  d E =-.760870E-23  mag=     2.9998
   1 F= -.11006166E+04 E0= -.11006166E+04  d E =-.110062E+04  mag=     1.0000
   2 F= -.11019321E+04 E0= -.11019321E+04  d E =-.110193E+04  mag=     1.0000
   3 F= -.11026472E+04 E0= -.11026472E+04  d E =-.110265E+04  mag=     0.9999
   4 F= -.11029591E+04 E0= -.11029591E+04  d E =-.110296E+04  mag=     1.0000
   5 F= -.11030844E+04 E0= -.11030844E+04  d E =-.110308E+04  mag=     1.0000
   6 F= -.11031340E+04 E0= -.11031340E+04  d E =-.110313E+04  mag=     1.0000
   7 F= -.11031796E+04 E0= -.11031796E+04  d E =-.110318E+04  mag=     1.0000
   8 F= -.11032152E+04 E0= -.11032152E+04  d E =-.110322E+04  mag=     1.0000
   9 F= -.11032551E+04 E0= -.11032551E+04  d E =-.110326E+04  mag=     1.0000
  10 F= -.11032938E+04 E0= -.11032938E+04  d E =-.110329E+04  mag=     1.0000
  11 F= -.11033322E+04 E0= -.11033322E+04  d E =-.110333E+04  mag=     1.0000
  12 F= -.11033644E+04 E0= -.11033644E+04  d E =-.110336E+04  mag=     1.0000
  13 F= -.11033889E+04 E0= -.11033889E+04  d E =-.110339E+04  mag=     1.0000
  14 F= -.11034086E+04 E0= -.11034086E+04  d E =-.110341E+04  mag=     1.0000
  15 F= -.11034143E+04 E0= -.11034143E+04  d E =-.110341E+04  mag=     1.0000
  16 F= -.11034240E+04 E0= -.11034240E+04  d E =-.110342E+04  mag=     1.0000
  17 F= -.11034277E+04 E0= -.11034277E+04  d E =-.110343E+04  mag=     1.0000
  18 F= -.11034305E+04 E0= -.11034305E+04  d E =-.110343E+04  mag=     1.0000
  19 F= -.11034345E+04 E0= -.11034345E+04  d E =-.110343E+04  mag=     1.0000
  20 F= -.11034382E+04 E0= -.11034382E+04  d E =-.110344E+04  mag=     1.0000
  21 F= -.11034386E+04 E0= -.11034386E+04  d E =-.110344E+04  mag=     1.0000
  22 F= -.11034412E+04 E0= -.11034412E+04  d E =-.110344E+04  mag=     1.0000
  23 F= -.11034432E+04 E0= -.11034432E+04  d E =-.110344E+04  mag=     1.0000
  24 F= -.11034504E+04 E0= -.11034504E+04  d E =-.110345E+04  mag=     1.0000
  25 F= -.11034803E+04 E0= -.11034803E+04  d E =-.110348E+04  mag=     1.0000
  26 F= -.11035362E+04 E0= -.11035362E+04  d E =-.110354E+04  mag=     1.0000
  27 F= -.11035320E+04 E0= -.11035320E+04  d E =-.110353E+04  mag=     1.0000
  28 F= -.11035582E+04 E0= -.11035582E+04  d E =-.110356E+04  mag=     1.0000
  29 F= -.11035933E+04 E0= -.11035933E+04  d E =-.110359E+04  mag=     1.0000
  30 F= -.11036059E+04 E0= -.11036059E+04  d E =-.110361E+04  mag=     1.0000
  31 F= -.11036144E+04 E0= -.11036144E+04  d E =-.110361E+04  mag=     1.0000
  32 F= -.11036316E+04 E0= -.11036316E+04  d E =-.110363E+04  mag=     1.0000
  33 F= -.11036436E+04 E0= -.11036436E+04  d E =-.110364E+04  mag=     1.0000
  34 F= -.11036571E+04 E0= -.11036571E+04  d E =-.110366E+04  mag=     1.0000
  35 F= -.11036705E+04 E0= -.11036705E+04  d E =-.110367E+04  mag=     1.0000
  36 F= -.11036769E+04 E0= -.11036769E+04  d E =-.110368E+04  mag=     1.0000
  37 F= -.11036884E+04 E0= -.11036884E+04  d E =-.110369E+04  mag=     1.0000
  38 F= -.11036964E+04 E0= -.11036964E+04  d E =-.110370E+04  mag=     1.0000
  39 F= -.11037046E+04 E0= -.11037046E+04  d E =-.110370E+04  mag=     1.0000
  40 F= -.11037144E+04 E0= -.11037144E+04  d E =-.110371E+04  mag=     1.0000
  41 F= -.11037220E+04 E0= -.11037220E+04  d E =-.110372E+04  mag=     1.0000
  42 F= -.11037287E+04 E0= -.11037287E+04  d E =-.110373E+04  mag=     1.0000
  43 F= -.11037322E+04 E0= -.11037322E+04  d E =-.110373E+04  mag=     1.0000
  44 F= -.11037329E+04 E0= -.11037329E+04  d E =-.110373E+04  mag=     1.0000
  45 F= -.11037368E+04 E0= -.11037368E+04  d E =-.110374E+04  mag=     1.0000
  46 F= -.11037394E+04 E0= -.11037394E+04  d E =-.110374E+04  mag=     1.0000
   1 F= -.11037408E+04 E0= -.11037408E+04  d E =-.583908E-29  mag=     1.0000
   1 F= -.11036529E+04 E0= -.11036529E+04  d E =-.175602E-56  mag=     1.0000
   1 F= -.11037412E+04 E0= -.11037412E+04  d E =-.158834E-29  mag=     1.0000

       N       E                     dE             d eps       ncg     rms          rms(c)
...
DAV:   9    -0.110374578047E+04    0.90702E-02   -0.43648E-02  1296   0.647E-01    0.392E-01
DAV:  10    -0.110374452603E+04    0.12544E-02   -0.20113E-02  1232   0.338E-01    0.334E-01
DAV:  11    -0.110374298904E+04    0.15370E-02   -0.49868E-03  1160   0.262E-01    0.166E-01
DAV:  12    -0.110374068677E+04    0.23023E-02   -0.12915E-02  1072   0.364E-01    0.108E-01
DAV:  13    -0.110374127436E+04   -0.58759E-03   -0.88156E-03  1224   0.200E-01    0.968E-02
DAV:  14    -0.110374117737E+04    0.96998E-04   -0.48407E-04   696   0.685E-02
   1 F= -.11037412E+04 E0= -.11037412E+04  d E =-.158834E-29  mag=     1.0000

  free  energy   TOTEN  =     -1103.74117737 eV
  energy  without entropy=    -1103.74117737  energy(sigma->0) =    -1103.74117737
```

It started from the perfect crystal's positions, slightly shaken. In 50 steps F fell by 5.15 eV, E0 ended at −1103.7412 eV, and the largest force ended at 0.080 eV/Å. The cell's moment is 1.00 μB, against 2.00 without the defect. The relaxation and the second sampling of k took 208 min of wall time on 16 CPU cores.

Its atoms are H 1 to 55, Sc 56 to 57, Fe 58 to 59, Co 60 to 61, Ga 62 to 64 and Cs 65 to 96. These are the relaxed atoms nearest to the defect, and any others that moved far, with the moments that VASP found in their spheres.

| Atom | From the defect (Å) | Offset x, y, z (Å) | Moved (Å) | Moment (μB) |
|---|---|---|---|---|
| Ga63 (the defect's) | 0.00 | 0.00 0.00 0.00 | 2.13 | 0.04 |
| H34 | 1.90 | 0.75 −0.37 1.71 | 0.21 | 0.00 |
| H52 | 2.40 | −1.59 −1.05 1.47 | 0.10 | 0.00 |
| H10 | 2.41 | −1.08 1.27 1.74 | 0.14 | 0.00 |
| Fe58 | 2.56 | −0.70 −0.14 2.46 | 0.09 | −0.07 |
| Sc57 | 2.89 | 0.93 1.82 2.04 | 0.22 | 0.07 |
| Cs70 | 3.42 | −1.51 2.90 −0.98 | 0.34 | 0.01 |
| H16 | 3.67 | 0.15 0.71 3.60 | 0.21 | 0.00 |
| H29 | 3.68 | −0.44 −1.50 3.34 | 0.16 | 0.00 |
| Cs84 | 3.71 | 2.64 −1.96 −1.71 | 1.28 | 0.00 |
| H40 | 3.88 | −2.03 0.06 3.31 | 0.18 | 0.01 |
| Cs67 | 3.96 | −0.09 −3.71 1.37 | 0.24 | 0.01 |
| H11 | 4.02 | −0.16 3.65 1.66 | 0.09 | 0.00 |
| H48 | 4.05 | 2.72 1.29 2.71 | 0.33 | 0.00 |
| H23 | 4.10 | −3.60 0.59 −1.87 | 0.42 | 0.00 |
| Cs93 | 4.11 | −3.01 −2.58 −1.07 | 0.31 | 0.00 |
| H5 | 4.41 | 0.30 −4.08 −1.65 | 0.33 | 0.00 |
| Cs79 | 4.45 | −1.42 0.01 −4.22 | 0.53 | 0.00 |
| H55 | 4.67 | 1.46 −1.08 −4.30 | 0.70 | 0.00 |
| Cs91 | 5.00 | 3.00 3.89 −0.92 | 0.30 | 0.00 |
| Ga62 | 5.68 | −4.89 0.68 −2.81 | 0.31 | 0.00 |
| H36 | 6.05 | 4.79 −0.06 −3.70 | 0.32 | 0.00 |
| H4 | 6.29 | −4.49 1.40 −4.18 | 1.10 | 0.00 |
| H8 | 6.31 | −5.44 −0.78 −3.10 | 0.69 | 0.00 |

These pairs are much closer than any of their kind in the perfect crystal: Fe–Ga at 2.56 Å and Ga–Sc at 2.89 Å.

VASP's levels round the last filled one were these, in eV.

```
 spin component 1
 k-point     1 :       0.2300   -0.2720    0.4170
  band No.  band energies     occupation
    215       0.0293      1.00000
    216       0.0414      1.00000
    217       0.5735      1.00000
    218       0.7648      1.00000
    219       0.7922      1.00000
    220       2.0368      1.00000
    221       2.6929      0.00000
    222       2.7378      0.00000
    223       2.8665      0.00000
    224       2.9295      0.00000
    225       2.9647      0.00000
    226       3.0633      0.00000
 spin component 2
 k-point     1 :       0.2300   -0.2720    0.4170
  band No.  band energies     occupation
    214       0.1400      1.00000
    215       0.2934      1.00000
    216       0.5553      1.00000
    217       0.7194      1.00000
    218       0.8245      1.00000
    219       2.1472      1.00000
    220       2.6427      0.00000
    221       2.7970      0.00000
    222       2.8566      0.00000
    223       2.8853      0.00000
    224       2.9807      0.00000
    225       3.0522      0.00000
```

The mean potential at the atoms differs from the perfect cell's so that −0.067 eV is added to each, and the perfect cell's highest filled level, 0.297 eV, is taken away. The shares are from VASP's projections on the atoms.

| Spin | Band | Level (eV) | Filling | Atoms spanned | Largest shares |
|---|---|---|---|---|---|
| up | 217 | 0.21 | 1.00 | 1.2 | Fe58 91%, Sc57 4% |
| up | 218 | 0.40 | 1.00 | 1.2 | Fe58 90%, Ga63 7% |
| up | 219 | 0.43 | 1.00 | 1.2 | Fe58 92%, Ga63 3% |
| up | 220 | 1.67 | 1.00 | 3.7 | Sc57 39%, Ga63 29%, Fe58 18% |
| up | 221 | 2.33 | 0.00 | 4.8 | Fe59 37%, Sc56 20%, Co61 16% |
| down | 216 | 0.19 | 1.00 | 1.2 | Fe58 92%, Sc57 3% |
| down | 217 | 0.36 | 1.00 | 1.3 | Fe58 89%, Ga63 6% |
| down | 218 | 0.46 | 1.00 | 1.1 | Fe58 94% |
| down | 219 | 1.78 | 1.00 | 4.3 | Sc57 32%, Ga63 29%, Fe58 21% |
| down | 220 | 2.28 | 0.00 | 2.4 | Fe59 57%, Sc56 28%, Co61 6% |

VASP's potentials at the atoms were these, in eV.

```
       1 -36.0869       2 -36.2264       3 -34.2484       4 -37.3628       5 -34.1629
       6 -36.3941       7 -34.4131       8 -37.3242       9 -34.3785      10 -36.3958
      11 -36.5851      12 -36.1292      13 -34.1888      14 -34.2447      15 -36.5706
      16 -35.9778      17 -37.3953      18 -34.3208      19 -35.3511      20 -36.5904
      21 -35.2881      22 -34.2449      23 -37.4230      24 -36.1165      25 -35.9737
      26 -36.1119      27 -34.3754      28 -34.3499      29 -35.2636      30 -36.2290
      31 -34.4120      32 -37.5542      33 -34.4830      34 -36.8780      35 -34.3385
      36 -37.4175      37 -34.4133      38 -36.6223      39 -36.6181      40 -35.3341
      41 -34.2734      42 -34.2405      43 -36.5567      44 -36.6323      45 -37.5342
      46 -34.3542      47 -36.5138      48 -35.0897      49 -34.5015      50 -37.5961
      51 -36.1392      52 -35.6362      53 -36.1784      54 -34.4161      55 -34.1449
      56 -54.1317      57 -53.5355      58 -51.4286      59 -52.5798      60 -91.4340
      61 -91.4364      62 -73.8970      63 -72.6028      64 -74.0244      65 -56.3810
      66 -56.3138      67 -56.2814      68 -56.3244      69 -55.8928      70 -56.2405
      71 -55.8602      72 -56.3876      73 -56.1009      74 -56.1436      75 -56.1419
      76 -56.1086      77 -56.4582      78 -56.2883      79 -56.0322      80 -56.2352
      81 -56.3684      82 -56.0121      83 -56.4975      84 -56.1208      85 -55.9193
      86 -56.3934      87 -55.9221      88 -56.3747      89 -56.0025      90 -56.0343
      91 -56.3788      92 -56.1992      93 -56.2746      94 -56.5426      95 -56.1190
      96 -56.4468
```

The point-charge model gives +0.154 eV for the images. Beyond 6.05 Å the 57 far atoms' potentials differ from the model's by −0.060 V, with a scatter of 0.066 V. So E_corr = 0.154 − (−1)(−0.060) = +0.094 eV.

E_defect − E_perfect = −1103.7412 − (−1099.7685) = −3.973 eV.

With the second sampling of k the same atoms gave this.

```
   1 F= -.11037354E+04 E0= -.11037354E+04  d E =-.992342E-20  mag=     1.0000
```

There the difference is −1103.7354 − (−1099.7644) = −3.971 eV. The error bar is √(0.002² + 0.066² + 0.002²), which is rounded to 0.07 eV.

Against the pure elements, with E_F = 0, E_f = −3.973 + (0.094) − (−11.032) + (−3.397) + (−1)(0.310) = 3.45 ± 0.07 eV. It becomes 3.45 − (−0.92) + (−0.04) = 4.33 eV when fixed by the rival phases.

##### Its transition levels

Its lowest states cross where E_F = (0.47 − (−0.86))/2 = 0.67 eV, from +3 to +1, E_F = (1.25 − (0.47))/1 = 0.78 eV, from +1 to 0 and E_F = (3.45 − (1.25))/1 = 2.20 eV, from 0 to −1.

#### The Fe vacancy, on site Fe1

##### Charge +1

VASP printed this energy after each step of the relaxation, in eV, and then these last iterations.

```
   1 F= -.10795119E+04 E0= -.10795119E+04  d E =-.155122E-16  mag=     4.9969
   1 F= -.10801986E+04 E0= -.10801986E+04  d E =-.108020E+04  mag=     5.0006
   2 F= -.10805192E+04 E0= -.10805192E+04  d E =-.108052E+04  mag=     4.9991
   3 F= -.10809250E+04 E0= -.10809250E+04  d E =-.108093E+04  mag=     4.9997
   4 F= -.10815631E+04 E0= -.10815631E+04  d E =-.108156E+04  mag=     1.5113
   1 F= -.10822455E+04 E0= -.10822426E+04  d E =-.564044E-02  mag=     2.5917
   1 F= -.10844579E+04 E0= -.10844562E+04  d E =-.336156E-02  mag=     1.0438
   1 F= -.10844429E+04 E0= -.10844429E+04  d E =-.114400E-15  mag=     1.0000
   1 F= -.10855133E+04 E0= -.10855133E+04  d E =-.505814E-17  mag=     1.0000
   1 F= -.10862335E+04 E0= -.10862335E+04  d E =-.108268E-37  mag=     1.0000
   1 F= -.10863120E+04 E0= -.10863120E+04  d E =-.458708E-13  mag=     1.0000
   1 F= -.10865610E+04 E0= -.10865610E+04  d E =-.358304E-12  mag=     1.0001
   1 F= -.10865807E+04 E0= -.10865807E+04  d E =-.260459E-76  mag=     1.0000
   1 F= -.10867164E+04 E0= -.10867164E+04  d E =-.411002E-25  mag=     1.0000
   1 F= -.10867446E+04 E0= -.10867446E+04  d E =-.392728E-26  mag=     1.0000
   1 F= -.10868031E+04 E0= -.10868031E+04  d E =-.716754E-27  mag=     1.0000
   1 F= -.10868038E+04 E0= -.10868038E+04  d E =-.553375E-45  mag=     1.0000
   1 F= -.10868512E+04 E0= -.10868512E+04  d E =-.728837E-44  mag=     1.0000
   1 F= -.10868503E+04 E0= -.10868503E+04  d E =-.699492E-28  mag=     0.9993
   1 F= -.10869002E+04 E0= -.10869002E+04  d E =-.927016E-31  mag=     1.0000
   1 F= -.10869133E+04 E0= -.10869133E+04  d E =-.788908E-36  mag=     1.0000
   1 F= -.10869313E+04 E0= -.10869313E+04  d E =-.404790E-35  mag=     1.0000
   1 F= -.10868341E+04 E0= -.10868341E+04  d E =-.228938E-36  mag=     1.0000
   1 F= -.10869421E+04 E0= -.10869421E+04  d E =-.390739E-30  mag=     1.0000
   1 F= -.10869510E+04 E0= -.10869510E+04  d E =-.308277E-27  mag=     1.0000
   1 F= -.10869625E+04 E0= -.10869625E+04  d E =-.211900E-28  mag=     1.0000
   1 F= -.10869613E+04 E0= -.10869613E+04  d E =-.316786E-31  mag=     1.0000
   1 F= -.10869634E+04 E0= -.10869634E+04  d E =-.698949E-33  mag=     1.0000
   1 F= -.10869738E+04 E0= -.10869738E+04  d E =-.278327E-34  mag=     1.0000
   1 F= -.10869723E+04 E0= -.10869723E+04  d E =-.473952E-41  mag=     1.0000
   1 F= -.10869840E+04 E0= -.10869840E+04  d E =-.734726E-37  mag=     1.0000
   1 F= -.10869857E+04 E0= -.10869857E+04  d E =-.681167E-35  mag=     1.0000
   1 F= -.10869911E+04 E0= -.10869911E+04  d E =-.144592E-32  mag=     1.0000
   1 F= -.10869933E+04 E0= -.10869933E+04  d E =-.156485E-38  mag=     1.0000
   1 F= -.10869920E+04 E0= -.10869920E+04  d E =-.940475E-41  mag=     1.0000
   1 F= -.10869902E+04 E0= -.10869902E+04  d E =-.243126E-41  mag=     1.0000
   1 F= -.10869961E+04 E0= -.10869961E+04  d E =-.101145E-31  mag=     1.0000
   1 F= -.10868847E+04 E0= -.10868847E+04  d E =-.456298E-34  mag=     1.0000
   1 F= -.10869977E+04 E0= -.10869977E+04  d E =-.851899E-39  mag=     1.0000
   1 F= -.10870040E+04 E0= -.10870040E+04  d E =-.421543E-36  mag=     1.0000
   1 F= -.10869348E+04 E0= -.10869348E+04  d E =-.193203E-55  mag=     1.0002
   1 F= -.10870110E+04 E0= -.10870110E+04  d E =-.474664E-38  mag=     1.0000

       N       E                     dE             d eps       ncg     rms          rms(c)
...
DAV:  20    -0.108701376428E+04    0.20752E-03   -0.13832E-02  1112   0.240E-01    0.249E-01
DAV:  21    -0.108701327932E+04    0.48495E-03   -0.11042E-03   824   0.975E-02    0.223E-01
DAV:  22    -0.108701185201E+04    0.14273E-02   -0.11117E-03   832   0.189E-01    0.144E-01
DAV:  23    -0.108701084001E+04    0.10120E-02   -0.40374E-03  1056   0.247E-01    0.515E-02
DAV:  24    -0.108701101156E+04   -0.17154E-03   -0.24939E-03   920   0.968E-02    0.406E-02
DAV:  25    -0.108701100073E+04    0.10826E-04   -0.11708E-04   560   0.409E-02
   1 F= -.10870110E+04 E0= -.10870110E+04  d E =-.474664E-38  mag=     1.0000

  free  energy   TOTEN  =     -1087.01100073 eV
  energy  without entropy=    -1087.01100073  energy(sigma->0) =    -1087.01100073
```

It has 4 holes more than the nominal charges would give. It started from the perfect crystal's positions, with the bonds round one or two ions bent to hold the extra charge, slightly shaken. In 42 steps F fell by 7.50 eV, E0 ended at −1087.0110 eV, and the largest force ended at 0.353 eV/Å. The cell's moment is 1.00 μB, against 2.00 without the defect. The relaxation and the second sampling of k took 370 min of wall time on 16 CPU cores.

Its atoms are H 1 to 56, Sc 57 to 58, Fe 59, Co 60 to 61, Ga 62 to 63 and Cs 64 to 95. These are the relaxed atoms nearest to the defect, and any others that moved far, with the moments that VASP found in their spheres.

| Atom | From the defect (Å) | Offset x, y, z (Å) | Moved (Å) | Moment (μB) |
|---|---|---|---|---|
| H12 | 1.36 | −0.40 1.26 −0.31 | 1.82 | 0.00 |
| H1 | 1.51 | −1.03 −1.00 −0.47 | 1.90 | 0.00 |
| H6 | 1.72 | 1.57 −0.11 −0.69 | 0.21 | 0.00 |
| H44 | 1.79 | 0.59 1.25 1.13 | 0.47 | 0.00 |
| H38 | 1.85 | −0.46 1.44 −1.07 | 0.36 | 0.00 |
| H25 | 2.20 | −1.63 −1.18 −0.91 | 0.84 | 0.00 |
| Sc57 | 2.58 | 1.70 1.91 −0.37 | 0.19 | 0.00 |
| H19 | 3.46 | 1.69 1.85 −2.38 | 0.26 | 0.00 |
| Cs86 | 3.59 | −0.68 −0.13 3.52 | 0.27 | 0.00 |
| H21 | 3.77 | 3.49 1.42 0.25 | 0.22 | 0.00 |
| H39 | 3.83 | 0.58 3.72 −0.69 | 0.12 | 0.00 |
| Cs73 | 3.90 | 3.44 −1.36 1.22 | 0.10 | 0.00 |
| H43 | 4.06 | 1.74 3.47 1.19 | 0.10 | 0.00 |
| Cs71 | 4.10 | −1.29 3.37 1.96 | 0.34 | 0.00 |
| H31 | 4.27 | −3.71 0.50 2.05 | 0.41 | 0.00 |
| Cs95 | 4.41 | −3.10 −2.81 1.39 | 0.65 | 0.00 |
| Cs91 | 4.44 | −4.11 1.13 −1.25 | 0.64 | 0.00 |
| Cs85 | 4.76 | −0.66 2.97 −3.65 | 0.35 | 0.00 |
| H55 | 5.06 | −1.33 −2.99 3.85 | 0.39 | 0.00 |
| H33 | 5.18 | 0.54 −3.54 −3.75 | 0.45 | 0.00 |
| H50 | 5.96 | −3.72 4.17 −2.07 | 0.39 | 0.00 |
| Ga63 | 6.60 | −4.03 1.22 −5.08 | 0.33 | 0.00 |
| H49 | 6.65 | −6.49 1.44 0.33 | 0.31 | 0.00 |
| H45 | 6.99 | −5.26 1.78 −4.24 | 0.51 | 0.00 |

These pairs are much closer than any of their kind in the perfect crystal: H–H at 0.76 Å and H–H at 0.78 Å.

VASP's levels round the last filled one were these, in eV.

```
 spin component 1
 k-point     1 :       0.2300   -0.2720    0.4170
  band No.  band energies     occupation
    204      -0.0794      1.00000
    205      -0.0692      1.00000
    206      -0.0276      1.00000
    207       0.0445      1.00000
    208       0.1022      1.00000
    209       0.1293      1.00000
    210       2.6500      0.00000
    211       2.6948      0.00000
    212       2.7938      0.00000
    213       2.8975      0.00000
    214       2.9706      0.00000
    215       3.0240      0.00000
 spin component 2
 k-point     1 :       0.2300   -0.2720    0.4170
  band No.  band energies     occupation
    203      -0.0287      1.00000
    204       0.0432      1.00000
    205       0.1017      1.00000
    206       0.1291      1.00000
    207       0.1946      1.00000
    208       0.3604      1.00000
    209       2.6050      0.00000
    210       2.7284      0.00000
    211       2.7933      0.00000
    212       2.8587      0.00000
    213       2.9697      0.00000
    214       3.0364      0.00000
```

The mean potential at the atoms differs from the perfect cell's so that +0.116 eV is added to each, and the perfect cell's highest filled level, 0.297 eV, is taken away. The shares are from VASP's projections on the atoms.

| Spin | Band | Level (eV) | Filling | Atoms spanned | Largest shares |
|---|---|---|---|---|---|
| up | 209 | −0.05 | 1.00 | 1 | Co61 98% |
| up | 210 | 2.47 | 0.00 | 4.3 | Sc58 37%, Co60 21%, Fe59 21% |
| down | 208 | 0.18 | 1.00 | 1.1 | Fe59 94% |
| down | 209 | 2.42 | 0.00 | 3.2 | Sc58 40%, Fe59 37%, Co60 12% |

VASP's potentials at the atoms were these, in eV.

```
       1 -40.1384       2 -36.3230       3 -34.2964       4 -37.4389       5 -34.3357
       6 -34.7849       7 -34.4510       8 -37.3250       9 -34.4944      10 -36.5917
      11 -36.6674      12 -39.9402      13 -34.1005      14 -34.2418      15 -36.6735
      16 -36.5721      17 -37.4863      18 -34.2570      19 -35.2060      20 -36.4416
      21 -35.2339      22 -34.3162      23 -37.5677      24 -36.1955      25 -40.1717
      26 -36.1128      27 -34.2948      28 -34.2511      29 -36.0182      30 -36.1896
      31 -34.4838      32 -37.5041      33 -34.4056      34 -36.3222      35 -34.3661
      36 -37.3191      37 -34.3549      38 -39.6703      39 -36.4536      40 -36.0998
      41 -34.2303      42 -34.2818      43 -36.4098      44 -35.4951      45 -37.4864
      46 -34.2981      47 -35.3532      48 -36.5053      49 -35.4747      50 -34.4262
      51 -37.5278      52 -35.9691      53 -35.8759      54 -36.3006      55 -34.3976
      56 -34.2426      57 -53.9034      58 -54.1268      59 -52.5160      60 -91.5364
      61 -91.3448      62 -73.9623      63 -73.9999      64 -56.2282      65 -56.3554
      66 -56.3972      67 -56.2038      68 -55.9075      69 -56.4015      70 -55.8370
      71 -56.4275      72 -56.1483      73 -56.2071      74 -56.2103      75 -56.0749
      76 -56.3732      77 -56.4104      78 -55.9981      79 -56.3742      80 -56.2666
      81 -56.2063      82 -56.6282      83 -56.3650      84 -55.8909      85 -56.5571
      86 -56.0235      87 -56.2819      88 -55.9634      89 -56.1477      90 -56.1565
      91 -56.4925      92 -56.2775      93 -56.5076      94 -56.1177      95 -56.7430
```

The point-charge model gives +0.154 eV for the images. Beyond 6.05 Å the 57 far atoms' potentials differ from the model's by +0.046 V, with a scatter of 0.055 V. So E_corr = 0.154 − (+1)(0.046) = +0.108 eV.

E_defect − E_perfect = −1087.0110 − (−1099.7685) = 12.758 eV.

With the second sampling of k the same atoms gave this.

```
   1 F= -.10870086E+04 E0= -.10870086E+04  d E =-.599768E-56  mag=     1.0002
```

There the difference is −1087.0086 − (−1099.7644) = 12.756 eV. The error bar is √(0.002² + 0.055² + 0.013²), which is rounded to 0.06 eV.

Against the pure elements, with E_F = 0, E_f = 12.758 + (0.108) + (−13.072) + (+1)(0.310) = 0.10 ± 0.06 eV. It becomes 0.10 + (0.02) = 0.12 eV when fixed by the rival phases.

##### Charge 0

VASP printed this energy after each step of the relaxation, in eV, and then these last iterations.

```
   1 F= -.10796104E+04 E0= -.10796104E+04  d E =-.750632E-05  mag=     2.0127
   1 F= -.10805777E+04 E0= -.10805777E+04  d E =-.108058E+04  mag=     1.9996
   2 F= -.10816304E+04 E0= -.10816304E+04  d E =-.108163E+04  mag=     1.9975
   3 F= -.10824786E+04 E0= -.10824786E+04  d E =-.108248E+04  mag=     2.0003
   4 F= -.10830272E+04 E0= -.10830272E+04  d E =-.108303E+04  mag=     1.9978
   5 F= -.10832158E+04 E0= -.10832158E+04  d E =-.108322E+04  mag=     1.9985
   6 F= -.10835706E+04 E0= -.10835706E+04  d E =-.108357E+04  mag=     2.0000
   7 F= -.10837383E+04 E0= -.10837383E+04  d E =-.108374E+04  mag=     2.0017
   8 F= -.10825846E+04 E0= -.10825846E+04  d E =-.108258E+04  mag=     2.0004
   9 F= -.10839373E+04 E0= -.10839373E+04  d E =-.108394E+04  mag=     2.0001
  10 F= -.10840154E+04 E0= -.10840154E+04  d E =-.108402E+04  mag=     1.9987
  11 F= -.10842030E+04 E0= -.10842030E+04  d E =-.108420E+04  mag=     1.9993
  12 F= -.10842751E+04 E0= -.10842751E+04  d E =-.108428E+04  mag=     1.9996
  13 F= -.10843698E+04 E0= -.10843698E+04  d E =-.108437E+04  mag=     2.0016
  14 F= -.10843847E+04 E0= -.10843847E+04  d E =-.108438E+04  mag=     1.9981
  15 F= -.10844881E+04 E0= -.10844881E+04  d E =-.108449E+04  mag=     1.9996
  16 F= -.10844625E+04 E0= -.10844625E+04  d E =-.108446E+04  mag=     2.0002
  17 F= -.10845329E+04 E0= -.10845329E+04  d E =-.108453E+04  mag=     1.9999
  18 F= -.10845634E+04 E0= -.10845634E+04  d E =-.108456E+04  mag=     1.9990
  19 F= -.10845757E+04 E0= -.10845757E+04  d E =-.108458E+04  mag=     1.9994
  20 F= -.10845910E+04 E0= -.10845910E+04  d E =-.108459E+04  mag=     1.9995
  21 F= -.10846038E+04 E0= -.10846038E+04  d E =-.108460E+04  mag=     1.9997
  22 F= -.10846114E+04 E0= -.10846114E+04  d E =-.108461E+04  mag=     2.0002
  23 F= -.10846226E+04 E0= -.10846226E+04  d E =-.108462E+04  mag=     2.0000
  24 F= -.10846342E+04 E0= -.10846342E+04  d E =-.108463E+04  mag=     2.0005
  25 F= -.10846512E+04 E0= -.10846512E+04  d E =-.108465E+04  mag=     2.0002
  26 F= -.10846624E+04 E0= -.10846624E+04  d E =-.108466E+04  mag=     1.9996
  27 F= -.10846735E+04 E0= -.10846735E+04  d E =-.108467E+04  mag=     2.0010
  28 F= -.10846832E+04 E0= -.10846832E+04  d E =-.108468E+04  mag=     1.9995
  29 F= -.10846869E+04 E0= -.10846869E+04  d E =-.108469E+04  mag=     1.9997
  30 F= -.10846972E+04 E0= -.10846972E+04  d E =-.108470E+04  mag=     1.9993
  31 F= -.10847049E+04 E0= -.10847049E+04  d E =-.108470E+04  mag=     2.0004
  32 F= -.10847170E+04 E0= -.10847170E+04  d E =-.108472E+04  mag=     1.9996
  33 F= -.10847324E+04 E0= -.10847324E+04  d E =-.108473E+04  mag=     1.9998
  34 F= -.10847191E+04 E0= -.10847191E+04  d E =-.108472E+04  mag=     2.0001
  35 F= -.10847341E+04 E0= -.10847341E+04  d E =-.108473E+04  mag=     1.9996
  36 F= -.10847398E+04 E0= -.10847398E+04  d E =-.108474E+04  mag=     2.0000
  37 F= -.10847811E+04 E0= -.10847811E+04  d E =-.108478E+04  mag=     1.9997
  38 F= -.10847707E+04 E0= -.10847707E+04  d E =-.108477E+04  mag=     1.9999
  39 F= -.10847752E+04 E0= -.10847752E+04  d E =-.108478E+04  mag=     2.0000
  40 F= -.10847193E+04 E0= -.10847193E+04  d E =-.108472E+04  mag=     1.9998
  41 F= -.10848178E+04 E0= -.10848178E+04  d E =-.108482E+04  mag=     2.0001
  42 F= -.10848193E+04 E0= -.10848193E+04  d E =-.108482E+04  mag=     2.0003
  43 F= -.10848419E+04 E0= -.10848419E+04  d E =-.108484E+04  mag=     1.9999
  44 F= -.10848552E+04 E0= -.10848552E+04  d E =-.108486E+04  mag=     2.0000
  45 F= -.10848818E+04 E0= -.10848818E+04  d E =-.108488E+04  mag=     2.0000
  46 F= -.10848948E+04 E0= -.10848948E+04  d E =-.108489E+04  mag=     2.0002
  47 F= -.10849060E+04 E0= -.10849060E+04  d E =-.108491E+04  mag=     1.9999
  48 F= -.10849008E+04 E0= -.10849008E+04  d E =-.108490E+04  mag=     2.0000
  49 F= -.10849298E+04 E0= -.10849298E+04  d E =-.108493E+04  mag=     1.9999
  50 F= -.10849374E+04 E0= -.10849374E+04  d E =-.108494E+04  mag=     2.0001
  51 F= -.10849499E+04 E0= -.10849499E+04  d E =-.108495E+04  mag=     1.9999
  52 F= -.10849603E+04 E0= -.10849603E+04  d E =-.108496E+04  mag=     1.9999
  53 F= -.10849728E+04 E0= -.10849728E+04  d E =-.108497E+04  mag=     2.0002
  54 F= -.10849801E+04 E0= -.10849801E+04  d E =-.108498E+04  mag=     2.0000
  55 F= -.10849903E+04 E0= -.10849903E+04  d E =-.108499E+04  mag=     1.9999
  56 F= -.10849978E+04 E0= -.10849978E+04  d E =-.108500E+04  mag=     2.0000
  57 F= -.10850054E+04 E0= -.10850054E+04  d E =-.108501E+04  mag=     2.0000
  58 F= -.10850119E+04 E0= -.10850119E+04  d E =-.108501E+04  mag=     2.0001
  59 F= -.10850161E+04 E0= -.10850161E+04  d E =-.108502E+04  mag=     2.0001
   1 F= -.10850164E+04 E0= -.10850164E+04  d E =-.228126E-34  mag=     2.0000

       N       E                     dE             d eps       ncg     rms          rms(c)
DAV:   1    -0.108501634873E+04   -0.10850E+04   -0.88131E-04   728   0.153E-01    0.357E-02
DAV:   2    -0.108501638867E+04   -0.39942E-04   -0.67035E-04   656   0.741E-02    0.230E-02
DAV:   3    -0.108501638181E+04    0.68588E-05   -0.69272E-05   520   0.438E-02    0.179E-02
DAV:   4    -0.108501636418E+04    0.17631E-04   -0.19867E-05   496   0.219E-02
   1 F= -.10850164E+04 E0= -.10850164E+04  d E =-.228126E-34  mag=     2.0000

  free  energy   TOTEN  =     -1085.01636418 eV
  energy  without entropy=    -1085.01636418  energy(sigma->0) =    -1085.01636418
```

It has 3 holes more than the nominal charges would give. It started from PET-MAD's structure, slightly shaken. In 61 steps F fell by 5.41 eV, E0 ended at −1085.0164 eV, and the largest force ended at 0.103 eV/Å. The cell's moment is 2.00 μB, against 2.00 without the defect. The relaxation and the second sampling of k took 123 min of wall time on 16 CPU cores.

Its atoms are H 1 to 56, Sc 57 to 58, Fe 59, Co 60 to 61, Ga 62 to 63 and Cs 64 to 95. These are the relaxed atoms nearest to the defect, and any others that moved far, with the moments that VASP found in their spheres.

| Atom | From the defect (Å) | Offset x, y, z (Å) | Moved (Å) | Moment (μB) |
|---|---|---|---|---|
| H12 | 1.28 | 0.85 0.22 −0.93 | 2.82 | 0.00 |
| H25 | 1.54 | −0.46 −1.47 0.01 | 1.19 | 0.02 |
| H6 | 1.86 | 1.62 0.15 −0.89 | 0.40 | 0.00 |
| H1 | 1.89 | −0.07 −1.76 0.68 | 0.51 | 0.02 |
| H38 | 1.94 | −0.40 1.77 −0.69 | 0.41 | 0.00 |
| H44 | 2.20 | 1.24 1.29 1.27 | 0.61 | 0.00 |
| Sc57 | 2.78 | 1.52 2.29 −0.44 | 0.32 | 0.00 |
| Cs86 | 3.47 | −0.61 −0.18 3.41 | 0.25 | 0.01 |
| H19 | 3.61 | 1.71 2.04 −2.44 | 0.22 | 0.00 |
| Cs73 | 3.64 | 3.22 −1.18 1.20 | 0.19 | 0.01 |
| H21 | 3.65 | 3.32 1.46 −0.35 | 0.39 | 0.00 |
| Cs91 | 3.88 | −3.62 0.90 −1.07 | 0.10 | 0.01 |
| Cs71 | 3.94 | −1.28 3.27 1.80 | 0.22 | 0.00 |
| Cs95 | 4.12 | −2.86 −2.76 1.08 | 0.30 | 0.02 |
| H43 | 4.23 | 1.64 3.72 1.16 | 0.31 | 0.00 |
| H39 | 4.23 | 0.57 4.12 −0.78 | 0.33 | 0.00 |
| Cs82 | 4.26 | 0.67 −4.11 −0.92 | 0.33 | 0.02 |
| H31 | 4.35 | −3.75 0.55 2.14 | 0.37 | 0.00 |
| H52 | 6.32 | 1.62 6.04 −0.91 | 0.30 | 0.00 |
| H5 | 7.80 | 3.72 1.18 6.76 | 0.35 | 0.00 |

These pairs are much closer than any of their kind in the perfect crystal: H–H at 0.78 Å and H–H at 0.83 Å.

VASP's levels round the last filled one were these, in eV.

```
 spin component 1
 k-point     1 :       0.2300   -0.2720    0.4170
  band No.  band energies     occupation
    205      -0.0990      1.00000
    206      -0.0837      1.00000
    207      -0.0223      1.00000
    208      -0.0071      1.00000
    209       0.0024      1.00000
    210       1.9689      1.00000
    211       2.6321      0.00000
    212       2.7104      0.00000
    213       2.8781      0.00000
    214       2.9563      0.00000
    215       3.0032      0.00000
    216       3.0673      0.00000
 spin component 2
 k-point     1 :       0.2300   -0.2720    0.4170
  band No.  band energies     occupation
    203      -0.0768      1.00000
    204      -0.0203      1.00000
    205      -0.0074      1.00000
    206       0.0039      1.00000
    207       0.1070      1.00000
    208       0.2705      1.00000
    209       2.5773      0.00000
    210       2.7198      0.00000
    211       2.8032      0.00000
    212       2.9139      0.00000
    213       2.9877      0.00000
    214       3.0324      0.00000
```

The mean potential at the atoms differs from the perfect cell's so that +0.117 eV is added to each, and the perfect cell's highest filled level, 0.297 eV, is taken away. The shares are from VASP's projections on the atoms.

| Spin | Band | Level (eV) | Filling | Atoms spanned | Largest shares |
|---|---|---|---|---|---|
| up | 210 | 1.79 | 1.00 | 11 | H1 16%, H25 15%, Cs82 11% |
| up | 211 | 2.45 | 0.00 | 4.2 | Sc58 37%, Fe59 24%, Co60 20% |
| down | 208 | 0.09 | 1.00 | 1.1 | Fe59 94% |
| down | 209 | 2.40 | 0.00 | 2.8 | Fe59 50%, Sc58 32%, Co60 8% |

E_defect − E_perfect = −1085.0164 − (−1099.7685) = 14.752 eV.

With the second sampling of k the same atoms gave this.

```
   1 F= -.10850163E+04 E0= -.10850163E+04  d E =-.336532E-14  mag=     1.9999
```

There the difference is −1085.0163 − (−1099.7644) = 14.748 eV. The error bar is √(0.004² + 0.040²), which is rounded to 0.04 eV.

Against the pure elements, with E_F = 0, E_f = 14.752 + (−13.072) = 1.68 ± 0.04 eV. It becomes 1.68 + (0.02) = 1.70 eV when fixed by the rival phases.

##### Charge −2

VASP printed this energy after each step of the relaxation, in eV, and then these last iterations.

```
   1 F= -.10764555E+04 E0= -.10764551E+04  d E =-.780603E-03  mag=     2.0219
   1 F= -.10782383E+04 E0= -.10782383E+04  d E =-.167947E-28  mag=    -0.0000
   1 F= -.10789015E+04 E0= -.10789015E+04  d E =-.639824E-26  mag=    -0.0054
   1 F= -.10793128E+04 E0= -.10793128E+04  d E =-.754284E-27  mag=     0.0000
   1 F= -.10796377E+04 E0= -.10796377E+04  d E =-.138900E-57  mag=    -0.0000
   1 F= -.10800161E+04 E0= -.10800161E+04  d E =-.400858E-35  mag=     2.0071
   1 F= -.10803643E+04 E0= -.10803643E+04  d E =-.110286E-11  mag=     0.0000
   1 F= -.10802872E+04 E0= -.10802872E+04  d E =-.184155E-43  mag=     0.0003
   1 F= -.10805010E+04 E0= -.10805010E+04  d E =-.603973E-05  mag=     1.9999
   1 F= -.10810038E+04 E0= -.10810038E+04  d E =-.227311E-13  mag=     0.0057
   1 F= -.10804585E+04 E0= -.10804585E+04  d E =-.738411E-59  mag=     0.0000
   1 F= -.10811225E+04 E0= -.10811225E+04  d E =-.501137E-13  mag=     0.0001
   1 F= -.10812381E+04 E0= -.10812381E+04  d E =-.362072E-57  mag=    -0.0000
   1 F= -.10812965E+04 E0= -.10812965E+04  d E =-.170097E-26  mag=    -0.0000
   1 F= -.10813834E+04 E0= -.10813834E+04  d E =-.886445E-34  mag=     0.0007
   1 F= -.10814516E+04 E0= -.10814516E+04  d E =-.156435E-40  mag=     0.0000
   1 F= -.10815011E+04 E0= -.10815011E+04  d E =-.280116E-15  mag=    -0.0000
   1 F= -.10814714E+04 E0= -.10814714E+04  d E =-.250348E-32  mag=    -0.0000
   1 F= -.10815450E+04 E0= -.10815450E+04  d E =-.247704E-16  mag=    -0.0000
   1 F= -.10815821E+04 E0= -.10815821E+04  d E =-.850456E-28  mag=     0.0000
   1 F= -.10815979E+04 E0= -.10815979E+04  d E =-.372563E-43  mag=     0.0000
   1 F= -.10816180E+04 E0= -.10816180E+04  d E =-.171081E-53  mag=     0.0000
   1 F= -.10816309E+04 E0= -.10816309E+04  d E =-.575104E-42  mag=    -0.0000
   1 F= -.10816534E+04 E0= -.10816534E+04  d E =-.940714E-46  mag=    -0.0000
   1 F= -.10816646E+04 E0= -.10816646E+04  d E =-.132570E-16  mag=    -0.0000
   1 F= -.10816761E+04 E0= -.10816761E+04  d E =-.202749E-57  mag=    -0.0000
   1 F= -.10816824E+04 E0= -.10816824E+04  d E =-.358750E-42  mag=     0.0000
   1 F= -.10816850E+04 E0= -.10816850E+04  d E =-.111024E-39  mag=     0.0000
   1 F= -.10816889E+04 E0= -.10816889E+04  d E =-.587160E-40  mag=     0.0000
   1 F= -.10816932E+04 E0= -.10816932E+04  d E =-.192141E-43  mag=     0.0000
   1 F= -.10816975E+04 E0= -.10816975E+04  d E =-.570335E-54  mag=     0.0000
   1 F= -.10817015E+04 E0= -.10817015E+04  d E =-.476454E-60  mag=     0.0000
   1 F= -.10817042E+04 E0= -.10817042E+04  d E =-.445906E-60  mag=     0.0000
   1 F= -.10816991E+04 E0= -.10816991E+04  d E =-.195319E-15  mag=    -0.0000
   1 F= -.10817077E+04 E0= -.10817077E+04  d E =-.113025E-11  mag=     0.0000
   1 F= -.10816437E+04 E0= -.10816437E+04  d E =-.199687E-49  mag=    -0.0000
   1 F= -.10817187E+04 E0= -.10817187E+04  d E =-.119364E-53  mag=    -0.0000
   1 F= -.10817277E+04 E0= -.10817277E+04  d E =-.312399E-59  mag=    -0.0000
   1 F= -.10817163E+04 E0= -.10817163E+04  d E =-.113931E-44  mag=     0.0000
   1 F= -.10817273E+04 E0= -.10817273E+04  d E =-.561216E-61  mag=     0.0000
   1 F= -.10816816E+04 E0= -.10816816E+04  d E =-.769272E-19  mag=    -0.0000
   1 F= -.10817458E+04 E0= -.10817458E+04  d E =-.164218E-60  mag=     0.0000
   1 F= -.10817490E+04 E0= -.10817490E+04  d E =-.366723E-11  mag=     0.0000
   1 F= -.10817574E+04 E0= -.10817574E+04  d E =-.239499E-16  mag=    -0.0000
   1 F= -.10817214E+04 E0= -.10817214E+04  d E =-.773963E-11  mag=    -0.0000
   1 F= -.10817638E+04 E0= -.10817638E+04  d E =-.892992E-16  mag=     0.0000
   1 F= -.10817672E+04 E0= -.10817672E+04  d E =-.331583E-15  mag=    -0.0000
   1 F= -.10817717E+04 E0= -.10817717E+04  d E =-.143363E-18  mag=    -0.0000
   1 F= -.10817727E+04 E0= -.10817727E+04  d E =-.268032E-14  mag=     0.0000

       N       E                     dE             d eps       ncg     rms          rms(c)
...
DAV:   9    -0.108177817006E+04   -0.24158E-02   -0.28798E-02  1144   0.414E-01    0.273E-01
DAV:  10    -0.108177616533E+04    0.20047E-02   -0.65785E-03  1184   0.279E-01    0.168E-01
DAV:  11    -0.108177189566E+04    0.42697E-02   -0.77032E-03   968   0.441E-01    0.809E-02
DAV:  12    -0.108177258424E+04   -0.68858E-03   -0.13548E-02  1040   0.229E-01    0.565E-02
DAV:  13    -0.108177269922E+04   -0.11499E-03   -0.22926E-03  1040   0.137E-01    0.587E-02
DAV:  14    -0.108177269090E+04    0.83211E-05   -0.18972E-04   560   0.382E-02
   1 F= -.10817727E+04 E0= -.10817727E+04  d E =-.268032E-14  mag=     0.0000

  free  energy   TOTEN  =     -1081.77269090 eV
  energy  without entropy=    -1081.77269090  energy(sigma->0) =    -1081.77269090
```

It has 1 hole more than the nominal charges would give. It started from the perfect crystal's positions, with the bonds round one or two ions bent to hold the extra charge, slightly shaken. In 49 steps F fell by 5.32 eV, E0 ended at −1081.7727 eV, and the largest force ended at 0.121 eV/Å. The cell's moment is 0.00 μB, against 2.00 without the defect. The relaxation and the second sampling of k took 287 min of wall time on 16 CPU cores.

Its atoms are H 1 to 56, Sc 57 to 58, Fe 59, Co 60 to 61, Ga 62 to 63 and Cs 64 to 95. These are the relaxed atoms nearest to the defect, and any others that moved far, with the moments that VASP found in their spheres.

| Atom | From the defect (Å) | Offset x, y, z (Å) | Moved (Å) | Moment (μB) |
|---|---|---|---|---|
| H12 | 1.48 | −0.57 −0.64 −1.20 | 2.27 | 0.00 |
| H6 | 1.54 | 1.27 0.15 −0.86 | 0.34 | 0.00 |
| H38 | 2.14 | −0.61 1.96 −0.63 | 0.67 | 0.00 |
| H25 | 2.18 | −1.10 −1.06 −1.55 | 0.65 | 0.00 |
| H44 | 2.28 | 1.21 1.33 1.40 | 0.65 | 0.00 |
| Sc57 | 2.61 | 1.46 2.11 −0.45 | 0.25 | 0.00 |
| H1 | 2.86 | 0.23 −2.42 1.50 | 1.23 | 0.00 |
| Cs73 | 3.38 | 3.00 −1.13 1.08 | 0.41 | 0.00 |
| Cs86 | 3.50 | −0.55 −0.21 3.45 | 0.21 | 0.00 |
| H19 | 3.69 | 1.72 2.09 −2.50 | 0.27 | 0.00 |
| H21 | 3.75 | 3.40 1.54 −0.31 | 0.36 | 0.00 |
| Cs95 | 3.85 | −2.61 −2.64 1.03 | 0.13 | 0.00 |
| Cs91 | 3.98 | −3.67 1.09 −1.09 | 0.28 | 0.00 |
| Cs71 | 4.00 | −1.24 3.29 1.90 | 0.27 | 0.00 |
| H31 | 4.34 | −3.71 0.67 2.15 | 0.40 | 0.00 |
| H33 | 5.18 | 0.51 −3.48 −3.80 | 0.49 | 0.00 |
| H55 | 5.32 | −2.22 −2.67 4.03 | 0.59 | 0.00 |
| H7 | 5.73 | 2.94 −4.76 1.26 | 0.32 | 0.00 |
| H50 | 5.95 | −3.73 4.12 −2.12 | 0.37 | 0.00 |
| Cs74 | 6.44 | 3.78 4.14 −3.17 | 0.34 | 0.00 |
| H32 | 7.36 | −3.79 2.12 −5.94 | 0.35 | 0.00 |
| Cs90 | 7.40 | −0.69 −6.50 −3.46 | 0.42 | 0.00 |
| H36 | 7.48 | −4.81 −0.26 −5.72 | 0.30 | 0.00 |
| H22 | 7.76 | 6.58 3.67 −1.85 | 0.32 | 0.00 |
| Fe59 | 9.83 | −9.83 −0.05 0.02 | 0.06 | 0.00 |

These pairs are much closer than any of their kind in the perfect crystal: H–H at 0.76 Å.

VASP's levels round the last filled one were these, in eV. The second spin's were the same.

```
 spin component 1
 k-point     1 :       0.2300   -0.2720    0.4170
  band No.  band energies     occupation
    205       0.0784      1.00000
    206       0.2034      1.00000
    207       0.2191      1.00000
    208       0.8685      1.00000
    209       1.1213      1.00000
    210       1.1428      1.00000
    211       2.8197      0.00000
    212       2.8849      0.00000
    213       2.9853      0.00000
    214       3.0373      0.00000
    215       3.0746      0.00000
    216       3.0975      0.00000
```

The mean potential at the atoms differs from the perfect cell's so that −0.035 eV is added to each, and the perfect cell's highest filled level, 0.297 eV, is taken away. The shares are from VASP's projections on the atoms.

| Band | Level (eV) | Filling | Atoms spanned | Largest shares |
|---|---|---|---|---|
| 208 | 0.54 | 1.00 | 1.2 | Fe59 92%, Sc58 5% |
| 209 | 0.79 | 1.00 | 1.1 | Fe59 96% |
| 210 | 0.81 | 1.00 | 1.1 | Fe59 96% |
| 211 | 2.49 | 0.00 | 3.7 | Co60 40%, Sc58 33%, Fe59 6% |

But the nominal charges don't describe this state. The highest filled orbital is led by Fe59, where an electron's potential energy has changed by +1.4 eV, so that ion has been reduced.

VASP's potentials at the atoms were these, in eV.

```
       1 -34.2010       2 -36.3205       3 -34.5046       4 -37.7173       5 -34.5092
       6 -34.5660       7 -34.4723       8 -37.5706       9 -34.6774      10 -35.9025
      11 -36.5619      12 -39.4966      13 -34.2619      14 -34.4252      15 -36.6182
      16 -35.9224      17 -37.7365      18 -34.4209      19 -34.8665      20 -36.4006
      21 -34.8046      22 -34.5253      23 -37.7723      24 -36.2004      25 -39.4459
      26 -36.0182      27 -34.5333      28 -34.4747      29 -35.1162      30 -36.0123
      31 -34.6891      32 -37.5682      33 -34.5408      34 -35.6837      35 -34.5408
      36 -37.4984      37 -34.5643      38 -34.7923      39 -36.4619      40 -35.1263
      41 -34.4486      42 -34.3242      43 -36.4348      44 -34.7814      45 -37.6402
      46 -34.5432      47 -35.1989      48 -36.5019      49 -35.3009      50 -34.5540
      51 -37.7377      52 -35.9275      53 -34.9708      54 -36.2063      55 -34.3602
      56 -34.4746      57 -53.6049      58 -53.7849      59 -51.1116      60 -91.4692
      61 -91.2274      62 -74.2003      63 -74.1334      64 -56.2840      65 -56.5112
      66 -56.2816      67 -56.2704      68 -56.1116      69 -56.4588      70 -55.9278
      71 -56.3723      72 -56.4003      73 -56.0320      74 -56.2139      75 -56.1250
      76 -56.5693      77 -56.5678      78 -56.1529      79 -56.3578      80 -56.5602
      81 -56.3399      82 -56.4968      83 -56.3156      84 -55.9686      85 -56.3351
      86 -56.0473      87 -56.3118      88 -56.1221      89 -56.2672      90 -56.3043
      91 -56.5831      92 -56.4828      93 -56.5696      94 -56.2532      95 -56.5665
```

Fe59, 9.8 Å away, lies 1.6 V from the far atoms' median, and its moment has gone from 1.20 to 0.00 μB, so it holds a carrier. So the alignment leaves out H10, H16, Fe59, H29, H34, H40 and H53.

The point-charge model gives +0.616 eV for the images. Beyond 6.05 Å the 51 remaining far atoms' potentials differ from the model's by −0.027 V, with a scatter of 0.171 V. So E_corr = 0.616 − (−2)(−0.027) = +0.562 eV.

E_defect − E_perfect = −1081.7727 − (−1099.7685) = 17.996 eV.

With the second sampling of k the same atoms gave this.

```
   1 F= -.10817688E+04 E0= -.10817688E+04  d E =-.596218E-17  mag=     0.0001
```

There the difference is −1081.7688 − (−1099.7644) = 17.996 eV. The error bar is √(0.000² + 0.341² + 0.009²), which is rounded to 0.34 eV.

Against the pure elements, with E_F = 0, E_f = 17.996 + (0.562) + (−13.072) + (−2)(0.310) = 4.87 ± 0.34 eV. It becomes 4.87 + (0.02) = 4.88 eV when fixed by the rival phases.

##### Charge −3

VASP printed this energy after each step of the relaxation, in eV, and then these last iterations.

```
   1 F= -.10748528E+04 E0= -.10748528E+04  d E =-.134680E-12  mag=    -0.9988
   1 F= -.10764498E+04 E0= -.10764498E+04  d E =-.107645E+04  mag=     1.0031
   2 F= -.10770672E+04 E0= -.10770672E+04  d E =-.107707E+04  mag=     0.9985
   3 F= -.10774804E+04 E0= -.10774804E+04  d E =-.107748E+04  mag=     0.9981
   4 F= -.10778128E+04 E0= -.10778128E+04  d E =-.107781E+04  mag=     0.9986
   5 F= -.10781968E+04 E0= -.10781968E+04  d E =-.107820E+04  mag=     0.9993
   6 F= -.10785181E+04 E0= -.10785181E+04  d E =-.107852E+04  mag=     1.0003
   7 F= -.10785902E+04 E0= -.10785902E+04  d E =-.107859E+04  mag=     0.9994
   8 F= -.10784714E+04 E0= -.10784714E+04  d E =-.107847E+04  mag=     0.9997
   9 F= -.10788134E+04 E0= -.10788134E+04  d E =-.107881E+04  mag=     0.9992
  10 F= -.10788775E+04 E0= -.10788775E+04  d E =-.107888E+04  mag=     0.9993
  11 F= -.10789198E+04 E0= -.10789198E+04  d E =-.107892E+04  mag=     1.0000
  12 F= -.10789412E+04 E0= -.10789412E+04  d E =-.107894E+04  mag=     0.9992
  13 F= -.10789698E+04 E0= -.10789698E+04  d E =-.107897E+04  mag=     1.0006
  14 F= -.10789733E+04 E0= -.10789733E+04  d E =-.107897E+04  mag=     1.0003
  15 F= -.10789975E+04 E0= -.10789975E+04  d E =-.107900E+04  mag=     0.9998
  16 F= -.10790056E+04 E0= -.10790056E+04  d E =-.107901E+04  mag=     0.9998
  17 F= -.10790185E+04 E0= -.10790185E+04  d E =-.107902E+04  mag=     0.9994
  18 F= -.10790285E+04 E0= -.10790285E+04  d E =-.107903E+04  mag=     0.9999
  19 F= -.10790379E+04 E0= -.10790379E+04  d E =-.107904E+04  mag=     1.0001
  20 F= -.10790500E+04 E0= -.10790500E+04  d E =-.107905E+04  mag=     0.9995
  21 F= -.10790617E+04 E0= -.10790617E+04  d E =-.107906E+04  mag=     0.9998
  22 F= -.10790770E+04 E0= -.10790770E+04  d E =-.107908E+04  mag=     1.0009
  23 F= -.10790835E+04 E0= -.10790835E+04  d E =-.107908E+04  mag=     1.0003
  24 F= -.10790888E+04 E0= -.10790888E+04  d E =-.107909E+04  mag=     1.0006
  25 F= -.10790950E+04 E0= -.10790950E+04  d E =-.107910E+04  mag=     1.0002
  26 F= -.10790997E+04 E0= -.10790997E+04  d E =-.107910E+04  mag=     1.0001
  27 F= -.10791050E+04 E0= -.10791050E+04  d E =-.107910E+04  mag=     1.0002
  28 F= -.10791047E+04 E0= -.10791047E+04  d E =-.107910E+04  mag=     0.9998
  29 F= -.10791123E+04 E0= -.10791123E+04  d E =-.107911E+04  mag=     1.0004
  30 F= -.10791108E+04 E0= -.10791108E+04  d E =-.107911E+04  mag=     1.0002
  31 F= -.10791185E+04 E0= -.10791185E+04  d E =-.107912E+04  mag=     1.0002
  32 F= -.10791192E+04 E0= -.10791192E+04  d E =-.107912E+04  mag=     0.9998
  33 F= -.10791216E+04 E0= -.10791216E+04  d E =-.107912E+04  mag=     1.0001
   1 F= -.10791218E+04 E0= -.10791218E+04  d E =-.452464E-13  mag=     1.0000

       N       E                     dE             d eps       ncg     rms          rms(c)
...
DAV:   4    -0.107912148844E+04    0.10366E-01   -0.22949E-01  1224   0.104E+00    0.298E-01
DAV:   5    -0.107912399078E+04   -0.25023E-02   -0.21733E-02   992   0.332E-01    0.301E-01
DAV:   6    -0.107912361657E+04    0.37421E-03   -0.77211E-03   888   0.219E-01    0.176E-01
DAV:   7    -0.107912177874E+04    0.18378E-02   -0.10304E-02  1040   0.269E-01    0.846E-02
DAV:   8    -0.107912197153E+04   -0.19279E-03   -0.46946E-03   992   0.135E-01    0.762E-02
DAV:   9    -0.107912181943E+04    0.15210E-03   -0.31834E-04   520   0.615E-02
   1 F= -.10791218E+04 E0= -.10791218E+04  d E =-.452464E-13  mag=     1.0000

  free  energy   TOTEN  =     -1079.12181943 eV
  energy  without entropy=    -1079.12181943  energy(sigma->0) =    -1079.12181943
```

At this charge every ion could keep its nominal one. It started from the perfect crystal's positions, slightly shaken. In 35 steps F fell by 4.27 eV, E0 ended at −1079.1218 eV, and the largest force ended at 0.061 eV/Å. The cell's moment is 1.00 μB, against 2.00 without the defect. The relaxation and the second sampling of k took 195 min of wall time on 16 CPU cores.

Its atoms are H 1 to 56, Sc 57 to 58, Fe 59, Co 60 to 61, Ga 62 to 63 and Cs 64 to 95. These are the relaxed atoms nearest to the defect, and any others that moved far, with the moments that VASP found in their spheres.

| Atom | From the defect (Å) | Offset x, y, z (Å) | Moved (Å) | Moment (μB) |
|---|---|---|---|---|
| H12 | 1.23 | −0.78 −0.89 −0.33 | 1.63 | 0.02 |
| H6 | 1.77 | 1.55 0.17 −0.84 | 0.34 | 0.00 |
| H25 | 1.86 | −1.12 −1.12 −0.98 | 0.32 | 0.00 |
| H38 | 2.07 | −0.46 1.93 −0.60 | 0.58 | 0.00 |
| H44 | 2.26 | 1.16 1.32 1.42 | 0.64 | 0.00 |
| Sc57 | 2.68 | 1.60 2.12 −0.38 | 0.21 | 0.00 |
| H1 | 2.83 | 0.21 −2.38 1.51 | 1.24 | 0.00 |
| Cs86 | 3.44 | −0.55 −0.23 3.39 | 0.23 | 0.00 |
| Cs73 | 3.46 | 3.05 −1.18 1.12 | 0.31 | 0.00 |
| H19 | 3.73 | 1.95 2.09 −2.41 | 0.22 | 0.00 |
| Cs91 | 3.77 | −3.52 0.83 −1.09 | 0.14 | 0.01 |
| H21 | 3.84 | 3.49 1.60 0.14 | 0.22 | 0.00 |
| Cs71 | 3.95 | −1.25 3.29 1.80 | 0.22 | 0.00 |
| Cs82 | 3.96 | 0.64 −3.80 −0.91 | 0.06 | 0.01 |
| H39 | 4.20 | 0.72 4.06 −0.80 | 0.30 | 0.00 |
| H31 | 4.33 | −3.71 0.52 2.16 | 0.39 | 0.00 |
| H51 | 5.38 | −3.17 0.73 −4.29 | 0.49 | 0.00 |
| H7 | 5.68 | 2.93 −4.73 1.17 | 0.30 | 0.00 |
| H33 | 5.70 | 1.86 −3.89 −3.73 | 0.97 | 0.00 |
| Cs76 | 5.91 | −3.61 −2.50 −3.96 | 1.28 | 0.02 |
| H3 | 6.47 | 5.92 0.79 2.48 | 0.31 | 0.00 |
| H42 | 6.52 | −1.40 −0.36 6.36 | 0.33 | 0.00 |
| Cs93 | 6.70 | −4.27 −1.02 5.05 | 0.38 | 0.00 |
| Ga63 | 6.95 | −4.40 1.05 −5.27 | 0.45 | 0.01 |

These pairs are much closer than any of their kind in the perfect crystal: H–H at 0.77 Å.

VASP's levels round the last filled one were these, in eV.

```
 spin component 1
 k-point     1 :       0.2300   -0.2720    0.4170
  band No.  band energies     occupation
    206       0.1714      1.00000
    207       0.1779      1.00000
    208       0.8375      1.00000
    209       1.0925      1.00000
    210       1.1074      1.00000
    211       2.0714      1.00000
    212       2.7766      0.00000
    213       2.8426      0.00000
    214       2.9444      0.00000
    215       2.9773      0.00000
    216       3.0642      0.00000
    217       3.1122      0.00000
 spin component 2
 k-point     1 :       0.2300   -0.2720    0.4170
  band No.  band energies     occupation
    205       0.0726      1.00000
    206       0.1721      1.00000
    207       0.1783      1.00000
    208       0.8371      1.00000
    209       1.0923      1.00000
    210       1.1067      1.00000
    211       2.7765      0.00000
    212       2.8399      0.00000
    213       2.9043      0.00000
    214       2.9862      0.00000
    215       3.0075      0.00000
    216       3.0971      0.00000
```

The mean potential at the atoms differs from the perfect cell's so that −0.019 eV is added to each, and the perfect cell's highest filled level, 0.297 eV, is taken away. The shares are from VASP's projections on the atoms.

| Spin | Band | Level (eV) | Filling | Atoms spanned | Largest shares |
|---|---|---|---|---|---|
| up | 208 | 0.52 | 1.00 | 1.2 | Fe59 93%, Sc58 5% |
| up | 209 | 0.78 | 1.00 | 1.1 | Fe59 96% |
| up | 210 | 0.79 | 1.00 | 1.1 | Fe59 96% |
| up | 211 | 1.76 | 1.00 | 12.7 | Cs76 19%, H12 10%, Cs82 8% |
| up | 212 | 2.46 | 0.00 | 3.9 | Co60 39%, Sc58 32%, Fe59 7% |
| down | 208 | 0.52 | 1.00 | 1.2 | Fe59 93%, Sc58 5% |
| down | 209 | 0.78 | 1.00 | 1.1 | Fe59 96% |
| down | 210 | 0.79 | 1.00 | 1.1 | Fe59 96% |
| down | 211 | 2.46 | 0.00 | 4.3 | Co60 39%, Sc58 27%, Fe59 6% |

VASP's potentials at the atoms were these, in eV.

```
       1 -34.2410       2 -36.3197       3 -34.5618       4 -37.7169       5 -34.5870
       6 -34.4263       7 -34.4789       8 -37.5813       9 -34.6751      10 -35.9487
      11 -36.6407      12 -39.0895      13 -34.3165      14 -34.4614      15 -36.5632
      16 -35.9246      17 -37.7020      18 -34.4448      19 -34.8798      20 -36.3715
      21 -34.8489      22 -34.5803      23 -37.8128      24 -36.2017      25 -39.1592
      26 -36.0237      27 -34.5525      28 -34.4498      29 -35.1970      30 -36.0512
      31 -34.8094      32 -37.6897      33 -34.3472      34 -35.7560      35 -34.5678
      36 -37.6587      37 -34.5852      38 -34.7634      39 -36.4300      40 -35.1747
      41 -34.4778      42 -34.3421      43 -36.4550      44 -34.7591      45 -37.7383
      46 -34.6067      47 -35.2616      48 -36.5967      49 -35.2730      50 -34.5255
      51 -37.7686      52 -35.9927      53 -35.0271      54 -36.2599      55 -34.4075
      56 -34.5477      57 -53.5693      58 -53.7952      59 -51.1388      60 -91.4765
      61 -91.2647      62 -74.2115      63 -74.2407      64 -56.2731      65 -56.4406
      66 -56.3290      67 -56.1386      68 -56.1529      69 -56.4922      70 -55.9869
      71 -56.4714      72 -56.4894      73 -56.0991      74 -56.2570      75 -56.2605
      76 -56.5064      77 -56.5329      78 -56.2017      79 -56.3253      80 -56.5972
      81 -56.3860      82 -56.4890      83 -56.3876      84 -56.0380      85 -56.3703
      86 -56.0194      87 -56.3071      88 -56.1024      89 -56.1921      90 -56.3983
      91 -56.6224      92 -56.5717      93 -56.5695      94 -56.2196      95 -56.6057
```

Fe59, 9.9 Å away, lies 1.7 V from the far atoms' median, and its moment has gone from 1.20 to 0.00 μB, so it holds a carrier. So the alignment leaves out H10, H16, Fe59, H29, H34, H40 and H53.

The point-charge model gives +1.386 eV for the images. Beyond 6.05 Å the 51 remaining far atoms' potentials differ from the model's by −0.047 V, with a scatter of 0.185 V. So E_corr = 1.386 − (−3)(−0.047) = +1.247 eV.

E_defect − E_perfect = −1079.1218 − (−1099.7685) = 20.647 eV.

With the second sampling of k the same atoms gave this.

```
   1 F= -.10791167E+04 E0= -.10791167E+04  d E =-.553567E-56  mag=     1.0001
```

There the difference is −1079.1166 − (−1099.7644) = 20.648 eV. The error bar is √(0.001² + 0.554² + 0.001²), which is rounded to 0.56 eV.

Against the pure elements, with E_F = 0, E_f = 20.647 + (1.247) + (−13.072) + (−3)(0.310) = 7.89 ± 0.56 eV. It becomes 7.89 + (0.02) = 7.91 eV when fixed by the rival phases.

##### Its transition levels

Its lowest states cross where E_F = (1.68 − (0.10))/1 = 1.58 eV, from +1 to 0 and E_F = (4.87 − (1.68))/2 = 1.59 eV, from 0 to −2. This leaves out charge −1, for which no run reached a usable energy, and which could add a level or replace one.

#### The Fe interstitial, from void 2

##### Charge +3

VASP printed this energy after each step of the relaxation, in eV, and then these last iterations.

```
   1 F= -.11148694E+04 E0= -.11148694E+04  d E =-.860939E-10  mag=     5.0000
   1 F= -.11151667E+04 E0= -.11151667E+04  d E =-.111517E+04  mag=     5.0000
   2 F= -.11154650E+04 E0= -.11154650E+04  d E =-.111547E+04  mag=     5.0000
   3 F= -.11154719E+04 E0= -.11154719E+04  d E =-.111547E+04  mag=     5.0000
   4 F= -.11156118E+04 E0= -.11156118E+04  d E =-.111561E+04  mag=     5.0000
   5 F= -.11156024E+04 E0= -.11156024E+04  d E =-.111560E+04  mag=     5.0000
   6 F= -.11157061E+04 E0= -.11157061E+04  d E =-.111571E+04  mag=     5.0000
   7 F= -.11156801E+04 E0= -.11156801E+04  d E =-.111568E+04  mag=     5.0000
   8 F= -.11157307E+04 E0= -.11157307E+04  d E =-.111573E+04  mag=     5.0000
   9 F= -.11157276E+04 E0= -.11157276E+04  d E =-.111573E+04  mag=     5.0000
  10 F= -.11157445E+04 E0= -.11157445E+04  d E =-.111574E+04  mag=     5.0000
  11 F= -.11157553E+04 E0= -.11157553E+04  d E =-.111576E+04  mag=     5.0000
  12 F= -.11157633E+04 E0= -.11157633E+04  d E =-.111576E+04  mag=     5.0000
  13 F= -.11157698E+04 E0= -.11157698E+04  d E =-.111577E+04  mag=     5.0000
  14 F= -.11157746E+04 E0= -.11157746E+04  d E =-.111577E+04  mag=     5.0000
  15 F= -.11157853E+04 E0= -.11157853E+04  d E =-.111579E+04  mag=     5.0000
  16 F= -.11157877E+04 E0= -.11157877E+04  d E =-.111579E+04  mag=     5.0000
  17 F= -.11157932E+04 E0= -.11157932E+04  d E =-.111579E+04  mag=     5.0000
  18 F= -.11157967E+04 E0= -.11157967E+04  d E =-.111580E+04  mag=     5.0000
  19 F= -.11158007E+04 E0= -.11158007E+04  d E =-.111580E+04  mag=     5.0000
  20 F= -.11157809E+04 E0= -.11157809E+04  d E =-.111578E+04  mag=     5.0000
  21 F= -.11158056E+04 E0= -.11158056E+04  d E =-.111581E+04  mag=     5.0000
  22 F= -.11157969E+04 E0= -.11157969E+04  d E =-.111580E+04  mag=     5.0000
  23 F= -.11158093E+04 E0= -.11158093E+04  d E =-.111581E+04  mag=     5.0000
  24 F= -.11157437E+04 E0= -.11157437E+04  d E =-.111574E+04  mag=     5.0000
  25 F= -.11158128E+04 E0= -.11158128E+04  d E =-.111581E+04  mag=     5.0000
  26 F= -.11158080E+04 E0= -.11158080E+04  d E =-.111581E+04  mag=     5.0000
  27 F= -.11158142E+04 E0= -.11158142E+04  d E =-.111581E+04  mag=     5.0000
  28 F= -.11157593E+04 E0= -.11157593E+04  d E =-.111576E+04  mag=     5.0000
  29 F= -.11158196E+04 E0= -.11158196E+04  d E =-.111582E+04  mag=     5.0000
  30 F= -.11158163E+04 E0= -.11158163E+04  d E =-.111582E+04  mag=     5.0000
  31 F= -.11158207E+04 E0= -.11158207E+04  d E =-.111582E+04  mag=     5.0000
  32 F= -.11158068E+04 E0= -.11158068E+04  d E =-.111581E+04  mag=     5.0000
  33 F= -.11158212E+04 E0= -.11158212E+04  d E =-.111582E+04  mag=     5.0000
  34 F= -.11157281E+04 E0= -.11157281E+04  d E =-.111573E+04  mag=     5.0000
  35 F= -.11158219E+04 E0= -.11158219E+04  d E =-.111582E+04  mag=     5.0000
  36 F= -.11157982E+04 E0= -.11157982E+04  d E =-.111580E+04  mag=     5.0000
   1 F= -.11158228E+04 E0= -.11158228E+04  d E =-.319029E-38  mag=     5.0000

       N       E                     dE             d eps       ncg     rms          rms(c)
DAV:   1    -0.111582283112E+04   -0.11158E+04   -0.42298E-04   560   0.766E-02    0.474E-02
DAV:   2    -0.111582284130E+04   -0.10173E-04   -0.13125E-04   520   0.480E-02    0.395E-02
DAV:   3    -0.111582284370E+04   -0.24038E-05   -0.48929E-05   512   0.265E-02
   1 F= -.11158228E+04 E0= -.11158228E+04  d E =-.319029E-38  mag=     5.0000

  free  energy   TOTEN  =     -1115.82284370 eV
  energy  without entropy=    -1115.82284370  energy(sigma->0) =    -1115.82284370
```

At this charge every ion could keep its nominal one. It started from PET-MAD's structure, slightly shaken. In 38 steps F fell by 0.95 eV, E0 ended at −1115.8228 eV, and the largest force ended at 0.128 eV/Å. The cell's moment is 5.00 μB, against 2.00 without the defect. The relaxation and the second sampling of k took 158 min of wall time on 16 CPU cores.

Its atoms are H 1 to 56, Sc 57 to 58, Fe 59 to 61, Co 62 to 63, Ga 64 to 65 and Cs 66 to 97. These are the relaxed atoms nearest to the defect, and any others that moved far, with the moments that VASP found in their spheres.

| Atom | From the defect (Å) | Offset x, y, z (Å) | Moved (Å) | Moment (μB) |
|---|---|---|---|---|
| Fe61 (the defect's) | 0.00 | 0.00 0.00 0.00 |  | 2.22 |
| H5 | 1.59 | 0.22 −1.33 −0.85 | 2.09 | −0.05 |
| H56 | 1.60 | 0.00 0.68 −1.45 | 3.02 | −0.04 |
| H53 | 1.80 | −1.01 −0.70 1.32 | 0.20 | −0.02 |
| H10 | 1.82 | −0.33 1.45 1.05 | 0.68 | −0.01 |
| H34 | 1.89 | 1.22 0.02 1.44 | 0.27 | −0.01 |
| Fe59 | 2.32 | −0.17 0.30 2.29 | 0.12 | 1.10 |
| H47 | 2.98 | 2.08 2.14 −0.07 | 0.45 | 0.00 |
| Sc58 | 3.38 | 1.59 2.36 1.82 | 0.16 | −0.03 |
| H40 | 3.39 | −1.55 0.65 2.94 | 0.20 | −0.01 |
| H29 | 3.41 | 0.06 −0.90 3.29 | 0.13 | −0.02 |
| Cs85 | 3.53 | 3.28 −0.74 −1.05 | 0.87 | 0.00 |
| H16 | 3.59 | 0.60 1.28 3.31 | 0.11 | −0.01 |
| Cs94 | 3.72 | −2.92 −2.02 −1.10 | 0.36 | 0.00 |
| Cs71 | 3.76 | −0.52 3.56 −1.10 | 0.64 | −0.01 |
| H23 | 3.86 | −3.05 1.54 −1.79 | 0.75 | 0.00 |
| H45 | 5.18 | 4.38 1.99 −1.92 | 0.35 | 0.00 |
| H9 | 5.46 | 5.13 −1.49 1.16 | 0.30 | 0.00 |
| H8 | 5.55 | −4.74 −0.13 −2.87 | 0.83 | 0.00 |
| Cs72 | 6.10 | −1.01 0.32 6.01 | 0.33 | 0.00 |
| H4 | 6.18 | −4.15 2.11 −4.06 | 0.97 | 0.00 |
| H22 | 6.22 | −4.10 4.66 0.36 | 0.50 | 0.00 |
| Cs76 | 6.23 | −1.13 −6.03 −1.11 | 0.64 | 0.00 |
| H17 | 6.28 | −5.60 2.14 −1.88 | 0.44 | 0.00 |
| Fe60 | 9.75 | −2.70 −4.55 −8.19 | 0.06 | 2.17 |

These pairs are much closer than any of their kind in the perfect crystal: Fe–Fe at 2.32 Å.

VASP's levels round the last filled one were these, in eV.

```
 spin component 1
 k-point     1 :       0.2300   -0.2720    0.4170
  band No.  band energies     occupation
    213      -0.0010      1.00000
    214       0.0297      1.00000
    215       0.0636      1.00000
    216       0.0979      1.00000
    217       0.1129      1.00000
    218       0.2247      1.00000
    219       1.8447      0.00000
    220       1.9114      0.00000
    221       2.1159      0.00000
    222       2.5811      0.00000
    223       2.6679      0.00000
    224       2.7635      0.00000
 spin component 2
 k-point     1 :       0.2300   -0.2720    0.4170
  band No.  band energies     occupation
    208       0.0633      1.00000
    209       0.0972      1.00000
    210       0.1117      1.00000
    211       0.2242      1.00000
    212       0.4102      1.00000
    213       0.5555      1.00000
    214       1.3269      0.00000
    215       1.4643      0.00000
    216       2.1373      0.00000
    217       2.3675      0.00000
    218       2.6761      0.00000
    219       2.6988      0.00000
```

The mean potential at the atoms differs from the perfect cell's so that +0.065 eV is added to each, and the perfect cell's highest filled level, 0.297 eV, is taken away. The shares are from VASP's projections on the atoms.

| Spin | Band | Level (eV) | Filling | Atoms spanned | Largest shares |
|---|---|---|---|---|---|
| up | 218 | −0.01 | 1.00 | 9.9 | H41 20%, H55 16%, H13 15% |
| up | 219 | 1.61 | 0.00 | 4.3 | Fe61 41%, Fe59 23%, Fe60 9% |
| up | 220 | 1.68 | 0.00 | 5.3 | Fe60 37%, Sc57 16%, Fe61 11% |
| up | 221 | 1.88 | 0.00 | 3.5 | Fe60 47%, Sc57 23%, H12 8% |
| down | 212 | 0.18 | 1.00 | 1.5 | Fe61 79%, Fe59 18% |
| down | 213 | 0.32 | 1.00 | 1.8 | Fe61 71%, Fe59 25% |
| down | 214 | 1.09 | 0.00 | 1.3 | Fe60 89%, Sc57 4% |
| down | 215 | 1.23 | 0.00 | 1.2 | Fe60 91%, Sc57 6% |
| down | 216 | 1.90 | 0.00 | 1.6 | Fe59 77%, Fe61 14%, Sc58 4% |
| down | 217 | 2.14 | 0.00 | 3.3 | Fe60 46%, Sc57 29%, Co63 6% |

But the nominal charges don't describe this state. The lowest empty orbital is led by Fe60, where an electron's potential energy has changed by −1.9 eV, so that ion has been oxidised.

VASP's potentials at the atoms were these, in eV.

```
       1 -37.2382       2 -36.1679       3 -34.1708       4 -37.1861       5 -36.5776
       6 -37.3731       7 -34.1045       8 -37.1969       9 -34.2566      10 -37.4522
      11 -36.5864      12 -37.4144      13 -34.0483      14 -34.0271      15 -36.4221
      16 -36.6361      17 -37.2366      18 -34.2813      19 -35.4336      20 -36.6283
      21 -35.4298      22 -34.1928      23 -37.2284      24 -35.9893      25 -37.2652
      26 -36.1559      27 -34.2482      28 -33.9567      29 -36.4806      30 -36.2061
      31 -34.1839      32 -37.2760      33 -34.1049      34 -37.1784      35 -34.2324
      36 -37.1793      37 -34.1848      38 -37.4722      39 -36.6584      40 -36.4150
      41 -33.9450      42 -34.0251      43 -36.5853      44 -37.6033      45 -37.2767
      46 -34.1513      47 -35.1864      48 -36.5111      49 -35.2754      50 -34.1212
      51 -37.3087      52 -36.1672      53 -36.9074      54 -36.0879      55 -34.0664
      56 -36.3268      57 -54.4299      58 -54.2173      59 -52.9609      60 -54.5600
      61 -52.6741      62 -91.3802      63 -91.5314      64 -73.7524      65 -73.7713
      66 -56.0385      67 -55.9637      68 -56.3514      69 -56.0141      70 -55.7451
      71 -56.2456      72 -55.7576      73 -56.3260      74 -55.8220      75 -56.1418
      76 -56.1773      77 -56.2098      78 -56.1793      79 -56.2568      80 -56.0812
      81 -56.2513      82 -56.5077      83 -56.3704      84 -56.3536      85 -56.5105
      86 -55.6082      87 -56.2145      88 -55.6964      89 -56.2324      90 -56.4778
      91 -55.9849      92 -55.8659      93 -56.1103      94 -56.1449      95 -56.3190
      96 -55.7828      97 -56.3468
```

Fe60, 9.7 Å away, lies 2.2 V from the far atoms' median, and its moment has gone from 1.20 to 2.17 μB, so it holds a carrier. So the alignment leaves out H1, H6, H12, H25, H38, H44 and Fe60.

The point-charge model gives +1.386 eV for the images. Beyond 6.05 Å the 51 remaining far atoms' potentials differ from the model's by +0.009 V, with a scatter of 0.136 V. So E_corr = 1.386 − (+3)(0.009) = +1.360 eV.

E_defect − E_perfect = −1115.8228 − (−1099.7685) = −16.054 eV.

With the second sampling of k the same atoms gave this.

```
   1 F= -.11158199E+04 E0= -.11158199E+04  d E =-.499328E-36  mag=     5.0000
```

There the difference is −1115.8199 − (−1099.7644) = −16.055 eV. The error bar is √(0.001² + 0.409² + 0.006²), which is rounded to 0.41 eV.

Against the pure elements, with E_F = 0, E_f = −16.054 + (1.360) − (−13.072) + (+3)(0.310) = −0.69 ± 0.41 eV. It becomes −0.69 − (0.02) = −0.71 eV when fixed by the rival phases.

##### Charge +2

VASP printed this energy after each step of the relaxation, in eV, and then these last iterations.

```
   1 F= -.11141561E+04 E0= -.11141561E+04  d E =-.705596E-39  mag=     6.0006
   1 F= -.11148613E+04 E0= -.11148613E+04  d E =-.111486E+04  mag=     5.9987
   1 F= -.11148988E+04 E0= -.11148988E+04  d E =-.644612E-27  mag=     6.0000
   1 F= -.11151646E+04 E0= -.11151646E+04  d E =-.751692E-54  mag=     6.0000
   1 F= -.11151813E+04 E0= -.11151813E+04  d E =-.310614E-56  mag=     6.0000
   1 F= -.11152697E+04 E0= -.11152697E+04  d E =-.450967E-47  mag=     6.0000
   1 F= -.11152899E+04 E0= -.11152899E+04  d E =-.644553E-56  mag=     6.0000
   1 F= -.11153296E+04 E0= -.11153296E+04  d E =-.707790E-60  mag=     6.0000
   1 F= -.11153427E+04 E0= -.11153427E+04  d E =-.386660E-13  mag=     6.0000
   1 F= -.11153652E+04 E0= -.11153652E+04  d E =-.101118E-19  mag=     6.0000
   1 F= -.11153750E+04 E0= -.11153750E+04  d E =-.156378E-14  mag=     6.0000
   1 F= -.11153834E+04 E0= -.11153834E+04  d E =-.465321E-18  mag=     6.0013
   1 F= -.11154136E+04 E0= -.11154136E+04  d E =-.110641E-55  mag=     6.0000
   1 F= -.11154228E+04 E0= -.11154228E+04  d E =-.778478E-51  mag=     6.0000
   1 F= -.11154516E+04 E0= -.11154516E+04  d E =-.406056E-58  mag=     6.0000
   1 F= -.11154907E+04 E0= -.11154907E+04  d E =-.167473E-12  mag=     6.0022
   1 F= -.11147185E+04 E0= -.11147185E+04  d E =-.505121E-14  mag=     4.0001
   1 F= -.11147577E+04 E0= -.11147577E+04  d E =-.224564E-77  mag=     3.9989
   1 F= -.11148101E+04 E0= -.11148101E+04  d E =-.126310E-13  mag=     4.0006
   1 F= -.11148891E+04 E0= -.11148891E+04  d E =-.133717E-24  mag=     3.9980
   1 F= -.11149525E+04 E0= -.11149525E+04  d E =-.317493E-12  mag=     3.9966
   1 F= -.11150276E+04 E0= -.11150276E+04  d E =-.489133E-34  mag=     3.9993
   1 F= -.11150598E+04 E0= -.11150598E+04  d E =-.328144E-11  mag=     4.0000
   1 F= -.11137915E+04 E0= -.11137910E+04  d E =-.946870E-03  mag=     6.0001
   1 F= -.11154920E+04 E0= -.11154920E+04  d E =-.115386E-11  mag=     5.9999
   1 F= -.11155003E+04 E0= -.11155003E+04  d E =-.111550E+04  mag=     6.0000
   2 F= -.11155490E+04 E0= -.11155490E+04  d E =-.111555E+04  mag=     6.0000
   3 F= -.11155513E+04 E0= -.11155513E+04  d E =-.111555E+04  mag=     6.0000
   4 F= -.11155802E+04 E0= -.11155802E+04  d E =-.111558E+04  mag=     6.0000
   5 F= -.11155915E+04 E0= -.11155915E+04  d E =-.111559E+04  mag=     6.0000
   6 F= -.11156055E+04 E0= -.11156055E+04  d E =-.111561E+04  mag=     6.0000
   7 F= -.11156160E+04 E0= -.11156160E+04  d E =-.111562E+04  mag=     6.0000
   8 F= -.11156245E+04 E0= -.11156245E+04  d E =-.111562E+04  mag=     6.0000
   9 F= -.11156325E+04 E0= -.11156325E+04  d E =-.111563E+04  mag=     6.0000
  10 F= -.11156410E+04 E0= -.11156410E+04  d E =-.111564E+04  mag=     6.0000
  11 F= -.11156489E+04 E0= -.11156489E+04  d E =-.111565E+04  mag=     6.0000
  12 F= -.11156553E+04 E0= -.11156553E+04  d E =-.111566E+04  mag=     6.0000
  13 F= -.11156609E+04 E0= -.11156609E+04  d E =-.111566E+04  mag=     6.0000
  14 F= -.11156690E+04 E0= -.11156690E+04  d E =-.111567E+04  mag=     6.0000
  15 F= -.11156776E+04 E0= -.11156776E+04  d E =-.111568E+04  mag=     6.0000
  16 F= -.11156798E+04 E0= -.11156798E+04  d E =-.111568E+04  mag=     6.0000
  17 F= -.11156792E+04 E0= -.11156792E+04  d E =-.111568E+04  mag=     6.0000
  18 F= -.11156851E+04 E0= -.11156851E+04  d E =-.111569E+04  mag=     6.0000
  19 F= -.11156893E+04 E0= -.11156893E+04  d E =-.111569E+04  mag=     6.0000
  20 F= -.11156926E+04 E0= -.11156926E+04  d E =-.111569E+04  mag=     6.0000
  21 F= -.11156938E+04 E0= -.11156938E+04  d E =-.111569E+04  mag=     6.0000
   1 F= -.11156966E+04 E0= -.11156966E+04  d E =-.104557E-13  mag=     6.0000
   1 F= -.11156173E+04 E0= -.11156173E+04  d E =-.217591E-14  mag=     6.0000
   1 F= -.11156950E+04 E0= -.11156950E+04  d E =-.104804E-73  mag=     6.0000
   1 F= -.11156970E+04 E0= -.11156970E+04  d E =-.138350E-17  mag=     6.0000
   1 F= -.11156957E+04 E0= -.11156957E+04  d E =-.405219E-18  mag=     6.0000

       N       E                     dE             d eps       ncg     rms          rms(c)
...
DAV:   8    -0.111568461780E+04    0.16152E-01   -0.19649E-01  1064   0.128E+00    0.498E-01
DAV:   9    -0.111569551915E+04   -0.10901E-01   -0.97693E-02  1024   0.742E-01    0.414E-01
DAV:  10    -0.111569543281E+04    0.86346E-04   -0.11123E-02  1192   0.361E-01    0.297E-01
DAV:  11    -0.111569532143E+04    0.11138E-03   -0.61557E-03  1088   0.295E-01    0.135E-01
DAV:  12    -0.111569565701E+04   -0.33559E-03   -0.36819E-03  1040   0.162E-01    0.855E-02
DAV:  13    -0.111569566644E+04   -0.94226E-05   -0.31534E-04   576   0.756E-02
   1 F= -.11156957E+04 E0= -.11156957E+04  d E =-.405219E-18  mag=     6.0000

  free  energy   TOTEN  =     -1115.69566644 eV
  energy  without entropy=    -1115.69566644  energy(sigma->0) =    -1115.69566644
```

It has 1 electron more than the nominal charges would give. It started from PET-MAD's structure, with the bonds round one or two ions bent to hold the extra charge, slightly shaken. In 51 steps F fell by 1.54 eV, E0 ended at −1115.6957 eV, and the largest force ended at 0.077 eV/Å. The cell's moment is 6.00 μB, against 2.00 without the defect. The last 27 of those steps, a run of their own, and the second sampling of k took 71 min of wall time on 16 CPU cores.

Its atoms are H 1 to 56, Sc 57 to 58, Fe 59 to 61, Co 62 to 63, Ga 64 to 65 and Cs 66 to 97. These are the relaxed atoms nearest to the defect, and any others that moved far, with the moments that VASP found in their spheres.

| Atom | From the defect (Å) | Offset x, y, z (Å) | Moved (Å) | Moment (μB) |
|---|---|---|---|---|
| Fe61 (the defect's) | 0.00 | 0.00 0.00 0.00 |  | 3.47 |
| H56 | 1.71 | −1.00 0.36 −1.34 | 3.27 | −0.01 |
| H5 | 1.75 | 0.70 −1.49 −0.59 | 2.17 | 0.00 |
| H34 | 1.88 | 0.74 −0.06 1.72 | 0.14 | −0.01 |
| H47 | 1.88 | 1.03 1.58 0.00 | 0.57 | 0.00 |
| H53 | 1.98 | −1.31 −0.81 1.24 | 0.34 | −0.02 |
| H10 | 2.32 | −0.93 1.45 1.54 | 0.23 | −0.01 |
| Fe59 | 2.53 | −0.71 0.12 2.42 | 0.10 | 1.41 |
| Sc58 | 3.09 | 1.04 2.12 1.99 | 0.12 | 0.00 |
| H29 | 3.58 | −0.57 −1.18 3.33 | 0.18 | −0.02 |
| Cs71 | 3.63 | −1.36 3.24 −0.94 | 0.33 | 0.01 |
| H16 | 3.71 | 0.03 1.05 3.56 | 0.19 | −0.01 |
| H40 | 3.80 | −2.11 0.25 3.15 | 0.17 | −0.02 |
| Cs68 | 3.89 | 0.04 −3.60 1.46 | 0.19 | 0.00 |
| Cs94 | 3.99 | −3.24 −2.08 −1.04 | 0.45 | 0.00 |
| H45 | 4.31 | 3.69 1.43 −1.70 | 0.38 | 0.00 |
| H23 | 4.31 | −3.71 1.34 −1.72 | 0.80 | 0.00 |
| Cs85 | 4.32 | 3.45 −1.81 −1.88 | 2.04 | 0.00 |
| Cs77 | 4.62 | −4.32 1.15 1.16 | 0.33 | 0.00 |
| H9 | 5.20 | 4.74 −1.82 1.11 | 0.32 | 0.00 |
| H27 | 5.37 | −1.33 3.31 −4.01 | 0.32 | 0.00 |
| Cs92 | 5.38 | 3.11 4.29 −0.91 | 0.30 | 0.00 |
| Ga64 | 5.82 | −5.05 1.30 −2.60 | 0.34 | 0.00 |
| H36 | 6.08 | 4.68 0.47 −3.86 | 0.55 | 0.00 |

These pairs are much closer than any of their kind in the perfect crystal: Fe–Fe at 2.53 Å.

VASP's levels round the last filled one were these, in eV.

```
 spin component 1
 k-point     1 :       0.2300   -0.2720    0.4170
  band No.  band energies     occupation
    214       0.0024      1.00000
    215       0.0212      1.00000
    216       0.0453      1.00000
    217       0.0578      1.00000
    218       0.1163      1.00000
    219       0.2987      1.00000
    220       2.3429      0.00000
    221       2.5509      0.00000
    222       2.7813      0.00000
    223       2.8020      0.00000
    224       2.8413      0.00000
    225       2.9679      0.00000
 spin component 2
 k-point     1 :       0.2300   -0.2720    0.4170
  band No.  band energies     occupation
    208       0.0452      1.00000
    209       0.0590      1.00000
    210       0.1187      1.00000
    211       0.3245      1.00000
    212       0.4088      1.00000
    213       0.4911      1.00000
    214       2.0744      0.00000
    215       2.5431      0.00000
    216       2.5935      0.00000
    217       2.7384      0.00000
    218       2.7928      0.00000
    219       2.8310      0.00000
```

The mean potential at the atoms differs from the perfect cell's so that −0.021 eV is added to each, and the perfect cell's highest filled level, 0.297 eV, is taken away. The shares are from VASP's projections on the atoms.

| Spin | Band | Level (eV) | Filling | Atoms spanned | Largest shares |
|---|---|---|---|---|---|
| up | 219 | −0.02 | 1.00 | 4.5 | Fe61 42%, H56 15%, Fe59 10% |
| up | 220 | 2.03 | 0.00 | 3.4 | Fe59 44%, Sc58 31%, Co62 6% |
| down | 213 | 0.17 | 1.00 | 1.1 | Fe60 94% |
| down | 214 | 1.76 | 0.00 | 2.7 | Fe59 53%, Fe61 21%, Sc58 20% |

VASP's potentials at the atoms were these, in eV.

```
       1 -35.8653       2 -36.2383       3 -34.3583       4 -37.2542       5 -35.6373
       6 -36.1901       7 -34.1251       8 -37.1599       9 -34.1677      10 -37.2221
      11 -36.6834      12 -35.9258      13 -34.0947      14 -34.0983      15 -36.5827
      16 -36.8787      17 -37.3003      18 -34.3375      19 -35.1574      20 -36.4669
      21 -35.2721      22 -34.3649      23 -37.3243      24 -36.1085      25 -35.7659
      26 -36.1048      27 -34.3600      28 -34.0444      29 -36.2298      30 -36.1427
      31 -34.1505      32 -37.3482      33 -34.2267      34 -37.4567      35 -34.3223
      36 -37.2338      37 -34.3237      38 -36.4193      39 -36.5107      40 -36.2529
      41 -34.1144      42 -34.0384      43 -36.5472      44 -36.4494      45 -37.2963
      46 -34.2315      47 -36.1322      48 -36.5977      49 -35.3571      50 -34.1693
      51 -37.3395      52 -36.0782      53 -36.9713      54 -36.2307      55 -34.1178
      56 -35.5068      57 -54.0414      58 -54.3724      59 -53.0231      60 -52.3889
      61 -53.6308      62 -91.4836      63 -91.4073      64 -73.7656      65 -73.8162
      66 -56.1919      67 -56.0192      68 -56.4463      69 -56.0300      70 -55.8055
      71 -56.1609      72 -55.7728      73 -56.1666      74 -56.0358      75 -56.1903
      76 -56.1402      77 -56.4761      78 -56.2478      79 -56.4380      80 -56.0998
      81 -56.3826      82 -56.6982      83 -56.2996      84 -56.2639      85 -56.2575
      86 -55.7363      87 -56.2180      88 -55.6796      89 -56.3195      90 -56.3687
      91 -56.0741      92 -56.1141      93 -55.9718      94 -56.2952      95 -56.2990
      96 -55.9007      97 -56.2211
```

The point-charge model gives +0.616 eV for the images. Beyond 6.05 Å the 56 far atoms' potentials differ from the model's by −0.026 V, with a scatter of 0.062 V. So E_corr = 0.616 − (+2)(−0.026) = +0.668 eV.

E_defect − E_perfect = −1115.6957 − (−1099.7685) = −15.927 eV.

With the second sampling of k the same atoms gave this.

```
   1 F= -.11156890E+04 E0= -.11156890E+04  d E =-.120930E-17  mag=     6.0001
```

There the difference is −1115.6890 − (−1099.7644) = −15.925 eV. The error bar is √(0.003² + 0.125² + 0.004²), which is rounded to 0.13 eV.

Against the pure elements, with E_F = 0, E_f = −15.927 + (0.668) − (−13.072) + (+2)(0.310) = −1.57 ± 0.13 eV. It becomes −1.57 − (0.02) = −1.58 eV when fixed by the rival phases.

##### Charge +1

VASP printed this energy after each step of the relaxation, in eV, and then these last iterations.

```
   1 F= -.11123474E+04 E0= -.11123474E+04  d E =-.718341E-13  mag=     5.0000
   1 F= -.11132565E+04 E0= -.11132565E+04  d E =-.111326E+04  mag=     4.9998
   2 F= -.11134328E+04 E0= -.11134328E+04  d E =-.111343E+04  mag=     4.9999
   3 F= -.11135827E+04 E0= -.11135827E+04  d E =-.111358E+04  mag=     4.9998
   4 F= -.11134862E+04 E0= -.11134862E+04  d E =-.111349E+04  mag=     5.0003
   5 F= -.11137533E+04 E0= -.11137533E+04  d E =-.111375E+04  mag=     5.0001
   6 F= -.11137648E+04 E0= -.11137648E+04  d E =-.111376E+04  mag=     5.0002
   7 F= -.11138458E+04 E0= -.11138458E+04  d E =-.111385E+04  mag=     5.0000
   8 F= -.11138486E+04 E0= -.11138486E+04  d E =-.111385E+04  mag=     5.0000
   9 F= -.11138801E+04 E0= -.11138801E+04  d E =-.111388E+04  mag=     5.0000
  10 F= -.11138861E+04 E0= -.11138861E+04  d E =-.111389E+04  mag=     5.0000
  11 F= -.11138969E+04 E0= -.11138969E+04  d E =-.111390E+04  mag=     5.0000
  12 F= -.11139007E+04 E0= -.11139007E+04  d E =-.111390E+04  mag=     5.0000
  13 F= -.11139062E+04 E0= -.11139062E+04  d E =-.111391E+04  mag=     5.0000
  14 F= -.11139096E+04 E0= -.11139096E+04  d E =-.111391E+04  mag=     5.0000
  15 F= -.11139133E+04 E0= -.11139133E+04  d E =-.111391E+04  mag=     5.0000
  16 F= -.11139159E+04 E0= -.11139159E+04  d E =-.111392E+04  mag=     5.0000
  17 F= -.11139174E+04 E0= -.11139174E+04  d E =-.111392E+04  mag=     5.0000
  18 F= -.11139185E+04 E0= -.11139185E+04  d E =-.111392E+04  mag=     5.0000
   1 F= -.11139191E+04 E0= -.11139191E+04  d E =-.182514E-21  mag=     5.0000
   1 F= -.11138917E+04 E0= -.11138917E+04  d E =-.331475E-23  mag=     5.0000
   1 F= -.11139193E+04 E0= -.11139193E+04  d E =-.252233E-23  mag=     5.0000

       N       E                     dE             d eps       ncg     rms          rms(c)
...
DAV:   8    -0.111392129068E+04    0.25613E-02   -0.94012E-02  1088   0.704E-01    0.341E-01
DAV:   9    -0.111392234131E+04   -0.10506E-02   -0.12738E-02  1272   0.333E-01    0.279E-01
DAV:  10    -0.111392161878E+04    0.72253E-03   -0.13543E-03   832   0.133E-01    0.180E-01
DAV:  11    -0.111391871504E+04    0.29037E-02   -0.86982E-03  1016   0.349E-01    0.833E-02
DAV:  12    -0.111391922865E+04   -0.51361E-03   -0.10232E-02  1152   0.197E-01    0.663E-02
DAV:  13    -0.111391928285E+04   -0.54201E-04   -0.81963E-04   840   0.820E-02
   1 F= -.11139193E+04 E0= -.11139193E+04  d E =-.252233E-23  mag=     5.0000

  free  energy   TOTEN  =     -1113.91928285 eV
  energy  without entropy=    -1113.91928285  energy(sigma->0) =    -1113.91928285
```

It has 2 electrons more than the nominal charges would give. It started from PET-MAD's structure, with the bonds round one or two ions bent to hold the extra charge, slightly shaken. In 22 steps F fell by 1.57 eV, E0 ended at −1113.9193 eV, and the largest force ended at 0.075 eV/Å. The cell's moment is 5.00 μB, against 2.00 without the defect. The relaxation and the second sampling of k took 85 min of wall time on 16 CPU cores.

Its atoms are H 1 to 56, Sc 57 to 58, Fe 59 to 61, Co 62 to 63, Ga 64 to 65 and Cs 66 to 97. These are the relaxed atoms nearest to the defect, and any others that moved far, with the moments that VASP found in their spheres.

| Atom | From the defect (Å) | Offset x, y, z (Å) | Moved (Å) | Moment (μB) |
|---|---|---|---|---|
| Fe61 (the defect's) | 0.00 | 0.00 0.00 0.00 |  | 3.46 |
| H56 | 1.72 | −0.23 0.72 −1.55 | 2.83 | −0.01 |
| H5 | 1.78 | 0.38 −1.63 −0.62 | 1.67 | 0.00 |
| H53 | 1.84 | −1.20 −0.42 1.32 | 0.30 | −0.01 |
| H34 | 1.90 | 1.13 0.19 1.51 | 0.31 | 0.00 |
| Fe59 | 2.42 | −0.25 0.46 2.36 | 0.24 | 0.32 |
| H10 | 2.53 | −0.60 1.85 1.61 | 0.23 | 0.01 |
| H47 | 2.84 | 1.67 2.30 −0.04 | 0.19 | 0.01 |
| Cs85 | 3.36 | 3.27 −0.44 −0.65 | 0.89 | 0.00 |
| H29 | 3.39 | −0.02 −0.86 3.28 | 0.13 | 0.00 |
| Sc58 | 3.41 | 1.42 2.42 1.94 | 0.17 | −0.01 |
| Cs94 | 3.63 | −2.97 −1.88 −0.92 | 0.41 | 0.00 |
| H40 | 3.66 | −1.55 0.71 3.24 | 0.15 | −0.01 |
| Cs71 | 3.74 | −0.98 3.52 −0.83 | 0.28 | 0.00 |
| H23 | 3.87 | −3.30 1.42 −1.43 | 0.54 | 0.00 |
| H49 | 4.37 | 3.24 1.78 2.33 | 0.34 | 0.00 |
| Cs80 | 4.60 | −1.74 0.91 −4.15 | 0.37 | 0.00 |
| H45 | 5.15 | 4.36 2.19 −1.66 | 0.40 | 0.00 |
| Cs82 | 5.24 | 2.21 2.49 −4.04 | 0.32 | 0.00 |
| H9 | 5.48 | 5.11 −1.40 1.40 | 0.32 | 0.00 |
| H8 | 5.81 | −4.99 0.21 −2.96 | 0.43 | 0.00 |
| Cs76 | 6.10 | −1.10 −5.95 −0.81 | 0.56 | 0.00 |
| H4 | 6.13 | −4.30 2.65 −3.48 | 0.61 | 0.00 |
| H22 | 6.21 | −4.04 4.68 0.62 | 0.37 | 0.00 |

These pairs are much closer than any of their kind in the perfect crystal: Fe–Fe at 2.42 Å.

VASP's levels round the last filled one were these, in eV.

```
 spin component 1
 k-point     1 :       0.2300   -0.2720    0.4170
  band No.  band energies     occupation
    214       0.0902      1.00000
    215       0.1356      1.00000
    216       0.1744      1.00000
    217       0.2281      1.00000
    218       0.4428      1.00000
    219       0.5891      1.00000
    220       2.7087      0.00000
    221       2.7402      0.00000
    222       2.7974      0.00000
    223       2.9563      0.00000
    224       3.0215      0.00000
    225       3.0872      0.00000
 spin component 2
 k-point     1 :       0.2300   -0.2720    0.4170
  band No.  band energies     occupation
    209       0.1765      1.00000
    210       0.2442      1.00000
    211       0.4042      1.00000
    212       0.5215      1.00000
    213       0.8063      1.00000
    214       0.8661      1.00000
    215       2.4976      0.00000
    216       2.6958      0.00000
    217       2.7766      0.00000
    218       2.8273      0.00000
    219       2.8909      0.00000
    220       2.9712      0.00000
```

The mean potential at the atoms differs from the perfect cell's so that −0.076 eV is added to each, and the perfect cell's highest filled level, 0.297 eV, is taken away. The shares are from VASP's projections on the atoms.

| Spin | Band | Level (eV) | Filling | Atoms spanned | Largest shares |
|---|---|---|---|---|---|
| up | 219 | 0.22 | 1.00 | 1.7 | Fe59 74%, Fe61 15%, H5 4% |
| up | 220 | 2.34 | 0.00 | 7.4 | Fe60 28%, Co63 17%, Sc57 14% |
| down | 212 | 0.15 | 1.00 | 1.8 | Fe59 71%, Fe61 23%, Sc58 3% |
| down | 213 | 0.43 | 1.00 | 1.4 | Fe59 83%, Fe61 11% |
| down | 214 | 0.49 | 1.00 | 1.9 | Fe59 67%, Fe61 30% |
| down | 215 | 2.13 | 0.00 | 1.7 | Fe61 77%, Sc58 6%, Fe59 5% |

VASP's potentials at the atoms were these, in eV.

```
       1 -35.9623       2 -36.1113       3 -34.3297       4 -37.3228       5 -35.7254
       6 -36.2532       7 -34.2343       8 -37.2087       9 -34.4070      10 -36.3278
      11 -36.4847      12 -36.0283      13 -34.1887      14 -34.1210      15 -36.3709
      16 -36.1227      17 -37.3485      18 -34.3967      19 -35.2136      20 -36.5042
      21 -35.2412      22 -34.3474      23 -37.3968      24 -35.9750      25 -35.8313
      26 -36.1302      27 -34.3697      28 -34.0899      29 -35.3643      30 -36.1618
      31 -34.2426      32 -37.4625      33 -34.2790      34 -36.6649      35 -34.3009
      36 -37.3344      37 -34.3283      38 -36.4983      39 -36.5596      40 -35.4412
      41 -34.0655      42 -34.1258      43 -36.5631      44 -36.5051      45 -37.4881
      46 -34.3189      47 -35.2157      48 -36.4488      49 -35.1331      50 -34.2543
      51 -37.4790      52 -36.1085      53 -36.3627      54 -36.0193      55 -34.1885
      56 -35.7350      57 -54.0220      58 -53.9143      59 -51.6578      60 -52.4698
      61 -53.4178      62 -91.2983      63 -91.4283      64 -73.8250      65 -73.9480
      66 -56.2417      67 -56.0995      68 -56.2719      69 -56.0988      70 -55.8712
      71 -56.1175      72 -55.8202      73 -56.2811      74 -56.0442      75 -56.1172
      76 -56.2350      77 -56.1516      78 -56.2826      79 -56.3966      80 -56.0782
      81 -56.3460      82 -56.7428      83 -56.3703      84 -56.3291      85 -56.5780
      86 -55.7435      87 -56.2757      88 -55.7457      89 -56.2223      90 -56.6136
      91 -55.9708      92 -55.9974      93 -56.0793      94 -56.2519      95 -56.4426
      96 -55.8655      97 -56.2791
```

The point-charge model gives +0.154 eV for the images. Beyond 6.05 Å the 57 far atoms' potentials differ from the model's by −0.043 V, with a scatter of 0.059 V. So E_corr = 0.154 − (+1)(−0.043) = +0.197 eV.

E_defect − E_perfect = −1113.9193 − (−1099.7685) = −14.151 eV.

With the second sampling of k the same atoms gave this.

```
   1 F= -.11139139E+04 E0= -.11139139E+04  d E =-.616141E-31  mag=     4.9997
```

There the difference is −1113.9139 − (−1099.7644) = −14.150 eV. The error bar is √(0.001² + 0.059² + 0.002²), which is rounded to 0.06 eV.

Against the pure elements, with E_F = 0, E_f = −14.151 + (0.197) − (−13.072) + (+1)(0.310) = −0.57 ± 0.06 eV. It becomes −0.57 − (0.02) = −0.59 eV when fixed by the rival phases.

##### Charge 0

VASP printed this energy after each step of the relaxation, in eV, and then these last iterations.

```
   1 F= -.11094386E+04 E0= -.11094386E+04  d E =-.121423E-19  mag=     1.9992
   1 F= -.11105071E+04 E0= -.11105071E+04  d E =-.111051E+04  mag=     2.0000
   2 F= -.11107593E+04 E0= -.11107593E+04  d E =-.111076E+04  mag=     2.0000
   3 F= -.11109236E+04 E0= -.11109236E+04  d E =-.111092E+04  mag=     2.0000
   4 F= -.11109553E+04 E0= -.11109553E+04  d E =-.111096E+04  mag=     2.0000
   5 F= -.11110214E+04 E0= -.11110214E+04  d E =-.111102E+04  mag=     2.0001
   6 F= -.11110547E+04 E0= -.11110547E+04  d E =-.111105E+04  mag=     2.0000
   7 F= -.11110953E+04 E0= -.11110953E+04  d E =-.111110E+04  mag=     2.0000
   8 F= -.11111069E+04 E0= -.11111069E+04  d E =-.111111E+04  mag=     2.0000
   9 F= -.11111265E+04 E0= -.11111265E+04  d E =-.111113E+04  mag=     2.0000
  10 F= -.11111341E+04 E0= -.11111341E+04  d E =-.111113E+04  mag=     2.0000
  11 F= -.11111462E+04 E0= -.11111462E+04  d E =-.111115E+04  mag=     2.0000
  12 F= -.11111529E+04 E0= -.11111529E+04  d E =-.111115E+04  mag=     2.0000
  13 F= -.11111597E+04 E0= -.11111597E+04  d E =-.111116E+04  mag=     2.0000
  14 F= -.11111634E+04 E0= -.11111634E+04  d E =-.111116E+04  mag=     2.0000
  15 F= -.11111680E+04 E0= -.11111680E+04  d E =-.111117E+04  mag=     2.0000
  16 F= -.11111741E+04 E0= -.11111741E+04  d E =-.111117E+04  mag=     2.0000
  17 F= -.11111792E+04 E0= -.11111792E+04  d E =-.111118E+04  mag=     2.0000
  18 F= -.11111839E+04 E0= -.11111839E+04  d E =-.111118E+04  mag=     2.0000
  19 F= -.11111868E+04 E0= -.11111868E+04  d E =-.111119E+04  mag=     2.0000
  20 F= -.11111904E+04 E0= -.11111904E+04  d E =-.111119E+04  mag=     2.0000
  21 F= -.11111955E+04 E0= -.11111955E+04  d E =-.111120E+04  mag=     2.0000
  22 F= -.11112005E+04 E0= -.11112005E+04  d E =-.111120E+04  mag=     2.0000
  23 F= -.11112060E+04 E0= -.11112060E+04  d E =-.111121E+04  mag=     2.0000
  24 F= -.11112113E+04 E0= -.11112113E+04  d E =-.111121E+04  mag=     2.0000
  25 F= -.11112166E+04 E0= -.11112166E+04  d E =-.111122E+04  mag=     2.0000
  26 F= -.11112230E+04 E0= -.11112230E+04  d E =-.111122E+04  mag=     2.0000
  27 F= -.11112234E+04 E0= -.11112234E+04  d E =-.111122E+04  mag=     2.0000
  28 F= -.11112361E+04 E0= -.11112361E+04  d E =-.111124E+04  mag=     2.0000
  29 F= -.11112223E+04 E0= -.11112223E+04  d E =-.111122E+04  mag=     2.0000
  30 F= -.11112278E+04 E0= -.11112278E+04  d E =-.111123E+04  mag=     2.0000
  31 F= -.11112183E+04 E0= -.11112183E+04  d E =-.111122E+04  mag=     2.0000
  32 F= -.11112523E+04 E0= -.11112523E+04  d E =-.111125E+04  mag=     2.0000
  33 F= -.11112338E+04 E0= -.11112338E+04  d E =-.111123E+04  mag=     2.0000
  34 F= -.11112599E+04 E0= -.11112599E+04  d E =-.111126E+04  mag=     2.0000
  35 F= -.11112497E+04 E0= -.11112497E+04  d E =-.111125E+04  mag=     2.0000
  36 F= -.11112686E+04 E0= -.11112686E+04  d E =-.111127E+04  mag=     2.0000
  37 F= -.11112690E+04 E0= -.11112690E+04  d E =-.111127E+04  mag=     2.0000
  38 F= -.11112726E+04 E0= -.11112726E+04  d E =-.111127E+04  mag=     2.0000
  39 F= -.11112746E+04 E0= -.11112746E+04  d E =-.111127E+04  mag=     2.0000
  40 F= -.11112770E+04 E0= -.11112770E+04  d E =-.111128E+04  mag=     2.0000
  41 F= -.11112779E+04 E0= -.11112779E+04  d E =-.111128E+04  mag=     2.0000
   1 F= -.11112793E+04 E0= -.11112793E+04  d E =-.168065E-11  mag=     2.0000

       N       E                     dE             d eps       ncg     rms          rms(c)
...
DAV:   3    -0.111129616129E+04    0.52633E-01   -0.85111E-02  1064   0.810E-01    0.642E-01
DAV:   4    -0.111127904963E+04    0.17112E-01   -0.12365E-01  1088   0.863E-01    0.225E-01
DAV:   5    -0.111128066333E+04   -0.16137E-02   -0.19105E-02  1152   0.379E-01    0.229E-01
DAV:   6    -0.111128038403E+04    0.27931E-03   -0.17594E-03  1088   0.138E-01    0.170E-01
DAV:   7    -0.111127928520E+04    0.10988E-02   -0.20651E-03  1064   0.184E-01    0.582E-02
DAV:   8    -0.111127930793E+04   -0.22731E-04   -0.17722E-03  1024   0.101E-01
   1 F= -.11112793E+04 E0= -.11112793E+04  d E =-.168065E-11  mag=     2.0000

  free  energy   TOTEN  =     -1111.27930793 eV
  energy  without entropy=    -1111.27930793  energy(sigma->0) =    -1111.27930793
```

It has 3 electrons more than the nominal charges would give. It started from PET-MAD's structure, with the bonds round one or two ions bent to hold the extra charge, slightly shaken. In 43 steps F fell by 1.84 eV, E0 ended at −1111.2793 eV, and the largest force ended at 0.048 eV/Å. The cell's moment is 2.00 μB, against 2.00 without the defect. The relaxation and the second sampling of k took 100 min of wall time on 16 CPU cores.

Its atoms are H 1 to 56, Sc 57 to 58, Fe 59 to 61, Co 62 to 63, Ga 64 to 65 and Cs 66 to 97. These are the relaxed atoms nearest to the defect, and any others that moved far, with the moments that VASP found in their spheres.

| Atom | From the defect (Å) | Offset x, y, z (Å) | Moved (Å) | Moment (μB) |
|---|---|---|---|---|
| Fe61 (the defect's) | 0.00 | 0.00 0.00 0.00 |  | 2.14 |
| H56 | 1.62 | −1.07 0.50 −1.10 | 4.09 | −0.04 |
| H5 | 1.64 | 0.56 −1.05 −1.13 | 2.42 | −0.04 |
| H34 | 1.81 | 1.28 −0.17 1.26 | 0.36 | −0.01 |
| H53 | 1.86 | −0.97 −0.83 1.35 | 0.21 | 0.00 |
| H10 | 1.88 | −0.37 1.36 1.25 | 0.38 | −0.01 |
| Fe59 | 2.32 | −0.03 0.13 2.32 | 0.15 | −0.06 |
| H47 | 2.68 | 1.81 1.95 −0.32 | 0.25 | 0.00 |
| Sc58 | 3.13 | 1.60 2.10 1.67 | 0.21 | 0.01 |
| H40 | 3.47 | −1.31 0.46 3.18 | 0.17 | 0.00 |
| H29 | 3.51 | 0.25 −1.14 3.31 | 0.25 | 0.00 |
| H16 | 3.59 | 0.91 1.04 3.31 | 0.16 | 0.00 |
| Cs85 | 3.61 | 3.47 −0.53 −0.85 | 0.92 | 0.00 |
| Cs94 | 3.66 | −2.65 −2.26 −1.11 | 0.24 | 0.00 |
| Cs71 | 3.68 | −0.62 3.46 −1.09 | 0.51 | 0.00 |
| H49 | 4.22 | 3.46 1.48 1.92 | 0.42 | 0.00 |
| H23 | 4.30 | −3.18 2.15 −1.94 | 1.52 | 0.00 |
| Cs80 | 4.42 | −1.30 0.56 −4.19 | 0.42 | 0.00 |
| H8 | 5.11 | −4.31 −0.04 −2.74 | 1.02 | 0.00 |
| H45 | 5.34 | 4.41 1.99 −2.27 | 0.66 | 0.00 |
| Ga64 | 5.42 | −4.39 1.55 −2.79 | 0.41 | 0.00 |
| H9 | 5.71 | 5.36 −1.61 1.14 | 0.39 | 0.00 |
| Cs82 | 5.78 | 2.41 2.40 −4.67 | 0.37 | 0.00 |
| H22 | 6.01 | −3.83 4.63 0.19 | 0.56 | 0.00 |
| Fe60 | 9.68 | −2.42 −4.67 −8.12 | 0.15 | 0.00 |

These pairs are much closer than any of their kind in the perfect crystal: Fe–Fe at 2.32 Å.

VASP's levels round the last filled one were these, in eV.

```
 spin component 1
 k-point     1 :       0.2300   -0.2720    0.4170
  band No.  band energies     occupation
    213       0.4465      1.00000
    214       0.6278      1.00000
    215       0.6554      1.00000
    216       1.0936      1.00000
    217       1.3436      1.00000
    218       1.3728      1.00000
    219       2.2107      0.00000
    220       2.7464      0.00000
    221       2.8551      0.00000
    222       2.8975      0.00000
    223       2.9732      0.00000
    224       3.0197      0.00000
 spin component 2
 k-point     1 :       0.2300   -0.2720    0.4170
  band No.  band energies     occupation
    211       0.3727      1.00000
    212       0.8389      1.00000
    213       1.0932      1.00000
    214       1.1374      1.00000
    215       1.3439      1.00000
    216       1.3727      1.00000
    217       2.6630      0.00000
    218       2.8204      0.00000
    219       2.8653      0.00000
    220       2.9375      0.00000
    221       3.0149      0.00000
    222       3.1181      0.00000
```

The mean potential at the atoms differs from the perfect cell's so that −0.127 eV is added to each, and the perfect cell's highest filled level, 0.297 eV, is taken away. The shares are from VASP's projections on the atoms.

| Spin | Band | Level (eV) | Filling | Atoms spanned | Largest shares |
|---|---|---|---|---|---|
| up | 214 | 0.20 | 1.00 | 1.3 | Fe59 86%, Fe61 7%, Sc58 3% |
| up | 215 | 0.23 | 1.00 | 1.6 | Fe59 77%, Fe61 18% |
| up | 216 | 0.67 | 1.00 | 1.2 | Fe60 93%, Sc57 5% |
| up | 217 | 0.92 | 1.00 | 1.1 | Fe60 96% |
| up | 218 | 0.95 | 1.00 | 1.1 | Fe60 96% |
| up | 219 | 1.79 | 0.00 | 2.7 | Fe61 56%, Fe59 23%, Sc58 4% |
| down | 212 | 0.41 | 1.00 | 1.7 | Fe61 75%, Fe59 20% |
| down | 213 | 0.67 | 1.00 | 1.2 | Fe60 92%, Sc57 5% |
| down | 214 | 0.71 | 1.00 | 2.1 | Fe61 59%, Fe59 38% |
| down | 215 | 0.92 | 1.00 | 1.1 | Fe60 97% |
| down | 216 | 0.95 | 1.00 | 1.1 | Fe60 96% |
| down | 217 | 2.24 | 0.00 | 13.2 | Fe61 17%, Sc58 11%, Cs90 9% |

An extra carrier sits on Fe60, 9.7 Å away, so this state is a polaron at a distance from the defect, and a nearer ion might bind it more strongly.

E_defect − E_perfect = −1111.2793 − (−1099.7685) = −11.511 eV.

With the second sampling of k the same atoms gave this.

```
   1 F= -.11112687E+04 E0= -.11112687E+04  d E =-.564576E-63  mag=     2.0001
```

There the difference is −1111.2687 − (−1099.7644) = −11.504 eV. The error bar is √(0.006² + 0.003²), which is rounded to 0.01 eV.

Against the pure elements, with E_F = 0, E_f = −11.511 − (−13.072) = 1.56 ± 0.01 eV. It becomes 1.56 − (0.02) = 1.54 eV when fixed by the rival phases.

##### Charge −1

VASP printed this energy after each step of the relaxation, in eV, and then these last iterations.

```
   1 F= -.11077041E+04 E0= -.11077041E+04  d E =-.300129E-27  mag=     2.9994
   1 F= -.11087962E+04 E0= -.11087962E+04  d E =-.110880E+04  mag=     3.0000
   2 F= -.11090699E+04 E0= -.11090699E+04  d E =-.110907E+04  mag=     3.0000
   3 F= -.11091786E+04 E0= -.11091786E+04  d E =-.110918E+04  mag=     3.0000
   4 F= -.11091740E+04 E0= -.11091740E+04  d E =-.110917E+04  mag=     3.0000
   5 F= -.11093400E+04 E0= -.11093400E+04  d E =-.110934E+04  mag=     3.0000
   6 F= -.11093698E+04 E0= -.11093698E+04  d E =-.110937E+04  mag=     3.0000
   7 F= -.11094159E+04 E0= -.11094159E+04  d E =-.110942E+04  mag=     3.0000
   8 F= -.11094247E+04 E0= -.11094247E+04  d E =-.110942E+04  mag=     3.0000
   9 F= -.11094502E+04 E0= -.11094502E+04  d E =-.110945E+04  mag=     3.0000
  10 F= -.11094486E+04 E0= -.11094486E+04  d E =-.110945E+04  mag=     3.0000
  11 F= -.11094649E+04 E0= -.11094649E+04  d E =-.110946E+04  mag=     3.0000
  12 F= -.11094619E+04 E0= -.11094619E+04  d E =-.110946E+04  mag=     3.0000
  13 F= -.11094758E+04 E0= -.11094758E+04  d E =-.110948E+04  mag=     3.0000
  14 F= -.11094769E+04 E0= -.11094769E+04  d E =-.110948E+04  mag=     3.0000
  15 F= -.11094826E+04 E0= -.11094826E+04  d E =-.110948E+04  mag=     3.0000
  16 F= -.11094847E+04 E0= -.11094847E+04  d E =-.110948E+04  mag=     3.0000
  17 F= -.11094879E+04 E0= -.11094879E+04  d E =-.110949E+04  mag=     3.0000
  18 F= -.11094900E+04 E0= -.11094900E+04  d E =-.110949E+04  mag=     3.0000
   1 F= -.11094920E+04 E0= -.11094920E+04  d E =-.793018E-13  mag=     3.0000

       N       E                     dE             d eps       ncg     rms          rms(c)
...
DAV:   4    -0.110949119411E+04    0.36780E-01   -0.19449E-01  1080   0.108E+00    0.263E-01
DAV:   5    -0.110949390555E+04   -0.27114E-02   -0.33597E-02  1160   0.442E-01    0.266E-01
DAV:   6    -0.110949354566E+04    0.35989E-03   -0.25699E-03  1264   0.160E-01    0.225E-01
DAV:   7    -0.110949233004E+04    0.12156E-02   -0.15312E-03   832   0.161E-01    0.102E-01
DAV:   8    -0.110949194057E+04    0.38946E-03   -0.22155E-03  1064   0.144E-01    0.614E-02
DAV:   9    -0.110949198751E+04   -0.46934E-04   -0.59607E-04   688   0.749E-02
   1 F= -.11094920E+04 E0= -.11094920E+04  d E =-.793018E-13  mag=     3.0000

  free  energy   TOTEN  =     -1109.49198751 eV
  energy  without entropy=    -1109.49198751  energy(sigma->0) =    -1109.49198751
```

It has 4 electrons more than the nominal charges would give. It started from PET-MAD's structure, with the bonds round one or two ions bent to hold the extra charge, slightly shaken. In 20 steps F fell by 1.79 eV, E0 ended at −1109.4920 eV, and the largest force ended at 0.044 eV/Å. The cell's moment is 3.00 μB, against 2.00 without the defect. The relaxation and the second sampling of k took 79 min of wall time on 16 CPU cores.

Its atoms are H 1 to 56, Sc 57 to 58, Fe 59 to 61, Co 62 to 63, Ga 64 to 65 and Cs 66 to 97. These are the relaxed atoms nearest to the defect, and any others that moved far, with the moments that VASP found in their spheres.

| Atom | From the defect (Å) | Offset x, y, z (Å) | Moved (Å) | Moment (μB) |
|---|---|---|---|---|
| Fe61 (the defect's) | 0.00 | 0.00 0.00 0.00 |  | 3.34 |
| H56 | 1.69 | −0.27 0.87 −1.43 | 3.08 | −0.01 |
| H5 | 1.75 | 0.39 −1.62 −0.53 | 1.63 | −0.01 |
| H53 | 1.81 | −1.16 −0.21 1.37 | 0.23 | −0.01 |
| H34 | 1.90 | 1.19 0.43 1.42 | 0.27 | 0.00 |
| Fe59 | 2.46 | −0.15 0.67 2.36 | 0.13 | 0.24 |
| H10 | 2.70 | −0.53 2.08 1.64 | 0.10 | 0.01 |
| H47 | 3.19 | 1.80 2.63 −0.10 | 0.08 | 0.00 |
| H29 | 3.32 | 0.11 −0.69 3.25 | 0.07 | 0.00 |
| Cs85 | 3.33 | 3.25 0.01 −0.74 | 0.81 | −0.01 |
| Cs94 | 3.51 | −2.85 −1.78 −1.01 | 0.34 | 0.00 |
| Sc58 | 3.56 | 1.48 2.65 1.87 | 0.13 | −0.02 |
| H40 | 3.69 | −1.43 0.90 3.27 | 0.08 | −0.01 |
| Cs68 | 3.73 | 0.48 −3.24 1.78 | 0.24 | 0.00 |
| H23 | 3.83 | −3.21 1.41 −1.54 | 0.37 | 0.00 |
| H45 | 5.48 | 4.52 2.55 −1.78 | 0.53 | 0.00 |
| H8 | 5.91 | −4.93 0.46 −3.23 | 0.30 | 0.00 |
| Cs76 | 5.92 | −0.95 −5.77 −0.88 | 0.53 | 0.00 |
| H4 | 6.06 | −4.01 2.86 −3.52 | 0.44 | 0.00 |
| H22 | 6.23 | −3.90 4.83 0.51 | 0.33 | 0.00 |
| H17 | 6.32 | −5.67 2.32 −1.58 | 0.34 | 0.00 |
| H32 | 7.96 | 6.58 3.00 −3.33 | 0.40 | 0.00 |

These pairs are much closer than any of their kind in the perfect crystal: Fe–Fe at 2.46 Å.

VASP's levels round the last filled one were these, in eV.

```
 spin component 1
 k-point     1 :       0.2300   -0.2720    0.4170
  band No.  band energies     occupation
    214       0.3260      1.00000
    215       0.5598      1.00000
    216       0.7496      1.00000
    217       1.0229      1.00000
    218       1.2781      1.00000
    219       1.3002      1.00000
    220       2.8251      0.00000
    221       2.8895      0.00000
    222       2.9336      0.00000
    223       2.9886      0.00000
    224       3.0127      0.00000
    225       3.2125      0.00000
 spin component 2
 k-point     1 :       0.2300   -0.2720    0.4170
  band No.  band energies     occupation
    211       0.7955      1.00000
    212       1.0089      1.00000
    213       1.0223      1.00000
    214       1.2777      1.00000
    215       1.2977      1.00000
    216       2.1064      1.00000
    217       2.5887      0.00000
    218       2.8452      0.00000
    219       2.9021      0.00000
    220       2.9487      0.00000
    221       2.9774      0.00000
    222       3.1273      0.00000
```

The mean potential at the atoms differs from the perfect cell's so that −0.112 eV is added to each, and the perfect cell's highest filled level, 0.297 eV, is taken away. The shares are from VASP's projections on the atoms.

| Spin | Band | Level (eV) | Filling | Atoms spanned | Largest shares |
|---|---|---|---|---|---|
| up | 215 | 0.15 | 1.00 | 1.1 | Fe59 94%, Fe61 3% |
| up | 216 | 0.34 | 1.00 | 1.8 | Fe59 73%, Fe61 17%, H5 3% |
| up | 217 | 0.61 | 1.00 | 1.2 | Fe60 93%, Sc57 5% |
| up | 218 | 0.87 | 1.00 | 1.1 | Fe60 96% |
| up | 219 | 0.89 | 1.00 | 1.1 | Fe60 97% |
| up | 220 | 2.42 | 0.00 | 6.7 | Sc58 30%, Fe59 16%, Co62 13% |
| down | 211 | 0.39 | 1.00 | 1.3 | Fe59 87%, Fe61 8% |
| down | 212 | 0.60 | 1.00 | 2.7 | Fe61 49%, Fe59 34%, Fe60 13% |
| down | 213 | 0.61 | 1.00 | 1.5 | Fe60 81%, Fe61 7%, Fe59 5% |
| down | 214 | 0.87 | 1.00 | 1.1 | Fe60 96% |
| down | 215 | 0.89 | 1.00 | 1.1 | Fe60 97% |
| down | 216 | 1.70 | 1.00 | 2.6 | Fe61 62%, Cs90 6%, Cs85 5% |
| down | 217 | 2.18 | 0.00 | 1.6 | Fe61 80%, Fe59 5% |

VASP's potentials at the atoms were these, in eV.

```
       1 -34.9717       2 -36.2195       3 -34.3556       4 -37.4408       5 -35.6321
       6 -35.4920       7 -34.3494       8 -37.3233       9 -34.4767      10 -36.2470
      11 -36.5943      12 -34.9829      13 -34.2565      14 -34.1912      15 -36.5183
      16 -36.1108      17 -37.4754      18 -34.4405      19 -35.0810      20 -36.4017
      21 -35.0624      22 -34.4954      23 -37.5261      24 -36.1074      25 -34.8356
      26 -36.0107      27 -34.4688      28 -34.2535      29 -35.3625      30 -36.1272
      31 -34.3502      32 -37.5658      33 -34.4339      34 -36.6060      35 -34.4130
      36 -37.3974      37 -34.4677      38 -35.7353      39 -36.4621      40 -35.4403
      41 -34.2378      42 -34.2457      43 -36.4709      44 -35.7640      45 -37.6044
      46 -34.4385      47 -35.1712      48 -36.5529      49 -35.1852      50 -34.3792
      51 -37.5828      52 -36.0406      53 -36.3412      54 -36.1092      55 -34.2981
      56 -35.6010      57 -53.6241      58 -53.9402      59 -51.5804      60 -50.9526
      61 -52.8915      62 -91.4056      63 -91.3218      64 -73.9501      65 -74.0355
      66 -56.3133      67 -56.2431      68 -56.3019      69 -56.1838      70 -55.9877
      71 -56.1244      72 -55.9248      73 -56.1929      74 -56.1705      75 -55.9697
      76 -56.3412      77 -56.2349      78 -56.3583      79 -56.5246      80 -56.1104
      81 -56.4182      82 -56.7469      83 -56.4010      84 -56.3075      85 -56.3881
      86 -55.8764      87 -56.2745      88 -55.7061      89 -56.3454      90 -56.3879
      91 -56.0944      92 -56.1531      93 -56.0578      94 -56.2677      95 -56.5542
      96 -56.0138      97 -56.2462
```

Fe60, 9.4 Å away, lies 1.6 V from the far atoms' median, and its moment has gone from 1.20 to 0.00 μB, so it holds a carrier. So the alignment leaves out H1, H6, H12, H25, H38, H44 and Fe60.

The point-charge model gives +0.154 eV for the images. Beyond 6.05 Å the 51 remaining far atoms' potentials differ from the model's by −0.107 V, with a scatter of 0.141 V. So E_corr = 0.154 − (−1)(−0.107) = +0.047 eV.

E_defect − E_perfect = −1109.4920 − (−1099.7685) = −9.723 eV.

With the second sampling of k the same atoms gave this.

```
   1 F= -.11094147E+04 E0= -.11094147E+04  d E =-.128576E-12  mag=     3.0008
```

There the difference is −1109.4147 − (−1099.7644) = −9.650 eV. The error bar is √(0.073² + 0.141² + 0.003²), which is rounded to 0.16 eV.

Against the pure elements, with E_F = 0, E_f = −9.723 + (0.047) − (−13.072) + (−1)(0.310) = 3.09 ± 0.16 eV. It becomes 3.09 − (0.02) = 3.07 eV when fixed by the rival phases.

##### Its transition levels

Its lowest states cross where E_F = (−0.57 − (−1.57))/1 = 0.99 eV, from +2 to +1 and E_F = (3.09 − (−0.57))/2 = 1.83 eV, from +1 to −1.

#### The Fe-on-Cs antisite, on site Cs10

##### Charge +2

VASP printed this energy after each step of the relaxation, in eV, and then these last iterations.

```
   1 F= -.10838932E+04 E0= -.10838932E+04  d E =-.478555E-14  mag=    -1.0000
   1 F= -.10845553E+04 E0= -.10845553E+04  d E =-.108456E+04  mag=    -1.0000
   2 F= -.10852316E+04 E0= -.10852316E+04  d E =-.108523E+04  mag=    -0.9969
   3 F= -.10859589E+04 E0= -.10859589E+04  d E =-.108596E+04  mag=    -1.0000
   4 F= -.10862876E+04 E0= -.10862876E+04  d E =-.108629E+04  mag=    -1.0000
   5 F= -.10867174E+04 E0= -.10867174E+04  d E =-.108672E+04  mag=    -1.0000
   6 F= -.10871093E+04 E0= -.10871093E+04  d E =-.108711E+04  mag=    -1.0000
   7 F= -.10872891E+04 E0= -.10872891E+04  d E =-.108729E+04  mag=    -1.0000
   8 F= -.10877967E+04 E0= -.10877967E+04  d E =-.108780E+04  mag=    -1.0000
   9 F= -.10881279E+04 E0= -.10881279E+04  d E =-.108813E+04  mag=    -1.0000
  10 F= -.10882768E+04 E0= -.10882768E+04  d E =-.108828E+04  mag=    -1.0000
  11 F= -.10882853E+04 E0= -.10882853E+04  d E =-.108829E+04  mag=    -1.0000
  12 F= -.10884668E+04 E0= -.10884668E+04  d E =-.108847E+04  mag=    -1.0000
  13 F= -.10886211E+04 E0= -.10886211E+04  d E =-.108862E+04  mag=    -1.0000
  14 F= -.10887794E+04 E0= -.10887794E+04  d E =-.108878E+04  mag=    -1.0000
  15 F= -.10887811E+04 E0= -.10887811E+04  d E =-.108878E+04  mag=    -1.0000
  16 F= -.10888528E+04 E0= -.10888528E+04  d E =-.108885E+04  mag=    -1.0000
  17 F= -.10888507E+04 E0= -.10888507E+04  d E =-.108885E+04  mag=    -1.0000
  18 F= -.10888813E+04 E0= -.10888813E+04  d E =-.108888E+04  mag=    -1.0000
  19 F= -.10888796E+04 E0= -.10888796E+04  d E =-.108888E+04  mag=    -1.0000
  20 F= -.10888981E+04 E0= -.10888981E+04  d E =-.108890E+04  mag=    -1.0000
  21 F= -.10888908E+04 E0= -.10888908E+04  d E =-.108889E+04  mag=    -1.0000
  22 F= -.10889270E+04 E0= -.10889270E+04  d E =-.108893E+04  mag=    -1.0000
  23 F= -.10889135E+04 E0= -.10889135E+04  d E =-.108891E+04  mag=    -1.0000
  24 F= -.10889344E+04 E0= -.10889344E+04  d E =-.108893E+04  mag=    -1.0000
  25 F= -.10888698E+04 E0= -.10888698E+04  d E =-.108887E+04  mag=    -1.0000
  26 F= -.10889473E+04 E0= -.10889473E+04  d E =-.108895E+04  mag=    -1.0000
  27 F= -.10889417E+04 E0= -.10889417E+04  d E =-.108894E+04  mag=    -1.0000
  28 F= -.10889430E+04 E0= -.10889430E+04  d E =-.108894E+04  mag=    -1.0000
  29 F= -.10889430E+04 E0= -.10889430E+04  d E =-.108894E+04  mag=    -1.0000
  30 F= -.10889568E+04 E0= -.10889568E+04  d E =-.108896E+04  mag=    -1.0000
  31 F= -.10889541E+04 E0= -.10889541E+04  d E =-.108895E+04  mag=    -1.0000
  32 F= -.10889526E+04 E0= -.10889526E+04  d E =-.108895E+04  mag=    -1.0000
  33 F= -.10889594E+04 E0= -.10889594E+04  d E =-.108896E+04  mag=    -1.0000
  34 F= -.10889634E+04 E0= -.10889634E+04  d E =-.108896E+04  mag=    -1.0000
  35 F= -.10888398E+04 E0= -.10888398E+04  d E =-.108884E+04  mag=    -1.0000
  36 F= -.10889425E+04 E0= -.10889425E+04  d E =-.108894E+04  mag=    -1.0000
  37 F= -.10888619E+04 E0= -.10888619E+04  d E =-.108886E+04  mag=    -1.0000
  38 F= -.10889451E+04 E0= -.10889451E+04  d E =-.108895E+04  mag=    -1.0000
  39 F= -.10889330E+04 E0= -.10889330E+04  d E =-.108893E+04  mag=    -1.0000
  40 F= -.10889490E+04 E0= -.10889490E+04  d E =-.108895E+04  mag=    -1.0000
   1 F= -.10889582E+04 E0= -.10889582E+04  d E =-.144098E-12  mag=    -1.0000

       N       E                     dE             d eps       ncg     rms          rms(c)
DAV:   1    -0.108895814757E+04   -0.10890E+04   -0.13507E-03   544   0.912E-02    0.785E-02
DAV:   2    -0.108895815641E+04   -0.88412E-05   -0.15407E-04   520   0.482E-02    0.707E-02
DAV:   3    -0.108895815494E+04    0.14763E-05   -0.53617E-05   504   0.249E-02
   1 F= -.10889582E+04 E0= -.10889582E+04  d E =-.144098E-12  mag=    -1.0000

  free  energy   TOTEN  =     -1088.95815494 eV
  energy  without entropy=    -1088.95815494  energy(sigma->0) =    -1088.95815494
```

At this charge every ion could keep its nominal one. It started from the perfect crystal's positions, slightly shaken. In 42 steps F fell by 5.07 eV, E0 ended at −1088.9581 eV, and the largest force ended at 0.243 eV/Å. The cell's moment is −1.00 μB, against 2.00 without the defect. The relaxation and the second sampling of k took 246 min of wall time on 16 CPU cores.

Its atoms are H 1 to 56, Sc 57 to 58, Fe 59 to 61, Co 62 to 63, Ga 64 to 65 and Cs 66 to 96. These are the relaxed atoms nearest to the defect, and any others that moved far, with the moments that VASP found in their spheres.

| Atom | From the defect (Å) | Offset x, y, z (Å) | Moved (Å) | Moment (μB) |
|---|---|---|---|---|
| Fe61 (the defect's) | 0.00 | 0.00 0.00 0.00 | 1.30 | −3.53 |
| H46 | 1.72 | −0.65 −0.79 1.38 | 2.04 | 0.01 |
| H31 | 1.74 | 1.38 0.80 0.70 | 0.65 | 0.01 |
| H9 | 1.75 | 0.43 −0.93 −1.42 | 1.22 | 0.01 |
| H49 | 1.81 | −0.77 1.52 −0.63 | 0.47 | 0.01 |
| H34 | 3.36 | −2.90 0.22 −1.68 | 0.17 | −0.01 |
| Cs92 | 3.47 | 1.94 1.70 −2.32 | 0.55 | −0.01 |
| Cs74 | 3.53 | −1.70 1.84 2.48 | 0.43 | −0.01 |
| Cs96 | 3.59 | 2.82 −2.21 0.25 | 0.31 | −0.01 |
| Sc58 | 3.67 | −2.51 2.29 −1.39 | 0.19 | −0.06 |
| H16 | 3.79 | −3.53 1.37 0.14 | 0.23 | −0.01 |
| Cs67 | 4.13 | 0.69 4.04 0.46 | 0.25 | 0.00 |
| H12 | 4.29 | 4.22 0.72 −0.17 | 0.17 | −0.02 |
| H29 | 4.30 | −4.22 −0.86 0.01 | 0.36 | −0.02 |
| H47 | 4.47 | −2.12 2.14 −3.30 | 0.33 | 0.00 |
| Cs82 | 4.69 | −2.50 −3.21 2.33 | 0.58 | 0.00 |
| Cs68 | 4.77 | −3.31 −3.01 −1.66 | 0.51 | 0.00 |
| H35 | 4.78 | −1.34 −4.58 0.05 | 0.49 | 0.00 |
| H45 | 5.56 | 0.36 2.07 −5.14 | 0.33 | 0.00 |
| Fe60 | 5.58 | 5.45 0.46 −1.10 | 0.26 | 2.17 |
| H1 | 5.71 | 5.64 −0.87 −0.29 | 0.35 | −0.03 |
| H33 | 5.89 | −1.25 1.56 5.54 | 0.48 | 0.00 |
| Cs73 | 5.92 | 4.40 3.83 1.01 | 0.41 | 0.00 |
| H50 | 5.97 | 1.98 4.59 −3.26 | 0.45 | 0.00 |
| Cs72 | 6.01 | −5.43 0.42 2.54 | 0.76 | 0.00 |

VASP's levels round the last filled one were these, in eV.

```
 spin component 1
 k-point     1 :       0.2300   -0.2720    0.4170
  band No.  band energies     occupation
    206      -0.0876      1.00000
    207      -0.0209      1.00000
    208      -0.0116      1.00000
    209       0.0157      1.00000
    210       0.0378      1.00000
    211       0.1978      1.00000
    212       1.7607      0.00000
    213       1.9186      0.00000
    214       2.2578      0.00000
    215       2.4027      0.00000
    216       2.5985      0.00000
    217       2.6851      0.00000
 spin component 2
 k-point     1 :       0.2300   -0.2720    0.4170
  band No.  band energies     occupation
    207      -0.0254      1.00000
    208      -0.0136      1.00000
    209       0.0166      1.00000
    210       0.0364      1.00000
    211       0.3678      1.00000
    212       0.5410      1.00000
    213       1.1784      0.00000
    214       1.3326      0.00000
    215       2.1954      0.00000
    216       2.6237      0.00000
    217       2.6681      0.00000
    218       2.7106      0.00000
```

The mean potential at the atoms differs from the perfect cell's so that +0.145 eV is added to each, and the perfect cell's highest filled level, 0.297 eV, is taken away. The shares are from VASP's projections on the atoms.

| Spin | Band | Level (eV) | Filling | Atoms spanned | Largest shares |
|---|---|---|---|---|---|
| up | 211 | 0.05 | 1.00 | 1 | Fe61 98% |
| up | 212 | 1.61 | 0.00 | 3.5 | Fe60 48%, Sc57 22%, H25 7% |
| up | 213 | 1.77 | 0.00 | 3.7 | Fe60 47%, Sc57 21%, H1 6% |
| up | 214 | 2.11 | 0.00 | 1.5 | Fe61 82%, Sc58 9% |
| down | 211 | 0.22 | 1.00 | 1.2 | Fe59 93%, Sc58 3% |
| down | 212 | 0.39 | 1.00 | 1.1 | Fe59 94% |
| down | 213 | 1.03 | 0.00 | 1.2 | Fe60 89%, Sc57 4% |
| down | 214 | 1.18 | 0.00 | 1.2 | Fe60 92%, Sc57 5% |
| down | 215 | 2.04 | 0.00 | 3.1 | Fe60 48%, Sc57 29%, Co63 6% |

But the nominal charges don't describe this state. The lowest empty orbital is led by Fe60, where an electron's potential energy has changed by −2.0 eV, so that ion has been oxidised.

VASP's potentials at the atoms were these, in eV.

```
       1 -37.4168       2 -36.2323       3 -34.2756       4 -37.4440       5 -34.3676
       6 -37.5920       7 -34.3712       8 -37.3121       9 -35.8575      10 -36.4662
      11 -36.5675      12 -37.5681      13 -34.1536      14 -34.2004      15 -36.6271
      16 -36.4064      17 -37.3545      18 -34.3097      19 -35.5459      20 -36.8328
      21 -35.4994      22 -34.2104      23 -37.5003      24 -36.1906      25 -37.4194
      26 -36.2821      27 -34.2243      28 -34.2831      29 -35.8203      30 -36.3413
      31 -35.7535      32 -37.3769      33 -34.4473      34 -36.1169      35 -34.0340
      36 -37.2526      37 -34.3375      38 -37.5408      39 -36.7502      40 -35.9725
      41 -34.1823      42 -34.2668      43 -36.6350      44 -37.8058      45 -37.4045
      46 -35.8567      47 -35.3598      48 -36.4718      49 -36.4944      50 -34.3399
      51 -37.5109      52 -36.2168      53 -35.7087      54 -36.2472      55 -34.3294
      56 -34.1374      57 -54.5942      58 -54.2044      59 -52.3547      60 -54.7106
      61 -53.8264      62 -91.4659      63 -91.5844      64 -73.9196      65 -73.9000
      66 -56.3212      67 -56.3354      68 -56.2715      69 -56.4593      70 -56.0537
      71 -56.3033      72 -55.7993      73 -56.5638      74 -56.1958      75 -56.2567
      76 -56.1196      77 -56.0243      78 -56.6090      79 -56.4391      80 -55.9829
      81 -56.3596      82 -56.2849      83 -56.0874      84 -56.4603      85 -56.3303
      86 -55.8478      87 -56.4371      88 -56.0792      89 -56.0780      90 -56.1111
      91 -56.3737      92 -56.5560      93 -56.3515      94 -56.5732      95 -56.0055
      96 -56.4484
```

Fe60, 5.6 Å away, lies 2.0 V from the far atoms' median, and its moment has gone from 1.20 to 2.17 μB, so it holds a carrier. So the alignment leaves out H6 and H44.

The point-charge model gives +0.616 eV for the images. Beyond 6.05 Å the 48 remaining far atoms' potentials differ from the model's by +0.120 V, with a scatter of 0.146 V. So E_corr = 0.616 − (+2)(0.120) = +0.376 eV.

E_defect − E_perfect = −1088.9581 − (−1099.7685) = 10.810 eV.

With the second sampling of k the same atoms gave this.

```
   1 F= -.10889527E+04 E0= -.10889527E+04  d E =-.173505E-19  mag=    -1.0000
```

There the difference is −1088.9527 − (−1099.7644) = 10.812 eV. The error bar is √(0.001² + 0.291² + 0.011²), which is rounded to 0.29 eV.

Against the pure elements, with E_F = 0, E_f = 10.810 + (0.376) + (−24.561) − (−13.072) + (+2)(0.310) = 0.32 ± 0.29 eV. It becomes 0.32 + (−0.51) − (0.02) = −0.21 eV when fixed by the rival phases.

##### Charge 0

VASP printed this energy after each step of the relaxation, in eV, and then these last iterations.

```
   1 F= -.10848451E+04 E0= -.10848451E+04  d E =-.186884E-16  mag=     0.9984
   1 F= -.10854669E+04 E0= -.10854669E+04  d E =-.108547E+04  mag=     1.0007
   2 F= -.10856599E+04 E0= -.10856599E+04  d E =-.108566E+04  mag=     1.0001
   3 F= -.10857542E+04 E0= -.10857542E+04  d E =-.108575E+04  mag=     1.0000
   4 F= -.10858070E+04 E0= -.10858070E+04  d E =-.108581E+04  mag=     0.9993
   5 F= -.10858281E+04 E0= -.10858281E+04  d E =-.108583E+04  mag=     1.0002
   6 F= -.10858537E+04 E0= -.10858537E+04  d E =-.108585E+04  mag=     1.0003
   7 F= -.10858635E+04 E0= -.10858635E+04  d E =-.108586E+04  mag=     1.0010
   8 F= -.10858726E+04 E0= -.10858726E+04  d E =-.108587E+04  mag=     1.0002
   9 F= -.10858780E+04 E0= -.10858780E+04  d E =-.108588E+04  mag=     1.0001
  10 F= -.10858862E+04 E0= -.10858862E+04  d E =-.108589E+04  mag=     0.9999
  11 F= -.10858913E+04 E0= -.10858913E+04  d E =-.108589E+04  mag=     1.0001
  12 F= -.10858955E+04 E0= -.10858955E+04  d E =-.108590E+04  mag=     1.0001
  13 F= -.10858985E+04 E0= -.10858985E+04  d E =-.108590E+04  mag=     1.0005
  14 F= -.10858998E+04 E0= -.10858998E+04  d E =-.108590E+04  mag=     0.9997
  15 F= -.10859013E+04 E0= -.10859013E+04  d E =-.108590E+04  mag=     1.0000
  16 F= -.10859026E+04 E0= -.10859026E+04  d E =-.108590E+04  mag=     0.9999
   1 F= -.10859047E+04 E0= -.10859047E+04  d E =-.452223E-26  mag=     1.0000
   1 F= -.10858458E+04 E0= -.10858458E+04  d E =-.332445E-37  mag=     1.0000
   1 F= -.10859031E+04 E0= -.10859031E+04  d E =-.123894E-32  mag=     1.0000

       N       E                     dE             d eps       ncg     rms          rms(c)
...
DAV:  11    -0.108590676765E+04    0.20067E-01   -0.32388E-02  1104   0.871E-01    0.272E-01
DAV:  12    -0.108590257600E+04    0.41916E-02   -0.53025E-02  1048   0.641E-01    0.206E-01
DAV:  13    -0.108590404344E+04   -0.14674E-02   -0.28030E-02  1152   0.374E-01    0.178E-01
DAV:  14    -0.108590361245E+04    0.43099E-03   -0.27552E-03  1064   0.182E-01    0.129E-01
DAV:  15    -0.108590329328E+04    0.31917E-03   -0.18836E-03   976   0.125E-01    0.783E-02
DAV:  16    -0.108590314591E+04    0.14737E-03   -0.91511E-04   736   0.108E-01
   1 F= -.10859031E+04 E0= -.10859031E+04  d E =-.123894E-32  mag=     1.0000

  free  energy   TOTEN  =     -1085.90314591 eV
  energy  without entropy=    -1085.90314591  energy(sigma->0) =    -1085.90314591
```

It has 2 electrons more than the nominal charges would give. It started from PET-MAD's structure, with the bonds round one or two ions bent to hold the extra charge, slightly shaken. In 20 steps F fell by 1.06 eV, E0 ended at −1085.9032 eV, and the largest force ended at 0.106 eV/Å. The cell's moment is 1.00 μB, against 2.00 without the defect. The relaxation and the second sampling of k took 69 min of wall time on 16 CPU cores.

Its atoms are H 1 to 56, Sc 57 to 58, Fe 59 to 61, Co 62 to 63, Ga 64 to 65 and Cs 66 to 96. These are the relaxed atoms nearest to the defect, and any others that moved far, with the moments that VASP found in their spheres.

| Atom | From the defect (Å) | Offset x, y, z (Å) | Moved (Å) | Moment (μB) |
|---|---|---|---|---|
| Fe61 (the defect's) | 0.00 | 0.00 0.00 0.00 | 1.43 | 0.03 |
| H46 | 1.67 | 0.54 −0.41 1.53 | 1.99 | 0.00 |
| H9 | 1.71 | 1.07 −1.09 −0.77 | 2.17 | 0.00 |
| H34 | 1.73 | −0.74 0.36 −1.52 | 0.21 | 0.01 |
| H49 | 1.77 | 0.92 1.50 −0.20 | 0.61 | −0.01 |
| H29 | 1.85 | −1.60 −0.91 0.15 | 0.46 | 0.00 |
| H16 | 1.89 | −1.34 1.24 0.50 | 0.21 | −0.01 |
| Fe59 | 2.36 | −2.21 0.43 −0.68 | 0.12 | −0.01 |
| Sc58 | 2.77 | −0.66 2.46 −1.10 | 0.10 | 0.01 |
| H10 | 3.49 | −2.60 1.85 −1.42 | 0.08 | −0.01 |
| H53 | 3.54 | −2.99 −0.48 −1.82 | 0.26 | 0.00 |
| H40 | 3.62 | −3.58 0.54 0.15 | 0.14 | 0.00 |
| Cs74 | 3.65 | 0.61 2.21 2.85 | 0.13 | 0.00 |
| Cs68 | 3.81 | −1.37 −3.26 −1.44 | 0.36 | 0.00 |
| Cs92 | 4.07 | 3.64 1.24 −1.34 | 0.46 | 0.00 |
| Cs85 | 4.14 | −0.08 −0.42 −4.11 | 0.40 | 0.00 |
| Cs82 | 4.14 | −0.46 −3.23 2.55 | 0.72 | 0.00 |
| H31 | 4.61 | 3.85 1.74 1.85 | 0.83 | 0.00 |
| H35 | 4.80 | 0.68 −4.73 0.42 | 0.71 | 0.00 |
| H45 | 5.09 | 2.12 1.65 −4.32 | 0.38 | 0.00 |
| Cs94 | 5.30 | 3.30 −0.07 4.15 | 0.37 | 0.00 |
| H32 | 5.95 | 2.37 −3.00 4.56 | 0.55 | 0.00 |
| H50 | 6.20 | 3.92 4.25 −2.26 | 0.38 | 0.00 |
| H28 | 6.35 | 1.60 4.90 3.71 | 0.31 | 0.00 |

These pairs are much closer than any of their kind in the perfect crystal: Fe–Fe at 2.36 Å.

VASP's levels round the last filled one were these, in eV.

```
 spin component 1
 k-point     1 :       0.2300   -0.2720    0.4170
  band No.  band energies     occupation
    208       0.0317      1.00000
    209       0.1394      1.00000
    210       0.2630      1.00000
    211       0.4464      1.00000
    212       0.6710      1.00000
    213       0.8565      1.00000
    214       2.5851      0.00000
    215       2.6824      0.00000
    216       2.7303      0.00000
    217       2.7606      0.00000
    218       2.8750      0.00000
    219       2.9178      0.00000
 spin component 2
 k-point     1 :       0.2300   -0.2720    0.4170
  band No.  band energies     occupation
    207       0.1349      1.00000
    208       0.1844      1.00000
    209       0.2925      1.00000
    210       0.6043      1.00000
    211       0.6994      1.00000
    212       0.8662      1.00000
    213       2.6193      0.00000
    214       2.6506      0.00000
    215       2.7306      0.00000
    216       2.7771      0.00000
    217       2.7934      0.00000
    218       2.9223      0.00000
```

The mean potential at the atoms differs from the perfect cell's so that +0.053 eV is added to each, and the perfect cell's highest filled level, 0.297 eV, is taken away. The shares are from VASP's projections on the atoms.

| Spin | Band | Level (eV) | Filling | Atoms spanned | Largest shares |
|---|---|---|---|---|---|
| up | 211 | 0.20 | 1.00 | 1.6 | Fe59 76%, Fe61 16%, Sc58 5% |
| up | 212 | 0.43 | 1.00 | 1.6 | Fe59 79%, Fe61 15%, Sc58 3% |
| up | 213 | 0.61 | 1.00 | 2.1 | Fe59 57%, Fe61 40% |
| up | 214 | 2.34 | 0.00 | 6.1 | Fe60 34%, Sc57 14%, Co63 11% |
| down | 210 | 0.36 | 1.00 | 2 | Fe59 65%, Fe61 27% |
| down | 211 | 0.46 | 1.00 | 1.9 | Fe59 66%, Fe61 31% |
| down | 212 | 0.62 | 1.00 | 2 | Fe59 60%, Fe61 36% |
| down | 213 | 2.38 | 0.00 | 3.5 | Fe60 45%, Sc57 26%, Sc58 6% |

E_defect − E_perfect = −1085.9032 − (−1099.7685) = 13.865 eV.

With the second sampling of k the same atoms gave this.

```
   1 F= -.10858942E+04 E0= -.10858942E+04  d E =-.225678E-36  mag=     1.0000
```

There the difference is −1085.8942 − (−1099.7644) = 13.870 eV. The error bar is √(0.005² + 0.005²), which is rounded to 0.01 eV.

Against the pure elements, with E_F = 0, E_f = 13.865 + (−24.561) − (−13.072) = 2.38 ± 0.01 eV. It becomes 2.38 + (−0.51) − (0.02) = 1.85 eV when fixed by the rival phases.

##### Charge −1

VASP printed this energy after each step of the relaxation, in eV, and then these last iterations.

```
   1 F= -.10809114E+04 E0= -.10809114E+04  d E =-.258004E-25  mag=    -2.0000
   1 F= -.10817257E+04 E0= -.10817257E+04  d E =-.108173E+04  mag=    -2.0000
   2 F= -.10820052E+04 E0= -.10820052E+04  d E =-.108201E+04  mag=    -2.0000
   3 F= -.10822638E+04 E0= -.10822638E+04  d E =-.108226E+04  mag=    -2.0000
   4 F= -.10824847E+04 E0= -.10824847E+04  d E =-.108248E+04  mag=    -2.0000
   5 F= -.10827318E+04 E0= -.10827318E+04  d E =-.108273E+04  mag=    -2.0000
   6 F= -.10827627E+04 E0= -.10827627E+04  d E =-.108276E+04  mag=    -2.0000
   7 F= -.10828875E+04 E0= -.10828875E+04  d E =-.108289E+04  mag=    -2.0000
   8 F= -.10831568E+04 E0= -.10831568E+04  d E =-.108316E+04  mag=    -2.0000
   9 F= -.10831782E+04 E0= -.10831782E+04  d E =-.108318E+04  mag=    -2.0000
  10 F= -.10833143E+04 E0= -.10833143E+04  d E =-.108331E+04  mag=    -2.0000
  11 F= -.10833635E+04 E0= -.10833635E+04  d E =-.108336E+04  mag=    -2.0000
  12 F= -.10833389E+04 E0= -.10833389E+04  d E =-.108334E+04  mag=    -2.0000
  13 F= -.10835552E+04 E0= -.10835552E+04  d E =-.108356E+04  mag=    -2.0000
  14 F= -.10837415E+04 E0= -.10837415E+04  d E =-.108374E+04  mag=    -2.0000
  15 F= -.10837465E+04 E0= -.10837465E+04  d E =-.108375E+04  mag=    -2.0000
  16 F= -.10837687E+04 E0= -.10837687E+04  d E =-.108377E+04  mag=    -2.0000
  17 F= -.10837655E+04 E0= -.10837655E+04  d E =-.108377E+04  mag=    -2.0000
  18 F= -.10838165E+04 E0= -.10838165E+04  d E =-.108382E+04  mag=    -2.0000
  19 F= -.10838179E+04 E0= -.10838179E+04  d E =-.108382E+04  mag=    -2.0000
  20 F= -.10838496E+04 E0= -.10838496E+04  d E =-.108385E+04  mag=    -2.0000
  21 F= -.10838400E+04 E0= -.10838400E+04  d E =-.108384E+04  mag=    -2.0000
  22 F= -.10838562E+04 E0= -.10838562E+04  d E =-.108386E+04  mag=    -2.0000
  23 F= -.10838269E+04 E0= -.10838269E+04  d E =-.108383E+04  mag=    -2.0000
  24 F= -.10838607E+04 E0= -.10838607E+04  d E =-.108386E+04  mag=    -2.0000
  25 F= -.10838600E+04 E0= -.10838600E+04  d E =-.108386E+04  mag=    -2.0000
  26 F= -.10838552E+04 E0= -.10838552E+04  d E =-.108386E+04  mag=    -2.0000
  27 F= -.10838549E+04 E0= -.10838549E+04  d E =-.108385E+04  mag=    -2.0000
  28 F= -.10838597E+04 E0= -.10838597E+04  d E =-.108386E+04  mag=    -2.0000
  29 F= -.10838582E+04 E0= -.10838582E+04  d E =-.108386E+04  mag=    -2.0000
   1 F= -.10838590E+04 E0= -.10838590E+04  d E =-.214707E-11  mag=    -2.0000

       N       E                     dE             d eps       ncg     rms          rms(c)
DAV:   1    -0.108385898449E+04   -0.10839E+04   -0.20558E-04   536   0.244E-02    0.322E-02
DAV:   2    -0.108385898712E+04   -0.26275E-05   -0.29119E-05   488   0.165E-02    0.244E-02
DAV:   3    -0.108385898789E+04   -0.77215E-06   -0.13658E-05   480   0.937E-03
   1 F= -.10838590E+04 E0= -.10838590E+04  d E =-.214707E-11  mag=    -2.0000

  free  energy   TOTEN  =     -1083.85898789 eV
  energy  without entropy=    -1083.85898789  energy(sigma->0) =    -1083.85898789
```

It has 3 electrons more than the nominal charges would give. It started from the perfect crystal's positions, with the bonds round one or two ions bent to hold the extra charge, slightly shaken. In 31 steps F fell by 2.95 eV, E0 ended at −1083.8590 eV, and the largest force ended at 0.161 eV/Å. The cell's moment is −2.00 μB, against 2.00 without the defect. The relaxation and the second sampling of k took 269 min of wall time on 16 CPU cores.

Its atoms are H 1 to 56, Sc 57 to 58, Fe 59 to 61, Co 62 to 63, Ga 64 to 65 and Cs 66 to 96. These are the relaxed atoms nearest to the defect, and any others that moved far, with the moments that VASP found in their spheres.

| Atom | From the defect (Å) | Offset x, y, z (Å) | Moved (Å) | Moment (μB) |
|---|---|---|---|---|
| Fe61 (the defect's) | 0.00 | 0.00 0.00 0.00 | 1.68 | −2.82 |
| H49 | 1.69 | 1.23 1.13 −0.25 | 0.65 | 0.02 |
| H29 | 1.82 | −1.48 −1.03 0.25 | 0.41 | 0.01 |
| H34 | 1.88 | −0.90 0.18 −1.64 | 0.26 | 0.00 |
| H16 | 1.90 | −1.41 1.20 0.45 | 0.13 | 0.00 |
| Fe59 | 2.33 | −2.21 0.29 −0.66 | 0.10 | −0.12 |
| Sc58 | 2.61 | −0.64 2.26 −1.16 | 0.15 | 0.07 |
| H10 | 3.44 | −2.65 1.68 −1.42 | 0.17 | 0.00 |
| H40 | 3.53 | −3.50 0.38 0.27 | 0.09 | 0.00 |
| H53 | 3.56 | −3.09 −0.70 −1.64 | 0.11 | 0.00 |
| Cs74 | 3.67 | 0.79 1.93 3.01 | 0.09 | 0.00 |
| H15 | 3.74 | −0.56 3.67 0.53 | 0.06 | 0.00 |
| H46 | 3.75 | 0.39 −0.89 3.63 | 0.13 | 0.00 |
| H47 | 3.76 | −0.15 2.15 −3.09 | 0.12 | 0.00 |
| Cs82 | 4.55 | −0.49 −3.54 2.81 | 0.41 | 0.00 |
| H31 | 4.65 | 4.03 1.33 1.91 | 0.64 | 0.00 |
| H35 | 4.79 | 0.77 −4.70 0.49 | 0.49 | 0.00 |

These pairs are much closer than any of their kind in the perfect crystal: Fe–Fe at 2.33 Å.

VASP's levels round the last filled one were these, in eV.

```
 spin component 1
 k-point     1 :       0.2300   -0.2720    0.4170
  band No.  band energies     occupation
    207      -0.0707      1.00000
    208       0.1271      1.00000
    209       0.2834      1.00000
    210       0.6029      1.00000
    211       1.0114      1.00000
    212       1.2604      1.00000
    213       2.5318      0.00000
    214       2.5505      0.00000
    215       2.5949      0.00000
    216       2.7702      0.00000
    217       2.8451      0.00000
    218       2.9096      0.00000
 spin component 2
 k-point     1 :       0.2300   -0.2720    0.4170
  band No.  band energies     occupation
    209       0.0059      1.00000
    210       0.1619      1.00000
    211       0.2662      1.00000
    212       0.4254      1.00000
    213       0.4989      1.00000
    214       0.6219      1.00000
    215       2.4932      0.00000
    216       2.6108      0.00000
    217       2.6750      0.00000
    218       2.6959      0.00000
    219       2.7765      0.00000
    220       2.8606      0.00000
```

The mean potential at the atoms differs from the perfect cell's so that +0.077 eV is added to each, and the perfect cell's highest filled level, 0.297 eV, is taken away. The shares are from VASP's projections on the atoms.

| Spin | Band | Level (eV) | Filling | Atoms spanned | Largest shares |
|---|---|---|---|---|---|
| up | 210 | 0.38 | 1.00 | 1.1 | Fe59 94% |
| up | 211 | 0.79 | 1.00 | 1.8 | Fe61 70%, Fe59 23%, Sc58 5% |
| up | 212 | 1.04 | 1.00 | 2 | Fe61 67%, Fe59 25%, Sc58 6% |
| up | 213 | 2.31 | 0.00 | 7.4 | Fe60 24%, Sc58 20%, Sc57 13% |
| down | 212 | 0.20 | 1.00 | 1.4 | Fe59 85%, Fe61 8%, Sc58 5% |
| down | 213 | 0.28 | 1.00 | 1.2 | Fe59 90%, Fe61 6% |
| down | 214 | 0.40 | 1.00 | 1.6 | Fe59 76%, Fe61 19% |
| down | 215 | 2.27 | 0.00 | 2.5 | Fe60 54%, Sc57 30%, Co63 6% |

VASP's potentials at the atoms were these, in eV.

```
       1 -36.2280       2 -36.3628       3 -34.4540       4 -37.5463       5 -34.5231
       6 -36.5210       7 -34.5930       8 -37.4231       9 -34.3701      10 -36.2563
      11 -36.7437      12 -36.3050      13 -34.3314      14 -34.2265      15 -36.6884
      16 -36.9889      17 -37.5981      18 -34.4800      19 -35.4524      20 -36.7283
      21 -35.4587      22 -34.4032      23 -37.6528      24 -36.2518      25 -36.1052
      26 -36.3090      27 -34.4103      28 -34.4071      29 -36.4021      30 -36.3950
      31 -34.3875      32 -37.5375      33 -34.5076      34 -36.7521      35 -34.3270
      36 -37.4109      37 -34.5598      38 -36.7676      39 -36.7614      40 -35.4961
      41 -34.2691      42 -34.3171      43 -36.7331      44 -36.7587      45 -37.5749
      46 -34.3118      47 -35.3426      48 -36.6366      49 -36.4353      50 -34.5094
      51 -37.6485      52 -36.2762      53 -35.3534      54 -36.3338      55 -34.5188
      56 -34.3485      57 -54.3029      58 -54.0981      59 -51.7104      60 -52.7081
      61 -52.0460      62 -91.5607      63 -91.5981      64 -74.0693      65 -74.0552
      66 -56.5513      67 -56.4811      68 -56.5472      69 -56.4129      70 -55.8588
      71 -56.4213      72 -55.8400      73 -56.4369      74 -56.1074      75 -56.3168
      76 -56.2621      77 -56.1843      78 -56.4183      79 -56.5053      80 -56.1415
      81 -56.4863      82 -56.3638      83 -56.2706      84 -56.5790      85 -56.2563
      86 -56.0455      87 -56.5097      88 -56.0435      89 -56.3240      90 -56.2931
      91 -56.2038      92 -56.2940      93 -56.4821      94 -56.5316      95 -56.1304
      96 -56.7310
```

The point-charge model gives +0.154 eV for the images. Beyond 6.05 Å the 57 far atoms' potentials differ from the model's by +0.051 V, with a scatter of 0.037 V. So E_corr = 0.154 − (−1)(0.051) = +0.205 eV.

E_defect − E_perfect = −1083.8590 − (−1099.7685) = 15.910 eV.

With the second sampling of k the same atoms gave this.

```
   1 F= -.10838521E+04 E0= -.10838521E+04  d E =-.489657E-14  mag=    -2.0000
```

There the difference is −1083.8521 − (−1099.7644) = 15.912 eV. The error bar is √(0.003² + 0.037² + 0.008²), which is rounded to 0.04 eV.

Against the pure elements, with E_F = 0, E_f = 15.910 + (0.205) + (−24.561) − (−13.072) + (−1)(0.310) = 4.32 ± 0.04 eV. It becomes 4.32 + (−0.51) − (0.02) = 3.79 eV when fixed by the rival phases.

##### Its transition levels

Its lowest states cross where E_F = (2.38 − (0.32))/2 = 1.03 eV, from +2 to 0 and E_F = (4.32 − (2.38))/1 = 1.94 eV, from 0 to −1. This leaves out charge +1, for which no run reached a usable energy, and which could add a level or replace one.

#### The Fe-on-Sc antisite, on site Sc1

##### Charge +1

VASP printed this energy after each step of the relaxation, in eV, and then these last iterations.

```
   1 F= -.10985691E+04 E0= -.10985691E+04  d E =-.101720E-10  mag=    -1.9992
   1 F= -.10989214E+04 E0= -.10989214E+04  d E =-.109892E+04  mag=    -1.9990
   2 F= -.10991540E+04 E0= -.10991540E+04  d E =-.109915E+04  mag=    -1.9997
   3 F= -.10992159E+04 E0= -.10992159E+04  d E =-.109922E+04  mag=    -2.0018
   4 F= -.10992629E+04 E0= -.10992629E+04  d E =-.109926E+04  mag=    -1.9975
   5 F= -.10992617E+04 E0= -.10992617E+04  d E =-.109926E+04  mag=    -1.9993
   6 F= -.10992881E+04 E0= -.10992881E+04  d E =-.109929E+04  mag=    -2.0000
   7 F= -.10992896E+04 E0= -.10992896E+04  d E =-.109929E+04  mag=    -2.0013
   8 F= -.10992958E+04 E0= -.10992958E+04  d E =-.109930E+04  mag=    -1.9999
   9 F= -.10993012E+04 E0= -.10993012E+04  d E =-.109930E+04  mag=    -2.0007
  10 F= -.10993068E+04 E0= -.10993068E+04  d E =-.109931E+04  mag=    -1.9999
  11 F= -.10993124E+04 E0= -.10993124E+04  d E =-.109931E+04  mag=    -1.9999
  12 F= -.10993189E+04 E0= -.10993189E+04  d E =-.109932E+04  mag=    -2.0000
  13 F= -.10993257E+04 E0= -.10993257E+04  d E =-.109933E+04  mag=    -2.0010
  14 F= -.10993291E+04 E0= -.10993291E+04  d E =-.109933E+04  mag=    -1.9986
  15 F= -.10993315E+04 E0= -.10993315E+04  d E =-.109933E+04  mag=    -2.0008
  16 F= -.10993319E+04 E0= -.10993319E+04  d E =-.109933E+04  mag=    -1.9990
  17 F= -.10993342E+04 E0= -.10993342E+04  d E =-.109933E+04  mag=    -2.0002
  18 F= -.10993343E+04 E0= -.10993343E+04  d E =-.109933E+04  mag=    -2.0003
  19 F= -.10993363E+04 E0= -.10993363E+04  d E =-.109934E+04  mag=    -2.0000
   1 F= -.10993363E+04 E0= -.10993363E+04  d E =-.139448E-21  mag=    -2.0000

       N       E                     dE             d eps       ncg     rms          rms(c)
...
DAV:   5    -0.109934059262E+04   -0.12091E-02   -0.28152E-02  1120   0.461E-01    0.247E-01
DAV:   6    -0.109933967128E+04    0.92134E-03   -0.28114E-03  1208   0.180E-01    0.194E-01
DAV:   7    -0.109933783801E+04    0.18333E-02   -0.13925E-03   784   0.166E-01    0.105E-01
DAV:   8    -0.109933657952E+04    0.12585E-02   -0.26379E-03  1104   0.206E-01    0.578E-02
DAV:   9    -0.109933649968E+04    0.79840E-04   -0.21087E-03  1064   0.108E-01    0.573E-02
DAV:  10    -0.109933633366E+04    0.16602E-03   -0.14797E-04   544   0.626E-02
   1 F= -.10993363E+04 E0= -.10993363E+04  d E =-.139448E-21  mag=    -2.0000

  free  energy   TOTEN  =     -1099.33633366 eV
  energy  without entropy=    -1099.33633366  energy(sigma->0) =    -1099.33633366
```

It has 1 hole more than the nominal charges would give. It started from the perfect crystal's positions, with the bonds round one or two ions bent to hold the extra charge, slightly shaken. In 21 steps F fell by 0.77 eV, E0 ended at −1099.3363 eV, and the largest force ended at 0.075 eV/Å. The cell's moment is −2.00 μB, against 2.00 without the defect. The relaxation and the second sampling of k took 50 min of wall time on 16 CPU cores.

Its atoms are H 1 to 56, Sc 57, Fe 58 to 60, Co 61 to 62, Ga 63 to 64 and Cs 65 to 96. These are the relaxed atoms nearest to the defect, and any others that moved far, with the moments that VASP found in their spheres.

| Atom | From the defect (Å) | Offset x, y, z (Å) | Moved (Å) | Moment (μB) |
|---|---|---|---|---|
| Fe59 (the defect's) | 0.00 | 0.00 0.00 0.00 | 0.19 | −3.82 |
| H47 | 1.70 | 0.18 −0.31 −1.66 | 0.41 | −0.03 |
| H49 | 1.71 | 1.51 −0.62 0.50 | 0.26 | −0.04 |
| H16 | 1.95 | −0.72 −1.27 1.29 | 0.21 | −0.02 |
| H11 | 1.96 | −1.14 1.55 −0.35 | 0.08 | −0.01 |
| H15 | 1.99 | −0.08 1.21 1.58 | 0.05 | −0.01 |
| H48 | 2.00 | 1.08 1.66 −0.23 | 0.06 | −0.01 |
| H10 | 2.06 | −1.91 −0.68 −0.37 | 0.19 | −0.02 |
| Co61 | 2.39 | −0.10 2.34 0.50 | 0.08 | −0.39 |
| Fe58 | 2.65 | −1.57 −2.12 0.21 | 0.28 | 1.93 |
| H34 | 2.93 | −0.35 −2.87 −0.48 | 0.56 | −0.02 |
| H24 | 3.52 | −0.09 3.47 −0.54 | 0.10 | 0.00 |
| H54 | 3.55 | −1.21 3.10 1.23 | 0.05 | 0.00 |
| H2 | 3.57 | 0.87 3.20 1.32 | 0.07 | 0.00 |
| H53 | 3.87 | −2.52 −2.81 −0.85 | 0.44 | −0.04 |

These pairs are much closer than any of their kind in the perfect crystal: Co–Fe at 2.39 Å and Fe–Fe at 2.65 Å.

VASP's levels round the last filled one were these, in eV.

```
 spin component 1
 k-point     1 :       0.2300   -0.2720    0.4170
  band No.  band energies     occupation
    205      -0.1516      1.00000
    206      -0.0963      1.00000
    207      -0.0082      1.00000
    208       0.0085      1.00000
    209       0.0390      1.00000
    210       0.0698      1.00000
    211       1.2709      0.00000
    212       1.4265      0.00000
    213       1.5389      0.00000
    214       1.8030      0.00000
    215       1.9710      0.00000
    216       2.6077      0.00000
 spin component 2
 k-point     1 :       0.2300   -0.2720    0.4170
  band No.  band energies     occupation
    207      -0.0094      1.00000
    208       0.0034      1.00000
    209       0.0379      1.00000
    210       0.0693      1.00000
    211       0.2403      1.00000
    212       0.4012      1.00000
    213       1.7692      0.00000
    214       1.7886      0.00000
    215       2.6801      0.00000
    216       2.7107      0.00000
    217       2.7802      0.00000
    218       2.8627      0.00000
```

The mean potential at the atoms differs from the perfect cell's so that +0.104 eV is added to each, and the perfect cell's highest filled level, 0.297 eV, is taken away. The shares are from VASP's projections on the atoms.

| Spin | Band | Level (eV) | Filling | Atoms spanned | Largest shares |
|---|---|---|---|---|---|
| up | 210 | −0.12 | 1.00 | 14.7 | H13 16%, H55 10%, H41 10% |
| up | 211 | 1.08 | 0.00 | 2.1 | Fe59 64%, Fe58 23%, Co61 3% |
| up | 212 | 1.23 | 0.00 | 1.8 | Fe59 73%, Co61 14%, Fe58 7% |
| up | 213 | 1.35 | 0.00 | 1.1 | Fe59 94%, Co61 4% |
| up | 214 | 1.61 | 0.00 | 1.7 | Fe59 74%, Co61 16%, Fe58 3% |
| up | 215 | 1.78 | 0.00 | 1.8 | Fe59 71%, Co61 20% |
| down | 212 | 0.21 | 1.00 | 1.1 | Fe60 94% |
| down | 213 | 1.58 | 0.00 | 1.1 | Fe58 95% |
| down | 214 | 1.60 | 0.00 | 1.3 | Fe58 88%, Fe59 3% |

VASP's potentials at the atoms were these, in eV.

```
       1 -35.9734       2 -36.4645       3 -34.4239       4 -37.3473       5 -34.3425
       6 -36.2643       7 -34.3170       8 -37.2128       9 -34.4116      10 -37.7780
      11 -37.1294      12 -36.0115      13 -34.1149      14 -34.2114      15 -37.0656
      16 -37.6599      17 -37.3763      18 -34.2264      19 -35.2128      20 -36.4906
      21 -35.2953      22 -34.3555      23 -37.4500      24 -36.3590      25 -35.8308
      26 -36.1353      27 -34.3320      28 -34.2085      29 -37.4083      30 -36.2183
      31 -34.3633      32 -37.4151      33 -34.3358      34 -37.2283      35 -34.4355
      36 -37.3086      37 -34.3699      38 -36.4889      39 -36.5679      40 -37.3868
      41 -34.2103      42 -34.1193      43 -36.5418      44 -36.5063      45 -37.4760
      46 -34.2853      47 -36.6061      48 -37.1522      49 -36.3808      50 -34.2914
      51 -37.5146      52 -36.1010      53 -37.1601      54 -36.4041      55 -34.2700
      56 -34.2362      57 -54.0818      58 -54.2252      59 -55.6738      60 -52.4757
      61 -91.8536      62 -91.4358      63 -73.8609      64 -73.9473      65 -56.2670
      66 -56.2852      67 -56.5365      68 -56.2222      69 -55.8880      70 -56.4881
      71 -55.9687      72 -56.2992      73 -56.0680      74 -56.1044      75 -56.1075
      76 -56.2481      77 -56.3601      78 -56.4106      79 -55.9333      80 -56.6253
      81 -56.2961      82 -56.2807      83 -56.4095      84 -56.3493      85 -55.7943
      86 -56.3097      87 -55.8083      88 -56.5337      89 -56.0388      90 -56.3147
      91 -56.2519      92 -56.1919      93 -56.3060      94 -56.4037      95 -56.0195
      96 -56.4562
```

The point-charge model gives +0.154 eV for the images. Beyond 6.05 Å the 57 far atoms' potentials differ from the model's by −0.003 V, with a scatter of 0.042 V. So E_corr = 0.154 − (+1)(−0.003) = +0.157 eV.

E_defect − E_perfect = −1099.3363 − (−1099.7685) = 0.432 eV.

With the second sampling of k the same atoms gave this.

```
   1 F= -.10993302E+04 E0= -.10993302E+04  d E =-.135115E-59  mag=    -2.0000
```

There the difference is −1099.3302 − (−1099.7644) = 0.434 eV. The error bar is √(0.002² + 0.042² + 0.003²), which is rounded to 0.04 eV.

Against the pure elements, with E_F = 0, E_f = 0.432 + (0.157) + (−11.085) − (−13.072) + (+1)(0.310) = 2.89 ± 0.04 eV. It becomes 2.89 + (−2.35) − (0.02) = 0.52 eV when fixed by the rival phases.

##### Charge 0

VASP printed this energy after each step of the relaxation, in eV, and then these last iterations.

```
   1 F= -.10971075E+04 E0= -.10971075E+04  d E =-.906438E-11  mag=    -1.0000
   1 F= -.10976146E+04 E0= -.10976146E+04  d E =-.109761E+04  mag=    -1.0006
   2 F= -.10979075E+04 E0= -.10979075E+04  d E =-.109791E+04  mag=    -0.9981
   3 F= -.10979942E+04 E0= -.10979942E+04  d E =-.109799E+04  mag=    -1.0001
   4 F= -.10980735E+04 E0= -.10980735E+04  d E =-.109807E+04  mag=    -1.0002
   5 F= -.10981007E+04 E0= -.10981007E+04  d E =-.109810E+04  mag=    -0.9995
   6 F= -.10981588E+04 E0= -.10981588E+04  d E =-.109816E+04  mag=    -1.0007
   7 F= -.10981932E+04 E0= -.10981932E+04  d E =-.109819E+04  mag=    -0.9999
   8 F= -.10982469E+04 E0= -.10982469E+04  d E =-.109825E+04  mag=    -1.0000
   9 F= -.10982617E+04 E0= -.10982617E+04  d E =-.109826E+04  mag=    -1.0000
  10 F= -.10982926E+04 E0= -.10982926E+04  d E =-.109829E+04  mag=    -1.0000
  11 F= -.10983061E+04 E0= -.10983061E+04  d E =-.109831E+04  mag=    -1.0004
  12 F= -.10983233E+04 E0= -.10983233E+04  d E =-.109832E+04  mag=    -1.0003
  13 F= -.10983358E+04 E0= -.10983358E+04  d E =-.109834E+04  mag=    -1.0007
  14 F= -.10983451E+04 E0= -.10983451E+04  d E =-.109835E+04  mag=    -1.0002
  15 F= -.10983505E+04 E0= -.10983505E+04  d E =-.109835E+04  mag=    -0.9999
  16 F= -.10983543E+04 E0= -.10983543E+04  d E =-.109835E+04  mag=    -1.0002
  17 F= -.10983572E+04 E0= -.10983572E+04  d E =-.109836E+04  mag=    -1.0001
  18 F= -.10983586E+04 E0= -.10983586E+04  d E =-.109836E+04  mag=    -1.0005
   1 F= -.10983601E+04 E0= -.10983601E+04  d E =-.364893E-50  mag=    -1.0000
   1 F= -.10981328E+04 E0= -.10981328E+04  d E =-.565591E-41  mag=    -1.0009
   1 F= -.10983598E+04 E0= -.10983598E+04  d E =-.473271E-48  mag=    -1.0000

       N       E                     dE             d eps       ncg     rms          rms(c)
...
DAV:  13    -0.109835983976E+04   -0.40820E-02   -0.17610E-01  1072   0.918E-01    0.291E-01
DAV:  14    -0.109836159061E+04   -0.17508E-02   -0.34417E-02  1152   0.449E-01    0.251E-01
DAV:  15    -0.109836092048E+04    0.67012E-03   -0.33252E-03  1024   0.197E-01    0.202E-01
DAV:  16    -0.109835977430E+04    0.11462E-02   -0.55755E-03  1040   0.211E-01    0.837E-02
DAV:  17    -0.109835980554E+04   -0.31241E-04   -0.29657E-03  1056   0.137E-01    0.659E-02
DAV:  18    -0.109835981289E+04   -0.73532E-05   -0.58305E-04   672   0.655E-02
   1 F= -.10983598E+04 E0= -.10983598E+04  d E =-.473271E-48  mag=    -1.0000

  free  energy   TOTEN  =     -1098.35981289 eV
  energy  without entropy=    -1098.35981289  energy(sigma->0) =    -1098.35981289
```

At this charge every ion could keep its nominal one. It started from PET-MAD's structure, slightly shaken. In 22 steps F fell by 1.25 eV, E0 ended at −1098.3598 eV, and the largest force ended at 0.057 eV/Å. The cell's moment is −1.00 μB, against 2.00 without the defect. The relaxation and the second sampling of k took 89 min of wall time on 16 CPU cores.

Its atoms are H 1 to 56, Sc 57, Fe 58 to 60, Co 61 to 62, Ga 63 to 64 and Cs 65 to 96. These are the relaxed atoms nearest to the defect, and any others that moved far, with the moments that VASP found in their spheres.

| Atom | From the defect (Å) | Offset x, y, z (Å) | Moved (Å) | Moment (μB) |
|---|---|---|---|---|
| Fe59 (the defect's) | 0.00 | 0.00 0.00 0.00 | 0.30 | −3.49 |
| H49 | 1.75 | 1.46 −0.70 0.65 | 0.23 | 0.00 |
| H47 | 1.75 | 0.07 −0.42 −1.70 | 0.35 | 0.02 |
| H11 | 1.98 | −1.19 1.56 −0.30 | 0.13 | 0.01 |
| H48 | 2.04 | 1.00 1.77 −0.17 | 0.16 | 0.00 |
| H15 | 2.04 | −0.14 1.26 1.60 | 0.10 | 0.00 |
| H16 | 2.07 | −0.86 −1.41 1.24 | 0.31 | −0.01 |
| H10 | 2.34 | −2.14 −0.88 −0.34 | 0.09 | −0.01 |
| Co61 | 2.50 | −0.20 2.43 0.56 | 0.10 | −0.22 |
| Fe58 | 2.93 | −1.80 −2.29 0.28 | 0.21 | 2.03 |
| H34 | 3.09 | −0.58 −3.00 −0.44 | 0.64 | −0.02 |
| H24 | 3.61 | −0.21 3.57 −0.50 | 0.07 | 0.00 |
| H54 | 3.64 | −1.38 3.11 1.29 | 0.04 | 0.00 |
| H2 | 3.66 | 0.76 3.29 1.42 | 0.11 | 0.00 |
| H53 | 4.15 | −2.75 −3.02 −0.78 | 0.31 | −0.03 |

These pairs are much closer than any of their kind in the perfect crystal: Co–Fe at 2.50 Å and Fe–Fe at 2.93 Å.

VASP's levels round the last filled one were these, in eV.

```
 spin component 1
 k-point     1 :       0.2300   -0.2720    0.4170
  band No.  band energies     occupation
    206      -0.0713      1.00000
    207      -0.0016      1.00000
    208       0.0103      1.00000
    209       0.2244      1.00000
    210       0.2978      1.00000
    211       0.7369      1.00000
    212       2.3362      0.00000
    213       2.4628      0.00000
    214       2.6543      0.00000
    215       2.7054      0.00000
    216       2.8604      0.00000
    217       2.9260      0.00000
 spin component 2
 k-point     1 :       0.2300   -0.2720    0.4170
  band No.  band energies     occupation
    207       0.0198      1.00000
    208       0.1131      1.00000
    209       0.1588      1.00000
    210       0.1788      1.00000
    211       0.3219      1.00000
    212       0.4596      1.00000
    213       2.1440      0.00000
    214       2.1889      0.00000
    215       2.6127      0.00000
    216       2.7294      0.00000
    217       2.8401      0.00000
    218       2.9435      0.00000
```

The mean potential at the atoms differs from the perfect cell's so that +0.057 eV is added to each, and the perfect cell's highest filled level, 0.297 eV, is taken away. The shares are from VASP's projections on the atoms.

| Spin | Band | Level (eV) | Filling | Atoms spanned | Largest shares |
|---|---|---|---|---|---|
| up | 211 | 0.50 | 1.00 | 1.4 | Fe59 83%, Co61 14% |
| up | 212 | 2.10 | 0.00 | 3.7 | Fe58 44%, Fe59 26%, H10 4% |
| down | 212 | 0.22 | 1.00 | 4.8 | Fe59 34%, Co61 25%, H49 13% |
| down | 213 | 1.90 | 0.00 | 1.3 | Fe58 88%, Fe59 3% |
| down | 214 | 1.95 | 0.00 | 1.1 | Fe58 95% |

But the nominal charges don't describe this state. The lowest empty orbital is led by Fe58, where an electron's potential energy has changed by −1.2 eV, so that ion has been oxidised.

E_defect − E_perfect = −1098.3598 − (−1099.7685) = 1.409 eV.

With the second sampling of k the same atoms gave this.

```
   1 F= -.10982926E+04 E0= -.10982926E+04  d E =-.134749E-55  mag=    -1.0001
```

There the difference is −1098.2926 − (−1099.7644) = 1.472 eV. The error bar is √(0.063² + 0.002²), which is rounded to 0.07 eV.

Against the pure elements, with E_F = 0, E_f = 1.409 + (−11.085) − (−13.072) = 3.40 ± 0.07 eV. It becomes 3.40 + (−2.35) − (0.02) = 1.03 eV when fixed by the rival phases.

##### Charge −1

VASP printed this energy after each step of the relaxation, in eV, and then these last iterations.

```
   1 F= -.10963464E+04 E0= -.10963464E+04  d E =-.549014E-62  mag=    -1.9981
   1 F= -.10968822E+04 E0= -.10968822E+04  d E =-.109688E+04  mag=    -3.9973
   2 F= -.10969470E+04 E0= -.10969470E+04  d E =-.109695E+04  mag=    -4.0006
   3 F= -.10970033E+04 E0= -.10970033E+04  d E =-.109700E+04  mag=    -4.0023
   4 F= -.10970270E+04 E0= -.10970270E+04  d E =-.109703E+04  mag=    -4.0014
   5 F= -.10970430E+04 E0= -.10970430E+04  d E =-.109704E+04  mag=    -3.9997
   6 F= -.10970475E+04 E0= -.10970475E+04  d E =-.109705E+04  mag=    -3.9996
   7 F= -.10970512E+04 E0= -.10970512E+04  d E =-.109705E+04  mag=    -3.9998
   8 F= -.10970539E+04 E0= -.10970539E+04  d E =-.109705E+04  mag=    -3.9992
   9 F= -.10970554E+04 E0= -.10970554E+04  d E =-.109706E+04  mag=    -3.9991
  10 F= -.10970573E+04 E0= -.10970573E+04  d E =-.109706E+04  mag=    -3.9999
  11 F= -.10970588E+04 E0= -.10970588E+04  d E =-.109706E+04  mag=    -4.0004
  12 F= -.10970606E+04 E0= -.10970606E+04  d E =-.109706E+04  mag=    -3.9996
  13 F= -.10970617E+04 E0= -.10970617E+04  d E =-.109706E+04  mag=    -4.0002
  14 F= -.10970632E+04 E0= -.10970632E+04  d E =-.109706E+04  mag=    -3.9997
  15 F= -.10970647E+04 E0= -.10970647E+04  d E =-.109706E+04  mag=    -4.0003
  16 F= -.10970664E+04 E0= -.10970664E+04  d E =-.109707E+04  mag=    -4.0005
  17 F= -.10970683E+04 E0= -.10970683E+04  d E =-.109707E+04  mag=    -3.9995
  18 F= -.10970701E+04 E0= -.10970701E+04  d E =-.109707E+04  mag=    -4.0001
   1 F= -.10970717E+04 E0= -.10970717E+04  d E =-.522339E-21  mag=    -4.0000

       N       E                     dE             d eps       ncg     rms          rms(c)
...
DAV:   8    -0.109707372519E+04    0.48968E-03   -0.16437E-02  1264   0.310E-01    0.162E-01
DAV:   9    -0.109707292994E+04    0.79525E-03   -0.19439E-03  1072   0.150E-01    0.113E-01
DAV:  10    -0.109707223180E+04    0.69814E-03   -0.10850E-03   736   0.129E-01    0.828E-02
DAV:  11    -0.109707161855E+04    0.61325E-03   -0.25471E-03  1096   0.174E-01    0.373E-02
DAV:  12    -0.109707165446E+04   -0.35908E-04   -0.22015E-03  1048   0.111E-01    0.473E-02
DAV:  13    -0.109707167280E+04   -0.18343E-04   -0.23822E-04   552   0.507E-02
   1 F= -.10970717E+04 E0= -.10970717E+04  d E =-.522339E-21  mag=    -4.0000

  free  energy   TOTEN  =     -1097.07167280 eV
  energy  without entropy=    -1097.07167280  energy(sigma->0) =    -1097.07167280
```

It has 1 electron more than the nominal charges would give. It started from the perfect crystal's positions, with the bonds round one or two ions bent to hold the extra charge, slightly shaken. In 20 steps F fell by 0.73 eV, E0 ended at −1097.0717 eV, and the largest force ended at 0.068 eV/Å. The cell's moment is −4.00 μB, against 2.00 without the defect. The relaxation and the second sampling of k took 54 min of wall time on 16 CPU cores.

Its atoms are H 1 to 56, Sc 57, Fe 58 to 60, Co 61 to 62, Ga 63 to 64 and Cs 65 to 96. These are the relaxed atoms nearest to the defect, and any others that moved far, with the moments that VASP found in their spheres.

| Atom | From the defect (Å) | Offset x, y, z (Å) | Moved (Å) | Moment (μB) |
|---|---|---|---|---|
| Fe59 (the defect's) | 0.00 | 0.00 0.00 0.00 | 0.15 | −3.48 |
| H49 | 1.77 | 1.59 −0.53 0.57 | 0.14 | 0.01 |
| H47 | 1.79 | 0.25 −0.14 −1.77 | 0.32 | 0.01 |
| H16 | 1.97 | −0.73 −1.17 1.40 | 0.20 | 0.02 |
| H10 | 1.97 | −1.85 −0.63 −0.30 | 0.27 | 0.02 |
| H11 | 2.05 | −1.00 1.76 −0.35 | 0.23 | 0.01 |
| H15 | 2.13 | 0.00 1.45 1.57 | 0.13 | 0.00 |
| H48 | 2.32 | 1.15 2.01 −0.16 | 0.23 | 0.00 |
| H34 | 2.50 | −0.36 −2.45 −0.35 | 0.30 | 0.01 |
| Co61 | 2.68 | −0.06 2.63 0.55 | 0.13 | −0.15 |
| Fe58 | 2.70 | −1.69 −2.06 0.44 | 0.09 | −1.41 |
| H40 | 3.72 | −3.06 −1.72 1.21 | 0.16 | 0.02 |
| Cs88 | 3.73 | −2.94 1.06 2.04 | 0.25 | 0.00 |
| Cs70 | 3.73 | −2.37 0.58 −2.82 | 0.30 | 0.00 |
| Cs91 | 3.92 | 1.41 2.26 −2.88 | 0.34 | 0.00 |

On the way, 1 of the magnetic ions' moments turned over, so this energy also has that change of spin order in it.

These pairs are much closer than any of their kind in the perfect crystal: Co–Fe at 2.68 Å and Fe–Fe at 2.70 Å.

VASP's levels round the last filled one were these, in eV.

```
 spin component 1
 k-point     1 :       0.2300   -0.2720    0.4170
  band No.  band energies     occupation
    205       0.2474      1.00000
    206       0.4074      1.00000
    207       0.4733      1.00000
    208       0.6505      1.00000
    209       0.7788      1.00000
    210       1.1119      1.00000
    211       2.5835      0.00000
    212       2.6317      0.00000
    213       2.8861      0.00000
    214       2.9772      0.00000
    215       3.0122      0.00000
    216       3.0337      0.00000
 spin component 2
 k-point     1 :       0.2300   -0.2720    0.4170
  band No.  band energies     occupation
    209       0.0779      1.00000
    210       0.2420      1.00000
    211       0.3265      1.00000
    212       0.3581      1.00000
    213       0.3823      1.00000
    214       0.7726      1.00000
    215       2.5435      0.00000
    216       2.6844      0.00000
    217       2.7917      0.00000
    218       2.9696      0.00000
    219       3.0749      0.00000
    220       3.1397      0.00000
```

The mean potential at the atoms differs from the perfect cell's so that −0.010 eV is added to each, and the perfect cell's highest filled level, 0.297 eV, is taken away. The shares are from VASP's projections on the atoms.

| Spin | Band | Level (eV) | Filling | Atoms spanned | Largest shares |
|---|---|---|---|---|---|
| up | 206 | 0.10 | 1.00 | 1.2 | Co61 93%, Fe59 5% |
| up | 207 | 0.17 | 1.00 | 1 | Co61 98% |
| up | 208 | 0.34 | 1.00 | 1.2 | Fe58 93%, Fe59 3% |
| up | 209 | 0.47 | 1.00 | 1.4 | Fe58 82%, Fe59 11%, Co61 3% |
| up | 210 | 0.81 | 1.00 | 1.4 | Fe59 84%, Fe58 11%, Co61 4% |
| up | 211 | 2.28 | 0.00 | 4.4 | Sc57 32%, Fe60 28%, Co62 21% |
| down | 214 | 0.47 | 1.00 | 4.7 | Fe59 40%, H47 13%, H49 11% |
| down | 215 | 2.24 | 0.00 | 2.9 | Fe60 45%, Sc57 36%, Co62 10% |

VASP's potentials at the atoms were these, in eV.

```
       1 -36.1326       2 -35.8919       3 -34.4791       4 -37.5206       5 -34.4746
       6 -36.4786       7 -34.4962       8 -37.4256       9 -34.5096      10 -36.3530
      11 -36.2717      12 -36.1765      13 -34.3262      14 -34.2697      15 -36.2422
      16 -36.3359      17 -37.6023      18 -34.4053      19 -35.4334      20 -36.7198
      21 -35.4471      22 -34.5014      23 -37.6665      24 -35.7838      25 -36.0178
      26 -36.3361      27 -34.4265      28 -34.3186      29 -35.7223      30 -36.3999
      31 -34.4330      32 -37.4982      33 -34.4131      34 -35.9235      35 -34.4461
      36 -37.3456      37 -34.5727      38 -36.6893      39 -36.7812      40 -35.7281
      41 -34.2363      42 -34.3282      43 -36.7430      44 -36.6897      45 -37.5429
      46 -34.3393      47 -34.8766      48 -36.1996      49 -34.9634      50 -34.4536
      51 -37.5747      52 -36.3040      53 -35.5862      54 -35.7869      55 -34.4043
      56 -34.3677      57 -54.2533      58 -52.1415      59 -53.0328      60 -52.6316
      61 -91.0320      62 -91.6217      63 -74.0761      64 -74.0116      65 -56.4096
      66 -56.1994      67 -56.4236      68 -56.3709      69 -55.9113      70 -56.3521
      71 -55.9272      72 -56.5516      73 -56.0925      74 -56.2810      75 -56.3037
      76 -56.2969      77 -56.4120      78 -56.5729      79 -56.1258      80 -56.5178
      81 -56.4222      82 -56.4829      83 -56.4526      84 -56.2521      85 -55.9973
      86 -56.5015      87 -55.9731      88 -56.2510      89 -56.2027      90 -56.0777
      91 -56.0916      92 -56.3222      93 -56.5299      94 -56.4796      95 -55.9947
      96 -56.4931
```

The point-charge model gives +0.154 eV for the images. Beyond 6.05 Å the 56 far atoms' potentials differ from the model's by +0.029 V, with a scatter of 0.033 V. So E_corr = 0.154 − (−1)(0.029) = +0.183 eV.

E_defect − E_perfect = −1097.0717 − (−1099.7685) = 2.697 eV.

With the second sampling of k the same atoms gave this.

```
   1 F= -.10970662E+04 E0= -.10970662E+04  d E =-.949174E-54  mag=    -4.0020
```

There the difference is −1097.0663 − (−1099.7644) = 2.698 eV. The error bar is √(0.001² + 0.033² + 0.002²), which is rounded to 0.04 eV.

Against the pure elements, with E_F = 0, E_f = 2.697 + (0.183) + (−11.085) − (−13.072) + (−1)(0.310) = 4.56 ± 0.04 eV. It becomes 4.56 + (−2.35) − (0.02) = 2.19 eV when fixed by the rival phases.

##### Its transition levels

Its lowest states cross where E_F = (3.40 − (2.89))/1 = 0.51 eV, from +1 to 0 and E_F = (4.56 − (3.40))/1 = 1.16 eV, from 0 to −1.

#### The Fe-on-Ga antisite, on site Ga1

##### Charge +1

VASP printed this energy after each step of the relaxation, in eV, and then these last iterations.

```
   1 F= -.10977472E+04 E0= -.10977417E+04  d E =-.110076E-01  mag=     4.0000
   1 F= -.10985208E+04 E0= -.10985152E+04  d E =-.109852E+04  mag=     4.0000
   2 F= -.10984896E+04 E0= -.10984842E+04  d E =-.109849E+04  mag=     4.0000
   3 F= -.10986185E+04 E0= -.10986132E+04  d E =-.109862E+04  mag=     4.0000
   4 F= -.10986704E+04 E0= -.10986704E+04  d E =-.109867E+04  mag=     4.0000
   5 F= -.10987690E+04 E0= -.10987690E+04  d E =-.109877E+04  mag=     4.0000
   6 F= -.10986140E+04 E0= -.10986140E+04  d E =-.109861E+04  mag=     4.0000
   7 F= -.10988457E+04 E0= -.10988457E+04  d E =-.109885E+04  mag=     4.0000
   8 F= -.10988726E+04 E0= -.10988726E+04  d E =-.109887E+04  mag=     4.0000
   9 F= -.10989028E+04 E0= -.10989028E+04  d E =-.109890E+04  mag=     4.0000
  10 F= -.10989413E+04 E0= -.10989413E+04  d E =-.109894E+04  mag=     4.0000
  11 F= -.10991635E+04 E0= -.10991635E+04  d E =-.109916E+04  mag=     4.0000
  12 F= -.10993816E+04 E0= -.10993816E+04  d E =-.109938E+04  mag=     4.0000
  13 F= -.10994655E+04 E0= -.10994655E+04  d E =-.109947E+04  mag=     4.0000
  14 F= -.10994455E+04 E0= -.10994455E+04  d E =-.109945E+04  mag=     4.0000
  15 F= -.10996735E+04 E0= -.10996735E+04  d E =-.109967E+04  mag=     4.0000
  16 F= -.10997280E+04 E0= -.10997280E+04  d E =-.109973E+04  mag=     4.0000
  17 F= -.10999319E+04 E0= -.10999319E+04  d E =-.109993E+04  mag=     4.0000
  18 F= -.10999458E+04 E0= -.10999458E+04  d E =-.109995E+04  mag=     4.0000
  19 F= -.11000512E+04 E0= -.11000512E+04  d E =-.110005E+04  mag=     4.0000
  20 F= -.11000634E+04 E0= -.11000634E+04  d E =-.110006E+04  mag=     4.0000
  21 F= -.11001298E+04 E0= -.11001298E+04  d E =-.110013E+04  mag=     4.0000
  22 F= -.11001481E+04 E0= -.11001481E+04  d E =-.110015E+04  mag=     4.0000
  23 F= -.11001891E+04 E0= -.11001891E+04  d E =-.110019E+04  mag=     4.0000
  24 F= -.11001887E+04 E0= -.11001887E+04  d E =-.110019E+04  mag=     4.0000
  25 F= -.11002064E+04 E0= -.11002064E+04  d E =-.110021E+04  mag=     4.0000
  26 F= -.11002025E+04 E0= -.11002025E+04  d E =-.110020E+04  mag=     4.0000
  27 F= -.11002211E+04 E0= -.11002211E+04  d E =-.110022E+04  mag=     4.0000
  28 F= -.11002202E+04 E0= -.11002202E+04  d E =-.110022E+04  mag=     4.0000
  29 F= -.11002339E+04 E0= -.11002339E+04  d E =-.110023E+04  mag=     4.0000
  30 F= -.11001600E+04 E0= -.11001600E+04  d E =-.110016E+04  mag=     4.0000
  31 F= -.11002419E+04 E0= -.11002419E+04  d E =-.110024E+04  mag=     4.0000
  32 F= -.11002250E+04 E0= -.11002250E+04  d E =-.110023E+04  mag=     4.0000
  33 F= -.11002459E+04 E0= -.11002459E+04  d E =-.110025E+04  mag=     4.0000
  34 F= -.11002396E+04 E0= -.11002396E+04  d E =-.110024E+04  mag=     4.0000
  35 F= -.11002599E+04 E0= -.11002599E+04  d E =-.110026E+04  mag=     4.0000
  36 F= -.11002609E+04 E0= -.11002609E+04  d E =-.110026E+04  mag=     4.0000
  37 F= -.11002662E+04 E0= -.11002662E+04  d E =-.110027E+04  mag=     4.0000
  38 F= -.11002662E+04 E0= -.11002662E+04  d E =-.110027E+04  mag=     4.0000
  39 F= -.11002744E+04 E0= -.11002744E+04  d E =-.110027E+04  mag=     4.0000
  40 F= -.11002476E+04 E0= -.11002476E+04  d E =-.110025E+04  mag=     4.0000
  41 F= -.11002885E+04 E0= -.11002885E+04  d E =-.110029E+04  mag=     4.0000
  42 F= -.11002949E+04 E0= -.11002949E+04  d E =-.110029E+04  mag=     4.0000
  43 F= -.11002978E+04 E0= -.11002978E+04  d E =-.110030E+04  mag=     4.0000
  44 F= -.11003058E+04 E0= -.11003058E+04  d E =-.110031E+04  mag=     4.0000
  45 F= -.11003060E+04 E0= -.11003060E+04  d E =-.110031E+04  mag=     4.0000
  46 F= -.11003140E+04 E0= -.11003140E+04  d E =-.110031E+04  mag=     4.0000
  47 F= -.11003116E+04 E0= -.11003116E+04  d E =-.110031E+04  mag=     4.0000
  48 F= -.11003159E+04 E0= -.11003159E+04  d E =-.110032E+04  mag=     4.0000
  49 F= -.11003216E+04 E0= -.11003216E+04  d E =-.110032E+04  mag=     4.0000
  50 F= -.11003219E+04 E0= -.11003219E+04  d E =-.110032E+04  mag=     4.0000
  51 F= -.11003187E+04 E0= -.11003187E+04  d E =-.110032E+04  mag=     4.0000
  52 F= -.11003244E+04 E0= -.11003244E+04  d E =-.110032E+04  mag=     4.0000
  53 F= -.11003020E+04 E0= -.11003020E+04  d E =-.110030E+04  mag=     4.0000
  54 F= -.11003303E+04 E0= -.11003303E+04  d E =-.110033E+04  mag=     4.0000
  55 F= -.11003311E+04 E0= -.11003311E+04  d E =-.110033E+04  mag=     4.0000
  56 F= -.11003325E+04 E0= -.11003325E+04  d E =-.110033E+04  mag=     4.0000
  57 F= -.11003290E+04 E0= -.11003290E+04  d E =-.110033E+04  mag=     4.0000
  58 F= -.11003221E+04 E0= -.11003221E+04  d E =-.110032E+04  mag=     4.0000
  59 F= -.11003245E+04 E0= -.11003245E+04  d E =-.110032E+04  mag=     4.0000
   1 F= -.11003261E+04 E0= -.11003261E+04  d E =-.931338E-21  mag=     4.0000

       N       E                     dE             d eps       ncg     rms          rms(c)
DAV:   1    -0.110032612107E+04   -0.11003E+04   -0.13490E-03   592   0.126E-01    0.100E-01
DAV:   2    -0.110032613792E+04   -0.16849E-04   -0.27715E-04   456   0.691E-02    0.903E-02
DAV:   3    -0.110032613548E+04    0.24402E-05   -0.76247E-05   448   0.323E-02
   1 F= -.11003261E+04 E0= -.11003261E+04  d E =-.931338E-21  mag=     4.0000

  free  energy   TOTEN  =     -1100.32613548 eV
  energy  without entropy=    -1100.32613548  energy(sigma->0) =    -1100.32613548
```

It has 1 hole more than the nominal charges would give. It started from the perfect crystal's positions, with the bonds round one or two ions bent to hold the extra charge, slightly shaken. In 61 steps F fell by 2.58 eV, E0 ended at −1100.3261 eV, and the largest force ended at 0.199 eV/Å. The relaxation hadn't ended, with about 0.16 eV still to gain, so the energy is an upper bound. The cell's moment is 4.00 μB, against 2.00 without the defect. The relaxation and the second sampling of k took 302 min of wall time on 16 CPU cores.

Its atoms are H 1 to 56, Sc 57 to 58, Fe 59 to 61, Co 62 to 63, Ga 64 and Cs 65 to 96. These are the relaxed atoms nearest to the defect, and any others that moved far, with the moments that VASP found in their spheres.

| Atom | From the defect (Å) | Offset x, y, z (Å) | Moved (Å) | Moment (μB) |
|---|---|---|---|---|
| Fe61 (the defect's) | 0.00 | 0.00 0.00 0.00 | 1.08 | 1.30 |
| H36 | 1.62 | −1.28 −0.66 −0.74 | 0.86 | −0.01 |
| H45 | 1.62 | −0.92 0.97 0.91 | 0.75 | −0.01 |
| H51 | 1.62 | 1.28 0.38 0.93 | 0.41 | −0.01 |
| H32 | 1.63 | 0.44 1.16 −1.05 | 1.29 | −0.05 |
| H41 | 1.63 | 0.89 −1.27 −0.51 | 1.44 | −0.01 |
| Cs95 | 3.57 | 3.25 0.16 −1.47 | 0.44 | −0.01 |
| Cs81 | 3.63 | −2.83 1.81 −1.37 | 0.39 | 0.00 |
| Cs77 | 3.65 | 1.52 −2.59 2.06 | 0.15 | −0.01 |
| Cs88 | 3.80 | 0.16 −1.55 −3.46 | 0.31 | 0.00 |
| Cs84 | 3.88 | −3.28 −0.99 1.82 | 0.09 | 0.00 |
| Cs92 | 3.97 | 0.08 0.97 3.84 | 0.56 | 0.00 |
| Cs94 | 4.40 | 0.67 4.35 −0.07 | 0.94 | 0.00 |
| H9 | 4.48 | −0.76 −1.92 3.97 | 0.07 | 0.00 |
| H56 | 4.66 | −4.54 −0.56 −0.88 | 0.32 | 0.00 |
| H25 | 5.23 | 3.22 −0.77 4.05 | 0.33 | −0.03 |
| Cs91 | 5.62 | −2.93 4.44 1.82 | 0.59 | 0.00 |
| H33 | 5.85 | 4.49 −3.47 1.42 | 0.48 | 0.00 |
| Cs73 | 6.08 | 4.74 −3.42 −1.66 | 0.40 | 0.00 |
| H28 | 6.20 | 6.04 −0.86 −1.08 | 0.47 | 0.00 |
| Fe60 | 6.49 | 3.91 0.07 5.18 | 0.18 | 2.18 |
| H42 | 6.69 | 3.30 5.70 1.17 | 0.38 | 0.00 |
| H31 | 6.84 | 1.30 6.10 −2.79 | 0.39 | 0.00 |

VASP's levels round the last filled one were these, in eV.

```
 spin component 1
 k-point     1 :       0.2300   -0.2720    0.4170
  band No.  band energies     occupation
    207      -0.1535      1.00000
    208      -0.1377      1.00000
    209      -0.0839      1.00000
    210      -0.0746      1.00000
    211      -0.0473      1.00000
    212       0.0417      1.00000
    213       1.7136      0.00000
    214       1.7680      0.00000
    215       1.8922      0.00000
    216       2.5533      0.00000
    217       2.6674      0.00000
    218       2.7688      0.00000
 spin component 2
 k-point     1 :       0.2300   -0.2720    0.4170
  band No.  band energies     occupation
    203      -0.0770      1.00000
    204      -0.0488      1.00000
    205       0.0359      1.00000
    206       0.1321      1.00000
    207       0.2575      1.00000
    208       0.4162      1.00000
    209       1.0921      0.00000
    210       1.2304      0.00000
    211       2.1809      0.00000
    212       2.5246      0.00000
    213       2.5828      0.00000
    214       2.6575      0.00000
```

The mean potential at the atoms differs from the perfect cell's so that +0.081 eV is added to each, and the perfect cell's highest filled level, 0.297 eV, is taken away. The shares are from VASP's projections on the atoms.

| Spin | Band | Level (eV) | Filling | Atoms spanned | Largest shares |
|---|---|---|---|---|---|
| up | 212 | −0.17 | 1.00 | 12 | H56 18%, H18 15%, H28 12% |
| up | 213 | 1.50 | 0.00 | 4.7 | Fe60 33%, Fe61 28%, Sc57 15% |
| up | 214 | 1.55 | 0.00 | 2.7 | Fe61 58%, Fe60 15%, Sc57 7% |
| up | 215 | 1.68 | 0.00 | 3.5 | Fe60 47%, Sc57 22%, H12 7% |
| down | 208 | 0.20 | 1.00 | 1.1 | Fe59 95% |
| down | 209 | 0.88 | 0.00 | 1.2 | Fe60 89%, Sc57 4% |
| down | 210 | 1.01 | 0.00 | 1.2 | Fe60 91%, Sc57 5% |
| down | 211 | 1.96 | 0.00 | 3.2 | Fe60 47%, Sc57 30%, Co63 6% |

The extra carrier sits on Fe60, 6.5 Å away, so this state is a polaron at a distance from the defect, and a nearer ion might bind it more strongly.

VASP's potentials at the atoms were these, in eV.

```
       1 -37.4552       2 -36.3245       3 -34.2897       4 -37.3979       5 -34.3154
       6 -37.6327       7 -34.4496       8 -37.2981       9 -34.3638      10 -36.4940
      11 -36.6319      12 -37.5858      13 -34.2051      14 -34.2536      15 -36.6498
      16 -36.5321      17 -37.4442      18 -34.2437      19 -35.6443      20 -36.8148
      21 -35.6078      22 -34.2722      23 -37.4996      24 -36.2352      25 -37.5634
      26 -36.4122      27 -34.2804      28 -34.2405      29 -35.9682      30 -36.4466
      31 -34.3933      32 -36.1212      33 -34.3911      34 -36.2550      35 -34.3048
      36 -36.1457      37 -34.3913      38 -37.7309      39 -36.8765      40 -36.0040
      41 -36.3018      42 -34.1740      43 -36.7788      44 -37.7683      45 -36.0974
      46 -34.3434      47 -35.2381      48 -36.5483      49 -35.2852      50 -34.3651
      51 -36.1811      52 -36.3421      53 -35.8256      54 -36.2217      55 -34.4235
      56 -34.1308      57 -54.6332      58 -54.1001      59 -52.4582      60 -54.7912
      61 -53.0628      62 -91.5141      63 -91.7140      64 -73.9151      65 -56.2909
      66 -56.2914      67 -56.3636      68 -56.4160      69 -55.8542      70 -56.3206
      71 -56.1794      72 -56.6283      73 -56.3319      74 -56.3008      75 -56.1110
      76 -56.0354      77 -56.3816      78 -56.4002      79 -55.9931      80 -56.3725
      81 -56.0192      82 -56.3068      83 -56.6211      84 -56.0688      85 -55.8244
      86 -56.4949      87 -55.9514      88 -56.4059      89 -56.0069      90 -56.0954
      91 -56.1810      92 -56.3166      93 -56.4570      94 -56.4676      95 -55.9217
      96 -56.4847
```

Fe60, 6.5 Å away, lies 2.2 V from the far atoms' median, and its moment has gone from 1.20 to 2.18 μB, so it holds a carrier. So the alignment leaves out H1, H6, H12, H44 and Fe60.

The point-charge model gives +0.154 eV for the images. Beyond 6.05 Å the 57 remaining far atoms' potentials differ from the model's by +0.072 V, with a scatter of 0.146 V. So E_corr = 0.154 − (+1)(0.072) = +0.082 eV.

E_defect − E_perfect = −1100.3261 − (−1099.7685) = −0.558 eV.

With the second sampling of k the same atoms gave this.

```
   1 F= -.11003189E+04 E0= -.11003189E+04  d E =-.321037E-27  mag=     4.0000
```

There the difference is −1100.3189 − (−1099.7644) = −0.555 eV. The error bar is √(0.003² + 0.146² + 0.156²), which is rounded to 0.22 eV.

Against the pure elements, with E_F = 0, E_f = −0.558 + (0.082) + (−11.032) − (−13.072) + (+1)(0.310) = 1.87 ± 0.22 eV. It becomes 1.87 + (−0.92) − (0.02) = 0.93 eV when fixed by the rival phases.

##### Charge 0

VASP printed this energy after each step of the relaxation, in eV, and then these last iterations.

```
   1 F= -.10991856E+04 E0= -.10991856E+04  d E =-.562606E-16  mag=     2.9999
   1 F= -.10992548E+04 E0= -.10992548E+04  d E =-.109925E+04  mag=     3.0014
   2 F= -.10994212E+04 E0= -.10994212E+04  d E =-.109942E+04  mag=     3.0053
   3 F= -.10994274E+04 E0= -.10994274E+04  d E =-.109943E+04  mag=     2.9996
   4 F= -.10994973E+04 E0= -.10994973E+04  d E =-.109950E+04  mag=     2.9994
   5 F= -.10995048E+04 E0= -.10995048E+04  d E =-.109950E+04  mag=     2.9996
   6 F= -.10995184E+04 E0= -.10995184E+04  d E =-.109952E+04  mag=     2.9997
   7 F= -.10995230E+04 E0= -.10995230E+04  d E =-.109952E+04  mag=     3.0002
   8 F= -.10995324E+04 E0= -.10995324E+04  d E =-.109953E+04  mag=     3.0007
   9 F= -.10995371E+04 E0= -.10995371E+04  d E =-.109954E+04  mag=     2.9996
  10 F= -.10995434E+04 E0= -.10995434E+04  d E =-.109954E+04  mag=     3.0005
  11 F= -.10995496E+04 E0= -.10995496E+04  d E =-.109955E+04  mag=     2.9998
  12 F= -.10995562E+04 E0= -.10995562E+04  d E =-.109956E+04  mag=     2.9998
  13 F= -.10995670E+04 E0= -.10995670E+04  d E =-.109957E+04  mag=     2.9997
  14 F= -.10995855E+04 E0= -.10995855E+04  d E =-.109959E+04  mag=     3.0000
  15 F= -.10995826E+04 E0= -.10995826E+04  d E =-.109958E+04  mag=     2.9999
  16 F= -.10996043E+04 E0= -.10996043E+04  d E =-.109960E+04  mag=     3.0000
  17 F= -.10995992E+04 E0= -.10995992E+04  d E =-.109960E+04  mag=     3.0000
  18 F= -.10996138E+04 E0= -.10996138E+04  d E =-.109961E+04  mag=     3.0000
  19 F= -.10996119E+04 E0= -.10996119E+04  d E =-.109961E+04  mag=     3.0000
  20 F= -.10996166E+04 E0= -.10996166E+04  d E =-.109962E+04  mag=     3.0000
  21 F= -.10996169E+04 E0= -.10996169E+04  d E =-.109962E+04  mag=     3.0000
   1 F= -.10996192E+04 E0= -.10996192E+04  d E =-.135007E-12  mag=     3.0000
   1 F= -.10996087E+04 E0= -.10996087E+04  d E =-.715879E-20  mag=     3.0000
   1 F= -.10996198E+04 E0= -.10996198E+04  d E =-.100724E-13  mag=     3.0000

       N       E                     dE             d eps       ncg     rms          rms(c)
...
DAV:   8    -0.109962005062E+04    0.36688E-02   -0.68201E-02  1056   0.683E-01    0.334E-01
DAV:   9    -0.109962107590E+04   -0.10253E-02   -0.20428E-02  1048   0.376E-01    0.274E-01
DAV:  10    -0.109962076798E+04    0.30792E-03   -0.13881E-03   960   0.120E-01    0.233E-01
DAV:  11    -0.109961973278E+04    0.10352E-02   -0.41154E-03  1024   0.236E-01    0.850E-02
DAV:  12    -0.109961975926E+04   -0.26477E-04   -0.42188E-03  1008   0.144E-01    0.628E-02
DAV:  13    -0.109961978373E+04   -0.24468E-04   -0.54209E-04   616   0.800E-02
   1 F= -.10996198E+04 E0= -.10996198E+04  d E =-.100724E-13  mag=     3.0000

  free  energy   TOTEN  =     -1099.61978373 eV
  energy  without entropy=    -1099.61978373  energy(sigma->0) =    -1099.61978373
```

At this charge every ion could keep its nominal one. It started from PET-MAD's structure, slightly shaken. In 25 steps F fell by 0.43 eV, E0 ended at −1099.6198 eV, and the largest force ended at 0.024 eV/Å. The cell's moment is 3.00 μB, against 2.00 without the defect. The relaxation and the second sampling of k took 100 min of wall time on 16 CPU cores.

Its atoms are H 1 to 56, Sc 57 to 58, Fe 59 to 61, Co 62 to 63, Ga 64 and Cs 65 to 96. These are the relaxed atoms nearest to the defect, and any others that moved far, with the moments that VASP found in their spheres.

| Atom | From the defect (Å) | Offset x, y, z (Å) | Moved (Å) | Moment (μB) |
|---|---|---|---|---|
| Fe61 (the defect's) | 0.00 | 0.00 0.00 0.00 | 1.39 | 1.20 |
| H45 | 1.56 | −1.25 −0.26 0.90 | 1.94 | −0.04 |
| H32 | 1.58 | −0.28 1.52 0.35 | 1.07 | −0.01 |
| H36 | 1.60 | −0.70 0.36 −1.39 | 1.10 | −0.01 |
| H51 | 1.62 | 1.09 0.07 1.20 | 0.83 | −0.01 |
| H41 | 1.65 | 0.36 −1.53 −0.52 | 1.11 | −0.01 |
| Cs95 | 2.92 | 2.38 0.37 −1.66 | 0.31 | −0.01 |
| Cs77 | 3.52 | 0.81 −2.64 2.19 | 0.28 | 0.00 |
| Cs81 | 3.70 | −3.11 1.70 −1.07 | 0.94 | 0.00 |
| Cs92 | 3.89 | −0.41 0.88 3.76 | 0.53 | 0.00 |
| Cs88 | 3.99 | −0.56 −1.69 −3.57 | 0.21 | 0.00 |
| Cs86 | 4.14 | 2.56 2.70 1.83 | 0.13 | 0.00 |
| H55 | 4.44 | 2.96 3.08 −1.20 | 0.06 | 0.00 |
| Cs84 | 4.53 | −3.95 −1.06 1.94 | 0.13 | 0.00 |
| Cs94 | 4.90 | 0.06 4.90 0.05 | 0.42 | 0.00 |
| Cs91 | 6.04 | −3.55 4.52 1.85 | 0.50 | 0.00 |
| H31 | 6.88 | 0.37 6.32 −2.71 | 0.32 | 0.00 |
| H27 | 7.76 | −1.28 −7.55 −1.21 | 0.44 | 0.00 |

These pairs are much closer than any of their kind in the perfect crystal: Fe–Cs at 2.92 Å.

VASP's levels round the last filled one were these, in eV.

```
 spin component 1
 k-point     1 :       0.2300   -0.2720    0.4170
  band No.  band energies     occupation
    207      -0.1617      1.00000
    208      -0.1383      1.00000
    209      -0.1315      1.00000
    210      -0.0799      1.00000
    211      -0.0633      1.00000
    212      -0.0441      1.00000
    213       1.9466      0.00000
    214       2.5817      0.00000
    215       2.6351      0.00000
    216       2.7057      0.00000
    217       2.7907      0.00000
    218       2.8917      0.00000
 spin component 2
 k-point     1 :       0.2300   -0.2720    0.4170
  band No.  band energies     occupation
    204      -0.0452      1.00000
    205       0.0113      1.00000
    206       0.1072      1.00000
    207       0.1715      1.00000
    208       0.2640      1.00000
    209       0.3297      1.00000
    210       2.5343      0.00000
    211       2.5835      0.00000
    212       2.6496      0.00000
    213       2.6765      0.00000
    214       2.7730      0.00000
    215       2.8071      0.00000
```

The mean potential at the atoms differs from the perfect cell's so that +0.007 eV is added to each, and the perfect cell's highest filled level, 0.297 eV, is taken away. The shares are from VASP's projections on the atoms.

| Spin | Band | Level (eV) | Filling | Atoms spanned | Largest shares |
|---|---|---|---|---|---|
| up | 212 | −0.33 | 1.00 | 1.1 | Co63 96% |
| up | 213 | 1.66 | 0.00 | 1.6 | Fe61 79%, Cs95 7%, H45 5% |
| down | 209 | 0.04 | 1.00 | 1.1 | Fe60 94% |
| down | 210 | 2.24 | 0.00 | 3.6 | Fe59 41%, Sc58 29%, Fe61 10% |

E_defect − E_perfect = −1099.6198 − (−1099.7685) = 0.149 eV.

With the second sampling of k the same atoms gave this.

```
   1 F= -.10994309E+04 E0= -.10994309E+04  d E =-.680572E-12  mag=     2.9999
```

There the difference is −1099.4309 − (−1099.7644) = 0.334 eV. The error bar is √(0.185² + 0.002²), which is rounded to 0.19 eV.

Against the pure elements, with E_F = 0, E_f = 0.149 + (−11.032) − (−13.072) = 2.19 ± 0.19 eV. It becomes 2.19 + (−0.92) − (0.02) = 1.25 eV when fixed by the rival phases.

##### Charge −1

VASP printed this energy after each step of the relaxation, in eV, and then these last iterations.

```
   1 F= -.10982605E+04 E0= -.10982605E+04  d E =-.688305E-55  mag=     6.0008
   1 F= -.10982957E+04 E0= -.10982957E+04  d E =-.109830E+04  mag=     5.9983
   2 F= -.10985554E+04 E0= -.10985554E+04  d E =-.109856E+04  mag=     5.9993
   3 F= -.10985380E+04 E0= -.10985380E+04  d E =-.109854E+04  mag=     5.9987
   4 F= -.10985864E+04 E0= -.10985864E+04  d E =-.109859E+04  mag=     5.9988
   5 F= -.10985830E+04 E0= -.10985830E+04  d E =-.109858E+04  mag=     6.0000
   6 F= -.10985973E+04 E0= -.10985973E+04  d E =-.109860E+04  mag=     6.0004
   7 F= -.10985963E+04 E0= -.10985963E+04  d E =-.109860E+04  mag=     6.0011
   8 F= -.10986036E+04 E0= -.10986036E+04  d E =-.109860E+04  mag=     6.0001
   9 F= -.10986044E+04 E0= -.10986044E+04  d E =-.109860E+04  mag=     6.0001
  10 F= -.10986082E+04 E0= -.10986082E+04  d E =-.109861E+04  mag=     5.9998
   1 F= -.10986093E+04 E0= -.10986093E+04  d E =-.914910E-18  mag=     6.0000
   1 F= -.10982380E+04 E0= -.10982380E+04  d E =-.355961E-49  mag=     6.0006
   1 F= -.10986014E+04 E0= -.10986014E+04  d E =-.840564E-18  mag=     6.0000
   1 F= -.10985766E+04 E0= -.10985766E+04  d E =-.208308E-35  mag=     5.9998
   1 F= -.10986098E+04 E0= -.10986098E+04  d E =-.832437E-23  mag=     6.0000
   1 F= -.10986084E+04 E0= -.10986084E+04  d E =-.173089E-37  mag=     6.0000

       N       E                     dE             d eps       ncg     rms          rms(c)
...
DAV:   5    -0.109865867561E+04   -0.39645E-01   -0.49093E-01  1136   0.201E+00    0.180E+00
DAV:   6    -0.109865258787E+04    0.60877E-02   -0.57664E-02  1208   0.635E-01    0.124E+00
DAV:   7    -0.109860917367E+04    0.43414E-01   -0.14231E-01  1136   0.994E-01    0.395E-01
DAV:   8    -0.109860857313E+04    0.60054E-03   -0.50740E-02  1320   0.630E-01    0.323E-01
DAV:   9    -0.109860858187E+04   -0.87418E-05   -0.78735E-03  1160   0.236E-01    0.242E-01
DAV:  10    -0.109860840841E+04    0.17347E-03   -0.91581E-04   760   0.115E-01
   1 F= -.10986084E+04 E0= -.10986084E+04  d E =-.173089E-37  mag=     6.0000

  free  energy   TOTEN  =     -1098.60840841 eV
  energy  without entropy=    -1098.60840841  energy(sigma->0) =    -1098.60840841
```

It has 1 electron more than the nominal charges would give. It started from the perfect crystal's positions, with the bonds round one or two ions bent to hold the extra charge, slightly shaken. In 17 steps F fell by 0.35 eV, E0 ended at −1098.6084 eV, and the largest force ended at 0.113 eV/Å. The cell's moment is 6.00 μB, against 2.00 without the defect. The relaxation and the second sampling of k took 89 min of wall time on 16 CPU cores.

Its atoms are H 1 to 56, Sc 57 to 58, Fe 59 to 61, Co 62 to 63, Ga 64 and Cs 65 to 96. These are the relaxed atoms nearest to the defect, and any others that moved far, with the moments that VASP found in their spheres.

| Atom | From the defect (Å) | Offset x, y, z (Å) | Moved (Å) | Moment (μB) |
|---|---|---|---|---|
| Fe61 (the defect's) | 0.00 | 0.00 0.00 0.00 | 0.17 | 3.49 |
| H36 | 1.70 | −0.65 −1.27 −0.92 | 0.31 | −0.01 |
| H45 | 1.71 | −1.22 0.61 1.02 | 0.12 | −0.01 |
| H51 | 1.71 | 1.34 −0.54 0.92 | 0.26 | −0.01 |
| H32 | 1.73 | 0.44 1.32 −1.03 | 0.28 | −0.01 |
| Cs81 | 3.39 | −2.75 0.98 −1.71 | 0.44 | 0.01 |
| Cs95 | 3.45 | 2.87 −0.64 −1.80 | 0.10 | 0.01 |
| Cs92 | 3.81 | 0.40 −0.03 3.78 | 0.15 | 0.00 |
| Cs84 | 3.82 | −3.06 −1.74 1.47 | 0.22 | 0.01 |
| Cs86 | 3.97 | 3.21 1.79 1.49 | 0.09 | 0.00 |
| Cs77 | 4.07 | 1.50 −3.45 1.55 | 0.10 | 0.00 |
| H41 | 4.08 | 1.84 −3.38 −1.33 | 0.20 | 0.00 |
| Cs91 | 4.29 | −2.23 3.28 1.63 | 0.19 | 0.00 |
| Cs94 | 4.34 | 0.97 4.20 −0.45 | 0.18 | 0.00 |
| H27 | 7.08 | −6.55 2.23 −1.49 | 0.32 | 0.00 |

VASP's levels round the last filled one were these, in eV.

```
 spin component 1
 k-point     1 :       0.2300   -0.2720    0.4170
  band No.  band energies     occupation
    209      -0.1609      1.00000
    210      -0.1375      1.00000
    211      -0.0973      1.00000
    212      -0.0811      1.00000
    213      -0.0617      1.00000
    214       0.0161      1.00000
    215       2.5590      0.00000
    216       2.6120      0.00000
    217       2.6707      0.00000
    218       2.7363      0.00000
    219       2.8691      0.00000
    220       2.9737      0.00000
 spin component 2
 k-point     1 :       0.2300   -0.2720    0.4170
  band No.  band energies     occupation
    203      -0.0039      1.00000
    204       0.0510      1.00000
    205       0.0997      1.00000
    206       0.2077      1.00000
    207       0.2569      1.00000
    208       0.3812      1.00000
    209       2.4822      0.00000
    210       2.5129      0.00000
    211       2.5649      0.00000
    212       2.5885      0.00000
    213       2.6610      0.00000
    214       2.7406      0.00000
```

The mean potential at the atoms differs from the perfect cell's so that −0.017 eV is added to each, and the perfect cell's highest filled level, 0.297 eV, is taken away. The shares are from VASP's projections on the atoms.

| Spin | Band | Level (eV) | Filling | Atoms spanned | Largest shares |
|---|---|---|---|---|---|
| up | 214 | −0.30 | 1.00 | 9 | H41 28%, H27 10%, H55 9% |
| up | 215 | 2.25 | 0.00 | 8.1 | Fe60 22%, Co63 16%, Fe59 14% |
| down | 208 | 0.07 | 1.00 | 1 | Fe61 99% |
| down | 209 | 2.17 | 0.00 | 2.3 | Fe61 63%, Sc57 13%, Fe60 10% |
| down | 210 | 2.20 | 0.00 | 1.7 | Fe61 75%, Fe60 11%, Sc57 6% |

VASP's potentials at the atoms were these, in eV.

```
       1 -36.1719       2 -36.3482       3 -34.4347       4 -37.5352       5 -34.4349
       6 -36.4987       7 -34.5219       8 -37.4615       9 -34.4439      10 -36.6224
      11 -36.6804      12 -36.2031      13 -34.2915      14 -34.2215      15 -36.6362
      16 -36.6569      17 -37.6070      18 -34.4026      19 -35.4578      20 -36.6999
      21 -35.4416      22 -34.4638      23 -37.6826      24 -36.2248      25 -36.0471
      26 -36.3128      27 -34.3827      28 -34.3170      29 -36.1417      30 -36.4085
      31 -34.4650      32 -35.7154      33 -34.4861      34 -36.3903      35 -34.4605
      36 -35.6462      37 -34.5546      38 -36.6948      39 -36.7309      40 -36.1743
      41 -34.1715      42 -34.3018      43 -36.7467      44 -36.7234      45 -35.7863
      46 -34.3531      47 -35.3204      48 -36.6824      49 -35.3811      50 -34.4403
      51 -35.8559      52 -36.2874      53 -36.0053      54 -36.2263      55 -34.3750
      56 -34.3024      57 -54.2548      58 -54.2272      59 -52.6169      60 -52.6607
      61 -53.6019      62 -91.5404      63 -91.6096      64 -74.0907      65 -56.3418
      66 -56.3455      67 -56.4856      68 -56.3962      69 -55.9051      70 -56.4325
      71 -55.9328      72 -56.5062      73 -56.1330      74 -56.2856      75 -56.3149
      76 -56.2715      77 -56.2919      78 -56.4024      79 -56.0904      80 -56.5318
      81 -56.1896      82 -56.4262      83 -56.5806      84 -56.2459      85 -55.9586
      86 -56.4081      87 -55.9771      88 -56.3588      89 -56.1625      90 -56.2322
      91 -56.1405      92 -56.1048      93 -56.5073      94 -56.4773      95 -55.8909
      96 -56.5735
```

The point-charge model gives +0.154 eV for the images. Beyond 6.05 Å the 65 far atoms' potentials differ from the model's by +0.021 V, with a scatter of 0.035 V. So E_corr = 0.154 − (−1)(0.021) = +0.175 eV.

E_defect − E_perfect = −1098.6084 − (−1099.7685) = 1.160 eV.

With the second sampling of k the same atoms gave this.

```
   1 F= -.10985635E+04 E0= -.10985635E+04  d E =-.940487E-19  mag=     6.0000
```

There the difference is −1098.5635 − (−1099.7644) = 1.201 eV. The error bar is √(0.041² + 0.035² + 0.007²), which is rounded to 0.06 eV.

Against the pure elements, with E_F = 0, E_f = 1.160 + (0.175) + (−11.032) − (−13.072) + (−1)(0.310) = 3.07 ± 0.06 eV. It becomes 3.07 + (−0.92) − (0.02) = 2.12 eV when fixed by the rival phases.

##### Charge −1, another start, from the atoms of charge 0

VASP printed this energy after each step of the relaxation, in eV, and then these last iterations.

```
   1 F= -.10974984E+04 E0= -.10974984E+04  d E =-.142710E-10  mag=     4.0009
   1 F= -.10978383E+04 E0= -.10978383E+04  d E =-.109784E+04  mag=     4.0005
   2 F= -.10979383E+04 E0= -.10979383E+04  d E =-.109794E+04  mag=     3.9988
   3 F= -.10979667E+04 E0= -.10979667E+04  d E =-.109797E+04  mag=     4.0005
   4 F= -.10979969E+04 E0= -.10979969E+04  d E =-.109800E+04  mag=     4.0005
   5 F= -.10980107E+04 E0= -.10980107E+04  d E =-.109801E+04  mag=     3.9994
   6 F= -.10980286E+04 E0= -.10980286E+04  d E =-.109803E+04  mag=     3.9995
   7 F= -.10980432E+04 E0= -.10980432E+04  d E =-.109804E+04  mag=     3.9995
   8 F= -.10980577E+04 E0= -.10980577E+04  d E =-.109806E+04  mag=     4.0002
   9 F= -.10980677E+04 E0= -.10980677E+04  d E =-.109807E+04  mag=     3.9999
  10 F= -.10980743E+04 E0= -.10980743E+04  d E =-.109807E+04  mag=     4.0000
  11 F= -.10980776E+04 E0= -.10980776E+04  d E =-.109808E+04  mag=     4.0003
  12 F= -.10980807E+04 E0= -.10980807E+04  d E =-.109808E+04  mag=     3.9997
  13 F= -.10980845E+04 E0= -.10980845E+04  d E =-.109808E+04  mag=     4.0002
  14 F= -.10980869E+04 E0= -.10980869E+04  d E =-.109809E+04  mag=     3.9997
  15 F= -.10980888E+04 E0= -.10980888E+04  d E =-.109809E+04  mag=     4.0005
  16 F= -.10980899E+04 E0= -.10980899E+04  d E =-.109809E+04  mag=     4.0001
  17 F= -.10980910E+04 E0= -.10980910E+04  d E =-.109809E+04  mag=     4.0000
   1 F= -.10980921E+04 E0= -.10980921E+04  d E =-.622211E-28  mag=     4.0000
   1 F= -.10979813E+04 E0= -.10979813E+04  d E =-.169288E-31  mag=     4.0000
   1 F= -.10980913E+04 E0= -.10980913E+04  d E =-.583364E-23  mag=     3.9963

       N       E                     dE             d eps       ncg     rms          rms(c)
...
DAV:  10    -0.109809910690E+04   -0.13054E-02   -0.59708E-02  1160   0.660E-01    0.551E-01
DAV:  11    -0.109809536055E+04    0.37464E-02   -0.14703E-02  1200   0.406E-01    0.309E-01
DAV:  12    -0.109809232530E+04    0.30352E-02   -0.14944E-02  1072   0.345E-01    0.196E-01
DAV:  13    -0.109809157267E+04    0.75263E-03   -0.89641E-03  1280   0.268E-01    0.127E-01
DAV:  14    -0.109809133878E+04    0.23389E-03   -0.30739E-03  1064   0.154E-01    0.824E-02
DAV:  15    -0.109809127735E+04    0.61427E-04   -0.78468E-04   696   0.946E-02
   1 F= -.10980913E+04 E0= -.10980913E+04  d E =-.583364E-23  mag=     3.9963

  free  energy   TOTEN  =     -1098.09127735 eV
  energy  without entropy=    -1098.09127735  energy(sigma->0) =    -1098.09127735
```

It has 1 electron more than the nominal charges would give. It started from an earlier relaxed structure of charge 0, whose atoms had ended in other places. In 21 steps F fell by 0.59 eV, E0 ended at −1098.0913 eV, and the largest force ended at 0.054 eV/Å. The cell's moment is 4.00 μB, against 2.00 without the defect. The relaxation and the second sampling of k took 67 min of wall time on 16 CPU cores.

Its atoms are H 1 to 56, Sc 57 to 58, Fe 59 to 61, Co 62 to 63, Ga 64 and Cs 65 to 96. These are the relaxed atoms nearest to the defect, and any others that moved far, with the moments that VASP found in their spheres.

| Atom | From the defect (Å) | Offset x, y, z (Å) | Moved (Å) | Moment (μB) |
|---|---|---|---|---|
| Fe61 (the defect's) | 0.00 | 0.00 0.00 0.00 | 1.31 | 2.06 |
| H32 | 1.62 | −0.44 1.41 0.67 | 1.35 | −0.03 |
| H41 | 1.69 | 0.50 −1.46 −0.70 | 1.16 | −0.02 |
| H51 | 1.70 | 1.33 0.02 1.05 | 1.07 | −0.02 |
| H36 | 1.70 | −0.12 0.81 −1.49 | 1.82 | −0.02 |
| H45 | 1.70 | −1.40 −0.67 0.71 | 2.18 | −0.02 |
| Cs95 | 3.21 | 2.74 0.17 −1.67 | 0.69 | 0.01 |
| Cs77 | 3.39 | 0.74 −2.66 1.98 | 0.16 | 0.01 |
| Cs81 | 3.46 | −2.95 1.44 −1.10 | 1.16 | 0.00 |
| Cs92 | 3.66 | −0.43 0.70 3.57 | 0.68 | 0.00 |
| Cs88 | 3.77 | −0.52 −1.56 −3.40 | 0.41 | 0.00 |
| Cs86 | 4.01 | 2.58 2.51 1.77 | 0.21 | 0.00 |
| Cs94 | 4.39 | −0.05 4.39 −0.03 | 0.80 | 0.00 |
| Cs84 | 4.58 | −4.00 −1.19 1.90 | 0.13 | 0.00 |
| H55 | 4.61 | 3.40 2.88 −1.19 | 0.54 | 0.00 |
| H28 | 5.74 | 5.50 −1.08 −1.25 | 0.74 | 0.00 |
| Cs91 | 5.96 | −3.63 4.38 1.77 | 0.54 | 0.00 |
| H31 | 6.45 | 0.33 5.84 −2.72 | 0.61 | 0.00 |
| Cs65 | 6.71 | 6.28 1.80 −1.54 | 0.33 | 0.00 |
| Cs66 | 7.25 | −1.61 3.43 6.18 | 0.39 | 0.00 |
| H27 | 7.85 | −1.39 −7.62 −1.26 | 0.54 | 0.00 |

VASP's levels round the last filled one were these, in eV.

```
 spin component 1
 k-point     1 :       0.2300   -0.2720    0.4170
  band No.  band energies     occupation
    208      -0.1428      1.00000
    209      -0.1065      1.00000
    210      -0.0437      1.00000
    211       0.0627      1.00000
    212       0.8772      1.00000
    213       1.0910      1.00000
    214       2.5404      0.00000
    215       2.5947      0.00000
    216       2.6366      0.00000
    217       2.7461      0.00000
    218       2.8612      0.00000
    219       2.9678      0.00000
 spin component 2
 k-point     1 :       0.2300   -0.2720    0.4170
  band No.  band energies     occupation
    204       0.0738      1.00000
    205       0.1356      1.00000
    206       0.2304      1.00000
    207       0.2948      1.00000
    208       1.6399      1.00000
    209       1.6830      1.00000
    210       2.5236      0.00000
    211       2.5636      0.00000
    212       2.6909      0.00000
    213       2.7215      0.00000
    214       2.7881      0.00000
    215       2.9009      0.00000
```

The mean potential at the atoms differs from the perfect cell's so that −0.011 eV is added to each, and the perfect cell's highest filled level, 0.297 eV, is taken away. The shares are from VASP's projections on the atoms.

| Spin | Band | Level (eV) | Filling | Atoms spanned | Largest shares |
|---|---|---|---|---|---|
| up | 212 | 0.57 | 1.00 | 1.4 | Fe61 86%, H36 5%, H51 3% |
| up | 213 | 0.78 | 1.00 | 1.5 | Fe61 82%, H45 6%, H51 3% |
| up | 214 | 2.23 | 0.00 | 8.1 | Fe59 22%, Sc58 18%, Co62 14% |
| down | 208 | 1.33 | 1.00 | 1.1 | Fe61 97% |
| down | 209 | 1.38 | 1.00 | 1.1 | Fe61 96% |
| down | 210 | 2.22 | 0.00 | 3 | Fe59 46%, Sc58 32%, Co62 9% |

VASP's potentials at the atoms were these, in eV.

```
       1 -36.0678       2 -36.4543       3 -34.4770       4 -37.5881       5 -34.5188
       6 -36.4320       7 -34.5616       8 -37.4439       9 -34.3557      10 -36.6660
      11 -36.7647      12 -36.0832      13 -34.3464      14 -34.3947      15 -36.7253
      16 -36.6996      17 -37.6279      18 -34.4272      19 -35.4253      20 -36.7256
      21 -35.4745      22 -34.5319      23 -37.7419      24 -36.3624      25 -35.9687
      26 -36.3686      27 -34.4313      28 -34.3005      29 -36.1667      30 -36.4689
      31 -34.3204      32 -35.2599      33 -34.4912      34 -36.4783      35 -34.4538
      36 -35.0543      37 -34.6067      38 -36.6280      39 -36.7891      40 -36.1939
      41 -35.4036      42 -34.2440      43 -36.7849      44 -36.6471      45 -34.9803
      46 -34.4545      47 -35.4450      48 -36.7064      49 -35.3714      50 -34.3529
      51 -35.0827      52 -36.3348      53 -36.0397      54 -36.2971      55 -34.3684
      56 -34.4148      57 -54.2374      58 -54.2204      59 -52.6426      60 -52.5690
      61 -51.2887      62 -91.6008      63 -91.6490      64 -74.1037      65 -56.3800
      66 -56.3262      67 -56.5825      68 -56.5094      69 -56.0347      70 -56.5586
      71 -56.3345      72 -56.5620      73 -56.5001      74 -56.3161      75 -56.3336
      76 -56.3025      77 -56.1228      78 -56.5188      79 -56.2528      80 -56.5594
      81 -56.0145      82 -56.4169      83 -56.5716      84 -56.2592      85 -55.9538
      86 -56.1678      87 -55.9584      88 -56.4530      89 -56.2102      90 -56.0920
      91 -56.2992      92 -55.9917      93 -56.5689      94 -56.4099      95 -55.7400
      96 -56.4113
```

The point-charge model gives +0.154 eV for the images. Beyond 6.05 Å the 61 far atoms' potentials differ from the model's by +0.046 V, with a scatter of 0.058 V. So E_corr = 0.154 − (−1)(0.046) = +0.200 eV.

E_defect − E_perfect = −1098.0913 − (−1099.7685) = 1.677 eV.

With the second sampling of k the same atoms gave this.

```
   1 F= -.10980812E+04 E0= -.10980812E+04  d E =-.108200E-37  mag=     4.0000
```

There the difference is −1098.0812 − (−1099.7644) = 1.683 eV. The error bar is √(0.006² + 0.058² + 0.003²), which is rounded to 0.06 eV.

Against the pure elements, with E_F = 0, E_f = 1.677 + (0.200) + (−11.032) − (−13.072) + (−1)(0.310) = 3.61 ± 0.06 eV. It becomes 3.61 + (−0.92) − (0.02) = 2.67 eV when fixed by the rival phases. The first start shown for this charge has a formation energy lower by 0.542 eV, and that one counts.

##### Its transition levels

Its lowest states cross where E_F = (2.19 − (1.87))/1 = 0.31 eV, from +1 to 0 and E_F = (3.07 − (2.19))/1 = 0.88 eV, from 0 to −1.

#### The Fe-on-Co antisite, on site Co1

##### Charge +1

VASP printed this energy after each step of the relaxation, in eV, and then these last iterations.

```
   1 F= -.10982827E+04 E0= -.10982774E+04  d E =-.106157E-01  mag=     0.6306
   1 F= -.10988996E+04 E0= -.10988969E+04  d E =-.109890E+04  mag=     0.2213
   2 F= -.10992403E+04 E0= -.10992403E+04  d E =-.109924E+04  mag=     0.0000
   3 F= -.10993227E+04 E0= -.10993227E+04  d E =-.109932E+04  mag=     0.0000
   4 F= -.10993691E+04 E0= -.10993691E+04  d E =-.109937E+04  mag=    -0.0000
   5 F= -.10993904E+04 E0= -.10993904E+04  d E =-.109939E+04  mag=     0.0000
   6 F= -.10993998E+04 E0= -.10993998E+04  d E =-.109940E+04  mag=     0.0000
   7 F= -.10994023E+04 E0= -.10994023E+04  d E =-.109940E+04  mag=    -0.0000
   8 F= -.10994256E+04 E0= -.10994256E+04  d E =-.109943E+04  mag=    -0.0000
   9 F= -.10994241E+04 E0= -.10994241E+04  d E =-.109942E+04  mag=    -0.0000
  10 F= -.10994281E+04 E0= -.10994281E+04  d E =-.109943E+04  mag=    -0.0000
  11 F= -.10993995E+04 E0= -.10993995E+04  d E =-.109940E+04  mag=    -0.0000
  12 F= -.10994362E+04 E0= -.10994362E+04  d E =-.109944E+04  mag=     0.0000
  13 F= -.10994332E+04 E0= -.10994332E+04  d E =-.109943E+04  mag=     0.0000
  14 F= -.10994324E+04 E0= -.10994324E+04  d E =-.109943E+04  mag=    -0.0000
  15 F= -.10994195E+04 E0= -.10994195E+04  d E =-.109942E+04  mag=    -0.0000
  16 F= -.10994356E+04 E0= -.10994356E+04  d E =-.109944E+04  mag=    -0.0000
  17 F= -.10993241E+04 E0= -.10993241E+04  d E =-.109932E+04  mag=     0.0000
  18 F= -.10994326E+04 E0= -.10994326E+04  d E =-.109943E+04  mag=     0.0000
  19 F= -.10994335E+04 E0= -.10994335E+04  d E =-.109943E+04  mag=    -0.0000
   1 F= -.10994343E+04 E0= -.10994343E+04  d E =-.406829E-35  mag=    -0.0000

       N       E                     dE             d eps       ncg     rms          rms(c)
DAV:   1    -0.109943425751E+04   -0.10994E+04   -0.12829E-04   496   0.300E-02    0.316E-02
DAV:   2    -0.109943426013E+04   -0.26206E-05   -0.31317E-05   496   0.154E-02    0.265E-02
DAV:   3    -0.109943426067E+04   -0.54315E-06   -0.11972E-05   496   0.822E-03
   1 F= -.10994343E+04 E0= -.10994343E+04  d E =-.406829E-35  mag=    -0.0000

  free  energy   TOTEN  =     -1099.43426067 eV
  energy  without entropy=    -1099.43426067  energy(sigma->0) =    -1099.43426067
```

It has 1 hole more than the nominal charges would give. It started from the perfect crystal's positions, with the bonds round one or two ions bent to hold the extra charge, slightly shaken. In 21 steps F fell by 1.15 eV, E0 ended at −1099.4343 eV, and the largest force ended at 0.302 eV/Å. The cell's moment is 0.00 μB, against 2.00 without the defect. The relaxation and the second sampling of k took 139 min of wall time on 16 CPU cores.

Its atoms are H 1 to 56, Sc 57 to 58, Fe 59 to 61, Co 62, Ga 63 to 64 and Cs 65 to 96. These are the relaxed atoms nearest to the defect, and any others that moved far, with the moments that VASP found in their spheres.

| Atom | From the defect (Å) | Offset x, y, z (Å) | Moved (Å) | Moment (μB) |
|---|---|---|---|---|
| Fe61 (the defect's) | 0.00 | 0.00 0.00 0.00 | 0.11 | −2.16 |
| H30 | 1.56 | 0.95 0.93 0.83 | 0.17 | 0.03 |
| H52 | 1.57 | 0.14 1.07 −1.14 | 0.19 | 0.02 |
| H26 | 1.58 | −1.16 0.64 0.85 | 0.14 | 0.02 |
| H20 | 1.58 | 1.20 −0.78 −0.66 | 0.07 | 0.02 |
| H43 | 1.60 | 0.15 −1.20 1.05 | 0.06 | 0.02 |
| H39 | 1.60 | −1.05 −0.89 −0.83 | 0.10 | 0.02 |
| Sc57 | 2.82 | 0.13 −2.76 −0.59 | 0.15 | −0.03 |
| Cs85 | 3.70 | −3.13 1.40 −1.40 | 0.19 | 0.00 |
| H21 | 3.73 | 1.90 −3.21 0.01 | 0.03 | 0.00 |
| H19 | 3.75 | 0.35 −2.75 −2.53 | 0.04 | 0.00 |
| Cs82 | 3.78 | 3.46 −0.89 1.24 | 0.07 | 0.00 |
| Cs79 | 3.79 | −0.26 0.60 3.73 | 0.11 | 0.00 |
| H38 | 3.89 | −1.89 −3.31 −0.77 | 0.06 | −0.01 |

VASP's levels round the last filled one were these, in eV.

```
 spin component 1
 k-point     1 :       0.2300   -0.2720    0.4170
  band No.  band energies     occupation
    207      -0.1518      1.00000
    208      -0.0891      1.00000
    209      -0.0079      1.00000
    210       0.0362      1.00000
    211       0.0583      1.00000
    212       0.0700      1.00000
    213       0.9842      0.00000
    214       1.0952      0.00000
    215       2.0928      0.00000
    216       2.4677      0.00000
    217       2.6019      0.00000
    218       2.7506      0.00000
 spin component 2
 k-point     1 :       0.2300   -0.2720    0.4170
  band No.  band energies     occupation
    207       0.0306      1.00000
    208       0.0563      1.00000
    209       0.0689      1.00000
    210       0.1178      1.00000
    211       0.1922      1.00000
    212       0.3448      1.00000
    213       1.6364      0.00000
    214       1.7299      0.00000
    215       2.4145      0.00000
    216       2.6628      0.00000
    217       2.7101      0.00000
    218       2.8721      0.00000
```

The mean potential at the atoms differs from the perfect cell's so that +0.071 eV is added to each, and the perfect cell's highest filled level, 0.297 eV, is taken away. The shares are from VASP's projections on the atoms.

| Spin | Band | Level (eV) | Filling | Atoms spanned | Largest shares |
|---|---|---|---|---|---|
| up | 212 | −0.16 | 1.00 | 1.5 | Co62 82% |
| up | 213 | 0.76 | 0.00 | 1.2 | Fe61 90%, Sc57 3% |
| up | 214 | 0.87 | 0.00 | 1.2 | Fe61 92%, Sc57 5% |
| up | 215 | 1.87 | 0.00 | 3 | Fe61 52%, Sc57 25%, Fe60 5% |
| down | 212 | 0.12 | 1.00 | 1.1 | Fe59 94% |
| down | 213 | 1.41 | 0.00 | 3.4 | Fe61 48%, Sc57 23%, H52 6% |
| down | 214 | 1.50 | 0.00 | 3.4 | Fe61 49%, Sc57 22%, H30 7% |
| down | 215 | 2.19 | 0.00 | 2.4 | Sc57 46%, Fe60 45% |

VASP's potentials at the atoms were these, in eV.

```
       1 -36.2379       2 -36.2050       3 -34.3806       4 -37.4011       5 -34.3670
       6 -36.6506       7 -34.3898       8 -37.3281       9 -34.3080      10 -36.5360
      11 -36.5478      12 -36.3068      13 -34.2608      14 -34.0959      15 -36.5468
      16 -36.5705      17 -37.4969      18 -34.3080      19 -35.6213      20 -38.0035
      21 -35.6339      22 -34.3365      23 -37.5250      24 -36.0724      25 -36.1169
      26 -37.6568      27 -34.3170      28 -34.2067      29 -36.0292      30 -37.6717
      31 -34.3409      32 -37.3166      33 -34.3165      34 -36.2627      35 -34.3450
      36 -37.1953      37 -34.3882      38 -36.8080      39 -37.7235      40 -36.1041
      41 -34.1087      42 -34.2246      43 -37.9226      44 -36.8296      45 -37.3537
      46 -34.2251      47 -35.1241      48 -36.4659      49 -35.2228      50 -34.2865
      51 -37.4313      52 -37.7486      53 -35.8882      54 -36.1240      55 -34.3018
      56 -34.2575      57 -54.6545      58 -54.0305      59 -52.5248      60 -52.7751
      61 -54.9134      62 -91.4058      63 -73.9466      64 -73.8383      65 -56.3188
      66 -56.1659      67 -56.5273      68 -56.2519      69 -55.7654      70 -56.2945
      71 -55.8640      72 -56.5376      73 -56.0139      74 -56.1845      75 -56.2560
      76 -56.1302      77 -56.2842      78 -56.3966      79 -56.2138      80 -56.5032
      81 -56.2723      82 -56.4728      83 -56.3985      84 -56.2158      85 -56.0485
      86 -56.3601      87 -55.9288      88 -56.3056      89 -56.1085      90 -56.0738
      91 -56.0401      92 -56.0793      93 -56.3732      94 -56.3799      95 -55.9329
      96 -56.4141
```

The point-charge model gives +0.154 eV for the images. Beyond 6.05 Å the 56 far atoms' potentials differ from the model's by −0.011 V, with a scatter of 0.048 V. So E_corr = 0.154 − (+1)(−0.011) = +0.165 eV.

E_defect − E_perfect = −1099.4343 − (−1099.7685) = 0.334 eV.

With the second sampling of k the same atoms gave this.

```
   1 F= -.10994308E+04 E0= -.10994308E+04  d E =-.545556E-55  mag=    -0.0000
```

There the difference is −1099.4308 − (−1099.7644) = 0.334 eV. The error bar is √(0.001² + 0.048² + 0.008²), which is rounded to 0.05 eV.

Against the pure elements, with E_F = 0, E_f = 0.334 + (0.165) − (−13.072) + (−13.017) + (+1)(0.310) = 0.86 ± 0.05 eV. It becomes 0.86 − (0.02) + (−1.08) = −0.23 eV when fixed by the rival phases.

##### Charge 0

VASP printed this energy after each step of the relaxation, in eV, and then these last iterations.

```
   1 F= -.10980585E+04 E0= -.10980529E+04  d E =-.112578E-01  mag=     0.9998
   1 F= -.10985554E+04 E0= -.10985554E+04  d E =-.109856E+04  mag=    -0.9993
   2 F= -.10988351E+04 E0= -.10988351E+04  d E =-.109884E+04  mag=    -0.9998
   3 F= -.10988346E+04 E0= -.10988346E+04  d E =-.109883E+04  mag=    -1.0004
   4 F= -.10988641E+04 E0= -.10988641E+04  d E =-.109886E+04  mag=    -1.0001
   5 F= -.10988616E+04 E0= -.10988616E+04  d E =-.109886E+04  mag=    -1.0000
   6 F= -.10988670E+04 E0= -.10988670E+04  d E =-.109887E+04  mag=    -0.9999
   7 F= -.10988667E+04 E0= -.10988667E+04  d E =-.109887E+04  mag=    -1.0002
   8 F= -.10988680E+04 E0= -.10988680E+04  d E =-.109887E+04  mag=    -1.0001
   1 F= -.10988683E+04 E0= -.10988683E+04  d E =-.319991E-11  mag=    -1.0000

       N       E                     dE             d eps       ncg     rms          rms(c)
...
DAV:   4    -0.109886865627E+04    0.17296E-01   -0.11413E-01  1096   0.891E-01    0.189E-01
DAV:   5    -0.109887001061E+04   -0.13543E-02   -0.19436E-02  1072   0.365E-01    0.194E-01
DAV:   6    -0.109886946961E+04    0.54100E-03   -0.12029E-03   848   0.130E-01    0.153E-01
DAV:   7    -0.109886826118E+04    0.12084E-02   -0.21964E-03   960   0.189E-01    0.507E-02
DAV:   8    -0.109886825132E+04    0.98614E-05   -0.19448E-03   968   0.105E-01    0.442E-02
DAV:   9    -0.109886826981E+04   -0.18490E-04   -0.14854E-04   544   0.521E-02
   1 F= -.10988683E+04 E0= -.10988683E+04  d E =-.319991E-11  mag=    -1.0000

  free  energy   TOTEN  =     -1098.86826981 eV
  energy  without entropy=    -1098.86826981  energy(sigma->0) =    -1098.86826981
```

At this charge every ion could keep its nominal one. It started from PET-MAD's structure, slightly shaken. In 10 steps F fell by 0.81 eV, E0 ended at −1098.8683 eV, and the largest force ended at 0.038 eV/Å. The cell's moment is −1.00 μB, against 2.00 without the defect. The relaxation and the second sampling of k took 56 min of wall time on 16 CPU cores.

Its atoms are H 1 to 56, Sc 57 to 58, Fe 59 to 61, Co 62, Ga 63 to 64 and Cs 65 to 96. These are the relaxed atoms nearest to the defect, and any others that moved far, with the moments that VASP found in their spheres.

| Atom | From the defect (Å) | Offset x, y, z (Å) | Moved (Å) | Moment (μB) |
|---|---|---|---|---|
| Fe61 (the defect's) | 0.00 | 0.00 0.00 0.00 | 0.05 | −1.19 |
| H52 | 1.60 | 0.02 1.24 −1.01 | 0.12 | 0.02 |
| H30 | 1.60 | 1.03 0.90 0.82 | 0.11 | 0.02 |
| H26 | 1.60 | −1.19 0.76 0.75 | 0.10 | 0.01 |
| H20 | 1.61 | 1.19 −0.78 −0.76 | 0.04 | 0.01 |
| H43 | 1.63 | 0.04 −1.27 1.02 | 0.07 | 0.01 |
| H39 | 1.63 | −1.07 −0.88 −0.87 | 0.05 | 0.01 |
| Sc57 | 2.71 | 0.06 −2.64 −0.60 | 0.03 | 0.06 |
| Cs82 | 3.63 | 3.32 −0.90 1.16 | 0.02 | 0.00 |
| Cs79 | 3.64 | −0.30 0.57 3.59 | 0.02 | 0.00 |
| Cs85 | 3.65 | −3.08 1.37 −1.38 | 0.03 | 0.00 |
| H21 | 3.71 | 1.84 −3.22 −0.03 | 0.03 | 0.00 |
| H19 | 3.76 | 0.28 −2.72 −2.57 | 0.01 | 0.00 |
| Cs72 | 3.76 | −2.96 −1.57 1.71 | 0.02 | 0.00 |

On the way, 1 of the magnetic ions' moments turned over, so this energy also has that change of spin order in it.

VASP's levels round the last filled one were these, in eV.

```
 spin component 1
 k-point     1 :       0.2300   -0.2720    0.4170
  band No.  band energies     occupation
    207      -0.0463      1.00000
    208      -0.0099      1.00000
    209       0.0086      1.00000
    210       0.0923      1.00000
    211       0.1812      1.00000
    212       0.2828      1.00000
    213       2.5386      0.00000
    214       2.6036      0.00000
    215       2.6636      0.00000
    216       2.7245      0.00000
    217       2.8547      0.00000
    218       2.9635      0.00000
 spin component 2
 k-point     1 :       0.2300   -0.2720    0.4170
  band No.  band energies     occupation
    208      -0.0820      1.00000
    209      -0.0758      1.00000
    210      -0.0465      1.00000
    211      -0.0051      1.00000
    212       0.1346      1.00000
    213       0.2936      1.00000
    214       2.5921      0.00000
    215       2.6173      0.00000
    216       2.6339      0.00000
    217       2.7727      0.00000
    218       2.8912      0.00000
    219       2.9351      0.00000
```

The mean potential at the atoms differs from the perfect cell's so that +0.014 eV is added to each, and the perfect cell's highest filled level, 0.297 eV, is taken away. The shares are from VASP's projections on the atoms.

| Spin | Band | Level (eV) | Filling | Atoms spanned | Largest shares |
|---|---|---|---|---|---|
| up | 212 | 0.00 | 1.00 | 1.2 | Fe60 90%, Fe61 5% |
| up | 213 | 2.26 | 0.00 | 2 | Fe61 67%, Fe60 14%, Sc57 11% |
| down | 213 | 0.01 | 1.00 | 1.1 | Fe59 94% |
| down | 214 | 2.31 | 0.00 | 7.4 | Fe59 20%, Fe61 18%, Fe60 17% |

E_defect − E_perfect = −1098.8683 − (−1099.7685) = 0.900 eV.

With the second sampling of k the same atoms gave this.

```
   1 F= -.10988572E+04 E0= -.10988572E+04  d E =-.682823E-51  mag=    -1.0013
```

There the difference is −1098.8572 − (−1099.7644) = 0.907 eV. The error bar is √(0.007² + 0.002²), which is rounded to 0.01 eV.

Against the pure elements, with E_F = 0, E_f = 0.900 − (−13.072) + (−13.017) = 0.96 ± 0.01 eV. It becomes 0.96 − (0.02) + (−1.08) = −0.14 eV when fixed by the rival phases.

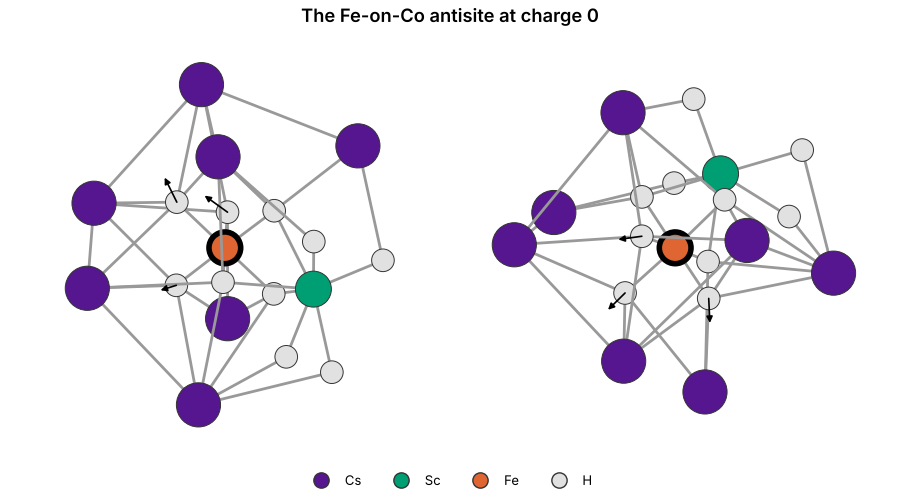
The relaxed atoms within 4.0 Å of the Fe-on-Co antisite at charge 0, in two views. The defect's own atom has a thick black ring. An arrow starts at an atom's new place and shows the move that brought it there, 6 times enlarged, where that is over 0.1 Å.

##### Charge −1

VASP printed this energy after each step of the relaxation, in eV, and then these last iterations.

```
   1 F= -.10966585E+04 E0= -.10966585E+04  d E =-.196874E-50  mag=     2.0000
   1 F= -.10964348E+04 E0= -.10964348E+04  d E =-.109643E+04  mag=     1.9990
   2 F= -.10968559E+04 E0= -.10968559E+04  d E =-.109686E+04  mag=     1.9930
   3 F= -.10968262E+04 E0= -.10968262E+04  d E =-.109683E+04  mag=     2.0004
   4 F= -.10968864E+04 E0= -.10968864E+04  d E =-.109689E+04  mag=     2.0028
   5 F= -.10968850E+04 E0= -.10968850E+04  d E =-.109688E+04  mag=     1.9958
   6 F= -.10968946E+04 E0= -.10968946E+04  d E =-.109689E+04  mag=     1.9993
   7 F= -.10968943E+04 E0= -.10968943E+04  d E =-.109689E+04  mag=     1.9998
   8 F= -.10968987E+04 E0= -.10968987E+04  d E =-.109690E+04  mag=     2.0007
   9 F= -.10968981E+04 E0= -.10968981E+04  d E =-.109690E+04  mag=     2.0007
  10 F= -.10969029E+04 E0= -.10969029E+04  d E =-.109690E+04  mag=     2.0008
  11 F= -.10969023E+04 E0= -.10969023E+04  d E =-.109690E+04  mag=     2.0010
  12 F= -.10969049E+04 E0= -.10969049E+04  d E =-.109690E+04  mag=     2.0016
  13 F= -.10969056E+04 E0= -.10969056E+04  d E =-.109691E+04  mag=     1.9996
  14 F= -.10969080E+04 E0= -.10969080E+04  d E =-.109691E+04  mag=     1.9998
  15 F= -.10969076E+04 E0= -.10969076E+04  d E =-.109691E+04  mag=     1.9980
  16 F= -.10969096E+04 E0= -.10969096E+04  d E =-.109691E+04  mag=     1.9980
  17 F= -.10969094E+04 E0= -.10969094E+04  d E =-.109691E+04  mag=     1.9972
  18 F= -.10969107E+04 E0= -.10969107E+04  d E =-.109691E+04  mag=     1.9978
   1 F= -.10969114E+04 E0= -.10969114E+04  d E =-.375554E-40  mag=     2.0000
   1 F= -.10968327E+04 E0= -.10968327E+04  d E =-.102759E-56  mag=     2.0000
   1 F= -.10969109E+04 E0= -.10969109E+04  d E =-.788568E-33  mag=     2.0002

       N       E                     dE             d eps       ncg     rms          rms(c)
...
DAV:  11    -0.109691707948E+04    0.25338E-02   -0.19920E-02  1288   0.487E-01    0.391E-01
DAV:  12    -0.109691287005E+04    0.42094E-02   -0.16324E-02  1048   0.429E-01    0.274E-01
DAV:  13    -0.109691179553E+04    0.10745E-02   -0.14855E-02  1160   0.290E-01    0.159E-01
DAV:  14    -0.109691125475E+04    0.54078E-03   -0.36749E-03  1128   0.190E-01    0.961E-02
DAV:  15    -0.109691104633E+04    0.20842E-03   -0.17097E-03   992   0.122E-01    0.713E-02
DAV:  16    -0.109691089890E+04    0.14743E-03   -0.43936E-04   672   0.830E-02
   1 F= -.10969109E+04 E0= -.10969109E+04  d E =-.788568E-33  mag=     2.0002

  free  energy   TOTEN  =     -1096.91089890 eV
  energy  without entropy=    -1096.91089890  energy(sigma->0) =    -1096.91089890
```

It has 1 electron more than the nominal charges would give. It started from the perfect crystal's positions, with the bonds round one or two ions bent to hold the extra charge, slightly shaken. In 22 steps F fell by 0.25 eV, E0 ended at −1096.9109 eV, and the largest force ended at 0.133 eV/Å. The cell's moment is 2.00 μB, against 2.00 without the defect. The relaxation and the second sampling of k took 55 min of wall time on 16 CPU cores.

Its atoms are H 1 to 56, Sc 57 to 58, Fe 59 to 61, Co 62, Ga 63 to 64 and Cs 65 to 96. These are the relaxed atoms nearest to the defect, and any others that moved far, with the moments that VASP found in their spheres.

| Atom | From the defect (Å) | Offset x, y, z (Å) | Moved (Å) | Moment (μB) |
|---|---|---|---|---|
| Fe61 (the defect's) | 0.00 | 0.00 0.00 0.00 | 0.10 | 0.00 |
| H20 | 1.64 | 1.21 −0.79 −0.77 | 0.15 | 0.00 |
| H26 | 1.64 | −1.23 0.74 0.81 | 0.09 | 0.00 |
| H39 | 1.66 | −1.09 −0.84 −0.92 | 0.07 | 0.00 |
| H43 | 1.66 | 0.03 −1.25 1.10 | 0.12 | 0.00 |
| H30 | 1.67 | 1.04 0.90 0.93 | 0.22 | 0.00 |
| H52 | 1.67 | 0.02 1.25 −1.11 | 0.17 | 0.00 |
| Sc57 | 2.60 | 0.05 −2.53 −0.58 | 0.11 | −0.02 |
| Cs82 | 3.53 | 3.21 −0.89 1.17 | 0.04 | 0.00 |
| Cs85 | 3.56 | −3.02 1.35 −1.32 | 0.14 | 0.00 |
| Cs79 | 3.60 | −0.33 0.56 3.54 | 0.05 | 0.00 |
| Cs72 | 3.64 | −2.91 −1.47 1.62 | 0.15 | 0.00 |
| H21 | 3.70 | 1.81 −3.22 0.01 | 0.11 | 0.00 |
| Cs80 | 3.75 | −0.46 3.60 0.93 | 0.16 | 0.00 |
| Cs75 | 3.80 | 1.54 −0.23 −3.47 | 0.32 | 0.00 |

VASP's levels round the last filled one were these, in eV.

```
 spin component 1
 k-point     1 :       0.2300   -0.2720    0.4170
  band No.  band energies     occupation
    209      -0.1787      1.00000
    210      -0.1228      1.00000
    211      -0.0420      1.00000
    212       0.9215      1.00000
    213       1.1673      1.00000
    214       1.1739      1.00000
    215       2.5836      0.00000
    216       2.6173      0.00000
    217       2.8392      0.00000
    218       2.8906      0.00000
    219       2.9737      0.00000
    220       3.0091      0.00000
 spin component 2
 k-point     1 :       0.2300   -0.2720    0.4170
  band No.  band energies     occupation
    207       0.2446      1.00000
    208       0.2620      1.00000
    209       0.3917      1.00000
    210       0.9143      1.00000
    211       1.1632      1.00000
    212       1.1761      1.00000
    213       2.5366      0.00000
    214       2.6723      0.00000
    215       2.7903      0.00000
    216       2.8025      0.00000
    217       2.9802      0.00000
    218       3.0748      0.00000
```

The mean potential at the atoms differs from the perfect cell's so that −0.028 eV is added to each, and the perfect cell's highest filled level, 0.297 eV, is taken away. The shares are from VASP's projections on the atoms.

| Spin | Band | Level (eV) | Filling | Atoms spanned | Largest shares |
|---|---|---|---|---|---|
| up | 212 | 0.60 | 1.00 | 1.1 | Fe61 93%, Sc57 4% |
| up | 213 | 0.84 | 1.00 | 1.1 | Fe61 96% |
| up | 214 | 0.85 | 1.00 | 1.1 | Fe61 97% |
| up | 215 | 2.26 | 0.00 | 4.8 | Fe59 28%, Sc58 27%, Co62 24% |
| down | 210 | 0.59 | 1.00 | 1.2 | Fe61 93%, Sc57 4% |
| down | 211 | 0.84 | 1.00 | 1.1 | Fe61 97% |
| down | 212 | 0.85 | 1.00 | 1.1 | Fe61 97% |
| down | 213 | 2.21 | 0.00 | 2.9 | Fe59 44%, Sc58 37%, Co62 10% |

VASP's potentials at the atoms were these, in eV.

```
       1 -35.9963       2 -36.4392       3 -34.3971       4 -37.4686       5 -34.4049
       6 -36.2232       7 -34.4575       8 -37.3448       9 -34.5807      10 -36.6927
      11 -36.7826      12 -36.0442      13 -34.1894      14 -34.3313      15 -36.7854
      16 -36.7118      17 -37.4667      18 -34.3652      19 -35.1023      20 -35.7170
      21 -35.1274      22 -34.4083      23 -37.5928      24 -36.3308      25 -35.8617
      26 -35.0531      27 -34.3719      28 -34.3978      29 -36.1311      30 -35.0949
      31 -34.4947      32 -37.5576      33 -34.5171      34 -36.4775      35 -34.4650
      36 -37.4176      37 -34.4774      38 -36.4720      39 -35.8344      40 -36.1774
      41 -34.3502      42 -34.2723      43 -35.8150      44 -36.4665      45 -37.5825
      46 -34.4177      47 -35.4409      48 -36.7231      49 -35.4732      50 -34.4805
      51 -37.6521      52 -34.9714      53 -36.0049      54 -36.3557      55 -34.4672
      56 -34.2786      57 -53.7157      58 -54.2603      59 -52.6273      60 -52.4654
      61 -51.0571      62 -91.6471      63 -73.9919      64 -74.0713      65 -56.4316
      66 -56.4488      67 -56.3294      68 -56.3665      69 -56.0011      70 -56.4678
      71 -55.9667      72 -56.3054      73 -56.2263      74 -56.1920      75 -56.1001
      76 -56.2517      77 -56.5232      78 -56.4954      79 -55.8451      80 -56.3081
      81 -56.4088      82 -56.1191      83 -56.5169      84 -56.3535      85 -55.7679
      86 -56.4346      87 -55.9605      88 -56.5463      89 -56.0822      90 -56.2756
      91 -56.3050      92 -56.3395      93 -56.3653      94 -56.5691      95 -56.1842
      96 -56.5688
```

The point-charge model gives +0.154 eV for the images. Beyond 6.05 Å the 54 far atoms' potentials differ from the model's by +0.034 V, with a scatter of 0.041 V. So E_corr = 0.154 − (−1)(0.034) = +0.188 eV.

E_defect − E_perfect = −1096.9109 − (−1099.7685) = 2.858 eV.

With the second sampling of k the same atoms gave this.

```
   1 F= -.10969057E+04 E0= -.10969057E+04  d E =-.111004E-57  mag=     1.9999
```

There the difference is −1096.9057 − (−1099.7644) = 2.859 eV. The error bar is √(0.001² + 0.041² + 0.004²), which is rounded to 0.04 eV.

Against the pure elements, with E_F = 0, E_f = 2.858 + (0.188) − (−13.072) + (−13.017) + (−1)(0.310) = 2.79 ± 0.04 eV. It becomes 2.79 − (0.02) + (−1.08) = 1.69 eV when fixed by the rival phases.

##### Its transition levels

Its lowest states cross where E_F = (0.96 − (0.86))/1 = 0.09 eV, from +1 to 0 and E_F = (2.79 − (0.96))/1 = 1.84 eV, from 0 to −1.

#### The Fe-on-H antisite, on site H17

##### Charge +3

VASP printed this energy after each step of the relaxation, in eV, and then these last iterations.

```
   1 F= -.10988858E+04 E0= -.10988823E+04  d E =-.685508E-02  mag=     8.0001
   1 F= -.11026644E+04 E0= -.11026626E+04  d E =-.110266E+04  mag=     8.0018
   2 F= -.11054576E+04 E0= -.11054576E+04  d E =-.110546E+04  mag=     7.9986
   3 F= -.11072217E+04 E0= -.11072217E+04  d E =-.110722E+04  mag=     7.9961
   4 F= -.11081847E+04 E0= -.11081847E+04  d E =-.110818E+04  mag=     8.0019
   5 F= -.11088509E+04 E0= -.11088509E+04  d E =-.110885E+04  mag=     8.0005
   6 F= -.11093305E+04 E0= -.11093305E+04  d E =-.110933E+04  mag=     7.9994
   7 F= -.11099842E+04 E0= -.11099842E+04  d E =-.110998E+04  mag=     8.0000
   8 F= -.11099723E+04 E0= -.11099723E+04  d E =-.110997E+04  mag=     8.0001
   1 F= -.11103852E+04 E0= -.11103852E+04  d E =-.212798E-51  mag=     8.0000
   1 F= -.11105601E+04 E0= -.11105601E+04  d E =-.538196E-11  mag=     8.0051
   1 F= -.11106920E+04 E0= -.11106920E+04  d E =-.869776E-11  mag=     7.9971
   1 F= -.11107469E+04 E0= -.11107469E+04  d E =-.251881E-12  mag=     7.9991
   1 F= -.11108310E+04 E0= -.11108310E+04  d E =-.326981E-13  mag=     8.0015
   1 F= -.11109047E+04 E0= -.11109047E+04  d E =-.159748E-59  mag=     8.0002
   1 F= -.11110260E+04 E0= -.11110260E+04  d E =-.153501E-43  mag=     7.9978
   1 F= -.11111307E+04 E0= -.11111307E+04  d E =-.438012E-24  mag=     7.9997
   1 F= -.11111160E+04 E0= -.11111160E+04  d E =-.589398E-16  mag=     7.9979
   1 F= -.11112230E+04 E0= -.11112230E+04  d E =-.376721E-50  mag=     8.0000
   1 F= -.11112353E+04 E0= -.11112353E+04  d E =-.979646E-20  mag=     7.9988
   1 F= -.11112941E+04 E0= -.11112941E+04  d E =-.563328E-18  mag=     8.0000
   1 F= -.11113016E+04 E0= -.11113016E+04  d E =-.642677E-19  mag=     8.0000
   1 F= -.11113168E+04 E0= -.11113168E+04  d E =-.651966E-16  mag=     8.0000
   1 F= -.11113209E+04 E0= -.11113209E+04  d E =-.384535E-75  mag=     8.0000
   1 F= -.11113281E+04 E0= -.11113281E+04  d E =-.630850E-20  mag=     8.0000
   1 F= -.11113235E+04 E0= -.11113235E+04  d E =-.106971E-77  mag=     8.0005
   1 F= -.11113348E+04 E0= -.11113348E+04  d E =-.574576E-18  mag=     8.0000
   1 F= -.11113361E+04 E0= -.11113361E+04  d E =-.319328E-16  mag=     8.0000
   1 F= -.11113414E+04 E0= -.11113414E+04  d E =-.409482E-75  mag=     8.0000
   1 F= -.11113395E+04 E0= -.11113395E+04  d E =-.303908E-76  mag=     7.9999
   1 F= -.11113452E+04 E0= -.11113452E+04  d E =-.168967E-11  mag=     8.0000
   1 F= -.11105727E+04 E0= -.11105727E+04  d E =-.113159E-20  mag=     8.0000
   1 F= -.11113417E+04 E0= -.11113417E+04  d E =-.561985E-13  mag=     8.0000
   1 F= -.11113446E+04 E0= -.11113446E+04  d E =-.197457E-14  mag=     8.0000
   1 F= -.11112753E+04 E0= -.11112753E+04  d E =-.193656E-43  mag=     8.0008
   1 F= -.11113447E+04 E0= -.11113447E+04  d E =-.437775E-13  mag=     7.9995

       N       E                     dE             d eps       ncg     rms          rms(c)
...
DAV:  13    -0.111134936556E+04    0.55348E-02   -0.61038E-03  1056   0.360E-01    0.263E-01
DAV:  14    -0.111134417307E+04    0.51925E-02   -0.21895E-02  1160   0.589E-01    0.144E-01
DAV:  15    -0.111134524858E+04   -0.10755E-02   -0.14691E-02  1072   0.242E-01    0.104E-01
DAV:  16    -0.111134504474E+04    0.20384E-03   -0.88315E-04   768   0.121E-01    0.739E-02
DAV:  17    -0.111134478088E+04    0.26385E-03   -0.88892E-04   792   0.125E-01    0.553E-02
DAV:  18    -0.111134470257E+04    0.78313E-04   -0.12664E-03   936   0.114E-01
   1 F= -.11113447E+04 E0= -.11113447E+04  d E =-.437775E-13  mag=     7.9995

  free  energy   TOTEN  =     -1111.34470257 eV
  energy  without entropy=    -1111.34470257  energy(sigma->0) =    -1111.34470257
```

It started from the perfect crystal's positions, slightly shaken. In 36 steps F fell by 12.46 eV, E0 ended at −1111.3447 eV, and the largest force ended at 0.126 eV/Å. The cell's moment is 8.00 μB, against 2.00 without the defect. The relaxation and the second sampling of k took 264 min of wall time on 16 CPU cores.

Its atoms are H 1 to 55, Sc 56 to 57, Fe 58 to 60, Co 61 to 62, Ga 63 to 64 and Cs 65 to 96. These are the relaxed atoms nearest to the defect, and any others that moved far, with the moments that VASP found in their spheres.

| Atom | From the defect (Å) | Offset x, y, z (Å) | Moved (Å) | Moment (μB) |
|---|---|---|---|---|
| Fe59 (the defect's) | 0.00 | 0.00 0.00 0.00 | 1.92 | 3.46 |
| H49 | 1.71 | 1.00 1.33 0.39 | 1.20 | 0.00 |
| H46 | 1.82 | −1.79 −0.09 −0.28 | 0.67 | −0.01 |
| H48 | 1.82 | −0.48 −0.72 1.60 | 0.90 | −0.01 |
| Ga64 | 2.58 | 1.46 −1.12 −1.81 | 0.79 | 0.01 |
| H47 | 2.65 | −1.35 1.66 1.56 | 0.27 | 0.00 |
| Sc57 | 2.91 | −2.39 −0.15 1.65 | 0.36 | 0.02 |
| Cs92 | 3.37 | 2.37 −1.67 1.72 | 0.42 | 0.01 |
| Cs91 | 3.46 | −1.69 2.68 −1.40 | 1.44 | 0.00 |
| H50 | 3.57 | 2.95 −1.55 −1.27 | 0.63 | 0.00 |
| H32 | 3.61 | 1.87 −0.18 −3.08 | 0.37 | 0.00 |
| H34 | 3.71 | −2.55 −2.32 1.37 | 0.40 | −0.02 |
| H36 | 3.75 | 1.04 −2.48 −2.61 | 0.93 | 0.01 |
| Cs84 | 4.06 | −1.45 −3.62 −1.12 | 0.22 | 0.00 |
| Cs81 | 4.32 | −1.18 −0.53 −4.12 | 0.36 | 0.00 |
| H10 | 4.63 | −4.35 −0.95 1.25 | 0.43 | −0.02 |
| H16 | 4.75 | −3.24 −1.53 3.12 | 0.32 | −0.02 |
| H45 | 4.81 | −0.60 2.38 −4.13 | 0.35 | 0.00 |
| Fe58 | 5.06 | −4.03 −2.35 1.97 | 0.47 | 2.15 |
| Cs86 | 5.46 | 5.31 0.26 −1.21 | 0.39 | 0.00 |
| H52 | 5.54 | −4.46 −3.19 0.72 | 0.90 | −0.02 |
| Cs77 | 5.58 | 2.93 −4.60 −1.16 | 0.66 | 0.00 |
| H29 | 6.05 | −3.92 −3.70 2.74 | 0.50 | −0.03 |
| H12 | 6.17 | 4.63 −2.30 3.37 | 0.32 | −0.02 |

These pairs are much closer than any of their kind in the perfect crystal: Fe–Ga at 2.58 Å.

VASP's levels round the last filled one were these, in eV.

```
 spin component 1
 k-point     1 :       0.2300   -0.2720    0.4170
  band No.  band energies     occupation
    214      -0.0322      1.00000
    215      -0.0011      1.00000
    216       0.0308      1.00000
    217       0.2106      1.00000
    218       0.2544      1.00000
    219       0.4667      1.00000
    220       1.7442      0.00000
    221       1.8644      0.00000
    222       1.9036      0.00000
    223       2.0327      0.00000
    224       2.2090      0.00000
    225       2.7576      0.00000
 spin component 2
 k-point     1 :       0.2300   -0.2720    0.4170
  band No.  band energies     occupation
    206      -0.0304      1.00000
    207       0.0003      1.00000
    208       0.0279      1.00000
    209       0.1214      1.00000
    210       0.2146      1.00000
    211       0.2611      1.00000
    212       1.2132      0.00000
    213       1.2915      0.00000
    214       1.3324      0.00000
    215       1.3999      0.00000
    216       1.8766      0.00000
    217       2.0282      0.00000
```

The mean potential at the atoms differs from the perfect cell's so that +0.132 eV is added to each, and the perfect cell's highest filled level, 0.297 eV, is taken away. The shares are from VASP's projections on the atoms.

| Spin | Band | Level (eV) | Filling | Atoms spanned | Largest shares |
|---|---|---|---|---|---|
| up | 219 | 0.30 | 1.00 | 5.3 | Ga64 30%, Fe59 29%, H49 7% |
| up | 220 | 1.58 | 0.00 | 3.8 | Fe58 41%, Sc57 30%, H52 6% |
| up | 221 | 1.70 | 0.00 | 5 | Fe58 35%, Sc57 25%, Fe60 8% |
| up | 222 | 1.74 | 0.00 | 5 | Fe60 39%, Sc56 18%, Fe58 9% |
| up | 223 | 1.87 | 0.00 | 3.6 | Fe60 48%, Sc56 20%, H12 6% |
| up | 224 | 2.04 | 0.00 | 2.1 | Sc57 67%, Fe58 9%, Co61 8% |
| down | 211 | 0.10 | 1.00 | 18.8 | H45 11%, H28 9%, H55 9% |
| down | 212 | 1.05 | 0.00 | 1.3 | Fe58 88%, Sc57 4% |
| down | 213 | 1.13 | 0.00 | 1.3 | Fe60 88%, Sc56 4% |
| down | 214 | 1.17 | 0.00 | 1.3 | Fe58 88%, Sc57 7% |
| down | 215 | 1.23 | 0.00 | 1.2 | Fe60 91%, Sc56 6% |
| down | 216 | 1.71 | 0.00 | 3.7 | Fe59 44%, Fe58 20%, Sc57 18% |
| down | 217 | 1.86 | 0.00 | 3.1 | Sc57 49%, Fe59 26%, Fe58 10% |

VASP's potentials at the atoms were these, in eV.

```
       1 -37.3106       2 -36.5084       3 -34.2484       4 -37.1585       5 -34.1205
       6 -37.4122       7 -34.2805       8 -37.0836       9 -34.2055      10 -37.6982
      11 -36.9471      12 -37.5741      13 -33.9888      14 -34.1048      15 -36.9055
      16 -37.7490      17 -37.1843      18 -34.0417      19 -35.3666      20 -36.5979
      21 -35.4023      22 -34.1798      23 -37.2474      24 -36.4649      25 -37.2540
      26 -36.1993      27 -34.1176      28 -33.9867      29 -37.4566      30 -36.2767
      31 -34.3087      32 -36.5356      33 -34.2152      34 -37.7765      35 -34.1778
      36 -36.4664      37 -34.2216      38 -37.4619      39 -36.6223      40 -37.5799
      41 -34.0132      42 -34.0190      43 -36.5955      44 -37.6480      45 -33.9959
      46 -36.7563      47 -36.8548      48 -36.7317      49 -36.1167      50 -36.6733
      51 -36.1326      52 -37.5467      53 -36.4579      54 -34.0678      55 -33.9725
      56 -54.4080      57 -54.7944      58 -54.6753      59 -53.8927      60 -54.6096
      61 -91.7834      62 -91.5213      63 -73.6785      64 -72.9253      65 -55.9953
      66 -56.2892      67 -56.4027      68 -56.1029      69 -55.7266      70 -56.4280
      71 -55.7502      72 -56.3523      73 -55.9029      74 -56.1561      75 -55.9343
      76 -56.0882      77 -56.2150      78 -56.2585      79 -55.7962      80 -56.4662
      81 -55.8440      82 -56.0572      83 -56.2759      84 -56.0614      85 -55.9404
      86 -56.2698      87 -55.7629      88 -56.3724      89 -55.8652      90 -56.1440
      91 -56.0614      92 -56.1308      93 -56.1530      94 -56.1195      95 -55.8346
      96 -56.3823
```

Fe60, 6.8 Å away, lies 2.1 V from the far atoms' median, and its moment has gone from 1.20 to 2.16 μB, so it holds a carrier. So the alignment leaves out H1, H6, H12, H25, H44 and Fe60. Fe58, 5.1 Å away, lies 2.1 V from the far atoms' median, and its moment has gone from 1.20 to 2.15 μB, so it holds a carrier. So the alignment leaves out H40.

The point-charge model gives +1.386 eV for the images. Beyond 6.05 Å the 46 remaining far atoms' potentials differ from the model's by +0.044 V, with a scatter of 0.156 V. So E_corr = 1.386 − (+3)(0.044) = +1.255 eV.

E_defect − E_perfect = −1111.3447 − (−1099.7685) = −11.576 eV.

With the second sampling of k the same atoms gave this.

```
   1 F= -.11113410E+04 E0= -.11113410E+04  d E =-.372797E-14  mag=     8.0000
```

There the difference is −1111.3410 − (−1099.7644) = −11.577 eV. The error bar is √(0.000² + 0.469² + 0.004²), which is rounded to 0.47 eV.

Against the pure elements, with E_F = 0, E_f = −11.576 + (1.255) − (−13.072) + (−3.397) + (+3)(0.310) = 0.28 ± 0.47 eV. It becomes 0.28 − (0.02) + (−0.04) = 0.23 eV when fixed by the rival phases.

##### Charge +2

VASP printed this energy after each step of the relaxation, in eV, and then these last iterations.

```
   1 F= -.10983440E+04 E0= -.10983440E+04  d E =-.338260E-16  mag=     6.9998
   1 F= -.11019504E+04 E0= -.11019504E+04  d E =-.110195E+04  mag=     7.0018
   2 F= -.11048991E+04 E0= -.11048991E+04  d E =-.110490E+04  mag=     6.9983
   3 F= -.11065374E+04 E0= -.11065374E+04  d E =-.110654E+04  mag=     6.9997
   4 F= -.11073321E+04 E0= -.11073321E+04  d E =-.110733E+04  mag=     7.0011
   5 F= -.11078992E+04 E0= -.11078992E+04  d E =-.110790E+04  mag=     6.9992
   6 F= -.11079994E+04 E0= -.11079994E+04  d E =-.110800E+04  mag=     7.0004
   7 F= -.11082542E+04 E0= -.11082542E+04  d E =-.110825E+04  mag=     7.0004
   8 F= -.11083398E+04 E0= -.11083398E+04  d E =-.110834E+04  mag=     7.0001
   9 F= -.11084469E+04 E0= -.11084469E+04  d E =-.110845E+04  mag=     7.0010
  10 F= -.11085135E+04 E0= -.11085135E+04  d E =-.110851E+04  mag=     7.0001
   1 F= -.11086362E+04 E0= -.11086362E+04  d E =-.493410E-08  mag=     7.0000
   1 F= -.11088547E+04 E0= -.11088547E+04  d E =-.754043E-04  mag=     7.0055
   1 F= -.11091110E+04 E0= -.11091107E+04  d E =-.629501E-03  mag=     7.0000
   1 F= -.11090645E+04 E0= -.11090642E+04  d E =-.522289E-03  mag=     7.0000
   1 F= -.11094784E+04 E0= -.11094784E+04  d E =-.441765E-13  mag=     7.0000
   1 F= -.11094641E+04 E0= -.11094641E+04  d E =-.183059E-75  mag=     6.9997
   1 F= -.11097790E+04 E0= -.11097790E+04  d E =-.267094E-12  mag=     6.9999
   1 F= -.11097310E+04 E0= -.11097310E+04  d E =-.118612E-16  mag=     7.0003
   1 F= -.11097294E+04 E0= -.11097294E+04  d E =-.110973E+04  mag=     6.9988
   2 F= -.11098763E+04 E0= -.11098763E+04  d E =-.110988E+04  mag=     6.9991
   3 F= -.11099459E+04 E0= -.11099459E+04  d E =-.110995E+04  mag=     6.9974
   4 F= -.11100226E+04 E0= -.11100226E+04  d E =-.111002E+04  mag=     6.9989
   1 F= -.11100952E+04 E0= -.11100952E+04  d E =-.328397E-22  mag=     7.0000
   1 F= -.11101905E+04 E0= -.11101905E+04  d E =-.696782E-27  mag=     6.9996
   1 F= -.11102946E+04 E0= -.11102946E+04  d E =-.285448E-23  mag=     6.9928
   1 F= -.11103328E+04 E0= -.11103328E+04  d E =-.897544E-20  mag=     6.9962
   1 F= -.11104169E+04 E0= -.11104169E+04  d E =-.174738E-11  mag=     7.0000
   1 F= -.11104814E+04 E0= -.11104814E+04  d E =-.109536E-59  mag=     7.0000
   1 F= -.11105117E+04 E0= -.11105117E+04  d E =-.777866E-40  mag=     7.0000
   1 F= -.11105464E+04 E0= -.11105464E+04  d E =-.614493E-55  mag=     7.0000
   1 F= -.11105558E+04 E0= -.11105558E+04  d E =-.480288E-38  mag=     7.0000
   1 F= -.11105658E+04 E0= -.11105658E+04  d E =-.122210E-52  mag=     7.0000
   1 F= -.11105688E+04 E0= -.11105688E+04  d E =-.102813E-53  mag=     7.0000
   1 F= -.11105720E+04 E0= -.11105720E+04  d E =-.401562E-56  mag=     7.0000

       N       E                     dE             d eps       ncg     rms          rms(c)
...
DAV:   8    -0.111057510872E+04    0.74073E-02   -0.40732E-02  1064   0.547E-01    0.250E-01
DAV:   9    -0.111057462406E+04    0.48466E-03   -0.21259E-02  1224   0.353E-01    0.240E-01
DAV:  10    -0.111057358019E+04    0.10439E-02   -0.16344E-03  1088   0.174E-01    0.160E-01
DAV:  11    -0.111057148452E+04    0.20957E-02   -0.36484E-03   992   0.354E-01    0.900E-02
DAV:  12    -0.111057190433E+04   -0.41980E-03   -0.67581E-03  1056   0.178E-01    0.526E-02
DAV:  13    -0.111057198193E+04   -0.77601E-04   -0.10572E-03   888   0.108E-01
   1 F= -.11105720E+04 E0= -.11105720E+04  d E =-.401562E-56  mag=     7.0000

  free  energy   TOTEN  =     -1110.57198193 eV
  energy  without entropy=    -1110.57198193  energy(sigma->0) =    -1110.57198193
```

It started from the perfect crystal's positions, slightly shaken. In 35 steps F fell by 12.23 eV, E0 ended at −1110.5720 eV, and the largest force ended at 0.066 eV/Å. The cell's moment is 7.00 μB, against 2.00 without the defect. The last 17 of those steps, a run of their own, and the second sampling of k took 123 min of wall time on 16 CPU cores.

Its atoms are H 1 to 55, Sc 56 to 57, Fe 58 to 60, Co 61 to 62, Ga 63 to 64 and Cs 65 to 96. These are the relaxed atoms nearest to the defect, and any others that moved far, with the moments that VASP found in their spheres.

| Atom | From the defect (Å) | Offset x, y, z (Å) | Moved (Å) | Moment (μB) |
|---|---|---|---|---|
| Fe59 (the defect's) | 0.00 | 0.00 0.00 0.00 | 1.99 | 3.47 |
| H49 | 1.72 | 1.06 1.28 0.44 | 1.13 | 0.00 |
| H46 | 1.81 | −1.77 −0.16 −0.33 | 0.65 | 0.00 |
| H48 | 1.82 | −0.47 −0.76 1.58 | 0.82 | 0.00 |
| H47 | 2.59 | −1.36 1.63 1.48 | 0.24 | 0.01 |
| Ga64 | 2.60 | 1.45 −1.13 −1.84 | 0.85 | 0.01 |
| Sc57 | 2.94 | −2.44 −0.24 1.62 | 0.25 | −0.01 |
| Cs92 | 3.34 | 2.33 −1.73 1.66 | 0.45 | 0.01 |
| Cs91 | 3.46 | −1.75 2.60 −1.46 | 1.42 | 0.00 |
| H50 | 3.59 | 2.93 −1.63 −1.30 | 0.62 | 0.00 |
| H32 | 3.65 | 1.93 −0.21 −3.09 | 0.38 | 0.00 |
| H34 | 3.70 | −2.60 −2.32 1.23 | 0.41 | −0.01 |
| H36 | 3.78 | 1.01 −2.48 −2.67 | 0.97 | 0.01 |
| Cs66 | 3.98 | 0.61 1.27 3.72 | 0.24 | 0.00 |
| Cs81 | 4.40 | −1.11 −0.53 −4.22 | 0.41 | 0.00 |
| H10 | 4.59 | −4.32 −0.89 1.25 | 0.39 | −0.01 |
| Cs94 | 4.63 | 2.33 2.70 −2.96 | 0.38 | 0.00 |
| Fe58 | 5.07 | −4.05 −2.31 1.99 | 0.38 | 1.21 |
| Cs77 | 5.61 | 2.88 −4.66 −1.25 | 0.63 | 0.00 |
| H52 | 5.80 | −4.73 −3.24 0.88 | 0.55 | −0.02 |
| H29 | 6.01 | −3.87 −3.66 2.79 | 0.37 | −0.02 |
| H12 | 6.12 | 4.63 −2.26 3.32 | 0.35 | −0.02 |
| H42 | 6.32 | 5.10 3.31 −1.74 | 0.31 | 0.00 |
| Cs95 | 6.43 | 4.17 −2.10 −4.42 | 0.43 | 0.00 |

These pairs are much closer than any of their kind in the perfect crystal: Fe–Ga at 2.60 Å.

VASP's levels round the last filled one were these, in eV.

```
 spin component 1
 k-point     1 :       0.2300   -0.2720    0.4170
  band No.  band energies     occupation
    214      -0.0939      1.00000
    215      -0.0597      1.00000
    216      -0.0148      1.00000
    217       0.1434      1.00000
    218       0.1871      1.00000
    219       0.5008      1.00000
    220       1.8108      0.00000
    221       1.9442      0.00000
    222       2.3565      0.00000
    223       2.6750      0.00000
    224       2.7162      0.00000
    225       2.9211      0.00000
 spin component 2
 k-point     1 :       0.2300   -0.2720    0.4170
  band No.  band energies     occupation
    207      -0.0277      1.00000
    208       0.0994      1.00000
    209       0.1418      1.00000
    210       0.1902      1.00000
    211       0.2030      1.00000
    212       0.3594      1.00000
    213       1.2106      0.00000
    214       1.3309      0.00000
    215       2.0667      0.00000
    216       2.1794      0.00000
    217       2.3062      0.00000
    218       2.4318      0.00000
```

The mean potential at the atoms differs from the perfect cell's so that +0.052 eV is added to each, and the perfect cell's highest filled level, 0.297 eV, is taken away. The shares are from VASP's projections on the atoms.

| Spin | Band | Level (eV) | Filling | Atoms spanned | Largest shares |
|---|---|---|---|---|---|
| up | 219 | 0.26 | 1.00 | 5 | Ga64 31%, Fe59 30%, H49 7% |
| up | 220 | 1.57 | 0.00 | 3.4 | Fe60 48%, Sc56 22%, H25 6% |
| up | 221 | 1.70 | 0.00 | 3.4 | Fe60 49%, Sc56 20%, H1 6% |
| up | 222 | 2.11 | 0.00 | 2.1 | Sc57 66%, Co61 13%, Fe58 8% |
| down | 212 | 0.11 | 1.00 | 1.2 | Fe58 93% |
| down | 213 | 0.97 | 0.00 | 1.3 | Fe60 88%, Sc56 4% |
| down | 214 | 1.09 | 0.00 | 1.2 | Fe60 91%, Sc56 6% |
| down | 215 | 1.82 | 0.00 | 2.2 | Fe59 67%, Sc57 11%, Co61 8% |
| down | 216 | 1.93 | 0.00 | 3.6 | Fe59 47%, Fe60 17%, Sc57 15% |
| down | 217 | 2.06 | 0.00 | 5 | Fe59 32%, Fe60 25%, Sc56 16% |
| down | 218 | 2.19 | 0.00 | 3.8 | Fe59 40%, Sc57 30%, Co61 11% |

VASP's potentials at the atoms were these, in eV.

```
       1 -37.4147       2 -36.3560       3 -34.2252       4 -37.2664       5 -34.1739
       6 -37.5684       7 -34.3792       8 -37.2359       9 -34.2583      10 -36.6838
      11 -36.7606      12 -37.6672      13 -34.0786      14 -34.1017      15 -36.7486
      16 -36.6438      17 -37.3119      18 -34.1316      19 -35.4668      20 -36.7191
      21 -35.4738      22 -34.2152      23 -37.3506      24 -36.3035      25 -37.3598
      26 -36.2512      27 -34.1446      28 -34.0945      29 -35.9575      30 -36.3503
      31 -34.3792      32 -36.5821      33 -34.3056      34 -36.4754      35 -34.2109
      36 -36.4923      37 -34.3000      38 -37.5343      39 -36.6957      40 -36.0886
      41 -34.0416      42 -34.1143      43 -36.6784      44 -37.7609      45 -34.0499
      46 -36.5697      47 -36.6651      48 -36.5649      49 -36.1090      50 -36.6937
      51 -36.2133      52 -35.9503      53 -36.3284      54 -34.1944      55 -34.0130
      56 -54.4934      57 -54.3579      58 -52.5358      59 -53.8757      60 -54.6901
      61 -91.6002      62 -91.5841      63 -73.7975      64 -72.9609      65 -56.1036
      66 -56.3035      67 -56.3767      68 -56.2235      69 -55.7170      70 -56.3794
      71 -55.6745      72 -56.4887      73 -55.9639      74 -56.2157      75 -56.0225
      76 -56.0439      77 -56.2273      78 -56.2749      79 -55.8599      80 -56.4016
      81 -55.8772      82 -56.1288      83 -56.3459      84 -56.0261      85 -56.0334
      86 -56.3625      87 -55.8845      88 -56.2534      89 -55.9462      90 -56.0306
      91 -56.0685      92 -56.1685      93 -56.2438      94 -56.1932      95 -55.9178
      96 -56.4886
```

Fe60, 6.7 Å away, lies 2.1 V from the far atoms' median, and its moment has gone from 1.20 to 2.16 μB, so it holds a carrier. So the alignment leaves out H1, H6, H12, H25, H44 and Fe60.

The point-charge model gives +0.616 eV for the images. Beyond 6.05 Å the 47 remaining far atoms' potentials differ from the model's by +0.045 V, with a scatter of 0.143 V. So E_corr = 0.616 − (+2)(0.045) = +0.527 eV.

E_defect − E_perfect = −1110.5720 − (−1099.7685) = −10.803 eV.

With the second sampling of k the same atoms gave this.

```
   1 F= -.11105673E+04 E0= -.11105673E+04  d E =-.144089E-29  mag=     7.0000
```

There the difference is −1110.5673 − (−1099.7644) = −10.803 eV. The error bar is √(0.001² + 0.285² + 0.003²), which is rounded to 0.29 eV.

Against the pure elements, with E_F = 0, E_f = −10.803 + (0.527) − (−13.072) + (−3.397) + (+2)(0.310) = 0.02 ± 0.29 eV. It becomes 0.02 − (0.02) + (−0.04) = −0.04 eV when fixed by the rival phases.

##### Charge +1

VASP printed this energy after each step of the relaxation, in eV, and then these last iterations.

```
   1 F= -.10979725E+04 E0= -.10979673E+04  d E =-.105549E-01  mag=     6.0000
   1 F= -.11012245E+04 E0= -.11012190E+04  d E =-.110122E+04  mag=     6.0000
   2 F= -.11035045E+04 E0= -.11035010E+04  d E =-.110350E+04  mag=     6.0000
   3 F= -.11053547E+04 E0= -.11053547E+04  d E =-.110535E+04  mag=     6.0000
   4 F= -.11063272E+04 E0= -.11063272E+04  d E =-.110633E+04  mag=     6.0000
   5 F= -.11069417E+04 E0= -.11069417E+04  d E =-.110694E+04  mag=     6.0000
   6 F= -.11071878E+04 E0= -.11071878E+04  d E =-.110719E+04  mag=     6.0000
   7 F= -.11074124E+04 E0= -.11074124E+04  d E =-.110741E+04  mag=     6.0000
   8 F= -.11073595E+04 E0= -.11073595E+04  d E =-.110736E+04  mag=     6.0000
   9 F= -.11076397E+04 E0= -.11076397E+04  d E =-.110764E+04  mag=     6.0000
  10 F= -.11076418E+04 E0= -.11076418E+04  d E =-.110764E+04  mag=     6.0000
  11 F= -.11077425E+04 E0= -.11077425E+04  d E =-.110774E+04  mag=     6.0000
  12 F= -.11077474E+04 E0= -.11077474E+04  d E =-.110775E+04  mag=     6.0000
  13 F= -.11077775E+04 E0= -.11077775E+04  d E =-.110778E+04  mag=     6.0000
  14 F= -.11077525E+04 E0= -.11077525E+04  d E =-.110775E+04  mag=     6.0000
  15 F= -.11078091E+04 E0= -.11078091E+04  d E =-.110781E+04  mag=     6.0000
  16 F= -.11078055E+04 E0= -.11078055E+04  d E =-.110781E+04  mag=     6.0000
  17 F= -.11078427E+04 E0= -.11078427E+04  d E =-.110784E+04  mag=     6.0000
  18 F= -.11078857E+04 E0= -.11078857E+04  d E =-.110789E+04  mag=     6.0000
  19 F= -.11079989E+04 E0= -.11079989E+04  d E =-.110800E+04  mag=     6.0000
  20 F= -.11079699E+04 E0= -.11079699E+04  d E =-.110797E+04  mag=     6.0000
  21 F= -.11082502E+04 E0= -.11082502E+04  d E =-.110825E+04  mag=     6.0000
  22 F= -.11082922E+04 E0= -.11082922E+04  d E =-.110829E+04  mag=     6.0000
  23 F= -.11088277E+04 E0= -.11088277E+04  d E =-.110883E+04  mag=     6.0000
  24 F= -.11091486E+04 E0= -.11091486E+04  d E =-.110915E+04  mag=     6.0000
  25 F= -.11094472E+04 E0= -.11094472E+04  d E =-.110945E+04  mag=     6.0000
  26 F= -.11094339E+04 E0= -.11094339E+04  d E =-.110943E+04  mag=     6.0000
  27 F= -.11094477E+04 E0= -.11094477E+04  d E =-.110945E+04  mag=     6.0000
  28 F= -.11096084E+04 E0= -.11096084E+04  d E =-.110961E+04  mag=     6.0000
  29 F= -.11096488E+04 E0= -.11096488E+04  d E =-.110965E+04  mag=     6.0000
  30 F= -.11096863E+04 E0= -.11096863E+04  d E =-.110969E+04  mag=     6.0000
  31 F= -.11097086E+04 E0= -.11097086E+04  d E =-.110971E+04  mag=     6.0000
  32 F= -.11097291E+04 E0= -.11097291E+04  d E =-.110973E+04  mag=     6.0000
   1 F= -.11097308E+04 E0= -.11097308E+04  d E =-.127245E-19  mag=     6.0000
   1 F= -.11097316E+04 E0= -.11097316E+04  d E =-.743818E-27  mag=     6.0004
   1 F= -.11097366E+04 E0= -.11097366E+04  d E =-.110974E+04  mag=     6.0000
   2 F= -.11097569E+04 E0= -.11097569E+04  d E =-.110976E+04  mag=     6.0000
   3 F= -.11097590E+04 E0= -.11097590E+04  d E =-.110976E+04  mag=     5.9999
   4 F= -.11097649E+04 E0= -.11097649E+04  d E =-.110976E+04  mag=     6.0000
   5 F= -.11097651E+04 E0= -.11097651E+04  d E =-.110977E+04  mag=     6.0000
   6 F= -.11097701E+04 E0= -.11097701E+04  d E =-.110977E+04  mag=     6.0000
   7 F= -.11097714E+04 E0= -.11097714E+04  d E =-.110977E+04  mag=     6.0000
   8 F= -.11097752E+04 E0= -.11097752E+04  d E =-.110978E+04  mag=     6.0000
   9 F= -.11097750E+04 E0= -.11097750E+04  d E =-.110978E+04  mag=     6.0000
  10 F= -.11097798E+04 E0= -.11097798E+04  d E =-.110978E+04  mag=     6.0000
  11 F= -.11097811E+04 E0= -.11097811E+04  d E =-.110978E+04  mag=     6.0000
  12 F= -.11097826E+04 E0= -.11097826E+04  d E =-.110978E+04  mag=     6.0000
  13 F= -.11097825E+04 E0= -.11097825E+04  d E =-.110978E+04  mag=     6.0000
  14 F= -.11097850E+04 E0= -.11097850E+04  d E =-.110978E+04  mag=     6.0000
   1 F= -.11097845E+04 E0= -.11097845E+04  d E =-.916836E-19  mag=     6.0000

       N       E                     dE             d eps       ncg     rms          rms(c)
...
DAV:   8    -0.110978547171E+04    0.31717E-02   -0.19639E-02  1064   0.394E-01    0.143E-01
DAV:   9    -0.110978586722E+04   -0.39551E-03   -0.87035E-03  1176   0.222E-01    0.123E-01
DAV:  10    -0.110978544107E+04    0.42615E-03   -0.59017E-04   744   0.928E-02    0.865E-02
DAV:  11    -0.110978437622E+04    0.10648E-02   -0.23593E-03   944   0.230E-01    0.487E-02
DAV:  12    -0.110978449677E+04   -0.12055E-03   -0.31003E-03   984   0.120E-01    0.363E-02
DAV:  13    -0.110978452266E+04   -0.25898E-04   -0.45325E-04   632   0.756E-02
   1 F= -.11097845E+04 E0= -.11097845E+04  d E =-.916836E-19  mag=     6.0000

  free  energy   TOTEN  =     -1109.78452266 eV
  energy  without entropy=    -1109.78452266  energy(sigma->0) =    -1109.78452266
```

It started from the perfect crystal's positions, slightly shaken. In 50 steps F fell by 11.81 eV, E0 ended at −1109.7845 eV, and the largest force ended at 0.074 eV/Å. The cell's moment is 6.00 μB, against 2.00 without the defect. The last 16 of those steps, a run of their own, and the second sampling of k took 43 min of wall time on 16 CPU cores.

Its atoms are H 1 to 55, Sc 56 to 57, Fe 58 to 60, Co 61 to 62, Ga 63 to 64 and Cs 65 to 96. These are the relaxed atoms nearest to the defect, and any others that moved far, with the moments that VASP found in their spheres.

| Atom | From the defect (Å) | Offset x, y, z (Å) | Moved (Å) | Moment (μB) |
|---|---|---|---|---|
| Fe59 (the defect's) | 0.00 | 0.00 0.00 0.00 | 1.96 | 3.47 |
| H49 | 1.73 | 1.06 1.29 0.42 | 1.17 | 0.00 |
| H48 | 1.81 | −0.45 −0.75 1.59 | 0.82 | 0.00 |
| H46 | 1.82 | −1.78 −0.14 −0.32 | 0.60 | 0.00 |
| H47 | 2.58 | −1.33 1.64 1.48 | 0.23 | 0.01 |
| Ga64 | 2.59 | 1.42 −1.08 −1.88 | 0.82 | 0.01 |
| Sc57 | 2.93 | −2.42 −0.22 1.64 | 0.23 | 0.00 |
| Cs92 | 3.38 | 2.47 −1.63 1.63 | 0.46 | 0.00 |
| Cs91 | 3.44 | −1.63 2.66 −1.43 | 1.37 | 0.00 |
| H50 | 3.58 | 2.93 −1.53 −1.38 | 0.59 | 0.00 |
| H32 | 3.65 | 1.84 −0.14 −3.15 | 0.42 | 0.00 |
| H34 | 3.71 | −2.61 −2.33 1.23 | 0.37 | −0.01 |
| H36 | 3.77 | 1.00 −2.43 −2.71 | 0.92 | 0.01 |
| Cs66 | 3.98 | 0.67 1.35 3.68 | 0.18 | 0.00 |
| Cs81 | 4.44 | −1.15 −0.46 −4.26 | 0.31 | 0.00 |
| H10 | 4.64 | −4.36 −0.89 1.32 | 0.30 | −0.01 |
| H45 | 4.88 | −0.51 2.44 −4.19 | 0.30 | 0.00 |
| Fe58 | 5.07 | −4.02 −2.30 2.06 | 0.32 | 1.21 |
| H31 | 5.12 | 1.44 −1.66 4.62 | 0.32 | 0.00 |
| Cs77 | 5.60 | 3.03 −4.55 −1.20 | 0.62 | 0.00 |
| H52 | 5.88 | −4.82 −3.21 1.03 | 0.38 | −0.02 |
| H29 | 5.98 | −3.77 −3.67 2.84 | 0.34 | −0.02 |
| Cs95 | 6.40 | 4.14 −1.99 −4.46 | 0.50 | 0.00 |
| H40 | 6.47 | −5.43 −2.20 2.75 | 0.36 | −0.02 |

These pairs are much closer than any of their kind in the perfect crystal: Fe–Ga at 2.59 Å.

VASP's levels round the last filled one were these, in eV.

```
 spin component 1
 k-point     1 :       0.2300   -0.2720    0.4170
  band No.  band energies     occupation
    214      -0.0828      1.00000
    215       0.0403      1.00000
    216       0.0610      1.00000
    217       0.0691      1.00000
    218       0.1056      1.00000
    219       0.4562      1.00000
    220       2.2828      0.00000
    221       2.6033      0.00000
    222       2.7756      0.00000
    223       2.7950      0.00000
    224       2.8881      0.00000
    225       2.9481      0.00000
 spin component 2
 k-point     1 :       0.2300   -0.2720    0.4170
  band No.  band energies     occupation
    208       0.0665      1.00000
    209       0.1024      1.00000
    210       0.1207      1.00000
    211       0.2263      1.00000
    212       0.2654      1.00000
    213       0.3906      1.00000
    214       2.0273      0.00000
    215       2.1671      0.00000
    216       2.3826      0.00000
    217       2.5764      0.00000
    218       2.6237      0.00000
    219       2.6924      0.00000
```

The mean potential at the atoms differs from the perfect cell's so that −0.032 eV is added to each, and the perfect cell's highest filled level, 0.297 eV, is taken away. The shares are from VASP's projections on the atoms.

| Spin | Band | Level (eV) | Filling | Atoms spanned | Largest shares |
|---|---|---|---|---|---|
| up | 219 | 0.13 | 1.00 | 5.1 | Ga64 31%, Fe59 30%, H49 8% |
| up | 220 | 1.95 | 0.00 | 2 | Sc57 69%, Co61 12%, Fe58 7% |
| down | 213 | 0.06 | 1.00 | 1.2 | Fe60 92% |
| down | 214 | 1.70 | 0.00 | 2.2 | Fe59 65%, Sc57 14%, Co61 8% |
| down | 215 | 1.84 | 0.00 | 2.3 | Fe59 61%, Sc57 23%, Fe58 4% |
| down | 216 | 2.05 | 0.00 | 3.2 | Fe59 49%, Sc57 24%, Co61 12% |

VASP's potentials at the atoms were these, in eV.

```
       1 -35.9630       2 -36.4233       3 -34.3052       4 -37.3366       5 -34.2749
       6 -36.2855       7 -34.3863       8 -37.2857       9 -34.3055      10 -36.8100
      11 -36.8274      12 -36.1024      13 -34.1218      14 -34.2046      15 -36.8153
      16 -36.7186      17 -37.4315      18 -34.1922      19 -35.2141      20 -36.4950
      21 -35.2207      22 -34.3448      23 -37.4369      24 -36.3653      25 -35.8582
      26 -36.0876      27 -34.2851      28 -34.1538      29 -36.1462      30 -36.2096
      31 -34.3557      32 -36.6342      33 -34.3533      34 -36.5329      35 -34.3186
      36 -36.5509      37 -34.3703      38 -36.4981      39 -36.5309      40 -36.2048
      41 -34.1159      42 -34.1251      43 -36.5227      44 -36.4809      45 -34.1312
      46 -36.6491      47 -36.7170      48 -36.5972      49 -36.1238      50 -36.7882
      51 -36.0686      52 -35.9781      53 -36.3732      54 -34.2097      55 -34.1265
      56 -54.0276      57 -54.4632      58 -52.6240      59 -53.9093      60 -52.5009
      61 -91.6484      62 -91.4028      63 -73.8807      64 -73.0213      65 -56.2088
      66 -56.3420      67 -56.4556      68 -56.1764      69 -55.8311      70 -56.5382
      71 -55.8308      72 -56.3568      73 -56.0123      74 -56.0747      75 -56.0746
      76 -56.0981      77 -56.3458      78 -56.3384      79 -55.9122      80 -56.4974
      81 -56.0284      82 -56.1644      83 -56.2656      84 -56.1462      85 -56.0660
      86 -56.3664      87 -55.8216      88 -56.3597      89 -55.9927      90 -56.0763
      91 -56.1541      92 -56.0356      93 -56.2980      94 -56.2719      95 -55.9738
      96 -56.3390
```

The point-charge model gives +0.154 eV for the images. Beyond 6.05 Å the 54 far atoms' potentials differ from the model's by −0.027 V, with a scatter of 0.047 V. So E_corr = 0.154 − (+1)(−0.027) = +0.181 eV.

E_defect − E_perfect = −1109.7845 − (−1099.7685) = −10.016 eV.

With the second sampling of k the same atoms gave this.

```
   1 F= -.11097797E+04 E0= -.11097797E+04  d E =-.177504E-26  mag=     6.0000
```

There the difference is −1109.7797 − (−1099.7644) = −10.015 eV. The error bar is √(0.001² + 0.047² + 0.002²), which is rounded to 0.05 eV.

Against the pure elements, with E_F = 0, E_f = −10.016 + (0.181) − (−13.072) + (−3.397) + (+1)(0.310) = 0.15 ± 0.05 eV. It becomes 0.15 − (0.02) + (−0.04) = 0.10 eV when fixed by the rival phases.

##### Charge 0

VASP printed this energy after each step of the relaxation, in eV, and then these last iterations.

```
   1 F= -.11057870E+04 E0= -.11057870E+04  d E =-.882200E-12  mag=     1.0001
   1 F= -.11062902E+04 E0= -.11062902E+04  d E =-.110629E+04  mag=     1.0001
   2 F= -.11064858E+04 E0= -.11064858E+04  d E =-.110649E+04  mag=     1.0043
   3 F= -.11066307E+04 E0= -.11066307E+04  d E =-.110663E+04  mag=     1.0010
   4 F= -.11067603E+04 E0= -.11067603E+04  d E =-.110676E+04  mag=     0.9992
   5 F= -.11067824E+04 E0= -.11067824E+04  d E =-.110678E+04  mag=     0.9992
   6 F= -.11069433E+04 E0= -.11069433E+04  d E =-.110694E+04  mag=     1.0000
   7 F= -.11069916E+04 E0= -.11069916E+04  d E =-.110699E+04  mag=     1.0000
   8 F= -.11070536E+04 E0= -.11070536E+04  d E =-.110705E+04  mag=     1.0000
   9 F= -.11070801E+04 E0= -.11070801E+04  d E =-.110708E+04  mag=     1.0000
  10 F= -.11071029E+04 E0= -.11071029E+04  d E =-.110710E+04  mag=     1.0000
  11 F= -.11071182E+04 E0= -.11071182E+04  d E =-.110712E+04  mag=     1.0000
  12 F= -.11071276E+04 E0= -.11071276E+04  d E =-.110713E+04  mag=     1.0000
  13 F= -.11071370E+04 E0= -.11071370E+04  d E =-.110714E+04  mag=     1.0000
  14 F= -.11071450E+04 E0= -.11071450E+04  d E =-.110714E+04  mag=     1.0000
  15 F= -.11071506E+04 E0= -.11071506E+04  d E =-.110715E+04  mag=     1.0000
  16 F= -.11071568E+04 E0= -.11071568E+04  d E =-.110716E+04  mag=     1.0000
  17 F= -.11071626E+04 E0= -.11071626E+04  d E =-.110716E+04  mag=     1.0000
  18 F= -.11071669E+04 E0= -.11071669E+04  d E =-.110717E+04  mag=     1.0000
  19 F= -.11071689E+04 E0= -.11071689E+04  d E =-.110717E+04  mag=     1.0000
  20 F= -.11071703E+04 E0= -.11071703E+04  d E =-.110717E+04  mag=     1.0000
  21 F= -.11071720E+04 E0= -.11071720E+04  d E =-.110717E+04  mag=     1.0000
   1 F= -.11071740E+04 E0= -.11071740E+04  d E =-.410544E-35  mag=     1.0000
   1 F= -.11070523E+04 E0= -.11070523E+04  d E =-.295368E-42  mag=     1.0000
   1 F= -.11078834E+04 E0= -.11078834E+04  d E =-.121721E-15  mag=    -1.0009
   1 F= -.11078237E+04 E0= -.11078237E+04  d E =-.762648E-15  mag=    -1.0000
   1 F= -.11079073E+04 E0= -.11079073E+04  d E =-.179810E-76  mag=    -1.0000
   1 F= -.11079365E+04 E0= -.11079365E+04  d E =-.561225E-73  mag=    -1.0000
   1 F= -.11079630E+04 E0= -.11079630E+04  d E =-.153288E-15  mag=    -0.9993
   1 F= -.11079698E+04 E0= -.11079698E+04  d E =-.668095E-60  mag=    -1.0000
   1 F= -.11079768E+04 E0= -.11079768E+04  d E =-.357624E-13  mag=    -1.0000
   1 F= -.11079788E+04 E0= -.11079788E+04  d E =-.100580E-16  mag=    -1.0000
   1 F= -.11079709E+04 E0= -.11079709E+04  d E =-.180039E-12  mag=    -1.0004
   1 F= -.11079816E+04 E0= -.11079816E+04  d E =-.691849E-15  mag=    -0.9971
   1 F= -.11079785E+04 E0= -.11079785E+04  d E =-.658432E-62  mag=    -1.0162
   1 F= -.11079843E+04 E0= -.11079843E+04  d E =-.254310E-61  mag=    -1.0000
   1 F= -.11079658E+04 E0= -.11079658E+04  d E =-.218390E-13  mag=    -1.0007
   1 F= -.11079826E+04 E0= -.11079826E+04  d E =-.157375E-13  mag=    -0.9983
   1 F= -.11079758E+04 E0= -.11079758E+04  d E =-.506459E-43  mag=    -1.0534

       N       E                     dE             d eps       ncg     rms          rms(c)
...
DAV:  17    -0.110796768258E+04   -0.38555E-03   -0.63719E-02  1176   0.863E-01    0.125E+00
DAV:  18    -0.110796923317E+04   -0.15506E-02   -0.55842E-02  1200   0.813E-01    0.950E-01
DAV:  19    -0.110797339655E+04   -0.41634E-02   -0.29635E-02  1248   0.454E-01    0.729E-01
DAV:  20    -0.110797531876E+04   -0.19222E-02   -0.79621E-03  1176   0.340E-01    0.509E-01
DAV:  21    -0.110797577581E+04   -0.45705E-03   -0.59003E-03  1128   0.243E-01    0.356E-01
DAV:  22    -0.110797580570E+04   -0.29886E-04   -0.12914E-03   840   0.146E-01
   1 F= -.11079758E+04 E0= -.11079758E+04  d E =-.506459E-43  mag=    -1.0534

  free  energy   TOTEN  =     -1107.97580570 eV
  energy  without entropy=    -1107.97580570  energy(sigma->0) =    -1107.97580570
```

It started from PET-MAD's structure, slightly shaken. In 39 steps F fell by 2.19 eV, E0 ended at −1107.9758 eV, and the largest force ended at 0.115 eV/Å. The cell's moment is −1.00 μB, against 2.00 without the defect. The relaxation and the second sampling of k took 154 min of wall time on 16 CPU cores.

Its atoms are H 1 to 55, Sc 56 to 57, Fe 58 to 60, Co 61 to 62, Ga 63 to 64 and Cs 65 to 96. These are the relaxed atoms nearest to the defect, and any others that moved far, with the moments that VASP found in their spheres.

| Atom | From the defect (Å) | Offset x, y, z (Å) | Moved (Å) | Moment (μB) |
|---|---|---|---|---|
| Fe59 (the defect's) | 0.00 | 0.00 0.00 0.00 | 2.01 | −2.90 |
| H49 | 1.79 | 1.15 1.27 0.50 | 1.14 | 0.02 |
| H48 | 1.82 | −0.40 −0.77 1.60 | 0.75 | 0.01 |
| H46 | 1.84 | −1.79 −0.14 −0.41 | 0.56 | 0.01 |
| H47 | 2.54 | −1.29 1.66 1.42 | 0.22 | 0.00 |
| Ga64 | 2.58 | 1.36 −1.00 −1.95 | 0.87 | 0.02 |
| Sc57 | 2.82 | −2.35 −0.22 1.55 | 0.24 | 0.01 |
| Cs92 | 3.26 | 2.49 −1.56 1.42 | 0.36 | −0.01 |
| Cs91 | 3.31 | −1.38 2.63 −1.46 | 1.15 | 0.00 |
| H50 | 3.63 | 2.93 −1.47 −1.56 | 0.56 | 0.00 |
| H34 | 3.70 | −2.57 −2.37 1.20 | 0.31 | −0.01 |
| H32 | 3.73 | 1.77 −0.09 −3.28 | 0.49 | 0.00 |
| Cs66 | 3.79 | 0.73 1.34 3.47 | 0.08 | 0.00 |
| Cs84 | 3.86 | −1.38 −3.39 −1.22 | 0.10 | 0.00 |
| H36 | 3.87 | 1.03 −2.38 −2.87 | 0.83 | 0.00 |
| Cs81 | 4.48 | −1.11 −0.38 −4.33 | 0.32 | 0.00 |
| H10 | 4.58 | −4.31 −0.92 1.23 | 0.31 | −0.01 |
| H45 | 5.02 | −0.40 2.58 −4.29 | 0.35 | 0.00 |
| Fe58 | 5.03 | −3.99 −2.33 1.99 | 0.31 | 1.20 |
| H31 | 5.10 | 1.61 −1.48 4.61 | 0.35 | 0.00 |
| Cs77 | 5.57 | 3.03 −4.48 −1.37 | 0.70 | 0.00 |
| Cs86 | 5.67 | 5.49 0.01 −1.42 | 0.64 | 0.00 |
| H52 | 5.86 | −4.78 −3.26 0.95 | 0.37 | −0.02 |
| H29 | 5.93 | −3.72 −3.68 2.80 | 0.31 | −0.02 |

On the way, 1 of the magnetic ions' moments turned over, so this energy also has that change of spin order in it.

These pairs are much closer than any of their kind in the perfect crystal: Fe–Ga at 2.58 Å.

VASP's levels round the last filled one were these, in eV.

```
 spin component 1
 k-point     1 :       0.2300   -0.2720    0.4170
  band No.  band energies     occupation
    211      -0.0141      1.00000
    212       0.0101      1.00000
    213       0.0474      1.00000
    214       0.3503      1.00000
    215       1.4932      1.00000
    216       1.6026      1.00000
    217       2.5487      0.00000
    218       2.6396      0.00000
    219       2.7252      0.00000
    220       2.7851      0.00000
    221       2.8835      0.00000
    222       2.9869      0.00000
 spin component 2
 k-point     1 :       0.2300   -0.2720    0.4170
  band No.  band energies     occupation
    212       0.0485      1.00000
    213       0.1771      1.00000
    214       0.2009      1.00000
    215       0.3404      1.00000
    216       0.3520      1.00000
    217       1.1951      1.00000
    218       2.4906      0.00000
    219       2.6032      0.00000
    220       2.7238      0.00000
    221       2.8093      0.00000
    222       2.8571      0.00000
    223       2.9674      0.00000
```

The mean potential at the atoms differs from the perfect cell's so that −0.054 eV is added to each, and the perfect cell's highest filled level, 0.297 eV, is taken away. The shares are from VASP's projections on the atoms.

| Spin | Band | Level (eV) | Filling | Atoms spanned | Largest shares |
|---|---|---|---|---|---|
| up | 215 | 1.14 | 1.00 | 1.1 | Fe59 96% |
| up | 216 | 1.25 | 1.00 | 1.3 | Fe59 87%, Sc57 8% |
| up | 217 | 2.20 | 0.00 | 3 | Sc57 54%, Co61 14%, Fe58 11% |
| down | 217 | 0.84 | 1.00 | 3.9 | Fe59 44%, Ga64 23%, H49 6% |
| down | 218 | 2.14 | 0.00 | 2.9 | Sc57 53%, Fe58 19%, Co61 13% |

E_defect − E_perfect = −1107.9758 − (−1099.7685) = −8.207 eV.

With the second sampling of k the same atoms gave this.

```
   1 F= -.11079670E+04 E0= -.11079670E+04  d E =-.336303E-22  mag=    -1.0002
```

There the difference is −1107.9670 − (−1099.7644) = −8.203 eV. The error bar is √(0.005² + 0.015²), which is rounded to 0.02 eV.

Against the pure elements, with E_F = 0, E_f = −8.207 − (−13.072) + (−3.397) = 1.47 ± 0.02 eV. It becomes 1.47 − (0.02) + (−0.04) = 1.41 eV when fixed by the rival phases.

##### Charge −1

VASP printed this energy after each step of the relaxation, in eV, and then these last iterations.

```
   1 F= -.10953296E+04 E0= -.10953296E+04  d E =-.680703E-17  mag=     4.0000
   1 F= -.10993591E+04 E0= -.10993591E+04  d E =-.109936E+04  mag=     4.0009
   2 F= -.11016965E+04 E0= -.11016965E+04  d E =-.110170E+04  mag=     3.9994
   3 F= -.11030210E+04 E0= -.11030210E+04  d E =-.110302E+04  mag=     3.9988
   4 F= -.11037621E+04 E0= -.11037621E+04  d E =-.110376E+04  mag=     4.0004
   5 F= -.11041859E+04 E0= -.11041859E+04  d E =-.110419E+04  mag=     3.9999
   6 F= -.11046427E+04 E0= -.11046427E+04  d E =-.110464E+04  mag=     4.0000
   7 F= -.11046148E+04 E0= -.11046148E+04  d E =-.110461E+04  mag=     3.9999
   8 F= -.11048126E+04 E0= -.11048126E+04  d E =-.110481E+04  mag=     4.0000
   1 F= -.11049116E+04 E0= -.11049116E+04  d E =-.200553E-14  mag=     4.0000
   1 F= -.11049650E+04 E0= -.11049650E+04  d E =-.712160E-50  mag=     4.0000
   1 F= -.11049947E+04 E0= -.11049947E+04  d E =-.495746E-25  mag=     4.0000
   1 F= -.11050177E+04 E0= -.11050177E+04  d E =-.790483E-31  mag=     4.0000
   1 F= -.11050463E+04 E0= -.11050463E+04  d E =-.172219E-60  mag=     4.0000
   1 F= -.11051287E+04 E0= -.11051287E+04  d E =-.351597E-31  mag=     3.9924
   1 F= -.11052665E+04 E0= -.11052665E+04  d E =-.257597E-13  mag=     3.9919
   1 F= -.11052763E+04 E0= -.11052763E+04  d E =-.104680E-47  mag=     4.0032
   1 F= -.11054029E+04 E0= -.11054029E+04  d E =-.282982E-14  mag=     4.0005
   1 F= -.11054578E+04 E0= -.11054578E+04  d E =-.311758E-18  mag=     4.0000
   1 F= -.11055105E+04 E0= -.11055105E+04  d E =-.963896E-13  mag=     4.0037
   1 F= -.11055383E+04 E0= -.11055383E+04  d E =-.458671E-75  mag=     4.0000
   1 F= -.11055490E+04 E0= -.11055490E+04  d E =-.793173E-14  mag=     4.0000
   1 F= -.11055595E+04 E0= -.11055595E+04  d E =-.185443E-12  mag=     4.0000
   1 F= -.11055674E+04 E0= -.11055674E+04  d E =-.986112E-19  mag=     4.0000
   1 F= -.11054078E+04 E0= -.11054078E+04  d E =-.331383E-23  mag=     3.9984
   1 F= -.11055681E+04 E0= -.11055681E+04  d E =-.583974E-25  mag=     4.0000
   1 F= -.11055732E+04 E0= -.11055732E+04  d E =-.379744E-23  mag=     4.0000
   1 F= -.11055716E+04 E0= -.11055716E+04  d E =-.109709E-27  mag=     4.0000
   1 F= -.11055780E+04 E0= -.11055780E+04  d E =-.159853E-19  mag=     4.0000
   1 F= -.11055716E+04 E0= -.11055716E+04  d E =-.131382E-19  mag=     4.0033
   1 F= -.11055808E+04 E0= -.11055808E+04  d E =-.155207E-15  mag=     4.0000

       N       E                     dE             d eps       ncg     rms          rms(c)
...
DAV:   8    -0.110557679597E+04   -0.81033E-02   -0.28101E-01  1072   0.114E+00    0.491E-01
DAV:   9    -0.110558166742E+04   -0.48715E-02   -0.56917E-02  1048   0.716E-01    0.402E-01
DAV:  10    -0.110558102945E+04    0.63798E-03   -0.70459E-03  1096   0.256E-01    0.249E-01
DAV:  11    -0.110558041611E+04    0.61333E-03   -0.64399E-03  1064   0.260E-01    0.110E-01
DAV:  12    -0.110558071763E+04   -0.30152E-03   -0.30128E-03   976   0.154E-01    0.744E-02
DAV:  13    -0.110558079127E+04   -0.73639E-04   -0.68903E-04   656   0.737E-02
   1 F= -.11055808E+04 E0= -.11055808E+04  d E =-.155207E-15  mag=     4.0000

  free  energy   TOTEN  =     -1105.58079127 eV
  energy  without entropy=    -1105.58079127  energy(sigma->0) =    -1105.58079127
```

It started from the perfect crystal's positions, slightly shaken. In 31 steps F fell by 10.25 eV, E0 ended at −1105.5808 eV, and the largest force ended at 0.039 eV/Å. The cell's moment is 4.00 μB, against 2.00 without the defect. The relaxation and the second sampling of k took 376 min of wall time on 16 CPU cores.

Its atoms are H 1 to 55, Sc 56 to 57, Fe 58 to 60, Co 61 to 62, Ga 63 to 64 and Cs 65 to 96. These are the relaxed atoms nearest to the defect, and any others that moved far, with the moments that VASP found in their spheres.

| Atom | From the defect (Å) | Offset x, y, z (Å) | Moved (Å) | Moment (μB) |
|---|---|---|---|---|
| Fe59 (the defect's) | 0.00 | 0.00 0.00 0.00 | 1.70 | 2.90 |
| H48 | 1.77 | −0.22 −0.32 1.72 | 0.81 | −0.01 |
| H46 | 1.78 | −1.76 0.18 −0.22 | 0.31 | −0.01 |
| Ga64 | 2.54 | 1.65 −0.66 −1.81 | 0.71 | −0.03 |
| H47 | 2.89 | −1.06 2.12 1.65 | 0.18 | 0.00 |
| Sc57 | 2.89 | −2.24 0.16 1.82 | 0.15 | −0.01 |
| H34 | 3.38 | −2.39 −1.90 1.45 | 0.25 | 0.00 |
| Cs92 | 3.39 | 2.73 −1.12 1.68 | 0.36 | 0.01 |
| Cs84 | 3.40 | −1.28 −2.98 −1.00 | 0.17 | 0.00 |
| H49 | 3.45 | 2.70 1.93 0.96 | 0.47 | 0.00 |
| Cs91 | 3.48 | −1.29 3.02 −1.16 | 1.20 | 0.00 |
| H36 | 3.61 | 1.29 −2.02 −2.70 | 0.76 | 0.00 |
| H50 | 3.62 | 3.18 −1.13 −1.32 | 0.41 | 0.00 |
| H32 | 3.76 | 2.13 0.29 −3.08 | 0.40 | 0.00 |
| Cs94 | 4.91 | 2.67 3.16 −2.64 | 0.47 | 0.00 |
| Cs77 | 5.41 | 3.34 −4.13 −1.00 | 0.50 | 0.00 |
| H52 | 5.50 | −4.65 −2.69 1.21 | 0.33 | 0.00 |
| Cs95 | 6.40 | 4.53 −1.52 −4.25 | 0.40 | 0.00 |
| H28 | 7.30 | 0.04 2.56 6.84 | 0.34 | 0.00 |

These pairs are much closer than any of their kind in the perfect crystal: Fe–Ga at 2.54 Å.

VASP's levels round the last filled one were these, in eV.

```
 spin component 1
 k-point     1 :       0.2300   -0.2720    0.4170
  band No.  band energies     occupation
    214       0.0145      1.00000
    215       0.0511      1.00000
    216       0.3497      1.00000
    217       0.8738      1.00000
    218       1.1612      1.00000
    219       1.1715      1.00000
    220       2.6207      0.00000
    221       2.6374      0.00000
    222       2.6807      0.00000
    223       2.8773      0.00000
    224       2.9448      0.00000
    225       3.0190      0.00000
 spin component 2
 k-point     1 :       0.2300   -0.2720    0.4170
  band No.  band energies     occupation
    210       0.2165      1.00000
    211       0.8730      1.00000
    212       1.1362      1.00000
    213       1.1667      1.00000
    214       1.2079      1.00000
    215       1.3561      1.00000
    216       2.5519      0.00000
    217       2.6778      0.00000
    218       2.7489      0.00000
    219       2.8034      0.00000
    220       2.9166      0.00000
    221       2.9916      0.00000
```

The mean potential at the atoms differs from the perfect cell's so that −0.084 eV is added to each, and the perfect cell's highest filled level, 0.297 eV, is taken away. The shares are from VASP's projections on the atoms.

| Spin | Band | Level (eV) | Filling | Atoms spanned | Largest shares |
|---|---|---|---|---|---|
| up | 217 | 0.49 | 1.00 | 1.2 | Fe58 92%, Sc57 6% |
| up | 218 | 0.78 | 1.00 | 1.1 | Fe58 97% |
| up | 219 | 0.79 | 1.00 | 1.1 | Fe58 96% |
| up | 220 | 2.24 | 0.00 | 5.1 | Fe60 32%, Sc56 25%, Co62 18% |
| down | 211 | 0.49 | 1.00 | 1.2 | Fe58 91%, Sc57 6% |
| down | 212 | 0.75 | 1.00 | 1.3 | Fe58 87%, Fe59 7%, Sc57 3% |
| down | 213 | 0.79 | 1.00 | 1.1 | Fe58 95% |
| down | 214 | 0.83 | 1.00 | 1.1 | Fe59 95% |
| down | 215 | 0.97 | 1.00 | 1.4 | Fe59 82%, Fe58 11%, Sc57 3% |
| down | 216 | 2.17 | 0.00 | 2.4 | Fe60 59%, Sc56 26%, Co62 6% |

VASP's potentials at the atoms were these, in eV.

```
       1 -36.1382       2 -36.2806       3 -34.4048       4 -37.5215       5 -34.4279
       6 -36.4706       7 -34.4452       8 -37.4096       9 -34.3518      10 -35.9646
      11 -36.6396      12 -36.2893      13 -34.2487      14 -34.3150      15 -36.5934
      16 -35.9277      17 -37.5480      18 -34.3439      19 -35.3793      20 -36.6931
      21 -35.3743      22 -34.4630      23 -37.6131      24 -36.2106      25 -36.0437
      26 -36.2943      27 -34.3979      28 -34.2535      29 -35.0869      30 -36.3603
      31 -34.4508      32 -36.4964      33 -34.4929      34 -35.6564      35 -34.4059
      36 -36.3429      37 -34.4582      38 -36.6972      39 -36.7113      40 -35.1072
      41 -34.2086      42 -34.2437      43 -36.7071      44 -36.6836      45 -34.2342
      46 -36.1505      47 -36.4264      48 -36.2449      49 -34.3340      50 -36.5677
      51 -36.2490      52 -34.9272      53 -36.2040      54 -34.3553      55 -34.2802
      56 -54.2040      57 -53.8352      58 -51.0961      59 -51.7398      60 -52.6598
      61 -91.4590      62 -91.5641      63 -74.0361      64 -72.8572      65 -56.3185
      66 -56.3153      67 -56.4292      68 -56.3578      69 -55.8801      70 -56.5097
      71 -55.7383      72 -56.5147      73 -56.0879      74 -56.2212      75 -56.1944
      76 -56.0812      77 -56.3982      78 -56.4867      79 -56.0720      80 -56.4555
      81 -56.1076      82 -56.3412      83 -56.4447      84 -56.1134      85 -55.8901
      86 -56.3253      87 -55.9887      88 -56.2945      89 -56.1189      90 -55.9971
      91 -56.2097      92 -55.9324      93 -56.4153      94 -56.3679      95 -56.0449
      96 -56.5053
```

The point-charge model gives +0.154 eV for the images. Beyond 6.05 Å the 56 far atoms' potentials differ from the model's by −0.043 V, with a scatter of 0.146 V. So E_corr = 0.154 − (−1)(−0.043) = +0.111 eV.

E_defect − E_perfect = −1105.5808 − (−1099.7685) = −5.812 eV.

With the second sampling of k the same atoms gave this.

```
   1 F= -.11055752E+04 E0= -.11055752E+04  d E =-.205224E-13  mag=     4.0000
```

There the difference is −1105.5752 − (−1099.7644) = −5.811 eV. The error bar is √(0.001² + 0.146² + 0.022²), which is rounded to 0.15 eV.

Against the pure elements, with E_F = 0, E_f = −5.812 + (0.111) − (−13.072) + (−3.397) + (−1)(0.310) = 3.66 ± 0.15 eV. It becomes 3.66 − (0.02) + (−0.04) = 3.61 eV when fixed by the rival phases.

##### Its transition levels

Its lowest states cross where E_F = (0.15 − (0.02))/1 = 0.13 eV, from +2 to +1, E_F = (1.47 − (0.15))/1 = 1.32 eV, from +1 to 0 and E_F = (3.66 − (1.47))/1 = 2.20 eV, from 0 to −1.

#### The Co vacancy, on site Co1

##### Charge +1

VASP printed this energy after each step of the relaxation, in eV, and then these last iterations.

```
   1 F= -.10789048E+04 E0= -.10789042E+04  d E =-.118263E-02  mag=     5.9998
   1 F= -.10801819E+04 E0= -.10801819E+04  d E =-.393865E-11  mag=     6.0000
   1 F= -.10806944E+04 E0= -.10806944E+04  d E =-.172978E-51  mag=     6.0000
   1 F= -.10810419E+04 E0= -.10810419E+04  d E =-.204231E-12  mag=     6.0094
   1 F= -.10810405E+04 E0= -.10810405E+04  d E =-.799119E-15  mag=     6.0029
   1 F= -.10811179E+04 E0= -.10811179E+04  d E =-.108112E+04  mag=     5.9957
   2 F= -.10811904E+04 E0= -.10811904E+04  d E =-.108119E+04  mag=     5.9976
   3 F= -.10812343E+04 E0= -.10812343E+04  d E =-.108123E+04  mag=     6.0047
   4 F= -.10812842E+04 E0= -.10812842E+04  d E =-.108128E+04  mag=     6.0016
   5 F= -.10813247E+04 E0= -.10813219E+04  d E =-.108132E+04  mag=     5.7996
   6 F= -.10820968E+04 E0= -.10820968E+04  d E =-.108210E+04  mag=     3.9155
   1 F= -.10826738E+04 E0= -.10826738E+04  d E =-.202968E-12  mag=     4.0000
   1 F= -.10832198E+04 E0= -.10832198E+04  d E =-.189520E-18  mag=     4.0000
   1 F= -.10836673E+04 E0= -.10836673E+04  d E =-.224390E-39  mag=     4.0000
   1 F= -.10838705E+04 E0= -.10838705E+04  d E =-.376236E-57  mag=     4.0003
   1 F= -.10839590E+04 E0= -.10839590E+04  d E =-.541714E-75  mag=     3.9994
   1 F= -.10839882E+04 E0= -.10839882E+04  d E =-.350549E-27  mag=     3.9991
   1 F= -.10840365E+04 E0= -.10840365E+04  d E =-.469511E-34  mag=     4.0000
   1 F= -.10840930E+04 E0= -.10840930E+04  d E =-.983577E-19  mag=     3.9997
   1 F= -.10841495E+04 E0= -.10841495E+04  d E =-.765164E-20  mag=     3.9994
   1 F= -.10841897E+04 E0= -.10841897E+04  d E =-.349193E-45  mag=     4.0000
   1 F= -.10842315E+04 E0= -.10842315E+04  d E =-.302727E-12  mag=     3.9992
   1 F= -.10842726E+04 E0= -.10842726E+04  d E =-.605964E-11  mag=     4.0000
   1 F= -.10842874E+04 E0= -.10842874E+04  d E =-.265446E-60  mag=     4.0000
   1 F= -.10843073E+04 E0= -.10843073E+04  d E =-.160463E-14  mag=     4.0000
   1 F= -.10843097E+04 E0= -.10843097E+04  d E =-.401772E-17  mag=     3.9995
   1 F= -.10843480E+04 E0= -.10843480E+04  d E =-.151104E-14  mag=     4.0000
   1 F= -.10843656E+04 E0= -.10843656E+04  d E =-.117895E-16  mag=     4.0000
   1 F= -.10843848E+04 E0= -.10843848E+04  d E =-.621741E-18  mag=     4.0000
   1 F= -.10843993E+04 E0= -.10843993E+04  d E =-.617929E-20  mag=     4.0000
   1 F= -.10844190E+04 E0= -.10844190E+04  d E =-.300173E-18  mag=     4.0000
   1 F= -.10844304E+04 E0= -.10844304E+04  d E =-.631717E-19  mag=     4.0000
   1 F= -.10844395E+04 E0= -.10844395E+04  d E =-.285744E-20  mag=     4.0000
   1 F= -.10844317E+04 E0= -.10844317E+04  d E =-.589989E-11  mag=     4.0000
   1 F= -.10844481E+04 E0= -.10844481E+04  d E =-.230275E-12  mag=     4.0000
   1 F= -.10844525E+04 E0= -.10844525E+04  d E =-.280675E-19  mag=     4.0000
   1 F= -.10844680E+04 E0= -.10844680E+04  d E =-.168015E-77  mag=     4.0000
   1 F= -.10844711E+04 E0= -.10844711E+04  d E =-.127273E-11  mag=     4.0000
   1 F= -.10844798E+04 E0= -.10844798E+04  d E =-.489675E-20  mag=     4.0000
   1 F= -.10844766E+04 E0= -.10844766E+04  d E =-.456907E-78  mag=     4.0001
   1 F= -.10844839E+04 E0= -.10844839E+04  d E =-.724458E-11  mag=     4.0000
   1 F= -.10844799E+04 E0= -.10844799E+04  d E =-.492025E-15  mag=     3.9992
   1 F= -.10844901E+04 E0= -.10844901E+04  d E =-.253301E-11  mag=     4.0000
   1 F= -.10844732E+04 E0= -.10844732E+04  d E =-.384501E-11  mag=     3.9996
   1 F= -.10844908E+04 E0= -.10844908E+04  d E =-.792642E-12  mag=     4.0004
   1 F= -.10844172E+04 E0= -.10844172E+04  d E =-.550515E-17  mag=     4.0008
   1 F= -.10844961E+04 E0= -.10844961E+04  d E =-.298647E-11  mag=     3.9994

       N       E                     dE             d eps       ncg     rms          rms(c)
...
DAV:  26    -0.108450238180E+04    0.34452E-02   -0.31676E-02  1125   0.389E-01    0.461E-01
DAV:  27    -0.108449902926E+04    0.33525E-02   -0.44415E-03   915   0.256E-01    0.318E-01
DAV:  28    -0.108449717681E+04    0.18524E-02   -0.36102E-03  1050   0.215E-01    0.210E-01
DAV:  29    -0.108449605503E+04    0.11218E-02   -0.33405E-03  1065   0.245E-01    0.879E-02
DAV:  30    -0.108449609351E+04   -0.38487E-04   -0.20567E-03   960   0.102E-01    0.571E-02
DAV:  31    -0.108449608035E+04    0.13169E-04   -0.15934E-04   540   0.420E-02
   1 F= -.10844961E+04 E0= -.10844961E+04  d E =-.298647E-11  mag=     3.9994

  free  energy   TOTEN  =     -1084.49608035 eV
  energy  without entropy=    -1084.49608035  energy(sigma->0) =    -1084.49608035
```

It has 4 holes more than the nominal charges would give. It started from the perfect crystal's positions, with the bonds round one or two ions bent to hold the extra charge, slightly shaken. In 47 steps F fell by 5.59 eV, E0 ended at −1084.4961 eV, and the largest force ended at 0.087 eV/Å. The cell's moment is 4.00 μB, against 2.00 without the defect. The last 43 of those steps, a run of their own, and the second sampling of k took 77 min of wall time on 60 CPU cores.

Its atoms are H 1 to 56, Sc 57 to 58, Fe 59 to 60, Co 61, Ga 62 to 63 and Cs 64 to 95. These are the relaxed atoms nearest to the defect, and any others that moved far, with the moments that VASP found in their spheres.

| Atom | From the defect (Å) | Offset x, y, z (Å) | Moved (Å) | Moment (μB) |
|---|---|---|---|---|
| H39 | 1.98 | −1.21 −1.24 −0.95 | 0.47 | 0.00 |
| H43 | 2.00 | −0.01 −1.55 1.27 | 0.44 | 0.00 |
| H26 | 2.05 | 1.02 1.64 0.69 | 2.35 | 0.00 |
| H20 | 2.35 | 1.67 −1.39 −0.88 | 0.86 | 0.00 |
| H52 | 2.51 | 0.35 2.21 −1.14 | 1.12 | 0.00 |
| H30 | 2.61 | 1.34 1.76 1.38 | 1.14 | 0.00 |
| Sc57 | 2.64 | 0.17 −2.59 −0.47 | 0.19 | −0.01 |
| Cs84 | 3.15 | −2.64 1.26 −1.16 | 0.49 | 0.00 |
| Cs78 | 3.42 | −0.69 0.61 3.30 | 0.48 | 0.00 |
| Cs74 | 3.44 | 1.12 0.01 −3.25 | 0.89 | 0.00 |
| Cs81 | 3.49 | 3.03 −0.89 1.49 | 0.43 | 0.00 |
| Cs71 | 3.76 | −2.96 −1.74 1.52 | 0.28 | 0.00 |
| H21 | 3.79 | 1.67 −3.35 0.56 | 0.67 | 0.00 |
| H19 | 3.80 | 0.35 −2.87 −2.46 | 0.23 | 0.00 |
| H44 | 4.21 | −0.92 −4.00 0.97 | 0.35 | −0.02 |
| Cs79 | 4.26 | −0.60 4.12 0.88 | 0.41 | 0.00 |
| Cs66 | 4.28 | 3.17 2.68 −1.03 | 0.41 | 0.00 |
| H56 | 4.82 | 1.99 −0.03 4.39 | 0.64 | 0.00 |
| Cs88 | 4.96 | 1.16 −2.97 3.80 | 0.33 | 0.00 |
| H7 | 5.02 | −4.63 1.47 1.25 | 0.44 | 0.00 |
| Cs92 | 5.27 | −0.63 3.89 −3.49 | 0.50 | 0.00 |
| Cs75 | 5.37 | 3.95 −3.41 −1.29 | 0.80 | 0.00 |
| H37 | 5.39 | −2.87 4.35 −1.37 | 0.31 | 0.00 |
| H4 | 5.75 | −3.11 2.39 4.21 | 0.68 | 0.00 |
| Fe59 | 6.75 | 2.28 6.36 −0.18 | 0.17 | 2.16 |

These pairs are much closer than any of their kind in the perfect crystal: H–H at 0.77 Å.

VASP's levels round the last filled one were these, in eV.

```
 spin component 1
 k-point     1 :       0.2300   -0.2720    0.4170
  band No.  band energies     occupation
    205      -0.2156      1.00000
    206      -0.1882      1.00000
    207      -0.1826      1.00000
    208      -0.1050      1.00000
    209      -0.0145      1.00000
    210       0.0777      1.00000
    211       1.6710      0.00000
    212       1.9472      0.00000
    213       2.1596      0.00000
    214       2.2453      0.00000
    215       2.4937      0.00000
    216       2.8231      0.00000
 spin component 2
 k-point     1 :       0.2300   -0.2720    0.4170
  band No.  band energies     occupation
    201      -0.2137      1.00000
    202      -0.1873      1.00000
    203      -0.1807      1.00000
    204      -0.1042      1.00000
    205      -0.0141      1.00000
    206       0.0769      1.00000
    207       1.1033      0.00000
    208       1.2246      0.00000
    209       1.4936      0.00000
    210       1.6505      0.00000
    211       2.1980      0.00000
    212       2.3990      0.00000
```

The mean potential at the atoms differs from the perfect cell's so that +0.203 eV is added to each, and the perfect cell's highest filled level, 0.297 eV, is taken away. The shares are from VASP's projections on the atoms.

| Spin | Band | Level (eV) | Filling | Atoms spanned | Largest shares |
|---|---|---|---|---|---|
| up | 210 | −0.02 | 1.00 | 13.2 | H13 19%, H55 10%, H41 9% |
| up | 211 | 1.58 | 0.00 | 3.4 | Fe59 48%, Sc58 23%, H29 5% |
| up | 212 | 1.85 | 0.00 | 3.4 | Fe59 47%, Sc58 24%, H40 8% |
| up | 213 | 2.07 | 0.00 | 3.4 | Fe60 50%, Sc57 20%, H44 6% |
| up | 214 | 2.15 | 0.00 | 3.6 | Fe60 48%, Sc57 20%, H38 6% |
| down | 206 | −0.02 | 1.00 | 13.2 | H13 19%, H55 10%, H41 10% |
| down | 207 | 1.01 | 0.00 | 1.3 | Fe59 89%, Sc58 4% |
| down | 208 | 1.13 | 0.00 | 1.2 | Fe59 89%, Sc58 7% |
| down | 209 | 1.40 | 0.00 | 1.2 | Fe60 90%, Sc57 4% |
| down | 210 | 1.56 | 0.00 | 1.2 | Fe60 91%, Sc57 4% |
| down | 211 | 2.10 | 0.00 | 2.8 | Fe59 56%, Sc58 18%, Co61 10% |

An extra carrier sits on Fe59, 6.8 Å away, so this state is a polaron at a distance from the defect, and a nearer ion might bind it more strongly.

VASP's potentials at the atoms were these, in eV.

```
       1 -36.9612       2 -36.4697       3 -34.3939       4 -37.3087       5 -34.2898
       6 -37.2412       7 -34.3609       8 -37.2072       9 -34.5015      10 -37.9515
      11 -36.8808      12 -37.3126      13 -34.1142      14 -34.2413      15 -36.8831
      16 -37.8272      17 -37.2886      18 -34.2228      19 -34.9340      20 -34.9144
      21 -34.9801      22 -34.1282      23 -37.4412      24 -36.3999      25 -37.0278
      26 -39.7854      27 -34.3177      28 -34.2891      29 -37.5171      30 -39.6849
      31 -34.5098      32 -37.4648      33 -34.3702      34 -37.4417      35 -34.4363
      36 -37.3606      37 -34.3468      38 -37.3688      39 -35.0180      40 -37.5411
      41 -34.2190      42 -34.2413      43 -34.9217      44 -37.5102      45 -37.4540
      46 -34.3387      47 -35.6322      48 -36.8077      49 -35.7676      50 -34.3292
      51 -37.5864      52 -34.3906      53 -37.5742      54 -36.5140      55 -34.2906
      56 -34.3431      57 -53.8200      58 -54.6250      59 -54.7735      60 -54.3664
      61 -91.7852      62 -73.8405      63 -73.9856      64 -56.3326      65 -56.3741
      66 -56.4176      67 -56.1343      68 -55.8890      69 -56.3588      70 -55.9663
      71 -56.5239      72 -56.1559      73 -56.2522      74 -55.9918      75 -56.1113
      76 -56.4641      77 -56.3159      78 -56.2021      79 -56.4816      80 -56.3736
      81 -56.3840      82 -56.4273      83 -56.3637      84 -55.9344      85 -56.2960
      86 -55.9325      87 -56.5140      88 -55.9358      89 -56.5086      90 -56.0949
      91 -56.4840      92 -56.2468      93 -56.4695      94 -55.9807      95 -56.4893
```

Fe59, 6.8 Å away, lies 2.1 V from the far atoms' median, and its moment has gone from 1.20 to 2.16 μB, so it holds a carrier. So the alignment leaves out H10, H16, Fe59, H34, H40 and H53. Fe60, 5.1 Å away, lies 1.7 V from the far atoms' median, and its moment has gone from 1.20 to 2.17 μB, so it holds a carrier. So the alignment leaves out H1 and H25.

The point-charge model gives +0.154 eV for the images. Beyond 6.05 Å the 48 remaining far atoms' potentials differ from the model's by +0.137 V, with a scatter of 0.165 V. So E_corr = 0.154 − (+1)(0.137) = +0.018 eV.

E_defect − E_perfect = −1084.4961 − (−1099.7685) = 15.272 eV.

With the second sampling of k the same atoms gave this.

```
   1 F= -.10844906E+04 E0= -.10844906E+04  d E =-.489537E-25  mag=     4.0002
```

There the difference is −1084.4906 − (−1099.7644) = 15.274 eV. The error bar is √(0.001² + 0.165² + 0.006²), which is rounded to 0.17 eV.

Against the pure elements, with E_F = 0, E_f = 15.272 + (0.018) + (−13.017) + (+1)(0.310) = 2.58 ± 0.17 eV. It becomes 2.58 + (−1.08) = 1.50 eV when fixed by the rival phases.

##### Charge 0

VASP printed this energy after each step of the relaxation, in eV, and then these last iterations.

```
   1 F= -.10830460E+04 E0= -.10830460E+04  d E =-.145581E-12  mag=     3.0010
   1 F= -.10830773E+04 E0= -.10830773E+04  d E =-.108308E+04  mag=     3.0014
   2 F= -.10833025E+04 E0= -.10833025E+04  d E =-.108330E+04  mag=     3.0003
   3 F= -.10833378E+04 E0= -.10833378E+04  d E =-.108334E+04  mag=     2.9980
   4 F= -.10833753E+04 E0= -.10833753E+04  d E =-.108338E+04  mag=     3.0007
   5 F= -.10833808E+04 E0= -.10833808E+04  d E =-.108338E+04  mag=     3.0000
   6 F= -.10834045E+04 E0= -.10834045E+04  d E =-.108340E+04  mag=     3.0004
   7 F= -.10833988E+04 E0= -.10833988E+04  d E =-.108340E+04  mag=     3.0002
   8 F= -.10834166E+04 E0= -.10834166E+04  d E =-.108342E+04  mag=     3.0006
   9 F= -.10834182E+04 E0= -.10834182E+04  d E =-.108342E+04  mag=     2.9998
  10 F= -.10834245E+04 E0= -.10834245E+04  d E =-.108342E+04  mag=     3.0003
  11 F= -.10834250E+04 E0= -.10834250E+04  d E =-.108342E+04  mag=     2.9997
  12 F= -.10834283E+04 E0= -.10834283E+04  d E =-.108343E+04  mag=     3.0006
  13 F= -.10834295E+04 E0= -.10834295E+04  d E =-.108343E+04  mag=     3.0005
  14 F= -.10834332E+04 E0= -.10834332E+04  d E =-.108343E+04  mag=     3.0001
  15 F= -.10834325E+04 E0= -.10834325E+04  d E =-.108343E+04  mag=     3.0002
  16 F= -.10834359E+04 E0= -.10834359E+04  d E =-.108344E+04  mag=     2.9996
  17 F= -.10834368E+04 E0= -.10834368E+04  d E =-.108344E+04  mag=     3.0001
  18 F= -.10834395E+04 E0= -.10834395E+04  d E =-.108344E+04  mag=     2.9997
  19 F= -.10834403E+04 E0= -.10834403E+04  d E =-.108344E+04  mag=     3.0000
  20 F= -.10834437E+04 E0= -.10834437E+04  d E =-.108344E+04  mag=     3.0006
  21 F= -.10834432E+04 E0= -.10834432E+04  d E =-.108344E+04  mag=     2.9996
  22 F= -.10834475E+04 E0= -.10834475E+04  d E =-.108345E+04  mag=     3.0001
  23 F= -.10834479E+04 E0= -.10834479E+04  d E =-.108345E+04  mag=     2.9999
  24 F= -.10834521E+04 E0= -.10834521E+04  d E =-.108345E+04  mag=     2.9996
  25 F= -.10834546E+04 E0= -.10834546E+04  d E =-.108345E+04  mag=     3.0003
  26 F= -.10834573E+04 E0= -.10834573E+04  d E =-.108346E+04  mag=     2.9999
  27 F= -.10834590E+04 E0= -.10834590E+04  d E =-.108346E+04  mag=     3.0003
  28 F= -.10834614E+04 E0= -.10834614E+04  d E =-.108346E+04  mag=     2.9999
  29 F= -.10834601E+04 E0= -.10834601E+04  d E =-.108346E+04  mag=     3.0000
  30 F= -.10834638E+04 E0= -.10834638E+04  d E =-.108346E+04  mag=     2.9997
  31 F= -.10834633E+04 E0= -.10834633E+04  d E =-.108346E+04  mag=     2.9997
  32 F= -.10834656E+04 E0= -.10834656E+04  d E =-.108347E+04  mag=     3.0001
   1 F= -.10834661E+04 E0= -.10834661E+04  d E =-.253575E-17  mag=     3.0000
   1 F= -.10834017E+04 E0= -.10834017E+04  d E =-.283714E-13  mag=     3.0006
   1 F= -.10834660E+04 E0= -.10834660E+04  d E =-.145978E-17  mag=     3.0000

       N       E                     dE             d eps       ncg     rms          rms(c)
...
DAV:  11    -0.108346805300E+04    0.92180E-02   -0.19119E-02  1080   0.520E-01    0.278E-01
DAV:  12    -0.108346625791E+04    0.17951E-02   -0.28963E-02  1096   0.463E-01    0.164E-01
DAV:  13    -0.108346666204E+04   -0.40413E-03   -0.12798E-02   960   0.263E-01    0.104E-01
DAV:  14    -0.108346630921E+04    0.35283E-03   -0.18652E-03   984   0.148E-01    0.663E-02
DAV:  15    -0.108346609578E+04    0.21343E-03   -0.14203E-03   928   0.106E-01    0.458E-02
DAV:  16    -0.108346597344E+04    0.12234E-03   -0.64507E-04   688   0.818E-02
   1 F= -.10834660E+04 E0= -.10834660E+04  d E =-.145978E-17  mag=     3.0000

  free  energy   TOTEN  =     -1083.46597344 eV
  energy  without entropy=    -1083.46597344  energy(sigma->0) =    -1083.46597344
```

It has 3 holes more than the nominal charges would give. It started from PET-MAD's structure, slightly shaken. In 36 steps F fell by 0.42 eV, E0 ended at −1083.4660 eV, and the largest force ended at 0.044 eV/Å. The cell's moment is 3.00 μB, against 2.00 without the defect. The relaxation and the second sampling of k took 84 min of wall time on 16 CPU cores.

Its atoms are H 1 to 56, Sc 57 to 58, Fe 59 to 60, Co 61, Ga 62 to 63 and Cs 64 to 95. These are the relaxed atoms nearest to the defect, and any others that moved far, with the moments that VASP found in their spheres.

| Atom | From the defect (Å) | Offset x, y, z (Å) | Moved (Å) | Moment (μB) |
|---|---|---|---|---|
| H30 | 1.68 | −0.39 1.63 −0.12 | 1.84 | 0.00 |
| H20 | 1.70 | 1.19 −0.92 −0.80 | 0.23 | 0.00 |
| H26 | 2.04 | −1.17 1.33 1.01 | 0.65 | 0.00 |
| H52 | 2.08 | −0.02 1.90 −0.83 | 0.76 | 0.00 |
| H39 | 2.09 | −1.41 −1.22 −0.94 | 0.58 | 0.00 |
| H43 | 2.29 | 0.15 −1.87 1.31 | 0.75 | 0.00 |
| Sc57 | 2.58 | 0.06 −2.51 −0.60 | 0.06 | −0.01 |
| Cs71 | 3.46 | −2.75 −1.27 1.67 | 0.30 | 0.00 |
| Cs84 | 3.47 | −2.95 1.34 −1.24 | 0.14 | 0.00 |
| Cs81 | 3.49 | 3.13 −1.02 1.16 | 0.25 | 0.00 |
| Cs78 | 3.61 | −0.17 0.58 3.56 | 0.12 | 0.00 |
| H19 | 3.82 | 0.25 −2.76 −2.62 | 0.12 | 0.00 |
| Cs74 | 3.84 | 1.66 −0.25 −3.45 | 0.28 | 0.00 |
| H21 | 3.84 | 1.84 −3.36 −0.27 | 0.32 | 0.00 |
| H44 | 4.13 | −0.90 −3.94 0.87 | 0.34 | −0.02 |
| Cs79 | 4.35 | −0.55 4.13 1.25 | 0.44 | 0.00 |
| Fe60 | 5.09 | −1.69 −4.79 −0.20 | 0.27 | 2.16 |
| H27 | 5.25 | 0.87 3.29 4.00 | 0.34 | 0.00 |
| H25 | 6.31 | −2.47 −5.65 −1.31 | 0.31 | −0.02 |

These pairs are much closer than any of their kind in the perfect crystal: H–H at 0.84 Å.

VASP's levels round the last filled one were these, in eV.

```
 spin component 1
 k-point     1 :       0.2300   -0.2720    0.4170
  band No.  band energies     occupation
    205      -0.2170      1.00000
    206      -0.1967      1.00000
    207      -0.1525      1.00000
    208      -0.1273      1.00000
    209      -0.0879      1.00000
    210       0.0027      1.00000
    211       2.2147      0.00000
    212       2.2938      0.00000
    213       2.6061      0.00000
    214       2.6668      0.00000
    215       2.9157      0.00000
    216       3.0206      0.00000
 spin component 2
 k-point     1 :       0.2300   -0.2720    0.4170
  band No.  band energies     occupation
    202      -0.1580      1.00000
    203      -0.1278      1.00000
    204      -0.0884      1.00000
    205       0.0003      1.00000
    206       0.0761      1.00000
    207       0.2350      1.00000
    208       1.5341      0.00000
    209       1.7230      0.00000
    210       2.5398      0.00000
    211       2.6525      0.00000
    212       2.7010      0.00000
    213       2.8286      0.00000
```

The mean potential at the atoms differs from the perfect cell's so that +0.092 eV is added to each, and the perfect cell's highest filled level, 0.297 eV, is taken away. The shares are from VASP's projections on the atoms.

| Spin | Band | Level (eV) | Filling | Atoms spanned | Largest shares |
|---|---|---|---|---|---|
| up | 210 | −0.20 | 1.00 | 12.9 | H13 21%, H41 10%, H27 9% |
| up | 211 | 2.01 | 0.00 | 3.4 | Fe60 48%, Sc57 23%, H44 6% |
| up | 212 | 2.09 | 0.00 | 3.4 | Fe60 48%, Sc57 21%, H12 7% |
| down | 207 | 0.03 | 1.00 | 1.1 | Fe59 94% |
| down | 208 | 1.33 | 0.00 | 1.2 | Fe60 90%, Sc57 4% |
| down | 209 | 1.52 | 0.00 | 1.1 | Fe60 93%, Sc57 4% |

E_defect − E_perfect = −1083.4660 − (−1099.7685) = 16.303 eV.

With the second sampling of k the same atoms gave this.

```
   1 F= -.10834590E+04 E0= -.10834590E+04  d E =-.241871E-21  mag=     2.9999
```

There the difference is −1083.4590 − (−1099.7644) = 16.305 eV. The error bar is √(0.003² + 0.002²), which is rounded to 0.01 eV.

Against the pure elements, with E_F = 0, E_f = 16.303 + (−13.017) = 3.29 ± 0.01 eV. It becomes 3.29 + (−1.08) = 2.20 eV when fixed by the rival phases.

##### Charge −1

VASP printed this energy after each step of the relaxation, in eV, and then these last iterations.

```
   1 F= -.10774002E+04 E0= -.10774002E+04  d E =-.712376E-18  mag=     3.9976
   1 F= -.10785319E+04 E0= -.10785319E+04  d E =-.107853E+04  mag=    -0.0047
   2 F= -.10789259E+04 E0= -.10789259E+04  d E =-.107893E+04  mag=     0.0000
   3 F= -.10792915E+04 E0= -.10792915E+04  d E =-.107929E+04  mag=    -0.0064
   4 F= -.10794333E+04 E0= -.10794333E+04  d E =-.107943E+04  mag=     0.0095
   5 F= -.10795057E+04 E0= -.10795057E+04  d E =-.107951E+04  mag=    -0.0010
   6 F= -.10806767E+04 E0= -.10806767E+04  d E =-.108068E+04  mag=     2.0011
   7 F= -.10800395E+04 E0= -.10800395E+04  d E =-.108004E+04  mag=     2.0005
   8 F= -.10809785E+04 E0= -.10809785E+04  d E =-.108098E+04  mag=     2.0003
   9 F= -.10815557E+04 E0= -.10815557E+04  d E =-.108156E+04  mag=     2.0008
  10 F= -.10818695E+04 E0= -.10818695E+04  d E =-.108187E+04  mag=     1.9981
  11 F= -.10821851E+04 E0= -.10821851E+04  d E =-.108219E+04  mag=     1.9995
  12 F= -.10824080E+04 E0= -.10824080E+04  d E =-.108241E+04  mag=     1.9992
  13 F= -.10824857E+04 E0= -.10824857E+04  d E =-.108249E+04  mag=     1.9998
  14 F= -.10825471E+04 E0= -.10825471E+04  d E =-.108255E+04  mag=     1.9996
  15 F= -.10826283E+04 E0= -.10826283E+04  d E =-.108263E+04  mag=     2.0007
  16 F= -.10826557E+04 E0= -.10826557E+04  d E =-.108266E+04  mag=     2.0010
  17 F= -.10826933E+04 E0= -.10826933E+04  d E =-.108269E+04  mag=     2.0018
  18 F= -.10827123E+04 E0= -.10827123E+04  d E =-.108271E+04  mag=     1.9994
  19 F= -.10827368E+04 E0= -.10827368E+04  d E =-.108274E+04  mag=     2.0007
  20 F= -.10827511E+04 E0= -.10827511E+04  d E =-.108275E+04  mag=     1.9991
  21 F= -.10827680E+04 E0= -.10827680E+04  d E =-.108277E+04  mag=     1.9983
  22 F= -.10827861E+04 E0= -.10827861E+04  d E =-.108279E+04  mag=     2.0013
  23 F= -.10828004E+04 E0= -.10828004E+04  d E =-.108280E+04  mag=     1.9999
  24 F= -.10828119E+04 E0= -.10828119E+04  d E =-.108281E+04  mag=     2.0010
  25 F= -.10828173E+04 E0= -.10828173E+04  d E =-.108282E+04  mag=     2.0028
  26 F= -.10828252E+04 E0= -.10828252E+04  d E =-.108283E+04  mag=     1.9971
  27 F= -.10828294E+04 E0= -.10828294E+04  d E =-.108283E+04  mag=     2.0003
  28 F= -.10828329E+04 E0= -.10828329E+04  d E =-.108283E+04  mag=     2.0004
  29 F= -.10828352E+04 E0= -.10828352E+04  d E =-.108284E+04  mag=     2.0002
  30 F= -.10828365E+04 E0= -.10828365E+04  d E =-.108284E+04  mag=     1.9992
   1 F= -.10828376E+04 E0= -.10828376E+04  d E =-.141481E-58  mag=     2.0000

       N       E                     dE             d eps       ncg     rms          rms(c)
...
DAV:   4    -0.108283973690E+04    0.94538E-02   -0.17067E-01  1256   0.994E-01    0.282E-01
DAV:   5    -0.108284048200E+04   -0.74511E-03   -0.15086E-02  1064   0.306E-01    0.279E-01
DAV:   6    -0.108283914357E+04    0.13384E-02   -0.23873E-03   952   0.144E-01    0.174E-01
DAV:   7    -0.108283743456E+04    0.17090E-02   -0.42038E-03  1000   0.230E-01    0.593E-02
DAV:   8    -0.108283759037E+04   -0.15582E-03   -0.26464E-03  1048   0.108E-01    0.638E-02
DAV:   9    -0.108283759754E+04   -0.71614E-05   -0.92290E-05   544   0.395E-02
   1 F= -.10828376E+04 E0= -.10828376E+04  d E =-.141481E-58  mag=     2.0000

  free  energy   TOTEN  =     -1082.83759754 eV
  energy  without entropy=    -1082.83759754  energy(sigma->0) =    -1082.83759754
```

It has 2 holes more than the nominal charges would give. It started from the perfect crystal's positions, with the bonds round one or two ions bent to hold the extra charge, slightly shaken. In 32 steps F fell by 5.44 eV, E0 ended at −1082.8376 eV, and the largest force ended at 0.066 eV/Å. The cell's moment is 2.00 μB, against 2.00 without the defect. The relaxation and the second sampling of k took 69 min of wall time on 16 CPU cores.

Its atoms are H 1 to 56, Sc 57 to 58, Fe 59 to 60, Co 61, Ga 62 to 63 and Cs 64 to 95. These are the relaxed atoms nearest to the defect, and any others that moved far, with the moments that VASP found in their spheres.

| Atom | From the defect (Å) | Offset x, y, z (Å) | Moved (Å) | Moment (μB) |
|---|---|---|---|---|
| H43 | 1.90 | 0.07 −1.54 1.11 | 0.38 | 0.00 |
| H39 | 1.98 | −1.08 −1.26 −1.09 | 0.54 | 0.00 |
| H26 | 2.07 | 1.01 1.73 0.52 | 2.40 | 0.00 |
| H52 | 2.32 | 0.38 2.05 −1.01 | 0.98 | 0.00 |
| H30 | 2.55 | 1.35 1.76 1.24 | 1.07 | 0.00 |
| H20 | 2.65 | 1.71 −1.70 −1.09 | 1.20 | 0.00 |
| Sc57 | 2.85 | 0.13 −2.79 −0.56 | 0.24 | −0.02 |
| Cs84 | 3.10 | −2.59 1.25 −1.16 | 0.54 | 0.00 |
| Cs81 | 3.29 | 2.98 −0.80 1.15 | 0.31 | 0.00 |
| Cs78 | 3.32 | −0.69 0.65 3.18 | 0.58 | 0.00 |
| Cs74 | 3.41 | 1.11 −0.09 −3.22 | 0.85 | 0.00 |
| Cs71 | 3.66 | −2.86 −1.82 1.38 | 0.48 | 0.00 |
| H21 | 3.87 | 1.73 −3.43 0.46 | 0.56 | 0.00 |
| H19 | 3.97 | 0.21 −3.00 −2.60 | 0.32 | 0.00 |
| H38 | 4.14 | −1.91 −3.57 −0.87 | 0.37 | −0.01 |
| Cs79 | 4.32 | −0.50 4.21 0.87 | 0.47 | 0.00 |
| Cs66 | 4.38 | 3.14 2.86 −1.05 | 0.51 | 0.00 |
| H56 | 4.66 | 2.02 −0.05 4.20 | 0.54 | 0.00 |
| H7 | 4.99 | −4.59 1.51 1.23 | 0.45 | 0.00 |
| H6 | 5.13 | −0.15 −5.06 −0.79 | 0.35 | −0.01 |
| Fe60 | 5.17 | −1.60 −4.92 −0.06 | 0.31 | 1.19 |
| H22 | 5.51 | 5.04 −0.72 −2.10 | 0.35 | 0.00 |
| Cs75 | 5.57 | 4.16 −3.50 −1.21 | 0.56 | 0.00 |
| H4 | 5.82 | −2.96 2.47 4.36 | 0.48 | 0.00 |

These pairs are much closer than any of their kind in the perfect crystal: H–H at 0.80 Å.

VASP's levels round the last filled one were these, in eV.

```
 spin component 1
 k-point     1 :       0.2300   -0.2720    0.4170
  band No.  band energies     occupation
    205      -0.2639      1.00000
    206      -0.2265      1.00000
    207      -0.2100      1.00000
    208      -0.1607      1.00000
    209      -0.0914      1.00000
    210      -0.0593      1.00000
    211       2.5578      0.00000
    212       2.5927      0.00000
    213       2.8278      0.00000
    214       2.9245      0.00000
    215       2.9988      0.00000
    216       3.0539      0.00000
 spin component 2
 k-point     1 :       0.2300   -0.2720    0.4170
  band No.  band energies     occupation
    203      -0.1376      1.00000
    204      -0.0644      1.00000
    205       0.0009      1.00000
    206       0.1804      1.00000
    207       0.4065      1.00000
    208       0.5282      1.00000
    209       2.4903      0.00000
    210       2.6288      0.00000
    211       2.7783      0.00000
    212       2.8784      0.00000
    213       2.9560      0.00000
    214       3.0676      0.00000
```

The mean potential at the atoms differs from the perfect cell's so that +0.044 eV is added to each, and the perfect cell's highest filled level, 0.297 eV, is taken away. The shares are from VASP's projections on the atoms.

| Spin | Band | Level (eV) | Filling | Atoms spanned | Largest shares |
|---|---|---|---|---|---|
| up | 210 | −0.31 | 1.00 | 14.5 | H13 20%, H55 8%, H27 7% |
| up | 211 | 2.30 | 0.00 | 3.5 | Sc58 47%, Co61 21%, Fe59 17% |
| down | 207 | 0.15 | 1.00 | 1.1 | Fe60 94% |
| down | 208 | 0.27 | 1.00 | 1.1 | Fe60 95% |
| down | 209 | 2.24 | 0.00 | 2.6 | Fe59 52%, Sc58 31%, Co61 8% |

VASP's potentials at the atoms were these, in eV.

```
       1 -35.8624       2 -36.4051       3 -34.4416       4 -37.4767       5 -34.4105
       6 -36.0849       7 -34.4979       8 -37.3395       9 -34.6608      10 -36.7839
      11 -36.8149      12 -36.0183      13 -34.2012      14 -34.3861      15 -36.7975
      16 -36.7380      17 -37.4376      18 -34.3388      19 -34.7336      20 -34.6744
      21 -34.8021      22 -34.3681      23 -37.6501      24 -36.3540      25 -35.7535
      26 -39.5269      27 -34.4245      28 -34.3957      29 -36.1662      30 -39.1924
      31 -34.5643      32 -37.6329      33 -34.5016      34 -36.5360      35 -34.5333
      36 -37.5552      37 -34.4782      38 -36.3297      39 -34.7942      40 -36.2867
      41 -34.3587      42 -34.3521      43 -34.7490      44 -36.3131      45 -37.6256
      46 -34.4738      47 -35.4860      48 -36.7095      49 -35.5235      50 -34.4777
      51 -37.7553      52 -34.7797      53 -36.0676      54 -36.4176      55 -34.4384
      56 -34.4456      57 -53.4167      58 -54.2350      59 -52.6957      60 -52.3440
      61 -91.6715      62 -73.9995      63 -74.1645      64 -56.4745      65 -56.4238
      66 -56.3965      67 -56.1926      68 -56.0323      69 -56.4900      70 -56.0645
      71 -56.4872      72 -56.2555      73 -56.1980      74 -56.0024      75 -56.2530
      76 -56.5733      77 -56.5176      78 -56.3851      79 -56.4230      80 -56.4913
      81 -56.4249      82 -56.4347      83 -56.5207      84 -56.0909      85 -56.2953
      86 -55.9764      87 -56.5776      88 -55.9179      89 -56.4253      90 -56.2710
      91 -56.4990      92 -56.3954      93 -56.6199      94 -56.1713      95 -56.4247
```

The point-charge model gives +0.154 eV for the images. Beyond 6.05 Å the 55 far atoms' potentials differ from the model's by +0.060 V, with a scatter of 0.090 V. So E_corr = 0.154 − (−1)(0.060) = +0.214 eV.

E_defect − E_perfect = −1082.8376 − (−1099.7685) = 16.931 eV.

With the second sampling of k the same atoms gave this.

```
   1 F= -.10828308E+04 E0= -.10828308E+04  d E =-.228190E-11  mag=     2.0004
```

There the difference is −1082.8308 − (−1099.7644) = 16.934 eV. The error bar is √(0.003² + 0.090² + 0.003²), which is rounded to 0.09 eV.

Against the pure elements, with E_F = 0, E_f = 16.931 + (0.214) + (−13.017) + (−1)(0.310) = 3.82 ± 0.09 eV. It becomes 3.82 + (−1.08) = 2.74 eV when fixed by the rival phases.

##### Charge −2

VASP printed this energy after each step of the relaxation, in eV, and then these last iterations.

```
   1 F= -.10755147E+04 E0= -.10755147E+04  d E =-.106123E-16  mag=     3.0014
   1 F= -.10762709E+04 E0= -.10762709E+04  d E =-.107627E+04  mag=     0.9986
   2 F= -.10767614E+04 E0= -.10767614E+04  d E =-.107676E+04  mag=     1.0004
   3 F= -.10773386E+04 E0= -.10773386E+04  d E =-.107734E+04  mag=     1.0002
   4 F= -.10783541E+04 E0= -.10783541E+04  d E =-.107835E+04  mag=     1.0002
   5 F= -.10790903E+04 E0= -.10790903E+04  d E =-.107909E+04  mag=     1.0002
   6 F= -.10783215E+04 E0= -.10783215E+04  d E =-.107832E+04  mag=     0.9998
   7 F= -.10794943E+04 E0= -.10794943E+04  d E =-.107949E+04  mag=     1.0002
   8 F= -.10800249E+04 E0= -.10800249E+04  d E =-.108002E+04  mag=     1.0000
   9 F= -.10803336E+04 E0= -.10803336E+04  d E =-.108033E+04  mag=     1.0000
  10 F= -.10803872E+04 E0= -.10803872E+04  d E =-.108039E+04  mag=     0.9999
  11 F= -.10804486E+04 E0= -.10804486E+04  d E =-.108045E+04  mag=     1.0004
  12 F= -.10804536E+04 E0= -.10804536E+04  d E =-.108045E+04  mag=     1.0001
  13 F= -.10804977E+04 E0= -.10804977E+04  d E =-.108050E+04  mag=     1.0000
  14 F= -.10805158E+04 E0= -.10805158E+04  d E =-.108052E+04  mag=     1.0000
  15 F= -.10805522E+04 E0= -.10805522E+04  d E =-.108055E+04  mag=     1.0000
  16 F= -.10805692E+04 E0= -.10805692E+04  d E =-.108057E+04  mag=     1.0000
  17 F= -.10805884E+04 E0= -.10805884E+04  d E =-.108059E+04  mag=     0.9999
  18 F= -.10805993E+04 E0= -.10805993E+04  d E =-.108060E+04  mag=     1.0000
  19 F= -.10806098E+04 E0= -.10806098E+04  d E =-.108061E+04  mag=     1.0000
  20 F= -.10806158E+04 E0= -.10806158E+04  d E =-.108062E+04  mag=     0.9999
  21 F= -.10806208E+04 E0= -.10806208E+04  d E =-.108062E+04  mag=     1.0001
  22 F= -.10806265E+04 E0= -.10806265E+04  d E =-.108063E+04  mag=     1.0000
  23 F= -.10806305E+04 E0= -.10806305E+04  d E =-.108063E+04  mag=     1.0001
  24 F= -.10806357E+04 E0= -.10806357E+04  d E =-.108064E+04  mag=     0.9999
  25 F= -.10806416E+04 E0= -.10806416E+04  d E =-.108064E+04  mag=     0.9998
  26 F= -.10806474E+04 E0= -.10806474E+04  d E =-.108065E+04  mag=     1.0000
  27 F= -.10806531E+04 E0= -.10806531E+04  d E =-.108065E+04  mag=     0.9999
  28 F= -.10806594E+04 E0= -.10806594E+04  d E =-.108066E+04  mag=     1.0000
  29 F= -.10806657E+04 E0= -.10806657E+04  d E =-.108067E+04  mag=     1.0001
  30 F= -.10806751E+04 E0= -.10806751E+04  d E =-.108068E+04  mag=     1.0002
  31 F= -.10806793E+04 E0= -.10806793E+04  d E =-.108068E+04  mag=     0.9999
  32 F= -.10806836E+04 E0= -.10806836E+04  d E =-.108068E+04  mag=     0.9999
  33 F= -.10806864E+04 E0= -.10806864E+04  d E =-.108069E+04  mag=     1.0001
  34 F= -.10806915E+04 E0= -.10806915E+04  d E =-.108069E+04  mag=     1.0000
  35 F= -.10806940E+04 E0= -.10806940E+04  d E =-.108069E+04  mag=     1.0000
  36 F= -.10806995E+04 E0= -.10806995E+04  d E =-.108070E+04  mag=     1.0000
  37 F= -.10807043E+04 E0= -.10807043E+04  d E =-.108070E+04  mag=     0.9999
  38 F= -.10807117E+04 E0= -.10807117E+04  d E =-.108071E+04  mag=     1.0000
  39 F= -.10807175E+04 E0= -.10807175E+04  d E =-.108072E+04  mag=     1.0000
  40 F= -.10807205E+04 E0= -.10807205E+04  d E =-.108072E+04  mag=     1.0001
  41 F= -.10807231E+04 E0= -.10807231E+04  d E =-.108072E+04  mag=     0.9999
   1 F= -.10807244E+04 E0= -.10807244E+04  d E =-.101404E-48  mag=     1.0000
   1 F= -.10806689E+04 E0= -.10806689E+04  d E =-.861208E-62  mag=     1.0000
   1 F= -.10807234E+04 E0= -.10807234E+04  d E =-.336663E-57  mag=     1.0000

       N       E                     dE             d eps       ncg     rms          rms(c)
...
DAV:  11    -0.108072497084E+04    0.71833E-02   -0.33875E-02   968   0.523E-01    0.177E-01
DAV:  12    -0.108072453092E+04    0.43992E-03   -0.23228E-02  1168   0.345E-01    0.122E-01
DAV:  13    -0.108072384475E+04    0.68617E-03   -0.33637E-03  1136   0.190E-01    0.880E-02
DAV:  14    -0.108072363522E+04    0.20953E-03   -0.17567E-03   992   0.109E-01    0.639E-02
DAV:  15    -0.108072340007E+04    0.23515E-03   -0.56064E-04   664   0.980E-02    0.321E-02
DAV:  16    -0.108072339319E+04    0.68811E-05   -0.66131E-04   664   0.709E-02
   1 F= -.10807234E+04 E0= -.10807234E+04  d E =-.336663E-57  mag=     1.0000

  free  energy   TOTEN  =     -1080.72339319 eV
  energy  without entropy=    -1080.72339319  energy(sigma->0) =    -1080.72339319
```

It has 1 hole more than the nominal charges would give. It started from the perfect crystal's positions, with the bonds round one or two ions bent to hold the extra charge, slightly shaken. In 45 steps F fell by 5.21 eV, E0 ended at −1080.7234 eV, and the largest force ended at 0.043 eV/Å. The cell's moment is 1.00 μB, against 2.00 without the defect. The relaxation and the second sampling of k took 134 min of wall time on 16 CPU cores.

Its atoms are H 1 to 56, Sc 57 to 58, Fe 59 to 60, Co 61, Ga 62 to 63 and Cs 64 to 95. These are the relaxed atoms nearest to the defect, and any others that moved far, with the moments that VASP found in their spheres.

| Atom | From the defect (Å) | Offset x, y, z (Å) | Moved (Å) | Moment (μB) |
|---|---|---|---|---|
| H30 | 1.35 | −0.25 1.27 0.36 | 1.37 | 0.00 |
| H26 | 1.63 | −0.74 1.10 0.95 | 0.56 | 0.00 |
| H43 | 1.93 | 0.12 −1.63 1.04 | 0.50 | 0.00 |
| H39 | 1.96 | −0.98 −1.25 −1.15 | 0.59 | 0.00 |
| H52 | 2.16 | 0.65 1.83 −0.94 | 0.93 | 0.00 |
| Cs81 | 2.72 | 2.63 −0.26 0.65 | 1.04 | 0.00 |
| H20 | 2.91 | 1.75 −1.92 −1.32 | 1.50 | 0.00 |
| Sc57 | 2.94 | 0.16 −2.87 −0.64 | 0.35 | −0.02 |
| Cs84 | 3.19 | −2.64 1.29 −1.25 | 0.46 | 0.00 |
| Cs71 | 3.49 | −2.72 −1.69 1.40 | 0.48 | 0.00 |
| Cs74 | 3.52 | 1.17 −0.15 −3.32 | 0.75 | 0.00 |
| Cs78 | 3.71 | −0.35 0.49 3.66 | 0.14 | 0.00 |
| H21 | 3.92 | 1.77 −3.47 0.38 | 0.50 | 0.00 |
| H19 | 4.08 | 0.11 −3.06 −2.70 | 0.46 | 0.00 |
| H38 | 4.14 | −1.90 −3.57 −0.88 | 0.40 | −0.01 |
| H44 | 4.17 | −0.74 −4.00 0.93 | 0.34 | −0.01 |
| Cs79 | 4.28 | −0.30 4.18 0.88 | 0.46 | 0.00 |
| H56 | 4.62 | 2.48 −0.21 3.90 | 0.31 | 0.00 |
| Cs66 | 4.67 | 3.22 3.19 −1.13 | 0.82 | 0.00 |
| H7 | 5.00 | −4.62 1.50 1.17 | 0.42 | 0.00 |
| H27 | 5.11 | 0.74 3.21 3.91 | 0.31 | 0.00 |
| Fe60 | 5.18 | −1.59 −4.93 −0.07 | 0.34 | 1.19 |
| H6 | 5.19 | −0.17 −5.11 −0.84 | 0.40 | −0.01 |
| Cs75 | 5.73 | 4.38 −3.53 −1.04 | 0.32 | 0.00 |
| Fe59 | 6.87 | 2.24 6.49 −0.05 | 0.23 | 0.00 |

These pairs are much closer than any of their kind in the perfect crystal: H–H at 0.79 Å.

VASP's levels round the last filled one were these, in eV.

```
 spin component 1
 k-point     1 :       0.2300   -0.2720    0.4170
  band No.  band energies     occupation
    205      -0.0652      1.00000
    206      -0.0416      1.00000
    207      -0.0260      1.00000
    208       0.8863      1.00000
    209       1.1389      1.00000
    210       1.1631      1.00000
    211       2.7712      0.00000
    212       2.8359      0.00000
    213       2.9497      0.00000
    214       2.9955      0.00000
    215       3.0417      0.00000
    216       3.1038      0.00000
 spin component 2
 k-point     1 :       0.2300   -0.2720    0.4170
  band No.  band energies     occupation
    204      -0.0395      1.00000
    205       0.3374      1.00000
    206       0.4597      1.00000
    207       0.8860      1.00000
    208       1.1381      1.00000
    209       1.1629      1.00000
    210       2.7967      0.00000
    211       2.8225      0.00000
    212       2.8647      0.00000
    213       2.9857      0.00000
    214       3.0531      0.00000
    215       3.1115      0.00000
```

The mean potential at the atoms differs from the perfect cell's so that −0.026 eV is added to each, and the perfect cell's highest filled level, 0.297 eV, is taken away. The shares are from VASP's projections on the atoms.

| Spin | Band | Level (eV) | Filling | Atoms spanned | Largest shares |
|---|---|---|---|---|---|
| up | 208 | 0.56 | 1.00 | 1.2 | Fe59 92%, Sc58 5% |
| up | 209 | 0.82 | 1.00 | 1.1 | Fe59 96% |
| up | 210 | 0.84 | 1.00 | 1.1 | Fe59 96% |
| up | 211 | 2.45 | 0.00 | 4.4 | Co61 43%, Sc58 16%, Fe60 11% |
| down | 206 | 0.14 | 1.00 | 1.1 | Fe60 95% |
| down | 207 | 0.56 | 1.00 | 1.2 | Fe59 92%, Sc58 5% |
| down | 208 | 0.82 | 1.00 | 1.1 | Fe59 96% |
| down | 209 | 0.84 | 1.00 | 1.1 | Fe59 96% |
| down | 210 | 2.47 | 0.00 | 3.6 | Co61 46%, Sc58 24%, Fe59 4% |

But the nominal charges don't describe this state. The highest filled orbital is led by Fe59, where an electron's potential energy has changed by +1.5 eV, so that ion has been reduced.

VASP's potentials at the atoms were these, in eV.

```
       1 -35.9410       2 -36.2644       3 -34.3042       4 -37.5923       5 -34.4572
       6 -36.1778       7 -34.5711       8 -37.4903       9 -34.7422      10 -35.8870
      11 -36.6300      12 -36.1002      13 -34.2876      14 -34.3874      15 -36.6254
      16 -35.8296      17 -37.5557      18 -34.4065      19 -34.7779      20 -34.7337
      21 -34.8063      22 -34.4522      23 -37.7484      24 -36.2114      25 -35.8370
      26 -39.1946      27 -34.4449      28 -34.4824      29 -35.1012      30 -39.4862
      31 -34.6202      32 -37.7553      33 -34.5779      34 -35.6859      35 -34.5375
      36 -37.6368      37 -34.5614      38 -36.3894      39 -34.8382      40 -35.0868
      41 -34.3712      42 -34.4629      43 -34.8013      44 -36.3704      45 -37.7443
      46 -34.4884      47 -35.2206      48 -36.4854      49 -35.2553      50 -34.5693
      51 -37.8687      52 -34.9292      53 -34.9538      54 -36.2610      55 -34.5371
      56 -34.4641      57 -53.4243      58 -53.7122      59 -51.0888      60 -52.4185
      61 -91.4910      62 -74.1244      63 -74.2675      64 -56.5880      65 -56.4266
      66 -56.2897      67 -56.3044      68 -56.0435      69 -56.4908      70 -55.8599
      71 -56.5926      72 -56.2674      73 -56.1928      74 -56.1507      75 -56.2065
      76 -56.6193      77 -56.5117      78 -56.5337      79 -56.1828      80 -56.4062
      81 -56.4365      82 -56.4541      83 -56.5650      84 -56.2407      85 -56.3250
      86 -55.9934      87 -56.4494      88 -55.8783      89 -56.2441      90 -56.3267
      91 -56.5468      92 -56.4520      93 -56.6902      94 -56.2313      95 -56.5049
```

Fe59, 6.9 Å away, lies 1.6 V from the far atoms' median, and its moment has gone from 1.20 to 0.00 μB, so it holds a carrier. So the alignment leaves out H10, H16, Fe59, H34 and H40.

The point-charge model gives +0.616 eV for the images. Beyond 6.05 Å the 50 remaining far atoms' potentials differ from the model's by −0.017 V, with a scatter of 0.167 V. So E_corr = 0.616 − (−2)(−0.017) = +0.582 eV.

E_defect − E_perfect = −1080.7234 − (−1099.7685) = 19.045 eV.

With the second sampling of k the same atoms gave this.

```
   1 F= -.10807177E+04 E0= -.10807177E+04  d E =-.285961E-48  mag=     1.0004
```

There the difference is −1080.7177 − (−1099.7644) = 19.047 eV. The error bar is √(0.002² + 0.334² + 0.004²), which is rounded to 0.34 eV.

Against the pure elements, with E_F = 0, E_f = 19.045 + (0.582) + (−13.017) + (−2)(0.310) = 5.99 ± 0.34 eV. It becomes 5.99 + (−1.08) = 4.91 eV when fixed by the rival phases.

##### Charge −3

VASP printed this energy after each step of the relaxation, in eV, and then these last iterations.

```
   1 F= -.10737650E+04 E0= -.10737650E+04  d E =-.752730E-08  mag=     2.0000
   1 F= -.10753499E+04 E0= -.10753499E+04  d E =-.107535E+04  mag=     2.0000
   2 F= -.10759242E+04 E0= -.10759242E+04  d E =-.107592E+04  mag=     2.0000
   3 F= -.10763804E+04 E0= -.10763804E+04  d E =-.107638E+04  mag=     2.0000
   4 F= -.10766412E+04 E0= -.10766412E+04  d E =-.107664E+04  mag=     2.0000
   5 F= -.10767773E+04 E0= -.10767773E+04  d E =-.107678E+04  mag=     2.0000
   6 F= -.10768351E+04 E0= -.10768351E+04  d E =-.107684E+04  mag=     2.0000
   7 F= -.10768750E+04 E0= -.10768750E+04  d E =-.107688E+04  mag=     2.0000
   8 F= -.10769003E+04 E0= -.10769003E+04  d E =-.107690E+04  mag=     2.0000
   9 F= -.10769683E+04 E0= -.10769683E+04  d E =-.107697E+04  mag=     2.0000
  10 F= -.10771631E+04 E0= -.10771631E+04  d E =-.107716E+04  mag=     2.0000
  11 F= -.10775042E+04 E0= -.10775042E+04  d E =-.107750E+04  mag=     2.0000
  12 F= -.10772418E+04 E0= -.10772418E+04  d E =-.107724E+04  mag=     2.0000
  13 F= -.10776354E+04 E0= -.10776354E+04  d E =-.107764E+04  mag=     2.0000
  14 F= -.10777348E+04 E0= -.10777348E+04  d E =-.107773E+04  mag=     2.0000
  15 F= -.10779274E+04 E0= -.10779274E+04  d E =-.107793E+04  mag=     2.0000
  16 F= -.10779238E+04 E0= -.10779238E+04  d E =-.107792E+04  mag=     2.0000
  17 F= -.10779913E+04 E0= -.10779913E+04  d E =-.107799E+04  mag=     2.0000
  18 F= -.10779888E+04 E0= -.10779888E+04  d E =-.107799E+04  mag=     2.0000
  19 F= -.10780254E+04 E0= -.10780254E+04  d E =-.107803E+04  mag=     2.0000
  20 F= -.10780236E+04 E0= -.10780236E+04  d E =-.107802E+04  mag=     2.0000
  21 F= -.10780374E+04 E0= -.10780374E+04  d E =-.107804E+04  mag=     2.0000
  22 F= -.10780378E+04 E0= -.10780378E+04  d E =-.107804E+04  mag=     2.0000
  23 F= -.10780497E+04 E0= -.10780497E+04  d E =-.107805E+04  mag=     2.0000
  24 F= -.10780516E+04 E0= -.10780516E+04  d E =-.107805E+04  mag=     2.0000
  25 F= -.10780646E+04 E0= -.10780646E+04  d E =-.107806E+04  mag=     2.0000
  26 F= -.10780707E+04 E0= -.10780707E+04  d E =-.107807E+04  mag=     2.0000
  27 F= -.10780792E+04 E0= -.10780792E+04  d E =-.107808E+04  mag=     2.0000
  28 F= -.10780882E+04 E0= -.10780882E+04  d E =-.107809E+04  mag=     2.0000
  29 F= -.10780914E+04 E0= -.10780914E+04  d E =-.107809E+04  mag=     2.0000
  30 F= -.10780998E+04 E0= -.10780998E+04  d E =-.107810E+04  mag=     2.0000
  31 F= -.10781050E+04 E0= -.10781050E+04  d E =-.107810E+04  mag=     2.0000
  32 F= -.10781179E+04 E0= -.10781179E+04  d E =-.107812E+04  mag=     2.0000
  33 F= -.10781026E+04 E0= -.10781026E+04  d E =-.107810E+04  mag=     2.0000
  34 F= -.10781228E+04 E0= -.10781228E+04  d E =-.107812E+04  mag=     2.0000
  35 F= -.10780771E+04 E0= -.10780771E+04  d E =-.107808E+04  mag=     2.0000
  36 F= -.10781325E+04 E0= -.10781325E+04  d E =-.107813E+04  mag=     2.0000
  37 F= -.10781285E+04 E0= -.10781285E+04  d E =-.107813E+04  mag=     2.0000
  38 F= -.10781395E+04 E0= -.10781395E+04  d E =-.107814E+04  mag=     2.0000
  39 F= -.10781313E+04 E0= -.10781313E+04  d E =-.107813E+04  mag=     2.0000
  40 F= -.10781392E+04 E0= -.10781392E+04  d E =-.107814E+04  mag=     2.0000
  41 F= -.10780123E+04 E0= -.10780123E+04  d E =-.107801E+04  mag=     2.0000
  42 F= -.10781411E+04 E0= -.10781411E+04  d E =-.107814E+04  mag=     2.0000
  43 F= -.10781167E+04 E0= -.10781167E+04  d E =-.107812E+04  mag=     2.0000
  44 F= -.10781433E+04 E0= -.10781433E+04  d E =-.107814E+04  mag=     2.0000
  45 F= -.10781366E+04 E0= -.10781366E+04  d E =-.107814E+04  mag=     2.0000
   1 F= -.10781377E+04 E0= -.10781377E+04  d E =-.695845E-58  mag=     2.0000

       N       E                     dE             d eps       ncg     rms          rms(c)
DAV:   1    -0.107813769965E+04   -0.10781E+04   -0.11161E-04   496   0.264E-02    0.275E-02
DAV:   2    -0.107813770317E+04   -0.35118E-05   -0.38161E-05   496   0.201E-02    0.119E-02
DAV:   3    -0.107813770513E+04   -0.19633E-05   -0.20088E-05   448   0.124E-02
   1 F= -.10781377E+04 E0= -.10781377E+04  d E =-.695845E-58  mag=     2.0000

  free  energy   TOTEN  =     -1078.13770513 eV
  energy  without entropy=    -1078.13770513  energy(sigma->0) =    -1078.13770513
```

At this charge every ion could keep its nominal one. It started from the perfect crystal's positions, slightly shaken. In 47 steps F fell by 4.37 eV, E0 ended at −1078.1377 eV, and the largest force ended at 0.125 eV/Å. The cell's moment is 2.00 μB, against 2.00 without the defect. The relaxation and the second sampling of k took 154 min of wall time on 16 CPU cores.

Its atoms are H 1 to 56, Sc 57 to 58, Fe 59 to 60, Co 61, Ga 62 to 63 and Cs 64 to 95. These are the relaxed atoms nearest to the defect, and any others that moved far, with the moments that VASP found in their spheres.

| Atom | From the defect (Å) | Offset x, y, z (Å) | Moved (Å) | Moment (μB) |
|---|---|---|---|---|
| H26 | 1.41 | −0.57 1.28 0.14 | 1.05 | 0.03 |
| H52 | 1.59 | −0.11 1.51 −0.51 | 0.58 | 0.01 |
| H43 | 1.89 | 0.19 −1.62 0.96 | 0.52 | 0.00 |
| H39 | 2.00 | −0.97 −1.25 −1.22 | 0.64 | 0.00 |
| H20 | 2.90 | 1.82 −1.85 −1.30 | 1.47 | 0.00 |
| Sc57 | 2.95 | 0.20 −2.86 −0.68 | 0.37 | −0.02 |
| H30 | 3.07 | 1.78 2.01 1.49 | 1.55 | 0.00 |
| Cs81 | 3.14 | 2.95 −0.57 0.92 | 0.52 | 0.00 |
| Cs78 | 3.31 | −0.28 0.76 3.20 | 0.47 | 0.01 |
| Cs71 | 3.33 | −2.65 −1.55 1.30 | 0.57 | 0.01 |
| Cs84 | 3.46 | −2.89 1.33 −1.38 | 0.23 | 0.02 |
| Cs74 | 3.57 | 1.17 −0.15 −3.37 | 0.74 | 0.01 |
| H21 | 3.98 | 1.79 −3.53 0.33 | 0.50 | 0.00 |
| H19 | 4.10 | 0.15 −3.06 −2.73 | 0.45 | 0.00 |
| H38 | 4.12 | −1.89 −3.54 −0.91 | 0.37 | −0.01 |
| H44 | 4.12 | −0.75 −3.95 0.90 | 0.30 | −0.01 |
| Cs79 | 4.21 | −0.26 4.10 0.90 | 0.41 | 0.01 |
| Cs66 | 4.35 | 3.07 2.95 −0.89 | 0.51 | 0.01 |
| H6 | 5.17 | −0.18 −5.10 −0.85 | 0.38 | −0.01 |
| Cs92 | 5.33 | −0.14 3.93 −3.59 | 0.42 | 0.01 |
| H27 | 5.41 | 0.05 3.53 4.11 | 0.48 | 0.00 |
| H22 | 5.48 | 5.05 −0.72 −2.00 | 0.34 | 0.00 |
| H4 | 5.61 | −3.10 2.26 4.09 | 0.86 | 0.00 |
| H35 | 5.73 | 5.31 1.79 1.17 | 0.37 | 0.00 |

These pairs are much closer than any of their kind in the perfect crystal: H–H at 0.83 Å.

VASP's levels round the last filled one were these, in eV.

```
 spin component 1
 k-point     1 :       0.2300   -0.2720    0.4170
  band No.  band energies     occupation
    206      -0.0984      1.00000
    207      -0.0628      1.00000
    208       0.9039      1.00000
    209       1.1553      1.00000
    210       1.1849      1.00000
    211       2.1434      1.00000
    212       2.7426      0.00000
    213       2.8094      0.00000
    214       2.8989      0.00000
    215       2.9659      0.00000
    216       3.0270      0.00000
    217       3.0725      0.00000
 spin component 2
 k-point     1 :       0.2300   -0.2720    0.4170
  band No.  band energies     occupation
    204      -0.0660      1.00000
    205       0.2558      1.00000
    206       0.3789      1.00000
    207       0.9107      1.00000
    208       1.1600      1.00000
    209       1.1868      1.00000
    210       2.7440      0.00000
    211       2.7813      0.00000
    212       2.8325      0.00000
    213       2.9352      0.00000
    214       3.0405      0.00000
    215       3.0894      0.00000
```

The mean potential at the atoms differs from the perfect cell's so that −0.029 eV is added to each, and the perfect cell's highest filled level, 0.297 eV, is taken away. The shares are from VASP's projections on the atoms.

| Spin | Band | Level (eV) | Filling | Atoms spanned | Largest shares |
|---|---|---|---|---|---|
| up | 208 | 0.58 | 1.00 | 1.2 | Fe59 92%, Sc58 5% |
| up | 209 | 0.83 | 1.00 | 1.1 | Fe59 96% |
| up | 210 | 0.86 | 1.00 | 1.1 | Fe59 96% |
| up | 211 | 1.82 | 1.00 | 10 | H26 18%, H52 13%, Cs84 12% |
| up | 212 | 2.42 | 0.00 | 4.7 | Co61 41%, Fe60 16%, Sc58 13% |
| down | 207 | 0.58 | 1.00 | 1.2 | Fe59 92%, Sc58 5% |
| down | 208 | 0.83 | 1.00 | 1.1 | Fe59 96% |
| down | 209 | 0.86 | 1.00 | 1.1 | Fe59 96% |
| down | 210 | 2.42 | 0.00 | 1.7 | Fe60 77%, Sc57 6%, Co61 3% |

VASP's potentials at the atoms were these, in eV.

```
       1 -36.0461       2 -36.3314       3 -34.3741       4 -37.5277       5 -34.4403
       6 -36.2881       7 -34.6068       8 -37.5042       9 -34.7951      10 -35.8849
      11 -36.6892      12 -36.1804      13 -34.3079      14 -34.3681      15 -36.7111
      16 -35.8746      17 -37.4433      18 -34.5197      19 -34.8928      20 -34.7154
      21 -34.8473      22 -34.4685      23 -37.7170      24 -36.3055      25 -35.9372
      26 -38.2395      27 -34.2271      28 -34.6114      29 -35.0642      30 -34.1230
      31 -34.7333      32 -37.7932      33 -34.7042      34 -35.7236      35 -34.5008
      36 -37.6778      37 -34.6073      38 -36.4831      39 -34.8149      40 -35.0415
      41 -34.4561      42 -34.5368      43 -34.7920      44 -36.4565      45 -37.7458
      46 -34.5595      47 -35.2183      48 -36.5583      49 -35.3276      50 -34.6963
      51 -37.8910      52 -38.2436      53 -34.9470      54 -36.3476      55 -34.6825
      56 -34.4117      57 -53.5108      58 -53.6963      59 -51.0707      60 -52.4983
      61 -91.5523      62 -74.0919      63 -74.2915      64 -56.6805      65 -56.5436
      66 -56.2712      67 -56.3587      68 -56.0886      69 -56.3514      70 -55.8785
      71 -56.5685      72 -56.3584      73 -56.3143      74 -56.1936      75 -56.2548
      76 -56.6767      77 -56.5542      78 -56.0372      79 -56.0099      80 -56.2919
      81 -56.3268      82 -56.5082      83 -56.4616      84 -56.2086      85 -56.4816
      86 -56.1523      87 -56.4545      88 -55.9896      89 -56.3025      90 -56.3570
      91 -56.5796      92 -56.5394      93 -56.7779      94 -56.3445      95 -56.6065
```

Fe59, 6.9 Å away, lies 1.7 V from the far atoms' median, and its moment has gone from 1.20 to 0.00 μB, so it holds a carrier. So the alignment leaves out H10, H16, Fe59, H34 and H40.

The point-charge model gives +1.386 eV for the images. Beyond 6.05 Å the 50 remaining far atoms' potentials differ from the model's by −0.023 V, with a scatter of 0.183 V. So E_corr = 1.386 − (−3)(−0.023) = +1.316 eV.

E_defect − E_perfect = −1078.1377 − (−1099.7685) = 21.631 eV.

With the second sampling of k the same atoms gave this.

```
   1 F= -.10781317E+04 E0= -.10781317E+04  d E =-.328103E-36  mag=     2.0000
```

There the difference is −1078.1317 − (−1099.7644) = 21.633 eV. The error bar is √(0.002² + 0.550² + 0.012²), which is rounded to 0.55 eV.

Against the pure elements, with E_F = 0, E_f = 21.631 + (1.316) + (−13.017) + (−3)(0.310) = 9.00 ± 0.55 eV. It becomes 9.00 + (−1.08) = 7.92 eV when fixed by the rival phases.

##### Its transition levels

Its lowest states cross where E_F = (3.82 − (2.58))/2 = 0.62 eV, from +1 to −1 and E_F = (5.99 − (3.82))/1 = 2.17 eV, from −1 to −2.

#### The Co interstitial, from void 2

##### Charge +3

VASP printed this energy after each step of the relaxation, in eV, and then these last iterations.

```
   1 F= -.11151206E+04 E0= -.11151206E+04  d E =-.140183E-17  mag=     3.9998
   1 F= -.11153732E+04 E0= -.11153732E+04  d E =-.111537E+04  mag=     3.9987
   2 F= -.11156802E+04 E0= -.11156802E+04  d E =-.111568E+04  mag=     3.9999
   3 F= -.11157321E+04 E0= -.11157321E+04  d E =-.111573E+04  mag=     4.0003
   4 F= -.11158606E+04 E0= -.11158606E+04  d E =-.111586E+04  mag=     3.9993
   5 F= -.11158579E+04 E0= -.11158579E+04  d E =-.111586E+04  mag=     4.0000
   6 F= -.11159175E+04 E0= -.11159175E+04  d E =-.111592E+04  mag=     4.0000
   7 F= -.11159259E+04 E0= -.11159259E+04  d E =-.111593E+04  mag=     4.0000
   8 F= -.11159483E+04 E0= -.11159483E+04  d E =-.111595E+04  mag=     3.9986
   9 F= -.11159559E+04 E0= -.11159559E+04  d E =-.111596E+04  mag=     4.0003
  10 F= -.11159667E+04 E0= -.11159667E+04  d E =-.111597E+04  mag=     4.0004
  11 F= -.11159726E+04 E0= -.11159726E+04  d E =-.111597E+04  mag=     4.0000
  12 F= -.11159781E+04 E0= -.11159781E+04  d E =-.111598E+04  mag=     4.0001
  13 F= -.11159861E+04 E0= -.11159861E+04  d E =-.111599E+04  mag=     3.9999
  14 F= -.11159912E+04 E0= -.11159912E+04  d E =-.111599E+04  mag=     4.0002
  15 F= -.11159951E+04 E0= -.11159951E+04  d E =-.111600E+04  mag=     3.9997
  16 F= -.11159977E+04 E0= -.11159977E+04  d E =-.111600E+04  mag=     4.0003
  17 F= -.11160010E+04 E0= -.11160010E+04  d E =-.111600E+04  mag=     3.9995
  18 F= -.11160030E+04 E0= -.11160030E+04  d E =-.111600E+04  mag=     4.0002
  19 F= -.11160045E+04 E0= -.11160045E+04  d E =-.111600E+04  mag=     3.9996
  20 F= -.11160039E+04 E0= -.11160039E+04  d E =-.111600E+04  mag=     4.0004
  21 F= -.11160066E+04 E0= -.11160066E+04  d E =-.111601E+04  mag=     4.0004
  22 F= -.11160058E+04 E0= -.11160058E+04  d E =-.111601E+04  mag=     4.0000
  23 F= -.11160092E+04 E0= -.11160092E+04  d E =-.111601E+04  mag=     3.9999
  24 F= -.11160091E+04 E0= -.11160091E+04  d E =-.111601E+04  mag=     3.9997
  25 F= -.11160108E+04 E0= -.11160108E+04  d E =-.111601E+04  mag=     4.0004
   1 F= -.11160109E+04 E0= -.11160109E+04  d E =-.125908E-20  mag=     4.0000
   1 F= -.11159803E+04 E0= -.11159803E+04  d E =-.127945E-19  mag=     4.0000
   1 F= -.11160114E+04 E0= -.11160114E+04  d E =-.815465E-15  mag=     4.0000

       N       E                     dE             d eps       ncg     rms          rms(c)
...
DAV:   9    -0.111601531553E+04    0.84617E-03   -0.69576E-03  1168   0.257E-01    0.311E-01
DAV:  10    -0.111601321031E+04    0.21052E-02   -0.53341E-03  1056   0.319E-01    0.111E-01
DAV:  11    -0.111601163296E+04    0.15773E-02   -0.96785E-03  1088   0.280E-01    0.997E-02
DAV:  12    -0.111601180173E+04   -0.16877E-03   -0.48298E-03  1128   0.154E-01    0.797E-02
DAV:  13    -0.111601156310E+04    0.23863E-03   -0.47963E-04   728   0.880E-02    0.576E-02
DAV:  14    -0.111601139752E+04    0.16558E-03   -0.87587E-04   800   0.935E-02
   1 F= -.11160114E+04 E0= -.11160114E+04  d E =-.815465E-15  mag=     4.0000

  free  energy   TOTEN  =     -1116.01139752 eV
  energy  without entropy=    -1116.01139752  energy(sigma->0) =    -1116.01139752
```

At this charge every ion could keep its nominal one. It started from PET-MAD's structure, slightly shaken. In 29 steps F fell by 0.89 eV, E0 ended at −1116.0114 eV, and the largest force ended at 0.060 eV/Å. The cell's moment is 4.00 μB, against 2.00 without the defect. The relaxation and the second sampling of k took 79 min of wall time on 16 CPU cores.

Its atoms are H 1 to 56, Sc 57 to 58, Fe 59 to 60, Co 61 to 63, Ga 64 to 65 and Cs 66 to 97. These are the relaxed atoms nearest to the defect, and any others that moved far, with the moments that VASP found in their spheres.

| Atom | From the defect (Å) | Offset x, y, z (Å) | Moved (Å) | Moment (μB) |
|---|---|---|---|---|
| Co63 (the defect's) | 0.00 | 0.00 0.00 0.00 |  | 1.04 |
| H5 | 1.53 | 0.08 −1.25 −0.88 | 2.26 | −0.03 |
| H56 | 1.54 | 0.50 0.65 −1.31 | 2.99 | −0.03 |
| H53 | 1.69 | −0.90 −0.72 1.24 | 0.25 | −0.02 |
| H10 | 1.77 | −0.24 1.42 1.03 | 0.70 | −0.01 |
| H34 | 1.79 | 1.27 −0.11 1.25 | 0.50 | −0.01 |
| Fe59 | 2.28 | 0.00 0.28 2.27 | 0.17 | 1.23 |
| H47 | 3.26 | 2.26 2.35 −0.10 | 0.38 | 0.00 |
| H40 | 3.41 | −1.26 0.64 3.10 | 0.14 | −0.02 |
| H29 | 3.42 | 0.16 −0.89 3.30 | 0.16 | −0.02 |
| Sc58 | 3.43 | 1.71 2.40 1.76 | 0.10 | −0.02 |
| Cs85 | 3.46 | 3.30 −0.45 −0.94 | 0.68 | 0.00 |
| H23 | 3.54 | −2.78 1.38 −1.70 | 0.60 | 0.00 |
| H16 | 3.59 | 0.75 1.26 3.27 | 0.19 | −0.01 |
| Cs71 | 3.70 | −0.40 3.50 −1.12 | 0.54 | 0.00 |
| Cs94 | 3.72 | −2.86 −2.10 −1.11 | 0.44 | 0.00 |
| Cs80 | 4.30 | −0.99 0.61 −4.14 | 0.38 | 0.00 |
| H8 | 5.41 | −4.55 −0.08 −2.92 | 0.74 | 0.00 |
| H45 | 5.44 | 4.62 2.12 −1.94 | 0.47 | 0.00 |
| H4 | 5.89 | −3.80 2.17 −3.95 | 0.81 | 0.00 |
| H17 | 5.98 | −5.28 2.16 −1.80 | 0.42 | 0.00 |
| H22 | 6.15 | −3.95 4.71 0.30 | 0.59 | 0.00 |
| Cs76 | 6.21 | −0.92 −6.04 −1.11 | 0.63 | 0.00 |
| Cs79 | 6.75 | −3.16 5.10 −3.09 | 0.55 | 0.00 |
| Fe60 | 9.68 | −2.51 −4.55 −8.17 | 0.06 | 2.17 |

These pairs are much closer than any of their kind in the perfect crystal: Fe–Co at 2.28 Å.

VASP's levels round the last filled one were these, in eV.

```
 spin component 1
 k-point     1 :       0.2300   -0.2720    0.4170
  band No.  band energies     occupation
    213       0.0379      1.00000
    214       0.0632      1.00000
    215       0.0837      1.00000
    216       0.1241      1.00000
    217       0.1382      1.00000
    218       0.2426      1.00000
    219       1.9129      0.00000
    220       1.9496      0.00000
    221       2.1474      0.00000
    222       2.5546      0.00000
    223       2.6949      0.00000
    224       2.7795      0.00000
 spin component 2
 k-point     1 :       0.2300   -0.2720    0.4170
  band No.  band energies     occupation
    209       0.1213      1.00000
    210       0.1360      1.00000
    211       0.2387      1.00000
    212       0.3059      1.00000
    213       0.3955      1.00000
    214       0.4812      1.00000
    215       1.3656      0.00000
    216       1.5089      0.00000
    217       2.2161      0.00000
    218       2.3766      0.00000
    219       2.5367      0.00000
    220       2.6906      0.00000
```

The mean potential at the atoms differs from the perfect cell's so that +0.052 eV is added to each, and the perfect cell's highest filled level, 0.297 eV, is taken away. The shares are from VASP's projections on the atoms.

| Spin | Band | Level (eV) | Filling | Atoms spanned | Largest shares |
|---|---|---|---|---|---|
| up | 218 | 0.00 | 1.00 | 10 | H41 20%, H55 16%, H13 15% |
| up | 219 | 1.67 | 0.00 | 6.7 | Fe60 26%, Co63 18%, Fe59 17% |
| up | 220 | 1.70 | 0.00 | 6.1 | Fe59 25%, Co63 23%, Fe60 18% |
| up | 221 | 1.90 | 0.00 | 3.5 | Fe60 47%, Sc57 23%, H12 8% |
| down | 213 | 0.15 | 1.00 | 1.5 | Co63 82%, Fe59 14% |
| down | 214 | 0.24 | 1.00 | 1.8 | Co63 70%, Fe59 26% |
| down | 215 | 1.12 | 0.00 | 1.3 | Fe60 89%, Sc57 4% |
| down | 216 | 1.26 | 0.00 | 1.2 | Fe60 91%, Sc57 5% |
| down | 217 | 1.97 | 0.00 | 2.1 | Fe59 64%, Co63 22%, Sc58 10% |
| down | 218 | 2.13 | 0.00 | 4 | Fe60 40%, Sc57 27%, Co63 10% |

But the nominal charges don't describe this state. The lowest empty orbital is led by Fe60, where an electron's potential energy has changed by −1.9 eV, so that ion has been oxidised.

VASP's potentials at the atoms were these, in eV.

```
       1 -37.2220       2 -36.1597       3 -34.1827       4 -37.2159       5 -36.6253
       6 -37.3371       7 -34.1179       8 -37.1820       9 -34.1958      10 -37.4171
      11 -36.5644      12 -37.3960      13 -34.0306      14 -33.9549      15 -36.4127
      16 -36.8396      17 -37.2473      18 -34.2700      19 -35.3921      20 -36.6197
      21 -35.4039      22 -34.1656      23 -37.3038      24 -35.9810      25 -37.2345
      26 -36.1280      27 -34.2318      28 -33.9295      29 -36.4893      30 -36.1853
      31 -34.1699      32 -37.2465      33 -34.0753      34 -37.1238      35 -34.2076
      36 -37.1675      37 -34.1851      38 -37.4321      39 -36.6281      40 -36.4661
      41 -33.9323      42 -34.0074      43 -36.5898      44 -37.5736      45 -37.2608
      46 -34.1588      47 -35.1131      48 -36.4801      49 -35.2980      50 -34.0739
      51 -37.2877      52 -36.1356      53 -37.0860      54 -36.0334      55 -34.0530
      56 -36.3821      57 -54.4057      58 -54.2583      59 -53.0774      60 -54.5229
      61 -91.3629      62 -91.5032      63 -91.5954      64 -73.7497      65 -73.7534
      66 -56.0297      67 -55.9603      68 -56.3069      69 -56.0163      70 -55.6761
      71 -56.1371      72 -55.7162      73 -56.3038      74 -55.8265      75 -56.1393
      76 -56.1613      77 -56.2241      78 -56.1021      79 -56.2454      80 -56.1455
      81 -56.2255      82 -56.4907      83 -56.3436      84 -56.3519      85 -56.3688
      86 -55.6069      87 -56.1755      88 -55.7083      89 -56.2010      90 -56.4731
      91 -55.9604      92 -55.8272      93 -56.0987      94 -56.0417      95 -56.2914
      96 -55.7541      97 -56.3339
```

Fe60, 9.7 Å away, lies 2.2 V from the far atoms' median, and its moment has gone from 1.20 to 2.17 μB, so it holds a carrier. So the alignment leaves out H1, H6, H12, H25, H38, H44 and Fe60.

The point-charge model gives +1.386 eV for the images. Beyond 6.05 Å the 50 remaining far atoms' potentials differ from the model's by −0.009 V, with a scatter of 0.134 V. So E_corr = 1.386 − (+3)(−0.009) = +1.412 eV.

E_defect − E_perfect = −1116.0114 − (−1099.7685) = −16.243 eV.

With the second sampling of k the same atoms gave this.

```
   1 F= -.11160074E+04 E0= -.11160074E+04  d E =-.140066E-18  mag=     4.0000
```

There the difference is −1116.0074 − (−1099.7644) = −16.243 eV. The error bar is √(0.000² + 0.403² + 0.003²), which is rounded to 0.40 eV.

Against the pure elements, with E_F = 0, E_f = −16.243 + (1.412) − (−13.017) + (+3)(0.310) = −0.88 ± 0.40 eV. It becomes −0.88 − (−1.08) = 0.20 eV when fixed by the rival phases.

##### Charge +2

VASP printed this energy after each step of the relaxation, in eV, and then these last iterations.

```
   1 F= -.11142200E+04 E0= -.11142200E+04  d E =-.173681E-15  mag=     3.0000
   1 F= -.11146055E+04 E0= -.11146055E+04  d E =-.111461E+04  mag=     3.0000
   2 F= -.11147632E+04 E0= -.11147632E+04  d E =-.111476E+04  mag=     3.0000
   3 F= -.11147817E+04 E0= -.11147817E+04  d E =-.111478E+04  mag=     3.0000
   4 F= -.11148886E+04 E0= -.11148886E+04  d E =-.111489E+04  mag=     3.0000
   5 F= -.11149054E+04 E0= -.11149054E+04  d E =-.111491E+04  mag=     3.0000
   6 F= -.11149656E+04 E0= -.11149656E+04  d E =-.111497E+04  mag=     3.0000
   7 F= -.11149572E+04 E0= -.11149572E+04  d E =-.111496E+04  mag=     3.0000
   8 F= -.11149985E+04 E0= -.11149985E+04  d E =-.111500E+04  mag=     3.0000
   9 F= -.11149780E+04 E0= -.11149780E+04  d E =-.111498E+04  mag=     3.0000
  10 F= -.11150192E+04 E0= -.11150192E+04  d E =-.111502E+04  mag=     3.0000
  11 F= -.11150034E+04 E0= -.11150034E+04  d E =-.111500E+04  mag=     3.0000
  12 F= -.11150240E+04 E0= -.11150240E+04  d E =-.111502E+04  mag=     3.0000
  13 F= -.11150218E+04 E0= -.11150218E+04  d E =-.111502E+04  mag=     3.0000
  14 F= -.11150382E+04 E0= -.11150382E+04  d E =-.111504E+04  mag=     3.0000
  15 F= -.11150340E+04 E0= -.11150340E+04  d E =-.111503E+04  mag=     3.0000
  16 F= -.11150429E+04 E0= -.11150429E+04  d E =-.111504E+04  mag=     3.0000
  17 F= -.11149654E+04 E0= -.11149654E+04  d E =-.111497E+04  mag=     3.0000
  18 F= -.11150478E+04 E0= -.11150478E+04  d E =-.111505E+04  mag=     3.0000
  19 F= -.11150434E+04 E0= -.11150434E+04  d E =-.111504E+04  mag=     3.0000
  20 F= -.11150498E+04 E0= -.11150498E+04  d E =-.111505E+04  mag=     3.0000
  21 F= -.11150282E+04 E0= -.11150282E+04  d E =-.111503E+04  mag=     3.0000
  22 F= -.11150544E+04 E0= -.11150544E+04  d E =-.111505E+04  mag=     3.0000
  23 F= -.11150488E+04 E0= -.11150488E+04  d E =-.111505E+04  mag=     3.0000
  24 F= -.11150550E+04 E0= -.11150550E+04  d E =-.111506E+04  mag=     3.0000
  25 F= -.11150462E+04 E0= -.11150462E+04  d E =-.111505E+04  mag=     3.0000
  26 F= -.11150577E+04 E0= -.11150577E+04  d E =-.111506E+04  mag=     3.0000
  27 F= -.11150481E+04 E0= -.11150481E+04  d E =-.111505E+04  mag=     3.0000
  28 F= -.11150605E+04 E0= -.11150605E+04  d E =-.111506E+04  mag=     3.0000
  29 F= -.11149983E+04 E0= -.11149983E+04  d E =-.111500E+04  mag=     3.0000
  30 F= -.11150599E+04 E0= -.11150599E+04  d E =-.111506E+04  mag=     3.0000
  31 F= -.11150553E+04 E0= -.11150553E+04  d E =-.111506E+04  mag=     3.0000
   1 F= -.11150561E+04 E0= -.11150561E+04  d E =-.332716E-14  mag=     3.0000

       N       E                     dE             d eps       ncg     rms          rms(c)
DAV:   1    -0.111505610356E+04   -0.11151E+04   -0.11612E-04   464   0.381E-02    0.232E-02
DAV:   2    -0.111505610659E+04   -0.30288E-05   -0.34572E-05   464   0.204E-02    0.210E-02
DAV:   3    -0.111505610765E+04   -0.10623E-05   -0.12836E-05   464   0.114E-02
   1 F= -.11150561E+04 E0= -.11150561E+04  d E =-.332716E-14  mag=     3.0000

  free  energy   TOTEN  =     -1115.05610765 eV
  energy  without entropy=    -1115.05610765  energy(sigma->0) =    -1115.05610765
```

It has 1 electron more than the nominal charges would give. It started from PET-MAD's structure, with the bonds round one or two ions bent to hold the extra charge, slightly shaken. In 33 steps F fell by 0.84 eV, E0 ended at −1115.0561 eV, and the largest force ended at 0.267 eV/Å. The cell's moment is 3.00 μB, against 2.00 without the defect. The relaxation and the second sampling of k took 159 min of wall time on 16 CPU cores.

Its atoms are H 1 to 56, Sc 57 to 58, Fe 59 to 60, Co 61 to 63, Ga 64 to 65 and Cs 66 to 97. These are the relaxed atoms nearest to the defect, and any others that moved far, with the moments that VASP found in their spheres.

| Atom | From the defect (Å) | Offset x, y, z (Å) | Moved (Å) | Moment (μB) |
|---|---|---|---|---|
| Co63 (the defect's) | 0.00 | 0.00 0.00 0.00 |  | 1.04 |
| H5 | 1.52 | 0.10 −1.26 −0.85 | 2.22 | −0.03 |
| H56 | 1.54 | 0.46 0.64 −1.33 | 2.97 | −0.03 |
| H53 | 1.70 | −0.89 −0.70 1.26 | 0.27 | −0.02 |
| H10 | 1.78 | −0.24 1.44 1.02 | 0.73 | −0.01 |
| H34 | 1.78 | 1.28 −0.08 1.24 | 0.53 | −0.01 |
| Fe59 | 2.28 | 0.02 0.31 2.26 | 0.19 | 1.23 |
| H47 | 3.26 | 2.13 2.45 −0.18 | 0.24 | 0.00 |
| H40 | 3.42 | −1.23 0.68 3.11 | 0.14 | −0.02 |
| H29 | 3.42 | 0.20 −0.86 3.30 | 0.15 | −0.02 |
| Sc58 | 3.44 | 1.71 2.44 1.72 | 0.14 | −0.02 |
| Cs85 | 3.46 | 3.34 −0.33 −0.85 | 0.73 | 0.00 |
| H23 | 3.55 | −2.86 1.32 −1.64 | 0.49 | 0.00 |
| H16 | 3.59 | 0.78 1.30 3.25 | 0.21 | −0.01 |
| Cs94 | 3.72 | −2.88 −2.06 −1.13 | 0.50 | 0.00 |
| Cs71 | 3.72 | −0.56 3.52 −1.10 | 0.40 | 0.00 |
| H45 | 5.49 | 4.65 2.18 −1.92 | 0.47 | 0.00 |
| H8 | 5.51 | −4.59 0.02 −3.06 | 0.57 | 0.00 |
| H4 | 5.90 | −3.84 2.38 −3.79 | 0.64 | 0.00 |
| H22 | 6.10 | −3.84 4.72 0.31 | 0.52 | 0.00 |
| Cs76 | 6.20 | −0.92 −6.04 −1.06 | 0.65 | 0.00 |
| H14 | 6.82 | −0.73 6.56 −1.71 | 0.58 | 0.00 |
| Cs79 | 6.91 | −3.09 5.32 −3.15 | 0.40 | 0.00 |
| Cs83 | 7.20 | −4.80 4.24 3.30 | 0.36 | 0.00 |

These pairs are much closer than any of their kind in the perfect crystal: Fe–Co at 2.28 Å.

VASP's levels round the last filled one were these, in eV.

```
 spin component 1
 k-point     1 :       0.2300   -0.2720    0.4170
  band No.  band energies     occupation
    213       0.0289      1.00000
    214       0.0597      1.00000
    215       0.0800      1.00000
    216       0.1407      1.00000
    217       0.1666      1.00000
    218       0.1854      1.00000
    219       1.8394      0.00000
    220       2.4606      0.00000
    221       2.6502      0.00000
    222       2.7527      0.00000
    223       2.8445      0.00000
    224       2.9092      0.00000
 spin component 2
 k-point     1 :       0.2300   -0.2720    0.4170
  band No.  band energies     occupation
    210       0.1741      1.00000
    211       0.1945      1.00000
    212       0.3102      1.00000
    213       0.3253      1.00000
    214       0.3871      1.00000
    215       0.4862      1.00000
    216       2.1174      0.00000
    217       2.4144      0.00000
    218       2.5886      0.00000
    219       2.6839      0.00000
    220       2.7756      0.00000
    221       2.8290      0.00000
```

The mean potential at the atoms differs from the perfect cell's so that −0.025 eV is added to each, and the perfect cell's highest filled level, 0.297 eV, is taken away. The shares are from VASP's projections on the atoms.

| Spin | Band | Level (eV) | Filling | Atoms spanned | Largest shares |
|---|---|---|---|---|---|
| up | 218 | −0.14 | 1.00 | 8 | Co62 28%, H13 13%, H55 12% |
| up | 219 | 1.52 | 0.00 | 3.2 | Fe59 39%, Co63 38%, Sc58 8% |
| up | 220 | 2.14 | 0.00 | 4.4 | Fe59 38%, Sc58 27%, Co63 7% |
| down | 215 | 0.16 | 1.00 | 1.1 | Fe60 94% |
| down | 216 | 1.79 | 0.00 | 2 | Fe59 67%, Co63 20%, Sc58 8% |
| down | 217 | 2.09 | 0.00 | 1.8 | Co63 71%, Fe59 20% |

VASP's potentials at the atoms were these, in eV.

```
       1 -35.8765       2 -36.2238       3 -34.2864       4 -37.2124       5 -36.7548
       6 -36.1747       7 -34.1026       8 -37.1980       9 -34.2818      10 -37.5501
      11 -36.6274      12 -35.9387      13 -34.0533      14 -34.0558      15 -36.4898
      16 -36.9322      17 -37.2662      18 -34.2885      19 -35.1717      20 -36.3755
      21 -35.1743      22 -34.2809      23 -37.3666      24 -36.0565      25 -35.7463
      26 -35.9542      27 -34.3465      28 -33.9815      29 -36.6166      30 -36.0460
      31 -34.1396      32 -37.3563      33 -34.1505      34 -37.2844      35 -34.3000
      36 -37.3256      37 -34.2464      38 -36.4316      39 -36.4462      40 -36.5935
      41 -34.0429      42 -34.0180      43 -36.4212      44 -36.4268      45 -37.3561
      46 -34.2587      47 -35.2013      48 -36.5948      49 -35.3772      50 -34.1030
      51 -37.3915      52 -35.9759      53 -37.1748      54 -36.1019      55 -34.0783
      56 -36.4625      57 -53.9561      58 -54.3469      59 -53.1904      60 -52.3898
      61 -91.4320      62 -91.3029      63 -91.6966      64 -73.7746      65 -73.8673
      66 -56.0883      67 -56.0249      68 -56.4179      69 -55.9835      70 -55.7686
      71 -56.1898      72 -55.8552      73 -56.1664      74 -55.9199      75 -56.0228
      76 -56.1373      77 -56.2832      78 -56.2187      79 -56.3464      80 -56.1944
      81 -56.3486      82 -56.6190      83 -56.3381      84 -56.2295      85 -56.4531
      86 -55.6274      87 -56.1631      88 -55.6460      89 -56.3120      90 -56.4420
      91 -56.0413      92 -55.8623      93 -55.9664      94 -56.0967      95 -56.3275
      96 -55.8006      97 -56.2362
```

The point-charge model gives +0.616 eV for the images. Beyond 6.05 Å the 57 far atoms' potentials differ from the model's by −0.066 V, with a scatter of 0.067 V. So E_corr = 0.616 − (+2)(−0.066) = +0.748 eV.

E_defect − E_perfect = −1115.0561 − (−1099.7685) = −15.288 eV.

With the second sampling of k the same atoms gave this.

```
   1 F= -.11150523E+04 E0= -.11150523E+04  d E =-.348338E-19  mag=     3.0000
```

There the difference is −1115.0523 − (−1099.7644) = −15.288 eV. The error bar is √(0.000² + 0.134² + 0.010²), which is rounded to 0.14 eV.

Against the pure elements, with E_F = 0, E_f = −15.288 + (0.748) − (−13.017) + (+2)(0.310) = −0.90 ± 0.14 eV. It becomes −0.90 − (−1.08) = 0.18 eV when fixed by the rival phases.

##### Charge +1

VASP printed this energy after each step of the relaxation, in eV, and then these last iterations.

```
   1 F= -.11119830E+04 E0= -.11119779E+04  d E =-.102201E-01  mag=     3.3430
   1 F= -.11131259E+04 E0= -.11131259E+04  d E =-.111313E+04  mag=     1.9994
   2 F= -.11130634E+04 E0= -.11130634E+04  d E =-.111306E+04  mag=     2.0001
   3 F= -.11132501E+04 E0= -.11132501E+04  d E =-.111325E+04  mag=     2.0002
   4 F= -.11133759E+04 E0= -.11133759E+04  d E =-.111338E+04  mag=     2.0000
   5 F= -.11133802E+04 E0= -.11133802E+04  d E =-.111338E+04  mag=     2.0003
   6 F= -.11134385E+04 E0= -.11134385E+04  d E =-.111344E+04  mag=     2.0002
   7 F= -.11134495E+04 E0= -.11134495E+04  d E =-.111345E+04  mag=     2.0000
   8 F= -.11134700E+04 E0= -.11134700E+04  d E =-.111347E+04  mag=     2.0001
   9 F= -.11134764E+04 E0= -.11134764E+04  d E =-.111348E+04  mag=     1.9996
  10 F= -.11134888E+04 E0= -.11134888E+04  d E =-.111349E+04  mag=     2.0009
  11 F= -.11134900E+04 E0= -.11134900E+04  d E =-.111349E+04  mag=     2.0006
  12 F= -.11134964E+04 E0= -.11134964E+04  d E =-.111350E+04  mag=     1.9995
  13 F= -.11134980E+04 E0= -.11134980E+04  d E =-.111350E+04  mag=     1.9999
  14 F= -.11135027E+04 E0= -.11135027E+04  d E =-.111350E+04  mag=     1.9999
  15 F= -.11135038E+04 E0= -.11135038E+04  d E =-.111350E+04  mag=     2.0005
  16 F= -.11135081E+04 E0= -.11135081E+04  d E =-.111351E+04  mag=     2.0000
  17 F= -.11135106E+04 E0= -.11135106E+04  d E =-.111351E+04  mag=     1.9998
  18 F= -.11135134E+04 E0= -.11135134E+04  d E =-.111351E+04  mag=     1.9999
  19 F= -.11135138E+04 E0= -.11135138E+04  d E =-.111351E+04  mag=     2.0004
  20 F= -.11135162E+04 E0= -.11135162E+04  d E =-.111352E+04  mag=     2.0000
  21 F= -.11135169E+04 E0= -.11135169E+04  d E =-.111352E+04  mag=     2.0002
  22 F= -.11135179E+04 E0= -.11135179E+04  d E =-.111352E+04  mag=     1.9998
   1 F= -.11135188E+04 E0= -.11135188E+04  d E =-.154791E-30  mag=     2.0000
   1 F= -.11135063E+04 E0= -.11135063E+04  d E =-.678169E-25  mag=     2.0000
   1 F= -.11135203E+04 E0= -.11135203E+04  d E =-.557161E-24  mag=     2.0000
   1 F= -.11135178E+04 E0= -.11135178E+04  d E =-.504322E-26  mag=     2.0000
   1 F= -.11135221E+04 E0= -.11135221E+04  d E =-.336506E-20  mag=     2.0000

       N       E                     dE             d eps       ncg     rms          rms(c)
...
DAV:   4    -0.111352853754E+04    0.59611E-01   -0.59884E-01  1304   0.190E+00    0.468E-01
DAV:   5    -0.111353332039E+04   -0.47829E-02   -0.73399E-02  1152   0.719E-01    0.489E-01
DAV:   6    -0.111353025983E+04    0.30606E-02   -0.60870E-03  1312   0.261E-01    0.368E-01
DAV:   7    -0.111352229564E+04    0.79642E-02   -0.99020E-03  1160   0.480E-01    0.118E-01
DAV:   8    -0.111352223798E+04    0.57664E-04   -0.12690E-02  1056   0.257E-01    0.131E-01
DAV:   9    -0.111352208147E+04    0.15651E-03   -0.17510E-03  1144   0.131E-01
   1 F= -.11135221E+04 E0= -.11135221E+04  d E =-.336506E-20  mag=     2.0000

  free  energy   TOTEN  =     -1113.52208147 eV
  energy  without entropy=    -1113.52208147  energy(sigma->0) =    -1113.52208147
```

It has 2 electrons more than the nominal charges would give. It started from PET-MAD's structure, with the bonds round one or two ions bent to hold the extra charge, slightly shaken. In 28 steps F fell by 1.54 eV, E0 ended at −1113.5221 eV, and the largest force ended at 0.078 eV/Å. The cell's moment is 2.00 μB, against 2.00 without the defect. The relaxation and the second sampling of k took 63 min of wall time on 16 CPU cores.

Its atoms are H 1 to 56, Sc 57 to 58, Fe 59 to 60, Co 61 to 63, Ga 64 to 65 and Cs 66 to 97. These are the relaxed atoms nearest to the defect, and any others that moved far, with the moments that VASP found in their spheres.

| Atom | From the defect (Å) | Offset x, y, z (Å) | Moved (Å) | Moment (μB) |
|---|---|---|---|---|
| Co63 (the defect's) | 0.00 | 0.00 0.00 0.00 |  | 1.05 |
| H5 | 1.54 | 0.15 −1.30 −0.82 | 2.22 | −0.03 |
| H56 | 1.57 | 0.41 0.68 −1.35 | 3.03 | −0.02 |
| H53 | 1.66 | −0.89 −0.70 1.21 | 0.25 | −0.01 |
| H10 | 1.77 | −0.29 1.42 1.02 | 0.68 | −0.01 |
| H34 | 1.87 | 1.36 −0.04 1.28 | 0.40 | 0.00 |
| Fe59 | 2.30 | 0.05 0.29 2.28 | 0.14 | −0.03 |
| H47 | 3.24 | 2.19 2.38 −0.20 | 0.26 | 0.00 |
| Sc58 | 3.32 | 1.68 2.30 1.70 | 0.18 | 0.01 |
| Cs85 | 3.40 | 3.27 −0.33 −0.87 | 0.66 | 0.00 |
| H40 | 3.42 | −1.26 0.62 3.12 | 0.08 | 0.00 |
| H29 | 3.45 | 0.32 −0.95 3.30 | 0.14 | 0.00 |
| H23 | 3.64 | −2.86 1.47 −1.70 | 0.67 | 0.00 |
| Cs68 | 3.64 | 0.65 −3.29 1.42 | 0.09 | 0.00 |
| Cs94 | 3.64 | −2.79 −2.04 −1.15 | 0.46 | 0.00 |
| Cs71 | 3.71 | −0.43 3.51 −1.11 | 0.48 | 0.00 |
| H8 | 5.45 | −4.54 0.00 −3.00 | 0.66 | 0.00 |
| H45 | 5.49 | 4.64 2.12 −2.01 | 0.50 | 0.00 |
| H4 | 5.98 | −3.88 2.32 −3.92 | 0.75 | 0.00 |
| H17 | 6.08 | −5.40 2.14 −1.79 | 0.40 | 0.00 |
| H22 | 6.09 | −3.84 4.72 0.23 | 0.57 | 0.00 |
| Cs76 | 6.18 | −0.87 −6.03 −1.06 | 0.63 | 0.00 |
| Ga65 | 6.62 | 5.80 1.44 −2.86 | 0.30 | 0.00 |
| Cs79 | 6.83 | −3.06 5.23 −3.15 | 0.43 | 0.00 |

These pairs are much closer than any of their kind in the perfect crystal: Fe–Co at 2.30 Å.

VASP's levels round the last filled one were these, in eV.

```
 spin component 1
 k-point     1 :       0.2300   -0.2720    0.4170
  band No.  band energies     occupation
    213       0.1466      1.00000
    214       0.1618      1.00000
    215       0.2127      1.00000
    216       0.6594      1.00000
    217       0.8017      1.00000
    218       0.8958      1.00000
    219       2.4819      0.00000
    220       2.6910      0.00000
    221       2.7647      0.00000
    222       2.8227      0.00000
    223       2.9956      0.00000
    224       3.0326      0.00000
 spin component 2
 k-point     1 :       0.2300   -0.2720    0.4170
  band No.  band energies     occupation
    211       0.2584      1.00000
    212       0.3005      1.00000
    213       0.4002      1.00000
    214       0.8492      1.00000
    215       0.9380      1.00000
    216       1.0279      1.00000
    217       2.6391      0.00000
    218       2.7131      0.00000
    219       2.8066      0.00000
    220       2.8607      0.00000
    221       2.8973      0.00000
    222       2.9924      0.00000
```

The mean potential at the atoms differs from the perfect cell's so that −0.088 eV is added to each, and the perfect cell's highest filled level, 0.297 eV, is taken away. The shares are from VASP's projections on the atoms.

| Spin | Band | Level (eV) | Filling | Atoms spanned | Largest shares |
|---|---|---|---|---|---|
| up | 216 | 0.27 | 1.00 | 2 | Fe59 63%, Co63 31%, Sc58 3% |
| up | 217 | 0.42 | 1.00 | 1.5 | Fe59 80%, Co63 13%, Sc58 3% |
| up | 218 | 0.51 | 1.00 | 1.7 | Fe59 72%, Co63 26% |
| up | 219 | 2.10 | 0.00 | 3.6 | Co63 48%, Fe59 19%, Sc58 3% |
| down | 214 | 0.46 | 1.00 | 2 | Co63 63%, Fe59 33% |
| down | 215 | 0.55 | 1.00 | 2.1 | Co63 55%, Fe59 42% |
| down | 216 | 0.64 | 1.00 | 2.1 | Co63 50%, Fe59 47% |
| down | 217 | 2.25 | 0.00 | 8.1 | Fe60 21%, Sc57 20%, Co63 15% |

VASP's potentials at the atoms were these, in eV.

```
       1 -35.9623       2 -36.1134       3 -34.2510       4 -37.3040       5 -36.3057
       6 -36.2501       7 -34.2265       8 -37.2468       9 -34.3230      10 -36.8053
      11 -36.4960      12 -36.0084      13 -34.1296      14 -34.0589      15 -36.3295
      16 -35.9984      17 -37.3655      18 -34.3711      19 -35.2586      20 -36.5164
      21 -35.2242      22 -34.2979      23 -37.4022      24 -35.9408      25 -35.8430
      26 -36.0253      27 -34.3625      28 -34.0989      29 -35.3191      30 -36.1195
      31 -34.2323      32 -37.4123      33 -34.2540      34 -36.4054      35 -34.2896
      36 -37.3332      37 -34.3031      38 -36.4998      39 -36.5278      40 -35.3185
      41 -34.0810      42 -34.1209      43 -36.5205      44 -36.5065      45 -37.4552
      46 -34.3077      47 -34.9498      48 -36.4231      49 -35.1330      50 -34.2557
      51 -37.4715      52 -36.0564      53 -36.5061      54 -35.9548      55 -34.2089
      56 -35.9655      57 -54.0360      58 -53.9444      59 -51.6283      60 -52.4732
      61 -91.2762      62 -91.3869      63 -91.2201      64 -73.8465      65 -73.9303
      66 -56.2124      67 -56.0934      68 -56.2775      69 -56.1084      70 -55.7935
      71 -56.1079      72 -55.7648      73 -56.2924      74 -55.9984      75 -56.0978
      76 -56.2071      77 -56.1924      78 -56.2900      79 -56.3314      80 -56.2352
      81 -56.2282      82 -56.6630      83 -56.3658      84 -56.3457      85 -56.3115
      86 -55.7321      87 -56.2890      88 -55.7514      89 -56.1762      90 -56.5000
      91 -55.8853      92 -55.9507      93 -56.0672      94 -56.1321      95 -56.4186
      96 -55.8748      97 -56.3618
```

The point-charge model gives +0.154 eV for the images. Beyond 6.05 Å the 57 far atoms' potentials differ from the model's by −0.055 V, with a scatter of 0.064 V. So E_corr = 0.154 − (+1)(−0.055) = +0.209 eV.

E_defect − E_perfect = −1113.5221 − (−1099.7685) = −13.754 eV.

With the second sampling of k the same atoms gave this.

```
   1 F= -.11135166E+04 E0= -.11135166E+04  d E =-.125616E-28  mag=     2.0000
```

There the difference is −1113.5166 − (−1099.7644) = −13.752 eV. The error bar is √(0.001² + 0.064² + 0.006²), which is rounded to 0.07 eV.

Against the pure elements, with E_F = 0, E_f = −13.754 + (0.209) − (−13.017) + (+1)(0.310) = −0.22 ± 0.07 eV. It becomes −0.22 − (−1.08) = 0.86 eV when fixed by the rival phases.

##### Its transition levels

Its lowest states cross where E_F = (−0.22 − (−0.90))/1 = 0.69 eV, from +2 to +1.

#### The Co-on-Cs antisite, on site Cs15

##### Charge +2

VASP printed this energy after each step of the relaxation, in eV, and then these last iterations.

```
   1 F= -.10834281E+04 E0= -.10834239E+04  d E =-.836719E-02  mag=     1.6539
   1 F= -.10838766E+04 E0= -.10838721E+04  d E =-.108388E+04  mag=     1.5906
   2 F= -.10847709E+04 E0= -.10847675E+04  d E =-.108477E+04  mag=     1.7236
   3 F= -.10855307E+04 E0= -.10855248E+04  d E =-.108553E+04  mag=     1.3606
   4 F= -.10862404E+04 E0= -.10862339E+04  d E =-.108624E+04  mag=     1.2091
   5 F= -.10867996E+04 E0= -.10867923E+04  d E =-.108680E+04  mag=     0.7879
   6 F= -.10871113E+04 E0= -.10871057E+04  d E =-.108711E+04  mag=     0.1648
   7 F= -.10873572E+04 E0= -.10873550E+04  d E =-.108736E+04  mag=    -0.0000
   8 F= -.10875926E+04 E0= -.10875926E+04  d E =-.108759E+04  mag=     0.0000
   9 F= -.10877561E+04 E0= -.10877561E+04  d E =-.108776E+04  mag=     0.0000
  10 F= -.10879492E+04 E0= -.10879492E+04  d E =-.108795E+04  mag=     0.0000
   1 F= -.10879545E+04 E0= -.10879545E+04  d E =-.455224E-48  mag=     0.0000
   1 F= -.10873887E+04 E0= -.10873887E+04  d E =-.106654E-17  mag=     2.0000
   1 F= -.10874370E+04 E0= -.10874370E+04  d E =-.108744E+04  mag=     2.0000
   2 F= -.10877478E+04 E0= -.10877478E+04  d E =-.108775E+04  mag=     2.0000
   3 F= -.10876543E+04 E0= -.10876543E+04  d E =-.108765E+04  mag=     2.0000
   4 F= -.10880327E+04 E0= -.10880327E+04  d E =-.108803E+04  mag=     2.0000
   5 F= -.10880927E+04 E0= -.10880927E+04  d E =-.108809E+04  mag=     2.0000
   6 F= -.10881972E+04 E0= -.10881972E+04  d E =-.108820E+04  mag=     2.0000
   7 F= -.10883722E+04 E0= -.10883722E+04  d E =-.108837E+04  mag=     2.0000
   8 F= -.10884597E+04 E0= -.10884588E+04  d E =-.108846E+04  mag=     1.9485
   9 F= -.10882725E+04 E0= -.10882695E+04  d E =-.108827E+04  mag=     1.7465
  10 F= -.10886149E+04 E0= -.10886123E+04  d E =-.108861E+04  mag=     1.7870
  11 F= -.10887344E+04 E0= -.10887301E+04  d E =-.108873E+04  mag=     1.5372
  12 F= -.10885099E+04 E0= -.10885043E+04  d E =-.108851E+04  mag=     0.9556
  13 F= -.10889071E+04 E0= -.10889017E+04  d E =-.108891E+04  mag=     1.1992
  14 F= -.10890076E+04 E0= -.10890025E+04  d E =-.108901E+04  mag=     0.6347
  15 F= -.10890469E+04 E0= -.10890469E+04  d E =-.108905E+04  mag=    -0.0000
  16 F= -.10893071E+04 E0= -.10893071E+04  d E =-.108931E+04  mag=     0.0000
  17 F= -.10893941E+04 E0= -.10893941E+04  d E =-.108939E+04  mag=     0.0000
  18 F= -.10894962E+04 E0= -.10894962E+04  d E =-.108950E+04  mag=    -0.0000
  19 F= -.10895170E+04 E0= -.10895170E+04  d E =-.108952E+04  mag=    -0.0000
  20 F= -.10895381E+04 E0= -.10895381E+04  d E =-.108954E+04  mag=    -0.0000
  21 F= -.10895397E+04 E0= -.10895397E+04  d E =-.108954E+04  mag=    -0.0000
  22 F= -.10895551E+04 E0= -.10895551E+04  d E =-.108956E+04  mag=    -0.0000
  23 F= -.10895578E+04 E0= -.10895578E+04  d E =-.108956E+04  mag=    -0.0000
  24 F= -.10895633E+04 E0= -.10895633E+04  d E =-.108956E+04  mag=    -0.0000
  25 F= -.10895560E+04 E0= -.10895560E+04  d E =-.108956E+04  mag=    -0.0000
  26 F= -.10895681E+04 E0= -.10895681E+04  d E =-.108957E+04  mag=    -0.0000
  27 F= -.10893870E+04 E0= -.10893870E+04  d E =-.108939E+04  mag=     0.0000
  28 F= -.10895653E+04 E0= -.10895653E+04  d E =-.108957E+04  mag=    -0.0000
  29 F= -.10895689E+04 E0= -.10895689E+04  d E =-.108957E+04  mag=    -0.0000
  30 F= -.10895506E+04 E0= -.10895506E+04  d E =-.108955E+04  mag=     0.0000
  31 F= -.10895610E+04 E0= -.10895610E+04  d E =-.108956E+04  mag=     0.0000
   1 F= -.10895625E+04 E0= -.10895625E+04  d E =-.189719E-15  mag=     0.0000

       N       E                     dE             d eps       ncg     rms          rms(c)
DAV:   1    -0.108956245084E+04   -0.10896E+04   -0.15965E-03   556   0.134E-01    0.793E-02
DAV:   2    -0.108956247192E+04   -0.21071E-04   -0.27961E-04   480   0.695E-02    0.712E-02
DAV:   3    -0.108956247587E+04   -0.39573E-05   -0.81222E-05   480   0.353E-02
   1 F= -.10895625E+04 E0= -.10895625E+04  d E =-.189719E-15  mag=     0.0000

  free  energy   TOTEN  =     -1089.56247587 eV
  energy  without entropy=    -1089.56247587  energy(sigma->0) =    -1089.56247587
```

At this charge every ion could keep its nominal one. It started from the perfect crystal's positions, slightly shaken. In 45 steps F fell by 6.13 eV, E0 ended at −1089.5625 eV, and the largest force ended at 0.354 eV/Å. The cell's moment is 0.00 μB, against 2.00 without the defect. The last 33 of those steps, a run of their own, and the second sampling of k took 292 min of wall time on 16 CPU cores.

Its atoms are H 1 to 56, Sc 57 to 58, Fe 59 to 60, Co 61 to 63, Ga 64 to 65 and Cs 66 to 96. These are the relaxed atoms nearest to the defect, and any others that moved far, with the moments that VASP found in their spheres.

| Atom | From the defect (Å) | Offset x, y, z (Å) | Moved (Å) | Moment (μB) |
|---|---|---|---|---|
| Co63 (the defect's) | 0.00 | 0.00 0.00 0.00 | 1.04 | −1.71 |
| H28 | 1.50 | 0.72 −0.15 1.30 | 1.86 | 0.04 |
| H41 | 1.53 | −0.52 −1.12 0.91 | 2.10 | 0.01 |
| H55 | 1.59 | 0.53 1.44 0.41 | 1.48 | 0.00 |
| H54 | 1.74 | −1.10 0.11 −1.34 | 0.64 | 0.01 |
| H2 | 1.82 | 1.06 0.05 −1.48 | 0.47 | 0.00 |
| H15 | 2.35 | 0.00 −1.91 −1.36 | 0.31 | −0.01 |
| Co61 | 2.39 | −0.07 −0.68 −2.29 | 0.42 | −0.18 |
| H24 | 3.31 | −0.11 0.50 −3.27 | 0.45 | 0.00 |
| H32 | 3.38 | −2.64 1.50 1.49 | 0.70 | 0.00 |
| H11 | 3.61 | −1.19 −1.38 −3.12 | 0.46 | 0.00 |
| H48 | 3.62 | 0.94 −1.31 −3.24 | 0.25 | 0.00 |
| Cs96 | 3.74 | −0.76 3.21 −1.76 | 0.26 | −0.01 |
| Cs89 | 3.78 | −3.12 −1.96 −0.81 | 0.35 | 0.00 |
| Cs87 | 4.42 | 0.13 1.92 3.98 | 0.58 | 0.00 |
| H36 | 4.42 | −3.89 −0.79 1.95 | 0.31 | 0.00 |
| Cs78 | 5.33 | −1.66 −2.73 4.26 | 0.38 | 0.00 |
| H33 | 5.59 | 1.45 −3.77 3.86 | 0.35 | 0.00 |
| H45 | 5.75 | −4.49 1.31 3.35 | 0.57 | 0.00 |
| Cs69 | 5.92 | 3.52 −1.35 4.57 | 0.31 | 0.00 |
| Cs95 | 6.00 | −2.72 4.61 2.71 | 0.53 | 0.00 |
| H42 | 6.04 | 0.26 4.89 3.54 | 0.47 | 0.00 |
| Cs92 | 6.30 | 1.22 −0.83 −6.12 | 0.58 | 0.00 |
| H50 | 6.38 | 4.17 −1.23 −4.66 | 0.44 | 0.00 |

These pairs are much closer than any of their kind in the perfect crystal: Co–Co at 2.39 Å.

VASP's levels round the last filled one were these, in eV.

```
 spin component 1
 k-point     1 :       0.2300   -0.2720    0.4170
  band No.  band energies     occupation
    207      -0.1468      1.00000
    208      -0.0941      1.00000
    209      -0.0668      1.00000
    210       0.0064      1.00000
    211       0.1447      1.00000
    212       0.1738      1.00000
    213       1.6244      0.00000
    214       1.7529      0.00000
    215       2.2132      0.00000
    216       2.5871      0.00000
    217       2.7079      0.00000
    218       2.7842      0.00000
 spin component 2
 k-point     1 :       0.2300   -0.2720    0.4170
  band No.  band energies     occupation
    207       0.1334      1.00000
    208       0.1699      1.00000
    209       0.1795      1.00000
    210       0.1962      1.00000
    211       0.3472      1.00000
    212       0.4092      1.00000
    213       1.8933      0.00000
    214       2.4677      0.00000
    215       2.5913      0.00000
    216       2.6877      0.00000
    217       2.7669      0.00000
    218       2.9022      0.00000
```

The mean potential at the atoms differs from the perfect cell's so that +0.120 eV is added to each, and the perfect cell's highest filled level, 0.297 eV, is taken away. The shares are from VASP's projections on the atoms.

| Spin | Band | Level (eV) | Filling | Atoms spanned | Largest shares |
|---|---|---|---|---|---|
| up | 212 | 0.00 | 1.00 | 1 | Co62 98% |
| up | 213 | 1.45 | 0.00 | 1.6 | Co63 79%, Co61 13% |
| up | 214 | 1.58 | 0.00 | 1.5 | Co63 80%, Co61 14% |
| up | 215 | 2.04 | 0.00 | 3.7 | Co61 43%, Co63 26%, Sc58 12% |
| down | 211 | 0.17 | 1.00 | 1.1 | Fe59 94% |
| down | 212 | 0.23 | 1.00 | 1.2 | Fe60 92% |
| down | 213 | 1.72 | 0.00 | 4.2 | Co61 38%, Co63 28%, Sc58 8% |

VASP's potentials at the atoms were these, in eV.

```
       1 -36.0274       2 -37.4948       3 -34.1882       4 -37.4025       5 -34.2284
       6 -36.3069       7 -34.3510       8 -37.3277       9 -34.4229      10 -36.5736
      11 -37.1078      12 -36.0057      13 -34.1453      14 -34.2732      15 -37.3830
      16 -36.6202      17 -37.3765      18 -34.3164      19 -35.1812      20 -36.3781
      21 -35.1525      22 -34.2105      23 -37.4836      24 -36.6548      25 -35.8451
      26 -35.9872      27 -34.3026      28 -38.0450      29 -35.9928      30 -36.0534
      31 -34.3807      32 -37.2404      33 -34.4854      34 -36.3480      35 -34.2744
      36 -37.3696      37 -34.3447      38 -36.4864      39 -36.4310      40 -36.0412
      41 -37.4842      42 -34.2183      43 -36.4400      44 -36.4976      45 -37.2706
      46 -34.3104      47 -35.3815      48 -37.2963      49 -35.4609      50 -34.3123
      51 -37.4714      52 -35.9707      53 -35.8771      54 -37.4470      55 -36.9017
      56 -34.0877      57 -53.9957      58 -54.2965      59 -52.5396      60 -52.5067
      61 -92.2375      62 -91.3001      63 -92.8249      64 -73.9182      65 -73.8475
      66 -56.6496      67 -56.5014      68 -56.3208      69 -56.5076      70 -55.9387
      71 -56.4204      72 -56.1191      73 -56.2281      74 -56.4725      75 -56.0503
      76 -55.9602      77 -56.0022      78 -56.7452      79 -56.4227      80 -55.9280
      81 -56.3020      82 -56.2138      83 -56.0984      84 -56.4233      85 -56.2273
      86 -55.7721      87 -56.5761      88 -56.1106      89 -56.6282      90 -55.9492
      91 -56.1897      92 -56.2285      93 -56.2846      94 -56.4001      95 -56.4438
      96 -56.4119
```

The point-charge model gives +0.616 eV for the images. Beyond 6.05 Å the 58 far atoms' potentials differ from the model's by +0.020 V, with a scatter of 0.080 V. So E_corr = 0.616 − (+2)(0.020) = +0.576 eV.

E_defect − E_perfect = −1089.5625 − (−1099.7685) = 10.206 eV.

With the second sampling of k the same atoms gave this.

```
   1 F= -.10895563E+04 E0= -.10895563E+04  d E =-.349667E-17  mag=     0.0000
```

There the difference is −1089.5563 − (−1099.7644) = 10.208 eV. The error bar is √(0.002² + 0.161² + 0.012²), which is rounded to 0.16 eV.

Against the pure elements, with E_F = 0, E_f = 10.206 + (0.576) + (−24.561) − (−13.017) + (+2)(0.310) = −0.14 ± 0.16 eV. It becomes −0.14 + (−0.51) − (−1.08) = 0.43 eV when fixed by the rival phases.

##### Charge +1

VASP printed this energy after each step of the relaxation, in eV, and then these last iterations.

```
   1 F= -.10825665E+04 E0= -.10825596E+04  d E =-.137055E-01  mag=     5.0000
   1 F= -.10829786E+04 E0= -.10829714E+04  d E =-.108298E+04  mag=     5.0000
   2 F= -.10838056E+04 E0= -.10837984E+04  d E =-.108381E+04  mag=     5.0000
   3 F= -.10847453E+04 E0= -.10847382E+04  d E =-.108475E+04  mag=     5.0000
   4 F= -.10857395E+04 E0= -.10857353E+04  d E =-.108574E+04  mag=     5.0000
   5 F= -.10864946E+04 E0= -.10864946E+04  d E =-.108649E+04  mag=     5.0000
   6 F= -.10867964E+04 E0= -.10867964E+04  d E =-.108680E+04  mag=     5.0000
   7 F= -.10872043E+04 E0= -.10872043E+04  d E =-.108720E+04  mag=     5.0000
   8 F= -.10876513E+04 E0= -.10876513E+04  d E =-.108765E+04  mag=     5.0000
   9 F= -.10878138E+04 E0= -.10878138E+04  d E =-.108781E+04  mag=     5.0000
  10 F= -.10878834E+04 E0= -.10878834E+04  d E =-.108788E+04  mag=     5.0000
  11 F= -.10880936E+04 E0= -.10880936E+04  d E =-.108809E+04  mag=     5.0000
  12 F= -.10881527E+04 E0= -.10881527E+04  d E =-.108815E+04  mag=     5.0000
  13 F= -.10882423E+04 E0= -.10882423E+04  d E =-.108824E+04  mag=     5.0000
  14 F= -.10882430E+04 E0= -.10882430E+04  d E =-.108824E+04  mag=     5.0000
  15 F= -.10883105E+04 E0= -.10883105E+04  d E =-.108831E+04  mag=     5.0000
  16 F= -.10883255E+04 E0= -.10883255E+04  d E =-.108833E+04  mag=     5.0000
  17 F= -.10883513E+04 E0= -.10883513E+04  d E =-.108835E+04  mag=     5.0000
  18 F= -.10883547E+04 E0= -.10883547E+04  d E =-.108835E+04  mag=     5.0000
  19 F= -.10883676E+04 E0= -.10883676E+04  d E =-.108837E+04  mag=     5.0000
  20 F= -.10883882E+04 E0= -.10883882E+04  d E =-.108839E+04  mag=     5.0000
  21 F= -.10884121E+04 E0= -.10884121E+04  d E =-.108841E+04  mag=     5.0000
  22 F= -.10884127E+04 E0= -.10884127E+04  d E =-.108841E+04  mag=     5.0000
  23 F= -.10884270E+04 E0= -.10884270E+04  d E =-.108843E+04  mag=     5.0000
  24 F= -.10884321E+04 E0= -.10884321E+04  d E =-.108843E+04  mag=     5.0000
  25 F= -.10884395E+04 E0= -.10884395E+04  d E =-.108844E+04  mag=     5.0000
  26 F= -.10884317E+04 E0= -.10884317E+04  d E =-.108843E+04  mag=     5.0000
  27 F= -.10884437E+04 E0= -.10884437E+04  d E =-.108844E+04  mag=     5.0000
  28 F= -.10884457E+04 E0= -.10884457E+04  d E =-.108845E+04  mag=     5.0000
  29 F= -.10884336E+04 E0= -.10884336E+04  d E =-.108843E+04  mag=     5.0000
  30 F= -.10884435E+04 E0= -.10884435E+04  d E =-.108844E+04  mag=     5.0000
  31 F= -.10884418E+04 E0= -.10884418E+04  d E =-.108844E+04  mag=     5.0000
  32 F= -.10884429E+04 E0= -.10884429E+04  d E =-.108844E+04  mag=     5.0000
  33 F= -.10884431E+04 E0= -.10884431E+04  d E =-.108844E+04  mag=     5.0000
  34 F= -.10884561E+04 E0= -.10884561E+04  d E =-.108846E+04  mag=     5.0000
  35 F= -.10884152E+04 E0= -.10884152E+04  d E =-.108842E+04  mag=     5.0000
  36 F= -.10884625E+04 E0= -.10884625E+04  d E =-.108846E+04  mag=     5.0000
  37 F= -.10884617E+04 E0= -.10884617E+04  d E =-.108846E+04  mag=     5.0000
  38 F= -.10884657E+04 E0= -.10884657E+04  d E =-.108847E+04  mag=     5.0000
  39 F= -.10884667E+04 E0= -.10884667E+04  d E =-.108847E+04  mag=     5.0000
  40 F= -.10884686E+04 E0= -.10884686E+04  d E =-.108847E+04  mag=     5.0000
  41 F= -.10884601E+04 E0= -.10884601E+04  d E =-.108846E+04  mag=     5.0000
  42 F= -.10884683E+04 E0= -.10884683E+04  d E =-.108847E+04  mag=     5.0000
   1 F= -.10884697E+04 E0= -.10884697E+04  d E =-.101219E-11  mag=     5.0000

       N       E                     dE             d eps       ncg     rms          rms(c)
DAV:   1    -0.108846972427E+04   -0.10885E+04   -0.71535E-05   480   0.254E-02    0.239E-02
DAV:   2    -0.108846972603E+04   -0.17602E-05   -0.18668E-05   472   0.159E-02    0.180E-02
DAV:   3    -0.108846972624E+04   -0.21568E-06   -0.66602E-06   456   0.828E-03
   1 F= -.10884697E+04 E0= -.10884697E+04  d E =-.101219E-11  mag=     5.0000

  free  energy   TOTEN  =     -1088.46972624 eV
  energy  without entropy=    -1088.46972624  energy(sigma->0) =    -1088.46972624
```

It has 1 electron more than the nominal charges would give. It started from the perfect crystal's positions, with the bonds round one or two ions bent to hold the extra charge, slightly shaken. In 44 steps F fell by 5.90 eV, E0 ended at −1088.4697 eV, and the largest force ended at 0.101 eV/Å. The cell's moment is 5.00 μB, against 2.00 without the defect. The relaxation and the second sampling of k took 309 min of wall time on 16 CPU cores.

Its atoms are H 1 to 56, Sc 57 to 58, Fe 59 to 60, Co 61 to 63, Ga 64 to 65 and Cs 66 to 96. These are the relaxed atoms nearest to the defect, and any others that moved far, with the moments that VASP found in their spheres.

| Atom | From the defect (Å) | Offset x, y, z (Å) | Moved (Å) | Moment (μB) |
|---|---|---|---|---|
| Co63 (the defect's) | 0.00 | 0.00 0.00 0.00 | 1.13 | 2.34 |
| H41 | 1.67 | −1.09 −0.75 1.01 | 2.17 | 0.00 |
| H28 | 1.67 | 1.42 −0.59 0.64 | 0.94 | 0.00 |
| H55 | 1.68 | 0.12 1.63 0.37 | 1.33 | 0.01 |
| H2 | 1.87 | 0.74 0.24 −1.70 | 0.44 | −0.01 |
| H54 | 2.01 | −1.30 0.21 −1.52 | 0.70 | −0.01 |
| H15 | 2.28 | −0.25 −1.74 −1.45 | 0.43 | 0.00 |
| Co61 | 2.55 | −0.35 −0.56 −2.46 | 0.44 | 0.25 |
| H24 | 3.55 | −0.43 0.60 −3.47 | 0.42 | 0.00 |
| Cs74 | 3.64 | 0.78 −3.48 0.71 | 0.12 | 0.01 |
| H48 | 3.67 | 0.68 −1.27 −3.38 | 0.25 | 0.00 |
| Cs67 | 3.76 | 2.97 −1.55 −1.72 | 0.23 | 0.00 |
| Cs87 | 3.77 | −0.14 1.56 3.42 | 1.19 | 0.01 |
| Cs89 | 3.78 | −3.32 −1.63 −0.78 | 0.66 | 0.00 |
| H11 | 3.79 | −1.52 −1.29 −3.22 | 0.51 | 0.00 |
| H32 | 4.04 | −3.44 1.59 1.39 | 0.65 | 0.00 |
| H51 | 4.57 | −2.80 0.34 3.60 | 0.32 | 0.00 |
| H36 | 4.95 | −4.47 −0.77 1.98 | 0.52 | 0.00 |
| Cs78 | 5.23 | −2.04 −2.57 4.07 | 0.42 | 0.00 |
| H42 | 5.75 | −0.01 4.68 3.33 | 0.77 | 0.00 |
| Cs95 | 6.07 | −3.07 4.57 2.56 | 0.61 | 0.00 |
| H50 | 6.21 | 3.78 −1.11 −4.80 | 0.48 | 0.00 |
| H45 | 6.29 | −5.17 1.34 3.32 | 0.43 | 0.00 |
| Cs92 | 6.32 | 0.84 −0.72 −6.22 | 0.60 | 0.00 |

These pairs are much closer than any of their kind in the perfect crystal: Co–Co at 2.55 Å.

VASP's levels round the last filled one were these, in eV.

```
 spin component 1
 k-point     1 :       0.2300   -0.2720    0.4170
  band No.  band energies     occupation
    210      -0.1561      1.00000
    211      -0.0880      1.00000
    212       0.0474      1.00000
    213       0.0709      1.00000
    214       0.1008      1.00000
    215       0.3639      1.00000
    216       2.5551      0.00000
    217       2.6357      0.00000
    218       2.7299      0.00000
    219       2.7663      0.00000
    220       2.8908      0.00000
    221       2.9436      0.00000
 spin component 2
 k-point     1 :       0.2300   -0.2720    0.4170
  band No.  band energies     occupation
    205       0.1405      1.00000
    206       0.1629      1.00000
    207       0.1873      1.00000
    208       0.2108      1.00000
    209       0.3513      1.00000
    210       0.3601      1.00000
    211       1.8955      0.00000
    212       2.2297      0.00000
    213       2.4387      0.00000
    214       2.6562      0.00000
    215       2.7077      0.00000
    216       2.8180      0.00000
```

The mean potential at the atoms differs from the perfect cell's so that +0.070 eV is added to each, and the perfect cell's highest filled level, 0.297 eV, is taken away. The shares are from VASP's projections on the atoms.

| Spin | Band | Level (eV) | Filling | Atoms spanned | Largest shares |
|---|---|---|---|---|---|
| up | 215 | 0.14 | 1.00 | 3.5 | Co63 48%, Co61 20%, H28 11% |
| up | 216 | 2.33 | 0.00 | 6.4 | Co61 29%, Fe59 21%, Sc58 15% |
| down | 209 | 0.12 | 1.00 | 1.2 | Fe60 91%, Fe59 3% |
| down | 210 | 0.13 | 1.00 | 1.2 | Fe59 92% |
| down | 211 | 1.67 | 0.00 | 1.2 | Co63 91%, Co61 5% |
| down | 212 | 2.00 | 0.00 | 2.4 | Co63 56%, Co61 31%, Sc58 4% |
| down | 213 | 2.21 | 0.00 | 2.7 | Co63 54%, Co61 27%, Sc58 7% |

VASP's potentials at the atoms were these, in eV.

```
       1 -36.0284       2 -37.1626       3 -34.2999       4 -37.4485       5 -34.3185
       6 -36.3856       7 -34.3717       8 -37.4014       9 -34.4595      10 -36.5326
      11 -36.8486      12 -36.0692      13 -34.2468      14 -34.3842      15 -37.0714
      16 -36.5814      17 -37.4830      18 -34.3306      19 -35.2668      20 -36.4708
      21 -35.2613      22 -34.3101      23 -37.6011      24 -36.4062      25 -35.9029
      26 -36.0922      27 -34.4262      28 -35.8305      29 -35.9858      30 -36.1302
      31 -34.3987      32 -37.2704      33 -34.4995      34 -36.3241      35 -34.3697
      36 -37.3492      37 -34.4556      38 -36.4512      39 -36.5518      40 -36.0483
      41 -35.6714      42 -34.2432      43 -36.5103      44 -36.5459      45 -37.2106
      46 -34.2873      47 -35.3546      48 -36.7686      49 -35.3716      50 -34.2299
      51 -37.5128      52 -36.0861      53 -35.8873      54 -36.8630      55 -35.6597
      56 -34.1774      57 -54.1149      58 -54.1941      59 -52.5250      60 -52.5354
      61 -91.8298      62 -91.3975      63 -92.3459      64 -74.0062      65 -73.8428
      66 -56.4565      67 -56.2748      68 -56.4224      69 -56.5997      70 -56.0084
      71 -56.5338      72 -56.2248      73 -56.3431      74 -56.2944      75 -56.1270
      76 -56.0606      77 -56.1313      78 -56.8156      79 -56.5076      80 -56.0734
      81 -56.4381      82 -56.2642      83 -56.2572      84 -56.3699      85 -56.2432
      86 -55.8537      87 -56.4883      88 -56.1437      89 -56.5278      90 -56.0206
      91 -56.2062      92 -56.1417      93 -56.3008      94 -56.5448      95 -56.4914
      96 -56.3433
```

The point-charge model gives +0.154 eV for the images. Beyond 6.05 Å the 58 far atoms' potentials differ from the model's by +0.028 V, with a scatter of 0.099 V. So E_corr = 0.154 − (+1)(0.028) = +0.126 eV.

E_defect − E_perfect = −1088.4697 − (−1099.7685) = 11.299 eV.

With the second sampling of k the same atoms gave this.

```
   1 F= -.10884627E+04 E0= -.10884627E+04  d E =-.544616E-34  mag=     5.0000
```

There the difference is −1088.4627 − (−1099.7644) = 11.302 eV. The error bar is √(0.003² + 0.099² + 0.014²), which is rounded to 0.10 eV.

Against the pure elements, with E_F = 0, E_f = 11.299 + (0.126) + (−24.561) − (−13.017) + (+1)(0.310) = 0.19 ± 0.10 eV. It becomes 0.19 + (−0.51) − (−1.08) = 0.76 eV when fixed by the rival phases.

##### Charge 0

VASP printed this energy after each step of the relaxation, in eV, and then these last iterations.

```
   1 F= -.10849623E+04 E0= -.10849623E+04  d E =-.258642E-06  mag=     0.0031
   1 F= -.10856553E+04 E0= -.10856553E+04  d E =-.108566E+04  mag=     0.0000
   2 F= -.10857726E+04 E0= -.10857726E+04  d E =-.108577E+04  mag=     0.0000
   3 F= -.10858716E+04 E0= -.10858716E+04  d E =-.108587E+04  mag=     0.0000
   4 F= -.10858583E+04 E0= -.10858583E+04  d E =-.108586E+04  mag=    -0.0000
   5 F= -.10859442E+04 E0= -.10859442E+04  d E =-.108594E+04  mag=    -0.0001
   6 F= -.10859304E+04 E0= -.10859304E+04  d E =-.108593E+04  mag=    -0.0000
   7 F= -.10859654E+04 E0= -.10859654E+04  d E =-.108597E+04  mag=    -0.0000
   8 F= -.10859550E+04 E0= -.10859550E+04  d E =-.108595E+04  mag=    -0.0000
   9 F= -.10859791E+04 E0= -.10859791E+04  d E =-.108598E+04  mag=     0.0000
  10 F= -.10859744E+04 E0= -.10859744E+04  d E =-.108597E+04  mag=     0.0000
  11 F= -.10859849E+04 E0= -.10859849E+04  d E =-.108598E+04  mag=     0.0000
  12 F= -.10859847E+04 E0= -.10859847E+04  d E =-.108598E+04  mag=    -0.0000
  13 F= -.10859893E+04 E0= -.10859893E+04  d E =-.108599E+04  mag=    -0.0000
  14 F= -.10859892E+04 E0= -.10859892E+04  d E =-.108599E+04  mag=    -0.0000
  15 F= -.10859925E+04 E0= -.10859925E+04  d E =-.108599E+04  mag=    -0.0000
  16 F= -.10859863E+04 E0= -.10859863E+04  d E =-.108599E+04  mag=     0.0000
  17 F= -.10859955E+04 E0= -.10859955E+04  d E =-.108600E+04  mag=     0.0000
  18 F= -.10859949E+04 E0= -.10859949E+04  d E =-.108599E+04  mag=    -0.0000
  19 F= -.10859977E+04 E0= -.10859977E+04  d E =-.108600E+04  mag=    -0.0000
   1 F= -.10859980E+04 E0= -.10859980E+04  d E =-.489649E-50  mag=     0.0000

       N       E                     dE             d eps       ncg     rms          rms(c)
...
DAV:   4    -0.108600209224E+04    0.18970E-01   -0.27586E-01  1328   0.136E+00    0.380E-01
DAV:   5    -0.108600304005E+04   -0.94781E-03   -0.23766E-02  1152   0.395E-01    0.361E-01
DAV:   6    -0.108600067767E+04    0.23624E-02   -0.40285E-03  1072   0.196E-01    0.244E-01
DAV:   7    -0.108599812615E+04    0.25515E-02   -0.49337E-03  1088   0.269E-01    0.960E-02
DAV:   8    -0.108599802013E+04    0.10602E-03   -0.34840E-03  1072   0.147E-01    0.700E-02
DAV:   9    -0.108599798333E+04    0.36801E-04   -0.25756E-04   608   0.628E-02
   1 F= -.10859980E+04 E0= -.10859980E+04  d E =-.489649E-50  mag=     0.0000

  free  energy   TOTEN  =     -1085.99798333 eV
  energy  without entropy=    -1085.99798333  energy(sigma->0) =    -1085.99798333
```

It has 2 electrons more than the nominal charges would give. It started from PET-MAD's structure, with the bonds round one or two ions bent to hold the extra charge, slightly shaken. In 21 steps F fell by 1.04 eV, E0 ended at −1085.9980 eV, and the largest force ended at 0.079 eV/Å. The cell's moment is 0.00 μB, against 2.00 without the defect. The relaxation and the second sampling of k took 57 min of wall time on 16 CPU cores.

Its atoms are H 1 to 56, Sc 57 to 58, Fe 59 to 60, Co 61 to 63, Ga 64 to 65 and Cs 66 to 96. These are the relaxed atoms nearest to the defect, and any others that moved far, with the moments that VASP found in their spheres.

| Atom | From the defect (Å) | Offset x, y, z (Å) | Moved (Å) | Moment (μB) |
|---|---|---|---|---|
| Co63 (the defect's) | 0.00 | 0.00 0.00 0.00 | 1.49 | 0.00 |
| H55 | 1.49 | 0.03 1.26 0.80 | 1.85 | 0.00 |
| H41 | 1.50 | −0.79 −0.47 1.18 | 2.43 | 0.00 |
| H28 | 1.50 | 1.18 −0.35 0.85 | 1.45 | 0.00 |
| H2 | 1.70 | 0.83 0.50 −1.39 | 0.30 | 0.00 |
| H54 | 1.72 | −1.27 0.37 −1.10 | 0.52 | 0.00 |
| H15 | 1.75 | −0.12 −1.47 −0.95 | 0.41 | 0.00 |
| Co61 | 2.23 | −0.29 −0.41 −2.17 | 0.18 | 0.00 |
| H48 | 3.32 | 0.67 −1.15 −3.04 | 0.09 | 0.00 |
| H24 | 3.37 | −0.40 0.60 −3.29 | 0.06 | 0.00 |
| H11 | 3.43 | −1.39 −1.18 −2.90 | 0.26 | 0.00 |
| Cs74 | 3.59 | 0.92 −3.27 1.15 | 0.18 | 0.00 |
| Cs67 | 3.65 | 3.08 −1.34 −1.44 | 0.38 | 0.00 |
| Cs89 | 3.73 | −3.25 −1.77 −0.46 | 0.28 | 0.00 |
| Cs87 | 5.19 | −0.32 2.29 4.64 | 0.33 | 0.00 |
| H33 | 5.62 | 1.26 −3.50 4.22 | 0.36 | 0.00 |
| H31 | 5.66 | 3.70 −4.28 0.18 | 0.35 | 0.00 |
| Cs78 | 5.68 | −1.88 −2.51 4.74 | 0.32 | 0.00 |
| Cs92 | 5.93 | 1.22 −0.72 −5.76 | 0.31 | 0.00 |
| Cs69 | 6.04 | 3.26 −0.95 4.99 | 0.32 | 0.00 |
| Fe60 | 6.47 | 1.78 5.78 −2.29 | 0.05 | 0.00 |
| H42 | 6.57 | 0.09 5.22 3.98 | 0.39 | 0.00 |
| Cs95 | 6.58 | −2.82 5.11 3.03 | 0.34 | 0.00 |

These pairs are much closer than any of their kind in the perfect crystal: Co–Co at 2.23 Å.

VASP's levels round the last filled one were these, in eV. The second spin's were the same.

```
 spin component 1
 k-point     1 :       0.2300   -0.2720    0.4170
  band No.  band energies     occupation
    208       0.7856      1.00000
    209       0.9930      1.00000
    210       1.0428      1.00000
    211       1.0755      1.00000
    212       1.2401      1.00000
    213       1.2647      1.00000
    214       1.8562      0.00000
    215       1.9943      0.00000
    216       2.7596      0.00000
    217       2.8465      0.00000
    218       2.9268      0.00000
    219       3.0073      0.00000
```

The mean potential at the atoms differs from the perfect cell's so that +0.007 eV is added to each, and the perfect cell's highest filled level, 0.297 eV, is taken away. The shares are from VASP's projections on the atoms.

| Band | Level (eV) | Filling | Atoms spanned | Largest shares |
|---|---|---|---|---|
| 208 | 0.50 | 1.00 | 1.2 | Fe59 90%, Sc58 7% |
| 209 | 0.70 | 1.00 | 1.2 | Fe60 93%, Sc57 4% |
| 210 | 0.75 | 1.00 | 1.1 | Fe59 96% |
| 211 | 0.79 | 1.00 | 1.1 | Fe59 96% |
| 212 | 0.95 | 1.00 | 1.1 | Fe60 96% |
| 213 | 0.97 | 1.00 | 1.1 | Fe60 97% |
| 214 | 1.57 | 0.00 | 3 | Co61 48%, Co63 30%, Sc58 6% |
| 215 | 1.70 | 0.00 | 3 | Co63 41%, Co61 40% |

An extra carrier sits on Fe60, 6.5 Å away, so this state is a polaron at a distance from the defect, and a nearer ion might bind it more strongly.

E_defect − E_perfect = −1085.9980 − (−1099.7685) = 13.771 eV.

With the second sampling of k the same atoms gave this.

```
   1 F= -.10859898E+04 E0= -.10859898E+04  d E =-.116746E-14  mag=     0.0002
```

There the difference is −1085.9898 − (−1099.7644) = 13.775 eV. The error bar is √(0.004² + 0.004²), which is rounded to 0.01 eV.

Against the pure elements, with E_F = 0, E_f = 13.771 + (−24.561) − (−13.017) = 2.23 ± 0.01 eV. It becomes 2.23 + (−0.51) − (−1.08) = 2.80 eV when fixed by the rival phases.

##### Charge −1

VASP printed this energy after each step of the relaxation, in eV, and then these last iterations.

```
   1 F= -.10801573E+04 E0= -.10801573E+04  d E =-.136930E-15  mag=     4.9991
   1 F= -.10810525E+04 E0= -.10810525E+04  d E =-.108105E+04  mag=     4.9969
   2 F= -.10812987E+04 E0= -.10812987E+04  d E =-.108130E+04  mag=     5.0004
   3 F= -.10815671E+04 E0= -.10815671E+04  d E =-.108157E+04  mag=     5.0006
   4 F= -.10818066E+04 E0= -.10818066E+04  d E =-.108181E+04  mag=     5.0012
   5 F= -.10820877E+04 E0= -.10820877E+04  d E =-.108209E+04  mag=     5.0006
   6 F= -.10820016E+04 E0= -.10820016E+04  d E =-.108200E+04  mag=     5.0000
   7 F= -.10822122E+04 E0= -.10822122E+04  d E =-.108221E+04  mag=     4.9999
   8 F= -.10823326E+04 E0= -.10823326E+04  d E =-.108233E+04  mag=     5.0000
   9 F= -.10823447E+04 E0= -.10823447E+04  d E =-.108234E+04  mag=     4.9997
  10 F= -.10824192E+04 E0= -.10824192E+04  d E =-.108242E+04  mag=     5.0000
  11 F= -.10824867E+04 E0= -.10824867E+04  d E =-.108249E+04  mag=     5.0000
  12 F= -.10825727E+04 E0= -.10825727E+04  d E =-.108257E+04  mag=     5.0001
  13 F= -.10827088E+04 E0= -.10827088E+04  d E =-.108271E+04  mag=     5.0000
  14 F= -.10828347E+04 E0= -.10828347E+04  d E =-.108283E+04  mag=     5.0000
  15 F= -.10829031E+04 E0= -.10829031E+04  d E =-.108290E+04  mag=     5.0000
  16 F= -.10831488E+04 E0= -.10831488E+04  d E =-.108315E+04  mag=     5.0000
  17 F= -.10830926E+04 E0= -.10830926E+04  d E =-.108309E+04  mag=     5.0000
  18 F= -.10832564E+04 E0= -.10832564E+04  d E =-.108326E+04  mag=     5.0000
  19 F= -.10832861E+04 E0= -.10832861E+04  d E =-.108329E+04  mag=     5.0000
   1 F= -.10834376E+04 E0= -.10834376E+04  d E =-.197787E-31  mag=     5.0000
   1 F= -.10836086E+04 E0= -.10836086E+04  d E =-.212570E-44  mag=     4.9959
   1 F= -.10836447E+04 E0= -.10836447E+04  d E =-.130904E-12  mag=     5.0046
   1 F= -.10836866E+04 E0= -.10836866E+04  d E =-.243078E-53  mag=     5.0014
   1 F= -.10837046E+04 E0= -.10837046E+04  d E =-.564154E-42  mag=     4.9999
   1 F= -.10837291E+04 E0= -.10837291E+04  d E =-.631954E-50  mag=     5.0000
   1 F= -.10837361E+04 E0= -.10837361E+04  d E =-.367025E-57  mag=     5.0000
   1 F= -.10837583E+04 E0= -.10837583E+04  d E =-.125664E-41  mag=     5.0009
   1 F= -.10837652E+04 E0= -.10837652E+04  d E =-.255811E-51  mag=     5.0000
   1 F= -.10837740E+04 E0= -.10837740E+04  d E =-.293586E-58  mag=     5.0000
   1 F= -.10837764E+04 E0= -.10837764E+04  d E =-.229073E-54  mag=     5.0000
   1 F= -.10837796E+04 E0= -.10837796E+04  d E =-.454039E-58  mag=     5.0000
   1 F= -.10837814E+04 E0= -.10837814E+04  d E =-.320548E-62  mag=     5.0000
   1 F= -.10837845E+04 E0= -.10837845E+04  d E =-.221918E-62  mag=     5.0000

       N       E                     dE             d eps       ncg     rms          rms(c)
...
DAV:   8    -0.108378566578E+04    0.92903E-03   -0.10617E-02  1128   0.257E-01    0.125E-01
DAV:   9    -0.108378541511E+04    0.25067E-03   -0.32956E-03  1208   0.152E-01    0.999E-02
DAV:  10    -0.108378518793E+04    0.22718E-03   -0.30526E-04   592   0.657E-02    0.679E-02
DAV:  11    -0.108378449200E+04    0.69593E-03   -0.14523E-03   800   0.187E-01    0.421E-02
DAV:  12    -0.108378454361E+04   -0.51610E-04   -0.21571E-03   968   0.989E-02    0.317E-02
DAV:  13    -0.108378454756E+04   -0.39450E-05   -0.25371E-04   560   0.574E-02
   1 F= -.10837845E+04 E0= -.10837845E+04  d E =-.221918E-62  mag=     5.0000

  free  energy   TOTEN  =     -1083.78454756 eV
  energy  without entropy=    -1083.78454756  energy(sigma->0) =    -1083.78454756
```

It has 3 electrons more than the nominal charges would give. It started from the perfect crystal's positions, with the bonds round one or two ions bent to hold the extra charge, slightly shaken. In 34 steps F fell by 3.63 eV, E0 ended at −1083.7846 eV, and the largest force ended at 0.055 eV/Å. The cell's moment is 5.00 μB, against 2.00 without the defect. The relaxation and the second sampling of k took 241 min of wall time on 16 CPU cores.

Its atoms are H 1 to 56, Sc 57 to 58, Fe 59 to 60, Co 61 to 63, Ga 64 to 65 and Cs 66 to 96. These are the relaxed atoms nearest to the defect, and any others that moved far, with the moments that VASP found in their spheres.

| Atom | From the defect (Å) | Offset x, y, z (Å) | Moved (Å) | Moment (μB) |
|---|---|---|---|---|
| Co63 (the defect's) | 0.00 | 0.00 0.00 0.00 | 1.61 | 1.86 |
| H55 | 1.63 | 0.16 1.01 1.28 | 1.26 | −0.01 |
| H2 | 1.66 | 1.10 −0.26 −1.22 | 0.52 | −0.01 |
| H54 | 1.71 | −1.28 −0.26 −1.11 | 0.48 | −0.01 |
| Co61 | 2.38 | −0.18 −1.13 −2.08 | 0.24 | 0.82 |
| H15 | 2.53 | −0.14 −2.30 −1.04 | 0.23 | −0.01 |
| H24 | 3.16 | −0.21 0.02 −3.15 | 0.18 | −0.02 |
| Cs96 | 3.20 | −0.87 2.70 −1.47 | 0.29 | 0.00 |
| H48 | 3.65 | 0.85 −1.98 −2.94 | 0.11 | −0.01 |
| Cs66 | 3.75 | 3.41 0.67 1.42 | 0.51 | 0.01 |
| H11 | 3.77 | −1.39 −1.98 −2.88 | 0.21 | 0.00 |
| Cs89 | 3.87 | −3.10 −2.31 −0.24 | 0.52 | 0.01 |
| Cs67 | 3.96 | 3.04 −2.26 −1.14 | 0.24 | 0.01 |
| Cs74 | 3.99 | 0.65 −3.66 1.46 | 0.56 | 0.00 |
| H41 | 4.43 | −2.07 −3.27 2.16 | 0.37 | 0.00 |
| H28 | 4.48 | 3.30 −2.35 1.91 | 1.41 | 0.00 |
| Cs87 | 4.76 | −0.33 1.61 4.47 | 0.42 | 0.00 |
| H36 | 4.83 | −4.30 −0.68 2.10 | 0.38 | 0.00 |
| Cs88 | 4.85 | 1.25 4.53 1.17 | 0.35 | 0.00 |
| H31 | 5.71 | −2.06 5.32 −0.16 | 0.37 | 0.00 |
| H42 | 6.07 | 0.24 4.58 3.98 | 0.35 | 0.00 |
| Cs95 | 6.26 | −2.67 4.90 2.83 | 0.53 | 0.00 |
| H3 | 8.31 | −6.20 −5.53 −0.01 | 0.34 | 0.00 |

These pairs are much closer than any of their kind in the perfect crystal: Co–Co at 2.38 Å.

VASP's levels round the last filled one were these, in eV.

```
 spin component 1
 k-point     1 :       0.2300   -0.2720    0.4170
  band No.  band energies     occupation
    211      -0.0997      1.00000
    212       0.0425      1.00000
    213       0.1286      1.00000
    214       0.1787      1.00000
    215       0.4042      1.00000
    216       1.8317      1.00000
    217       2.5468      0.00000
    218       2.6071      0.00000
    219       2.6685      0.00000
    220       2.8611      0.00000
    221       2.9346      0.00000
    222       2.9875      0.00000
 spin component 2
 k-point     1 :       0.2300   -0.2720    0.4170
  band No.  band energies     occupation
    206       0.2416      1.00000
    207       0.3791      1.00000
    208       0.4337      1.00000
    209       0.9130      1.00000
    210       0.9537      1.00000
    211       1.0044      1.00000
    212       2.5234      0.00000
    213       2.6622      0.00000
    214       2.7437      0.00000
    215       2.7953      0.00000
    216       2.9408      0.00000
    217       2.9973      0.00000
```

The mean potential at the atoms differs from the perfect cell's so that +0.054 eV is added to each, and the perfect cell's highest filled level, 0.297 eV, is taken away. The shares are from VASP's projections on the atoms.

| Spin | Band | Level (eV) | Filling | Atoms spanned | Largest shares |
|---|---|---|---|---|---|
| up | 215 | 0.16 | 1.00 | 1.8 | Co61 70%, Co63 26% |
| up | 216 | 1.59 | 1.00 | 2.6 | Co61 60%, Sc58 12%, Co63 8% |
| up | 217 | 2.30 | 0.00 | 8.1 | Co61 25%, Fe59 15%, Sc58 13% |
| down | 207 | 0.14 | 1.00 | 1.2 | Fe59 92% |
| down | 208 | 0.19 | 1.00 | 1.5 | Co61 81%, Co63 15% |
| down | 209 | 0.67 | 1.00 | 1.6 | Co63 76%, Co61 21% |
| down | 210 | 0.71 | 1.00 | 1.5 | Co63 80%, Co61 17% |
| down | 211 | 0.76 | 1.00 | 1.6 | Co63 74%, Co61 24% |
| down | 212 | 2.28 | 0.00 | 2.5 | Fe60 55%, Sc57 29%, Co62 7% |

VASP's potentials at the atoms were these, in eV.

```
       1 -36.2108       2 -36.4444       3 -34.4682       4 -37.5949       5 -34.5447
       6 -36.5233       7 -34.4949       8 -37.4400       9 -34.5112      10 -36.4677
      11 -36.0721      12 -36.2191      13 -34.4224      14 -34.2688      15 -36.7466
      16 -36.4865      17 -37.6585      18 -34.5025      19 -35.4585      20 -36.7028
      21 -35.4466      22 -34.4848      23 -37.6926      24 -36.0677      25 -36.0408
      26 -36.3147      27 -34.4431      28 -34.1607      29 -35.9919      30 -36.3693
      31 -34.3545      32 -37.2431      33 -34.4578      34 -36.2832      35 -34.4493
      36 -37.2091      37 -34.6337      38 -36.6667      39 -36.7823      40 -36.0552
      41 -34.0672      42 -34.4971      43 -36.7532      44 -36.7077      45 -37.2364
      46 -34.3282      47 -35.2334      48 -36.2771      49 -35.2103      50 -34.4496
      51 -37.3842      52 -36.3136      53 -35.8991      54 -36.4342      55 -35.9430
      56 -34.3942      57 -54.2475      58 -53.8657      59 -52.4878      60 -52.6483
      61 -91.2018      62 -91.6160      63 -91.1546      64 -74.0960      65 -73.7882
      66 -56.4413      67 -56.1696      68 -56.5078      69 -56.4181      70 -55.9904
      71 -56.3141      72 -55.8850      73 -56.4490      74 -56.0952      75 -56.3178
      76 -56.3073      77 -56.2746      78 -56.3076      79 -56.6176      80 -56.2733
      81 -56.5179      82 -56.4539      83 -56.4373      84 -56.4284      85 -56.4035
      86 -56.0224      87 -56.6075      88 -56.3817      89 -56.1993      90 -56.2930
      91 -56.0774      92 -56.1969      93 -56.3104      94 -56.6099      95 -56.5223
      96 -56.3403
```

The point-charge model gives +0.154 eV for the images. Beyond 6.05 Å the 58 far atoms' potentials differ from the model's by +0.026 V, with a scatter of 0.094 V. So E_corr = 0.154 − (−1)(0.026) = +0.180 eV.

E_defect − E_perfect = −1083.7846 − (−1099.7685) = 15.984 eV.

With the second sampling of k the same atoms gave this.

```
   1 F= -.10837759E+04 E0= -.10837759E+04  d E =-.999544E-17  mag=     5.0001
```

There the difference is −1083.7759 − (−1099.7644) = 15.989 eV. The error bar is √(0.005² + 0.094² + 0.002²), which is rounded to 0.10 eV.

Against the pure elements, with E_F = 0, E_f = 15.984 + (0.180) + (−24.561) − (−13.017) + (−1)(0.310) = 4.31 ± 0.10 eV. It becomes 4.31 + (−0.51) − (−1.08) = 4.88 eV when fixed by the rival phases.

##### Its transition levels

Its lowest states cross where E_F = (0.19 − (−0.14))/1 = 0.33 eV, from +2 to +1, E_F = (2.23 − (0.19))/1 = 2.04 eV, from +1 to 0 and E_F = (4.31 − (2.23))/1 = 2.08 eV, from 0 to −1.

#### The Co-on-Sc antisite, on site Sc1

##### Charge +1

VASP printed this energy after each step of the relaxation, in eV, and then these last iterations.

```
   1 F= -.10965340E+04 E0= -.10965283E+04  d E =-.112784E-01  mag=     3.9946
   1 F= -.10976324E+04 E0= -.10976268E+04  d E =-.109763E+04  mag=     3.9509
   2 F= -.10979972E+04 E0= -.10979922E+04  d E =-.109800E+04  mag=     3.6277
   3 F= -.10983490E+04 E0= -.10983490E+04  d E =-.109835E+04  mag=     3.0000
   4 F= -.10983987E+04 E0= -.10983987E+04  d E =-.109840E+04  mag=     3.0000
   5 F= -.10987600E+04 E0= -.10987600E+04  d E =-.109876E+04  mag=     3.0000
   6 F= -.10989709E+04 E0= -.10989709E+04  d E =-.109897E+04  mag=     3.0000
   7 F= -.10990310E+04 E0= -.10990310E+04  d E =-.109903E+04  mag=     3.0000
   8 F= -.10990527E+04 E0= -.10990527E+04  d E =-.109905E+04  mag=     3.0000
   9 F= -.10990227E+04 E0= -.10990227E+04  d E =-.109902E+04  mag=     3.0000
  10 F= -.10993214E+04 E0= -.10993214E+04  d E =-.109932E+04  mag=     3.0000
  11 F= -.10993009E+04 E0= -.10993009E+04  d E =-.109930E+04  mag=     3.0000
  12 F= -.10994046E+04 E0= -.10994046E+04  d E =-.109940E+04  mag=     3.0000
  13 F= -.10993528E+04 E0= -.10993528E+04  d E =-.109935E+04  mag=     3.0000
  14 F= -.10994319E+04 E0= -.10994319E+04  d E =-.109943E+04  mag=     3.0000
  15 F= -.10994154E+04 E0= -.10994154E+04  d E =-.109942E+04  mag=     3.0000
  16 F= -.10994433E+04 E0= -.10994433E+04  d E =-.109944E+04  mag=     3.0000
  17 F= -.10994461E+04 E0= -.10994461E+04  d E =-.109945E+04  mag=     3.0000
  18 F= -.10994484E+04 E0= -.10994484E+04  d E =-.109945E+04  mag=     3.0000
  19 F= -.10994534E+04 E0= -.10994534E+04  d E =-.109945E+04  mag=     3.0000
  20 F= -.10994560E+04 E0= -.10994560E+04  d E =-.109946E+04  mag=     3.0000
  21 F= -.10994625E+04 E0= -.10994625E+04  d E =-.109946E+04  mag=     3.0000
  22 F= -.10994653E+04 E0= -.10994653E+04  d E =-.109947E+04  mag=     3.0000
  23 F= -.10994707E+04 E0= -.10994707E+04  d E =-.109947E+04  mag=     3.0000
   1 F= -.10994716E+04 E0= -.10994716E+04  d E =-.104594E-13  mag=     3.0000

       N       E                     dE             d eps       ncg     rms          rms(c)
DAV:   1    -0.109947160851E+04   -0.10995E+04   -0.76560E-04   520   0.651E-02    0.806E-02
DAV:   2    -0.109947161361E+04   -0.51012E-05   -0.12328E-04   496   0.291E-02    0.694E-02
DAV:   3    -0.109947161183E+04    0.17752E-05   -0.42123E-05   448   0.139E-02
   1 F= -.10994716E+04 E0= -.10994716E+04  d E =-.104594E-13  mag=     3.0000

  free  energy   TOTEN  =     -1099.47161183 eV
  energy  without entropy=    -1099.47161183  energy(sigma->0) =    -1099.47161183
```

It has 1 hole more than the nominal charges would give. It started from the perfect crystal's positions, with the bonds round one or two ions bent to hold the extra charge, slightly shaken. In 25 steps F fell by 2.94 eV, E0 ended at −1099.4716 eV, and the largest force ended at 0.113 eV/Å. The cell's moment is 3.00 μB, against 2.00 without the defect. The relaxation and the second sampling of k took 413 min of wall time on 16 CPU cores.

Its atoms are H 1 to 56, Sc 57, Fe 58 to 59, Co 60 to 62, Ga 63 to 64 and Cs 65 to 96. These are the relaxed atoms nearest to the defect, and any others that moved far, with the moments that VASP found in their spheres.

| Atom | From the defect (Å) | Offset x, y, z (Å) | Moved (Å) | Moment (μB) |
|---|---|---|---|---|
| Co61 (the defect's) | 0.00 | 0.00 0.00 0.00 | 0.40 | −0.01 |
| H49 | 1.47 | 1.23 −0.73 0.33 | 0.58 | 0.00 |
| H47 | 1.49 | 0.28 −0.70 −1.28 | 1.05 | −0.01 |
| H48 | 1.59 | 0.99 1.17 −0.43 | 0.46 | 0.00 |
| H16 | 1.64 | −0.45 −1.30 0.89 | 0.50 | −0.02 |
| H15 | 1.70 | −0.06 0.96 1.40 | 0.21 | 0.00 |
| H11 | 1.75 | −1.10 1.27 −0.49 | 0.27 | 0.00 |
| H10 | 1.78 | −1.58 −0.72 −0.43 | 0.47 | −0.03 |
| Co60 | 2.27 | −0.08 2.24 0.33 | 0.09 | −0.04 |
| Fe58 | 2.70 | −1.45 −2.28 −0.07 | 0.36 | 2.20 |
| H34 | 3.28 | −0.35 −3.15 −0.84 | 0.78 | −0.02 |
| H40 | 3.41 | −2.70 −1.92 0.82 | 0.42 | −0.03 |
| H2 | 3.42 | 0.90 3.11 1.11 | 0.07 | 0.00 |
| H24 | 3.42 | −0.03 3.35 −0.70 | 0.13 | 0.00 |
| H53 | 3.92 | −2.52 −2.75 −1.20 | 0.65 | −0.03 |
| H14 | 5.23 | −1.67 3.24 −3.75 | 0.37 | 0.00 |

These pairs are much closer than any of their kind in the perfect crystal: Co–Co at 2.27 Å and Fe–Co at 2.70 Å.

VASP's levels round the last filled one were these, in eV.

```
 spin component 1
 k-point     1 :       0.2300   -0.2720    0.4170
  band No.  band energies     occupation
    208      -0.0929      1.00000
    209      -0.0018      1.00000
    210       0.0416      1.00000
    211       0.0676      1.00000
    212       0.0770      1.00000
    213       0.1979      1.00000
    214       1.7415      0.00000
    215       2.0180      0.00000
    216       2.7019      0.00000
    217       2.7356      0.00000
    218       2.8054      0.00000
    219       3.0301      0.00000
 spin component 2
 k-point     1 :       0.2300   -0.2720    0.4170
  band No.  band energies     occupation
    205       0.0662      1.00000
    206       0.0753      1.00000
    207       0.2007      1.00000
    208       0.2956      1.00000
    209       0.3340      1.00000
    210       0.3608      1.00000
    211       1.7598      0.00000
    212       1.9558      0.00000
    213       2.6530      0.00000
    214       2.6853      0.00000
    215       2.8623      0.00000
    216       2.9251      0.00000
```

The mean potential at the atoms differs from the perfect cell's so that +0.098 eV is added to each, and the perfect cell's highest filled level, 0.297 eV, is taken away. The shares are from VASP's projections on the atoms.

| Spin | Band | Level (eV) | Filling | Atoms spanned | Largest shares |
|---|---|---|---|---|---|
| up | 213 | 0.00 | 1.00 | 3.2 | Co61 47%, Fe58 27%, Co60 14% |
| up | 214 | 1.54 | 0.00 | 2.9 | Co61 46%, Co60 35%, Fe58 4% |
| up | 215 | 1.82 | 0.00 | 3.6 | Co60 37%, Co61 36%, Fe58 9% |
| down | 209 | 0.14 | 1.00 | 2.1 | Fe58 67%, Co61 17%, Co60 7% |
| down | 210 | 0.16 | 1.00 | 1.3 | Fe59 88%, Fe58 4% |
| down | 211 | 1.56 | 0.00 | 3.1 | Co61 44%, Co60 33%, Fe58 10% |
| down | 212 | 1.76 | 0.00 | 3.8 | Co61 35%, Co60 28%, Fe58 24% |

VASP's potentials at the atoms were these, in eV.

```
       1 -36.0199       2 -36.7391       3 -34.3864       4 -37.3229       5 -34.3238
       6 -36.2752       7 -34.3358       8 -37.2155       9 -34.4165      10 -37.8001
      11 -37.2668      12 -36.0527      13 -34.0992      14 -34.1804      15 -37.2247
      16 -37.7103      17 -37.3657      18 -34.2313      19 -35.1992      20 -36.5049
      21 -35.2515      22 -34.3495      23 -37.4348      24 -36.7054      25 -35.8760
      26 -36.1084      27 -34.2820      28 -34.2269      29 -36.4417      30 -36.1965
      31 -34.4100      32 -37.4074      33 -34.3662      34 -36.5044      35 -34.3982
      36 -37.2637      37 -34.3574      38 -36.5152      39 -36.5671      40 -36.6030
      41 -34.1877      42 -34.1153      43 -36.5141      44 -36.5134      45 -37.4996
      46 -34.2590      47 -37.2797      48 -37.7151      49 -37.5351      50 -34.3057
      51 -37.4993      52 -36.0699      53 -36.2780      54 -36.9101      55 -34.2985
      56 -34.2327      57 -54.0757      58 -53.2546      59 -52.5176      60 -91.9059
      61 -92.3845      62 -91.4022      63 -73.8429      64 -73.9376      65 -56.2814
      66 -56.3642      67 -56.4454      68 -56.2487      69 -55.9200      70 -56.5135
      71 -55.9142      72 -56.3162      73 -56.0372      74 -56.1278      75 -56.1085
      76 -56.1375      77 -56.3728      78 -56.3929      79 -55.8918      80 -56.5821
      81 -56.2841      82 -56.2782      83 -56.4723      84 -56.3154      85 -55.7937
      86 -56.3410      87 -55.8639      88 -56.4286      89 -56.0368      90 -56.2485
      91 -56.3477      92 -56.2647      93 -56.3013      94 -56.3929      95 -56.0742
      96 -56.4949
```

The point-charge model gives +0.154 eV for the images. Beyond 6.05 Å the 57 far atoms' potentials differ from the model's by −0.006 V, with a scatter of 0.035 V. So E_corr = 0.154 − (+1)(−0.006) = +0.160 eV.

E_defect − E_perfect = −1099.4716 − (−1099.7685) = 0.297 eV.

With the second sampling of k the same atoms gave this.

```
   1 F= -.10994673E+04 E0= -.10994673E+04  d E =-.678446E-44  mag=     3.0000
```

There the difference is −1099.4673 − (−1099.7644) = 0.297 eV. The error bar is √(0.000² + 0.035² + 0.014²), which is rounded to 0.04 eV.

Against the pure elements, with E_F = 0, E_f = 0.297 + (0.160) + (−11.085) − (−13.017) + (+1)(0.310) = 2.70 ± 0.04 eV. It becomes 2.70 + (−2.35) − (−1.08) = 1.43 eV when fixed by the rival phases.

##### Charge 0

VASP printed this energy after each step of the relaxation, in eV, and then these last iterations.

```
   1 F= -.10974734E+04 E0= -.10974734E+04  d E =-.372017E-63  mag=     1.9932
   1 F= -.10977117E+04 E0= -.10977117E+04  d E =-.109771E+04  mag=     1.9990
   2 F= -.10978145E+04 E0= -.10978145E+04  d E =-.109781E+04  mag=     1.9990
   3 F= -.10978544E+04 E0= -.10978544E+04  d E =-.109785E+04  mag=     1.9994
   4 F= -.10978939E+04 E0= -.10978939E+04  d E =-.109789E+04  mag=     2.0004
   5 F= -.10979067E+04 E0= -.10979067E+04  d E =-.109791E+04  mag=     1.9997
   6 F= -.10979192E+04 E0= -.10979192E+04  d E =-.109792E+04  mag=     2.0000
   7 F= -.10979279E+04 E0= -.10979279E+04  d E =-.109793E+04  mag=     1.9999
   8 F= -.10979352E+04 E0= -.10979352E+04  d E =-.109794E+04  mag=     2.0001
   9 F= -.10979377E+04 E0= -.10979377E+04  d E =-.109794E+04  mag=     2.0003
  10 F= -.10979418E+04 E0= -.10979418E+04  d E =-.109794E+04  mag=     1.9996
  11 F= -.10979436E+04 E0= -.10979436E+04  d E =-.109794E+04  mag=     2.0012
  12 F= -.10979450E+04 E0= -.10979450E+04  d E =-.109795E+04  mag=     1.9990
  13 F= -.10979462E+04 E0= -.10979462E+04  d E =-.109795E+04  mag=     2.0011
  14 F= -.10979470E+04 E0= -.10979470E+04  d E =-.109795E+04  mag=     1.9999
  15 F= -.10979478E+04 E0= -.10979478E+04  d E =-.109795E+04  mag=     1.9993
  16 F= -.10979484E+04 E0= -.10979484E+04  d E =-.109795E+04  mag=     2.0011
  17 F= -.10979495E+04 E0= -.10979495E+04  d E =-.109795E+04  mag=     2.0005
   1 F= -.10979501E+04 E0= -.10979501E+04  d E =-.837076E-47  mag=     2.0000

       N       E                     dE             d eps       ncg     rms          rms(c)
...
DAV:   4    -0.109795102812E+04   -0.18590E-03   -0.19436E-01  1304   0.104E+00    0.349E-01
DAV:   5    -0.109795180322E+04   -0.77510E-03   -0.11260E-02  1040   0.292E-01    0.335E-01
DAV:   6    -0.109795136421E+04    0.43901E-03   -0.15202E-03  1008   0.127E-01    0.212E-01
DAV:   7    -0.109794991727E+04    0.14469E-02   -0.42545E-03  1024   0.213E-01    0.635E-02
DAV:   8    -0.109795008107E+04   -0.16380E-03   -0.19398E-03  1112   0.105E-01    0.673E-02
DAV:   9    -0.109795008156E+04   -0.48735E-06   -0.62963E-05   528   0.315E-02
   1 F= -.10979501E+04 E0= -.10979501E+04  d E =-.837076E-47  mag=     2.0000

  free  energy   TOTEN  =     -1097.95008156 eV
  energy  without entropy=    -1097.95008156  energy(sigma->0) =    -1097.95008156
```

At this charge every ion could keep its nominal one. It started from PET-MAD's structure, slightly shaken. In 19 steps F fell by 0.48 eV, E0 ended at −1097.9501 eV, and the largest force ended at 0.083 eV/Å. The cell's moment is 2.00 μB, against 2.00 without the defect. The relaxation and the second sampling of k took 61 min of wall time on 16 CPU cores.

Its atoms are H 1 to 56, Sc 57, Fe 58 to 59, Co 60 to 62, Ga 63 to 64 and Cs 65 to 96. These are the relaxed atoms nearest to the defect, and any others that moved far, with the moments that VASP found in their spheres.

| Atom | From the defect (Å) | Offset x, y, z (Å) | Moved (Å) | Moment (μB) |
|---|---|---|---|---|
| Co61 (the defect's) | 0.00 | 0.00 0.00 0.00 | 0.53 | 0.00 |
| H47 | 1.50 | 0.32 0.26 −1.44 | 0.32 | 0.00 |
| H49 | 1.51 | 1.49 0.07 0.19 | 0.89 | 0.00 |
| H34 | 1.59 | 0.05 −1.56 −0.31 | 0.36 | −0.01 |
| H11 | 1.64 | −0.15 1.63 0.14 | 0.89 | 0.00 |
| H10 | 1.67 | −1.65 −0.21 −0.18 | 0.24 | −0.01 |
| H16 | 1.71 | −0.39 −0.61 1.55 | 0.34 | −0.01 |
| Fe58 | 2.28 | −1.40 −1.68 0.64 | 0.17 | 1.23 |
| H15 | 3.13 | 0.72 2.12 2.20 | 0.64 | 0.00 |
| Co60 | 3.22 | 0.50 3.03 0.96 | 0.32 | −0.01 |
| H48 | 3.37 | 1.88 2.76 0.38 | 0.78 | 0.00 |
| H40 | 3.47 | −2.69 −1.62 1.49 | 0.17 | −0.03 |
| H53 | 3.49 | −2.31 −2.59 −0.30 | 0.14 | −0.02 |
| H29 | 3.54 | −1.15 −2.95 1.57 | 0.09 | −0.02 |
| Cs88 | 3.70 | −2.47 1.39 2.38 | 0.34 | 0.00 |
| Cs91 | 3.93 | 1.97 2.46 −2.35 | 0.33 | 0.00 |
| H2 | 4.64 | 1.16 4.12 1.78 | 0.33 | 0.00 |

These pairs are much closer than any of their kind in the perfect crystal: Fe–Co at 2.28 Å and Co–Co at 3.22 Å.

VASP's levels round the last filled one were these, in eV.

```
 spin component 1
 k-point     1 :       0.2300   -0.2720    0.4170
  band No.  band energies     occupation
    208      -0.0516      1.00000
    209       0.0150      1.00000
    210       0.0402      1.00000
    211       0.6000      1.00000
    212       0.6536      1.00000
    213       0.7441      1.00000
    214       1.9737      0.00000
    215       2.1594      0.00000
    216       2.6526      0.00000
    217       2.7025      0.00000
    218       2.9630      0.00000
    219       3.0388      0.00000
 spin component 2
 k-point     1 :       0.2300   -0.2720    0.4170
  band No.  band energies     occupation
    206       0.1670      1.00000
    207       0.2997      1.00000
    208       0.3183      1.00000
    209       0.6058      1.00000
    210       0.6521      1.00000
    211       0.7465      1.00000
    212       2.1558      0.00000
    213       2.5763      0.00000
    214       2.6135      0.00000
    215       2.6502      0.00000
    216       2.7700      0.00000
    217       2.8706      0.00000
```

The mean potential at the atoms differs from the perfect cell's so that +0.032 eV is added to each, and the perfect cell's highest filled level, 0.297 eV, is taken away. The shares are from VASP's projections on the atoms.

| Spin | Band | Level (eV) | Filling | Atoms spanned | Largest shares |
|---|---|---|---|---|---|
| up | 211 | 0.34 | 1.00 | 1.1 | Co60 94%, Co61 4% |
| up | 212 | 0.39 | 1.00 | 1.1 | Co60 96% |
| up | 213 | 0.48 | 1.00 | 1.2 | Co60 90%, Co61 7% |
| up | 214 | 1.71 | 0.00 | 3.1 | Co61 46%, Fe58 32%, Co60 9% |
| up | 215 | 1.89 | 0.00 | 2.9 | Fe58 50%, Co61 31% |
| down | 209 | 0.34 | 1.00 | 1.3 | Co60 88%, Co61 7%, Fe58 4% |
| down | 210 | 0.39 | 1.00 | 1.1 | Co60 94%, Co61 3% |
| down | 211 | 0.48 | 1.00 | 1.3 | Co60 87%, Co61 9% |
| down | 212 | 1.89 | 0.00 | 3.1 | Co61 44%, Fe58 35%, Co60 10% |

E_defect − E_perfect = −1097.9501 − (−1099.7685) = 1.818 eV.

With the second sampling of k the same atoms gave this.

```
   1 F= -.10979457E+04 E0= -.10979457E+04  d E =-.390513E-11  mag=     1.9999
```

There the difference is −1097.9457 − (−1099.7644) = 1.819 eV. The error bar is √(0.000² + 0.003²), which is rounded to 0.01 eV.

Against the pure elements, with E_F = 0, E_f = 1.818 + (−11.085) − (−13.017) = 3.75 ± 0.01 eV. It becomes 3.75 + (−2.35) − (−1.08) = 2.48 eV when fixed by the rival phases.

##### Charge −1

VASP printed this energy after each step of the relaxation, in eV, and then these last iterations.

```
   1 F= -.10953115E+04 E0= -.10953115E+04  d E =-.133253E-56  mag=     5.0000
   1 F= -.10960332E+04 E0= -.10960332E+04  d E =-.109603E+04  mag=     4.9997
   2 F= -.10960081E+04 E0= -.10960081E+04  d E =-.109601E+04  mag=     4.9965
   3 F= -.10961408E+04 E0= -.10961408E+04  d E =-.109614E+04  mag=     4.9998
   4 F= -.10961844E+04 E0= -.10961844E+04  d E =-.109618E+04  mag=     5.0004
   5 F= -.10962054E+04 E0= -.10962054E+04  d E =-.109621E+04  mag=     5.0003
   6 F= -.10962014E+04 E0= -.10962014E+04  d E =-.109620E+04  mag=     4.9992
   7 F= -.10962203E+04 E0= -.10962203E+04  d E =-.109622E+04  mag=     5.0017
   8 F= -.10962223E+04 E0= -.10962223E+04  d E =-.109622E+04  mag=     5.0000
   9 F= -.10962345E+04 E0= -.10962345E+04  d E =-.109623E+04  mag=     5.0003
  10 F= -.10962404E+04 E0= -.10962404E+04  d E =-.109624E+04  mag=     4.9995
  11 F= -.10962473E+04 E0= -.10962473E+04  d E =-.109625E+04  mag=     5.0004
  12 F= -.10962521E+04 E0= -.10962521E+04  d E =-.109625E+04  mag=     5.0005
  13 F= -.10962590E+04 E0= -.10962590E+04  d E =-.109626E+04  mag=     4.9998
  14 F= -.10962711E+04 E0= -.10962711E+04  d E =-.109627E+04  mag=     5.0001
  15 F= -.10962711E+04 E0= -.10962711E+04  d E =-.109627E+04  mag=     5.0007
  16 F= -.10962866E+04 E0= -.10962866E+04  d E =-.109629E+04  mag=     5.0004
  17 F= -.10962864E+04 E0= -.10962864E+04  d E =-.109629E+04  mag=     5.0007
  18 F= -.10962922E+04 E0= -.10962922E+04  d E =-.109629E+04  mag=     5.0001
  19 F= -.10962927E+04 E0= -.10962927E+04  d E =-.109629E+04  mag=     4.9995
  20 F= -.10962951E+04 E0= -.10962951E+04  d E =-.109630E+04  mag=     5.0000
   1 F= -.10962956E+04 E0= -.10962956E+04  d E =-.213958E-56  mag=     5.0000
   1 F= -.10962042E+04 E0= -.10962042E+04  d E =-.668497E-17  mag=     5.0000
   1 F= -.10962957E+04 E0= -.10962957E+04  d E =-.487779E-57  mag=     5.0000

       N       E                     dE             d eps       ncg     rms          rms(c)
...
DAV:  11    -0.109630148418E+04    0.11076E-01   -0.15531E-02  1080   0.523E-01    0.308E-01
DAV:  12    -0.109629564689E+04    0.58373E-02   -0.31381E-02  1104   0.550E-01    0.236E-01
DAV:  13    -0.109629636303E+04   -0.71613E-03   -0.20914E-02  1160   0.343E-01    0.154E-01
DAV:  14    -0.109629595715E+04    0.40587E-03   -0.32140E-03  1200   0.231E-01    0.110E-01
DAV:  15    -0.109629571517E+04    0.24199E-03   -0.18235E-03   928   0.131E-01    0.622E-02
DAV:  16    -0.109629569251E+04    0.22652E-04   -0.11641E-03   896   0.967E-02
   1 F= -.10962957E+04 E0= -.10962957E+04  d E =-.487779E-57  mag=     5.0000

  free  energy   TOTEN  =     -1096.29569251 eV
  energy  without entropy=    -1096.29569251  energy(sigma->0) =    -1096.29569251
```

It has 1 electron more than the nominal charges would give. It started from the perfect crystal's positions, with the bonds round one or two ions bent to hold the extra charge, slightly shaken. In 24 steps F fell by 0.98 eV, E0 ended at −1096.2957 eV, and the largest force ended at 0.050 eV/Å. The cell's moment is 5.00 μB, against 2.00 without the defect. The relaxation and the second sampling of k took 81 min of wall time on 16 CPU cores.

Its atoms are H 1 to 56, Sc 57, Fe 58 to 59, Co 60 to 62, Ga 63 to 64 and Cs 65 to 96. These are the relaxed atoms nearest to the defect, and any others that moved far, with the moments that VASP found in their spheres.

| Atom | From the defect (Å) | Offset x, y, z (Å) | Moved (Å) | Moment (μB) |
|---|---|---|---|---|
| Co61 (the defect's) | 0.00 | 0.00 0.00 0.00 | 0.32 | 2.28 |
| H49 | 1.66 | 1.52 −0.25 0.62 | 0.22 | 0.01 |
| H47 | 1.67 | 0.19 0.05 −1.66 | 0.24 | 0.01 |
| H10 | 1.83 | −1.78 −0.36 −0.21 | 0.29 | −0.03 |
| H16 | 1.90 | −0.74 −0.81 1.56 | 0.16 | −0.02 |
| H11 | 1.95 | −0.62 1.85 0.00 | 0.61 | 0.00 |
| H34 | 1.98 | −0.20 −1.96 −0.17 | 0.16 | −0.02 |
| Fe58 | 2.47 | −1.62 −1.77 0.58 | 0.12 | 1.64 |
| H15 | 2.82 | 0.29 2.00 1.98 | 0.50 | 0.00 |
| H48 | 2.99 | 1.44 2.62 0.17 | 0.63 | 0.00 |
| Co60 | 3.14 | 0.13 3.03 0.83 | 0.31 | 0.06 |
| H40 | 3.62 | −3.02 −1.51 1.32 | 0.14 | −0.02 |
| H53 | 3.68 | −2.48 −2.68 −0.49 | 0.17 | −0.02 |
| Cs70 | 3.70 | −2.39 0.90 −2.68 | 0.19 | 0.00 |
| Cs88 | 3.75 | −2.75 1.35 2.16 | 0.40 | 0.00 |
| Cs91 | 3.87 | 1.43 2.51 −2.57 | 0.42 | 0.01 |
| H2 | 4.48 | 0.95 4.03 1.70 | 0.35 | 0.00 |

These pairs are much closer than any of their kind in the perfect crystal: Fe–Co at 2.47 Å and Co–Co at 3.14 Å.

VASP's levels round the last filled one were these, in eV.

```
 spin component 1
 k-point     1 :       0.2300   -0.2720    0.4170
  band No.  band energies     occupation
    210      -0.0285      1.00000
    211       0.1460      1.00000
    212       0.6259      1.00000
    213       0.6777      1.00000
    214       0.6954      1.00000
    215       0.8665      1.00000
    216       2.5951      0.00000
    217       2.6351      0.00000
    218       2.8892      0.00000
    219       2.9720      0.00000
    220       3.0268      0.00000
    221       3.0627      0.00000
 spin component 2
 k-point     1 :       0.2300   -0.2720    0.4170
  band No.  band energies     occupation
    205       0.4424      1.00000
    206       0.5809      1.00000
    207       0.6825      1.00000
    208       0.7245      1.00000
    209       0.8051      1.00000
    210       0.9462      1.00000
    211       2.2612      0.00000
    212       2.5529      0.00000
    213       2.6876      0.00000
    214       2.8016      0.00000
    215       2.8961      0.00000
    216       2.9607      0.00000
```

The mean potential at the atoms differs from the perfect cell's so that −0.019 eV is added to each, and the perfect cell's highest filled level, 0.297 eV, is taken away. The shares are from VASP's projections on the atoms.

| Spin | Band | Level (eV) | Filling | Atoms spanned | Largest shares |
|---|---|---|---|---|---|
| up | 212 | 0.31 | 1.00 | 1.2 | Co60 92%, Co61 4% |
| up | 213 | 0.36 | 1.00 | 1.1 | Co60 94%, Co61 3% |
| up | 214 | 0.38 | 1.00 | 1.5 | Co60 81%, Co61 9%, Fe58 3% |
| up | 215 | 0.55 | 1.00 | 3.9 | Co60 38%, Co61 30%, Fe58 11% |
| up | 216 | 2.28 | 0.00 | 4.4 | Sc57 32%, Fe59 27%, Co62 22% |
| down | 205 | 0.13 | 1.00 | 3.2 | Co61 36%, Fe58 34%, Co60 26% |
| down | 206 | 0.26 | 1.00 | 2.9 | Fe58 47%, Co60 27%, Co61 24% |
| down | 207 | 0.37 | 1.00 | 1.4 | Co60 83%, Fe58 14% |
| down | 208 | 0.41 | 1.00 | 1.1 | Co60 97% |
| down | 209 | 0.49 | 1.00 | 3.2 | Co60 34%, Co61 33%, Fe58 30% |
| down | 210 | 0.63 | 1.00 | 3.1 | Co61 41%, Co60 30%, Fe58 27% |
| down | 211 | 1.94 | 0.00 | 1.5 | Co61 81%, Fe58 12%, Co60 4% |

VASP's potentials at the atoms were these, in eV.

```
       1 -36.1120       2 -35.7960       3 -34.4786       4 -37.5156       5 -34.4784
       6 -36.4879       7 -34.4597       8 -37.4056       9 -34.4969      10 -36.7345
      11 -35.9131      12 -36.1660      13 -34.3173      14 -34.2686      15 -35.6877
      16 -36.5603      17 -37.5472      18 -34.4023      19 -35.4123      20 -36.6927
      21 -35.4586      22 -34.5136      23 -37.6487      24 -35.4960      25 -35.9943
      26 -36.3527      27 -34.4313      28 -34.2866      29 -35.8313      30 -36.3887
      31 -34.4485      32 -37.4615      33 -34.3659      34 -36.4105      35 -34.4365
      36 -37.3051      37 -34.5760      38 -36.6800      39 -36.7839      40 -35.8636
      41 -34.1890      42 -34.3097      43 -36.7483      44 -36.6831      45 -37.4769
      46 -34.2955      47 -35.3962      48 -35.7934      49 -35.3555      50 -34.4100
      51 -37.5669      52 -36.3060      53 -35.6357      54 -35.5756      55 -34.3518
      56 -34.3649      57 -54.2400      58 -52.3942      59 -52.6243      60 -90.7428
      61 -91.9441      62 -91.6227      63 -74.0489      64 -73.9767      65 -56.3948
      66 -56.1314      67 -56.4481      68 -56.3434      69 -55.8984      70 -56.4118
      71 -55.9234      72 -56.5493      73 -56.0841      74 -56.2993      75 -56.3024
      76 -56.3187      77 -56.3776      78 -56.5770      79 -56.1235      80 -56.5129
      81 -56.4076      82 -56.4938      83 -56.3063      84 -56.2659      85 -55.9950
      86 -56.4617      87 -55.9678      88 -56.2019      89 -56.2014      90 -56.1362
      91 -56.0168      92 -56.3570      93 -56.5096      94 -56.4488      95 -55.8802
      96 -56.3840
```

The point-charge model gives +0.154 eV for the images. Beyond 6.05 Å the 55 far atoms' potentials differ from the model's by +0.013 V, with a scatter of 0.045 V. So E_corr = 0.154 − (−1)(0.013) = +0.167 eV.

E_defect − E_perfect = −1096.2957 − (−1099.7685) = 3.473 eV.

With the second sampling of k the same atoms gave this.

```
   1 F= -.10962617E+04 E0= -.10962617E+04  d E =-.393722E-19  mag=     4.9999
```

There the difference is −1096.2617 − (−1099.7644) = 3.503 eV. The error bar is √(0.030² + 0.045² + 0.001²), which is rounded to 0.06 eV.

Against the pure elements, with E_F = 0, E_f = 3.473 + (0.167) + (−11.085) − (−13.017) + (−1)(0.310) = 5.26 ± 0.06 eV. It becomes 5.26 + (−2.35) − (−1.08) = 3.99 eV when fixed by the rival phases.

##### Its transition levels

Its lowest states cross where E_F = (3.75 − (2.70))/1 = 1.05 eV, from +1 to 0 and E_F = (5.26 − (3.75))/1 = 1.51 eV, from 0 to −1.

#### The Co-on-Ga antisite, on site Ga1

##### Charge +1

VASP printed this energy after each step of the relaxation, in eV, and then these last iterations.

```
   1 F= -.10985714E+04 E0= -.10985639E+04  d E =-.149658E-01  mag=     5.9022
   1 F= -.10992836E+04 E0= -.10992836E+04  d E =-.109928E+04  mag=     7.0000
   2 F= -.10995638E+04 E0= -.10995638E+04  d E =-.109956E+04  mag=     7.0000
   3 F= -.10997204E+04 E0= -.10997204E+04  d E =-.109972E+04  mag=     7.0000
   4 F= -.10997490E+04 E0= -.10997490E+04  d E =-.109975E+04  mag=     7.0000
   5 F= -.10997867E+04 E0= -.10997867E+04  d E =-.109979E+04  mag=     7.0000
   6 F= -.10998058E+04 E0= -.10998058E+04  d E =-.109981E+04  mag=     7.0000
   7 F= -.10998110E+04 E0= -.10998110E+04  d E =-.109981E+04  mag=     7.0000
   8 F= -.10998159E+04 E0= -.10998159E+04  d E =-.109982E+04  mag=     7.0000
   9 F= -.10998272E+04 E0= -.10998272E+04  d E =-.109983E+04  mag=     7.0000
  10 F= -.10998399E+04 E0= -.10998399E+04  d E =-.109984E+04  mag=     7.0000
  11 F= -.10998392E+04 E0= -.10998392E+04  d E =-.109984E+04  mag=     7.0000
  12 F= -.10998446E+04 E0= -.10998446E+04  d E =-.109984E+04  mag=     7.0000
  13 F= -.10998476E+04 E0= -.10998476E+04  d E =-.109985E+04  mag=     7.0000
  14 F= -.10998245E+04 E0= -.10998245E+04  d E =-.109982E+04  mag=     7.0000
  15 F= -.10998597E+04 E0= -.10998597E+04  d E =-.109986E+04  mag=     7.0000
  16 F= -.10998429E+04 E0= -.10998429E+04  d E =-.109984E+04  mag=     7.0000
  17 F= -.10998655E+04 E0= -.10998655E+04  d E =-.109987E+04  mag=     7.0000
  18 F= -.10997739E+04 E0= -.10997739E+04  d E =-.109977E+04  mag=     7.0000
  19 F= -.10998690E+04 E0= -.10998690E+04  d E =-.109987E+04  mag=     7.0000
  20 F= -.10998603E+04 E0= -.10998603E+04  d E =-.109986E+04  mag=     7.0000
  21 F= -.10998679E+04 E0= -.10998679E+04  d E =-.109987E+04  mag=     7.0000
  22 F= -.10998219E+04 E0= -.10998219E+04  d E =-.109982E+04  mag=     7.0000
  23 F= -.10998741E+04 E0= -.10998741E+04  d E =-.109987E+04  mag=     7.0000
  24 F= -.10998696E+04 E0= -.10998696E+04  d E =-.109987E+04  mag=     7.0000
  25 F= -.10998647E+04 E0= -.10998647E+04  d E =-.109986E+04  mag=     7.0000
  26 F= -.10998734E+04 E0= -.10998734E+04  d E =-.109987E+04  mag=     7.0000
   1 F= -.10998742E+04 E0= -.10998742E+04  d E =-.245762E-37  mag=     7.0000

       N       E                     dE             d eps       ncg     rms          rms(c)
DAV:   1    -0.109987417121E+04   -0.10999E+04   -0.13636E-04   448   0.457E-02    0.330E-02
DAV:   2    -0.109987417454E+04   -0.33308E-05   -0.34503E-05   448   0.196E-02    0.259E-02
DAV:   3    -0.109987417585E+04   -0.13067E-05   -0.12928E-05   448   0.120E-02
   1 F= -.10998742E+04 E0= -.10998742E+04  d E =-.245762E-37  mag=     7.0000

  free  energy   TOTEN  =     -1099.87417585 eV
  energy  without entropy=    -1099.87417585  energy(sigma->0) =    -1099.87417585
```

It has 1 hole more than the nominal charges would give. It started from the perfect crystal's positions, with the bonds round one or two ions bent to hold the extra charge, slightly shaken. In 28 steps F fell by 1.30 eV, E0 ended at −1099.8742 eV, and the largest force ended at 0.192 eV/Å. The cell's moment is 7.00 μB, against 2.00 without the defect. The relaxation and the second sampling of k took 174 min of wall time on 16 CPU cores.

Its atoms are H 1 to 56, Sc 57 to 58, Fe 59 to 60, Co 61 to 63, Ga 64 and Cs 65 to 96. These are the relaxed atoms nearest to the defect, and any others that moved far, with the moments that VASP found in their spheres.

| Atom | From the defect (Å) | Offset x, y, z (Å) | Moved (Å) | Moment (μB) |
|---|---|---|---|---|
| Co63 (the defect's) | 0.00 | 0.00 0.00 0.00 | 0.36 | 2.33 |
| H45 | 1.63 | −1.24 0.48 0.94 | 0.30 | 0.00 |
| H51 | 1.64 | 1.30 −0.46 0.89 | 0.42 | 0.01 |
| H36 | 1.64 | −0.53 −1.26 −0.90 | 0.50 | 0.00 |
| H32 | 1.65 | 0.44 1.24 −0.99 | 0.24 | 0.00 |
| Cs81 | 3.29 | −2.60 0.84 −1.83 | 0.80 | 0.01 |
| Cs95 | 3.39 | 2.71 −0.70 −1.92 | 0.22 | 0.01 |
| Cs92 | 3.65 | 0.12 0.01 3.65 | 0.11 | 0.01 |
| Cs86 | 3.81 | 3.09 1.85 1.23 | 0.07 | 0.01 |
| Cs77 | 3.87 | 1.24 −3.45 1.24 | 0.19 | 0.01 |
| Cs84 | 3.88 | −3.17 −1.87 1.21 | 0.27 | 0.01 |
| Cs91 | 4.19 | −2.33 3.21 1.34 | 0.27 | 0.00 |
| H41 | 4.21 | 1.68 −3.50 −1.62 | 0.29 | 0.00 |
| Cs94 | 4.33 | 0.86 4.19 −0.69 | 0.21 | 0.00 |
| H50 | 4.41 | 0.21 3.13 3.10 | 0.36 | 0.00 |
| Cs88 | 4.55 | −0.02 −2.67 −3.68 | 0.32 | 0.00 |
| H25 | 4.98 | 3.14 −1.70 3.48 | 0.31 | −0.03 |
| H27 | 7.47 | −6.89 2.29 −1.74 | 0.50 | 0.00 |
| Fe59 | 7.73 | −6.13 −0.90 4.62 | 0.12 | 2.17 |

VASP's levels round the last filled one were these, in eV.

```
 spin component 1
 k-point     1 :       0.2300   -0.2720    0.4170
  band No.  band energies     occupation
    209      -0.1352      1.00000
    210      -0.0861      1.00000
    211      -0.0476      1.00000
    212       0.0093      1.00000
    213       0.1008      1.00000
    214       0.1555      1.00000
    215       1.7656      0.00000
    216       1.8114      0.00000
    217       1.9464      0.00000
    218       1.9630      0.00000
    219       2.5958      0.00000
    220       2.6404      0.00000
 spin component 2
 k-point     1 :       0.2300   -0.2720    0.4170
  band No.  band energies     occupation
    202      -0.1083      1.00000
    203      -0.0770      1.00000
    204       0.0105      1.00000
    205       0.0290      1.00000
    206       0.0538      1.00000
    207       0.1373      1.00000
    208       1.1490      0.00000
    209       1.1757      0.00000
    210       1.2653      0.00000
    211       1.2838      0.00000
    212       2.2472      0.00000
    213       2.2581      0.00000
```

The mean potential at the atoms differs from the perfect cell's so that +0.127 eV is added to each, and the perfect cell's highest filled level, 0.297 eV, is taken away. The shares are from VASP's projections on the atoms.

| Spin | Band | Level (eV) | Filling | Atoms spanned | Largest shares |
|---|---|---|---|---|---|
| up | 214 | −0.01 | 1.00 | 10.7 | H41 23%, Co63 14%, H27 8% |
| up | 215 | 1.60 | 0.00 | 5.1 | Fe59 39%, Sc58 17%, Fe60 10% |
| up | 216 | 1.64 | 0.00 | 5.1 | Fe60 38%, Sc57 17%, Fe59 11% |
| up | 217 | 1.78 | 0.00 | 3.8 | Fe59 45%, Sc58 21%, H40 7% |
| up | 218 | 1.79 | 0.00 | 3.8 | Fe60 45%, Sc57 22%, H12 7% |
| down | 207 | −0.03 | 1.00 | 11.2 | H41 18%, Co63 17%, H55 9% |
| down | 208 | 0.98 | 0.00 | 1.3 | Fe59 89%, Sc58 4% |
| down | 209 | 1.01 | 0.00 | 1.3 | Fe60 89%, Sc57 4% |
| down | 210 | 1.09 | 0.00 | 1.2 | Fe59 91%, Sc58 5% |
| down | 211 | 1.11 | 0.00 | 1.2 | Fe60 90%, Sc57 6% |
| down | 212 | 2.08 | 0.00 | 6.7 | Fe59 28%, Sc58 18%, Fe60 13% |
| down | 213 | 2.09 | 0.00 | 6.6 | Fe60 27%, Sc57 19%, Fe59 14% |

The extra carrier sits on Fe59, 7.7 Å away, so this state is a polaron at a distance from the defect, and a nearer ion might bind it more strongly.

VASP's potentials at the atoms were these, in eV.

```
       1 -37.4424       2 -36.3600       3 -34.3956       4 -37.3049       5 -34.2911
       6 -37.5664       7 -34.3452       8 -37.2244       9 -34.2730      10 -37.6180
      11 -36.7819      12 -37.5676      13 -34.1548      14 -34.1107      15 -36.6904
      16 -37.7960      17 -37.3562      18 -34.2438      19 -35.5639      20 -36.7702
      21 -35.6191      22 -34.3077      23 -37.4811      24 -36.2549      25 -37.4395
      26 -36.3743      27 -34.2311      28 -34.1404      29 -37.4947      30 -36.4146
      31 -34.4106      32 -35.6963      33 -34.3131      34 -37.5283      35 -34.3740
      36 -35.6441      37 -34.3967      38 -37.6027      39 -36.8082      40 -37.6398
      41 -34.0726      42 -34.1623      43 -36.7433      44 -37.7287      45 -35.7709
      46 -34.2746      47 -35.4905      48 -36.7431      49 -35.5675      50 -34.2186
      51 -35.7857      52 -36.3077      53 -37.4336      54 -36.3094      55 -34.1872
      56 -34.1962      57 -54.5716      58 -54.5542      59 -54.7468      60 -54.7197
      61 -91.6268      62 -91.6713      63 -92.1699      64 -73.8539      65 -56.1276
      66 -56.1947      67 -56.5241      68 -56.2661      69 -55.7415      70 -56.4176
      71 -55.9202      72 -56.4809      73 -56.0075      74 -56.3144      75 -56.1593
      76 -56.2580      77 -56.0945      78 -56.2556      79 -56.0091      80 -56.5405
      81 -56.0259      82 -56.2659      83 -56.5184      84 -56.2009      85 -55.8172
      86 -56.2051      87 -55.9086      88 -56.3578      89 -56.0514      90 -56.2724
      91 -56.0521      92 -55.9189      93 -56.3263      94 -56.3302      95 -55.7533
      96 -56.5266
```

Fe59, 7.7 Å away, lies 2.1 V from the far atoms' median, and its moment has gone from 1.20 to 2.17 μB, so it holds a carrier. So the alignment leaves out H10, H16, Fe59, H29, H34, H40 and H53. Fe60, 6.1 Å away, lies 2.1 V from the far atoms' median, and its moment has gone from 1.20 to 2.17 μB, so it holds a carrier. So the alignment leaves out H1, H6, H12, H44 and Fe60.

The point-charge model gives +0.154 eV for the images. Beyond 6.05 Å the 52 remaining far atoms' potentials differ from the model's by +0.080 V, with a scatter of 0.133 V. So E_corr = 0.154 − (+1)(0.080) = +0.074 eV.

E_defect − E_perfect = −1099.8742 − (−1099.7685) = −0.106 eV.

With the second sampling of k the same atoms gave this.

```
   1 F= -.10998704E+04 E0= -.10998704E+04  d E =-.162536E-12  mag=     7.0000
```

There the difference is −1099.8704 − (−1099.7644) = −0.106 eV. The error bar is √(0.000² + 0.133² + 0.006²), which is rounded to 0.13 eV.

Against the pure elements, with E_F = 0, E_f = −0.106 + (0.074) + (−11.032) − (−13.017) + (+1)(0.310) = 2.26 ± 0.13 eV. It becomes 2.26 + (−0.92) − (−1.08) = 2.42 eV when fixed by the rival phases.

##### Charge 0

VASP printed this energy after each step of the relaxation, in eV, and then these last iterations.

```
   1 F= -.11000301E+04 E0= -.11000301E+04  d E =-.107361E-24  mag=     2.0000
   1 F= -.11000531E+04 E0= -.11000531E+04  d E =-.110005E+04  mag=     2.0021
   2 F= -.11001901E+04 E0= -.11001901E+04  d E =-.110019E+04  mag=     2.0009
   3 F= -.11001798E+04 E0= -.11001798E+04  d E =-.110018E+04  mag=     1.9991
   4 F= -.11002447E+04 E0= -.11002447E+04  d E =-.110024E+04  mag=     2.0005
   5 F= -.11002430E+04 E0= -.11002430E+04  d E =-.110024E+04  mag=     2.0000
   6 F= -.11002589E+04 E0= -.11002589E+04  d E =-.110026E+04  mag=     1.9993
   7 F= -.11002615E+04 E0= -.11002615E+04  d E =-.110026E+04  mag=     2.0000
   8 F= -.11002734E+04 E0= -.11002734E+04  d E =-.110027E+04  mag=     2.0002
   9 F= -.11002822E+04 E0= -.11002822E+04  d E =-.110028E+04  mag=     2.0005
  10 F= -.11002935E+04 E0= -.11002935E+04  d E =-.110029E+04  mag=     1.9995
  11 F= -.11003046E+04 E0= -.11003046E+04  d E =-.110030E+04  mag=     2.0001
  12 F= -.11003117E+04 E0= -.11003117E+04  d E =-.110031E+04  mag=     2.0004
  13 F= -.11003196E+04 E0= -.11003196E+04  d E =-.110032E+04  mag=     2.0003
  14 F= -.11003230E+04 E0= -.11003230E+04  d E =-.110032E+04  mag=     1.9992
  15 F= -.11003268E+04 E0= -.11003268E+04  d E =-.110033E+04  mag=     2.0000
  16 F= -.11003286E+04 E0= -.11003286E+04  d E =-.110033E+04  mag=     2.0001
  17 F= -.11003309E+04 E0= -.11003309E+04  d E =-.110033E+04  mag=     2.0000
  18 F= -.11003300E+04 E0= -.11003300E+04  d E =-.110033E+04  mag=     2.0000
  19 F= -.11003317E+04 E0= -.11003317E+04  d E =-.110033E+04  mag=     1.9999
  20 F= -.11003337E+04 E0= -.11003337E+04  d E =-.110033E+04  mag=     2.0004
  21 F= -.11003344E+04 E0= -.11003344E+04  d E =-.110033E+04  mag=     2.0000
  22 F= -.11003342E+04 E0= -.11003342E+04  d E =-.110033E+04  mag=     2.0001
  23 F= -.11003352E+04 E0= -.11003352E+04  d E =-.110034E+04  mag=     1.9999
   1 F= -.11003366E+04 E0= -.11003366E+04  d E =-.216180E-63  mag=     2.0000

       N       E                     dE             d eps       ncg     rms          rms(c)
...
DAV:   4    -0.110033861582E+04    0.14796E-01   -0.20187E-01  1288   0.123E+00    0.290E-01
DAV:   5    -0.110033974970E+04   -0.11339E-02   -0.19758E-02  1032   0.385E-01    0.284E-01
DAV:   6    -0.110033842436E+04    0.13253E-02   -0.26494E-03  1120   0.161E-01    0.197E-01
DAV:   7    -0.110033654732E+04    0.18770E-02   -0.33452E-03  1024   0.246E-01    0.573E-02
DAV:   8    -0.110033662643E+04   -0.79110E-04   -0.27474E-03  1056   0.116E-01    0.634E-02
DAV:   9    -0.110033662815E+04   -0.17233E-05   -0.11266E-04   544   0.472E-02
   1 F= -.11003366E+04 E0= -.11003366E+04  d E =-.216180E-63  mag=     2.0000

  free  energy   TOTEN  =     -1100.33662815 eV
  energy  without entropy=    -1100.33662815  energy(sigma->0) =    -1100.33662815
```

At this charge every ion could keep its nominal one. It started from PET-MAD's structure, slightly shaken. In 25 steps F fell by 0.31 eV, E0 ended at −1100.3366 eV, and the largest force ended at 0.054 eV/Å. The cell's moment is 2.00 μB, against 2.00 without the defect. The relaxation and the second sampling of k took 61 min of wall time on 16 CPU cores.

Its atoms are H 1 to 56, Sc 57 to 58, Fe 59 to 60, Co 61 to 63, Ga 64 and Cs 65 to 96. These are the relaxed atoms nearest to the defect, and any others that moved far, with the moments that VASP found in their spheres.

| Atom | From the defect (Å) | Offset x, y, z (Å) | Moved (Å) | Moment (μB) |
|---|---|---|---|---|
| Co63 (the defect's) | 0.00 | 0.00 0.00 0.00 | 1.46 | 0.00 |
| H45 | 1.46 | −1.14 −0.35 0.84 | 2.13 | 0.00 |
| H36 | 1.53 | −0.91 0.05 −1.23 | 0.85 | 0.00 |
| H51 | 1.56 | 0.96 −0.02 1.22 | 0.84 | 0.00 |
| H32 | 1.56 | −0.26 1.51 0.27 | 0.99 | 0.00 |
| H41 | 1.57 | 0.23 −1.52 −0.34 | 1.21 | 0.00 |
| Cs95 | 2.65 | 2.10 0.39 −1.57 | 0.16 | 0.00 |
| Cs77 | 3.56 | 0.76 −2.67 2.23 | 0.28 | 0.00 |
| Cs81 | 3.71 | −3.13 1.70 −1.05 | 0.99 | 0.00 |
| Cs92 | 3.93 | −0.46 0.88 3.80 | 0.54 | 0.00 |
| Cs88 | 3.98 | −0.66 −1.75 −3.51 | 0.17 | 0.00 |
| Cs86 | 4.05 | 2.48 2.63 1.84 | 0.19 | 0.00 |
| H55 | 4.36 | 2.85 3.07 −1.19 | 0.08 | 0.00 |
| Cs84 | 4.55 | −3.97 −1.05 1.95 | 0.15 | 0.00 |
| Cs94 | 4.92 | −0.03 4.92 0.13 | 0.41 | 0.00 |
| Cs91 | 6.13 | −3.67 4.52 1.91 | 0.53 | 0.00 |
| H31 | 6.90 | 0.28 6.37 −2.63 | 0.31 | 0.00 |
| H27 | 7.79 | −1.39 −7.57 −1.16 | 0.45 | 0.00 |

These pairs are much closer than any of their kind in the perfect crystal: Co–Cs at 2.65 Å.

VASP's levels round the last filled one were these, in eV.

```
 spin component 1
 k-point     1 :       0.2300   -0.2720    0.4170
  band No.  band energies     occupation
    207      -0.1190      1.00000
    208      -0.0994      1.00000
    209      -0.0627      1.00000
    210      -0.0426      1.00000
    211      -0.0281      1.00000
    212       0.1141      1.00000
    213       2.2766      0.00000
    214       2.5925      0.00000
    215       2.6554      0.00000
    216       2.7219      0.00000
    217       2.8053      0.00000
    218       2.9104      0.00000
 spin component 2
 k-point     1 :       0.2300   -0.2720    0.4170
  band No.  band energies     occupation
    205      -0.0291      1.00000
    206       0.1080      1.00000
    207       0.1197      1.00000
    208       0.1746      1.00000
    209       0.2700      1.00000
    210       0.3325      1.00000
    211       2.2784      0.00000
    212       2.5501      0.00000
    213       2.6598      0.00000
    214       2.7477      0.00000
    215       2.7873      0.00000
    216       2.8412      0.00000
```

The mean potential at the atoms differs from the perfect cell's so that −0.006 eV is added to each, and the perfect cell's highest filled level, 0.297 eV, is taken away. The shares are from VASP's projections on the atoms.

| Spin | Band | Level (eV) | Filling | Atoms spanned | Largest shares |
|---|---|---|---|---|---|
| up | 212 | −0.19 | 1.00 | 1 | Co63 99% |
| up | 213 | 1.97 | 0.00 | 2.1 | Co63 67%, Cs95 10%, Co61 5% |
| down | 210 | 0.03 | 1.00 | 1.1 | Fe60 94% |
| down | 211 | 1.98 | 0.00 | 2.1 | Co63 68%, Cs95 10%, H45 5% |

E_defect − E_perfect = −1100.3366 − (−1099.7685) = −0.568 eV.

With the second sampling of k the same atoms gave this.

```
   1 F= -.11003295E+04 E0= -.11003295E+04  d E =-.281713E-18  mag=     1.9997
```

There the difference is −1100.3295 − (−1099.7644) = −0.565 eV. The error bar is √(0.003² + 0.003²), which is rounded to 0.01 eV.

Against the pure elements, with E_F = 0, E_f = −0.568 + (−11.032) − (−13.017) = 1.42 ± 0.01 eV. It becomes 1.42 + (−0.92) − (−1.08) = 1.57 eV when fixed by the rival phases.

##### Charge −1

VASP printed this energy after each step of the relaxation, in eV, and then these last iterations.

```
   1 F= -.10980229E+04 E0= -.10980229E+04  d E =-.219728E-14  mag=     5.0002
   1 F= -.10982336E+04 E0= -.10982336E+04  d E =-.109823E+04  mag=     4.9992
   2 F= -.10983509E+04 E0= -.10983509E+04  d E =-.109835E+04  mag=     4.9997
   3 F= -.10983843E+04 E0= -.10983843E+04  d E =-.109838E+04  mag=     5.0004
   4 F= -.10984064E+04 E0= -.10984064E+04  d E =-.109841E+04  mag=     4.9996
   5 F= -.10984121E+04 E0= -.10984121E+04  d E =-.109841E+04  mag=     4.9998
   6 F= -.10984216E+04 E0= -.10984216E+04  d E =-.109842E+04  mag=     5.0001
   7 F= -.10984247E+04 E0= -.10984247E+04  d E =-.109842E+04  mag=     5.0016
   8 F= -.10984317E+04 E0= -.10984317E+04  d E =-.109843E+04  mag=     5.0000
   9 F= -.10984384E+04 E0= -.10984384E+04  d E =-.109844E+04  mag=     5.0000
  10 F= -.10984435E+04 E0= -.10984435E+04  d E =-.109844E+04  mag=     5.0001
  11 F= -.10984475E+04 E0= -.10984475E+04  d E =-.109845E+04  mag=     4.9999
  12 F= -.10984520E+04 E0= -.10984520E+04  d E =-.109845E+04  mag=     4.9998
  13 F= -.10984523E+04 E0= -.10984523E+04  d E =-.109845E+04  mag=     5.0006
  14 F= -.10984560E+04 E0= -.10984560E+04  d E =-.109846E+04  mag=     5.0001
  15 F= -.10984594E+04 E0= -.10984594E+04  d E =-.109846E+04  mag=     5.0000
  16 F= -.10984610E+04 E0= -.10984610E+04  d E =-.109846E+04  mag=     4.9995
  17 F= -.10984627E+04 E0= -.10984627E+04  d E =-.109846E+04  mag=     5.0004
  18 F= -.10984638E+04 E0= -.10984638E+04  d E =-.109846E+04  mag=     4.9999
  19 F= -.10984661E+04 E0= -.10984661E+04  d E =-.109847E+04  mag=     5.0003
  20 F= -.10984649E+04 E0= -.10984649E+04  d E =-.109846E+04  mag=     5.0001
  21 F= -.10984673E+04 E0= -.10984673E+04  d E =-.109847E+04  mag=     4.9998
   1 F= -.10984679E+04 E0= -.10984679E+04  d E =-.692090E-16  mag=     5.0000

       N       E                     dE             d eps       ncg     rms          rms(c)
...
DAV:   8    -0.109846891412E+04    0.21833E-02   -0.93766E-03  1128   0.278E-01    0.107E-01
DAV:   9    -0.109846883776E+04    0.76364E-04   -0.43139E-03  1192   0.159E-01    0.879E-02
DAV:  10    -0.109846850016E+04    0.33760E-03   -0.34089E-04   656   0.824E-02    0.605E-02
DAV:  11    -0.109846779680E+04    0.70336E-03   -0.16450E-03   904   0.196E-01    0.321E-02
DAV:  12    -0.109846790383E+04   -0.10703E-03   -0.19966E-03   952   0.891E-02    0.313E-02
DAV:  13    -0.109846789254E+04    0.11292E-04   -0.13845E-04   552   0.499E-02
   1 F= -.10984679E+04 E0= -.10984679E+04  d E =-.692090E-16  mag=     5.0000

  free  energy   TOTEN  =     -1098.46789254 eV
  energy  without entropy=    -1098.46789254  energy(sigma->0) =    -1098.46789254
```

It has 1 electron more than the nominal charges would give. It started from the perfect crystal's positions, with the bonds round one or two ions bent to hold the extra charge, slightly shaken. In 23 steps F fell by 0.45 eV, E0 ended at −1098.4679 eV, and the largest force ended at 0.056 eV/Å. The cell's moment is 5.00 μB, against 2.00 without the defect. The relaxation and the second sampling of k took 53 min of wall time on 16 CPU cores.

Its atoms are H 1 to 56, Sc 57 to 58, Fe 59 to 60, Co 61 to 63, Ga 64 and Cs 65 to 96. These are the relaxed atoms nearest to the defect, and any others that moved far, with the moments that VASP found in their spheres.

| Atom | From the defect (Å) | Offset x, y, z (Å) | Moved (Å) | Moment (μB) |
|---|---|---|---|---|
| Co63 (the defect's) | 0.00 | 0.00 0.00 0.00 | 0.30 | 2.32 |
| H45 | 1.63 | −1.21 0.46 0.98 | 0.29 | 0.00 |
| H32 | 1.64 | 0.42 1.25 −0.96 | 0.18 | 0.00 |
| H51 | 1.64 | 1.32 −0.46 0.85 | 0.35 | 0.01 |
| H36 | 1.64 | −0.54 −1.25 −0.90 | 0.46 | 0.00 |
| Cs81 | 3.30 | −2.60 0.89 −1.84 | 0.72 | 0.01 |
| Cs95 | 3.40 | 2.70 −0.62 −1.98 | 0.14 | 0.01 |
| Cs92 | 3.71 | 0.32 −0.03 3.69 | 0.07 | 0.01 |
| Cs86 | 3.87 | 3.14 1.83 1.31 | 0.08 | 0.01 |
| Cs77 | 3.88 | 1.31 −3.41 1.29 | 0.19 | 0.01 |
| Cs84 | 3.88 | −3.20 −1.77 1.31 | 0.15 | 0.01 |
| Cs91 | 4.13 | −2.18 3.21 1.43 | 0.36 | 0.00 |
| H41 | 4.17 | 1.76 −3.45 −1.56 | 0.27 | 0.00 |
| H50 | 4.36 | 0.45 3.03 3.11 | 0.34 | 0.00 |
| H33 | 6.32 | −0.89 6.18 0.98 | 0.37 | 0.00 |
| H27 | 7.42 | −6.83 2.33 −1.73 | 0.52 | 0.00 |

VASP's levels round the last filled one were these, in eV.

```
 spin component 1
 k-point     1 :       0.2300   -0.2720    0.4170
  band No.  band energies     occupation
    209      -0.1280      1.00000
    210      -0.1042      1.00000
    211      -0.0623      1.00000
    212      -0.0435      1.00000
    213      -0.0309      1.00000
    214       0.0264      1.00000
    215       2.5784      0.00000
    216       2.6466      0.00000
    217       2.6923      0.00000
    218       2.7581      0.00000
    219       2.8937      0.00000
    220       3.0058      0.00000
 spin component 2
 k-point     1 :       0.2300   -0.2720    0.4170
  band No.  band energies     occupation
    204      -0.0365      1.00000
    205       0.0008      1.00000
    206       0.0901      1.00000
    207       0.0981      1.00000
    208       0.2493      1.00000
    209       0.2540      1.00000
    210       2.2251      0.00000
    211       2.2906      0.00000
    212       2.3470      0.00000
    213       2.5765      0.00000
    214       2.5921      0.00000
    215       2.7353      0.00000
```

The mean potential at the atoms differs from the perfect cell's so that −0.033 eV is added to each, and the perfect cell's highest filled level, 0.297 eV, is taken away. The shares are from VASP's projections on the atoms.

| Spin | Band | Level (eV) | Filling | Atoms spanned | Largest shares |
|---|---|---|---|---|---|
| up | 214 | −0.30 | 1.00 | 9.5 | H41 24%, Co63 17%, H27 7% |
| up | 215 | 2.25 | 0.00 | 8.7 | Fe59 20%, Fe60 17%, Co62 15% |
| down | 209 | −0.08 | 1.00 | 2.2 | Fe59 58%, Fe60 36% |
| down | 210 | 1.89 | 0.00 | 1.2 | Co63 91% |
| down | 211 | 1.96 | 0.00 | 1.3 | Co63 88%, Cs81 3% |
| down | 212 | 2.02 | 0.00 | 1.3 | Co63 89% |

VASP's potentials at the atoms were these, in eV.

```
       1 -36.1291       2 -36.3030       3 -34.4223       4 -37.4630       5 -34.4275
       6 -36.4498       7 -34.4777       8 -37.3871       9 -34.4255      10 -36.6329
      11 -36.6770      12 -36.1816      13 -34.2674      14 -34.2272      15 -36.6054
      16 -36.6481      17 -37.5104      18 -34.3922      19 -35.3716      20 -36.6836
      21 -35.4196      22 -34.4533      23 -37.6210      24 -36.1917      25 -35.9969
      26 -36.2996      27 -34.3576      28 -34.3037      29 -36.1677      30 -36.3831
      31 -34.4592      32 -35.8762      33 -34.4547      34 -36.4201      35 -34.4926
      36 -35.7757      37 -34.5237      38 -36.6610      39 -36.7132      40 -36.1737
      41 -34.1890      42 -34.2614      43 -36.7109      44 -36.6797      45 -35.9099
      46 -34.4008      47 -35.3506      48 -36.6412      49 -35.3623      50 -34.3872
      51 -35.9251      52 -36.2632      53 -36.0130      54 -36.1998      55 -34.3489
      56 -34.3394      57 -54.2070      58 -54.1879      59 -52.6223      60 -52.6177
      61 -91.5099      62 -91.5775      63 -92.2917      64 -74.0085      65 -56.3773
      66 -56.3255      67 -56.5209      68 -56.3182      69 -55.8690      70 -56.4752
      71 -55.9628      72 -56.4918      73 -56.1387      74 -56.2536      75 -56.2590
      76 -56.2411      77 -56.2670      78 -56.3679      79 -56.0936      80 -56.5099
      81 -56.2099      82 -56.3683      83 -56.5276      84 -56.2500      85 -55.9403
      86 -56.2743      87 -55.9671      88 -56.3910      89 -56.1731      90 -56.2195
      91 -56.1798      92 -55.9555      93 -56.4688      94 -56.4312      95 -55.8812
      96 -56.5205
```

The point-charge model gives +0.154 eV for the images. Beyond 6.05 Å the 65 far atoms' potentials differ from the model's by −0.002 V, with a scatter of 0.032 V. So E_corr = 0.154 − (−1)(−0.002) = +0.152 eV.

E_defect − E_perfect = −1098.4679 − (−1099.7685) = 1.301 eV.

With the second sampling of k the same atoms gave this.

```
   1 F= -.10984632E+04 E0= -.10984632E+04  d E =-.564357E-15  mag=     5.0000
```

There the difference is −1098.4632 − (−1099.7644) = 1.301 eV. The error bar is √(0.001² + 0.032² + 0.002²), which is rounded to 0.03 eV.

Against the pure elements, with E_F = 0, E_f = 1.301 + (0.152) + (−11.032) − (−13.017) + (−1)(0.310) = 3.13 ± 0.03 eV. It becomes 3.13 + (−0.92) − (−1.08) = 3.28 eV when fixed by the rival phases.

##### Its transition levels

Its lowest states cross where E_F = (3.13 − (1.42))/1 = 1.71 eV, from 0 to −1.

#### The Co-on-Fe antisite, on site Fe1

##### Charge +1

VASP printed this energy after each step of the relaxation, in eV, and then these last iterations.

```
   1 F= -.11006656E+04 E0= -.11006656E+04  d E =-.236956E-06  mag=     2.0036
   1 F= -.11006215E+04 E0= -.11006215E+04  d E =-.110062E+04  mag=     2.0018
   2 F= -.11011478E+04 E0= -.11011478E+04  d E =-.110115E+04  mag=     1.9941
   3 F= -.11011919E+04 E0= -.11011919E+04  d E =-.110119E+04  mag=     1.9969
   4 F= -.11013155E+04 E0= -.11013155E+04  d E =-.110132E+04  mag=     1.9992
   5 F= -.11013064E+04 E0= -.11013064E+04  d E =-.110131E+04  mag=     2.0008
   6 F= -.11013609E+04 E0= -.11013609E+04  d E =-.110136E+04  mag=     1.9992
   7 F= -.11013561E+04 E0= -.11013561E+04  d E =-.110136E+04  mag=     2.0018
   8 F= -.11013709E+04 E0= -.11013709E+04  d E =-.110137E+04  mag=     2.0020
   9 F= -.11013701E+04 E0= -.11013701E+04  d E =-.110137E+04  mag=     1.9995
  10 F= -.11013749E+04 E0= -.11013749E+04  d E =-.110137E+04  mag=     1.9998
  11 F= -.11013747E+04 E0= -.11013747E+04  d E =-.110137E+04  mag=     2.0012
  12 F= -.11013783E+04 E0= -.11013783E+04  d E =-.110138E+04  mag=     2.0004
  13 F= -.11013767E+04 E0= -.11013767E+04  d E =-.110138E+04  mag=     1.9984
  14 F= -.11013802E+04 E0= -.11013802E+04  d E =-.110138E+04  mag=     2.0016
  15 F= -.11013768E+04 E0= -.11013768E+04  d E =-.110138E+04  mag=     1.9985
  16 F= -.11013827E+04 E0= -.11013827E+04  d E =-.110138E+04  mag=     1.9997
  17 F= -.11013822E+04 E0= -.11013822E+04  d E =-.110138E+04  mag=     1.9998
  18 F= -.11013845E+04 E0= -.11013845E+04  d E =-.110138E+04  mag=     1.9995
  19 F= -.11013823E+04 E0= -.11013823E+04  d E =-.110138E+04  mag=     2.0005
  20 F= -.11013862E+04 E0= -.11013862E+04  d E =-.110139E+04  mag=     1.9996
   1 F= -.11013870E+04 E0= -.11013870E+04  d E =-.470260E-17  mag=     2.0000
   1 F= -.11013443E+04 E0= -.11013443E+04  d E =-.637912E-16  mag=     2.0000
   1 F= -.11013866E+04 E0= -.11013866E+04  d E =-.107611E-11  mag=     1.9990

       N       E                     dE             d eps       ncg     rms          rms(c)
...
DAV:  11    -0.110139034482E+04    0.84808E-02   -0.41886E-02  1168   0.612E-01    0.295E-01
DAV:  12    -0.110139053436E+04   -0.18954E-03   -0.18332E-02  1096   0.310E-01    0.243E-01
DAV:  13    -0.110138921738E+04    0.13170E-02   -0.15845E-03  1008   0.153E-01    0.171E-01
DAV:  14    -0.110138605841E+04    0.31590E-02   -0.85056E-03  1024   0.406E-01    0.660E-02
DAV:  15    -0.110138665376E+04   -0.59536E-03   -0.81253E-03  1128   0.165E-01    0.559E-02
DAV:  16    -0.110138656914E+04    0.84622E-04   -0.47611E-04   656   0.741E-02
   1 F= -.11013866E+04 E0= -.11013866E+04  d E =-.107611E-11  mag=     1.9990

  free  energy   TOTEN  =     -1101.38656914 eV
  energy  without entropy=    -1101.38656914  energy(sigma->0) =    -1101.38656914
```

It has 1 hole more than the nominal charges would give. It started from the perfect crystal's positions, with the bonds round one or two ions bent to hold the extra charge, slightly shaken. In 24 steps F fell by 0.72 eV, E0 ended at −1101.3866 eV, and the largest force ended at 0.076 eV/Å. The cell's moment is 2.00 μB, against 2.00 without the defect. The relaxation and the second sampling of k took 58 min of wall time on 16 CPU cores.

Its atoms are H 1 to 56, Sc 57 to 58, Fe 59, Co 60 to 62, Ga 63 to 64 and Cs 65 to 96. These are the relaxed atoms nearest to the defect, and any others that moved far, with the moments that VASP found in their spheres.

| Atom | From the defect (Å) | Offset x, y, z (Å) | Moved (Å) | Moment (μB) |
|---|---|---|---|---|
| Co61 (the defect's) | 0.00 | 0.00 0.00 0.00 | 0.05 | 0.00 |
| H12 | 1.53 | −1.29 0.14 0.79 | 0.12 | 0.00 |
| H1 | 1.55 | 0.25 −1.30 0.79 | 0.10 | 0.00 |
| H25 | 1.55 | −0.80 −0.84 −1.02 | 0.16 | 0.00 |
| H38 | 1.57 | −0.37 1.32 −0.75 | 0.05 | 0.00 |
| H6 | 1.57 | 1.32 −0.16 −0.83 | 0.03 | 0.00 |
| H44 | 1.58 | 0.79 0.82 1.09 | 0.10 | 0.00 |
| Sc57 | 2.61 | 1.63 1.98 −0.49 | 0.05 | 0.00 |
| H19 | 3.64 | 1.95 1.87 −2.44 | 0.12 | 0.00 |
| H21 | 3.67 | 3.38 1.40 0.16 | 0.14 | 0.00 |
| Cs87 | 3.68 | −0.51 −0.31 3.64 | 0.05 | 0.00 |
| Cs74 | 3.73 | 3.27 −1.36 1.16 | 0.03 | 0.00 |
| Cs96 | 3.77 | −2.63 −2.47 1.08 | 0.08 | 0.00 |
| Cs72 | 3.78 | −1.36 3.03 1.82 | 0.06 | 0.00 |
| H53 | 9.23 | 9.11 −0.83 −1.25 | 0.31 | −0.03 |
| Fe59 | 9.81 | 9.81 0.01 −0.11 | 0.13 | 2.17 |

VASP's levels round the last filled one were these, in eV.

```
 spin component 1
 k-point     1 :       0.2300   -0.2720    0.4170
  band No.  band energies     occupation
    209       0.0292      1.00000
    210       0.0466      1.00000
    211       0.0781      1.00000
    212       0.1015      1.00000
    213       0.1788      1.00000
    214       0.2172      1.00000
    215       1.7707      0.00000
    216       1.9420      0.00000
    217       2.5839      0.00000
    218       2.8134      0.00000
    219       2.8537      0.00000
    220       2.9159      0.00000
 spin component 2
 k-point     1 :       0.2300   -0.2720    0.4170
  band No.  band energies     occupation
    207       0.0291      1.00000
    208       0.0471      1.00000
    209       0.0784      1.00000
    210       0.1013      1.00000
    211       0.1789      1.00000
    212       0.2172      1.00000
    213       1.1597      0.00000
    214       1.2932      0.00000
    215       2.2383      0.00000
    216       2.5851      0.00000
    217       2.7070      0.00000
    218       2.8298      0.00000
```

The mean potential at the atoms differs from the perfect cell's so that +0.061 eV is added to each, and the perfect cell's highest filled level, 0.297 eV, is taken away. The shares are from VASP's projections on the atoms.

| Spin | Band | Level (eV) | Filling | Atoms spanned | Largest shares |
|---|---|---|---|---|---|
| up | 214 | −0.02 | 1.00 | 1.1 | Co61 95% |
| up | 215 | 1.54 | 0.00 | 3.4 | Fe59 49%, Sc58 22%, H53 7% |
| up | 216 | 1.71 | 0.00 | 3.5 | Fe59 47%, Sc58 23%, H40 7% |
| down | 212 | −0.02 | 1.00 | 1.1 | Co61 95% |
| down | 213 | 0.92 | 0.00 | 1.3 | Fe59 89%, Sc58 4% |
| down | 214 | 1.06 | 0.00 | 1.2 | Fe59 91%, Sc58 6% |
| down | 215 | 2.00 | 0.00 | 3.1 | Fe59 47%, Sc58 30%, Co60 6% |

The extra carrier sits on Fe59, 9.8 Å away, so this state is a polaron at a distance from the defect, and a nearer ion might bind it more strongly.

VASP's potentials at the atoms were these, in eV.

```
       1 -36.0334       2 -36.4092       3 -34.4087       4 -37.3180       5 -34.3070
       6 -36.2098       7 -34.2843       8 -37.2116       9 -34.3645      10 -37.6321
      11 -36.8260      12 -36.0125      13 -34.1039      14 -34.1813      15 -36.7513
      16 -37.7834      17 -37.3658      18 -34.2096      19 -35.1725      20 -36.4232
      21 -35.2666      22 -34.3120      23 -37.4293      24 -36.3073      25 -35.9300
      26 -36.0940      27 -34.2932      28 -34.1738      29 -37.4380      30 -36.1962
      31 -34.3143      32 -37.3614      33 -34.3022      34 -37.5690      35 -34.3818
      36 -37.2680      37 -34.3292      38 -36.4647      39 -36.5280      40 -37.6175
      41 -34.1647      42 -34.0929      43 -36.4983      44 -36.4476      45 -37.3994
      46 -34.2469      47 -35.5573      48 -36.8018      49 -35.5666      50 -34.2486
      51 -37.4780      52 -36.0698      53 -37.4527      54 -36.3519      55 -34.2520
      56 -34.1892      57 -54.0100      58 -54.6038      59 -54.7272      60 -91.6723
      61 -91.2724      62 -91.3911      63 -73.8472      64 -73.8906      65 -56.2270
      66 -56.2530      67 -56.5039      68 -56.1701      69 -55.8404      70 -56.4153
      71 -55.9278      72 -56.2442      73 -56.0292      74 -56.0443      75 -56.0864
      76 -56.2415      77 -56.3485      78 -56.3644      79 -55.9235      80 -56.5544
      81 -56.2491      82 -56.2024      83 -56.3848      84 -56.3268      85 -55.7524
      86 -56.2565      87 -55.7487      88 -56.5191      89 -56.0294      90 -56.3030
      91 -56.1210      92 -56.0819      93 -56.2432      94 -56.4060      95 -55.9812
      96 -56.4144
```

Fe59, 9.8 Å away, lies 2.2 V from the far atoms' median, and its moment has gone from 1.20 to 2.17 μB, so it holds a carrier. So the alignment leaves out H10, H16, Fe59, H29, H34, H40 and H53.

The point-charge model gives +0.154 eV for the images. Beyond 6.05 Å the 50 remaining far atoms' potentials differ from the model's by +0.048 V, with a scatter of 0.130 V. So E_corr = 0.154 − (+1)(0.048) = +0.106 eV.

E_defect − E_perfect = −1101.3866 − (−1099.7685) = −1.618 eV.

With the second sampling of k the same atoms gave this.

```
   1 F= -.11013822E+04 E0= -.11013822E+04  d E =-.282560E-15  mag=     1.9999
```

There the difference is −1101.3822 − (−1099.7644) = −1.618 eV. The error bar is √(0.000² + 0.130² + 0.004²), which is rounded to 0.13 eV.

Against the pure elements, with E_F = 0, E_f = −1.618 + (0.106) + (−13.072) − (−13.017) + (+1)(0.310) = −1.26 ± 0.13 eV. It becomes −1.26 + (0.02) − (−1.08) = −0.16 eV when fixed by the rival phases.

##### Charge 0

VASP printed this energy after each step of the relaxation, in eV, and then these last iterations.

```
   1 F= -.11003857E+04 E0= -.11003857E+04  d E =-.946340E-29  mag=     1.0000
   1 F= -.11001180E+04 E0= -.11001180E+04  d E =-.110012E+04  mag=     0.9984
   2 F= -.11005996E+04 E0= -.11005996E+04  d E =-.110060E+04  mag=     0.9999
   3 F= -.11005728E+04 E0= -.11005728E+04  d E =-.110057E+04  mag=     1.0041
   4 F= -.11006346E+04 E0= -.11006346E+04  d E =-.110063E+04  mag=     1.0000
   5 F= -.11006363E+04 E0= -.11006363E+04  d E =-.110064E+04  mag=     1.0007
   6 F= -.11006475E+04 E0= -.11006475E+04  d E =-.110065E+04  mag=     0.9997
   7 F= -.11006464E+04 E0= -.11006464E+04  d E =-.110065E+04  mag=     0.9986
   8 F= -.11006485E+04 E0= -.11006485E+04  d E =-.110065E+04  mag=     0.9997
   1 F= -.11006487E+04 E0= -.11006487E+04  d E =-.223028E-41  mag=     1.0000
   1 F= -.11006481E+04 E0= -.11006481E+04  d E =-.566374E-47  mag=     1.0000
   1 F= -.11006478E+04 E0= -.11006478E+04  d E =-.473316E-44  mag=     1.0000
   1 F= -.11006493E+04 E0= -.11006493E+04  d E =-.297644E-33  mag=     1.0000
   1 F= -.11005945E+04 E0= -.11005945E+04  d E =-.357269E-51  mag=     1.0007
   1 F= -.11006481E+04 E0= -.11006481E+04  d E =-.112699E-49  mag=     0.9997

       N       E                     dE             d eps       ncg     rms          rms(c)
...
DAV:  14    -0.110064664929E+04    0.20773E-01   -0.52456E-02  1064   0.996E-01    0.389E-01
DAV:  15    -0.110064815658E+04   -0.15073E-02   -0.81262E-02  1200   0.666E-01    0.275E-01
DAV:  16    -0.110064859061E+04   -0.43403E-03   -0.19921E-02  1088   0.396E-01    0.189E-01
DAV:  17    -0.110064859760E+04   -0.69921E-05   -0.25368E-03  1016   0.146E-01    0.152E-01
DAV:  18    -0.110064823824E+04    0.35936E-03   -0.83153E-04   752   0.104E-01    0.855E-02
DAV:  19    -0.110064806821E+04    0.17003E-03   -0.11230E-03   808   0.122E-01
   1 F= -.11006481E+04 E0= -.11006481E+04  d E =-.112699E-49  mag=     0.9997

  free  energy   TOTEN  =     -1100.64806821 eV
  energy  without entropy=    -1100.64806821  energy(sigma->0) =    -1100.64806821
```

At this charge every ion could keep its nominal one. It started from PET-MAD's structure, slightly shaken. In 15 steps F fell by 0.26 eV, E0 ended at −1100.6481 eV, and the largest force ended at 0.064 eV/Å. The cell's moment is 1.00 μB, against 2.00 without the defect. The relaxation and the second sampling of k took 55 min of wall time on 16 CPU cores.

Its atoms are H 1 to 56, Sc 57 to 58, Fe 59, Co 60 to 62, Ga 63 to 64 and Cs 65 to 96. These are the relaxed atoms nearest to the defect, and any others that moved far, with the moments that VASP found in their spheres.

| Atom | From the defect (Å) | Offset x, y, z (Å) | Moved (Å) | Moment (μB) |
|---|---|---|---|---|
| Co61 (the defect's) | 0.00 | 0.00 0.00 0.00 | 0.05 | 0.00 |
| H12 | 1.52 | −1.29 0.15 0.80 | 0.10 | 0.00 |
| H1 | 1.55 | 0.25 −1.30 0.80 | 0.11 | 0.00 |
| H25 | 1.55 | −0.80 −0.86 −1.01 | 0.13 | 0.00 |
| H38 | 1.57 | −0.38 1.31 −0.77 | 0.05 | 0.00 |
| H6 | 1.57 | 1.32 −0.17 −0.83 | 0.05 | 0.00 |
| H44 | 1.58 | 0.80 0.84 1.07 | 0.08 | 0.00 |
| Sc57 | 2.61 | 1.63 1.97 −0.53 | 0.03 | 0.00 |
| H19 | 3.65 | 1.89 1.88 −2.50 | 0.02 | 0.00 |
| H21 | 3.69 | 3.41 1.39 0.03 | 0.03 | 0.00 |
| Cs87 | 3.69 | −0.51 −0.29 3.65 | 0.02 | 0.00 |
| Cs74 | 3.75 | 3.30 −1.35 1.16 | 0.02 | 0.00 |
| Cs72 | 3.77 | −1.35 3.03 1.80 | 0.03 | 0.00 |
| Cs96 | 3.78 | −2.63 −2.49 1.08 | 0.05 | 0.00 |

VASP's levels round the last filled one were these, in eV.

```
 spin component 1
 k-point     1 :       0.2300   -0.2720    0.4170
  band No.  band energies     occupation
    209      -0.0254      1.00000
    210      -0.0073      1.00000
    211       0.0029      1.00000
    212       0.0275      1.00000
    213       0.0784      1.00000
    214       0.1165      1.00000
    215       2.6627      0.00000
    216       2.7315      0.00000
    217       2.7640      0.00000
    218       2.8495      0.00000
    219       2.9740      0.00000
    220       3.0812      0.00000
 spin component 2
 k-point     1 :       0.2300   -0.2720    0.4170
  band No.  band energies     occupation
    208       0.0026      1.00000
    209       0.0270      1.00000
    210       0.0792      1.00000
    211       0.1173      1.00000
    212       0.1715      1.00000
    213       0.3293      1.00000
    214       2.6490      0.00000
    215       2.7275      0.00000
    216       2.7806      0.00000
    217       2.8212      0.00000
    218       2.9545      0.00000
    219       3.0582      0.00000
```

The mean potential at the atoms differs from the perfect cell's so that −0.019 eV is added to each, and the perfect cell's highest filled level, 0.297 eV, is taken away. The shares are from VASP's projections on the atoms.

| Spin | Band | Level (eV) | Filling | Atoms spanned | Largest shares |
|---|---|---|---|---|---|
| up | 214 | −0.20 | 1.00 | 1.1 | Co61 94%, Co62 3% |
| up | 215 | 2.35 | 0.00 | 7.1 | Fe59 28%, Co60 17%, Sc58 13% |
| down | 213 | 0.01 | 1.00 | 1.1 | Fe59 94% |
| down | 214 | 2.33 | 0.00 | 2.8 | Fe59 52%, Sc58 29%, Co60 8% |

E_defect − E_perfect = −1100.6481 − (−1099.7685) = −0.880 eV.

With the second sampling of k the same atoms gave this.

```
   1 F= -.11006442E+04 E0= -.11006442E+04  d E =-.292945E-11  mag=     1.0002
```

There the difference is −1100.6442 − (−1099.7644) = −0.880 eV. The error bar is √(0.000² + 0.007²), which is rounded to 0.01 eV.

Against the pure elements, with E_F = 0, E_f = −0.880 + (−13.072) − (−13.017) = −0.93 ± 0.01 eV. It becomes −0.93 + (0.02) − (−1.08) = 0.16 eV when fixed by the rival phases.

##### Charge −1

VASP printed this energy after each step of the relaxation, in eV, and then these last iterations.

```
   1 F= -.10972876E+04 E0= -.10972846E+04  d E =-.583609E-02  mag=     0.0038
   1 F= -.10982586E+04 E0= -.10982586E+04  d E =-.109826E+04  mag=     0.0002
   2 F= -.10980169E+04 E0= -.10980169E+04  d E =-.109802E+04  mag=    -0.0000
   3 F= -.10984727E+04 E0= -.10984727E+04  d E =-.109847E+04  mag=    -0.0005
   4 F= -.10983599E+04 E0= -.10983599E+04  d E =-.109836E+04  mag=    -0.0003
   5 F= -.10985063E+04 E0= -.10985063E+04  d E =-.109851E+04  mag=    -0.0009
   6 F= -.10984721E+04 E0= -.10984721E+04  d E =-.109847E+04  mag=     0.0002
   7 F= -.10985208E+04 E0= -.10985208E+04  d E =-.109852E+04  mag=    -0.0002
   8 F= -.10985181E+04 E0= -.10985181E+04  d E =-.109852E+04  mag=    -0.0001
   9 F= -.10985279E+04 E0= -.10985279E+04  d E =-.109853E+04  mag=     0.0001
  10 F= -.10985274E+04 E0= -.10985274E+04  d E =-.109853E+04  mag=     0.0002
  11 F= -.10985295E+04 E0= -.10985295E+04  d E =-.109853E+04  mag=    -0.0005
   1 F= -.10985307E+04 E0= -.10985307E+04  d E =-.482119E-33  mag=     0.0000
   1 F= -.10984212E+04 E0= -.10984212E+04  d E =-.750333E-11  mag=    -0.0000
   1 F= -.10985282E+04 E0= -.10985282E+04  d E =-.608164E-49  mag=    -0.0000

       N       E                     dE             d eps       ncg     rms          rms(c)
...
DAV:  12    -0.109852769713E+04   -0.10482E-01   -0.18934E-01  1112   0.857E-01    0.306E-01
DAV:  13    -0.109852889035E+04   -0.11932E-02   -0.32122E-02  1144   0.490E-01    0.225E-01
DAV:  14    -0.109852877201E+04    0.11834E-03   -0.40325E-03  1192   0.160E-01    0.163E-01
DAV:  15    -0.109852804682E+04    0.72520E-03   -0.16768E-03  1008   0.166E-01    0.714E-02
DAV:  16    -0.109852814601E+04   -0.99197E-04   -0.33999E-03  1096   0.129E-01    0.508E-02
DAV:  17    -0.109852816066E+04   -0.14645E-04   -0.44578E-04   648   0.605E-02
   1 F= -.10985282E+04 E0= -.10985282E+04  d E =-.608164E-49  mag=    -0.0000

  free  energy   TOTEN  =     -1098.52816066 eV
  energy  without entropy=    -1098.52816066  energy(sigma->0) =    -1098.52816066
```

It has 1 electron more than the nominal charges would give. It started from the perfect crystal's positions, with the bonds round one or two ions bent to hold the extra charge, slightly shaken. In 15 steps F fell by 1.24 eV, E0 ended at −1098.5282 eV, and the largest force ended at 0.119 eV/Å. The cell's moment is 0.00 μB, against 2.00 without the defect. The relaxation and the second sampling of k took 44 min of wall time on 16 CPU cores.

Its atoms are H 1 to 56, Sc 57 to 58, Fe 59, Co 60 to 62, Ga 63 to 64 and Cs 65 to 96. These are the relaxed atoms nearest to the defect, and any others that moved far, with the moments that VASP found in their spheres.

| Atom | From the defect (Å) | Offset x, y, z (Å) | Moved (Å) | Moment (μB) |
|---|---|---|---|---|
| Co61 (the defect's) | 0.00 | 0.00 0.00 0.00 | 0.04 | 0.00 |
| H12 | 1.52 | −1.29 0.14 0.79 | 0.08 | 0.00 |
| H25 | 1.54 | −0.79 −0.87 −1.00 | 0.12 | 0.00 |
| H1 | 1.55 | 0.27 −1.30 0.80 | 0.10 | 0.00 |
| H38 | 1.56 | −0.38 1.30 −0.78 | 0.08 | 0.00 |
| H6 | 1.57 | 1.32 −0.16 −0.83 | 0.06 | 0.00 |
| H44 | 1.58 | 0.80 0.84 1.07 | 0.09 | 0.00 |
| Sc57 | 2.61 | 1.62 1.98 −0.54 | 0.06 | 0.00 |
| H19 | 3.66 | 1.87 1.90 −2.51 | 0.03 | 0.00 |
| H21 | 3.68 | 3.41 1.39 −0.01 | 0.06 | 0.00 |
| Cs87 | 3.71 | −0.53 −0.27 3.66 | 0.02 | 0.00 |
| Cs74 | 3.77 | 3.34 −1.33 1.14 | 0.02 | 0.00 |
| Cs72 | 3.78 | −1.36 3.04 1.79 | 0.03 | 0.00 |
| Cs96 | 3.82 | −2.67 −2.52 1.07 | 0.01 | 0.00 |
| Fe59 | 9.88 | −9.88 −0.05 0.04 | 0.04 | 0.00 |

VASP's levels round the last filled one were these, in eV. The second spin's were the same.

```
 spin component 1
 k-point     1 :       0.2300   -0.2720    0.4170
  band No.  band energies     occupation
    209       0.0114      1.00000
    210       0.1219      1.00000
    211       0.1522      1.00000
    212       1.0393      1.00000
    213       1.2961      1.00000
    214       1.3223      1.00000
    215       2.6742      0.00000
    216       2.7253      0.00000
    217       2.9312      0.00000
    218       3.0158      0.00000
    219       3.0454      0.00000
    220       3.0808      0.00000
```

The mean potential at the atoms differs from the perfect cell's so that −0.078 eV is added to each, and the perfect cell's highest filled level, 0.297 eV, is taken away. The shares are from VASP's projections on the atoms.

| Band | Level (eV) | Filling | Atoms spanned | Largest shares |
|---|---|---|---|---|
| 212 | 0.66 | 1.00 | 1.2 | Fe59 93%, Sc58 5% |
| 213 | 0.92 | 1.00 | 1.1 | Fe59 96% |
| 214 | 0.95 | 1.00 | 1.1 | Fe59 97% |
| 215 | 2.30 | 0.00 | 4.6 | Sc57 33%, Co61 26%, Co62 21% |

The extra carrier sits on Fe59, 9.9 Å away, so this state is a polaron at a distance from the defect, and a nearer ion might bind it more strongly.

VASP's potentials at the atoms were these, in eV.

```
       1 -36.2401       2 -36.1378       3 -34.3666       4 -37.4993       5 -34.4084
       6 -36.4444       7 -34.5091       8 -37.4025       9 -34.4680      10 -35.6980
      11 -36.4490      12 -36.2458      13 -34.2771      14 -34.1875      15 -36.4421
      16 -35.7277      17 -37.5448      18 -34.3834      19 -35.3754      20 -36.6659
      21 -35.3534      22 -34.3864      23 -37.5993      24 -36.0247      25 -36.1794
      26 -36.2347      27 -34.3505      28 -34.3473      29 -34.9585      30 -36.3368
      31 -34.4657      32 -37.5088      33 -34.4773      34 -35.4883      35 -34.3839
      36 -37.3726      37 -34.4681      38 -36.6989      39 -36.6969      40 -34.9462
      41 -34.2123      42 -34.2721      43 -36.6473      44 -36.6686      45 -37.5345
      46 -34.3413      47 -35.0281      48 -36.3926      49 -35.0722      50 -34.4825
      51 -37.6072      52 -36.2253      53 -34.8198      54 -36.0262      55 -34.4609
      56 -34.3147      57 -54.1838      58 -53.6590      59 -50.9393      60 -91.3128
      61 -91.4834      62 -91.5319      63 -74.0259      64 -74.0225      65 -56.4358
      66 -56.3038      67 -56.3203      68 -56.3690      69 -55.8643      70 -56.2791
      71 -55.7223      72 -56.4894      73 -56.1394      74 -56.2094      75 -56.2213
      76 -56.0496      77 -56.4328      78 -56.4712      79 -56.0831      80 -56.3326
      81 -56.3895      82 -56.3261      83 -56.5594      84 -56.2230      85 -55.9484
      86 -56.4715      87 -55.9601      88 -56.2131      89 -56.1571      90 -55.9866
      91 -56.1914      92 -56.2550      93 -56.4089      94 -56.5155      95 -56.0508
      96 -56.5947
```

Fe59, 9.9 Å away, lies 1.7 V from the far atoms' median, and its moment has gone from 1.20 to 0.00 μB, so it holds a carrier. So the alignment leaves out H10, H16, Fe59, H29, H34, H40 and H53.

The point-charge model gives +0.154 eV for the images. Beyond 6.05 Å the 49 remaining far atoms' potentials differ from the model's by −0.096 V, with a scatter of 0.138 V. So E_corr = 0.154 − (−1)(−0.096) = +0.058 eV.

E_defect − E_perfect = −1098.5282 − (−1099.7685) = 1.240 eV.

With the second sampling of k the same atoms gave this.

```
   1 F= -.10985236E+04 E0= -.10985236E+04  d E =-.188774E-76  mag=     0.0002
```

There the difference is −1098.5236 − (−1099.7644) = 1.241 eV. The error bar is √(0.000² + 0.138² + 0.004²), which is rounded to 0.14 eV.

Against the pure elements, with E_F = 0, E_f = 1.240 + (0.058) + (−13.072) − (−13.017) + (−1)(0.310) = 0.93 ± 0.14 eV. It becomes 0.93 + (0.02) − (−1.08) = 2.03 eV when fixed by the rival phases.

##### Its transition levels

Its lowest states cross where E_F = (−0.93 − (−1.26))/1 = 0.32 eV, from +1 to 0 and E_F = (0.93 − (−0.93))/1 = 1.87 eV, from 0 to −1.

#### The Co-on-H antisite, on site H4

##### Charge +3

VASP printed this energy after each step of the relaxation, in eV, and then these last iterations.

```
   1 F= -.10986399E+04 E0= -.10986398E+04  d E =-.244013E-03  mag=     7.0000
   1 F= -.11024699E+04 E0= -.11024699E+04  d E =-.110247E+04  mag=     7.0000
   2 F= -.11053589E+04 E0= -.11053589E+04  d E =-.110536E+04  mag=     7.0000
   3 F= -.11069455E+04 E0= -.11069455E+04  d E =-.110695E+04  mag=     7.0000
   4 F= -.11077907E+04 E0= -.11077907E+04  d E =-.110779E+04  mag=     7.0000
   5 F= -.11085680E+04 E0= -.11085680E+04  d E =-.110857E+04  mag=     7.0000
   6 F= -.11093315E+04 E0= -.11093315E+04  d E =-.110933E+04  mag=     7.0000
   7 F= -.11101010E+04 E0= -.11101010E+04  d E =-.111010E+04  mag=     7.0000
   8 F= -.11104823E+04 E0= -.11104823E+04  d E =-.111048E+04  mag=     7.0000
   9 F= -.11105674E+04 E0= -.11105674E+04  d E =-.111057E+04  mag=     7.0000
  10 F= -.11105556E+04 E0= -.11105556E+04  d E =-.111056E+04  mag=     7.0000
  11 F= -.11107733E+04 E0= -.11107733E+04  d E =-.111077E+04  mag=     7.0000
  12 F= -.11108364E+04 E0= -.11108364E+04  d E =-.111084E+04  mag=     7.0000
  13 F= -.11108850E+04 E0= -.11108850E+04  d E =-.111088E+04  mag=     7.0000
  14 F= -.11109255E+04 E0= -.11109255E+04  d E =-.111093E+04  mag=     7.0000
  15 F= -.11109459E+04 E0= -.11109459E+04  d E =-.111095E+04  mag=     7.0000
  16 F= -.11109629E+04 E0= -.11109629E+04  d E =-.111096E+04  mag=     7.0000
  17 F= -.11109802E+04 E0= -.11109802E+04  d E =-.111098E+04  mag=     7.0000
  18 F= -.11109947E+04 E0= -.11109947E+04  d E =-.111099E+04  mag=     7.0000
  19 F= -.11110062E+04 E0= -.11110062E+04  d E =-.111101E+04  mag=     7.0000
  20 F= -.11110184E+04 E0= -.11110184E+04  d E =-.111102E+04  mag=     7.0000
  21 F= -.11110267E+04 E0= -.11110267E+04  d E =-.111103E+04  mag=     7.0000
  22 F= -.11110321E+04 E0= -.11110321E+04  d E =-.111103E+04  mag=     7.0000
  23 F= -.11110389E+04 E0= -.11110389E+04  d E =-.111104E+04  mag=     7.0000
  24 F= -.11110459E+04 E0= -.11110459E+04  d E =-.111105E+04  mag=     7.0000
  25 F= -.11110488E+04 E0= -.11110488E+04  d E =-.111105E+04  mag=     7.0000
  26 F= -.11110323E+04 E0= -.11110323E+04  d E =-.111103E+04  mag=     7.0000
  27 F= -.11110542E+04 E0= -.11110542E+04  d E =-.111105E+04  mag=     7.0000
  28 F= -.11110599E+04 E0= -.11110599E+04  d E =-.111106E+04  mag=     7.0000
  29 F= -.11110597E+04 E0= -.11110597E+04  d E =-.111106E+04  mag=     7.0000
  30 F= -.11110594E+04 E0= -.11110594E+04  d E =-.111106E+04  mag=     7.0000
  31 F= -.11110675E+04 E0= -.11110675E+04  d E =-.111107E+04  mag=     7.0000
  32 F= -.11110540E+04 E0= -.11110540E+04  d E =-.111105E+04  mag=     7.0000
  33 F= -.11110690E+04 E0= -.11110690E+04  d E =-.111107E+04  mag=     7.0000
  34 F= -.11110207E+04 E0= -.11110207E+04  d E =-.111102E+04  mag=     7.0000
  35 F= -.11110717E+04 E0= -.11110717E+04  d E =-.111107E+04  mag=     7.0000
  36 F= -.11110732E+04 E0= -.11110732E+04  d E =-.111107E+04  mag=     7.0000
   1 F= -.11110738E+04 E0= -.11110738E+04  d E =-.224607E-12  mag=     7.0000

       N       E                     dE             d eps       ncg     rms          rms(c)
DAV:   1    -0.111107379560E+04   -0.11111E+04   -0.70064E-05   488   0.294E-02    0.238E-02
DAV:   2    -0.111107379771E+04   -0.21116E-05   -0.18361E-05   488   0.137E-02    0.195E-02
DAV:   3    -0.111107379830E+04   -0.58847E-06   -0.71721E-06   464   0.768E-03
   1 F= -.11110738E+04 E0= -.11110738E+04  d E =-.224607E-12  mag=     7.0000

  free  energy   TOTEN  =     -1111.07379830 eV
  energy  without entropy=    -1111.07379830  energy(sigma->0) =    -1111.07379830
```

It started from the perfect crystal's positions, slightly shaken. In 38 steps F fell by 12.43 eV, E0 ended at −1111.0738 eV, and the largest force ended at 0.203 eV/Å. The cell's moment is 7.00 μB, against 2.00 without the defect. The relaxation and the second sampling of k took 329 min of wall time on 16 CPU cores.

Its atoms are H 1 to 55, Sc 56 to 57, Fe 58 to 59, Co 60 to 62, Ga 63 to 64 and Cs 65 to 96. These are the relaxed atoms nearest to the defect, and any others that moved far, with the moments that VASP found in their spheres.

| Atom | From the defect (Å) | Offset x, y, z (Å) | Moved (Å) | Moment (μB) |
|---|---|---|---|---|
| Co61 (the defect's) | 0.00 | 0.00 0.00 0.00 | 1.04 | 2.29 |
| H45 | 1.63 | −1.20 1.09 −0.17 | 1.63 | 0.00 |
| H54 | 1.63 | 1.58 0.15 −0.35 | 1.39 | 0.00 |
| Ga64 | 2.46 | −0.58 −2.09 1.16 | 0.28 | 0.07 |
| H44 | 3.45 | −1.81 −1.93 2.21 | 0.29 | 0.01 |
| H50 | 3.47 | 0.63 −2.71 2.07 | 0.26 | 0.01 |
| H35 | 3.51 | −1.06 −3.34 0.25 | 0.28 | 0.01 |
| Cs86 | 3.66 | 2.28 −0.22 2.85 | 0.30 | 0.00 |
| Cs91 | 3.84 | −2.48 0.98 2.76 | 0.61 | 0.00 |
| Cs95 | 3.91 | 2.47 −2.99 −0.53 | 0.36 | 0.01 |
| Cs90 | 3.93 | −1.80 1.34 −3.23 | 0.17 | 0.00 |
| Cs96 | 3.94 | 1.90 0.22 −3.44 | 0.25 | 0.00 |
| Cs81 | 3.94 | −3.70 −1.28 −0.41 | 0.26 | 0.01 |
| H31 | 4.23 | 0.86 3.47 −2.26 | 0.40 | 0.00 |
| Cs94 | 4.25 | 1.13 4.03 0.72 | 2.11 | 0.00 |
| Cs87 | 4.68 | 4.07 2.18 −0.72 | 0.36 | 0.00 |
| H41 | 4.69 | 3.32 2.51 2.15 | 0.36 | 0.00 |
| H49 | 4.72 | −0.13 0.76 4.66 | 0.42 | 0.00 |
| Cs73 | 4.76 | −2.34 4.09 −0.69 | 0.34 | 0.00 |
| Cs88 | 5.26 | −0.46 −4.62 −2.47 | 0.38 | 0.00 |
| H27 | 6.61 | −6.60 −0.18 −0.37 | 0.37 | 0.00 |
| H28 | 6.67 | −0.80 6.62 −0.05 | 0.53 | 0.00 |
| Cs65 | 6.68 | 6.49 −1.46 −0.50 | 0.56 | 0.00 |
| H13 | 6.77 | 4.54 5.02 −0.16 | 0.43 | 0.00 |

These pairs are much closer than any of their kind in the perfect crystal: Co–Ga at 2.46 Å.

VASP's levels round the last filled one were these, in eV.

```
 spin component 1
 k-point     1 :       0.2300   -0.2720    0.4170
  band No.  band energies     occupation
    214      -0.0119      1.00000
    215       0.0034      1.00000
    216       0.0143      1.00000
    217       0.0385      1.00000
    218       0.1536      1.00000
    219       0.4563      1.00000
    220       1.9673      0.00000
    221       2.0645      0.00000
    222       2.1241      0.00000
    223       2.1503      0.00000
    224       2.7372      0.00000
    225       2.7927      0.00000
 spin component 2
 k-point     1 :       0.2300   -0.2720    0.4170
  band No.  band energies     occupation
    207      -0.0240      1.00000
    208      -0.0086      1.00000
    209       0.0110      1.00000
    210       0.0230      1.00000
    211       0.0476      1.00000
    212       0.1570      1.00000
    213       1.3874      0.00000
    214       1.4031      0.00000
    215       1.4969      0.00000
    216       1.5353      0.00000
    217       1.6961      0.00000
    218       1.8822      0.00000
```

The mean potential at the atoms differs from the perfect cell's so that +0.083 eV is added to each, and the perfect cell's highest filled level, 0.297 eV, is taken away. The shares are from VASP's projections on the atoms.

| Spin | Band | Level (eV) | Filling | Atoms spanned | Largest shares |
|---|---|---|---|---|---|
| up | 219 | 0.24 | 1.00 | 3.9 | Co61 38%, Ga64 33%, H54 4% |
| up | 220 | 1.75 | 0.00 | 3.9 | Fe59 45%, Sc56 20%, H25 6% |
| up | 221 | 1.85 | 0.00 | 4.4 | Fe58 42%, Sc57 19%, H52 6% |
| up | 222 | 1.91 | 0.00 | 5.5 | Fe59 36%, Sc56 18%, Fe58 12% |
| up | 223 | 1.94 | 0.00 | 5.1 | Fe58 38%, Sc57 19%, Fe59 10% |
| down | 212 | −0.06 | 1.00 | 10.1 | H22 27%, H55 10%, H36 5% |
| down | 213 | 1.17 | 0.00 | 1.3 | Fe58 87%, Sc57 5% |
| down | 214 | 1.19 | 0.00 | 1.3 | Fe59 87%, Sc56 4% |
| down | 215 | 1.28 | 0.00 | 1.2 | Fe58 90%, Sc57 6% |
| down | 216 | 1.32 | 0.00 | 1.2 | Fe59 90%, Sc56 6% |
| down | 217 | 1.48 | 0.00 | 1.8 | Co61 74%, Ga64 13% |
| down | 218 | 1.67 | 0.00 | 1.2 | Co61 92% |

VASP's potentials at the atoms were these, in eV.

```
       1 -37.2268       2 -36.2279       3 -34.1727       4 -37.2721       5 -34.0897
       6 -37.4495       7 -34.1886       8 -37.2289       9 -34.2414      10 -37.3542
      11 -36.6234      12 -37.3493      13 -34.0636      14 -34.0045      15 -36.5466
      16 -37.4197      17 -37.2092      18 -34.1776      19 -35.4019      20 -36.5463
      21 -35.3838      22 -33.9854      23 -37.4429      24 -36.0844      25 -37.2091
      26 -36.1595      27 -34.1379      28 -34.2487      29 -37.1559      30 -36.2193
      31 -34.1985      32 -34.1680      33 -37.2508      34 -34.1693      35 -36.6357
      36 -34.1900      37 -37.3953      38 -36.6004      39 -37.3226      40 -34.0703
      41 -34.0718      42 -36.5792      43 -37.5509      44 -36.7691      45 -36.2899
      46 -35.2664      47 -36.5323      48 -35.3810      49 -34.1355      50 -36.8042
      51 -36.1520      52 -37.1736      53 -36.2137      54 -36.3594      55 -34.0121
      56 -54.3955      57 -54.3916      58 -54.4968      59 -54.4839      60 -91.4827
      61 -92.4717      62 -91.4888      63 -73.8312      64 -73.1165      65 -56.3806
      66 -55.8431      67 -56.2449      68 -56.1664      69 -55.5973      70 -56.2569
      71 -55.8139      72 -56.0875      73 -56.2334      74 -56.0491      75 -55.8861
      76 -55.9602      77 -56.1389      78 -56.1519      79 -55.9253      80 -56.3742
      81 -56.1284      82 -56.0253      83 -56.3146      84 -56.0436      85 -55.6888
      86 -56.2237      87 -56.0841      88 -56.2542      89 -55.9786      90 -56.2609
      91 -56.1215      92 -55.9411      93 -56.1028      94 -56.3003      95 -56.2326
      96 -56.3801
```

Fe58, 7.4 Å away, lies 2.0 V from the far atoms' median, and its moment has gone from 1.20 to 2.19 μB, so it holds a carrier. So the alignment leaves out H10, H16, Fe58, H29, H33, H39 and H52. Fe59, 7.0 Å away, lies 1.9 V from the far atoms' median, and its moment has gone from 1.20 to 2.16 μB, so it holds a carrier. So the alignment leaves out H1, H6, H25, H37, H43 and Fe59.

The point-charge model gives +1.386 eV for the images. Beyond 6.05 Å the 52 remaining far atoms' potentials differ from the model's by +0.040 V, with a scatter of 0.147 V. So E_corr = 1.386 − (+3)(0.040) = +1.267 eV.

E_defect − E_perfect = −1111.0738 − (−1099.7685) = −11.305 eV.

With the second sampling of k the same atoms gave this.

```
   1 F= -.11110729E+04 E0= -.11110729E+04  d E =-.838900E-14  mag=     7.0000
```

There the difference is −1111.0729 − (−1099.7644) = −11.308 eV. The error bar is √(0.003² + 0.441² + 0.024²), which is rounded to 0.44 eV.

Against the pure elements, with E_F = 0, E_f = −11.305 + (1.267) − (−13.017) + (−3.397) + (+3)(0.310) = 0.51 ± 0.44 eV. It becomes 0.51 − (−1.08) + (−0.04) = 1.56 eV when fixed by the rival phases.

##### Charge +2

VASP printed this energy after each step of the relaxation, in eV, and then these last iterations.

```
   1 F= -.10983925E+04 E0= -.10983925E+04  d E =-.117017E-40  mag=     2.0000
   1 F= -.11023145E+04 E0= -.11023145E+04  d E =-.110231E+04  mag=     2.0000
   2 F= -.11052228E+04 E0= -.11052228E+04  d E =-.110522E+04  mag=     2.0000
   3 F= -.11066552E+04 E0= -.11066552E+04  d E =-.110666E+04  mag=     2.0000
   4 F= -.11074200E+04 E0= -.11074200E+04  d E =-.110742E+04  mag=     2.0000
   5 F= -.11078301E+04 E0= -.11078300E+04  d E =-.110783E+04  mag=     1.9972
   6 F= -.11081522E+04 E0= -.11081496E+04  d E =-.110815E+04  mag=     1.8100
   7 F= -.11084344E+04 E0= -.11084314E+04  d E =-.110843E+04  mag=     1.7701
   8 F= -.11087035E+04 E0= -.11086984E+04  d E =-.110870E+04  mag=     1.4929
   9 F= -.11089793E+04 E0= -.11089729E+04  d E =-.110898E+04  mag=     1.2523
  10 F= -.11085119E+04 E0= -.11085043E+04  d E =-.110851E+04  mag=     0.8258
  11 F= -.11090452E+04 E0= -.11090391E+04  d E =-.110905E+04  mag=     1.1667
  12 F= -.11090225E+04 E0= -.11090153E+04  d E =-.110902E+04  mag=     0.6706
  13 F= -.11092553E+04 E0= -.11092483E+04  d E =-.110926E+04  mag=     0.5567
  14 F= -.11091472E+04 E0= -.11091419E+04  d E =-.110915E+04  mag=     0.3441
  15 F= -.11094934E+04 E0= -.11094886E+04  d E =-.110949E+04  mag=     0.2454
  16 F= -.11097341E+04 E0= -.11097341E+04  d E =-.110973E+04  mag=    -0.0000
  17 F= -.11098229E+04 E0= -.11098229E+04  d E =-.110982E+04  mag=    -0.0000
  18 F= -.11098911E+04 E0= -.11098911E+04  d E =-.110989E+04  mag=    -0.0000
  19 F= -.11099426E+04 E0= -.11099426E+04  d E =-.110994E+04  mag=     0.0000
  20 F= -.11099683E+04 E0= -.11099683E+04  d E =-.110997E+04  mag=    -0.0000
  21 F= -.11099859E+04 E0= -.11099859E+04  d E =-.110999E+04  mag=    -0.0000
  22 F= -.11100121E+04 E0= -.11100121E+04  d E =-.111001E+04  mag=    -0.0000
  23 F= -.11100232E+04 E0= -.11100232E+04  d E =-.111002E+04  mag=    -0.0000
  24 F= -.11100408E+04 E0= -.11100408E+04  d E =-.111004E+04  mag=     0.0000
  25 F= -.11100489E+04 E0= -.11100489E+04  d E =-.111005E+04  mag=     0.0000
  26 F= -.11100558E+04 E0= -.11100558E+04  d E =-.111006E+04  mag=     0.0000
  27 F= -.11100287E+04 E0= -.11100287E+04  d E =-.111003E+04  mag=     0.0000
  28 F= -.11100616E+04 E0= -.11100616E+04  d E =-.111006E+04  mag=     0.0000
  29 F= -.11100572E+04 E0= -.11100572E+04  d E =-.111006E+04  mag=     0.0000
  30 F= -.11100676E+04 E0= -.11100676E+04  d E =-.111007E+04  mag=     0.0000
  31 F= -.11100614E+04 E0= -.11100614E+04  d E =-.111006E+04  mag=     0.0000
  32 F= -.11100696E+04 E0= -.11100696E+04  d E =-.111007E+04  mag=     0.0000
  33 F= -.11099655E+04 E0= -.11099655E+04  d E =-.110997E+04  mag=    -0.0000
  34 F= -.11100712E+04 E0= -.11100712E+04  d E =-.111007E+04  mag=    -0.0000
  35 F= -.11100631E+04 E0= -.11100631E+04  d E =-.111006E+04  mag=    -0.0000
  36 F= -.11100714E+04 E0= -.11100714E+04  d E =-.111007E+04  mag=     0.0000
  37 F= -.11100493E+04 E0= -.11100493E+04  d E =-.111005E+04  mag=     0.0000
   1 F= -.11100726E+04 E0= -.11100726E+04  d E =-.191214E-16  mag=     0.0000

       N       E                     dE             d eps       ncg     rms          rms(c)
DAV:   1    -0.111007255225E+04   -0.11101E+04   -0.39314E-04   560   0.797E-02    0.428E-02
DAV:   2    -0.111007256350E+04   -0.11243E-04   -0.12581E-04   512   0.491E-02    0.340E-02
DAV:   3    -0.111007256747E+04   -0.39759E-05   -0.51408E-05   488   0.281E-02
   1 F= -.11100726E+04 E0= -.11100726E+04  d E =-.191214E-16  mag=     0.0000

  free  energy   TOTEN  =     -1110.07256747 eV
  energy  without entropy=    -1110.07256747  energy(sigma->0) =    -1110.07256747
```

It started from the perfect crystal's positions, slightly shaken. In 39 steps F fell by 11.68 eV, E0 ended at −1110.0726 eV, and the largest force ended at 0.253 eV/Å. The cell's moment is 0.00 μB, against 2.00 without the defect. The relaxation and the second sampling of k took 255 min of wall time on 16 CPU cores.

Its atoms are H 1 to 55, Sc 56 to 57, Fe 58 to 59, Co 60 to 62, Ga 63 to 64 and Cs 65 to 96. These are the relaxed atoms nearest to the defect, and any others that moved far, with the moments that VASP found in their spheres.

| Atom | From the defect (Å) | Offset x, y, z (Å) | Moved (Å) | Moment (μB) |
|---|---|---|---|---|
| Co61 (the defect's) | 0.00 | 0.00 0.00 0.00 | 1.11 | −2.28 |
| H54 | 1.62 | 1.56 0.15 −0.41 | 1.56 | 0.00 |
| H45 | 1.63 | −1.24 1.03 −0.19 | 1.46 | 0.00 |
| Ga64 | 2.49 | −0.58 −2.15 1.13 | 0.21 | −0.08 |
| H44 | 3.46 | −1.80 −2.00 2.18 | 0.19 | −0.01 |
| H50 | 3.49 | 0.65 −2.80 1.99 | 0.20 | −0.01 |
| H35 | 3.51 | −1.07 −3.34 0.15 | 0.16 | 0.00 |
| Cs86 | 3.79 | 2.47 −0.45 2.84 | 0.21 | 0.00 |
| Cs91 | 3.82 | −2.51 0.90 2.73 | 0.45 | 0.00 |
| Cs90 | 3.86 | −1.62 1.26 −3.27 | 0.20 | 0.00 |
| Cs94 | 3.92 | 1.11 3.68 0.75 | 1.84 | 0.00 |
| Cs95 | 3.93 | 2.44 −3.01 −0.66 | 0.18 | −0.01 |
| Cs81 | 3.94 | −3.67 −1.35 −0.49 | 0.17 | 0.00 |
| Cs96 | 4.13 | 2.12 0.15 −3.54 | 0.28 | 0.00 |
| H41 | 4.67 | 3.46 2.32 2.10 | 0.40 | 0.00 |
| Cs87 | 4.85 | 4.27 2.13 −0.83 | 0.31 | 0.00 |
| Cs88 | 5.43 | −0.40 −4.76 −2.57 | 0.35 | 0.00 |
| Cs65 | 6.82 | 6.62 −1.50 −0.62 | 0.52 | 0.00 |
| H13 | 6.85 | 4.72 4.96 −0.15 | 0.34 | 0.00 |
| Cs71 | 6.95 | −6.37 2.68 −0.71 | 0.78 | 0.00 |
| Cs75 | 7.18 | 6.52 1.19 2.76 | 0.46 | 0.00 |
| H8 | 7.82 | 2.74 7.30 0.61 | 0.45 | 0.00 |
| H14 | 7.85 | −7.10 2.63 2.06 | 0.35 | 0.00 |
| Cs78 | 9.83 | −3.80 −9.01 1.07 | 0.46 | 0.00 |

These pairs are much closer than any of their kind in the perfect crystal: Co–Ga at 2.49 Å.

VASP's levels round the last filled one were these, in eV.

```
 spin component 1
 k-point     1 :       0.2300   -0.2720    0.4170
  band No.  band energies     occupation
    211      -0.0610      1.00000
    212      -0.0362      1.00000
    213      -0.0044      1.00000
    214       0.0734      1.00000
    215       0.1549      1.00000
    216       0.1816      1.00000
    217       1.6478      0.00000
    218       1.8601      0.00000
    219       1.9086      0.00000
    220       2.0115      0.00000
    221       2.2179      0.00000
    222       2.6980      0.00000
 spin component 2
 k-point     1 :       0.2300   -0.2720    0.4170
  band No.  band energies     occupation
    211       0.0664      1.00000
    212       0.1498      1.00000
    213       0.1806      1.00000
    214       0.3905      1.00000
    215       0.4409      1.00000
    216       0.5697      1.00000
    217       1.2073      0.00000
    218       1.3187      0.00000
    219       2.4086      0.00000
    220       2.6352      0.00000
    221       2.7780      0.00000
    222       2.8346      0.00000
```

The mean potential at the atoms differs from the perfect cell's so that +0.004 eV is added to each, and the perfect cell's highest filled level, 0.297 eV, is taken away. The shares are from VASP's projections on the atoms.

| Spin | Band | Level (eV) | Filling | Atoms spanned | Largest shares |
|---|---|---|---|---|---|
| up | 216 | −0.11 | 1.00 | 1 | Co62 98% |
| up | 217 | 1.35 | 0.00 | 1.8 | Co61 73%, Ga64 13% |
| up | 218 | 1.57 | 0.00 | 1.5 | Co61 82%, Fe58 5% |
| up | 219 | 1.62 | 0.00 | 4.4 | Fe58 40%, Co61 18%, Sc57 17% |
| up | 220 | 1.72 | 0.00 | 3.6 | Fe58 46%, Sc57 22%, H39 8% |
| up | 221 | 1.92 | 0.00 | 1.1 | Co61 94% |
| down | 215 | 0.15 | 1.00 | 4.4 | Co61 35%, Ga64 31%, Fe59 7% |
| down | 216 | 0.28 | 1.00 | 1.1 | Fe59 94% |
| down | 217 | 0.91 | 0.00 | 1.2 | Fe58 89%, Sc57 5% |
| down | 218 | 1.03 | 0.00 | 1.2 | Fe58 90%, Sc57 5% |
| down | 219 | 2.12 | 0.00 | 3.5 | Fe58 42%, Sc57 32%, Co60 8% |

VASP's potentials at the atoms were these, in eV.

```
       1 -35.8473       2 -36.3016       3 -34.2847       4 -37.3072       5 -34.1890
       6 -36.1918       7 -34.1968       8 -37.2274       9 -34.3001      10 -37.5297
      11 -36.7263      12 -35.8202      13 -34.0896      14 -34.1156      15 -36.6536
      16 -37.6175      17 -37.3411      18 -34.2082      19 -35.1013      20 -36.3059
      21 -35.1421      22 -34.1318      23 -37.4887      24 -36.1788      25 -35.6599
      26 -35.9696      27 -34.2447      28 -34.2816      29 -37.3313      30 -36.0515
      31 -34.1083      32 -34.2378      33 -37.4187      34 -34.2696      35 -36.7046
      36 -34.2438      37 -36.3272      38 -36.3870      39 -37.4973      40 -34.1777
      41 -34.0821      42 -36.3786      43 -36.3270      44 -36.8621      45 -36.3756
      46 -35.3468      47 -36.6307      48 -35.4321      49 -34.1535      50 -36.8948
      51 -35.9750      52 -37.3933      53 -36.2979      54 -36.4038      55 -34.1107
      56 -53.9120      57 -54.4846      58 -54.6750      59 -52.3160      60 -91.5726
      61 -92.4899      62 -91.2889      63 -73.8711      64 -73.1983      65 -56.4131
      66 -55.8902      67 -56.3515      68 -56.0910      69 -55.7107      70 -56.3193
      71 -55.9442      72 -55.9872      73 -56.2309      74 -55.9083      75 -55.8964
      76 -56.0505      77 -56.1984      78 -56.2534      79 -55.9341      80 -56.4656
      81 -56.2582      82 -56.0594      83 -56.2400      84 -56.1233      85 -55.6864
      86 -56.2154      87 -56.0252      88 -56.4065      89 -55.9948      90 -56.3078
      91 -56.1572      92 -55.8797      93 -56.1726      94 -56.4383      95 -56.2950
      96 -56.3095
```

Fe58, 7.3 Å away, lies 2.2 V from the far atoms' median, and its moment has gone from 1.20 to 2.19 μB, so it holds a carrier. So the alignment leaves out H10, H16, Fe58, H29, H33, H39 and H52.

The point-charge model gives +0.616 eV for the images. Beyond 6.05 Å the 59 remaining far atoms' potentials differ from the model's by −0.037 V, with a scatter of 0.124 V. So E_corr = 0.616 − (+2)(−0.037) = +0.691 eV.

E_defect − E_perfect = −1110.0726 − (−1099.7685) = −10.304 eV.

With the second sampling of k the same atoms gave this.

```
   1 F= -.11100720E+04 E0= -.11100720E+04  d E =-.101019E-12  mag=     0.0000
```

There the difference is −1110.0720 − (−1099.7644) = −10.308 eV. The error bar is √(0.004² + 0.248² + 0.006²), which is rounded to 0.25 eV.

Against the pure elements, with E_F = 0, E_f = −10.304 + (0.691) − (−13.017) + (−3.397) + (+2)(0.310) = 0.63 ± 0.25 eV. It becomes 0.63 − (−1.08) + (−0.04) = 1.67 eV when fixed by the rival phases.

##### Charge +1

VASP printed this energy after each step of the relaxation, in eV, and then these last iterations.

```
   1 F= -.10978118E+04 E0= -.10978062E+04  d E =-.110704E-01  mag=     5.0000
   1 F= -.11014012E+04 E0= -.11013956E+04  d E =-.110140E+04  mag=     5.0000
   2 F= -.11043250E+04 E0= -.11043198E+04  d E =-.110432E+04  mag=     5.0000
   3 F= -.11051194E+04 E0= -.11051194E+04  d E =-.110512E+04  mag=     5.0000
   4 F= -.11057355E+04 E0= -.11057355E+04  d E =-.110574E+04  mag=     5.0000
   5 F= -.11064345E+04 E0= -.11064345E+04  d E =-.110643E+04  mag=     5.0000
   6 F= -.11068688E+04 E0= -.11068688E+04  d E =-.110687E+04  mag=     5.0000
   7 F= -.11071415E+04 E0= -.11071409E+04  d E =-.110714E+04  mag=     5.0000
   8 F= -.11073334E+04 E0= -.11073330E+04  d E =-.110733E+04  mag=     5.0000
   9 F= -.11074523E+04 E0= -.11074523E+04  d E =-.110745E+04  mag=     5.0000
  10 F= -.11075953E+04 E0= -.11075953E+04  d E =-.110760E+04  mag=     5.0000
  11 F= -.11076667E+04 E0= -.11076667E+04  d E =-.110767E+04  mag=     5.0000
  12 F= -.11077440E+04 E0= -.11077440E+04  d E =-.110774E+04  mag=     5.0000
  13 F= -.11077804E+04 E0= -.11077804E+04  d E =-.110778E+04  mag=     5.0000
  14 F= -.11078035E+04 E0= -.11078035E+04  d E =-.110780E+04  mag=     5.0000
  15 F= -.11078394E+04 E0= -.11078394E+04  d E =-.110784E+04  mag=     5.0000
  16 F= -.11078606E+04 E0= -.11078606E+04  d E =-.110786E+04  mag=     5.0000
  17 F= -.11079016E+04 E0= -.11079016E+04  d E =-.110790E+04  mag=     5.0000
  18 F= -.11079627E+04 E0= -.11079605E+04  d E =-.110796E+04  mag=     5.0000
  19 F= -.11080558E+04 E0= -.11080515E+04  d E =-.110806E+04  mag=     5.0000
  20 F= -.11082649E+04 E0= -.11082603E+04  d E =-.110826E+04  mag=     5.0000
  21 F= -.11083258E+04 E0= -.11083258E+04  d E =-.110833E+04  mag=     5.0000
  22 F= -.11087442E+04 E0= -.11087442E+04  d E =-.110874E+04  mag=     5.0000
  23 F= -.11079711E+04 E0= -.11079711E+04  d E =-.110797E+04  mag=     5.0000
  24 F= -.11088609E+04 E0= -.11088609E+04  d E =-.110886E+04  mag=     5.0000
  25 F= -.11088759E+04 E0= -.11088759E+04  d E =-.110888E+04  mag=     5.0000
  26 F= -.11089853E+04 E0= -.11089853E+04  d E =-.110899E+04  mag=     5.0000
  27 F= -.11089911E+04 E0= -.11089911E+04  d E =-.110899E+04  mag=     5.0000
  28 F= -.11090335E+04 E0= -.11090335E+04  d E =-.110903E+04  mag=     5.0000
  29 F= -.11090285E+04 E0= -.11090285E+04  d E =-.110903E+04  mag=     5.0000
  30 F= -.11090649E+04 E0= -.11090649E+04  d E =-.110906E+04  mag=     5.0000
  31 F= -.11090530E+04 E0= -.11090530E+04  d E =-.110905E+04  mag=     5.0000
  32 F= -.11090799E+04 E0= -.11090799E+04  d E =-.110908E+04  mag=     5.0000
  33 F= -.11090812E+04 E0= -.11090812E+04  d E =-.110908E+04  mag=     5.0000
  34 F= -.11091095E+04 E0= -.11091095E+04  d E =-.110911E+04  mag=     5.0000
  35 F= -.11090998E+04 E0= -.11090998E+04  d E =-.110910E+04  mag=     5.0000
  36 F= -.11091286E+04 E0= -.11091286E+04  d E =-.110913E+04  mag=     5.0000
  37 F= -.11091045E+04 E0= -.11091045E+04  d E =-.110910E+04  mag=     5.0000
  38 F= -.11091387E+04 E0= -.11091387E+04  d E =-.110914E+04  mag=     5.0000
  39 F= -.11091456E+04 E0= -.11091456E+04  d E =-.110915E+04  mag=     5.0000
  40 F= -.11091496E+04 E0= -.11091496E+04  d E =-.110915E+04  mag=     5.0000
  41 F= -.11091551E+04 E0= -.11091551E+04  d E =-.110916E+04  mag=     5.0000
  42 F= -.11091505E+04 E0= -.11091505E+04  d E =-.110915E+04  mag=     5.0000
  43 F= -.11091501E+04 E0= -.11091501E+04  d E =-.110915E+04  mag=     5.0000
  44 F= -.11091663E+04 E0= -.11091663E+04  d E =-.110917E+04  mag=     5.0000
  45 F= -.11091457E+04 E0= -.11091457E+04  d E =-.110915E+04  mag=     5.0000
  46 F= -.11091750E+04 E0= -.11091750E+04  d E =-.110917E+04  mag=     5.0000
  47 F= -.11091738E+04 E0= -.11091738E+04  d E =-.110917E+04  mag=     5.0000
  48 F= -.11091751E+04 E0= -.11091751E+04  d E =-.110918E+04  mag=     5.0000
  49 F= -.11091756E+04 E0= -.11091756E+04  d E =-.110918E+04  mag=     5.0000
  50 F= -.11091769E+04 E0= -.11091769E+04  d E =-.110918E+04  mag=     5.0000
  51 F= -.11091646E+04 E0= -.11091646E+04  d E =-.110916E+04  mag=     5.0000
  52 F= -.11091797E+04 E0= -.11091797E+04  d E =-.110918E+04  mag=     5.0000
  53 F= -.11090405E+04 E0= -.11090405E+04  d E =-.110904E+04  mag=     5.0000
   1 F= -.11091806E+04 E0= -.11091806E+04  d E =-.360559E-12  mag=     5.0000

       N       E                     dE             d eps       ncg     rms          rms(c)
DAV:   1    -0.110918054223E+04   -0.11092E+04   -0.44213E-04   560   0.812E-02    0.443E-02
DAV:   2    -0.110918055285E+04   -0.10612E-04   -0.12325E-04   552   0.495E-02    0.361E-02
DAV:   3    -0.110918055594E+04   -0.30972E-05   -0.51621E-05   512   0.292E-02
   1 F= -.11091806E+04 E0= -.11091806E+04  d E =-.360559E-12  mag=     5.0000

  free  energy   TOTEN  =     -1109.18055594 eV
  energy  without entropy=    -1109.18055594  energy(sigma->0) =    -1109.18055594
```

It started from the perfect crystal's positions, slightly shaken. In 55 steps F fell by 11.37 eV, E0 ended at −1109.1806 eV, and the largest force ended at 0.122 eV/Å. The cell's moment is 5.00 μB, against 2.00 without the defect. The relaxation and the second sampling of k took 264 min of wall time on 16 CPU cores.

Its atoms are H 1 to 55, Sc 56 to 57, Fe 58 to 59, Co 60 to 62, Ga 63 to 64 and Cs 65 to 96. These are the relaxed atoms nearest to the defect, and any others that moved far, with the moments that VASP found in their spheres.

| Atom | From the defect (Å) | Offset x, y, z (Å) | Moved (Å) | Moment (μB) |
|---|---|---|---|---|
| Co61 (the defect's) | 0.00 | 0.00 0.00 0.00 | 1.13 | 2.29 |
| H45 | 1.63 | −1.23 1.06 −0.17 | 1.55 | 0.00 |
| H54 | 1.64 | 1.59 0.14 −0.35 | 1.44 | 0.00 |
| Ga64 | 2.50 | −0.60 −2.14 1.15 | 0.25 | 0.08 |
| H44 | 3.49 | −1.82 −2.01 2.20 | 0.23 | 0.01 |
| H35 | 3.50 | −1.06 −3.33 0.16 | 0.25 | 0.01 |
| H50 | 3.50 | 0.62 −2.79 2.02 | 0.24 | 0.01 |
| Cs86 | 3.74 | 2.38 −0.40 2.85 | 0.23 | 0.00 |
| Cs91 | 3.86 | −2.51 0.84 2.80 | 0.55 | 0.00 |
| Cs95 | 3.91 | 2.37 −3.04 −0.64 | 0.20 | 0.01 |
| Cs90 | 3.98 | −1.79 1.31 −3.30 | 0.17 | 0.00 |
| Cs81 | 3.99 | −3.73 −1.33 −0.49 | 0.16 | 0.00 |
| Cs96 | 4.02 | 2.00 0.15 −3.48 | 0.24 | 0.00 |
| Cs94 | 4.02 | 1.08 3.80 0.78 | 1.97 | 0.00 |
| H31 | 4.16 | 0.68 3.47 −2.19 | 0.30 | 0.01 |
| H49 | 4.58 | −0.05 0.60 4.54 | 0.36 | 0.00 |
| H41 | 4.64 | 3.37 2.36 2.14 | 0.38 | 0.00 |
| Cs87 | 4.73 | 4.16 2.13 −0.78 | 0.30 | 0.01 |
| Cs65 | 6.65 | 6.45 −1.49 −0.63 | 0.44 | 0.00 |
| H28 | 6.65 | 5.17 −4.18 −0.12 | 0.33 | 0.00 |
| H13 | 6.76 | 4.59 4.96 −0.14 | 0.36 | 0.00 |
| Cs71 | 6.91 | −6.36 2.61 −0.73 | 0.67 | 0.00 |
| Cs75 | 7.14 | 6.45 1.20 2.80 | 0.44 | 0.00 |
| H8 | 7.69 | 2.50 7.24 0.65 | 0.48 | 0.00 |

These pairs are much closer than any of their kind in the perfect crystal: Co–Ga at 2.50 Å.

VASP's levels round the last filled one were these, in eV.

```
 spin component 1
 k-point     1 :       0.2300   -0.2720    0.4170
  band No.  band energies     occupation
    214       0.0099      1.00000
    215       0.0667      1.00000
    216       0.0860      1.00000
    217       0.0924      1.00000
    218       0.1124      1.00000
    219       0.3495      1.00000
    220       2.6274      0.00000
    221       2.7621      0.00000
    222       2.8482      0.00000
    223       2.8783      0.00000
    224       2.8994      0.00000
    225       2.9628      0.00000
 spin component 2
 k-point     1 :       0.2300   -0.2720    0.4170
  band No.  band energies     occupation
    209       0.0915      1.00000
    210       0.1121      1.00000
    211       0.2740      1.00000
    212       0.3518      1.00000
    213       0.4369      1.00000
    214       0.5309      1.00000
    215       1.5608      0.00000
    216       1.7525      0.00000
    217       2.0946      0.00000
    218       2.7273      0.00000
    219       2.7692      0.00000
    220       2.8131      0.00000
```

The mean potential at the atoms differs from the perfect cell's so that −0.076 eV is added to each, and the perfect cell's highest filled level, 0.297 eV, is taken away. The shares are from VASP's projections on the atoms.

| Spin | Band | Level (eV) | Filling | Atoms spanned | Largest shares |
|---|---|---|---|---|---|
| up | 219 | −0.02 | 1.00 | 4.1 | Co61 37%, Ga64 32%, H31 4% |
| up | 220 | 2.25 | 0.00 | 10.5 | Fe59 22%, Co60 12%, Co62 10% |
| down | 214 | 0.16 | 1.00 | 1.1 | Fe58 94% |
| down | 215 | 1.19 | 0.00 | 1.7 | Co61 74%, Ga64 14% |
| down | 216 | 1.38 | 0.00 | 1.2 | Co61 93% |
| down | 217 | 1.72 | 0.00 | 1.1 | Co61 96% |

VASP's potentials at the atoms were these, in eV.

```
       1 -35.9676       2 -36.1658       3 -34.2624       4 -37.4065       5 -34.2310
       6 -36.3343       7 -34.3225       8 -37.3521       9 -34.3506      10 -36.3950
      11 -36.5171      12 -35.9562      13 -34.1927      14 -34.0780      15 -36.4602
      16 -36.3635      17 -37.4164      18 -34.3138      19 -35.2331      20 -36.4548
      21 -35.1955      22 -34.1509      23 -37.5662      24 -36.0220      25 -35.8103
      26 -36.0623      27 -34.2482      28 -34.3857      29 -35.8311      30 -36.1524
      31 -34.2059      32 -34.3416      33 -36.1635      34 -34.2682      35 -36.7616
      36 -34.3455      37 -36.4543      38 -36.5191      39 -35.9468      40 -34.1851
      41 -34.2060      42 -36.5061      43 -36.4624      44 -36.9789      45 -36.4489
      46 -35.1114      47 -36.4196      48 -35.1819      49 -34.2872      50 -36.9761
      51 -36.0872      52 -35.7231      53 -36.1066      54 -36.5040      55 -34.1546
      56 -54.0149      57 -54.0010      58 -52.3599      59 -52.4427      60 -91.3594
      61 -92.6033      62 -91.3747      63 -73.9649      64 -73.2902      65 -56.5588
      66 -55.9144      67 -56.2923      68 -56.1949      69 -55.7221      70 -56.2423
      71 -55.9029      72 -56.1133      73 -56.2830      74 -56.0379      75 -55.9944
      76 -56.0114      77 -56.2594      78 -56.2807      79 -56.0060      80 -56.3744
      81 -56.3421      82 -56.1241      83 -56.3091      84 -56.1139      85 -55.7944
      86 -56.3015      87 -56.1302      88 -56.2771      89 -56.0891      90 -56.1737
      91 -56.2158      92 -55.9513      93 -56.2570      94 -56.5319      95 -56.3162
      96 -56.3951
```

The point-charge model gives +0.154 eV for the images. Beyond 6.05 Å the 65 far atoms' potentials differ from the model's by −0.070 V, with a scatter of 0.099 V. So E_corr = 0.154 − (+1)(−0.070) = +0.224 eV.

E_defect − E_perfect = −1109.1806 − (−1099.7685) = −9.412 eV.

With the second sampling of k the same atoms gave this.

```
   1 F= -.11091786E+04 E0= -.11091786E+04  d E =-.448428E-50  mag=     5.0000
```

There the difference is −1109.1786 − (−1099.7644) = −9.414 eV. The error bar is √(0.002² + 0.099² + 0.006²), which is rounded to 0.10 eV.

Against the pure elements, with E_F = 0, E_f = −9.412 + (0.224) − (−13.017) + (−3.397) + (+1)(0.310) = 0.74 ± 0.10 eV. It becomes 0.74 − (−1.08) + (−0.04) = 1.79 eV when fixed by the rival phases.

##### Charge 0

VASP printed this energy after each step of the relaxation, in eV, and then these last iterations.

```
   1 F= -.11063274E+04 E0= -.11063274E+04  d E =-.421255E-11  mag=     2.0101
   1 F= -.11071463E+04 E0= -.11071463E+04  d E =-.110715E+04  mag=     1.9996
   2 F= -.11073555E+04 E0= -.11073555E+04  d E =-.110736E+04  mag=     2.0001
   3 F= -.11074117E+04 E0= -.11074117E+04  d E =-.110741E+04  mag=     2.0005
   4 F= -.11075244E+04 E0= -.11075244E+04  d E =-.110752E+04  mag=     2.0001
   5 F= -.11075707E+04 E0= -.11075707E+04  d E =-.110757E+04  mag=     2.0001
   6 F= -.11076120E+04 E0= -.11076120E+04  d E =-.110761E+04  mag=     1.9999
   7 F= -.11076345E+04 E0= -.11076345E+04  d E =-.110763E+04  mag=     2.0000
   8 F= -.11076480E+04 E0= -.11076480E+04  d E =-.110765E+04  mag=     2.0000
   9 F= -.11076617E+04 E0= -.11076617E+04  d E =-.110766E+04  mag=     2.0000
  10 F= -.11076751E+04 E0= -.11076751E+04  d E =-.110768E+04  mag=     2.0000
  11 F= -.11076850E+04 E0= -.11076850E+04  d E =-.110769E+04  mag=     2.0000
  12 F= -.11076935E+04 E0= -.11076935E+04  d E =-.110769E+04  mag=     1.9998
  13 F= -.11076986E+04 E0= -.11076986E+04  d E =-.110770E+04  mag=     1.9998
  14 F= -.11077028E+04 E0= -.11077028E+04  d E =-.110770E+04  mag=     2.0003
  15 F= -.11077040E+04 E0= -.11077040E+04  d E =-.110770E+04  mag=     1.9999
  16 F= -.11077069E+04 E0= -.11077069E+04  d E =-.110771E+04  mag=     1.9999
  17 F= -.11077078E+04 E0= -.11077078E+04  d E =-.110771E+04  mag=     2.0000
  18 F= -.11077095E+04 E0= -.11077095E+04  d E =-.110771E+04  mag=     1.9998
  19 F= -.11077100E+04 E0= -.11077100E+04  d E =-.110771E+04  mag=     2.0001
   1 F= -.11077117E+04 E0= -.11077117E+04  d E =-.315509E-23  mag=     2.0000
   1 F= -.11077001E+04 E0= -.11077001E+04  d E =-.934421E-21  mag=     2.0000
   1 F= -.11077120E+04 E0= -.11077120E+04  d E =-.181506E-21  mag=     2.0000

       N       E                     dE             d eps       ncg     rms          rms(c)
...
DAV:   9    -0.110771607865E+04   -0.31535E-02   -0.29965E-02  1032   0.368E-01    0.290E-01
DAV:  10    -0.110771459637E+04    0.14823E-02   -0.56071E-03  1152   0.212E-01    0.205E-01
DAV:  11    -0.110771209582E+04    0.25006E-02   -0.90814E-03  1040   0.332E-01    0.103E-01
DAV:  12    -0.110771189598E+04    0.19984E-03   -0.89346E-03  1208   0.239E-01    0.981E-02
DAV:  13    -0.110771205308E+04   -0.15710E-03   -0.26201E-03  1032   0.117E-01    0.560E-02
DAV:  14    -0.110771201233E+04    0.40748E-04   -0.23121E-04   592   0.613E-02
   1 F= -.11077120E+04 E0= -.11077120E+04  d E =-.181506E-21  mag=     2.0000

  free  energy   TOTEN  =     -1107.71201233 eV
  energy  without entropy=    -1107.71201233  energy(sigma->0) =    -1107.71201233
```

It started from PET-MAD's structure, slightly shaken. In 23 steps F fell by 1.38 eV, E0 ended at −1107.7120 eV, and the largest force ended at 0.031 eV/Å. The cell's moment is 2.00 μB, against 2.00 without the defect. The relaxation and the second sampling of k took 51 min of wall time on 16 CPU cores.

Its atoms are H 1 to 55, Sc 56 to 57, Fe 58 to 59, Co 60 to 62, Ga 63 to 64 and Cs 65 to 96. These are the relaxed atoms nearest to the defect, and any others that moved far, with the moments that VASP found in their spheres.

| Atom | From the defect (Å) | Offset x, y, z (Å) | Moved (Å) | Moment (μB) |
|---|---|---|---|---|
| Co61 (the defect's) | 0.00 | 0.00 0.00 0.00 | 1.72 | 0.01 |
| H54 | 1.60 | 1.54 −0.43 −0.03 | 1.42 | 0.00 |
| H45 | 1.60 | −1.55 0.40 0.00 | 1.34 | 0.00 |
| H31 | 1.61 | 0.30 1.18 −1.05 | 1.70 | 0.00 |
| Ga64 | 2.40 | −0.55 −2.06 1.10 | 0.89 | 0.00 |
| Cs94 | 2.66 | 0.37 1.95 1.77 | 0.90 | 0.00 |
| H35 | 3.47 | −0.89 −3.35 0.06 | 0.83 | 0.00 |
| Cs90 | 3.60 | −1.94 0.49 −2.99 | 0.28 | 0.00 |
| Cs96 | 3.65 | 1.81 −0.44 −3.14 | 0.20 | 0.00 |
| H44 | 3.68 | −1.91 −2.34 2.10 | 0.38 | 0.00 |
| H50 | 3.69 | 0.53 −3.00 2.07 | 0.52 | 0.00 |
| Cs86 | 3.96 | 2.39 −0.95 3.01 | 0.15 | 0.00 |
| Cs81 | 4.11 | −3.60 −1.93 −0.45 | 0.30 | 0.00 |
| Cs91 | 4.13 | −2.94 0.34 2.88 | 0.24 | 0.00 |
| Cs87 | 4.18 | 3.77 1.75 −0.47 | 0.35 | 0.00 |
| H41 | 4.61 | 3.43 1.82 2.50 | 0.52 | 0.00 |
| H32 | 4.88 | −2.29 3.49 2.54 | 0.44 | 0.00 |
| Cs92 | 5.69 | −0.47 −2.85 4.90 | 0.51 | 0.00 |
| Cs65 | 6.59 | 6.27 −1.99 −0.37 | 0.32 | 0.00 |
| Cs71 | 6.66 | −6.31 2.06 −0.52 | 0.56 | 0.00 |
| H27 | 6.70 | −6.64 −0.84 −0.04 | 0.34 | 0.00 |
| Cs77 | 6.87 | 0.75 −6.22 2.83 | 0.31 | 0.00 |
| Cs75 | 7.14 | 6.44 0.63 3.02 | 0.38 | 0.00 |
| H3 | 9.29 | −3.34 −8.49 −1.73 | 0.32 | 0.00 |

These pairs are much closer than any of their kind in the perfect crystal: Co–Ga at 2.40 Å and Co–Cs at 2.66 Å.

VASP's levels round the last filled one were these, in eV.

```
 spin component 1
 k-point     1 :       0.2300   -0.2720    0.4170
  band No.  band energies     occupation
    213       0.0470      1.00000
    214       0.5674      1.00000
    215       1.4535      1.00000
    216       1.8989      1.00000
    217       1.9484      1.00000
    218       2.2788      1.00000
    219       2.6118      0.00000
    220       2.6578      0.00000
    221       2.7605      0.00000
    222       2.8394      0.00000
    223       2.9098      0.00000
    224       2.9211      0.00000
 spin component 2
 k-point     1 :       0.2300   -0.2720    0.4170
  band No.  band energies     occupation
    211       0.4276      1.00000
    212       0.5712      1.00000
    213       1.4609      1.00000
    214       1.8995      1.00000
    215       1.9540      1.00000
    216       2.2989      1.00000
    217       2.6437      0.00000
    218       2.6719      0.00000
    219       2.7427      0.00000
    220       2.7910      0.00000
    221       2.9048      0.00000
    222       2.9743      0.00000
```

The mean potential at the atoms differs from the perfect cell's so that −0.078 eV is added to each, and the perfect cell's highest filled level, 0.297 eV, is taken away. The shares are from VASP's projections on the atoms.

| Spin | Band | Level (eV) | Filling | Atoms spanned | Largest shares |
|---|---|---|---|---|---|
| up | 214 | 0.19 | 1.00 | 3.1 | Ga64 41%, Co61 39%, H35 4% |
| up | 215 | 1.08 | 1.00 | 1.1 | Co61 97% |
| up | 216 | 1.52 | 1.00 | 1.1 | Co61 97% |
| up | 217 | 1.57 | 1.00 | 1.1 | Co61 96% |
| up | 218 | 1.90 | 1.00 | 1.2 | Co61 92%, Cs94 4% |
| up | 219 | 2.24 | 0.00 | 8.1 | Fe59 25%, Sc56 16%, Co62 13% |
| down | 212 | 0.20 | 1.00 | 3.2 | Ga64 40%, Co61 38%, H35 4% |
| down | 213 | 1.09 | 1.00 | 1.1 | Co61 97% |
| down | 214 | 1.53 | 1.00 | 1.1 | Co61 97% |
| down | 215 | 1.58 | 1.00 | 1.1 | Co61 95% |
| down | 216 | 1.92 | 1.00 | 1.2 | Co61 92%, Cs94 4% |
| down | 217 | 2.27 | 0.00 | 3.4 | Fe59 39%, Sc56 36%, Co62 11% |

E_defect − E_perfect = −1107.7120 − (−1099.7685) = −7.943 eV.

With the second sampling of k the same atoms gave this.

```
   1 F= -.11077043E+04 E0= -.11077043E+04  d E =-.514917E-12  mag=     2.0001
```

There the difference is −1107.7043 − (−1099.7644) = −7.940 eV. The error bar is √(0.004² + 0.003²), which is rounded to 0.01 eV.

Against the pure elements, with E_F = 0, E_f = −7.943 − (−13.017) + (−3.397) = 1.68 ± 0.01 eV. It becomes 1.68 − (−1.08) + (−0.04) = 2.72 eV when fixed by the rival phases.

##### Its transition levels

Its lowest states cross where E_F = (0.63 − (0.51))/1 = 0.11 eV, from +3 to +2, E_F = (0.74 − (0.63))/1 = 0.12 eV, from +2 to +1 and E_F = (1.68 − (0.74))/1 = 0.93 eV, from +1 to 0.

#### The H vacancy, on site H14

##### Charge +1

VASP printed this energy after each step of the relaxation, in eV, and then these last iterations.

```
   1 F= -.10974834E+04 E0= -.10974834E+04  d E =-.300552E-12  mag=     2.0001
   1 F= -.10976845E+04 E0= -.10976845E+04  d E =-.109768E+04  mag=     2.0008
   2 F= -.10978203E+04 E0= -.10978203E+04  d E =-.109782E+04  mag=     2.0001
   3 F= -.10978264E+04 E0= -.10978264E+04  d E =-.109783E+04  mag=     2.0003
   4 F= -.10978751E+04 E0= -.10978751E+04  d E =-.109788E+04  mag=     2.0000
   5 F= -.10978693E+04 E0= -.10978693E+04  d E =-.109787E+04  mag=     1.9999
   6 F= -.10978929E+04 E0= -.10978929E+04  d E =-.109789E+04  mag=     1.9999
   7 F= -.10978956E+04 E0= -.10978956E+04  d E =-.109790E+04  mag=     2.0002
   8 F= -.10979045E+04 E0= -.10979045E+04  d E =-.109790E+04  mag=     2.0000
   9 F= -.10979084E+04 E0= -.10979084E+04  d E =-.109791E+04  mag=     2.0000
  10 F= -.10979146E+04 E0= -.10979146E+04  d E =-.109791E+04  mag=     2.0002
  11 F= -.10978992E+04 E0= -.10978992E+04  d E =-.109790E+04  mag=     1.9999
  12 F= -.10979201E+04 E0= -.10979201E+04  d E =-.109792E+04  mag=     1.9999
  13 F= -.10979171E+04 E0= -.10979171E+04  d E =-.109792E+04  mag=     2.0001
  14 F= -.10979253E+04 E0= -.10979253E+04  d E =-.109793E+04  mag=     1.9999
  15 F= -.10979256E+04 E0= -.10979256E+04  d E =-.109793E+04  mag=     1.9998
  16 F= -.10979282E+04 E0= -.10979282E+04  d E =-.109793E+04  mag=     2.0000
  17 F= -.10979263E+04 E0= -.10979263E+04  d E =-.109793E+04  mag=     2.0001
  18 F= -.10979305E+04 E0= -.10979305E+04  d E =-.109793E+04  mag=     2.0001
   1 F= -.10979309E+04 E0= -.10979309E+04  d E =-.163815E-35  mag=     2.0000
   1 F= -.10979107E+04 E0= -.10979107E+04  d E =-.234910E-39  mag=     2.0000
   1 F= -.10979318E+04 E0= -.10979318E+04  d E =-.146446E-41  mag=     2.0000

       N       E                     dE             d eps       ncg     rms          rms(c)
...
DAV:  10    -0.109793499741E+04    0.80361E-03   -0.23662E-03  1056   0.196E-01    0.272E-01
DAV:  11    -0.109793160843E+04    0.33890E-02   -0.14386E-02  1000   0.474E-01    0.152E-01
DAV:  12    -0.109793236159E+04   -0.75317E-03   -0.16816E-02  1128   0.258E-01    0.146E-01
DAV:  13    -0.109793220064E+04    0.16095E-03   -0.20755E-03  1016   0.118E-01    0.120E-01
DAV:  14    -0.109793186497E+04    0.33567E-03   -0.85334E-04   760   0.113E-01    0.649E-02
DAV:  15    -0.109793175601E+04    0.10896E-03   -0.14557E-03   984   0.962E-02
   1 F= -.10979318E+04 E0= -.10979318E+04  d E =-.146446E-41  mag=     2.0000

  free  energy   TOTEN  =     -1097.93175601 eV
  energy  without entropy=    -1097.93175601  energy(sigma->0) =    -1097.93175601
```

At this charge every ion could keep its nominal one. It started from the perfect crystal's positions, slightly shaken. In 22 steps F fell by 0.45 eV, E0 ended at −1097.9318 eV, and the largest force ended at 0.051 eV/Å. The cell's moment is 2.00 μB, against 2.00 without the defect. The relaxation and the second sampling of k took 50 min of wall time on 16 CPU cores.

Its atoms are H 1 to 55, Sc 56 to 57, Fe 58 to 59, Co 60 to 61, Ga 62 to 63 and Cs 64 to 95. These are the relaxed atoms nearest to the defect, and any others that moved far, with the moments that VASP found in their spheres.

| Atom | From the defect (Å) | Offset x, y, z (Å) | Moved (Å) | Moment (μB) |
|---|---|---|---|---|
| Cs84 | 2.91 | −1.15 0.26 2.67 | 0.13 | 0.00 |
| Cs86 | 3.11 | 1.13 −0.05 −2.90 | 0.12 | 0.00 |
| Cs93 | 3.27 | −2.88 −0.81 −1.30 | 0.37 | 0.00 |
| H54 | 3.33 | −0.16 −2.54 −2.15 | 0.32 | 0.00 |
| Cs92 | 3.54 | 2.06 2.78 0.74 | 0.48 | 0.00 |
| H51 | 3.55 | 1.94 0.07 2.97 | 0.14 | 0.00 |
| Cs85 | 3.61 | −0.57 −3.50 0.68 | 0.54 | 0.00 |
| H39 | 3.77 | 0.89 −1.89 3.14 | 0.13 | 0.00 |
| H13 | 3.87 | 1.76 2.70 −2.14 | 0.10 | 0.00 |
| H49 | 4.10 | −3.09 −1.94 1.88 | 0.29 | 0.00 |
| H37 | 4.11 | −0.53 3.20 2.53 | 0.19 | 0.00 |
| Cs74 | 4.39 | 4.06 −1.55 0.67 | 0.24 | 0.00 |
| Co61 | 4.58 | 1.92 −1.08 4.02 | 0.12 | 0.00 |
| H19 | 4.64 | 2.21 −3.78 1.52 | 0.04 | 0.00 |
| H32 | 5.30 | −3.29 −3.75 −1.78 | 0.33 | 0.00 |
| H36 | 7.77 | −4.59 −6.01 −1.78 | 0.35 | 0.00 |

VASP's levels round the last filled one were these, in eV.

```
 spin component 1
 k-point     1 :       0.2300   -0.2720    0.4170
  band No.  band energies     occupation
    208      -0.0419      1.00000
    209      -0.0275      1.00000
    210      -0.0053      1.00000
    211       0.0064      1.00000
    212       0.0268      1.00000
    213       0.0375      1.00000
    214       2.5664      0.00000
    215       2.7134      0.00000
    216       2.7649      0.00000
    217       2.8065      0.00000
    218       2.8439      0.00000
    219       2.9811      0.00000
 spin component 2
 k-point     1 :       0.2300   -0.2720    0.4170
  band No.  band energies     occupation
    206       0.0240      1.00000
    207       0.0364      1.00000
    208       0.1467      1.00000
    209       0.2295      1.00000
    210       0.3045      1.00000
    211       0.3860      1.00000
    212       2.5348      0.00000
    213       2.6871      0.00000
    214       2.7297      0.00000
    215       2.8089      0.00000
    216       2.8589      0.00000
    217       2.9322      0.00000
```

The mean potential at the atoms differs from the perfect cell's so that −0.038 eV is added to each, and the perfect cell's highest filled level, 0.297 eV, is taken away. The shares are from VASP's projections on the atoms.

| Spin | Band | Level (eV) | Filling | Atoms spanned | Largest shares |
|---|---|---|---|---|---|
| up | 213 | −0.30 | 1.00 | 1.1 | Co60 94% |
| up | 214 | 2.23 | 0.00 | 7.6 | Fe59 26%, Co61 19%, Sc56 14% |
| down | 211 | 0.05 | 1.00 | 1.1 | Fe58 94% |
| down | 212 | 2.20 | 0.00 | 2.8 | Fe59 57%, Sc56 15%, Co61 7% |

VASP's potentials at the atoms were these, in eV.

```
       1 -36.0706       2 -36.2126       3 -34.3031       4 -37.3655       5 -34.3363
       6 -36.3632       7 -34.4726       8 -37.2685       9 -34.3521      10 -36.4934
      11 -36.5689      12 -36.1396      13 -34.2842      14 -34.1434      15 -36.5307
      16 -36.5019      17 -37.4459      18 -34.2822      19 -35.2479      20 -36.5461
      21 -35.2931      22 -34.2954      23 -37.5364      24 -36.1013      25 -35.9326
      26 -36.1553      27 -34.2567      28 -34.2401      29 -35.9741      30 -36.2613
      31 -34.3476      32 -37.3772      33 -34.3493      34 -36.2852      35 -34.2860
      36 -37.2190      37 -34.4240      38 -36.6884      39 -36.5905      40 -36.0151
      41 -34.1121      42 -36.6245      43 -36.5823      44 -37.3300      45 -34.3409
      46 -35.1940      47 -36.5070      48 -35.2859      49 -34.3559      50 -37.4818
      51 -36.1363      52 -35.9156      53 -36.1391      54 -34.5063      55 -34.1857
      56 -54.1089      57 -54.0496      58 -52.4883      59 -52.5706      60 -91.4334
      61 -91.4745      62 -73.9045      63 -73.8543      64 -56.4050      65 -56.3139
      66 -56.3993      67 -56.1778      68 -55.7695      69 -56.2592      70 -55.8574
      71 -56.4136      72 -56.0454      73 -56.1835      74 -56.0770      75 -56.0900
      76 -56.3053      77 -56.4135      78 -55.9936      79 -56.3670      80 -56.2571
      81 -56.2473      82 -56.4090      83 -56.1672      84 -56.2126      85 -56.5368
      86 -56.2083      87 -56.2982      88 -56.0658      89 -56.0912      90 -56.1216
      91 -56.1686      92 -56.6340      93 -56.5409      94 -56.0003      95 -56.5018
```

The point-charge model gives +0.154 eV for the images. Beyond 6.05 Å the 59 far atoms' potentials differ from the model's by −0.012 V, with a scatter of 0.027 V. So E_corr = 0.154 − (+1)(−0.012) = +0.166 eV.

E_defect − E_perfect = −1097.9318 − (−1099.7685) = 1.837 eV.

With the second sampling of k the same atoms gave this.

```
   1 F= -.10979273E+04 E0= -.10979273E+04  d E =-.996560E-32  mag=     2.0005
```

There the difference is −1097.9273 − (−1099.7644) = 1.837 eV. The error bar is √(0.000² + 0.027² + 0.004²), which is rounded to 0.03 eV.

Against the pure elements, with E_F = 0, E_f = 1.837 + (0.166) + (−3.397) + (+1)(0.310) = −1.08 ± 0.03 eV. It becomes −1.08 + (−0.04) = −1.12 eV when fixed by the rival phases.

##### Charge 0

VASP printed this energy after each step of the relaxation, in eV, and then these last iterations.

```
   1 F= -.10954171E+04 E0= -.10954171E+04  d E =-.175578E-16  mag=     1.0001
   1 F= -.10954377E+04 E0= -.10954377E+04  d E =-.109544E+04  mag=     1.0005
   2 F= -.10957369E+04 E0= -.10957369E+04  d E =-.109574E+04  mag=     1.0021
   3 F= -.10957131E+04 E0= -.10957131E+04  d E =-.109571E+04  mag=     1.0014
   4 F= -.10957973E+04 E0= -.10957973E+04  d E =-.109580E+04  mag=     0.9977
   5 F= -.10957834E+04 E0= -.10957834E+04  d E =-.109578E+04  mag=     0.9990
   6 F= -.10958168E+04 E0= -.10958168E+04  d E =-.109582E+04  mag=     1.0015
   7 F= -.10958164E+04 E0= -.10958164E+04  d E =-.109582E+04  mag=     0.9994
   8 F= -.10958272E+04 E0= -.10958272E+04  d E =-.109583E+04  mag=     0.9995
   9 F= -.10958303E+04 E0= -.10958303E+04  d E =-.109583E+04  mag=     0.9990
  10 F= -.10958383E+04 E0= -.10958383E+04  d E =-.109584E+04  mag=     1.0002
  11 F= -.10958405E+04 E0= -.10958405E+04  d E =-.109584E+04  mag=     1.0014
  12 F= -.10958457E+04 E0= -.10958457E+04  d E =-.109585E+04  mag=     1.0001
  13 F= -.10958475E+04 E0= -.10958475E+04  d E =-.109585E+04  mag=     0.9982
  14 F= -.10958509E+04 E0= -.10958509E+04  d E =-.109585E+04  mag=     0.9997
  15 F= -.10958528E+04 E0= -.10958528E+04  d E =-.109585E+04  mag=     0.9997
  16 F= -.10958550E+04 E0= -.10958550E+04  d E =-.109586E+04  mag=     1.0012
  17 F= -.10958551E+04 E0= -.10958551E+04  d E =-.109586E+04  mag=     1.0007
  18 F= -.10958564E+04 E0= -.10958564E+04  d E =-.109586E+04  mag=     0.9995
  19 F= -.10958567E+04 E0= -.10958567E+04  d E =-.109586E+04  mag=     1.0014
  20 F= -.10958601E+04 E0= -.10958601E+04  d E =-.109586E+04  mag=     1.0012
  21 F= -.10958601E+04 E0= -.10958601E+04  d E =-.109586E+04  mag=     1.0004
  22 F= -.10958621E+04 E0= -.10958621E+04  d E =-.109586E+04  mag=     0.9990
  23 F= -.10958618E+04 E0= -.10958618E+04  d E =-.109586E+04  mag=     0.9998
  24 F= -.10958638E+04 E0= -.10958638E+04  d E =-.109586E+04  mag=     1.0005
   1 F= -.10958639E+04 E0= -.10958639E+04  d E =-.147881E-18  mag=     1.0000
   1 F= -.10954948E+04 E0= -.10954948E+04  d E =-.947828E-13  mag=     1.0000
   1 F= -.10958620E+04 E0= -.10958620E+04  d E =-.170485E-25  mag=     1.0002

       N       E                     dE             d eps       ncg     rms          rms(c)
...
DAV:   9    -0.109587610528E+04   -0.76798E-02   -0.45476E-01  1248   0.175E+00    0.746E-01
DAV:  10    -0.109586945814E+04    0.66471E-02   -0.32997E-02  1264   0.642E-01    0.527E-01
DAV:  11    -0.109586221612E+04    0.72420E-02   -0.31539E-02  1096   0.582E-01    0.322E-01
DAV:  12    -0.109586090110E+04    0.13150E-02   -0.34128E-02  1088   0.496E-01    0.197E-01
DAV:  13    -0.109586199018E+04   -0.10891E-02   -0.14405E-02  1288   0.296E-01    0.146E-01
DAV:  14    -0.109586202713E+04   -0.36952E-04   -0.10347E-03   832   0.109E-01
   1 F= -.10958620E+04 E0= -.10958620E+04  d E =-.170485E-25  mag=     1.0002

  free  energy   TOTEN  =     -1095.86202713 eV
  energy  without entropy=    -1095.86202713  energy(sigma->0) =    -1095.86202713
```

It has 1 electron more than the nominal charges would give. It started from PET-MAD's structure, with the bonds round one or two ions bent to hold the extra charge, slightly shaken. In 28 steps F fell by 0.44 eV, E0 ended at −1095.8620 eV, and the largest force ended at 0.113 eV/Å. The cell's moment is 1.00 μB, against 2.00 without the defect. The relaxation and the second sampling of k took 56 min of wall time on 16 CPU cores.

Its atoms are H 1 to 55, Sc 56 to 57, Fe 58 to 59, Co 60 to 61, Ga 62 to 63 and Cs 64 to 95. These are the relaxed atoms nearest to the defect, and any others that moved far, with the moments that VASP found in their spheres.

| Atom | From the defect (Å) | Offset x, y, z (Å) | Moved (Å) | Moment (μB) |
|---|---|---|---|---|
| Cs84 | 2.88 | −1.16 0.19 2.63 | 0.20 | 0.00 |
| Cs86 | 3.14 | 1.19 −0.05 −2.91 | 0.14 | 0.00 |
| Cs93 | 3.28 | −2.84 −0.99 −1.32 | 0.53 | 0.00 |
| H54 | 3.36 | −0.12 −2.58 −2.15 | 0.28 | 0.00 |
| Cs92 | 3.53 | 2.08 2.75 0.75 | 0.49 | 0.00 |
| H51 | 3.56 | 1.98 0.09 2.95 | 0.17 | 0.00 |
| H39 | 3.77 | 0.95 −1.88 3.13 | 0.16 | 0.00 |
| H13 | 3.86 | 1.75 2.71 −2.12 | 0.11 | 0.00 |
| Cs85 | 3.92 | −0.44 −3.83 0.67 | 0.88 | 0.00 |
| H49 | 4.04 | −2.98 −2.08 1.75 | 0.52 | 0.00 |
| H37 | 4.09 | −0.51 3.17 2.54 | 0.22 | 0.00 |
| Cs74 | 4.38 | 4.03 −1.55 0.72 | 0.24 | 0.00 |
| Co61 | 4.59 | 1.94 −1.05 4.03 | 0.11 | 0.00 |
| H33 | 4.66 | −4.47 1.29 0.27 | 0.40 | 0.00 |
| H32 | 5.55 | −3.44 −3.87 −2.00 | 0.58 | 0.00 |
| H50 | 6.21 | −2.90 −5.49 −0.05 | 0.36 | 0.00 |
| Ga63 | 6.46 | −4.06 −4.93 −1.00 | 0.36 | 0.00 |
| Fe59 | 6.64 | 1.70 0.24 −6.41 | 0.07 | 0.00 |
| H44 | 6.69 | −5.18 −4.22 −0.11 | 0.31 | 0.00 |
| H55 | 7.46 | 5.49 4.61 −2.06 | 0.34 | 0.00 |
| H36 | 7.95 | −4.73 −6.13 −1.81 | 0.52 | 0.00 |

VASP's levels round the last filled one were these, in eV.

```
 spin component 1
 k-point     1 :       0.2300   -0.2720    0.4170
  band No.  band energies     occupation
    208      -0.0329      1.00000
    209       0.1225      1.00000
    210       0.1506      1.00000
    211       0.9918      1.00000
    212       1.2382      1.00000
    213       1.2586      1.00000
    214       2.6389      0.00000
    215       2.7268      0.00000
    216       2.7600      0.00000
    217       2.9357      0.00000
    218       2.9980      0.00000
    219       3.0438      0.00000
 spin component 2
 k-point     1 :       0.2300   -0.2720    0.4170
  band No.  band energies     occupation
    207       0.1456      1.00000
    208       0.1513      1.00000
    209       0.2971      1.00000
    210       0.9918      1.00000
    211       1.2375      1.00000
    212       1.2579      1.00000
    213       2.6166      0.00000
    214       2.7279      0.00000
    215       2.7834      0.00000
    216       2.8711      0.00000
    217       2.9759      0.00000
    218       3.0202      0.00000
```

The mean potential at the atoms differs from the perfect cell's so that −0.094 eV is added to each, and the perfect cell's highest filled level, 0.297 eV, is taken away. The shares are from VASP's projections on the atoms.

| Spin | Band | Level (eV) | Filling | Atoms spanned | Largest shares |
|---|---|---|---|---|---|
| up | 211 | 0.60 | 1.00 | 1.2 | Fe59 93%, Sc56 4% |
| up | 212 | 0.85 | 1.00 | 1.1 | Fe59 97% |
| up | 213 | 0.87 | 1.00 | 1.1 | Fe59 97% |
| up | 214 | 2.25 | 0.00 | 5.7 | Fe58 33%, Sc57 19%, Co60 17% |
| down | 210 | 0.60 | 1.00 | 1.2 | Fe59 93%, Sc56 4% |
| down | 211 | 0.85 | 1.00 | 1.1 | Fe59 97% |
| down | 212 | 0.87 | 1.00 | 1.1 | Fe59 97% |
| down | 213 | 2.23 | 0.00 | 2.7 | Fe58 54%, Sc57 26%, Co60 7% |

The extra carrier sits on Fe59, 6.6 Å away, so this state is a polaron at a distance from the defect, and a nearer ion might bind it more strongly.

E_defect − E_perfect = −1095.8620 − (−1099.7685) = 3.906 eV.

With the second sampling of k the same atoms gave this.

```
   1 F= -.10958569E+04 E0= -.10958569E+04  d E =-.581538E-42  mag=     1.0001
```

There the difference is −1095.8569 − (−1099.7644) = 3.907 eV. The error bar is √(0.001² + 0.004²), which is rounded to 0.01 eV.

Against the pure elements, with E_F = 0, E_f = 3.906 + (−3.397) = 0.51 ± 0.01 eV. It becomes 0.51 + (−0.04) = 0.47 eV when fixed by the rival phases.

##### Charge −1

VASP printed this energy after each step of the relaxation, in eV, and then these last iterations.

```
   1 F= -.10926227E+04 E0= -.10926227E+04  d E =-.434457E-14  mag=     0.0026
   1 F= -.10934345E+04 E0= -.10934345E+04  d E =-.109343E+04  mag=     0.0000
   2 F= -.10934893E+04 E0= -.10934893E+04  d E =-.109349E+04  mag=    -0.0003
   3 F= -.10936208E+04 E0= -.10936208E+04  d E =-.109362E+04  mag=    -0.0001
   4 F= -.10935583E+04 E0= -.10935583E+04  d E =-.109356E+04  mag=     0.0001
   5 F= -.10936875E+04 E0= -.10936875E+04  d E =-.109369E+04  mag=    -0.0000
   6 F= -.10936921E+04 E0= -.10936921E+04  d E =-.109369E+04  mag=     0.0001
   7 F= -.10937131E+04 E0= -.10937131E+04  d E =-.109371E+04  mag=    -0.0000
   8 F= -.10937078E+04 E0= -.10937078E+04  d E =-.109371E+04  mag=    -0.0000
   9 F= -.10937276E+04 E0= -.10937276E+04  d E =-.109373E+04  mag=     0.0001
  10 F= -.10937264E+04 E0= -.10937264E+04  d E =-.109373E+04  mag=     0.0001
  11 F= -.10937408E+04 E0= -.10937408E+04  d E =-.109374E+04  mag=    -0.0001
  12 F= -.10937392E+04 E0= -.10937392E+04  d E =-.109374E+04  mag=     0.0000
  13 F= -.10937490E+04 E0= -.10937490E+04  d E =-.109375E+04  mag=    -0.0000
  14 F= -.10937500E+04 E0= -.10937500E+04  d E =-.109375E+04  mag=     0.0001
  15 F= -.10937566E+04 E0= -.10937566E+04  d E =-.109376E+04  mag=     0.0001
  16 F= -.10937562E+04 E0= -.10937562E+04  d E =-.109376E+04  mag=    -0.0000
  17 F= -.10937610E+04 E0= -.10937610E+04  d E =-.109376E+04  mag=    -0.0001
  18 F= -.10937613E+04 E0= -.10937613E+04  d E =-.109376E+04  mag=     0.0000
  19 F= -.10937653E+04 E0= -.10937653E+04  d E =-.109377E+04  mag=     0.0001
  20 F= -.10937647E+04 E0= -.10937647E+04  d E =-.109376E+04  mag=    -0.0000
  21 F= -.10937678E+04 E0= -.10937678E+04  d E =-.109377E+04  mag=    -0.0001
  22 F= -.10937677E+04 E0= -.10937677E+04  d E =-.109377E+04  mag=    -0.0000
  23 F= -.10937696E+04 E0= -.10937696E+04  d E =-.109377E+04  mag=    -0.0000
  24 F= -.10937683E+04 E0= -.10937683E+04  d E =-.109377E+04  mag=    -0.0001
  25 F= -.10937715E+04 E0= -.10937715E+04  d E =-.109377E+04  mag=    -0.0000
  26 F= -.10937699E+04 E0= -.10937699E+04  d E =-.109377E+04  mag=     0.0001
  27 F= -.10937735E+04 E0= -.10937735E+04  d E =-.109377E+04  mag=     0.0000
   1 F= -.10937732E+04 E0= -.10937732E+04  d E =-.811770E-33  mag=     0.0000

       N       E                     dE             d eps       ncg     rms          rms(c)
...
DAV:   4    -0.109377622356E+04    0.64459E-01   -0.54906E-01  1232   0.181E+00    0.386E-01
DAV:   5    -0.109378126130E+04   -0.50377E-02   -0.70476E-02  1104   0.647E-01    0.409E-01
DAV:   6    -0.109377934656E+04    0.19147E-02   -0.49893E-03  1312   0.218E-01    0.333E-01
DAV:   7    -0.109377380834E+04    0.55382E-02   -0.65227E-03  1040   0.315E-01    0.120E-01
DAV:   8    -0.109377321921E+04    0.58913E-03   -0.84218E-03  1120   0.233E-01    0.100E-01
DAV:   9    -0.109377315352E+04    0.65688E-04   -0.15245E-03  1072   0.106E-01
   1 F= -.10937732E+04 E0= -.10937732E+04  d E =-.811770E-33  mag=     0.0000

  free  energy   TOTEN  =     -1093.77315352 eV
  energy  without entropy=    -1093.77315352  energy(sigma->0) =    -1093.77315352
```

It has 2 electrons more than the nominal charges would give. It started from the perfect crystal's positions, with the bonds round one or two ions bent to hold the extra charge, slightly shaken. In 29 steps F fell by 1.15 eV, E0 ended at −1093.7731 eV, and the largest force ended at 0.050 eV/Å. The cell's moment is 0.00 μB, against 2.00 without the defect. The relaxation and the second sampling of k took 49 min of wall time on 16 CPU cores.

Its atoms are H 1 to 55, Sc 56 to 57, Fe 58 to 59, Co 60 to 61, Ga 62 to 63 and Cs 64 to 95. These are the relaxed atoms nearest to the defect, and any others that moved far, with the moments that VASP found in their spheres.

| Atom | From the defect (Å) | Offset x, y, z (Å) | Moved (Å) | Moment (μB) |
|---|---|---|---|---|
| Cs84 | 2.88 | −1.15 0.22 2.63 | 0.18 | 0.00 |
| Cs86 | 3.16 | 1.18 −0.02 −2.93 | 0.16 | 0.00 |
| Cs93 | 3.25 | −2.84 −0.92 −1.29 | 0.45 | 0.00 |
| H54 | 3.36 | −0.12 −2.57 −2.16 | 0.27 | 0.00 |
| H51 | 3.53 | 1.98 0.07 2.92 | 0.21 | 0.00 |
| Cs92 | 3.54 | 2.08 2.77 0.75 | 0.50 | 0.00 |
| H39 | 3.76 | 0.92 −1.88 3.12 | 0.17 | 0.00 |
| H13 | 3.90 | 1.76 2.74 −2.14 | 0.08 | 0.00 |
| Cs85 | 3.91 | −0.51 −3.82 0.65 | 0.85 | 0.00 |
| H49 | 4.06 | −2.99 −2.07 1.80 | 0.48 | 0.00 |
| H37 | 4.08 | −0.51 3.18 2.51 | 0.24 | 0.00 |
| Cs74 | 4.42 | 4.08 −1.54 0.73 | 0.27 | 0.00 |
| Co61 | 4.56 | 1.94 −1.06 4.00 | 0.15 | 0.00 |
| H33 | 4.65 | −4.45 1.31 0.28 | 0.41 | 0.00 |
| H32 | 5.41 | −3.35 −3.82 −1.86 | 0.44 | 0.00 |
| H50 | 6.28 | −2.96 −5.54 0.03 | 0.42 | 0.00 |
| Ga63 | 6.44 | −4.06 −4.91 −0.95 | 0.33 | 0.00 |
| H44 | 6.70 | −5.21 −4.22 −0.09 | 0.31 | 0.00 |
| H55 | 7.49 | 5.50 4.62 −2.11 | 0.32 | 0.00 |
| Fe58 | 7.84 | 4.22 5.17 4.12 | 0.09 | 0.00 |
| H36 | 7.87 | −4.69 −6.04 −1.86 | 0.43 | 0.00 |

VASP's levels round the last filled one were these, in eV. The second spin's were the same.

```
 spin component 1
 k-point     1 :       0.2300   -0.2720    0.4170
  band No.  band energies     occupation
    208       0.9063      1.00000
    209       1.0204      1.00000
    210       1.1566      1.00000
    211       1.1770      1.00000
    212       1.2710      1.00000
    213       1.3006      1.00000
    214       2.6255      0.00000
    215       2.8741      0.00000
    216       2.9334      0.00000
    217       2.9942      0.00000
    218       3.0072      0.00000
    219       3.1032      0.00000
```

The mean potential at the atoms differs from the perfect cell's so that −0.156 eV is added to each, and the perfect cell's highest filled level, 0.297 eV, is taken away. The shares are from VASP's projections on the atoms.

| Band | Level (eV) | Filling | Atoms spanned | Largest shares |
|---|---|---|---|---|
| 208 | 0.45 | 1.00 | 1.2 | Fe59 93%, Sc56 4% |
| 209 | 0.57 | 1.00 | 1.2 | Fe58 92%, Sc57 5% |
| 210 | 0.70 | 1.00 | 1.1 | Fe59 97% |
| 211 | 0.72 | 1.00 | 1.1 | Fe59 97% |
| 212 | 0.82 | 1.00 | 1.1 | Fe58 96% |
| 213 | 0.85 | 1.00 | 1.1 | Fe58 97% |
| 214 | 2.17 | 0.00 | 13.5 | Cs84 13%, Co61 11%, Cs86 11% |

An extra carrier sits on Fe58, 7.8 Å away, so this state is a polaron at a distance from the defect, and a nearer ion might bind it more strongly.

VASP's potentials at the atoms were these, in eV.

```
       1 -35.1007       2 -36.1761       3 -34.3786       4 -37.5255       5 -34.4517
       6 -35.6038       7 -34.5929       8 -37.4254       9 -34.4895      10 -35.7113
      11 -36.4701      12 -35.1225      13 -34.3553      14 -34.2530      15 -36.4530
      16 -35.7322      17 -37.5946      18 -34.4029      19 -35.0646      20 -36.4266
      21 -35.0698      22 -34.4318      23 -37.6753      24 -36.0613      25 -34.9623
      26 -36.0486      27 -34.3713      28 -34.4321      29 -34.9699      30 -36.1416
      31 -34.4403      32 -37.5503      33 -34.5039      34 -35.5167      35 -34.3828
      36 -37.3685      37 -34.5229      38 -35.9532      39 -36.4805      40 -34.9429
      41 -34.2607      42 -36.5141      43 -35.8296      44 -37.5087      45 -34.4701
      46 -35.0412      47 -36.4201      48 -35.0884      49 -34.5070      50 -37.6393
      51 -36.0584      52 -34.9252      53 -36.0790      54 -34.6262      55 -34.3284
      56 -53.7246      57 -53.6518      58 -50.9615      59 -51.0770      60 -91.3470
      61 -91.3473      62 -74.0562      63 -74.0174      64 -56.5858      65 -56.4549
      66 -56.3567      67 -56.2215      68 -55.8840      69 -56.3226      70 -55.7894
      71 -56.3440      72 -56.1971      73 -56.1261      74 -56.1399      75 -56.0811
      76 -56.4688      77 -56.4951      78 -56.0738      79 -56.2839      80 -56.4131
      81 -56.3079      82 -56.3965      83 -56.1850      84 -56.3101      85 -56.5090
      86 -56.0925      87 -56.2495      88 -56.1650      89 -56.0087      90 -56.2411
      91 -56.2101      92 -56.6684      93 -56.6277      94 -56.1049      95 -56.5083
```

Fe58, 7.8 Å away, lies 1.6 V from the far atoms' median, and its moment has gone from 1.20 to 0.00 μB, so it holds a carrier. So the alignment leaves out H10, H16, Fe58, H29, H34, H40 and H52.

The point-charge model gives +0.154 eV for the images. Beyond 6.05 Å the 50 remaining far atoms' potentials differ from the model's by −0.149 V, with a scatter of 0.290 V. So E_corr = 0.154 − (−1)(−0.149) = +0.005 eV.

E_defect − E_perfect = −1093.7731 − (−1099.7685) = 5.995 eV.

With the second sampling of k the same atoms gave this.

```
   1 F= -.10937674E+04 E0= -.10937674E+04  d E =-.906668E-18  mag=     0.0006
```

There the difference is −1093.7674 − (−1099.7644) = 5.997 eV. The error bar is √(0.002² + 0.290² + 0.006²), which is rounded to 0.29 eV.

Against the pure elements, with E_F = 0, E_f = 5.995 + (0.005) + (−3.397) + (−1)(0.310) = 2.29 ± 0.29 eV. It becomes 2.29 + (−0.04) = 2.26 eV when fixed by the rival phases.

##### Its transition levels

Its lowest states cross where E_F = (0.51 − (−1.08))/1 = 1.59 eV, from +1 to 0 and E_F = (2.29 − (0.51))/1 = 1.78 eV, from 0 to −1.

#### The H interstitial, from void 8

##### Charge +1

VASP printed this energy after each step of the relaxation, in eV, and then these last iterations.

```
   1 F= -.11013112E+04 E0= -.11013112E+04  d E =-.498209E-11  mag=     4.0000
   1 F= -.11021161E+04 E0= -.11021161E+04  d E =-.110212E+04  mag=     4.0000
   2 F= -.11021461E+04 E0= -.11021461E+04  d E =-.110215E+04  mag=     4.0000
   3 F= -.11023029E+04 E0= -.11023029E+04  d E =-.110230E+04  mag=     4.0000
   4 F= -.11022791E+04 E0= -.11022791E+04  d E =-.110228E+04  mag=     4.0000
   5 F= -.11023591E+04 E0= -.11023591E+04  d E =-.110236E+04  mag=     4.0000
   6 F= -.11023771E+04 E0= -.11023771E+04  d E =-.110238E+04  mag=     4.0000
   7 F= -.11023913E+04 E0= -.11023913E+04  d E =-.110239E+04  mag=     4.0000
   8 F= -.11023989E+04 E0= -.11023989E+04  d E =-.110240E+04  mag=     4.0000
   9 F= -.11024155E+04 E0= -.11024155E+04  d E =-.110242E+04  mag=     4.0000
  10 F= -.11024202E+04 E0= -.11024202E+04  d E =-.110242E+04  mag=     4.0000
  11 F= -.11024342E+04 E0= -.11024342E+04  d E =-.110243E+04  mag=     4.0000
  12 F= -.11024377E+04 E0= -.11024377E+04  d E =-.110244E+04  mag=     4.0000
  13 F= -.11024460E+04 E0= -.11024460E+04  d E =-.110245E+04  mag=     4.0000
  14 F= -.11024454E+04 E0= -.11024454E+04  d E =-.110245E+04  mag=     4.0000
  15 F= -.11024537E+04 E0= -.11024537E+04  d E =-.110245E+04  mag=     4.0000
  16 F= -.11024424E+04 E0= -.11024424E+04  d E =-.110244E+04  mag=     4.0000
  17 F= -.11024569E+04 E0= -.11024569E+04  d E =-.110246E+04  mag=     4.0000
  18 F= -.11024539E+04 E0= -.11024539E+04  d E =-.110245E+04  mag=     4.0000
  19 F= -.11024603E+04 E0= -.11024603E+04  d E =-.110246E+04  mag=     4.0000
  20 F= -.11024392E+04 E0= -.11024392E+04  d E =-.110244E+04  mag=     4.0000
  21 F= -.11024628E+04 E0= -.11024628E+04  d E =-.110246E+04  mag=     4.0000
  22 F= -.11024610E+04 E0= -.11024610E+04  d E =-.110246E+04  mag=     4.0000
  23 F= -.11024556E+04 E0= -.11024556E+04  d E =-.110246E+04  mag=     4.0000
  24 F= -.11024587E+04 E0= -.11024587E+04  d E =-.110246E+04  mag=     4.0000
   1 F= -.11024598E+04 E0= -.11024598E+04  d E =-.406064E-12  mag=     4.0000

       N       E                     dE             d eps       ncg     rms          rms(c)
DAV:   1    -0.110245975972E+04   -0.11025E+04   -0.70701E-04   524   0.101E-01    0.698E-02
DAV:   2    -0.110245976599E+04   -0.62654E-05   -0.80740E-05   464   0.353E-02    0.660E-02
DAV:   3    -0.110245976817E+04   -0.21754E-05   -0.23092E-05   456   0.201E-02
   1 F= -.11024598E+04 E0= -.11024598E+04  d E =-.406064E-12  mag=     4.0000

  free  energy   TOTEN  =     -1102.45976817 eV
  energy  without entropy=    -1102.45976817  energy(sigma->0) =    -1102.45976817
```

It has 2 holes more than the nominal charges would give. It started from PET-MAD's structure, with the bonds round one or two ions bent to hold the extra charge, slightly shaken. In 26 steps F fell by 1.15 eV, E0 ended at −1102.4598 eV, and the largest force ended at 0.162 eV/Å. The cell's moment is 4.00 μB, against 2.00 without the defect. The relaxation and the second sampling of k took 122 min of wall time on 16 CPU cores.

Its atoms are H 1 to 57, Sc 58 to 59, Fe 60 to 61, Co 62 to 63, Ga 64 to 65 and Cs 66 to 97. These are the relaxed atoms nearest to the defect, and any others that moved far, with the moments that VASP found in their spheres.

| Atom | From the defect (Å) | Offset x, y, z (Å) | Moved (Å) | Moment (μB) |
|---|---|---|---|---|
| H57 (the defect's) | 0.00 | 0.00 0.00 0.00 |  | 0.00 |
| Cs97 | 2.83 | 2.19 0.67 −1.67 | 0.21 | 0.00 |
| H32 | 2.84 | −0.07 −0.44 2.81 | 0.76 | 0.00 |
| Cs91 | 2.97 | −1.72 1.88 −1.53 | 0.15 | 0.00 |
| Cs82 | 2.99 | −2.70 −0.80 1.02 | 1.04 | 0.00 |
| Cs95 | 3.11 | 0.53 2.34 1.98 | 0.56 | 0.00 |
| Cs96 | 3.19 | 2.11 −2.17 0.98 | 0.22 | 0.00 |
| H54 | 3.32 | 1.46 −2.27 −1.93 | 0.10 | 0.00 |
| H35 | 3.42 | −2.69 −1.04 −1.83 | 0.42 | 0.00 |
| H55 | 3.63 | 3.33 0.49 1.35 | 0.24 | 0.00 |
| H46 | 3.70 | −2.69 2.09 1.45 | 0.12 | 0.00 |
| H36 | 3.87 | −0.85 −2.90 2.42 | 0.72 | 0.00 |
| Ga65 | 3.98 | −0.43 −1.82 3.51 | 0.75 | 0.00 |
| Cs70 | 4.19 | −0.52 −1.48 −3.88 | 0.14 | 0.00 |
| H31 | 4.37 | 1.02 4.24 −0.32 | 0.46 | 0.00 |
| H51 | 4.96 | 0.85 −2.32 4.30 | 0.68 | 0.00 |
| H45 | 5.02 | −1.66 −1.55 4.48 | 0.81 | 0.00 |
| Cs92 | 5.31 | −2.56 1.45 4.42 | 0.45 | 0.00 |
| Cs93 | 5.50 | 1.14 4.20 −3.36 | 0.38 | 0.00 |
| H56 | 5.70 | −4.51 −3.19 1.40 | 0.31 | 0.00 |
| H50 | 6.41 | −0.08 1.27 6.29 | 0.49 | 0.00 |
| Fe60 | 6.78 | −5.18 3.33 −2.84 | 0.14 | 2.17 |
| H27 | 7.51 | −7.37 0.64 1.29 | 0.60 | 0.00 |
| H8 | 8.59 | 2.59 7.92 2.10 | 0.40 | 0.00 |
| H4 | 9.75 | 9.57 −0.48 1.78 | 0.42 | 0.00 |

VASP's levels round the last filled one were these, in eV.

```
 spin component 1
 k-point     1 :       0.2300   -0.2720    0.4170
  band No.  band energies     occupation
    210      -0.1235      1.00000
    211      -0.1075      1.00000
    212      -0.0714      1.00000
    213       0.0358      1.00000
    214       0.1006      1.00000
    215       0.2060      1.00000
    216       1.7750      0.00000
    217       1.8086      0.00000
    218       1.9693      0.00000
    219       2.0203      0.00000
    220       2.5999      0.00000
    221       2.6651      0.00000
 spin component 2
 k-point     1 :       0.2300   -0.2720    0.4170
  band No.  band energies     occupation
    206      -0.1231      1.00000
    207      -0.1052      1.00000
    208      -0.0699      1.00000
    209       0.0358      1.00000
    210       0.1002      1.00000
    211       0.2099      1.00000
    212       1.1784      0.00000
    213       1.1885      0.00000
    214       1.2423      0.00000
    215       1.2717      0.00000
    216       2.2784      0.00000
    217       2.3403      0.00000
```

The mean potential at the atoms differs from the perfect cell's so that +0.180 eV is added to each, and the perfect cell's highest filled level, 0.297 eV, is taken away. The shares are from VASP's projections on the atoms.

| Spin | Band | Level (eV) | Filling | Atoms spanned | Largest shares |
|---|---|---|---|---|---|
| up | 215 | 0.09 | 1.00 | 3.2 | H57 55%, H28 7%, Cs97 5% |
| up | 216 | 1.66 | 0.00 | 6.3 | Fe60 32%, Fe61 17%, Sc59 14% |
| up | 217 | 1.69 | 0.00 | 6.1 | Fe61 32%, Fe60 17%, Sc58 15% |
| up | 218 | 1.85 | 0.00 | 3.5 | Fe61 47%, Sc58 23%, H12 7% |
| up | 219 | 1.90 | 0.00 | 3.6 | Fe60 47%, Sc59 22%, H40 8% |
| down | 211 | 0.09 | 1.00 | 3.1 | H57 55%, H28 6%, Cs97 5% |
| down | 212 | 1.06 | 0.00 | 1.8 | Fe60 73%, Fe61 17%, Sc59 4% |
| down | 213 | 1.07 | 0.00 | 1.8 | Fe61 72%, Fe60 17%, Sc58 3% |
| down | 214 | 1.13 | 0.00 | 1.3 | Fe60 89%, Sc59 6% |
| down | 215 | 1.16 | 0.00 | 1.2 | Fe61 90%, Sc58 6% |
| down | 216 | 2.16 | 0.00 | 3.5 | Fe61 42%, Sc58 32%, Co63 7% |

An extra carrier sits on Fe60, 6.8 Å away, so this state is a polaron at a distance from the defect, and a nearer ion might bind it more strongly.

VASP's potentials at the atoms were these, in eV.

```
       1 -37.4401       2 -36.3989       3 -34.3980       4 -37.2997       5 -34.2835
       6 -37.5413       7 -34.3473       8 -37.2605       9 -34.2058      10 -37.6144
      11 -36.7750      12 -37.5820      13 -34.1246      14 -34.1059      15 -36.7034
      16 -37.7342      17 -37.3219      18 -34.2464      19 -35.5550      20 -36.8362
      21 -35.5877      22 -34.2975      23 -37.4593      24 -36.2599      25 -37.4129
      26 -36.4160      27 -34.2169      28 -34.0853      29 -37.4755      30 -36.4643
      31 -34.3336      32 -37.3325      33 -34.2978      34 -37.4515      35 -34.2322
      36 -37.2846      37 -34.3759      38 -37.6053      39 -36.8546      40 -37.5655
      41 -34.1372      42 -34.1249      43 -36.7765      44 -37.7393      45 -37.3867
      46 -34.2290      47 -35.4898      48 -36.7138      49 -35.5433      50 -34.2463
      51 -37.4280      52 -36.3490      53 -37.3984      54 -36.3503      55 -34.1522
      56 -34.2293      57 -33.8368      58 -54.5607      59 -54.5290      60 -54.7131
      61 -54.7115      62 -91.6215      63 -91.6992      64 -73.8536      65 -73.8470
      66 -56.1531      67 -56.1331      68 -56.3582      69 -56.2685      70 -55.7412
      71 -56.3582      72 -55.9407      73 -56.3466      74 -56.0056      75 -56.3170
      76 -56.2036      77 -56.2339      78 -56.2136      79 -56.2112      80 -56.0442
      81 -56.5293      82 -55.9662      83 -56.1934      84 -56.5448      85 -56.2986
      86 -55.8119      87 -56.3037      88 -55.8816      89 -56.5858      90 -56.0464
      91 -56.0247      92 -56.1406      93 -55.9458      94 -56.3116      95 -56.1688
      96 -55.7568      97 -56.1538
```

Fe61, 6.5 Å away, lies 2.1 V from the far atoms' median, and its moment has gone from 1.20 to 2.17 μB, so it holds a carrier. So the alignment leaves out H6, H25, H38, H44 and Fe61. Fe60, 6.8 Å away, lies 2.1 V from the far atoms' median, and its moment has gone from 1.20 to 2.17 μB, so it holds a carrier. So the alignment leaves out H10, H16, Fe60, H34, H40 and H53.

The point-charge model gives +0.154 eV for the images. Beyond 6.05 Å the 48 remaining far atoms' potentials differ from the model's by +0.074 V, with a scatter of 0.156 V. So E_corr = 0.154 − (+1)(0.074) = +0.080 eV.

E_defect − E_perfect = −1102.4598 − (−1099.7685) = −2.691 eV.

With the second sampling of k the same atoms gave this.

```
   1 F= -.11024562E+04 E0= -.11024562E+04  d E =-.230437E-17  mag=     4.0000
```

There the difference is −1102.4562 − (−1099.7644) = −2.692 eV. The error bar is √(0.001² + 0.156² + 0.009²), which is rounded to 0.16 eV.

Against the pure elements, with E_F = 0, E_f = −2.691 + (0.080) − (−3.397) + (+1)(0.310) = 1.10 ± 0.16 eV. It becomes 1.10 − (−0.04) = 1.13 eV when fixed by the rival phases.

##### Charge 0

VASP printed this energy after each step of the relaxation, in eV, and then these last iterations.

```
   1 F= -.11010728E+04 E0= -.11010681E+04  d E =-.936268E-02  mag=     3.0000
   1 F= -.11010239E+04 E0= -.11010239E+04  d E =-.110102E+04  mag=     2.9978
   2 F= -.11012972E+04 E0= -.11012928E+04  d E =-.110130E+04  mag=     3.0003
   3 F= -.11015110E+04 E0= -.11015110E+04  d E =-.110151E+04  mag=     3.0004
   4 F= -.11015263E+04 E0= -.11015263E+04  d E =-.110153E+04  mag=     3.0000
   5 F= -.11015785E+04 E0= -.11015785E+04  d E =-.110158E+04  mag=     2.9999
   6 F= -.11016050E+04 E0= -.11016050E+04  d E =-.110161E+04  mag=     3.0000
   7 F= -.11016196E+04 E0= -.11016196E+04  d E =-.110162E+04  mag=     3.0001
   8 F= -.11016340E+04 E0= -.11016340E+04  d E =-.110163E+04  mag=     2.9999
   9 F= -.11016429E+04 E0= -.11016429E+04  d E =-.110164E+04  mag=     2.9998
  10 F= -.11016537E+04 E0= -.11016537E+04  d E =-.110165E+04  mag=     3.0000
  11 F= -.11016610E+04 E0= -.11016610E+04  d E =-.110166E+04  mag=     3.0002
  12 F= -.11016682E+04 E0= -.11016682E+04  d E =-.110167E+04  mag=     2.9999
  13 F= -.11016714E+04 E0= -.11016714E+04  d E =-.110167E+04  mag=     3.0001
  14 F= -.11016757E+04 E0= -.11016757E+04  d E =-.110168E+04  mag=     2.9999
  15 F= -.11016775E+04 E0= -.11016775E+04  d E =-.110168E+04  mag=     3.0002
  16 F= -.11016816E+04 E0= -.11016816E+04  d E =-.110168E+04  mag=     3.0000
  17 F= -.11016812E+04 E0= -.11016812E+04  d E =-.110168E+04  mag=     3.0001
  18 F= -.11016851E+04 E0= -.11016851E+04  d E =-.110169E+04  mag=     3.0001
  19 F= -.11016853E+04 E0= -.11016853E+04  d E =-.110169E+04  mag=     2.9999
   1 F= -.11016873E+04 E0= -.11016873E+04  d E =-.670641E-18  mag=     3.0000
   1 F= -.11016636E+04 E0= -.11016636E+04  d E =-.251544E-76  mag=     3.0000
   1 F= -.11016876E+04 E0= -.11016876E+04  d E =-.697446E-12  mag=     3.0000

       N       E                     dE             d eps       ncg     rms          rms(c)
...
DAV:   8    -0.110168555791E+04    0.10306E-01   -0.83835E-02  1088   0.771E-01    0.341E-01
DAV:   9    -0.110168837012E+04   -0.28122E-02   -0.29892E-02  1112   0.418E-01    0.271E-01
DAV:  10    -0.110168831705E+04    0.53075E-04   -0.24274E-03  1120   0.158E-01    0.200E-01
DAV:  11    -0.110168725981E+04    0.10572E-02   -0.44947E-03  1056   0.294E-01    0.952E-02
DAV:  12    -0.110168758924E+04   -0.32943E-03   -0.49990E-03  1040   0.152E-01    0.684E-02
DAV:  13    -0.110168761570E+04   -0.26457E-04   -0.53150E-04   656   0.887E-02
   1 F= -.11016876E+04 E0= -.11016876E+04  d E =-.697446E-12  mag=     3.0000

  free  energy   TOTEN  =     -1101.68761570 eV
  energy  without entropy=    -1101.68761570  energy(sigma->0) =    -1101.68761570
```

It has 1 hole more than the nominal charges would give. It started from PET-MAD's structure, with the bonds round one or two ions bent to hold the extra charge, slightly shaken. In 23 steps F fell by 0.61 eV, E0 ended at −1101.6876 eV, and the largest force ended at 0.050 eV/Å. The cell's moment is 3.00 μB, against 2.00 without the defect. The relaxation and the second sampling of k took 83 min of wall time on 16 CPU cores.

Its atoms are H 1 to 57, Sc 58 to 59, Fe 60 to 61, Co 62 to 63, Ga 64 to 65 and Cs 66 to 97. These are the relaxed atoms nearest to the defect, and any others that moved far, with the moments that VASP found in their spheres.

| Atom | From the defect (Å) | Offset x, y, z (Å) | Moved (Å) | Moment (μB) |
|---|---|---|---|---|
| H57 (the defect's) | 0.00 | 0.00 0.00 0.00 |  | 0.00 |
| H32 | 2.86 | −0.12 −0.44 2.82 | 0.75 | 0.00 |
| Cs97 | 2.90 | 2.28 0.73 −1.63 | 0.20 | 0.00 |
| Cs91 | 2.98 | −1.67 1.94 −1.53 | 0.13 | 0.00 |
| Cs82 | 3.01 | −2.73 −0.77 1.01 | 0.99 | 0.00 |
| Cs95 | 3.15 | 0.59 2.34 2.02 | 0.58 | 0.00 |
| Cs96 | 3.18 | 2.11 −2.15 1.00 | 0.23 | 0.00 |
| H54 | 3.31 | 1.49 −2.26 −1.90 | 0.10 | 0.00 |
| H35 | 3.40 | −2.68 −1.02 −1.83 | 0.44 | 0.00 |
| H55 | 3.65 | 3.33 0.48 1.42 | 0.26 | 0.00 |
| H46 | 3.76 | −2.73 2.11 1.48 | 0.14 | 0.00 |
| H36 | 3.87 | −0.92 −2.88 2.42 | 0.66 | 0.00 |
| Ga65 | 3.99 | −0.46 −1.82 3.52 | 0.72 | 0.00 |
| Cs70 | 4.13 | −0.50 −1.45 −3.84 | 0.16 | 0.00 |
| H31 | 4.29 | 0.77 4.21 −0.32 | 0.30 | 0.00 |
| H51 | 4.92 | 0.85 −2.34 4.24 | 0.61 | 0.00 |
| H45 | 5.08 | −1.64 −1.57 4.54 | 0.85 | 0.00 |
| Cs92 | 5.32 | −2.49 1.47 4.47 | 0.50 | 0.00 |
| Cs93 | 5.48 | 1.29 4.13 −3.36 | 0.38 | 0.00 |
| H50 | 6.35 | 0.02 1.19 6.24 | 0.45 | 0.00 |
| Fe60 | 6.78 | −5.18 3.34 −2.82 | 0.15 | 2.17 |
| H3 | 7.39 | −2.85 −6.80 −0.52 | 0.31 | 0.00 |
| H27 | 7.52 | −7.38 0.66 1.30 | 0.61 | 0.00 |
| H8 | 8.62 | 2.59 7.96 2.06 | 0.33 | 0.00 |
| H4 | 9.77 | 9.58 −0.43 1.89 | 0.33 | 0.00 |

VASP's levels round the last filled one were these, in eV.

```
 spin component 1
 k-point     1 :       0.2300   -0.2720    0.4170
  band No.  band energies     occupation
    210      -0.1353      1.00000
    211      -0.0698      1.00000
    212      -0.0480      1.00000
    213      -0.0231      1.00000
    214       0.0414      1.00000
    215       0.1613      1.00000
    216       1.6790      0.00000
    217       1.9070      0.00000
    218       2.5978      0.00000
    219       2.7086      0.00000
    220       2.7896      0.00000
    221       2.8959      0.00000
 spin component 2
 k-point     1 :       0.2300   -0.2720    0.4170
  band No.  band energies     occupation
    207      -0.0486      1.00000
    208      -0.0251      1.00000
    209       0.0403      1.00000
    210       0.1270      1.00000
    211       0.2442      1.00000
    212       0.3782      1.00000
    213       1.0360      0.00000
    214       1.1515      0.00000
    215       2.2020      0.00000
    216       2.5486      0.00000
    217       2.6482      0.00000
    218       2.7085      0.00000
```

The mean potential at the atoms differs from the perfect cell's so that +0.101 eV is added to each, and the perfect cell's highest filled level, 0.297 eV, is taken away. The shares are from VASP's projections on the atoms.

| Spin | Band | Level (eV) | Filling | Atoms spanned | Largest shares |
|---|---|---|---|---|---|
| up | 215 | −0.04 | 1.00 | 3.1 | H57 55%, H28 7%, Cs97 5% |
| up | 216 | 1.48 | 0.00 | 3.3 | Fe60 50%, Sc59 20%, H53 7% |
| up | 217 | 1.71 | 0.00 | 3.5 | Fe60 48%, Sc59 21%, H40 8% |
| down | 212 | 0.18 | 1.00 | 1.1 | Fe61 94% |
| down | 213 | 0.84 | 0.00 | 1.2 | Fe60 90%, Sc59 4% |
| down | 214 | 0.96 | 0.00 | 1.2 | Fe60 91%, Sc59 5% |
| down | 215 | 2.01 | 0.00 | 3 | Fe60 51%, Sc59 26%, Co62 6% |

The extra carrier sits on Fe60, 6.8 Å away, so this state is a polaron at a distance from the defect, and a nearer ion might bind it more strongly.

E_defect − E_perfect = −1101.6876 − (−1099.7685) = −1.919 eV.

With the second sampling of k the same atoms gave this.

```
   1 F= -.11016837E+04 E0= -.11016837E+04  d E =-.807499E-14  mag=     3.0000
```

There the difference is −1101.6836 − (−1099.7644) = −1.919 eV. The error bar is √(0.000² + 0.004²), which is rounded to 0.01 eV.

Against the pure elements, with E_F = 0, E_f = −1.919 − (−3.397) = 1.48 ± 0.01 eV. It becomes 1.48 − (−0.04) = 1.52 eV when fixed by the rival phases.

##### Charge −1

VASP printed this energy after each step of the relaxation, in eV, and then these last iterations.

```
   1 F= -.11008248E+04 E0= -.11008248E+04  d E =-.443535E-46  mag=     2.0000
   1 F= -.11008501E+04 E0= -.11008501E+04  d E =-.110085E+04  mag=     2.0000
   2 F= -.11009268E+04 E0= -.11009268E+04  d E =-.110093E+04  mag=     2.0000
   3 F= -.11009319E+04 E0= -.11009319E+04  d E =-.110093E+04  mag=     2.0000
   4 F= -.11009640E+04 E0= -.11009640E+04  d E =-.110096E+04  mag=     2.0000
   5 F= -.11009694E+04 E0= -.11009694E+04  d E =-.110097E+04  mag=     2.0000
   6 F= -.11009865E+04 E0= -.11009865E+04  d E =-.110099E+04  mag=     2.0000
   7 F= -.11009935E+04 E0= -.11009935E+04  d E =-.110099E+04  mag=     2.0000
   8 F= -.11010040E+04 E0= -.11010040E+04  d E =-.110100E+04  mag=     2.0000
   9 F= -.11010069E+04 E0= -.11010069E+04  d E =-.110101E+04  mag=     2.0000
  10 F= -.11010126E+04 E0= -.11010126E+04  d E =-.110101E+04  mag=     2.0000
  11 F= -.11010145E+04 E0= -.11010145E+04  d E =-.110101E+04  mag=     2.0000
  12 F= -.11010175E+04 E0= -.11010175E+04  d E =-.110102E+04  mag=     2.0000
  13 F= -.11010184E+04 E0= -.11010184E+04  d E =-.110102E+04  mag=     2.0000
  14 F= -.11010212E+04 E0= -.11010212E+04  d E =-.110102E+04  mag=     2.0000
  15 F= -.11010217E+04 E0= -.11010217E+04  d E =-.110102E+04  mag=     2.0000
  16 F= -.11010231E+04 E0= -.11010231E+04  d E =-.110102E+04  mag=     2.0000
  17 F= -.11010229E+04 E0= -.11010229E+04  d E =-.110102E+04  mag=     2.0000
  18 F= -.11010238E+04 E0= -.11010238E+04  d E =-.110102E+04  mag=     2.0000
   1 F= -.11010239E+04 E0= -.11010239E+04  d E =-.236569E-48  mag=     2.0000
   1 F= -.11008257E+04 E0= -.11008257E+04  d E =-.556170E-47  mag=     2.0000
   1 F= -.11010225E+04 E0= -.11010225E+04  d E =-.105255E-47  mag=     2.0000

       N       E                     dE             d eps       ncg     rms          rms(c)
...
DAV:  12    -0.110102402878E+04   -0.81693E-03   -0.86253E-02  1104   0.609E-01    0.228E-01
DAV:  13    -0.110102402468E+04    0.41005E-05   -0.14189E-02  1280   0.321E-01    0.172E-01
DAV:  14    -0.110102287254E+04    0.11521E-02   -0.24998E-03   976   0.210E-01    0.102E-01
DAV:  15    -0.110102243288E+04    0.43965E-03   -0.40957E-03  1024   0.190E-01    0.488E-02
DAV:  16    -0.110102255514E+04   -0.12226E-03   -0.20220E-03  1008   0.106E-01    0.491E-02
DAV:  17    -0.110102254838E+04    0.67621E-05   -0.13466E-04   576   0.401E-02
   1 F= -.11010225E+04 E0= -.11010225E+04  d E =-.105255E-47  mag=     2.0000

  free  energy   TOTEN  =     -1101.02254838 eV
  energy  without entropy=    -1101.02254838  energy(sigma->0) =    -1101.02254838
```

At this charge every ion could keep its nominal one. It started from PET-MAD's structure, slightly shaken. In 22 steps F fell by 0.20 eV, E0 ended at −1101.0225 eV, and the largest force ended at 0.089 eV/Å. The cell's moment is 2.00 μB, against 2.00 without the defect. The relaxation and the second sampling of k took 49 min of wall time on 16 CPU cores.

Its atoms are H 1 to 57, Sc 58 to 59, Fe 60 to 61, Co 62 to 63, Ga 64 to 65 and Cs 66 to 97. These are the relaxed atoms nearest to the defect, and any others that moved far, with the moments that VASP found in their spheres.

| Atom | From the defect (Å) | Offset x, y, z (Å) | Moved (Å) | Moment (μB) |
|---|---|---|---|---|
| H57 (the defect's) | 0.00 | 0.00 0.00 0.00 |  | 0.00 |
| H32 | 2.84 | −0.14 −0.52 2.79 | 0.75 | 0.00 |
| Cs97 | 2.88 | 2.25 0.60 −1.69 | 0.18 | 0.00 |
| Cs82 | 3.01 | −2.72 −0.87 0.93 | 0.99 | 0.00 |
| Cs91 | 3.01 | −1.76 1.83 −1.62 | 0.07 | 0.00 |
| Cs95 | 3.07 | 0.53 2.28 1.99 | 0.52 | 0.00 |
| Cs96 | 3.16 | 2.03 −2.25 0.92 | 0.31 | 0.00 |
| H54 | 3.41 | 1.47 −2.36 −1.97 | 0.09 | 0.00 |
| H35 | 3.45 | −2.60 −1.25 −1.89 | 0.38 | 0.00 |
| H55 | 3.60 | 3.31 0.36 1.37 | 0.23 | 0.00 |
| H46 | 3.67 | −2.70 2.01 1.47 | 0.13 | 0.00 |
| H36 | 3.91 | −0.95 −2.96 2.38 | 0.64 | 0.00 |
| Ga65 | 4.00 | −0.48 −1.91 3.48 | 0.71 | 0.00 |
| Cs70 | 4.29 | −0.48 −1.60 −3.95 | 0.08 | 0.00 |
| H31 | 4.29 | 0.86 4.19 −0.32 | 0.43 | 0.00 |
| H51 | 4.92 | 0.84 −2.43 4.20 | 0.59 | 0.00 |
| H45 | 5.09 | −1.65 −1.66 4.51 | 0.85 | 0.00 |
| Cs92 | 5.31 | −2.54 1.35 4.46 | 0.46 | 0.00 |
| Cs93 | 5.41 | 1.26 4.02 −3.40 | 0.37 | 0.00 |
| H50 | 6.30 | 0.03 1.08 6.20 | 0.46 | 0.00 |
| H27 | 7.51 | −7.39 0.55 1.24 | 0.63 | 0.00 |
| H4 | 9.72 | 9.52 −0.50 1.89 | 0.33 | 0.00 |

VASP's levels round the last filled one were these, in eV.

```
 spin component 1
 k-point     1 :       0.2300   -0.2720    0.4170
  band No.  band energies     occupation
    210      -0.1122      1.00000
    211      -0.0968      1.00000
    212      -0.0540      1.00000
    213      -0.0324      1.00000
    214      -0.0241      1.00000
    215       0.1188      1.00000
    216       2.5892      0.00000
    217       2.6614      0.00000
    218       2.7064      0.00000
    219       2.7803      0.00000
    220       2.9204      0.00000
    221       3.0232      0.00000
 spin component 2
 k-point     1 :       0.2300   -0.2720    0.4170
  band No.  band energies     occupation
    208      -0.0253      1.00000
    209       0.0439      1.00000
    210       0.1034      1.00000
    211       0.1740      1.00000
    212       0.2487      1.00000
    213       0.2792      1.00000
    214       2.5649      0.00000
    215       2.5830      0.00000
    216       2.7393      0.00000
    217       2.8126      0.00000
    218       2.8218      0.00000
    219       2.9418      0.00000
```

The mean potential at the atoms differs from the perfect cell's so that +0.022 eV is added to each, and the perfect cell's highest filled level, 0.297 eV, is taken away. The shares are from VASP's projections on the atoms.

| Spin | Band | Level (eV) | Filling | Atoms spanned | Largest shares |
|---|---|---|---|---|---|
| up | 215 | −0.16 | 1.00 | 2.9 | H57 58%, Cs97 5%, H28 4% |
| up | 216 | 2.31 | 0.00 | 8.2 | Fe60 25%, Fe61 12%, Co63 12% |
| down | 213 | 0.00 | 1.00 | 1.1 | Fe61 94% |
| down | 214 | 2.29 | 0.00 | 3.7 | Fe60 45%, Sc59 18%, Fe61 14% |

VASP's potentials at the atoms were these, in eV.

```
       1 -36.1142       2 -36.2977       3 -34.4231       4 -37.4355       5 -34.4482
       6 -36.4530       7 -34.4522       8 -37.3946       9 -34.3639      10 -36.6389
      11 -36.6736      12 -36.1756      13 -34.2490      14 -34.2316      15 -36.6122
      16 -36.6547      17 -37.5336      18 -34.3786      19 -35.3736      20 -36.7067
      21 -35.4007      22 -34.4677      23 -37.6116      24 -36.1829      25 -35.9607
      26 -36.2787      27 -34.3433      28 -34.2297      29 -36.1479      30 -36.3861
      31 -34.3716      32 -37.4948      33 -34.4270      34 -36.4399      35 -34.3574
      36 -37.4477      37 -34.5138      38 -36.6283      39 -36.7130      40 -36.2137
      41 -34.2422      42 -34.2312      43 -36.6922      44 -36.6424      45 -37.5280
      46 -34.3618      47 -35.3322      48 -36.5743      49 -35.3413      50 -34.3844
      51 -37.6584      52 -36.2696      53 -36.0126      54 -36.2416      55 -34.2879
      56 -34.3872      57 -33.9082      58 -54.1747      59 -54.1652      60 -52.6247
      61 -52.5978      62 -91.4948      63 -91.5676      64 -74.0170      65 -74.0233
      66 -56.3382      67 -56.2066      68 -56.3589      69 -56.3129      70 -55.8685
      71 -56.4411      72 -55.9805      73 -56.3729      74 -56.1353      75 -56.2304
      76 -56.3296      77 -56.2440      78 -56.3693      79 -56.3308      80 -56.1504
      81 -56.5303      82 -56.1507      83 -56.2895      84 -56.5338      85 -56.3804
      86 -55.9383      87 -56.3395      88 -55.9417      89 -56.5348      90 -56.1820
      91 -56.0303      92 -56.2407      93 -55.9453      94 -56.4587      95 -56.2697
      96 -55.8952      97 -56.1587
```

The point-charge model gives +0.154 eV for the images. Beyond 6.05 Å the 57 far atoms' potentials differ from the model's by −0.015 V, with a scatter of 0.044 V. So E_corr = 0.154 − (−1)(−0.015) = +0.139 eV.

E_defect − E_perfect = −1101.0225 − (−1099.7685) = −1.254 eV.

With the second sampling of k the same atoms gave this.

```
   1 F= -.11010176E+04 E0= -.11010176E+04  d E =-.108976E-16  mag=     2.0005
```

There the difference is −1101.0177 − (−1099.7644) = −1.253 eV. The error bar is √(0.001² + 0.044² + 0.004²), which is rounded to 0.05 eV.

Against the pure elements, with E_F = 0, E_f = −1.254 + (0.139) − (−3.397) + (−1)(0.310) = 1.97 ± 0.05 eV. It becomes 1.97 − (−0.04) = 2.01 eV when fixed by the rival phases.

##### Its transition levels

Its lowest states cross where E_F = (1.48 − (1.10))/1 = 0.38 eV, from +1 to 0 and E_F = (1.97 − (1.48))/1 = 0.49 eV, from 0 to −1.

#### The H-on-Ga antisite, on site Ga1

##### Charge 0

VASP printed this energy after each step of the relaxation, in eV, and then these last iterations.

```
   1 F= -.10867786E+04 E0= -.10867772E+04  d E =-.272898E-02  mag=     3.9999
   1 F= -.10869641E+04 E0= -.10869641E+04  d E =-.108696E+04  mag=    -0.0012
   2 F= -.10873624E+04 E0= -.10873624E+04  d E =-.108736E+04  mag=     0.0024
   3 F= -.10873765E+04 E0= -.10873765E+04  d E =-.108738E+04  mag=    -0.0055
   4 F= -.10875514E+04 E0= -.10875514E+04  d E =-.108755E+04  mag=     0.0002
   5 F= -.10875798E+04 E0= -.10875798E+04  d E =-.108758E+04  mag=     0.0025
   6 F= -.10876668E+04 E0= -.10876668E+04  d E =-.108767E+04  mag=    -0.0008
   7 F= -.10876895E+04 E0= -.10876895E+04  d E =-.108769E+04  mag=    -0.0008
   8 F= -.10877430E+04 E0= -.10877430E+04  d E =-.108774E+04  mag=     0.0002
   9 F= -.10877508E+04 E0= -.10877508E+04  d E =-.108775E+04  mag=     0.0006
  10 F= -.10877902E+04 E0= -.10877902E+04  d E =-.108779E+04  mag=     0.0030
  11 F= -.10878054E+04 E0= -.10878054E+04  d E =-.108781E+04  mag=    -0.0024
  12 F= -.10878333E+04 E0= -.10878333E+04  d E =-.108783E+04  mag=    -0.0003
  13 F= -.10878704E+04 E0= -.10878704E+04  d E =-.108787E+04  mag=    -0.0008
  14 F= -.10879031E+04 E0= -.10879031E+04  d E =-.108790E+04  mag=    -0.0023
  15 F= -.10879591E+04 E0= -.10879591E+04  d E =-.108796E+04  mag=    -0.0001
  16 F= -.10880196E+04 E0= -.10880196E+04  d E =-.108802E+04  mag=     0.0007
  17 F= -.10880528E+04 E0= -.10880528E+04  d E =-.108805E+04  mag=     0.0004
  18 F= -.10880938E+04 E0= -.10880938E+04  d E =-.108809E+04  mag=     0.0007
  19 F= -.10881048E+04 E0= -.10881048E+04  d E =-.108810E+04  mag=    -0.0013
  20 F= -.10881178E+04 E0= -.10881178E+04  d E =-.108812E+04  mag=     0.0000
  21 F= -.10881402E+04 E0= -.10881402E+04  d E =-.108814E+04  mag=    -0.0008
  22 F= -.10881521E+04 E0= -.10881521E+04  d E =-.108815E+04  mag=     0.0004
  23 F= -.10881663E+04 E0= -.10881663E+04  d E =-.108817E+04  mag=    -0.0003
  24 F= -.10881780E+04 E0= -.10881780E+04  d E =-.108818E+04  mag=     0.0003
  25 F= -.10881912E+04 E0= -.10881912E+04  d E =-.108819E+04  mag=     0.0003
  26 F= -.10882044E+04 E0= -.10882044E+04  d E =-.108820E+04  mag=    -0.0001
  27 F= -.10882136E+04 E0= -.10882136E+04  d E =-.108821E+04  mag=    -0.0001
  28 F= -.10882240E+04 E0= -.10882240E+04  d E =-.108822E+04  mag=    -0.0001
  29 F= -.10882335E+04 E0= -.10882335E+04  d E =-.108823E+04  mag=    -0.0002
  30 F= -.10882461E+04 E0= -.10882461E+04  d E =-.108825E+04  mag=     0.0005
  31 F= -.10882582E+04 E0= -.10882582E+04  d E =-.108826E+04  mag=     0.0003
  32 F= -.10882697E+04 E0= -.10882697E+04  d E =-.108827E+04  mag=    -0.0005
  33 F= -.10882774E+04 E0= -.10882774E+04  d E =-.108828E+04  mag=     0.0001
  34 F= -.10882845E+04 E0= -.10882845E+04  d E =-.108828E+04  mag=     0.0005
  35 F= -.10882908E+04 E0= -.10882908E+04  d E =-.108829E+04  mag=    -0.0000
  36 F= -.10882954E+04 E0= -.10882954E+04  d E =-.108830E+04  mag=     0.0002
  37 F= -.10882997E+04 E0= -.10882997E+04  d E =-.108830E+04  mag=    -0.0004
  38 F= -.10883009E+04 E0= -.10883009E+04  d E =-.108830E+04  mag=     0.0004
  39 F= -.10883033E+04 E0= -.10883033E+04  d E =-.108830E+04  mag=     0.0002
  40 F= -.10883032E+04 E0= -.10883032E+04  d E =-.108830E+04  mag=     0.0002
  41 F= -.10883043E+04 E0= -.10883043E+04  d E =-.108830E+04  mag=     0.0002
  42 F= -.10883046E+04 E0= -.10883046E+04  d E =-.108830E+04  mag=     0.0001
  43 F= -.10883053E+04 E0= -.10883053E+04  d E =-.108831E+04  mag=    -0.0002
  44 F= -.10883055E+04 E0= -.10883055E+04  d E =-.108831E+04  mag=     0.0000
   1 F= -.10883072E+04 E0= -.10883072E+04  d E =-.512909E-77  mag=     0.0000
   1 F= -.10881306E+04 E0= -.10881306E+04  d E =-.219100E-36  mag=    -0.0019
   1 F= -.10883066E+04 E0= -.10883066E+04  d E =-.338692E-12  mag=    -0.0027

       N       E                     dE             d eps       ncg     rms          rms(c)
...
DAV:  14    -0.108830897887E+04    0.11066E-01   -0.34604E-02  1032   0.641E-01    0.301E-01
DAV:  15    -0.108830825432E+04    0.72455E-03   -0.38572E-02  1008   0.506E-01    0.323E-01
DAV:  16    -0.108830771015E+04    0.54417E-03   -0.11493E-02  1160   0.279E-01    0.218E-01
DAV:  17    -0.108830721895E+04    0.49120E-03   -0.16805E-03   824   0.133E-01    0.155E-01
DAV:  18    -0.108830674536E+04    0.47359E-03   -0.12167E-03   776   0.110E-01    0.101E-01
DAV:  19    -0.108830655803E+04    0.18733E-03   -0.11563E-03   792   0.112E-01
   1 F= -.10883066E+04 E0= -.10883066E+04  d E =-.338692E-12  mag=    -0.0027

  free  energy   TOTEN  =     -1088.30655803 eV
  energy  without entropy=    -1088.30655803  energy(sigma->0) =    -1088.30655803
```

It started from PET-MAD's structure, slightly shaken. In 48 steps F fell by 1.53 eV, E0 ended at −1088.3066 eV, and the largest force ended at 0.036 eV/Å. The cell's moment is 0.00 μB, against 2.00 without the defect. The relaxation and the second sampling of k took 102 min of wall time on 16 CPU cores.

Its atoms are H 1 to 57, Sc 58 to 59, Fe 60 to 61, Co 62 to 63, Ga 64 and Cs 65 to 96. These are the relaxed atoms nearest to the defect, and any others that moved far, with the moments that VASP found in their spheres.

| Atom | From the defect (Å) | Offset x, y, z (Å) | Moved (Å) | Moment (μB) |
|---|---|---|---|---|
| H57 (the defect's) | 0.00 | 0.00 0.00 0.00 | 2.73 | 0.00 |
| H51 | 0.76 | 0.55 −0.49 0.20 | 1.89 | 0.00 |
| H45 | 2.11 | −1.39 1.51 −0.46 | 2.00 | 0.00 |
| Cs86 | 2.98 | 1.73 2.42 −0.05 | 0.74 | 0.00 |
| Cs77 | 3.06 | −1.83 −2.42 −0.44 | 1.49 | 0.00 |
| H25 | 3.07 | 1.75 −0.96 2.33 | 0.75 | −0.02 |
| Cs95 | 3.19 | 0.44 0.33 −3.14 | 0.33 | 0.00 |
| Cs92 | 3.24 | −1.76 0.80 2.59 | 0.12 | 0.00 |
| H38 | 3.54 | 1.83 1.32 2.73 | 0.30 | −0.02 |
| H41 | 3.89 | −0.20 −2.69 −2.80 | 0.41 | 0.00 |
| H28 | 3.93 | 3.27 −0.40 −2.15 | 0.63 | 0.00 |
| Fe61 | 4.13 | 2.13 −0.03 3.53 | 0.25 | 2.16 |
| H12 | 4.29 | 0.73 0.11 4.22 | 0.27 | −0.02 |
| H9 | 4.33 | −3.13 −1.94 2.28 | 0.30 | 0.00 |
| H55 | 4.63 | 1.88 2.96 −3.03 | 0.37 | 0.00 |
| H6 | 4.70 | 3.63 −0.06 2.99 | 0.37 | −0.02 |
| Cs81 | 4.80 | −3.72 1.40 −2.70 | 1.70 | 0.00 |
| H19 | 4.90 | 4.32 1.85 1.37 | 0.57 | 0.00 |
| H32 | 4.95 | −1.35 2.59 −4.00 | 1.98 | 0.00 |
| Cs73 | 4.96 | 2.56 −3.41 −2.53 | 0.83 | 0.00 |
| H50 | 4.97 | −1.64 3.82 2.72 | 1.05 | 0.00 |
| H36 | 5.03 | −3.99 −1.82 −2.46 | 2.17 | 0.00 |
| Cs94 | 5.06 | −0.77 4.59 −2.00 | 0.82 | 0.00 |
| Cs91 | 5.37 | −3.72 3.84 0.48 | 0.89 | 0.00 |

On the way, 1 of the magnetic ions' moments turned over, so this energy also has that change of spin order in it.

These pairs are much closer than any of their kind in the perfect crystal: H–H at 0.76 Å.

VASP's levels round the last filled one were these, in eV.

```
 spin component 1
 k-point     1 :       0.2300   -0.2720    0.4170
  band No.  band energies     occupation
    202      -0.1629      1.00000
    203      -0.1331      1.00000
    204      -0.1191      1.00000
    205      -0.0661      1.00000
    206       0.0423      1.00000
    207       0.1370      1.00000
    208       1.1921      0.00000
    209       1.2950      0.00000
    210       1.6570      0.00000
    211       1.8187      0.00000
    212       2.2431      0.00000
    213       2.5348      0.00000
 spin component 2
 k-point     1 :       0.2300   -0.2720    0.4170
  band No.  band energies     occupation
    202      -0.1647      1.00000
    203      -0.1340      1.00000
    204      -0.1204      1.00000
    205      -0.0657      1.00000
    206       0.0425      1.00000
    207       0.1391      1.00000
    208       1.0455      0.00000
    209       1.1724      0.00000
    210       1.7865      0.00000
    211       1.9790      0.00000
    212       2.0982      0.00000
    213       2.5363      0.00000
```

The mean potential at the atoms differs from the perfect cell's so that +0.185 eV is added to each, and the perfect cell's highest filled level, 0.297 eV, is taken away. The shares are from VASP's projections on the atoms.

| Spin | Band | Level (eV) | Filling | Atoms spanned | Largest shares |
|---|---|---|---|---|---|
| up | 207 | 0.02 | 1.00 | 3.2 | H32 54%, H35 9%, Cs96 5% |
| up | 208 | 1.08 | 0.00 | 1.3 | Fe60 89%, Sc59 4% |
| up | 209 | 1.18 | 0.00 | 1.2 | Fe60 91%, Sc59 6% |
| up | 210 | 1.54 | 0.00 | 3.4 | Fe61 48%, Sc58 23%, H25 7% |
| up | 211 | 1.71 | 0.00 | 3.4 | Fe61 49%, Sc58 22%, H1 6% |
| up | 212 | 2.13 | 0.00 | 3.2 | Fe60 45%, Sc59 32%, Co62 6% |
| down | 207 | 0.03 | 1.00 | 3.2 | H32 54%, H35 9%, Cs96 5% |
| down | 208 | 0.93 | 0.00 | 1.2 | Fe61 90%, Sc58 4% |
| down | 209 | 1.06 | 0.00 | 1.2 | Fe61 91%, Sc58 5% |
| down | 210 | 1.67 | 0.00 | 3.4 | Fe60 48%, Sc59 23%, H53 6% |
| down | 211 | 1.87 | 0.00 | 3.6 | Fe60 47%, Sc59 22%, H40 7% |
| down | 212 | 1.99 | 0.00 | 3.2 | Fe61 48%, Sc58 29%, Co63 4% |

E_defect − E_perfect = −1088.3066 − (−1099.7685) = 11.462 eV.

With the second sampling of k the same atoms gave this.

```
   1 F= -.10883027E+04 E0= -.10883027E+04  d E =-.233478E-20  mag=     0.0000
```

There the difference is −1088.3028 − (−1099.7644) = 11.462 eV. The error bar is √(0.000² + 0.004²), which is rounded to 0.01 eV.

Against the pure elements, with E_F = 0, E_f = 11.462 + (−11.032) − (−3.397) = 3.83 ± 0.01 eV. It becomes 3.83 + (−0.92) − (−0.04) = 2.94 eV when fixed by the rival phases.

##### Charge −1

VASP printed this energy after each step of the relaxation, in eV, and then these last iterations.

```
   1 F= -.10842031E+04 E0= -.10842031E+04  d E =-.101820E-33  mag=     3.0000
   1 F= -.10850023E+04 E0= -.10850023E+04  d E =-.108500E+04  mag=     3.0000
   2 F= -.10855475E+04 E0= -.10855475E+04  d E =-.108555E+04  mag=     3.0000
   3 F= -.10861675E+04 E0= -.10861675E+04  d E =-.108617E+04  mag=     3.0000
   4 F= -.10864935E+04 E0= -.10864935E+04  d E =-.108649E+04  mag=     3.0000
   5 F= -.10870076E+04 E0= -.10870076E+04  d E =-.108701E+04  mag=     3.0000
   6 F= -.10872219E+04 E0= -.10872219E+04  d E =-.108722E+04  mag=     3.0000
   7 F= -.10875782E+04 E0= -.10875781E+04  d E =-.108758E+04  mag=     2.9994
   8 F= -.10872469E+04 E0= -.10872469E+04  d E =-.108725E+04  mag=     3.0000
   9 F= -.10878009E+04 E0= -.10878009E+04  d E =-.108780E+04  mag=     3.0000
  10 F= -.10878824E+04 E0= -.10878824E+04  d E =-.108788E+04  mag=     3.0000
  11 F= -.10879715E+04 E0= -.10879715E+04  d E =-.108797E+04  mag=     3.0000
  12 F= -.10879924E+04 E0= -.10879924E+04  d E =-.108799E+04  mag=     3.0000
  13 F= -.10880284E+04 E0= -.10880284E+04  d E =-.108803E+04  mag=     3.0000
  14 F= -.10880423E+04 E0= -.10880423E+04  d E =-.108804E+04  mag=     3.0000
  15 F= -.10880683E+04 E0= -.10880683E+04  d E =-.108807E+04  mag=     3.0000
  16 F= -.10881291E+04 E0= -.10881291E+04  d E =-.108813E+04  mag=     3.0000
  17 F= -.10881232E+04 E0= -.10881232E+04  d E =-.108812E+04  mag=     3.0000
  18 F= -.10882612E+04 E0= -.10882612E+04  d E =-.108826E+04  mag=     3.0000
  19 F= -.10882236E+04 E0= -.10882236E+04  d E =-.108822E+04  mag=     3.0000
  20 F= -.10883245E+04 E0= -.10883245E+04  d E =-.108832E+04  mag=     3.0000
  21 F= -.10883448E+04 E0= -.10883448E+04  d E =-.108834E+04  mag=     3.0000
  22 F= -.10883672E+04 E0= -.10883672E+04  d E =-.108837E+04  mag=     3.0000
  23 F= -.10883652E+04 E0= -.10883652E+04  d E =-.108837E+04  mag=     3.0000
  24 F= -.10883830E+04 E0= -.10883830E+04  d E =-.108838E+04  mag=     3.0000
  25 F= -.10883764E+04 E0= -.10883764E+04  d E =-.108838E+04  mag=     3.0000
  26 F= -.10883955E+04 E0= -.10883955E+04  d E =-.108840E+04  mag=     3.0000
  27 F= -.10883892E+04 E0= -.10883892E+04  d E =-.108839E+04  mag=     3.0000
  28 F= -.10884020E+04 E0= -.10884020E+04  d E =-.108840E+04  mag=     3.0000
  29 F= -.10883093E+04 E0= -.10883093E+04  d E =-.108831E+04  mag=     3.0000
  30 F= -.10884042E+04 E0= -.10884042E+04  d E =-.108840E+04  mag=     3.0000
  31 F= -.10883981E+04 E0= -.10883981E+04  d E =-.108840E+04  mag=     3.0000
  32 F= -.10884070E+04 E0= -.10884070E+04  d E =-.108841E+04  mag=     3.0000
  33 F= -.10883881E+04 E0= -.10883881E+04  d E =-.108839E+04  mag=     3.0000
  34 F= -.10884113E+04 E0= -.10884113E+04  d E =-.108841E+04  mag=     3.0000
  35 F= -.10883771E+04 E0= -.10883771E+04  d E =-.108838E+04  mag=     3.0000
  36 F= -.10884147E+04 E0= -.10884147E+04  d E =-.108841E+04  mag=     3.0000
  37 F= -.10884156E+04 E0= -.10884156E+04  d E =-.108842E+04  mag=     3.0000
  38 F= -.10884109E+04 E0= -.10884109E+04  d E =-.108841E+04  mag=     3.0000
  39 F= -.10884174E+04 E0= -.10884174E+04  d E =-.108842E+04  mag=     3.0000
  40 F= -.10884075E+04 E0= -.10884075E+04  d E =-.108841E+04  mag=     3.0000
  41 F= -.10884190E+04 E0= -.10884190E+04  d E =-.108842E+04  mag=     3.0000
  42 F= -.10882370E+04 E0= -.10882370E+04  d E =-.108824E+04  mag=     3.0000
  43 F= -.10884185E+04 E0= -.10884185E+04  d E =-.108842E+04  mag=     3.0000
   1 F= -.10884200E+04 E0= -.10884200E+04  d E =-.691461E-77  mag=     3.0000

       N       E                     dE             d eps       ncg     rms          rms(c)
DAV:   1    -0.108841998075E+04   -0.10884E+04   -0.51614E-04   536   0.578E-02    0.519E-02
DAV:   2    -0.108841998717E+04   -0.64217E-05   -0.73710E-05   496   0.302E-02    0.404E-02
DAV:   3    -0.108841998885E+04   -0.16830E-05   -0.25205E-05   496   0.171E-02
   1 F= -.10884200E+04 E0= -.10884200E+04  d E =-.691461E-77  mag=     3.0000

  free  energy   TOTEN  =     -1088.41998885 eV
  energy  without entropy=    -1088.41998885  energy(sigma->0) =    -1088.41998885
```

It started from the perfect crystal's positions, slightly shaken. In 45 steps F fell by 4.22 eV, E0 ended at −1088.4200 eV, and the largest force ended at 0.168 eV/Å. The cell's moment is 3.00 μB, against 2.00 without the defect. The relaxation and the second sampling of k took 215 min of wall time on 16 CPU cores.

Its atoms are H 1 to 57, Sc 58 to 59, Fe 60 to 61, Co 62 to 63, Ga 64 and Cs 65 to 96. These are the relaxed atoms nearest to the defect, and any others that moved far, with the moments that VASP found in their spheres.

| Atom | From the defect (Å) | Offset x, y, z (Å) | Moved (Å) | Moment (μB) |
|---|---|---|---|---|
| H57 (the defect's) | 0.00 | 0.00 0.00 0.00 | 1.21 | 0.00 |
| H32 | 0.78 | −0.25 0.54 −0.50 | 0.31 | 0.00 |
| H51 | 1.85 | 0.72 −1.38 1.00 | 0.33 | 0.00 |
| H36 | 2.42 | −1.90 −1.49 −0.08 | 1.21 | 0.00 |
| H45 | 2.50 | −2.29 −0.96 0.28 | 0.92 | 0.00 |
| Cs95 | 3.02 | 1.85 −1.55 −1.82 | 0.34 | 0.00 |
| Cs86 | 3.12 | 2.60 0.82 1.51 | 0.06 | 0.00 |
| H55 | 3.46 | 2.86 1.19 −1.55 | 0.15 | 0.00 |
| Cs94 | 3.48 | 0.16 3.47 −0.18 | 0.29 | 0.00 |
| H50 | 3.69 | −0.27 2.17 2.97 | 0.19 | 0.00 |
| Cs92 | 3.89 | −0.31 −0.96 3.76 | 0.21 | 0.00 |
| H46 | 4.11 | −2.72 2.75 −1.39 | 0.05 | 0.00 |
| H41 | 4.52 | 0.69 −4.23 −1.41 | 0.34 | 0.00 |
| Cs77 | 4.64 | 0.90 −4.29 1.54 | 0.29 | 0.00 |
| Cs81 | 4.68 | −4.17 0.30 −2.12 | 0.50 | 0.00 |
| Cs91 | 4.77 | −3.65 2.68 1.49 | 0.70 | 0.00 |
| Cs88 | 5.60 | −0.45 −3.79 −4.09 | 0.34 | 0.00 |

These pairs are much closer than any of their kind in the perfect crystal: H–H at 0.75 Å and H–H at 0.78 Å.

VASP's levels round the last filled one were these, in eV.

```
 spin component 1
 k-point     1 :       0.2300   -0.2720    0.4170
  band No.  band energies     occupation
    204      -0.1451      1.00000
    205      -0.0743      1.00000
    206       0.0328      1.00000
    207       0.0594      1.00000
    208       0.1027      1.00000
    209       1.7905      1.00000
    210       2.5711      0.00000
    211       2.6040      0.00000
    212       2.7104      0.00000
    213       2.8414      0.00000
    214       2.9013      0.00000
    215       2.9522      0.00000
 spin component 2
 k-point     1 :       0.2300   -0.2720    0.4170
  band No.  band energies     occupation
    201       0.0326      1.00000
    202       0.0505      1.00000
    203       0.0741      1.00000
    204       0.2119      1.00000
    205       1.1100      1.00000
    206       1.2233      1.00000
    207       2.5312      0.00000
    208       2.6553      0.00000
    209       2.7688      0.00000
    210       2.8486      0.00000
    211       2.8913      0.00000
    212       2.9530      0.00000
```

The mean potential at the atoms differs from the perfect cell's so that +0.051 eV is added to each, and the perfect cell's highest filled level, 0.297 eV, is taken away. The shares are from VASP's projections on the atoms.

| Spin | Band | Level (eV) | Filling | Atoms spanned | Largest shares |
|---|---|---|---|---|---|
| up | 209 | 1.54 | 1.00 | 2.4 | Fe60 63%, Sc59 11%, H29 5% |
| up | 210 | 2.32 | 0.00 | 4.7 | Fe61 28%, Sc58 27%, Co63 25% |
| down | 205 | 0.86 | 1.00 | 1.1 | Fe60 93%, Sc59 3% |
| down | 206 | 0.98 | 1.00 | 1.1 | Fe60 96% |
| down | 207 | 2.28 | 0.00 | 2.9 | Fe61 46%, Sc58 35%, Co63 11% |

VASP's potentials at the atoms were these, in eV.

```
       1 -36.1431       2 -36.1462       3 -34.5502       4 -37.5747       5 -34.5701
       6 -36.5101       7 -34.5121       8 -37.4586       9 -34.5164      10 -35.8286
      11 -36.5676      12 -36.2229      13 -34.3801      14 -34.3243      15 -36.5575
      16 -36.0024      17 -37.5874      18 -34.4746      19 -35.4497      20 -36.7499
      21 -35.4738      22 -34.5705      23 -37.6814      24 -36.1534      25 -36.0533
      26 -36.4112      27 -34.4852      28 -34.3387      29 -34.9139      30 -36.4558
      31 -34.4293      32 -38.9318      33 -34.4969      34 -36.0841      35 -34.5439
      36 -39.8838      37 -34.5693      38 -36.7085      39 -36.8304      40 -35.6299
      41 -34.3038      42 -34.2994      43 -36.8026      44 -36.7082      45 -39.9096
      46 -34.4502      47 -35.2583      48 -36.4109      49 -35.1687      50 -34.4048
      51 -34.2556      52 -36.3503      53 -35.2468      54 -36.1686      55 -34.4104
      56 -34.5146      57 -39.1439      58 -54.2620      59 -53.8492      60 -51.7478
      61 -52.6603      62 -91.4019      63 -91.6769      64 -74.0902      65 -56.4999
      66 -56.2775      67 -56.5181      68 -56.3601      69 -56.0269      70 -56.5319
      71 -55.9352      72 -56.5792      73 -56.2568      74 -56.3461      75 -56.3025
      76 -56.3079      77 -56.2983      78 -56.6419      79 -56.2279      80 -56.4285
      81 -56.5187      82 -56.4706      83 -56.4697      84 -56.3761      85 -56.0158
      86 -56.2432      87 -56.0132      88 -56.3588      89 -56.3216      90 -56.1073
      91 -56.2260      92 -56.2116      93 -56.4380      94 -56.4986      95 -55.9279
      96 -56.5198
```

The point-charge model gives +0.154 eV for the images. Beyond 6.05 Å the 59 far atoms' potentials differ from the model's by −0.048 V, with a scatter of 0.285 V. So E_corr = 0.154 − (−1)(−0.048) = +0.106 eV.

E_defect − E_perfect = −1088.4200 − (−1099.7685) = 11.349 eV.

With the second sampling of k the same atoms gave this.

```
   1 F= -.10884121E+04 E0= -.10884121E+04  d E =-.270797E-45  mag=     3.0000
```

There the difference is −1088.4121 − (−1099.7644) = 11.352 eV. The error bar is √(0.004² + 0.285² + 0.006²), which is rounded to 0.29 eV.

Against the pure elements, with E_F = 0, E_f = 11.349 + (0.106) + (−11.032) − (−3.397) + (−1)(0.310) = 3.51 ± 0.29 eV. It becomes 3.51 + (−0.92) − (−0.04) = 2.62 eV when fixed by the rival phases.

##### Charge −2

VASP printed this energy after each step of the relaxation, in eV, and then these last iterations.

```
   1 F= -.10827886E+04 E0= -.10827886E+04  d E =-.905294E-18  mag=     2.0015
   1 F= -.10838654E+04 E0= -.10838654E+04  d E =-.108387E+04  mag=     1.9985
   2 F= -.10842535E+04 E0= -.10842535E+04  d E =-.108425E+04  mag=     2.0003
   3 F= -.10844464E+04 E0= -.10844464E+04  d E =-.108445E+04  mag=     2.0019
   4 F= -.10846767E+04 E0= -.10846767E+04  d E =-.108468E+04  mag=     1.9996
   5 F= -.10848641E+04 E0= -.10848641E+04  d E =-.108486E+04  mag=     2.0002
   6 F= -.10852614E+04 E0= -.10852614E+04  d E =-.108526E+04  mag=     1.9995
   7 F= -.10856173E+04 E0= -.10856173E+04  d E =-.108562E+04  mag=     2.0001
   8 F= -.10855601E+04 E0= -.10855601E+04  d E =-.108556E+04  mag=     2.0006
   9 F= -.10858885E+04 E0= -.10858885E+04  d E =-.108589E+04  mag=     2.0004
  10 F= -.10861288E+04 E0= -.10861288E+04  d E =-.108613E+04  mag=     2.0003
  11 F= -.10862745E+04 E0= -.10862745E+04  d E =-.108627E+04  mag=     2.0000
  12 F= -.10863643E+04 E0= -.10863643E+04  d E =-.108636E+04  mag=     1.9995
  13 F= -.10864709E+04 E0= -.10864709E+04  d E =-.108647E+04  mag=     2.0001
  14 F= -.10865358E+04 E0= -.10865358E+04  d E =-.108654E+04  mag=     1.9998
  15 F= -.10866053E+04 E0= -.10866053E+04  d E =-.108661E+04  mag=     1.9998
  16 F= -.10866541E+04 E0= -.10866541E+04  d E =-.108665E+04  mag=     2.0005
  17 F= -.10866992E+04 E0= -.10866992E+04  d E =-.108670E+04  mag=     2.0001
  18 F= -.10867265E+04 E0= -.10867265E+04  d E =-.108673E+04  mag=     2.0003
  19 F= -.10867543E+04 E0= -.10867543E+04  d E =-.108675E+04  mag=     1.9996
  20 F= -.10867783E+04 E0= -.10867783E+04  d E =-.108678E+04  mag=     2.0000
  21 F= -.10867944E+04 E0= -.10867944E+04  d E =-.108679E+04  mag=     2.0003
  22 F= -.10868013E+04 E0= -.10868013E+04  d E =-.108680E+04  mag=     1.9999
  23 F= -.10868247E+04 E0= -.10868247E+04  d E =-.108682E+04  mag=     2.0001
  24 F= -.10868383E+04 E0= -.10868383E+04  d E =-.108684E+04  mag=     2.0000
  25 F= -.10868511E+04 E0= -.10868511E+04  d E =-.108685E+04  mag=     2.0002
  26 F= -.10868585E+04 E0= -.10868585E+04  d E =-.108686E+04  mag=     2.0000
  27 F= -.10868658E+04 E0= -.10868658E+04  d E =-.108687E+04  mag=     2.0000
  28 F= -.10868694E+04 E0= -.10868694E+04  d E =-.108687E+04  mag=     1.9999
  29 F= -.10868747E+04 E0= -.10868747E+04  d E =-.108687E+04  mag=     2.0001
  30 F= -.10868796E+04 E0= -.10868796E+04  d E =-.108688E+04  mag=     2.0001
  31 F= -.10868839E+04 E0= -.10868839E+04  d E =-.108688E+04  mag=     1.9999
  32 F= -.10868887E+04 E0= -.10868887E+04  d E =-.108689E+04  mag=     2.0000
  33 F= -.10868923E+04 E0= -.10868923E+04  d E =-.108689E+04  mag=     2.0001
  34 F= -.10868963E+04 E0= -.10868963E+04  d E =-.108690E+04  mag=     2.0002
  35 F= -.10868993E+04 E0= -.10868993E+04  d E =-.108690E+04  mag=     1.9999
  36 F= -.10869045E+04 E0= -.10869045E+04  d E =-.108690E+04  mag=     2.0002
  37 F= -.10869097E+04 E0= -.10869097E+04  d E =-.108691E+04  mag=     2.0000
  38 F= -.10869149E+04 E0= -.10869149E+04  d E =-.108691E+04  mag=     1.9999
  39 F= -.10869181E+04 E0= -.10869181E+04  d E =-.108692E+04  mag=     2.0001
  40 F= -.10869299E+04 E0= -.10869299E+04  d E =-.108693E+04  mag=     2.0000
  41 F= -.10869387E+04 E0= -.10869387E+04  d E =-.108694E+04  mag=     1.9999
  42 F= -.10869568E+04 E0= -.10869568E+04  d E =-.108696E+04  mag=     1.9999
  43 F= -.10869482E+04 E0= -.10869482E+04  d E =-.108695E+04  mag=     1.9999
  44 F= -.10869664E+04 E0= -.10869664E+04  d E =-.108697E+04  mag=     2.0000
  45 F= -.10869634E+04 E0= -.10869634E+04  d E =-.108696E+04  mag=     1.9999
  46 F= -.10869827E+04 E0= -.10869827E+04  d E =-.108698E+04  mag=     2.0001
  47 F= -.10869819E+04 E0= -.10869819E+04  d E =-.108698E+04  mag=     2.0004
  48 F= -.10869917E+04 E0= -.10869917E+04  d E =-.108699E+04  mag=     2.0000
  49 F= -.10869922E+04 E0= -.10869922E+04  d E =-.108699E+04  mag=     2.0000
  50 F= -.10869996E+04 E0= -.10869996E+04  d E =-.108700E+04  mag=     1.9999
  51 F= -.10870060E+04 E0= -.10870060E+04  d E =-.108701E+04  mag=     1.9999
  52 F= -.10870139E+04 E0= -.10870139E+04  d E =-.108701E+04  mag=     2.0000
  53 F= -.10870240E+04 E0= -.10870240E+04  d E =-.108702E+04  mag=     2.0000
  54 F= -.10870337E+04 E0= -.10870337E+04  d E =-.108703E+04  mag=     2.0001
  55 F= -.10870426E+04 E0= -.10870426E+04  d E =-.108704E+04  mag=     1.9999
  56 F= -.10870521E+04 E0= -.10870521E+04  d E =-.108705E+04  mag=     2.0001
  57 F= -.10870585E+04 E0= -.10870585E+04  d E =-.108706E+04  mag=     1.9999
  58 F= -.10870634E+04 E0= -.10870634E+04  d E =-.108706E+04  mag=     1.9999
  59 F= -.10870697E+04 E0= -.10870697E+04  d E =-.108707E+04  mag=     2.0000
   1 F= -.10870698E+04 E0= -.10870698E+04  d E =-.546559E-16  mag=     2.0000

       N       E                     dE             d eps       ncg     rms          rms(c)
DAV:   1    -0.108706981757E+04   -0.10871E+04   -0.55609E-04   696   0.107E-01    0.326E-02
DAV:   2    -0.108706983328E+04   -0.15718E-04   -0.40937E-04   600   0.711E-02    0.197E-02
DAV:   3    -0.108706983330E+04   -0.14075E-07   -0.63164E-05   496   0.435E-02    0.157E-02
DAV:   4    -0.108706982730E+04    0.59952E-05   -0.18230E-05   496   0.205E-02
   1 F= -.10870698E+04 E0= -.10870698E+04  d E =-.546559E-16  mag=     2.0000

  free  energy   TOTEN  =     -1087.06982730 eV
  energy  without entropy=    -1087.06982730  energy(sigma->0) =    -1087.06982730
```

It started from the perfect crystal's positions, slightly shaken. In 61 steps F fell by 4.28 eV, E0 ended at −1087.0698 eV, and the largest force ended at 0.081 eV/Å. The cell's moment is 2.00 μB, against 2.00 without the defect. The relaxation and the second sampling of k took 104 min of wall time on 16 CPU cores.

Its atoms are H 1 to 57, Sc 58 to 59, Fe 60 to 61, Co 62 to 63, Ga 64 and Cs 65 to 96. These are the relaxed atoms nearest to the defect, and any others that moved far, with the moments that VASP found in their spheres.

| Atom | From the defect (Å) | Offset x, y, z (Å) | Moved (Å) | Moment (μB) |
|---|---|---|---|---|
| H57 (the defect's) | 0.00 | 0.00 0.00 0.00 | 1.87 | 0.00 |
| H36 | 0.76 | −0.17 −0.59 −0.45 | 1.25 | 0.00 |
| H45 | 2.10 | 0.47 1.44 1.46 | 1.37 | 0.00 |
| Cs81 | 2.98 | −1.38 2.41 −1.08 | 1.25 | 0.00 |
| Cs77 | 3.01 | 1.67 −1.62 1.91 | 0.58 | 0.00 |
| H41 | 3.09 | 2.28 −1.84 −1.00 | 0.23 | 0.00 |
| Cs84 | 3.20 | −2.43 −0.22 2.07 | 0.23 | 0.00 |
| H56 | 3.48 | −3.36 0.12 −0.92 | 0.29 | 0.00 |
| Cs88 | 3.72 | 0.85 −1.27 −3.39 | 0.19 | 0.00 |
| Cs95 | 3.77 | 3.41 0.90 −1.33 | 0.17 | 0.00 |
| H32 | 3.97 | 1.27 3.19 −2.00 | 1.71 | 0.00 |
| H14 | 4.32 | 0.04 −4.12 1.30 | 0.49 | 0.00 |
| H9 | 4.46 | −0.34 −1.24 4.27 | 0.35 | 0.00 |
| H51 | 4.59 | 4.33 −0.46 1.46 | 3.08 | 0.00 |
| Cs92 | 4.96 | 1.06 1.32 4.66 | 0.43 | 0.00 |
| Cs91 | 4.99 | −0.85 4.32 2.34 | 1.19 | 0.00 |
| Cs86 | 5.03 | 3.73 2.65 2.10 | 0.88 | 0.00 |
| H46 | 5.56 | −1.54 5.31 −0.53 | 0.48 | 0.00 |
| Cs78 | 5.72 | −2.52 −5.14 0.08 | 0.38 | 0.00 |
| H49 | 5.75 | −1.80 2.10 5.04 | 0.37 | 0.00 |
| Cs73 | 5.81 | 5.19 −2.52 −0.67 | 0.90 | 0.00 |
| Cs94 | 5.88 | 2.00 5.53 −0.21 | 0.68 | 0.00 |
| H55 | 5.91 | 4.55 3.68 −0.85 | 0.39 | 0.00 |
| H50 | 6.00 | 1.60 4.11 4.07 | 1.00 | 0.00 |

These pairs are much closer than any of their kind in the perfect crystal: H–H at 0.76 Å.

VASP's levels round the last filled one were these, in eV.

```
 spin component 1
 k-point     1 :       0.2300   -0.2720    0.4170
  band No.  band energies     occupation
    204      -0.1721      1.00000
    205      -0.1587      1.00000
    206      -0.1369      1.00000
    207      -0.1074      1.00000
    208      -0.0674      1.00000
    209      -0.0340      1.00000
    210       2.4765      0.00000
    211       2.5339      0.00000
    212       2.5742      0.00000
    213       2.6696      0.00000
    214       2.8231      0.00000
    215       2.8995      0.00000
 spin component 2
 k-point     1 :       0.2300   -0.2720    0.4170
  band No.  band energies     occupation
    202      -0.0858      1.00000
    203      -0.0415      1.00000
    204      -0.0310      1.00000
    205       0.0317      1.00000
    206       0.1172      1.00000
    207       0.1601      1.00000
    208       2.4107      0.00000
    209       2.4851      0.00000
    210       2.6191      0.00000
    211       2.6484      0.00000
    212       2.7170      0.00000
    213       2.8391      0.00000
```

The mean potential at the atoms differs from the perfect cell's so that +0.037 eV is added to each, and the perfect cell's highest filled level, 0.297 eV, is taken away. The shares are from VASP's projections on the atoms.

| Spin | Band | Level (eV) | Filling | Atoms spanned | Largest shares |
|---|---|---|---|---|---|
| up | 209 | −0.29 | 1.00 | 8.6 | H28 23%, H51 21%, H32 10% |
| up | 210 | 2.22 | 0.00 | 6 | Fe60 27%, Sc59 25%, Co62 17% |
| down | 207 | −0.10 | 1.00 | 1.1 | Fe61 93% |
| down | 208 | 2.15 | 0.00 | 2.5 | Fe60 58%, Sc59 26%, Co62 6% |

VASP's potentials at the atoms were these, in eV.

```
       1 -36.1693       2 -36.3909       3 -34.5004       4 -37.5753       5 -34.5327
       6 -36.5096       7 -34.4459       8 -37.5063       9 -34.5299      10 -36.8108
      11 -36.8677      12 -36.3011      13 -34.3597      14 -34.3438      15 -36.7168
      16 -36.8026      17 -37.6138      18 -34.5209      19 -35.4856      20 -36.7477
      21 -35.5193      22 -34.5526      23 -37.7481      24 -36.2900      25 -36.1335
      26 -36.3434      27 -34.4584      28 -34.2020      29 -36.2955      30 -36.4694
      31 -34.5020      32 -34.1580      33 -34.3963      34 -36.5690      35 -34.4494
      36 -39.6447      37 -34.5649      38 -36.8118      39 -36.7151      40 -36.3644
      41 -34.3303      42 -34.2676      43 -36.8133      44 -36.7347      45 -34.6656
      46 -34.4965      47 -35.5550      48 -36.7287      49 -35.5271      50 -34.3702
      51 -34.1189      52 -36.3587      53 -36.1584      54 -36.3788      55 -34.4343
      56 -34.4852      57 -39.8053      58 -54.2586      59 -54.3483      60 -52.7504
      61 -52.6899      62 -91.6083      63 -91.6533      64 -74.1349      65 -56.3314
      66 -56.1659      67 -56.4574      68 -56.2365      69 -56.0009      70 -56.5949
      71 -56.1461      72 -56.4557      73 -56.1504      74 -56.3089      75 -56.3651
      76 -56.4444      77 -56.2983      78 -56.3994      79 -56.2689      80 -56.5616
      81 -56.2232      82 -56.4188      83 -56.4819      84 -56.5706      85 -55.7516
      86 -56.4806      87 -56.0897      88 -56.6322      89 -56.2852      90 -56.2035
      91 -56.4370      92 -56.0639      93 -56.5546      94 -56.4080      95 -56.0751
      96 -56.4304
```

H51, 4.6 Å away, lies 3.4 V from the far atoms' median. So the alignment leaves out H28, Cs68 and Cs83. H32, 4.0 Å away, lies 3.2 V from the far atoms' median. So the alignment leaves out Cs90 and Cs96.

The point-charge model gives +0.616 eV for the images. Beyond 6.05 Å the 54 remaining far atoms' potentials differ from the model's by +0.016 V, with a scatter of 0.107 V. So E_corr = 0.616 − (−2)(0.016) = +0.648 eV.

E_defect − E_perfect = −1087.0698 − (−1099.7685) = 12.699 eV.

With the second sampling of k the same atoms gave this.

```
   1 F= -.10870622E+04 E0= -.10870622E+04  d E =-.930864E-15  mag=     2.0002
```

There the difference is −1087.0621 − (−1099.7644) = 12.702 eV. The error bar is √(0.004² + 0.215² + 0.044²), which is rounded to 0.22 eV.

Against the pure elements, with E_F = 0, E_f = 12.699 + (0.648) + (−11.032) − (−3.397) + (−2)(0.310) = 5.09 ± 0.22 eV. It becomes 5.09 + (−0.92) − (−0.04) = 4.20 eV when fixed by the rival phases.

##### Its transition levels

Its lowest states cross where E_F = (5.09 − (3.51))/1 = 1.58 eV, from −1 to −2.

#### The H-on-Fe antisite, on site Fe1

##### Charge +1

VASP printed this energy after each step of the relaxation, in eV, and then these last iterations.

```
   1 F= -.10834120E+04 E0= -.10834120E+04  d E =-.373205E-09  mag=     4.0000
   1 F= -.10839167E+04 E0= -.10839167E+04  d E =-.108392E+04  mag=     4.0000
   2 F= -.10844692E+04 E0= -.10844692E+04  d E =-.108447E+04  mag=     4.0000
   3 F= -.10852085E+04 E0= -.10852085E+04  d E =-.108521E+04  mag=     4.0000
   4 F= -.10855958E+04 E0= -.10855927E+04  d E =-.108560E+04  mag=     3.7303
   5 F= -.10865855E+04 E0= -.10865809E+04  d E =-.108659E+04  mag=     2.0000
   6 F= -.10869310E+04 E0= -.10869303E+04  d E =-.108693E+04  mag=     2.0000
   7 F= -.10869706E+04 E0= -.10869690E+04  d E =-.108697E+04  mag=     2.0000
   8 F= -.10881214E+04 E0= -.10881214E+04  d E =-.108812E+04  mag=     2.0000
   9 F= -.10880922E+04 E0= -.10880922E+04  d E =-.108809E+04  mag=     2.0000
  10 F= -.10883116E+04 E0= -.10883116E+04  d E =-.108831E+04  mag=     2.0000
  11 F= -.10885210E+04 E0= -.10885210E+04  d E =-.108852E+04  mag=     2.0000
  12 F= -.10882145E+04 E0= -.10882145E+04  d E =-.108821E+04  mag=     2.0000
  13 F= -.10886319E+04 E0= -.10886319E+04  d E =-.108863E+04  mag=     2.0000
  14 F= -.10887442E+04 E0= -.10887442E+04  d E =-.108874E+04  mag=     2.0000
  15 F= -.10889805E+04 E0= -.10889805E+04  d E =-.108898E+04  mag=     2.0000
  16 F= -.10890047E+04 E0= -.10890047E+04  d E =-.108900E+04  mag=     2.0000
  17 F= -.10892082E+04 E0= -.10892082E+04  d E =-.108921E+04  mag=     2.0000
  18 F= -.10892834E+04 E0= -.10892834E+04  d E =-.108928E+04  mag=     2.0000
  19 F= -.10892622E+04 E0= -.10892622E+04  d E =-.108926E+04  mag=     2.0000
  20 F= -.10893727E+04 E0= -.10893727E+04  d E =-.108937E+04  mag=     2.0000
  21 F= -.10893939E+04 E0= -.10893939E+04  d E =-.108939E+04  mag=     2.0000
  22 F= -.10894364E+04 E0= -.10894364E+04  d E =-.108944E+04  mag=     2.0000
  23 F= -.10894562E+04 E0= -.10894562E+04  d E =-.108946E+04  mag=     2.0000
  24 F= -.10894828E+04 E0= -.10894828E+04  d E =-.108948E+04  mag=     2.0000
  25 F= -.10894840E+04 E0= -.10894840E+04  d E =-.108948E+04  mag=     2.0000
  26 F= -.10895063E+04 E0= -.10895063E+04  d E =-.108951E+04  mag=     2.0000
  27 F= -.10895119E+04 E0= -.10895119E+04  d E =-.108951E+04  mag=     2.0000
  28 F= -.10895399E+04 E0= -.10895399E+04  d E =-.108954E+04  mag=     2.0000
  29 F= -.10895417E+04 E0= -.10895417E+04  d E =-.108954E+04  mag=     2.0000
  30 F= -.10895659E+04 E0= -.10895659E+04  d E =-.108957E+04  mag=     2.0000
  31 F= -.10895669E+04 E0= -.10895669E+04  d E =-.108957E+04  mag=     2.0000
  32 F= -.10895858E+04 E0= -.10895858E+04  d E =-.108959E+04  mag=     2.0000
  33 F= -.10895788E+04 E0= -.10895788E+04  d E =-.108958E+04  mag=     2.0000
  34 F= -.10896020E+04 E0= -.10896020E+04  d E =-.108960E+04  mag=     2.0000
  35 F= -.10895907E+04 E0= -.10895907E+04  d E =-.108959E+04  mag=     2.0000
  36 F= -.10896226E+04 E0= -.10896226E+04  d E =-.108962E+04  mag=     2.0000
  37 F= -.10895831E+04 E0= -.10895831E+04  d E =-.108958E+04  mag=     2.0000
  38 F= -.10896378E+04 E0= -.10896378E+04  d E =-.108964E+04  mag=     2.0000
  39 F= -.10896417E+04 E0= -.10896417E+04  d E =-.108964E+04  mag=     2.0000
  40 F= -.10896524E+04 E0= -.10896524E+04  d E =-.108965E+04  mag=     2.0000
  41 F= -.10896548E+04 E0= -.10896548E+04  d E =-.108965E+04  mag=     2.0000
  42 F= -.10896680E+04 E0= -.10896680E+04  d E =-.108967E+04  mag=     2.0000
  43 F= -.10896695E+04 E0= -.10896695E+04  d E =-.108967E+04  mag=     2.0000
  44 F= -.10896788E+04 E0= -.10896788E+04  d E =-.108968E+04  mag=     2.0000
  45 F= -.10896824E+04 E0= -.10896824E+04  d E =-.108968E+04  mag=     2.0000
  46 F= -.10896905E+04 E0= -.10896905E+04  d E =-.108969E+04  mag=     2.0000
  47 F= -.10896692E+04 E0= -.10896692E+04  d E =-.108967E+04  mag=     2.0000
  48 F= -.10896959E+04 E0= -.10896959E+04  d E =-.108970E+04  mag=     2.0000
  49 F= -.10896973E+04 E0= -.10896973E+04  d E =-.108970E+04  mag=     2.0000
  50 F= -.10896958E+04 E0= -.10896958E+04  d E =-.108970E+04  mag=     2.0000
  51 F= -.10897024E+04 E0= -.10897024E+04  d E =-.108970E+04  mag=     2.0000
  52 F= -.10897018E+04 E0= -.10897018E+04  d E =-.108970E+04  mag=     2.0000
  53 F= -.10897065E+04 E0= -.10897065E+04  d E =-.108971E+04  mag=     2.0000
  54 F= -.10897059E+04 E0= -.10897059E+04  d E =-.108971E+04  mag=     2.0000
  55 F= -.10897022E+04 E0= -.10897022E+04  d E =-.108970E+04  mag=     2.0000
  56 F= -.10897105E+04 E0= -.10897105E+04  d E =-.108971E+04  mag=     2.0000
  57 F= -.10896343E+04 E0= -.10896343E+04  d E =-.108963E+04  mag=     2.0000
  58 F= -.10897122E+04 E0= -.10897122E+04  d E =-.108971E+04  mag=     2.0000
  59 F= -.10897081E+04 E0= -.10897081E+04  d E =-.108971E+04  mag=     2.0000
   1 F= -.10897089E+04 E0= -.10897089E+04  d E =-.267397E-13  mag=     2.0000

       N       E                     dE             d eps       ncg     rms          rms(c)
DAV:   1    -0.108970892959E+04   -0.10897E+04   -0.75989E-05   496   0.342E-02    0.183E-02
DAV:   2    -0.108970893219E+04   -0.25950E-05   -0.27259E-05   496   0.181E-02    0.153E-02
DAV:   3    -0.108970893323E+04   -0.10444E-05   -0.11311E-05   448   0.119E-02
   1 F= -.10897089E+04 E0= -.10897089E+04  d E =-.267397E-13  mag=     2.0000

  free  energy   TOTEN  =     -1089.70893323 eV
  energy  without entropy=    -1089.70893323  energy(sigma->0) =    -1089.70893323
```

It started from the perfect crystal's positions, slightly shaken. In 61 steps F fell by 6.30 eV, E0 ended at −1089.7089 eV, and the largest force ended at 0.237 eV/Å. The cell's moment is 2.00 μB, against 2.00 without the defect. The relaxation and the second sampling of k took 244 min of wall time on 16 CPU cores.

Its atoms are H 1 to 57, Sc 58 to 59, Fe 60, Co 61 to 62, Ga 63 to 64 and Cs 65 to 96. These are the relaxed atoms nearest to the defect, and any others that moved far, with the moments that VASP found in their spheres.

| Atom | From the defect (Å) | Offset x, y, z (Å) | Moved (Å) | Moment (μB) |
|---|---|---|---|---|
| H57 (the defect's) | 0.00 | 0.00 0.00 0.00 | 1.69 | 0.02 |
| H6 | 0.79 | 0.50 −0.29 0.55 | 0.31 | 0.00 |
| H38 | 2.19 | −1.14 1.57 1.03 | 0.54 | 0.00 |
| H25 | 2.29 | −1.72 −1.41 0.52 | 0.31 | 0.01 |
| Sc58 | 2.31 | 0.80 1.97 0.91 | 0.31 | 0.10 |
| H1 | 2.34 | −1.45 −1.36 1.24 | 1.57 | 0.00 |
| H19 | 2.38 | 1.19 1.79 −1.03 | 0.16 | 0.00 |
| H12 | 2.78 | 0.25 0.62 2.69 | 2.41 | 0.00 |
| H21 | 3.04 | 2.48 1.06 1.39 | 0.38 | 0.00 |
| Cs68 | 3.09 | 2.03 −1.28 −1.95 | 0.09 | 0.00 |
| H44 | 3.31 | 0.78 1.11 3.02 | 0.85 | 0.02 |
| Cs86 | 3.67 | −1.46 2.70 −2.00 | 0.26 | 0.01 |
| H39 | 3.85 | −0.13 3.80 0.62 | 0.28 | 0.00 |
| Cs74 | 4.23 | 2.74 −1.56 2.82 | 0.15 | 0.01 |
| H33 | 4.41 | −0.04 −3.79 −2.27 | 0.37 | 0.00 |
| Cs72 | 5.10 | −2.00 3.16 3.46 | 0.37 | 0.00 |
| Cs87 | 5.36 | −1.47 −0.38 5.13 | 0.35 | 0.01 |
| Cs96 | 5.43 | −3.58 −3.02 2.76 | 0.42 | 0.00 |
| H31 | 5.78 | −4.42 0.27 3.72 | 0.31 | 0.00 |
| H50 | 5.93 | −4.45 3.90 −0.46 | 0.39 | 0.00 |
| H8 | 6.20 | 4.54 −0.67 −4.16 | 0.40 | 0.00 |
| Cs89 | 6.33 | 2.50 1.42 5.64 | 0.61 | 0.00 |
| H42 | 6.40 | −1.32 5.69 −2.61 | 0.43 | 0.00 |
| H45 | 6.65 | −5.93 1.52 −2.61 | 0.44 | 0.00 |

These pairs are much closer than any of their kind in the perfect crystal: H–H at 0.77 Å, H–H at 0.79 Å and H–H at 0.79 Å.

VASP's levels round the last filled one were these, in eV.

```
 spin component 1
 k-point     1 :       0.2300   -0.2720    0.4170
  band No.  band energies     occupation
    205      -0.0513      1.00000
    206      -0.0455      1.00000
    207      -0.0291      1.00000
    208      -0.0089      1.00000
    209       0.0565      1.00000
    210       1.6875      1.00000
    211       2.5950      0.00000
    212       2.7153      0.00000
    213       2.7712      0.00000
    214       2.8550      0.00000
    215       2.9378      0.00000
    216       3.0421      0.00000
 spin component 2
 k-point     1 :       0.2300   -0.2720    0.4170
  band No.  band energies     occupation
    203      -0.0318      1.00000
    204      -0.0244      1.00000
    205      -0.0081      1.00000
    206       0.0578      1.00000
    207       0.2227      1.00000
    208       0.3880      1.00000
    209       2.3082      0.00000
    210       2.6714      0.00000
    211       2.8041      0.00000
    212       2.8519      0.00000
    213       2.9304      0.00000
    214       2.9684      0.00000
```

The mean potential at the atoms differs from the perfect cell's so that +0.156 eV is added to each, and the perfect cell's highest filled level, 0.297 eV, is taken away. The shares are from VASP's projections on the atoms.

| Spin | Band | Level (eV) | Filling | Atoms spanned | Largest shares |
|---|---|---|---|---|---|
| up | 210 | 1.55 | 1.00 | 6.3 | Sc58 35%, Co62 10%, H57 7% |
| up | 211 | 2.45 | 0.00 | 3.6 | Sc58 50%, Co62 11%, Co61 8% |
| down | 208 | 0.25 | 1.00 | 1.1 | Fe60 94% |
| down | 209 | 2.17 | 0.00 | 4.3 | Sc58 45%, Co62 15%, H57 4% |

VASP's potentials at the atoms were these, in eV.

```
       1 -39.6198       2 -36.2707       3 -34.4057       4 -37.5030       5 -34.3594
       6 -39.5337       7 -34.4336       8 -37.4043       9 -34.3753      10 -36.5524
      11 -36.5877      12 -39.9958      13 -34.2635      14 -34.1527      15 -36.6122
      16 -36.5290      17 -37.5208      18 -34.3168      19 -35.3431      20 -36.6623
      21 -35.3833      22 -34.2714      23 -37.5884      24 -36.1454      25 -39.5901
      26 -36.2513      27 -34.2943      28 -34.2342      29 -35.9907      30 -36.2232
      31 -34.4478      32 -37.3627      33 -34.3887      34 -36.2644      35 -34.3098
      36 -37.1970      37 -34.4379      38 -35.4194      39 -36.7358      40 -36.0474
      41 -34.1259      42 -34.2837      43 -36.7219      44 -39.9596      45 -37.3629
      46 -34.2759      47 -35.2792      48 -36.5030      49 -35.3394      50 -34.3081
      51 -37.4702      52 -36.1578      53 -35.8395      54 -36.2219      55 -34.3018
      56 -34.2409      57 -39.5148      58 -54.1360      59 -54.1065      60 -52.4873
      61 -91.4888      62 -91.5130      63 -74.0053      64 -73.8718      65 -56.2096
      66 -56.2688      67 -56.3055      68 -56.3823      69 -55.7974      70 -56.2973
      71 -55.8188      72 -56.5850      73 -56.1246      74 -56.4140      75 -56.1798
      76 -56.1208      77 -56.2981      78 -56.4276      79 -56.0301      80 -56.3621
      81 -56.2291      82 -56.3434      83 -56.5481      84 -56.2152      85 -55.8483
      86 -56.3843      87 -56.1021      88 -56.1931      89 -56.0918      90 -56.1748
      91 -56.0716      92 -56.3688      93 -56.4863      94 -56.4028      95 -56.0148
      96 -56.6360
```

The point-charge model gives +0.154 eV for the images. Beyond 6.05 Å the 55 far atoms' potentials differ from the model's by +0.014 V, with a scatter of 0.054 V. So E_corr = 0.154 − (+1)(0.014) = +0.141 eV.

E_defect − E_perfect = −1089.7089 − (−1099.7685) = 10.060 eV.

With the second sampling of k the same atoms gave this.

```
   1 F= -.10897082E+04 E0= -.10897082E+04  d E =-.900476E-17  mag=     2.0000
```

There the difference is −1089.7082 − (−1099.7644) = 10.056 eV. The error bar is √(0.003² + 0.054² + 0.009²), which is rounded to 0.06 eV.

Against the pure elements, with E_F = 0, E_f = 10.060 + (0.141) + (−13.072) − (−3.397) + (+1)(0.310) = 0.84 ± 0.06 eV. It becomes 0.84 + (0.02) − (−0.04) = 0.89 eV when fixed by the rival phases.

##### Charge 0

VASP printed this energy after each step of the relaxation, in eV, and then these last iterations.

```
   1 F= -.10838236E+04 E0= -.10838236E+04  d E =-.108198E-17  mag=     1.0006
   1 F= -.10848815E+04 E0= -.10848815E+04  d E =-.108488E+04  mag=     1.0001
   2 F= -.10857118E+04 E0= -.10857118E+04  d E =-.108571E+04  mag=     1.0000
   3 F= -.10863665E+04 E0= -.10863665E+04  d E =-.108637E+04  mag=     1.0000
   4 F= -.10867501E+04 E0= -.10867501E+04  d E =-.108675E+04  mag=     1.0000
   5 F= -.10872625E+04 E0= -.10872625E+04  d E =-.108726E+04  mag=     0.9999
   6 F= -.10876369E+04 E0= -.10876369E+04  d E =-.108764E+04  mag=     0.9999
   7 F= -.10879055E+04 E0= -.10879055E+04  d E =-.108791E+04  mag=     1.0001
   8 F= -.10881949E+04 E0= -.10881949E+04  d E =-.108819E+04  mag=     1.0000
   9 F= -.10883952E+04 E0= -.10883952E+04  d E =-.108840E+04  mag=     1.0001
  10 F= -.10884167E+04 E0= -.10884167E+04  d E =-.108842E+04  mag=     0.9999
  11 F= -.10887131E+04 E0= -.10887131E+04  d E =-.108871E+04  mag=     1.0001
  12 F= -.10887145E+04 E0= -.10887145E+04  d E =-.108871E+04  mag=     1.0000
  13 F= -.10888227E+04 E0= -.10888227E+04  d E =-.108882E+04  mag=     1.0000
  14 F= -.10887546E+04 E0= -.10887546E+04  d E =-.108875E+04  mag=     1.0000
  15 F= -.10888589E+04 E0= -.10888589E+04  d E =-.108886E+04  mag=     1.0000
  16 F= -.10888892E+04 E0= -.10888892E+04  d E =-.108889E+04  mag=     0.9999
  17 F= -.10889075E+04 E0= -.10889075E+04  d E =-.108891E+04  mag=     1.0000
  18 F= -.10889270E+04 E0= -.10889270E+04  d E =-.108893E+04  mag=     1.0000
  19 F= -.10889473E+04 E0= -.10889473E+04  d E =-.108895E+04  mag=     1.0000
  20 F= -.10889652E+04 E0= -.10889652E+04  d E =-.108897E+04  mag=     1.0000
  21 F= -.10889738E+04 E0= -.10889738E+04  d E =-.108897E+04  mag=     1.0000
  22 F= -.10889873E+04 E0= -.10889873E+04  d E =-.108899E+04  mag=     1.0000
  23 F= -.10889952E+04 E0= -.10889952E+04  d E =-.108900E+04  mag=     1.0000
  24 F= -.10890022E+04 E0= -.10890022E+04  d E =-.108900E+04  mag=     1.0000
  25 F= -.10890094E+04 E0= -.10890094E+04  d E =-.108901E+04  mag=     0.9999
  26 F= -.10890160E+04 E0= -.10890160E+04  d E =-.108902E+04  mag=     1.0000
  27 F= -.10890223E+04 E0= -.10890223E+04  d E =-.108902E+04  mag=     1.0000
  28 F= -.10890261E+04 E0= -.10890261E+04  d E =-.108903E+04  mag=     1.0000
  29 F= -.10890299E+04 E0= -.10890299E+04  d E =-.108903E+04  mag=     1.0000
  30 F= -.10890317E+04 E0= -.10890317E+04  d E =-.108903E+04  mag=     1.0000
  31 F= -.10890352E+04 E0= -.10890352E+04  d E =-.108904E+04  mag=     1.0000
  32 F= -.10890360E+04 E0= -.10890360E+04  d E =-.108904E+04  mag=     1.0001
  33 F= -.10890376E+04 E0= -.10890376E+04  d E =-.108904E+04  mag=     1.0000
  34 F= -.10890378E+04 E0= -.10890378E+04  d E =-.108904E+04  mag=     1.0000
  35 F= -.10890396E+04 E0= -.10890396E+04  d E =-.108904E+04  mag=     1.0000
   1 F= -.10890408E+04 E0= -.10890408E+04  d E =-.490042E-11  mag=     1.0000
   1 F= -.10888450E+04 E0= -.10888450E+04  d E =-.120418E-76  mag=     1.0000
   1 F= -.10890375E+04 E0= -.10890375E+04  d E =-.385940E-13  mag=     1.0000

       N       E                     dE             d eps       ncg     rms          rms(c)
...
DAV:  13    -0.108903998162E+04   -0.50356E-02   -0.69977E-02  1040   0.622E-01    0.355E-01
DAV:  14    -0.108903990656E+04    0.75068E-04   -0.59060E-03  1200   0.188E-01    0.307E-01
DAV:  15    -0.108903868934E+04    0.12172E-02   -0.58456E-04   728   0.111E-01    0.234E-01
DAV:  16    -0.108903718137E+04    0.15080E-02   -0.81433E-03   944   0.258E-01    0.757E-02
DAV:  17    -0.108903752150E+04   -0.34013E-03   -0.45105E-03  1096   0.161E-01    0.797E-02
DAV:  18    -0.108903748860E+04    0.32906E-04   -0.16982E-04   544   0.430E-02
   1 F= -.10890375E+04 E0= -.10890375E+04  d E =-.385940E-13  mag=     1.0000

  free  energy   TOTEN  =     -1089.03748860 eV
  energy  without entropy=    -1089.03748860  energy(sigma->0) =    -1089.03748860
```

It started from PET-MAD's structure, slightly shaken. In 39 steps F fell by 5.21 eV, E0 ended at −1089.0375 eV, and the largest force ended at 0.075 eV/Å. The cell's moment is 1.00 μB, against 2.00 without the defect. The relaxation and the second sampling of k took 76 min of wall time on 16 CPU cores.

Its atoms are H 1 to 57, Sc 58 to 59, Fe 60, Co 61 to 62, Ga 63 to 64 and Cs 65 to 96. These are the relaxed atoms nearest to the defect, and any others that moved far, with the moments that VASP found in their spheres.

| Atom | From the defect (Å) | Offset x, y, z (Å) | Moved (Å) | Moment (μB) |
|---|---|---|---|---|
| H57 (the defect's) | 0.00 | 0.00 0.00 0.00 | 1.05 | 0.00 |
| H6 | 0.77 | 0.51 0.13 −0.56 | 0.56 | 0.00 |
| H12 | 2.20 | 0.27 1.11 1.88 | 2.75 | 0.00 |
| Sc58 | 2.30 | 0.63 2.19 0.25 | 0.43 | 0.00 |
| H38 | 2.33 | −1.34 1.91 −0.02 | 0.73 | 0.00 |
| H44 | 2.54 | −0.98 −1.97 1.27 | 2.93 | 0.00 |
| H25 | 2.61 | −1.90 −1.77 −0.16 | 0.73 | 0.00 |
| H19 | 2.68 | 0.85 1.86 −1.73 | 0.29 | 0.00 |
| H21 | 2.83 | 2.45 1.36 0.41 | 0.30 | 0.00 |
| H1 | 3.00 | −0.61 −2.21 1.93 | 0.83 | 0.00 |
| Cs74 | 3.19 | 2.35 −1.30 1.71 | 0.25 | 0.00 |
| Cs68 | 3.61 | 1.82 −1.15 −2.89 | 0.10 | 0.00 |
| H39 | 4.05 | −0.24 4.05 −0.07 | 0.42 | 0.00 |
| H43 | 4.13 | 0.84 3.59 1.86 | 0.35 | 0.00 |
| Cs83 | 4.25 | −0.21 −4.23 −0.35 | 0.32 | 0.00 |
| Cs87 | 4.35 | −1.52 −0.24 4.07 | 0.32 | 0.00 |
| Cs72 | 4.66 | −2.10 3.30 2.55 | 0.41 | 0.00 |
| Co62 | 4.88 | 0.83 4.75 0.80 | 0.34 | 0.00 |
| Cs96 | 5.04 | −3.70 −2.95 1.75 | 0.36 | 0.00 |
| H26 | 5.69 | −0.29 5.46 1.57 | 0.35 | 0.00 |
| H52 | 5.98 | 0.84 5.91 −0.21 | 0.36 | 0.00 |
| H30 | 6.08 | 1.85 5.55 1.65 | 0.32 | 0.00 |

These pairs are much closer than any of their kind in the perfect crystal: H–H at 0.77 Å and H–H at 0.79 Å.

VASP's levels round the last filled one were these, in eV.

```
 spin component 1
 k-point     1 :       0.2300   -0.2720    0.4170
  band No.  band energies     occupation
    205      -0.1242      1.00000
    206      -0.1096      1.00000
    207      -0.0950      1.00000
    208      -0.0255      1.00000
    209      -0.0167      1.00000
    210      -0.0053      1.00000
    211       2.6580      0.00000
    212       2.7013      0.00000
    213       2.8936      0.00000
    214       2.9473      0.00000
    215       3.0272      0.00000
    216       3.0608      0.00000
 spin component 2
 k-point     1 :       0.2300   -0.2720    0.4170
  band No.  band energies     occupation
    204      -0.0963      1.00000
    205      -0.0269      1.00000
    206      -0.0168      1.00000
    207      -0.0061      1.00000
    208       0.1104      1.00000
    209       0.2755      1.00000
    210       2.5903      0.00000
    211       2.7454      0.00000
    212       2.8627      0.00000
    213       2.9240      0.00000
    214       2.9890      0.00000
    215       3.0619      0.00000
```

The mean potential at the atoms differs from the perfect cell's so that +0.078 eV is added to each, and the perfect cell's highest filled level, 0.297 eV, is taken away. The shares are from VASP's projections on the atoms.

| Spin | Band | Level (eV) | Filling | Atoms spanned | Largest shares |
|---|---|---|---|---|---|
| up | 210 | −0.22 | 1.00 | 13.2 | H13 16%, H41 15%, H27 10% |
| up | 211 | 2.44 | 0.00 | 3.9 | Sc59 41%, Fe60 23%, Co61 19% |
| down | 209 | 0.06 | 1.00 | 1.1 | Fe60 94% |
| down | 210 | 2.37 | 0.00 | 2.6 | Fe60 54%, Sc59 31%, Co61 7% |

E_defect − E_perfect = −1089.0375 − (−1099.7685) = 10.731 eV.

With the second sampling of k the same atoms gave this.

```
   1 F= -.10890336E+04 E0= -.10890336E+04  d E =-.199783E-19  mag=     1.0001
```

There the difference is −1089.0336 − (−1099.7644) = 10.731 eV. The error bar is √(0.000² + 0.005²), which is rounded to 0.01 eV.

Against the pure elements, with E_F = 0, E_f = 10.731 + (−13.072) − (−3.397) = 1.06 ± 0.01 eV. It becomes 1.06 + (0.02) − (−0.04) = 1.11 eV when fixed by the rival phases.

##### Charge −1

VASP printed this energy after each step of the relaxation, in eV, and then these last iterations.

```
   1 F= -.10819057E+04 E0= -.10819057E+04  d E =-.667492E-47  mag=     2.0000
   1 F= -.10824307E+04 E0= -.10824307E+04  d E =-.108243E+04  mag=     2.0000
   2 F= -.10827710E+04 E0= -.10827710E+04  d E =-.108277E+04  mag=     2.0000
   3 F= -.10835164E+04 E0= -.10835164E+04  d E =-.108352E+04  mag=     2.0000
   4 F= -.10843780E+04 E0= -.10843780E+04  d E =-.108438E+04  mag=     2.0000
   5 F= -.10849090E+04 E0= -.10849090E+04  d E =-.108491E+04  mag=     2.0000
   6 F= -.10854643E+04 E0= -.10854643E+04  d E =-.108546E+04  mag=     2.0000
   7 F= -.10855300E+04 E0= -.10855300E+04  d E =-.108553E+04  mag=     1.9991
   8 F= -.10853959E+04 E0= -.10853959E+04  d E =-.108540E+04  mag=     2.0000
   9 F= -.10858366E+04 E0= -.10858365E+04  d E =-.108584E+04  mag=     1.9964
  10 F= -.10858433E+04 E0= -.10858433E+04  d E =-.108584E+04  mag=     2.0000
  11 F= -.10860792E+04 E0= -.10860792E+04  d E =-.108608E+04  mag=     2.0000
  12 F= -.10861414E+04 E0= -.10861411E+04  d E =-.108614E+04  mag=     1.9801
  13 F= -.10861544E+04 E0= -.10861544E+04  d E =-.108615E+04  mag=     1.9990
  14 F= -.10862010E+04 E0= -.10862010E+04  d E =-.108620E+04  mag=     2.0000
  15 F= -.10862398E+04 E0= -.10862398E+04  d E =-.108624E+04  mag=     2.0000
  16 F= -.10862664E+04 E0= -.10862664E+04  d E =-.108627E+04  mag=     2.0000
  17 F= -.10862944E+04 E0= -.10862944E+04  d E =-.108629E+04  mag=     2.0000
  18 F= -.10862976E+04 E0= -.10862976E+04  d E =-.108630E+04  mag=     2.0000
  19 F= -.10863197E+04 E0= -.10863197E+04  d E =-.108632E+04  mag=     2.0000
  20 F= -.10863219E+04 E0= -.10863219E+04  d E =-.108632E+04  mag=     2.0000
  21 F= -.10863411E+04 E0= -.10863411E+04  d E =-.108634E+04  mag=     2.0000
  22 F= -.10863148E+04 E0= -.10863148E+04  d E =-.108631E+04  mag=     2.0000
  23 F= -.10863503E+04 E0= -.10863503E+04  d E =-.108635E+04  mag=     2.0000
  24 F= -.10863427E+04 E0= -.10863427E+04  d E =-.108634E+04  mag=     2.0000
  25 F= -.10863553E+04 E0= -.10863553E+04  d E =-.108636E+04  mag=     1.9999
  26 F= -.10863167E+04 E0= -.10863167E+04  d E =-.108632E+04  mag=     2.0000
  27 F= -.10863665E+04 E0= -.10863665E+04  d E =-.108637E+04  mag=     2.0000
  28 F= -.10863690E+04 E0= -.10863690E+04  d E =-.108637E+04  mag=     2.0000
  29 F= -.10863572E+04 E0= -.10863572E+04  d E =-.108636E+04  mag=     2.0000
  30 F= -.10863812E+04 E0= -.10863812E+04  d E =-.108638E+04  mag=     2.0000
  31 F= -.10863891E+04 E0= -.10863891E+04  d E =-.108639E+04  mag=     2.0000
  32 F= -.10864021E+04 E0= -.10864021E+04  d E =-.108640E+04  mag=     2.0000
  33 F= -.10864081E+04 E0= -.10864081E+04  d E =-.108641E+04  mag=     2.0000
  34 F= -.10864189E+04 E0= -.10864189E+04  d E =-.108642E+04  mag=     2.0000
  35 F= -.10864476E+04 E0= -.10864476E+04  d E =-.108645E+04  mag=     2.0000
  36 F= -.10864577E+04 E0= -.10864577E+04  d E =-.108646E+04  mag=     2.0000
  37 F= -.10864790E+04 E0= -.10864790E+04  d E =-.108648E+04  mag=     2.0000
  38 F= -.10864815E+04 E0= -.10864815E+04  d E =-.108648E+04  mag=     2.0000
  39 F= -.10865015E+04 E0= -.10865015E+04  d E =-.108650E+04  mag=     2.0000
  40 F= -.10865041E+04 E0= -.10865041E+04  d E =-.108650E+04  mag=     2.0000
  41 F= -.10865169E+04 E0= -.10865169E+04  d E =-.108652E+04  mag=     2.0000
  42 F= -.10865184E+04 E0= -.10865184E+04  d E =-.108652E+04  mag=     2.0000
  43 F= -.10865228E+04 E0= -.10865228E+04  d E =-.108652E+04  mag=     2.0000
  44 F= -.10864864E+04 E0= -.10864864E+04  d E =-.108649E+04  mag=     2.0000
  45 F= -.10865274E+04 E0= -.10865274E+04  d E =-.108653E+04  mag=     2.0000
  46 F= -.10865323E+04 E0= -.10865323E+04  d E =-.108653E+04  mag=     2.0000
  47 F= -.10865206E+04 E0= -.10865206E+04  d E =-.108652E+04  mag=     2.0000
  48 F= -.10865362E+04 E0= -.10865362E+04  d E =-.108654E+04  mag=     2.0000
  49 F= -.10864990E+04 E0= -.10864990E+04  d E =-.108650E+04  mag=     2.0000
  50 F= -.10865417E+04 E0= -.10865417E+04  d E =-.108654E+04  mag=     2.0000
  51 F= -.10865428E+04 E0= -.10865428E+04  d E =-.108654E+04  mag=     2.0000
  52 F= -.10865443E+04 E0= -.10865443E+04  d E =-.108654E+04  mag=     2.0000
  53 F= -.10865439E+04 E0= -.10865439E+04  d E =-.108654E+04  mag=     2.0000
  54 F= -.10865508E+04 E0= -.10865508E+04  d E =-.108655E+04  mag=     2.0000
  55 F= -.10865381E+04 E0= -.10865381E+04  d E =-.108654E+04  mag=     2.0000
  56 F= -.10865585E+04 E0= -.10865585E+04  d E =-.108656E+04  mag=     2.0000
  57 F= -.10865568E+04 E0= -.10865568E+04  d E =-.108656E+04  mag=     2.0000
  58 F= -.10865643E+04 E0= -.10865643E+04  d E =-.108656E+04  mag=     2.0000
  59 F= -.10865534E+04 E0= -.10865534E+04  d E =-.108655E+04  mag=     2.0000
   1 F= -.10865541E+04 E0= -.10865541E+04  d E =-.757818E-24  mag=     2.0000

       N       E                     dE             d eps       ncg     rms          rms(c)
DAV:   1    -0.108655413439E+04   -0.10866E+04   -0.36823E-05   512   0.183E-02    0.169E-02
DAV:   2    -0.108655413555E+04   -0.11598E-05   -0.12903E-05   496   0.114E-02    0.775E-03
DAV:   3    -0.108655413620E+04   -0.64655E-06   -0.65510E-06   496   0.735E-03
   1 F= -.10865541E+04 E0= -.10865541E+04  d E =-.757818E-24  mag=     2.0000

  free  energy   TOTEN  =     -1086.55413620 eV
  energy  without entropy=    -1086.55413620  energy(sigma->0) =    -1086.55413620
```

It started from the perfect crystal's positions, slightly shaken. In 61 steps F fell by 4.65 eV, E0 ended at −1086.5541 eV, and the largest force ended at 0.242 eV/Å. The relaxation hadn't ended, with about 0.10 eV still to gain, so the energy is an upper bound. The cell's moment is 2.00 μB, against 2.00 without the defect. The relaxation and the second sampling of k took 201 min of wall time on 16 CPU cores.

Its atoms are H 1 to 57, Sc 58 to 59, Fe 60, Co 61 to 62, Ga 63 to 64 and Cs 65 to 96. These are the relaxed atoms nearest to the defect, and any others that moved far, with the moments that VASP found in their spheres.

| Atom | From the defect (Å) | Offset x, y, z (Å) | Moved (Å) | Moment (μB) |
|---|---|---|---|---|
| H57 (the defect's) | 0.00 | 0.00 0.00 0.00 | 0.97 | 0.00 |
| H6 | 0.77 | 0.35 0.12 −0.67 | 0.28 | 0.00 |
| H44 | 2.17 | 0.17 1.33 1.70 | 0.60 | 0.00 |
| Sc58 | 2.38 | 0.56 2.31 0.07 | 0.46 | 0.00 |
| H38 | 2.42 | −1.40 1.96 −0.20 | 0.64 | 0.00 |
| H1 | 2.70 | −0.70 −2.07 1.58 | 0.88 | 0.00 |
| H12 | 2.72 | −2.07 −1.25 −1.26 | 2.72 | 0.03 |
| H25 | 2.76 | −1.67 −1.04 −1.94 | 1.24 | 0.01 |
| H19 | 2.81 | 0.91 1.89 −1.87 | 0.37 | 0.00 |
| H21 | 2.86 | 2.37 1.53 0.41 | 0.20 | 0.00 |
| Cs74 | 2.96 | 2.24 −1.23 1.50 | 0.20 | 0.00 |
| Cs83 | 3.77 | −0.38 −3.68 −0.72 | 0.16 | 0.01 |
| Cs68 | 3.90 | 1.92 −0.89 −3.28 | 0.25 | 0.01 |
| Cs87 | 3.99 | −1.49 −0.12 3.70 | 0.24 | 0.00 |
| H43 | 4.17 | 0.70 3.79 1.59 | 0.38 | 0.00 |
| H39 | 4.18 | −0.32 4.15 −0.39 | 0.35 | 0.00 |
| Cs72 | 4.68 | −2.26 3.46 2.19 | 0.38 | 0.00 |
| Co62 | 4.98 | 0.71 4.90 0.49 | 0.32 | 0.00 |
| H33 | 5.31 | 0.91 −3.91 −3.48 | 0.94 | 0.00 |
| H17 | 5.49 | 3.61 1.77 −3.74 | 0.33 | 0.00 |
| Cs77 | 5.66 | −3.83 −2.61 −3.26 | 0.46 | 0.02 |
| H26 | 5.77 | −0.45 5.63 1.19 | 0.30 | 0.00 |
| Cs75 | 5.78 | 2.15 4.42 −3.05 | 0.46 | 0.00 |
| H30 | 6.14 | 1.71 5.74 1.34 | 0.32 | 0.00 |

These pairs are much closer than any of their kind in the perfect crystal: H–H at 0.77 Å and H–H at 0.82 Å.

VASP's levels round the last filled one were these, in eV.

```
 spin component 1
 k-point     1 :       0.2300   -0.2720    0.4170
  band No.  band energies     occupation
    206      -0.1151      1.00000
    207      -0.0747      1.00000
    208      -0.0660      1.00000
    209      -0.0452      1.00000
    210      -0.0118      1.00000
    211       2.1288      1.00000
    212       2.5761      0.00000
    213       2.6483      0.00000
    214       2.8719      0.00000
    215       2.9476      0.00000
    216       2.9692      0.00000
    217       3.0098      0.00000
 spin component 2
 k-point     1 :       0.2300   -0.2720    0.4170
  band No.  band energies     occupation
    204      -0.0715      1.00000
    205      -0.0651      1.00000
    206      -0.0443      1.00000
    207      -0.0053      1.00000
    208       0.0445      1.00000
    209       0.2143      1.00000
    210       2.5206      0.00000
    211       2.7074      0.00000
    212       2.8066      0.00000
    213       2.8938      0.00000
    214       2.9139      0.00000
    215       3.0130      0.00000
```

The mean potential at the atoms differs from the perfect cell's so that +0.078 eV is added to each, and the perfect cell's highest filled level, 0.297 eV, is taken away. The shares are from VASP's projections on the atoms.

| Spin | Band | Level (eV) | Filling | Atoms spanned | Largest shares |
|---|---|---|---|---|---|
| up | 211 | 1.91 | 1.00 | 10.8 | H12 19%, H25 12%, Cs77 11% |
| up | 212 | 2.36 | 0.00 | 4.3 | Sc59 35%, Fe60 26%, Co61 21% |
| down | 209 | 0.00 | 1.00 | 1.1 | Fe60 93% |
| down | 210 | 2.30 | 0.00 | 2.6 | Fe60 53%, Sc59 30%, Co61 8% |

VASP's potentials at the atoms were these, in eV.

```
       1 -34.1095       2 -36.3497       3 -34.4662       4 -37.4993       5 -34.4678
       6 -39.4659       7 -34.3224       8 -37.4221       9 -34.5251      10 -36.7206
      11 -36.7180      12 -38.6481      13 -34.1867      14 -34.3389      15 -36.6705
      16 -36.6690      17 -37.6310      18 -34.2831      19 -35.2085      20 -36.5638
      21 -35.0957      22 -34.4607      23 -37.6783      24 -36.2359      25 -38.6773
      26 -36.2102      27 -34.4288      28 -34.2694      29 -36.1554      30 -36.2024
      31 -34.6443      32 -37.5050      33 -34.3370      34 -36.4948      35 -34.5033
      36 -37.4377      37 -34.5029      38 -35.0330      39 -36.7167      40 -36.2360
      41 -34.3281      42 -34.2245      43 -36.7333      44 -35.2107      45 -37.5847
      46 -34.4912      47 -35.4057      48 -36.7247      49 -35.3873      50 -34.3938
      51 -37.5938      52 -36.1990      53 -36.0500      54 -36.3272      55 -34.2839
      56 -34.3669      57 -39.4441      58 -53.8164      59 -54.2216      60 -52.6629
      61 -91.5689      62 -91.5056      63 -74.0698      64 -74.0340      65 -56.0624
      66 -56.2914      67 -56.3854      68 -56.3670      69 -56.0212      70 -56.4707
      71 -56.0661      72 -56.4265      73 -56.2923      74 -56.2394      75 -56.2217
      76 -56.3655      77 -56.3465      78 -56.4298      79 -56.1002      80 -56.3784
      81 -56.4287      82 -56.3870      83 -56.3684      84 -56.3386      85 -55.8856
      86 -56.2392      87 -55.8729      88 -56.5016      89 -56.0100      90 -56.3054
      91 -56.3379      92 -56.4297      93 -56.4491      94 -56.4937      95 -56.1213
      96 -56.4634
```

The point-charge model gives +0.154 eV for the images. Beyond 6.05 Å the 55 far atoms' potentials differ from the model's by +0.015 V, with a scatter of 0.054 V. So E_corr = 0.154 − (−1)(0.015) = +0.169 eV.

E_defect − E_perfect = −1086.5541 − (−1099.7685) = 13.214 eV.

With the second sampling of k the same atoms gave this.

```
   1 F= -.10865498E+04 E0= -.10865498E+04  d E =-.413758E-18  mag=     2.0000
```

There the difference is −1086.5499 − (−1099.7644) = 13.215 eV. The error bar is √(0.000² + 0.054² + 0.101²), which is rounded to 0.12 eV.

Against the pure elements, with E_F = 0, E_f = 13.214 + (0.169) + (−13.072) − (−3.397) + (−1)(0.310) = 3.40 ± 0.12 eV. It becomes 3.40 + (0.02) − (−0.04) = 3.45 eV when fixed by the rival phases.

##### Charge −2

VASP printed this energy after each step of the relaxation, in eV, and then these last iterations.

```
   1 F= -.10799409E+04 E0= -.10799409E+04  d E =-.775929E-05  mag=     1.0031
   1 F= -.10811348E+04 E0= -.10811348E+04  d E =-.108113E+04  mag=     1.0000
   2 F= -.10813791E+04 E0= -.10813791E+04  d E =-.108138E+04  mag=     0.9951
   3 F= -.10822726E+04 E0= -.10822726E+04  d E =-.108227E+04  mag=     1.0011
   4 F= -.10836345E+04 E0= -.10836345E+04  d E =-.108363E+04  mag=     0.9996
   5 F= -.10831430E+04 E0= -.10831430E+04  d E =-.108314E+04  mag=     0.9992
   6 F= -.10839293E+04 E0= -.10839293E+04  d E =-.108393E+04  mag=     0.9990
   7 F= -.10844393E+04 E0= -.10844393E+04  d E =-.108444E+04  mag=     1.0003
   8 F= -.10846553E+04 E0= -.10846553E+04  d E =-.108466E+04  mag=     0.9998
   9 F= -.10846575E+04 E0= -.10846575E+04  d E =-.108466E+04  mag=     1.0000
  10 F= -.10847837E+04 E0= -.10847837E+04  d E =-.108478E+04  mag=     0.9999
  11 F= -.10847934E+04 E0= -.10847934E+04  d E =-.108479E+04  mag=     1.0006
  12 F= -.10848494E+04 E0= -.10848494E+04  d E =-.108485E+04  mag=     1.0000
  13 F= -.10848600E+04 E0= -.10848600E+04  d E =-.108486E+04  mag=     1.0001
  14 F= -.10848841E+04 E0= -.10848841E+04  d E =-.108488E+04  mag=     1.0001
  15 F= -.10848915E+04 E0= -.10848915E+04  d E =-.108489E+04  mag=     0.9999
  16 F= -.10849003E+04 E0= -.10849003E+04  d E =-.108490E+04  mag=     1.0000
  17 F= -.10849049E+04 E0= -.10849049E+04  d E =-.108490E+04  mag=     1.0002
  18 F= -.10849143E+04 E0= -.10849143E+04  d E =-.108491E+04  mag=     1.0001
  19 F= -.10849174E+04 E0= -.10849174E+04  d E =-.108492E+04  mag=     0.9999
  20 F= -.10849225E+04 E0= -.10849225E+04  d E =-.108492E+04  mag=     1.0001
  21 F= -.10849241E+04 E0= -.10849241E+04  d E =-.108492E+04  mag=     1.0002
  22 F= -.10849271E+04 E0= -.10849271E+04  d E =-.108493E+04  mag=     1.0001
  23 F= -.10849295E+04 E0= -.10849295E+04  d E =-.108493E+04  mag=     1.0000
   1 F= -.10849313E+04 E0= -.10849313E+04  d E =-.288297E-42  mag=     1.0000
   1 F= -.10849147E+04 E0= -.10849147E+04  d E =-.103432E-48  mag=     1.0000
   1 F= -.10849326E+04 E0= -.10849326E+04  d E =-.178855E-35  mag=     1.0000

       N       E                     dE             d eps       ncg     rms          rms(c)
...
DAV:   8    -0.108493051136E+04    0.15779E-01   -0.13212E-01  1072   0.926E-01    0.413E-01
DAV:   9    -0.108493549055E+04   -0.49792E-02   -0.52840E-02   960   0.518E-01    0.333E-01
DAV:  10    -0.108493477188E+04    0.71868E-03   -0.42548E-03  1152   0.208E-01    0.266E-01
DAV:  11    -0.108493281069E+04    0.19612E-02   -0.37527E-03   952   0.257E-01    0.108E-01
DAV:  12    -0.108493263991E+04    0.17078E-03   -0.53464E-03  1008   0.173E-01    0.597E-02
DAV:  13    -0.108493262323E+04    0.16688E-04   -0.11569E-03   864   0.911E-02
   1 F= -.10849326E+04 E0= -.10849326E+04  d E =-.178855E-35  mag=     1.0000

  free  energy   TOTEN  =     -1084.93262323 eV
  energy  without entropy=    -1084.93262323  energy(sigma->0) =    -1084.93262323
```

It started from the perfect crystal's positions, slightly shaken. In 27 steps F fell by 4.99 eV, E0 ended at −1084.9326 eV, and the largest force ended at 0.054 eV/Å. The cell's moment is 1.00 μB, against 2.00 without the defect. The relaxation and the second sampling of k took 76 min of wall time on 16 CPU cores.

Its atoms are H 1 to 57, Sc 58 to 59, Fe 60, Co 61 to 62, Ga 63 to 64 and Cs 65 to 96. These are the relaxed atoms nearest to the defect, and any others that moved far, with the moments that VASP found in their spheres.

| Atom | From the defect (Å) | Offset x, y, z (Å) | Moved (Å) | Moment (μB) |
|---|---|---|---|---|
| H57 (the defect's) | 0.00 | 0.00 0.00 0.00 | 1.07 | 0.00 |
| H12 | 0.76 | −0.23 0.42 0.59 | 0.18 | 0.00 |
| H25 | 2.05 | −0.35 −1.18 −1.65 | 0.93 | 0.00 |
| H6 | 2.73 | 2.46 0.65 −1.00 | 0.43 | 0.00 |
| H38 | 2.75 | 0.53 2.57 −0.82 | 0.85 | 0.00 |
| Cs96 | 2.93 | −1.63 −2.30 0.78 | 0.20 | 0.00 |
| Cs92 | 2.97 | −2.41 1.13 −1.31 | 0.27 | 0.00 |
| H1 | 2.97 | 1.23 −2.25 1.50 | 1.49 | 0.00 |
| H44 | 3.01 | 2.10 1.75 1.25 | 0.65 | 0.00 |
| Cs87 | 3.40 | 0.54 0.01 3.36 | 0.17 | 0.00 |
| H31 | 3.64 | −2.88 1.02 1.99 | 0.26 | 0.00 |
| Sc58 | 3.68 | 2.58 2.57 −0.54 | 0.25 | 0.00 |
| Cs83 | 3.94 | 1.61 −3.42 −1.09 | 0.09 | 0.00 |
| Cs72 | 3.96 | −0.24 3.54 1.75 | 0.19 | 0.00 |
| Cs74 | 4.09 | 3.90 −0.81 0.92 | 0.47 | 0.00 |
| H55 | 4.68 | −1.29 −2.32 3.86 | 0.63 | 0.00 |
| Cs77 | 4.80 | −1.75 −2.33 −3.81 | 0.39 | 0.00 |
| Cs68 | 4.85 | 3.39 −0.46 −3.43 | 0.32 | 0.00 |
| H39 | 4.98 | 1.85 4.53 −0.96 | 0.46 | 0.00 |
| H43 | 5.06 | 2.77 4.11 1.02 | 0.35 | 0.00 |
| Co62 | 5.97 | 2.78 5.28 −0.01 | 0.38 | 0.00 |
| H7 | 6.05 | 4.04 −4.38 1.06 | 0.38 | 0.00 |
| H20 | 6.08 | 3.95 4.57 −0.71 | 0.39 | 0.00 |
| H32 | 6.95 | −4.29 −3.42 4.26 | 0.55 | 0.00 |

These pairs are much closer than any of their kind in the perfect crystal: H–H at 0.76 Å.

VASP's levels round the last filled one were these, in eV.

```
 spin component 1
 k-point     1 :       0.2300   -0.2720    0.4170
  band No.  band energies     occupation
    206      -0.1069      1.00000
    207      -0.0254      1.00000
    208       0.0495      1.00000
    209       0.1900      1.00000
    210       0.2390      1.00000
    211       0.2424      1.00000
    212       2.5195      0.00000
    213       2.5787      0.00000
    214       2.8533      0.00000
    215       2.9478      0.00000
    216       3.0069      0.00000
    217       3.0522      0.00000
 spin component 2
 k-point     1 :       0.2300   -0.2720    0.4170
  band No.  band energies     occupation
    205      -0.0256      1.00000
    206       0.0491      1.00000
    207       0.0976      1.00000
    208       0.1910      1.00000
    209       0.2398      1.00000
    210       0.2435      1.00000
    211       2.4261      0.00000
    212       2.6388      0.00000
    213       2.7863      0.00000
    214       2.9303      0.00000
    215       3.0405      0.00000
    216       3.0616      0.00000
```

The mean potential at the atoms differs from the perfect cell's so that −0.009 eV is added to each, and the perfect cell's highest filled level, 0.297 eV, is taken away. The shares are from VASP's projections on the atoms.

| Spin | Band | Level (eV) | Filling | Atoms spanned | Largest shares |
|---|---|---|---|---|---|
| up | 211 | −0.06 | 1.00 | 1.1 | Co62 97% |
| up | 212 | 2.21 | 0.00 | 3.9 | Sc59 40%, Fe60 26%, Co61 17% |
| down | 210 | −0.06 | 1.00 | 1.1 | Co62 96% |
| down | 211 | 2.12 | 0.00 | 2.4 | Fe60 58%, Sc59 29%, Co61 5% |

VASP's potentials at the atoms were these, in eV.

```
       1 -34.0851       2 -36.5013       3 -34.5813       4 -37.6909       5 -34.5279
       6 -34.3432       7 -34.4113       8 -37.5328       9 -34.5315      10 -36.8615
      11 -36.8459      12 -38.7398      13 -34.2227      14 -34.4418      15 -36.8187
      16 -36.8287      17 -37.6639      18 -34.4188      19 -34.8121      20 -36.2668
      21 -34.8038      22 -34.5796      23 -37.7866      24 -36.3680      25 -34.1169
      26 -35.9756      27 -34.5681      28 -34.4509      29 -36.2766      30 -35.9332
      31 -34.6553      32 -37.5284      33 -34.3767      34 -36.6203      35 -34.6164
      36 -37.4703      37 -34.5652      38 -34.6231      39 -36.4227      40 -36.3708
      41 -34.4244      42 -34.3096      43 -36.3797      44 -34.6550      45 -37.5922
      46 -34.5406      47 -35.5336      48 -36.8362      49 -35.5158      50 -34.4922
      51 -37.6838      52 -35.9609      53 -36.1684      54 -36.4672      55 -34.2060
      56 -34.4706      57 -38.7961      58 -53.4962      59 -54.3072      60 -52.7742
      61 -91.6899      62 -91.1942      63 -74.1835      64 -74.0907      65 -56.1739
      66 -56.5000      67 -56.4256      68 -56.2577      69 -56.1210      70 -56.5398
      71 -56.1818      72 -56.3460      73 -56.3113      74 -56.0622      75 -56.2184
      76 -56.3308      77 -56.2185      78 -56.5655      79 -56.1573      80 -56.4461
      81 -56.6123      82 -56.3128      83 -56.3264      84 -56.3167      85 -55.9143
      86 -56.3160      87 -55.9600      88 -56.5490      89 -56.0441      90 -56.4402
      91 -56.3562      92 -56.3589      93 -56.4754      94 -56.4953      95 -56.2358
      96 -56.2917
```

H1, 3.0 Å away, lies 1.7 V from the far atoms' median. So the alignment leaves out H7.

The point-charge model gives +0.616 eV for the images. Beyond 6.05 Å the 56 remaining far atoms' potentials differ from the model's by +0.016 V, with a scatter of 0.142 V. So E_corr = 0.616 − (−2)(0.016) = +0.648 eV.

E_defect − E_perfect = −1084.9326 − (−1099.7685) = 14.836 eV.

With the second sampling of k the same atoms gave this.

```
   1 F= -.10849277E+04 E0= -.10849277E+04  d E =-.769475E-13  mag=     1.0002
```

There the difference is −1084.9277 − (−1099.7644) = 14.837 eV. The error bar is √(0.001² + 0.284² + 0.003²), which is rounded to 0.29 eV.

Against the pure elements, with E_F = 0, E_f = 14.836 + (0.648) + (−13.072) − (−3.397) + (−2)(0.310) = 5.19 ± 0.29 eV. It becomes 5.19 + (0.02) − (−0.04) = 5.24 eV when fixed by the rival phases.

##### Its transition levels

Its lowest states cross where E_F = (1.06 − (0.84))/1 = 0.22 eV, from +1 to 0 and E_F = (5.19 − (1.06))/2 = 2.07 eV, from 0 to −2.

#### The H-on-Co antisite, on site Co1

##### Charge +1

VASP printed this energy after each step of the relaxation, in eV, and then these last iterations.

```
   1 F= -.10828076E+04 E0= -.10828076E+04  d E =-.590017E-04  mag=     0.9989
   1 F= -.10832166E+04 E0= -.10832166E+04  d E =-.108322E+04  mag=     1.0003
   2 F= -.10836871E+04 E0= -.10836871E+04  d E =-.108369E+04  mag=     0.9958
   3 F= -.10843714E+04 E0= -.10843714E+04  d E =-.108437E+04  mag=     1.0003
   4 F= -.10848661E+04 E0= -.10848661E+04  d E =-.108487E+04  mag=     1.5737
   1 F= -.10850192E+04 E0= -.10850143E+04  d E =-.976689E-02  mag=     3.0000
   1 F= -.10858000E+04 E0= -.10857973E+04  d E =-.108580E+04  mag=     3.0000
   2 F= -.10852565E+04 E0= -.10852565E+04  d E =-.108526E+04  mag=     3.0000
   3 F= -.10862692E+04 E0= -.10862685E+04  d E =-.108627E+04  mag=     3.0000
   4 F= -.10870425E+04 E0= -.10870425E+04  d E =-.108704E+04  mag=     3.0000
   5 F= -.10876608E+04 E0= -.10876608E+04  d E =-.108766E+04  mag=     3.0000
   6 F= -.10880278E+04 E0= -.10880278E+04  d E =-.108803E+04  mag=     3.0000
   7 F= -.10882147E+04 E0= -.10882147E+04  d E =-.108821E+04  mag=     3.0000
   8 F= -.10882787E+04 E0= -.10882787E+04  d E =-.108828E+04  mag=     3.0000
   9 F= -.10883892E+04 E0= -.10883892E+04  d E =-.108839E+04  mag=     3.0000
  10 F= -.10884117E+04 E0= -.10884117E+04  d E =-.108841E+04  mag=     3.0000
  11 F= -.10884710E+04 E0= -.10884710E+04  d E =-.108847E+04  mag=     3.0000
  12 F= -.10884435E+04 E0= -.10884435E+04  d E =-.108844E+04  mag=     3.0000
  13 F= -.10885142E+04 E0= -.10885142E+04  d E =-.108851E+04  mag=     3.0000
  14 F= -.10885204E+04 E0= -.10885204E+04  d E =-.108852E+04  mag=     3.0000
  15 F= -.10885534E+04 E0= -.10885534E+04  d E =-.108855E+04  mag=     3.0000
  16 F= -.10885724E+04 E0= -.10885724E+04  d E =-.108857E+04  mag=     3.0000
  17 F= -.10885883E+04 E0= -.10885883E+04  d E =-.108859E+04  mag=     3.0000
  18 F= -.10886071E+04 E0= -.10886071E+04  d E =-.108861E+04  mag=     3.0000
  19 F= -.10886084E+04 E0= -.10886084E+04  d E =-.108861E+04  mag=     3.0000
  20 F= -.10886267E+04 E0= -.10886267E+04  d E =-.108863E+04  mag=     3.0000
  21 F= -.10885940E+04 E0= -.10885940E+04  d E =-.108859E+04  mag=     3.0000
  22 F= -.10886432E+04 E0= -.10886432E+04  d E =-.108864E+04  mag=     3.0000
  23 F= -.10886373E+04 E0= -.10886373E+04  d E =-.108864E+04  mag=     3.0000
  24 F= -.10886611E+04 E0= -.10886611E+04  d E =-.108866E+04  mag=     3.0000
  25 F= -.10886683E+04 E0= -.10886683E+04  d E =-.108867E+04  mag=     3.0000
  26 F= -.10886805E+04 E0= -.10886805E+04  d E =-.108868E+04  mag=     3.0000
  27 F= -.10886918E+04 E0= -.10886918E+04  d E =-.108869E+04  mag=     3.0000
  28 F= -.10886990E+04 E0= -.10886990E+04  d E =-.108870E+04  mag=     3.0000
  29 F= -.10887104E+04 E0= -.10887104E+04  d E =-.108871E+04  mag=     3.0000
  30 F= -.10887211E+04 E0= -.10887211E+04  d E =-.108872E+04  mag=     3.0000
  31 F= -.10887309E+04 E0= -.10887309E+04  d E =-.108873E+04  mag=     3.0000
  32 F= -.10887377E+04 E0= -.10887377E+04  d E =-.108874E+04  mag=     3.0000
  33 F= -.10887449E+04 E0= -.10887449E+04  d E =-.108874E+04  mag=     3.0000
  34 F= -.10887502E+04 E0= -.10887502E+04  d E =-.108875E+04  mag=     3.0000
  35 F= -.10887571E+04 E0= -.10887571E+04  d E =-.108876E+04  mag=     3.0000
  36 F= -.10887499E+04 E0= -.10887499E+04  d E =-.108875E+04  mag=     3.0000
  37 F= -.10887591E+04 E0= -.10887591E+04  d E =-.108876E+04  mag=     3.0000
  38 F= -.10887615E+04 E0= -.10887615E+04  d E =-.108876E+04  mag=     3.0000
  39 F= -.10887672E+04 E0= -.10887672E+04  d E =-.108877E+04  mag=     3.0000
  40 F= -.10887620E+04 E0= -.10887620E+04  d E =-.108876E+04  mag=     3.0000
  41 F= -.10887678E+04 E0= -.10887678E+04  d E =-.108877E+04  mag=     3.0000
  42 F= -.10887615E+04 E0= -.10887615E+04  d E =-.108876E+04  mag=     3.0000
  43 F= -.10887711E+04 E0= -.10887711E+04  d E =-.108877E+04  mag=     3.0000
  44 F= -.10887231E+04 E0= -.10887231E+04  d E =-.108872E+04  mag=     3.0000
  45 F= -.10887734E+04 E0= -.10887734E+04  d E =-.108877E+04  mag=     3.0000
  46 F= -.10887711E+04 E0= -.10887711E+04  d E =-.108877E+04  mag=     3.0000
  47 F= -.10887694E+04 E0= -.10887694E+04  d E =-.108877E+04  mag=     3.0000
  48 F= -.10887637E+04 E0= -.10887637E+04  d E =-.108876E+04  mag=     3.0000
   1 F= -.10887645E+04 E0= -.10887645E+04  d E =-.286905E-13  mag=     3.0000

       N       E                     dE             d eps       ncg     rms          rms(c)
DAV:   1    -0.108876453426E+04   -0.10888E+04   -0.11310E-04   540   0.390E-02    0.337E-02
DAV:   2    -0.108876453589E+04   -0.16290E-05   -0.26667E-05   525   0.132E-02    0.295E-02
DAV:   3    -0.108876453631E+04   -0.41344E-06   -0.86597E-06   450   0.774E-03
   1 F= -.10887645E+04 E0= -.10887645E+04  d E =-.286905E-13  mag=     3.0000

  free  energy   TOTEN  =     -1088.76453631 eV
  energy  without entropy=    -1088.76453631  energy(sigma->0) =    -1088.76453631
```

It started from the perfect crystal's positions, slightly shaken. In 55 steps F fell by 5.96 eV, E0 ended at −1088.7645 eV, and the largest force ended at 0.210 eV/Å. The cell's moment is 3.00 μB, against 2.00 without the defect. The last 50 of those steps, a run of their own, and the second sampling of k took 118 min of wall time on 60 CPU cores.

Its atoms are H 1 to 57, Sc 58 to 59, Fe 60 to 61, Co 62, Ga 63 to 64 and Cs 65 to 96. These are the relaxed atoms nearest to the defect, and any others that moved far, with the moments that VASP found in their spheres.

| Atom | From the defect (Å) | Offset x, y, z (Å) | Moved (Å) | Moment (μB) |
|---|---|---|---|---|
| H57 (the defect's) | 0.00 | 0.00 0.00 0.00 | 1.38 | 0.00 |
| H20 | 0.78 | 0.69 −0.36 −0.07 | 0.71 | 0.00 |
| H39 | 1.87 | −1.76 −0.62 0.15 | 0.90 | 0.00 |
| Sc58 | 2.13 | −0.46 −2.05 0.36 | 0.51 | −0.02 |
| H30 | 2.27 | −0.14 1.93 1.19 | 1.10 | 0.00 |
| H43 | 2.40 | −0.21 −1.12 2.11 | 0.89 | 0.00 |
| H26 | 2.49 | −0.50 1.62 1.83 | 0.85 | 0.00 |
| H19 | 2.56 | −0.20 −1.98 −1.61 | 0.35 | 0.00 |
| H52 | 2.65 | 0.54 2.59 −0.18 | 0.92 | 0.00 |
| H21 | 2.74 | 1.47 −2.25 0.48 | 0.48 | 0.00 |
| Cs75 | 3.18 | 1.96 0.66 −2.41 | 0.28 | 0.00 |
| Cs82 | 3.22 | 2.62 0.39 1.83 | 0.64 | 0.00 |
| Cs85 | 3.55 | −2.87 2.09 −0.16 | 0.52 | 0.00 |
| H38 | 3.83 | −2.42 −2.97 0.05 | 0.74 | −0.02 |
| H44 | 4.03 | −1.22 −3.32 1.92 | 0.63 | −0.02 |
| H6 | 4.31 | −0.56 −4.26 0.21 | 0.49 | −0.02 |
| Cs72 | 4.35 | −3.16 −0.85 2.86 | 0.31 | 0.00 |
| Fe61 | 4.80 | −2.02 −4.25 0.90 | 0.61 | 2.14 |
| Cs67 | 5.06 | 3.11 3.99 −0.26 | 0.81 | 0.00 |
| H12 | 5.35 | −3.22 −3.86 1.81 | 0.37 | −0.02 |
| H7 | 5.83 | −4.78 2.46 2.24 | 0.46 | 0.00 |
| H25 | 5.88 | −2.72 −5.21 −0.14 | 0.62 | −0.02 |
| H5 | 5.90 | 3.70 3.45 −3.03 | 0.79 | 0.00 |
| H1 | 6.06 | −1.80 −5.47 1.87 | 0.52 | −0.03 |

These pairs are much closer than any of their kind in the perfect crystal: H–H at 0.78 Å and H–H at 0.80 Å.

VASP's levels round the last filled one were these, in eV.

```
 spin component 1
 k-point     1 :       0.2300   -0.2720    0.4170
  band No.  band energies     occupation
    205      -0.1914      1.00000
    206      -0.1690      1.00000
    207      -0.0452      1.00000
    208      -0.0098      1.00000
    209       0.0095      1.00000
    210       0.0646      1.00000
    211       1.9351      0.00000
    212       2.0243      0.00000
    213       2.7036      0.00000
    214       2.7656      0.00000
    215       2.8862      0.00000
    216       2.9987      0.00000
 spin component 2
 k-point     1 :       0.2300   -0.2720    0.4170
  band No.  band energies     occupation
    202      -0.0465      1.00000
    203      -0.0164      1.00000
    204       0.0088      1.00000
    205       0.0631      1.00000
    206       0.1542      1.00000
    207       0.3286      1.00000
    208       1.2488      0.00000
    209       1.4269      0.00000
    210       2.3616      0.00000
    211       2.6329      0.00000
    212       2.7591      0.00000
    213       2.8465      0.00000
```

The mean potential at the atoms differs from the perfect cell's so that +0.158 eV is added to each, and the perfect cell's highest filled level, 0.297 eV, is taken away. The shares are from VASP's projections on the atoms.

| Spin | Band | Level (eV) | Filling | Atoms spanned | Largest shares |
|---|---|---|---|---|---|
| up | 210 | −0.07 | 1.00 | 10.1 | H55 19%, H41 18%, H13 14% |
| up | 211 | 1.80 | 0.00 | 3.3 | Fe61 48%, Sc58 24%, H12 8% |
| up | 212 | 1.88 | 0.00 | 3.3 | Fe61 50%, Sc58 23%, H1 6% |
| down | 207 | 0.19 | 1.00 | 1.1 | Fe60 94% |
| down | 208 | 1.11 | 0.00 | 1.2 | Fe61 89%, Sc58 4% |
| down | 209 | 1.29 | 0.00 | 1.1 | Fe61 93%, Sc58 4% |

VASP's potentials at the atoms were these, in eV.

```
       1 -37.2378       2 -36.1936       3 -34.4052       4 -37.4338       5 -34.3162
       6 -37.6214       7 -34.4193       8 -37.4008       9 -34.4235      10 -36.5967
      11 -36.5761      12 -37.8001      13 -34.2143      14 -34.2003      15 -36.5438
      16 -36.5383      17 -37.5320      18 -34.3361      19 -35.2454      20 -39.9689
      21 -35.5206      22 -34.3999      23 -37.5863      24 -36.0843      25 -37.3178
      26 -38.9465      27 -34.3971      28 -34.2089      29 -36.0309      30 -39.2982
      31 -34.5018      32 -37.4717      33 -34.2810      34 -36.2956      35 -34.3521
      36 -37.3725      37 -34.4023      38 -37.5630      39 -35.7582      40 -36.1264
      41 -34.1359      42 -34.2627      43 -35.3167      44 -37.8866      45 -37.5182
      46 -34.2810      47 -35.3047      48 -36.4969      49 -35.3666      50 -34.2941
      51 -37.4904      52 -34.8507      53 -35.8964      54 -36.1852      55 -34.2132
      56 -34.3799      57 -39.9368      58 -54.1516      59 -54.0504      60 -52.5499
      61 -54.6228      62 -91.4512      63 -73.9991      64 -73.9877      65 -56.2521
      66 -56.2630      67 -56.1948      68 -56.2514      69 -55.8766      70 -56.4488
      71 -55.9329      72 -56.6577      73 -56.0981      74 -56.3625      75 -56.4182
      76 -56.0802      77 -56.2833      78 -56.3681      79 -56.4583      80 -56.4743
      81 -56.2730      82 -56.7283      83 -56.3126      84 -56.4293      85 -56.0521
      86 -56.2333      87 -55.9882      88 -56.3257      89 -55.9428      90 -56.2098
      91 -56.0454      92 -56.4342      93 -56.2715      94 -56.4001      95 -55.9501
      96 -56.3672
```

Fe61, 4.8 Å away, lies 2.0 V from the far atoms' median, and its moment has gone from 1.20 to 2.14 μB, so it holds a carrier. So the alignment leaves out H1.

The point-charge model gives +0.154 eV for the images. Beyond 6.05 Å the 53 remaining far atoms' potentials differ from the model's by +0.041 V, with a scatter of 0.075 V. So E_corr = 0.154 − (+1)(0.041) = +0.113 eV.

E_defect − E_perfect = −1088.7645 − (−1099.7685) = 11.004 eV.

With the second sampling of k the same atoms gave this.

```
   1 F= -.10887604E+04 E0= -.10887604E+04  d E =-.115725E-14  mag=     3.0000
```

There the difference is −1088.7604 − (−1099.7644) = 11.004 eV. The error bar is √(0.000² + 0.075² + 0.015²), which is rounded to 0.08 eV.

Against the pure elements, with E_F = 0, E_f = 11.004 + (0.113) + (−13.017) − (−3.397) + (+1)(0.310) = 1.81 ± 0.08 eV. It becomes 1.81 + (−1.08) − (−0.04) = 0.76 eV when fixed by the rival phases.

##### Charge 0

VASP printed this energy after each step of the relaxation, in eV, and then these last iterations.

```
   1 F= -.10850143E+04 E0= -.10850142E+04  d E =-.259518E-03  mag=     4.0000
   1 F= -.10852927E+04 E0= -.10852927E+04  d E =-.108529E+04  mag=     4.0000
   2 F= -.10854861E+04 E0= -.10854861E+04  d E =-.108549E+04  mag=     4.0000
   3 F= -.10855560E+04 E0= -.10855560E+04  d E =-.108556E+04  mag=     4.0000
   4 F= -.10856369E+04 E0= -.10856369E+04  d E =-.108564E+04  mag=     4.0000
   5 F= -.10856478E+04 E0= -.10856478E+04  d E =-.108565E+04  mag=     4.0000
   6 F= -.10856921E+04 E0= -.10856921E+04  d E =-.108569E+04  mag=     4.0000
   7 F= -.10856938E+04 E0= -.10856938E+04  d E =-.108569E+04  mag=     4.0000
   8 F= -.10857202E+04 E0= -.10857202E+04  d E =-.108572E+04  mag=     4.0000
   9 F= -.10857224E+04 E0= -.10857224E+04  d E =-.108572E+04  mag=     4.0000
  10 F= -.10857385E+04 E0= -.10857385E+04  d E =-.108574E+04  mag=     4.0000
  11 F= -.10857374E+04 E0= -.10857374E+04  d E =-.108574E+04  mag=     4.0000
  12 F= -.10857525E+04 E0= -.10857525E+04  d E =-.108575E+04  mag=     4.0000
  13 F= -.10857529E+04 E0= -.10857529E+04  d E =-.108575E+04  mag=     4.0000
  14 F= -.10857578E+04 E0= -.10857578E+04  d E =-.108576E+04  mag=     4.0000
  15 F= -.10857331E+04 E0= -.10857331E+04  d E =-.108573E+04  mag=     4.0000
  16 F= -.10857620E+04 E0= -.10857620E+04  d E =-.108576E+04  mag=     4.0000
  17 F= -.10857577E+04 E0= -.10857577E+04  d E =-.108576E+04  mag=     4.0000
  18 F= -.10857677E+04 E0= -.10857677E+04  d E =-.108577E+04  mag=     4.0000
  19 F= -.10857438E+04 E0= -.10857438E+04  d E =-.108574E+04  mag=     4.0000
  20 F= -.10857702E+04 E0= -.10857702E+04  d E =-.108577E+04  mag=     4.0000
  21 F= -.10857706E+04 E0= -.10857706E+04  d E =-.108577E+04  mag=     4.0000
  22 F= -.10857718E+04 E0= -.10857718E+04  d E =-.108577E+04  mag=     4.0000
  23 F= -.10857787E+04 E0= -.10857787E+04  d E =-.108578E+04  mag=     4.0000
  24 F= -.10857830E+04 E0= -.10857830E+04  d E =-.108578E+04  mag=     4.0000
  25 F= -.10857894E+04 E0= -.10857894E+04  d E =-.108579E+04  mag=     4.0000
  26 F= -.10858119E+04 E0= -.10858119E+04  d E =-.108581E+04  mag=     4.0000
  27 F= -.10858226E+04 E0= -.10858226E+04  d E =-.108582E+04  mag=     4.0000
  28 F= -.10858480E+04 E0= -.10858480E+04  d E =-.108585E+04  mag=     4.0000
  29 F= -.10858500E+04 E0= -.10858500E+04  d E =-.108585E+04  mag=     4.0000
  30 F= -.10858692E+04 E0= -.10858692E+04  d E =-.108587E+04  mag=     4.0000
  31 F= -.10858750E+04 E0= -.10858750E+04  d E =-.108587E+04  mag=     4.0000
  32 F= -.10858829E+04 E0= -.10858829E+04  d E =-.108588E+04  mag=     4.0000
  33 F= -.10858892E+04 E0= -.10858892E+04  d E =-.108589E+04  mag=     4.0000
  34 F= -.10858923E+04 E0= -.10858923E+04  d E =-.108589E+04  mag=     4.0000
  35 F= -.10858940E+04 E0= -.10858940E+04  d E =-.108589E+04  mag=     4.0000
  36 F= -.10858943E+04 E0= -.10858943E+04  d E =-.108589E+04  mag=     4.0000
  37 F= -.10858912E+04 E0= -.10858912E+04  d E =-.108589E+04  mag=     4.0000
  38 F= -.10858972E+04 E0= -.10858972E+04  d E =-.108590E+04  mag=     4.0000
  39 F= -.10858573E+04 E0= -.10858573E+04  d E =-.108586E+04  mag=     4.0000
  40 F= -.10858986E+04 E0= -.10858986E+04  d E =-.108590E+04  mag=     4.0000
  41 F= -.10858989E+04 E0= -.10858989E+04  d E =-.108590E+04  mag=     4.0000
  42 F= -.10858976E+04 E0= -.10858976E+04  d E =-.108590E+04  mag=     4.0000
   1 F= -.10858984E+04 E0= -.10858984E+04  d E =-.359069E-26  mag=     4.0000

       N       E                     dE             d eps       ncg     rms          rms(c)
DAV:   1    -0.108589837759E+04   -0.10859E+04   -0.28239E-05   496   0.210E-02    0.134E-02
DAV:   2    -0.108589837884E+04   -0.12522E-05   -0.95696E-06   496   0.125E-02    0.123E-02
DAV:   3    -0.108589837927E+04   -0.43034E-06   -0.41942E-06   496   0.659E-03
   1 F= -.10858984E+04 E0= -.10858984E+04  d E =-.359069E-26  mag=     4.0000

  free  energy   TOTEN  =     -1085.89837927 eV
  energy  without entropy=    -1085.89837927  energy(sigma->0) =    -1085.89837927
```

It started from PET-MAD's structure, slightly shaken. In 44 steps F fell by 0.88 eV, E0 ended at −1085.8984 eV, and the largest force ended at 0.119 eV/Å. The cell's moment is 4.00 μB, against 2.00 without the defect. The relaxation and the second sampling of k took 123 min of wall time on 16 CPU cores.

Its atoms are H 1 to 57, Sc 58 to 59, Fe 60 to 61, Co 62, Ga 63 to 64 and Cs 65 to 96. These are the relaxed atoms nearest to the defect, and any others that moved far, with the moments that VASP found in their spheres.

| Atom | From the defect (Å) | Offset x, y, z (Å) | Moved (Å) | Moment (μB) |
|---|---|---|---|---|
| H57 (the defect's) | 0.00 | 0.00 0.00 0.00 | 1.40 | 0.00 |
| H52 | 0.77 | −0.19 0.73 −0.12 | 0.53 | 0.00 |
| H20 | 1.93 | 0.77 −1.77 0.08 | 0.31 | 0.00 |
| H39 | 2.81 | −1.80 −2.14 0.28 | 0.71 | 0.00 |
| H30 | 3.04 | 1.46 0.93 2.50 | 1.37 | 0.00 |
| Cs67 | 3.28 | 2.87 1.59 0.15 | 0.21 | 0.00 |
| Cs85 | 3.32 | −3.30 0.37 −0.04 | 0.30 | 0.00 |
| Sc58 | 3.44 | −0.27 −3.40 0.46 | 0.19 | −0.01 |
| Cs75 | 3.54 | 2.05 −1.61 −2.40 | 0.46 | 0.00 |
| H43 | 3.55 | −0.17 −2.67 2.32 | 0.62 | 0.00 |
| Cs93 | 3.60 | −0.43 2.59 −2.46 | 0.07 | 0.00 |
| Cs80 | 3.69 | −0.70 2.81 2.28 | 0.26 | 0.00 |
| H42 | 3.72 | −2.18 0.19 −3.01 | 0.10 | 0.00 |
| Cs82 | 3.84 | 2.75 −1.65 2.12 | 0.40 | 0.00 |
| H26 | 4.11 | −2.78 0.70 2.94 | 2.09 | 0.00 |
| H44 | 5.38 | −1.13 −4.89 1.94 | 0.35 | −0.02 |
| Cs87 | 5.80 | −0.76 −0.20 −5.74 | 0.39 | 0.00 |
| H17 | 6.00 | 3.08 −4.47 −2.56 | 0.62 | 0.00 |
| H7 | 6.02 | −5.66 1.08 1.73 | 0.73 | 0.00 |
| H23 | 6.21 | −0.49 5.62 −2.60 | 0.61 | 0.00 |
| H55 | 6.60 | −2.78 −2.29 −5.53 | 0.68 | 0.00 |
| H4 | 6.94 | −2.70 1.48 6.21 | 0.52 | 0.00 |
| H3 | 6.96 | −1.73 5.86 3.31 | 0.31 | 0.00 |
| H8 | 6.96 | −2.11 4.89 −4.49 | 0.74 | 0.00 |

These pairs are much closer than any of their kind in the perfect crystal: H–H at 0.77 Å.

VASP's levels round the last filled one were these, in eV.

```
 spin component 1
 k-point     1 :       0.2300   -0.2720    0.4170
  band No.  band energies     occupation
    206      -0.1934      1.00000
    207      -0.1445      1.00000
    208      -0.1142      1.00000
    209      -0.0773      1.00000
    210       0.0020      1.00000
    211       0.0674      1.00000
    212       1.6772      0.00000
    213       1.9002      0.00000
    214       2.2070      0.00000
    215       2.3457      0.00000
    216       2.4952      0.00000
    217       2.8244      0.00000
 spin component 2
 k-point     1 :       0.2300   -0.2720    0.4170
  band No.  band energies     occupation
    202      -0.1934      1.00000
    203      -0.1441      1.00000
    204      -0.1141      1.00000
    205      -0.0778      1.00000
    206       0.0012      1.00000
    207       0.0683      1.00000
    208       1.0544      0.00000
    209       1.1701      0.00000
    210       1.5503      0.00000
    211       1.6990      0.00000
    212       2.1233      0.00000
    213       2.5446      0.00000
```

The mean potential at the atoms differs from the perfect cell's so that +0.159 eV is added to each, and the perfect cell's highest filled level, 0.297 eV, is taken away. The shares are from VASP's projections on the atoms.

| Spin | Band | Level (eV) | Filling | Atoms spanned | Largest shares |
|---|---|---|---|---|---|
| up | 211 | −0.07 | 1.00 | 4.8 | H26 41%, H56 15%, H7 13% |
| up | 212 | 1.54 | 0.00 | 3.4 | Fe60 48%, Sc59 23%, H53 7% |
| up | 213 | 1.76 | 0.00 | 3.4 | Fe60 48%, Sc59 23%, H29 6% |
| up | 214 | 2.07 | 0.00 | 3.3 | Fe61 49%, Sc58 23%, H44 6% |
| up | 215 | 2.21 | 0.00 | 3.7 | Fe61 46%, Sc58 22%, H12 6% |
| down | 207 | −0.07 | 1.00 | 4.7 | H26 41%, H56 14%, H7 13% |
| down | 208 | 0.92 | 0.00 | 1.3 | Fe60 89%, Sc59 4% |
| down | 209 | 1.03 | 0.00 | 1.2 | Fe60 90%, Sc59 6% |
| down | 210 | 1.41 | 0.00 | 1.2 | Fe61 89%, Sc58 4% |
| down | 211 | 1.56 | 0.00 | 1.2 | Fe61 92%, Sc58 5% |
| down | 212 | 1.99 | 0.00 | 3.1 | Fe60 46%, Sc59 32%, Co62 5% |

E_defect − E_perfect = −1085.8984 − (−1099.7685) = 13.870 eV.

With the second sampling of k the same atoms gave this.

```
   1 F= -.10858945E+04 E0= -.10858945E+04  d E =-.106942E-21  mag=     4.0000
```

There the difference is −1085.8945 − (−1099.7644) = 13.870 eV. The error bar is √(0.000² + 0.006²), which is rounded to 0.01 eV.

Against the pure elements, with E_F = 0, E_f = 13.870 + (−13.017) − (−3.397) = 4.25 ± 0.01 eV. It becomes 4.25 + (−1.08) − (−0.04) = 3.21 eV when fixed by the rival phases.

##### Charge −1

VASP printed this energy after each step of the relaxation, in eV, and then these last iterations.

```
   1 F= -.10810353E+04 E0= -.10810353E+04  d E =-.346834E-12  mag=     1.0021
   1 F= -.10814292E+04 E0= -.10814292E+04  d E =-.108143E+04  mag=     3.0043
   2 F= -.10816619E+04 E0= -.10816619E+04  d E =-.108166E+04  mag=     3.0082
   3 F= -.10820057E+04 E0= -.10820057E+04  d E =-.108201E+04  mag=     2.9916
   4 F= -.10825382E+04 E0= -.10825382E+04  d E =-.108254E+04  mag=     3.0019
   5 F= -.10830501E+04 E0= -.10830501E+04  d E =-.108305E+04  mag=     3.0018
   6 F= -.10835534E+04 E0= -.10835534E+04  d E =-.108355E+04  mag=     3.0007
   7 F= -.10839336E+04 E0= -.10839336E+04  d E =-.108393E+04  mag=     3.0002
   8 F= -.10843203E+04 E0= -.10843203E+04  d E =-.108432E+04  mag=     3.0012
   9 F= -.10846178E+04 E0= -.10846178E+04  d E =-.108462E+04  mag=     2.9992
  10 F= -.10847897E+04 E0= -.10847897E+04  d E =-.108479E+04  mag=     2.9997
  11 F= -.10847861E+04 E0= -.10847861E+04  d E =-.108479E+04  mag=     2.9995
  12 F= -.10848561E+04 E0= -.10848561E+04  d E =-.108486E+04  mag=     2.9995
  13 F= -.10849893E+04 E0= -.10849893E+04  d E =-.108499E+04  mag=     3.0006
  14 F= -.10850955E+04 E0= -.10850955E+04  d E =-.108510E+04  mag=     2.9993
  15 F= -.10851203E+04 E0= -.10851203E+04  d E =-.108512E+04  mag=     2.9997
  16 F= -.10851947E+04 E0= -.10851947E+04  d E =-.108519E+04  mag=     3.0002
  17 F= -.10852104E+04 E0= -.10852104E+04  d E =-.108521E+04  mag=     3.0001
  18 F= -.10852306E+04 E0= -.10852306E+04  d E =-.108523E+04  mag=     3.0000
  19 F= -.10852498E+04 E0= -.10852498E+04  d E =-.108525E+04  mag=     3.0003
  20 F= -.10852609E+04 E0= -.10852609E+04  d E =-.108526E+04  mag=     2.9998
  21 F= -.10852731E+04 E0= -.10852731E+04  d E =-.108527E+04  mag=     3.0001
  22 F= -.10852821E+04 E0= -.10852821E+04  d E =-.108528E+04  mag=     3.0001
  23 F= -.10852912E+04 E0= -.10852912E+04  d E =-.108529E+04  mag=     3.0001
  24 F= -.10853007E+04 E0= -.10853007E+04  d E =-.108530E+04  mag=     2.9998
  25 F= -.10853069E+04 E0= -.10853069E+04  d E =-.108531E+04  mag=     3.0000
  26 F= -.10853157E+04 E0= -.10853157E+04  d E =-.108532E+04  mag=     3.0002
  27 F= -.10853213E+04 E0= -.10853213E+04  d E =-.108532E+04  mag=     3.0002
  28 F= -.10853300E+04 E0= -.10853300E+04  d E =-.108533E+04  mag=     2.9997
  29 F= -.10853369E+04 E0= -.10853369E+04  d E =-.108534E+04  mag=     2.9999
  30 F= -.10853443E+04 E0= -.10853443E+04  d E =-.108534E+04  mag=     3.0000
  31 F= -.10853501E+04 E0= -.10853501E+04  d E =-.108535E+04  mag=     3.0000
  32 F= -.10853564E+04 E0= -.10853564E+04  d E =-.108536E+04  mag=     3.0000
  33 F= -.10853611E+04 E0= -.10853611E+04  d E =-.108536E+04  mag=     3.0001
  34 F= -.10853642E+04 E0= -.10853642E+04  d E =-.108536E+04  mag=     2.9999
  35 F= -.10853660E+04 E0= -.10853660E+04  d E =-.108537E+04  mag=     3.0002
  36 F= -.10853667E+04 E0= -.10853667E+04  d E =-.108537E+04  mag=     2.9998
  37 F= -.10853688E+04 E0= -.10853688E+04  d E =-.108537E+04  mag=     3.0000
  38 F= -.10853690E+04 E0= -.10853690E+04  d E =-.108537E+04  mag=     3.0001
   1 F= -.10853702E+04 E0= -.10853702E+04  d E =-.342350E-37  mag=     3.0000
   1 F= -.10852978E+04 E0= -.10852978E+04  d E =-.252183E-26  mag=     3.0098
   1 F= -.10853687E+04 E0= -.10853687E+04  d E =-.403841E-37  mag=     3.0000

       N       E                     dE             d eps       ncg     rms          rms(c)
...
DAV:   9    -0.108538130073E+04    0.20956E-02   -0.35268E-02  1104   0.501E-01    0.532E-01
DAV:  10    -0.108537611728E+04    0.51834E-02   -0.82634E-03  1016   0.311E-01    0.331E-01
DAV:  11    -0.108536775607E+04    0.83612E-02   -0.30588E-02  1056   0.581E-01    0.151E-01
DAV:  12    -0.108536878835E+04   -0.10323E-02   -0.27462E-02  1072   0.342E-01    0.118E-01
DAV:  13    -0.108536878418E+04    0.41651E-05   -0.38784E-03  1072   0.166E-01    0.121E-01
DAV:  14    -0.108536873508E+04    0.49103E-04   -0.52842E-04   656   0.705E-02
   1 F= -.10853687E+04 E0= -.10853687E+04  d E =-.403841E-37  mag=     3.0000

  free  energy   TOTEN  =     -1085.36873508 eV
  energy  without entropy=    -1085.36873508  energy(sigma->0) =    -1085.36873508
```

It started from the perfect crystal's positions, slightly shaken. In 42 steps F fell by 4.33 eV, E0 ended at −1085.3687 eV, and the largest force ended at 0.057 eV/Å. The cell's moment is 3.00 μB, against 2.00 without the defect. The relaxation and the second sampling of k took 110 min of wall time on 16 CPU cores.

Its atoms are H 1 to 57, Sc 58 to 59, Fe 60 to 61, Co 62, Ga 63 to 64 and Cs 65 to 96. These are the relaxed atoms nearest to the defect, and any others that moved far, with the moments that VASP found in their spheres.

| Atom | From the defect (Å) | Offset x, y, z (Å) | Moved (Å) | Moment (μB) |
|---|---|---|---|---|
| H57 (the defect's) | 0.00 | 0.00 0.00 0.00 | 1.09 | 0.00 |
| H26 | 0.76 | −0.33 0.63 0.28 | 0.20 | 0.00 |
| H43 | 2.16 | 0.81 −1.90 0.63 | 0.55 | 0.00 |
| H39 | 2.38 | −1.01 −1.66 −1.37 | 1.05 | 0.00 |
| H20 | 2.41 | 1.42 −1.12 −1.59 | 0.68 | 0.00 |
| H52 | 2.55 | 1.82 1.58 −0.85 | 1.39 | 0.03 |
| H30 | 2.70 | 2.15 1.63 −0.08 | 1.08 | 0.02 |
| Cs79 | 3.03 | 0.65 0.26 2.95 | 0.15 | 0.01 |
| Cs85 | 3.04 | −2.09 0.98 −1.98 | 0.23 | 0.00 |
| Sc58 | 3.17 | 0.61 −2.88 −1.18 | 0.33 | −0.02 |
| Cs72 | 3.20 | −2.09 −2.05 1.29 | 0.37 | 0.00 |
| Cs82 | 3.77 | 3.67 −0.85 0.10 | 0.70 | 0.01 |
| Cs80 | 3.84 | 0.39 3.79 0.45 | 0.26 | 0.01 |
| H7 | 4.15 | −3.87 1.40 0.47 | 0.22 | 0.00 |
| H44 | 4.23 | 0.02 −4.21 0.33 | 0.33 | −0.01 |
| H38 | 4.35 | −1.23 −3.90 −1.50 | 0.49 | −0.01 |
| Fe61 | 5.29 | −0.85 −5.18 −0.62 | 0.37 | 1.19 |
| Cs67 | 5.34 | 4.21 2.79 −1.72 | 0.74 | 0.02 |
| H6 | 5.54 | 0.51 −5.31 −1.49 | 0.38 | −0.01 |
| H1 | 6.53 | −0.51 −6.51 0.28 | 0.35 | −0.01 |
| H25 | 6.58 | −1.74 −6.16 −1.56 | 0.44 | −0.02 |
| H5 | 6.75 | 4.32 2.40 −4.60 | 0.32 | 0.00 |
| Cs91 | 8.52 | −7.43 −0.47 −4.15 | 0.34 | 0.00 |

These pairs are much closer than any of their kind in the perfect crystal: H–H at 0.76 Å and H–H at 0.84 Å.

VASP's levels round the last filled one were these, in eV.

```
 spin component 1
 k-point     1 :       0.2300   -0.2720    0.4170
  band No.  band energies     occupation
    206      -0.1830      1.00000
    207      -0.1463      1.00000
    208      -0.1270      1.00000
    209      -0.1098      1.00000
    210      -0.0144      1.00000
    211       1.9640      1.00000
    212       2.6111      0.00000
    213       2.6648      0.00000
    214       2.8942      0.00000
    215       2.9965      0.00000
    216       3.0637      0.00000
    217       3.1012      0.00000
 spin component 2
 k-point     1 :       0.2300   -0.2720    0.4170
  band No.  band energies     occupation
    203      -0.1204      1.00000
    204      -0.0338      1.00000
    205       0.0806      1.00000
    206       0.2528      1.00000
    207       0.5282      1.00000
    208       0.6319      1.00000
    209       2.5323      0.00000
    210       2.7073      0.00000
    211       2.8263      0.00000
    212       2.9166      0.00000
    213       3.0258      0.00000
    214       3.0459      0.00000
```

The mean potential at the atoms differs from the perfect cell's so that +0.056 eV is added to each, and the perfect cell's highest filled level, 0.297 eV, is taken away. The shares are from VASP's projections on the atoms.

| Spin | Band | Level (eV) | Filling | Atoms spanned | Largest shares |
|---|---|---|---|---|---|
| up | 211 | 1.72 | 1.00 | 10.8 | H52 16%, H30 15%, Fe60 11% |
| up | 212 | 2.37 | 0.00 | 3.5 | Sc59 46%, Fe60 22%, Co62 16% |
| down | 207 | 0.29 | 1.00 | 1.1 | Fe61 95% |
| down | 208 | 0.39 | 1.00 | 1.1 | Fe61 94% |
| down | 209 | 2.29 | 0.00 | 2.6 | Fe60 54%, Sc59 31%, Co62 6% |

VASP's potentials at the atoms were these, in eV.

```
       1 -35.7775       2 -36.3533       3 -34.4851       4 -37.5583       5 -34.4343
       6 -36.0240       7 -34.5058       8 -37.4992       9 -34.6246      10 -36.6973
      11 -36.7599      12 -35.9081      13 -34.2141      14 -34.3347      15 -36.7135
      16 -36.6826      17 -37.6400      18 -34.3996      19 -34.7922      20 -34.5377
      21 -34.8078      22 -34.5954      23 -37.7250      24 -36.2743      25 -35.7014
      26 -39.4479      27 -34.4140      28 -34.3578      29 -36.1404      30 -38.5411
      31 -34.5094      32 -37.6204      33 -34.4646      34 -36.4785      35 -34.4546
      36 -37.4936      37 -34.5075      38 -36.3009      39 -34.7992      40 -36.2596
      41 -34.3128      42 -34.3493      43 -34.8078      44 -36.2753      45 -37.6320
      46 -34.4549      47 -35.4463      48 -36.6694      49 -35.4479      50 -34.4064
      51 -37.7112      52 -38.4896      53 -36.0141      54 -36.3130      55 -34.3770
      56 -34.4118      57 -39.4737      58 -53.4376      59 -54.1853      60 -52.6242
      61 -52.2471      62 -91.5886      63 -74.1210      64 -74.1275      65 -56.4152
      66 -56.4097      67 -56.4215      68 -56.2596      69 -56.0120      70 -56.4918
      71 -56.0463      72 -56.3678      73 -56.2151      74 -56.1512      75 -56.2582
      76 -56.3397      77 -56.4753      78 -56.5228      79 -56.3868      80 -56.4423
      81 -56.3327      82 -56.3570      83 -56.3208      84 -56.5384      85 -56.0814
      86 -56.2571      87 -55.9732      88 -56.5361      89 -55.9736      90 -56.3566
      91 -56.2154      92 -56.4091      93 -56.3677      94 -56.5736      95 -56.1596
      96 -56.3565
```

The point-charge model gives +0.154 eV for the images. Beyond 6.05 Å the 55 far atoms' potentials differ from the model's by +0.026 V, with a scatter of 0.099 V. So E_corr = 0.154 − (−1)(0.026) = +0.180 eV.

E_defect − E_perfect = −1085.3687 − (−1099.7685) = 14.400 eV.

With the second sampling of k the same atoms gave this.

```
   1 F= -.10853589E+04 E0= -.10853589E+04  d E =-.316320E-31  mag=     2.9998
```

There the difference is −1085.3589 − (−1099.7644) = 14.405 eV. The error bar is √(0.006² + 0.099² + 0.004²), which is rounded to 0.10 eV.

Against the pure elements, with E_F = 0, E_f = 14.400 + (0.180) + (−13.017) − (−3.397) + (−1)(0.310) = 4.65 ± 0.10 eV. It becomes 4.65 + (−1.08) − (−0.04) = 3.61 eV when fixed by the rival phases.

##### Charge −2

VASP printed this energy after each step of the relaxation, in eV, and then these last iterations.

```
   1 F= -.10791479E+04 E0= -.10791479E+04  d E =-.116816E-10  mag=     2.0018
   1 F= -.10803883E+04 E0= -.10803883E+04  d E =-.108039E+04  mag=     2.0028
   2 F= -.10807452E+04 E0= -.10807452E+04  d E =-.108075E+04  mag=     1.9993
   3 F= -.10814492E+04 E0= -.10814492E+04  d E =-.108145E+04  mag=     2.0000
   4 F= -.10822080E+04 E0= -.10822080E+04  d E =-.108221E+04  mag=     1.9987
   5 F= -.10830606E+04 E0= -.10830606E+04  d E =-.108306E+04  mag=     2.0002
   6 F= -.10827928E+04 E0= -.10827928E+04  d E =-.108279E+04  mag=     1.9997
   7 F= -.10834589E+04 E0= -.10834589E+04  d E =-.108346E+04  mag=     2.0001
   8 F= -.10838295E+04 E0= -.10838295E+04  d E =-.108383E+04  mag=     2.0009
   9 F= -.10839314E+04 E0= -.10839314E+04  d E =-.108393E+04  mag=     2.0004
  10 F= -.10839517E+04 E0= -.10839517E+04  d E =-.108395E+04  mag=     2.0003
  11 F= -.10840357E+04 E0= -.10840357E+04  d E =-.108404E+04  mag=     2.0004
  12 F= -.10840660E+04 E0= -.10840660E+04  d E =-.108407E+04  mag=     2.0000
  13 F= -.10840990E+04 E0= -.10840990E+04  d E =-.108410E+04  mag=     2.0000
  14 F= -.10841117E+04 E0= -.10841117E+04  d E =-.108411E+04  mag=     2.0000
  15 F= -.10841297E+04 E0= -.10841297E+04  d E =-.108413E+04  mag=     2.0001
  16 F= -.10841351E+04 E0= -.10841351E+04  d E =-.108414E+04  mag=     1.9997
  17 F= -.10841442E+04 E0= -.10841442E+04  d E =-.108414E+04  mag=     2.0003
  18 F= -.10841519E+04 E0= -.10841519E+04  d E =-.108415E+04  mag=     2.0001
  19 F= -.10841618E+04 E0= -.10841618E+04  d E =-.108416E+04  mag=     1.9997
  20 F= -.10841727E+04 E0= -.10841727E+04  d E =-.108417E+04  mag=     2.0002
  21 F= -.10841829E+04 E0= -.10841829E+04  d E =-.108418E+04  mag=     1.9999
  22 F= -.10841972E+04 E0= -.10841972E+04  d E =-.108420E+04  mag=     2.0003
  23 F= -.10842097E+04 E0= -.10842097E+04  d E =-.108421E+04  mag=     2.0001
  24 F= -.10842251E+04 E0= -.10842251E+04  d E =-.108423E+04  mag=     1.9999
  25 F= -.10842357E+04 E0= -.10842357E+04  d E =-.108424E+04  mag=     1.9999
  26 F= -.10842409E+04 E0= -.10842409E+04  d E =-.108424E+04  mag=     2.0001
  27 F= -.10842470E+04 E0= -.10842470E+04  d E =-.108425E+04  mag=     1.9999
  28 F= -.10842538E+04 E0= -.10842538E+04  d E =-.108425E+04  mag=     1.9999
  29 F= -.10842572E+04 E0= -.10842572E+04  d E =-.108426E+04  mag=     1.9999
  30 F= -.10842536E+04 E0= -.10842536E+04  d E =-.108425E+04  mag=     1.9998
  31 F= -.10842592E+04 E0= -.10842592E+04  d E =-.108426E+04  mag=     2.0000
  32 F= -.10842602E+04 E0= -.10842602E+04  d E =-.108426E+04  mag=     2.0002
  33 F= -.10842649E+04 E0= -.10842649E+04  d E =-.108426E+04  mag=     2.0000
  34 F= -.10842657E+04 E0= -.10842657E+04  d E =-.108427E+04  mag=     1.9999
   1 F= -.10842670E+04 E0= -.10842670E+04  d E =-.110059E-55  mag=     2.0000
   1 F= -.10842474E+04 E0= -.10842474E+04  d E =-.250352E-47  mag=     2.0000
   1 F= -.10842675E+04 E0= -.10842675E+04  d E =-.216069E-58  mag=     2.0000

       N       E                     dE             d eps       ncg     rms          rms(c)
...
DAV:   8    -0.108427118979E+04   -0.37894E-02   -0.87424E-02  1120   0.615E-01    0.445E-01
DAV:   9    -0.108427018874E+04    0.10011E-02   -0.10357E-02  1216   0.294E-01    0.288E-01
DAV:  10    -0.108426893890E+04    0.12498E-02   -0.25632E-03   880   0.212E-01    0.217E-01
DAV:  11    -0.108426751358E+04    0.14253E-02   -0.72923E-03  1040   0.248E-01    0.109E-01
DAV:  12    -0.108426756040E+04   -0.46821E-04   -0.43561E-03  1096   0.149E-01    0.976E-02
DAV:  13    -0.108426746038E+04    0.10002E-03   -0.32682E-04   584   0.646E-02
   1 F= -.10842675E+04 E0= -.10842675E+04  d E =-.216069E-58  mag=     2.0000

  free  energy   TOTEN  =     -1084.26746038 eV
  energy  without entropy=    -1084.26746038  energy(sigma->0) =    -1084.26746038
```

It started from the perfect crystal's positions, slightly shaken. In 38 steps F fell by 5.12 eV, E0 ended at −1084.2675 eV, and the largest force ended at 0.033 eV/Å. The cell's moment is 2.00 μB, against 2.00 without the defect. The relaxation and the second sampling of k took 94 min of wall time on 16 CPU cores.

Its atoms are H 1 to 57, Sc 58 to 59, Fe 60 to 61, Co 62, Ga 63 to 64 and Cs 65 to 96. These are the relaxed atoms nearest to the defect, and any others that moved far, with the moments that VASP found in their spheres.

| Atom | From the defect (Å) | Offset x, y, z (Å) | Moved (Å) | Moment (μB) |
|---|---|---|---|---|
| H57 (the defect's) | 0.00 | 0.00 0.00 0.00 | 1.23 | 0.00 |
| H26 | 0.77 | −0.36 −0.43 0.53 | 0.58 | 0.00 |
| H52 | 1.80 | 0.48 0.97 −1.44 | 1.13 | 0.00 |
| H30 | 2.71 | 2.02 0.85 1.59 | 1.61 | 0.00 |
| H39 | 2.80 | −0.83 −2.42 −1.13 | 0.53 | 0.00 |
| Cs85 | 2.85 | −2.49 0.15 −1.37 | 0.33 | 0.00 |
| Cs80 | 2.92 | −0.10 2.79 0.86 | 0.29 | 0.00 |
| H43 | 3.03 | 0.39 −2.80 1.08 | 0.45 | 0.00 |
| Cs79 | 3.36 | −0.02 −0.45 3.33 | 0.32 | 0.00 |
| H20 | 3.62 | 1.95 −2.82 −1.15 | 1.15 | 0.00 |
| Cs67 | 3.75 | 3.28 1.58 −0.92 | 0.34 | 0.00 |
| Cs75 | 3.77 | 1.31 −1.22 −3.32 | 0.91 | 0.00 |
| Cs82 | 3.81 | 3.18 −1.80 1.07 | 0.46 | 0.00 |
| Cs72 | 3.95 | −2.44 −2.78 1.37 | 0.46 | 0.00 |
| Cs93 | 4.55 | −0.15 2.79 −3.59 | 0.48 | 0.00 |
| H27 | 4.72 | 0.13 2.36 4.08 | 0.67 | 0.00 |
| H53 | 4.87 | 1.76 4.38 −1.19 | 0.35 | −0.02 |
| H19 | 4.96 | 0.45 −4.16 −2.66 | 0.31 | 0.00 |
| H4 | 5.04 | −2.89 0.94 4.02 | 0.98 | 0.00 |
| H21 | 5.07 | 2.03 −4.63 0.36 | 0.46 | 0.00 |
| H38 | 5.08 | −1.65 −4.72 −0.89 | 0.32 | −0.01 |
| H56 | 5.25 | 2.54 −1.35 4.39 | 0.35 | 0.00 |
| H5 | 5.53 | 3.72 1.34 −3.87 | 0.32 | 0.00 |
| H40 | 5.58 | 1.08 5.45 0.51 | 0.33 | −0.02 |

These pairs are much closer than any of their kind in the perfect crystal: H–H at 0.77 Å.

VASP's levels round the last filled one were these, in eV.

```
 spin component 1
 k-point     1 :       0.2300   -0.2720    0.4170
  band No.  band energies     occupation
    206      -0.2567      1.00000
    207      -0.2037      1.00000
    208      -0.1785      1.00000
    209      -0.1235      1.00000
    210      -0.0693      1.00000
    211      -0.0134      1.00000
    212       2.5475      0.00000
    213       2.6139      0.00000
    214       2.8517      0.00000
    215       2.9109      0.00000
    216       2.9759      0.00000
    217       3.0172      0.00000
 spin component 2
 k-point     1 :       0.2300   -0.2720    0.4170
  band No.  band energies     occupation
    204      -0.0761      1.00000
    205      -0.0203      1.00000
    206       0.0549      1.00000
    207       0.2312      1.00000
    208       0.3511      1.00000
    209       0.4694      1.00000
    210       2.4830      0.00000
    211       2.6321      0.00000
    212       2.7707      0.00000
    213       2.8226      0.00000
    214       2.9408      0.00000
    215       3.0493      0.00000
```

The mean potential at the atoms differs from the perfect cell's so that −0.001 eV is added to each, and the perfect cell's highest filled level, 0.297 eV, is taken away. The shares are from VASP's projections on the atoms.

| Spin | Band | Level (eV) | Filling | Atoms spanned | Largest shares |
|---|---|---|---|---|---|
| up | 211 | −0.31 | 1.00 | 13.1 | H13 18%, H30 14%, H27 9% |
| up | 212 | 2.25 | 0.00 | 3.5 | Sc59 46%, Co62 20%, Fe60 17% |
| down | 209 | 0.17 | 1.00 | 1.1 | Fe61 95% |
| down | 210 | 2.19 | 0.00 | 2.9 | Fe60 45%, Sc59 36%, Co62 10% |

VASP's potentials at the atoms were these, in eV.

```
       1 -35.9236       2 -36.4433       3 -34.3543       4 -37.4823       5 -34.3163
       6 -36.1834       7 -34.5606       8 -37.4986       9 -34.7192      10 -36.7560
      11 -36.8772      12 -36.0768      13 -34.2292      14 -34.3441      15 -36.8656
      16 -36.7358      17 -37.4616      18 -34.4380      19 -34.8018      20 -34.6541
      21 -34.8028      22 -34.3896      23 -37.6931      24 -36.4200      25 -35.8301
      26 -38.7608      27 -34.2127      28 -34.5428      29 -36.1588      30 -34.1344
      31 -34.6734      32 -37.7486      33 -34.6256      34 -36.5838      35 -34.4939
      36 -37.6099      37 -34.5057      38 -36.3966      39 -34.7825      40 -36.2011
      41 -34.3709      42 -34.4514      43 -34.7227      44 -36.3696      45 -37.7328
      46 -34.5334      47 -35.5097      48 -36.7493      49 -35.5877      50 -34.5889
      51 -37.8589      52 -34.4319      53 -36.0361      54 -36.4853      55 -34.5719
      56 -34.4216      57 -38.9664      58 -53.4509      59 -54.2317      60 -52.6382
      61 -52.4060      62 -91.7216      63 -74.0584      64 -74.2475      65 -56.5941
      66 -56.5603      67 -56.2221      68 -56.2395      69 -56.0798      70 -56.4058
      71 -56.0119      72 -56.5563      73 -56.3231      74 -56.2115      75 -56.0405
      76 -56.2367      77 -56.5935      78 -56.4040      79 -56.0954      80 -56.1879
      81 -56.2810      82 -56.3107      83 -56.4990      84 -56.4293      85 -56.1076
      86 -56.4147      87 -56.0336      88 -56.5450      89 -55.9708      90 -56.4808
      91 -56.2884      92 -56.5071      93 -56.3305      94 -56.6856      95 -56.2866
      96 -56.4989
```

The point-charge model gives +0.616 eV for the images. Beyond 6.05 Å the 58 far atoms' potentials differ from the model's by +0.029 V, with a scatter of 0.111 V. So E_corr = 0.616 − (−2)(0.029) = +0.674 eV.

E_defect − E_perfect = −1084.2675 − (−1099.7685) = 15.501 eV.

With the second sampling of k the same atoms gave this.

```
   1 F= -.10842585E+04 E0= -.10842585E+04  d E =-.413510E-20  mag=     2.0003
```

There the difference is −1084.2585 − (−1099.7644) = 15.506 eV. The error bar is √(0.005² + 0.221² + 0.004²), which is rounded to 0.22 eV.

Against the pure elements, with E_F = 0, E_f = 15.501 + (0.674) + (−13.017) − (−3.397) + (−2)(0.310) = 5.93 ± 0.22 eV. It becomes 5.93 + (−1.08) − (−0.04) = 4.89 eV when fixed by the rival phases.

##### Its transition levels

Its lowest states cross where E_F = (5.93 − (1.81))/3 = 1.38 eV, from +1 to −2.

### Self-trapping

A carrier can trap itself in the perfect crystal, if the ions' relaxation pays for its confinement. To test that, it's added to the perfect supercell and started on one ion of the kind that makes up its band's edge, which needn't be the best site.

#### An added hole

VASP printed this energy after each step of the relaxation, in eV, and then these last iterations.

```
   1 F= -.10999708E+04 E0= -.10999653E+04  d E =-.111414E-01  mag=     3.0000
   1 F= -.11001016E+04 E0= -.11000991E+04  d E =-.110010E+04  mag=     3.0000
   2 F= -.10998630E+04 E0= -.10998630E+04  d E =-.109986E+04  mag=     3.0000
   3 F= -.11003929E+04 E0= -.11003929E+04  d E =-.110039E+04  mag=     3.0000
   4 F= -.11003524E+04 E0= -.11003524E+04  d E =-.110035E+04  mag=     3.0000
   5 F= -.11004485E+04 E0= -.11004485E+04  d E =-.110045E+04  mag=     3.0000
   6 F= -.11004446E+04 E0= -.11004446E+04  d E =-.110044E+04  mag=     3.0000
   7 F= -.11004647E+04 E0= -.11004647E+04  d E =-.110046E+04  mag=     3.0000
   8 F= -.11004681E+04 E0= -.11004681E+04  d E =-.110047E+04  mag=     3.0000
   9 F= -.11004747E+04 E0= -.11004747E+04  d E =-.110047E+04  mag=     3.0000
  10 F= -.11004606E+04 E0= -.11004606E+04  d E =-.110046E+04  mag=     3.0000
  11 F= -.11004771E+04 E0= -.11004771E+04  d E =-.110048E+04  mag=     3.0000
  12 F= -.11003127E+04 E0= -.11003127E+04  d E =-.110031E+04  mag=     3.0000
  13 F= -.11004767E+04 E0= -.11004767E+04  d E =-.110048E+04  mag=     3.0000
  14 F= -.11004791E+04 E0= -.11004791E+04  d E =-.110048E+04  mag=     3.0000
  15 F= -.11004789E+04 E0= -.11004789E+04  d E =-.110048E+04  mag=     3.0000
  16 F= -.11004772E+04 E0= -.11004772E+04  d E =-.110048E+04  mag=     3.0000
   1 F= -.11004778E+04 E0= -.11004778E+04  d E =-.197134E-14  mag=     3.0000

       N       E                     dE             d eps       ncg     rms          rms(c)
DAV:   1    -0.110047781238E+04   -0.11005E+04   -0.32050E-04   480   0.632E-02    0.444E-02
DAV:   2    -0.110047781976E+04   -0.73859E-05   -0.84669E-05   480   0.351E-02    0.400E-02
DAV:   3    -0.110047782067E+04   -0.90664E-06   -0.23936E-05   480   0.178E-02
   1 F= -.11004778E+04 E0= -.11004778E+04  d E =-.197134E-14  mag=     3.0000

  free  energy   TOTEN  =     -1100.47782067 eV
  energy  without entropy=    -1100.47782067  energy(sigma->0) =    -1100.47782067
```

It started from the perfect crystal's positions, with the bonds round one or two ions bent to hold the extra charge, slightly shaken. In 18 steps F fell by 0.51 eV, E0 ended at −1100.4778 eV, and the largest force ended at 0.128 eV/Å. The cell's moment is 3.00 μB, against 2.00 without the defect. The relaxation and the second sampling of k took 133 min of wall time on 16 CPU cores.

Its atoms are H 1 to 56, Sc 57 to 58, Fe 59 to 60, Co 61 to 62, Ga 63 to 64 and Cs 65 to 96. These are the relaxed atoms nearest to the carrier, which is placed at the centre of the change in the moments, and any others that moved far, with the moments that VASP found in their spheres.

| Atom | From the carrier (Å) | Offset x, y, z (Å) | Moved (Å) | Moment (μB) |
|---|---|---|---|---|
| Fe59 | 0.00 | 0.00 0.00 0.00 | 0.11 | 2.17 |
| H40 | 1.56 | −1.28 0.19 0.87 | 0.05 | −0.02 |
| H29 | 1.57 | 0.21 −1.30 0.85 | 0.13 | −0.03 |
| H53 | 1.58 | −0.76 −0.84 −1.10 | 0.23 | −0.03 |
| H10 | 1.60 | −0.34 1.39 −0.70 | 0.05 | −0.02 |
| H34 | 1.60 | 1.42 −0.13 −0.74 | 0.01 | −0.02 |
| H16 | 1.60 | 0.82 0.84 1.09 | 0.13 | −0.02 |
| Sc58 | 2.79 | 1.75 2.12 −0.47 | 0.09 | −0.01 |
| H47 | 3.64 | 1.93 1.94 −2.41 | 0.01 | 0.00 |
| H49 | 3.75 | 3.46 1.45 0.16 | 0.05 | 0.00 |
| Cs71 | 3.85 | −0.55 −0.20 3.80 | 0.12 | 0.00 |
| Cs90 | 3.93 | 3.47 −1.33 1.29 | 0.10 | 0.00 |
| H11 | 3.94 | 0.58 3.83 −0.71 | 0.02 | 0.00 |
| Cs80 | 3.95 | −2.73 −2.60 1.19 | 0.17 | 0.00 |

VASP's levels round the last filled one were these, in eV.

```
 spin component 1
 k-point     1 :       0.2300   -0.2720    0.4170
  band No.  band energies     occupation
    209      -0.1381      1.00000
    210      -0.0958      1.00000
    211      -0.0146      1.00000
    212       0.0074      1.00000
    213       0.0231      1.00000
    214       0.0857      1.00000
    215       1.7485      0.00000
    216       1.9373      0.00000
    217       2.5679      0.00000
    218       2.7396      0.00000
    219       2.7922      0.00000
    220       2.8880      0.00000
 spin component 2
 k-point     1 :       0.2300   -0.2720    0.4170
  band No.  band energies     occupation
    206      -0.0184      1.00000
    207       0.0064      1.00000
    208       0.0218      1.00000
    209       0.0849      1.00000
    210       0.2574      1.00000
    211       0.4171      1.00000
    212       1.1062      0.00000
    213       1.2018      0.00000
    214       2.2693      0.00000
    215       2.5452      0.00000
    216       2.7078      0.00000
    217       2.7251      0.00000
```

The mean potential at the atoms differs from the perfect cell's so that +0.078 eV is added to each, and the perfect cell's highest filled level, 0.297 eV, is taken away. The shares are from VASP's projections on the atoms.

| Spin | Band | Level (eV) | Filling | Atoms spanned | Largest shares |
|---|---|---|---|---|---|
| up | 214 | −0.13 | 1.00 | 17.1 | H13 14%, H41 10%, H55 9% |
| up | 215 | 1.53 | 0.00 | 3.3 | Fe59 49%, Sc58 21%, H53 7% |
| up | 216 | 1.72 | 0.00 | 3.5 | Fe59 47%, Sc58 24%, H40 8% |
| down | 211 | 0.20 | 1.00 | 1.1 | Fe60 95% |
| down | 212 | 0.89 | 0.00 | 1.2 | Fe59 90%, Sc58 5% |
| down | 213 | 0.98 | 0.00 | 1.2 | Fe59 90%, Sc58 6% |
| down | 214 | 2.05 | 0.00 | 3.2 | Fe59 45%, Sc58 32%, Co61 7% |

VASP's potentials at the atoms were these, in eV.

```
       1 -35.9773       2 -36.4591       3 -34.4422       4 -37.3364       5 -34.3169
       6 -36.2444       7 -34.3054       8 -37.2182       9 -34.3569      10 -37.7058
      11 -36.8275      12 -36.0148      13 -34.1263      14 -34.1896      15 -36.8004
      16 -37.8216      17 -37.3731      18 -34.2260      19 -35.1989      20 -36.5172
      21 -35.3455      22 -34.3407      23 -37.4557      24 -36.3297      25 -35.8390
      26 -36.1716      27 -34.2976      28 -34.1868      29 -37.4843      30 -36.2304
      31 -34.3080      32 -37.3716      33 -34.3199      34 -37.5530      35 -34.3791
      36 -37.2890      37 -34.3523      38 -36.4744      39 -36.5882      40 -37.6104
      41 -34.1882      42 -34.1257      43 -36.5935      44 -36.5016      45 -37.3801
      46 -34.2547      47 -35.5502      48 -36.8253      49 -35.5661      50 -34.2722
      51 -37.4818      52 -36.1096      53 -37.4776      54 -36.3780      55 -34.2512
      56 -34.2043      57 -54.0754      58 -54.6188      59 -54.7786      60 -52.4568
      61 -91.7003      62 -91.4553      63 -73.8626      64 -73.8917      65 -56.2471
      66 -56.2495      67 -56.5169      68 -56.1905      69 -55.8449      70 -56.4168
      71 -55.9434      72 -56.2747      73 -56.0567      74 -56.1070      75 -56.0917
      76 -56.2584      77 -56.3343      78 -56.3949      79 -55.9535      80 -56.5538
      81 -56.2499      82 -56.2278      83 -56.3947      84 -56.3155      85 -55.7895
      86 -56.2694      87 -55.8125      88 -56.5278      89 -56.0564      90 -56.2764
      91 -56.1306      92 -56.0762      93 -56.2650      94 -56.3950      95 -55.9983
      96 -56.3895
```

The point-charge model gives +0.154 eV for the images. Beyond 6.05 Å the 57 far atoms' potentials differ from the model's by −0.016 V, with a scatter of 0.040 V. So E_corr = 0.154 − (+1)(−0.016) = +0.170 eV.

E_defect − E_perfect = −1100.4778 − (−1099.7685) = −0.709 eV.

With the second sampling of k the same atoms gave this.

```
   1 F= -.11004732E+04 E0= -.11004732E+04  d E =-.494583E-18  mag=     3.0000
```

There the difference is −1100.4732 − (−1099.7644) = −0.709 eV. The error bar is √(0.001² + 0.040² + 0.007²), which is rounded to 0.04 eV.

Against a free hole at the band's edge its energy is −0.709 + 0.170 + (+1)(0.310) = −0.23 ± 0.04 eV. A negative value means that it traps itself.

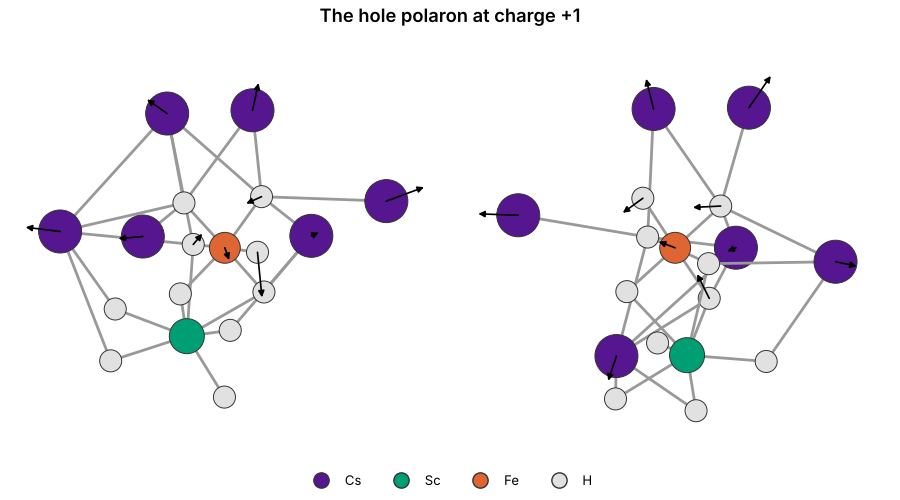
The relaxed atoms within 4.1 Å of the hole polaron at charge +1, in two views. An arrow starts at an atom's new place and shows the move that brought it there, 5 times enlarged, where that is over 0.1 Å.

#### An added electron

VASP printed this energy after each step of the relaxation, in eV, and then these last iterations.

```
   1 F= -.10972815E+04 E0= -.10972815E+04  d E =-.165147E-37  mag=     1.0000
   1 F= -.10972305E+04 E0= -.10972305E+04  d E =-.544937E-19  mag=    -1.0000
   1 F= -.10975892E+04 E0= -.10975892E+04  d E =-.458423E-29  mag=    -1.0007
   1 F= -.10975361E+04 E0= -.10975361E+04  d E =-.188974E-38  mag=    -0.9982
   1 F= -.10976453E+04 E0= -.10976453E+04  d E =-.547054E-33  mag=    -1.0001
   1 F= -.10976330E+04 E0= -.10976330E+04  d E =-.278811E-57  mag=    -1.0000
   1 F= -.10976645E+04 E0= -.10976645E+04  d E =-.362283E-42  mag=    -1.0000
   1 F= -.10976524E+04 E0= -.10976524E+04  d E =-.986148E-19  mag=    -0.9944
   1 F= -.10976269E+04 E0= -.10976269E+04  d E =-.100333E-44  mag=    -1.0000
   1 F= -.10976636E+04 E0= -.10976636E+04  d E =-.179756E-47  mag=    -1.0000
   1 F= -.10976576E+04 E0= -.10976576E+04  d E =-.771279E-52  mag=    -1.0000
   1 F= -.10976672E+04 E0= -.10976672E+04  d E =-.130237E-42  mag=    -1.0000
   1 F= -.10976615E+04 E0= -.10976615E+04  d E =-.264348E-41  mag=    -1.0000
   1 F= -.10976697E+04 E0= -.10976697E+04  d E =-.441713E-55  mag=    -1.0000

       N       E                     dE             d eps       ncg     rms          rms(c)
...
DAV:   4    -0.109769027979E+04    0.77864E-01   -0.61905E-01  1336   0.218E+00    0.492E-01
DAV:   5    -0.109769214179E+04   -0.18620E-02   -0.82378E-02  1072   0.690E-01    0.450E-01
DAV:   6    -0.109768051966E+04    0.11622E-01   -0.15458E-02  1152   0.414E-01    0.306E-01
DAV:   7    -0.109766941055E+04    0.11109E-01   -0.21616E-02  1056   0.529E-01    0.139E-01
DAV:   8    -0.109766959355E+04   -0.18299E-03   -0.17485E-02  1056   0.282E-01    0.152E-01
DAV:   9    -0.109766971897E+04   -0.12542E-03   -0.12527E-03   808   0.119E-01
   1 F= -.10976697E+04 E0= -.10976697E+04  d E =-.441713E-55  mag=    -1.0000

  free  energy   TOTEN  =     -1097.66971897 eV
  energy  without entropy=    -1097.66971897  energy(sigma->0) =    -1097.66971897
```

It started from the perfect crystal's positions, with the bonds round one or two ions bent to hold the extra charge, slightly shaken. In 14 steps F fell by 0.39 eV, E0 ended at −1097.6697 eV, and the largest force ended at 0.077 eV/Å. The cell's moment is −1.00 μB, against 2.00 without the defect. The relaxation and the second sampling of k took 90 min of wall time on 16 CPU cores.

Its atoms are H 1 to 56, Sc 57 to 58, Fe 59 to 60, Co 61 to 62, Ga 63 to 64 and Cs 65 to 96. These are the relaxed atoms nearest to the carrier, which is placed at the centre of the change in the moments, and any others that moved far, with the moments that VASP found in their spheres.

| Atom | From the carrier (Å) | Offset x, y, z (Å) | Moved (Å) | Moment (μB) |
|---|---|---|---|---|
| H12 | 0.98 | 0.60 0.17 0.75 | 0.02 | 0.02 |
| H25 | 1.77 | 1.13 −0.93 −1.00 | 0.01 | 0.02 |
| Fe60 | 1.98 | 1.98 0.00 0.00 | 0.01 | −1.20 |
| Cs92 | 2.14 | −1.68 0.86 −1.02 | 0.03 | 0.00 |
| H38 | 2.28 | 1.63 1.39 −0.77 | 0.01 | 0.01 |
| H1 | 2.75 | 2.25 −1.36 0.81 | 0.01 | 0.02 |
| Cs96 | 2.80 | −0.69 −2.51 1.05 | 0.04 | 0.00 |
| H31 | 3.14 | −2.02 0.64 2.32 | 0.11 | 0.00 |
| H44 | 3.17 | 2.85 0.93 1.02 | 0.01 | 0.01 |
| H6 | 3.47 | 3.37 −0.12 −0.85 | 0.01 | 0.01 |
| Cs72 | 3.62 | 0.63 3.11 1.75 | 0.02 | 0.00 |
| H9 | 3.66 | −2.79 −1.90 −1.41 | 0.02 | 0.00 |
| Cs87 | 3.90 | 1.43 −0.22 3.62 | 0.04 | 0.00 |
| H51 | 4.17 | −0.97 0.40 −4.04 | 0.03 | 0.00 |

On the way, 1 of the magnetic ions' moments turned over, so this energy also has that change of spin order in it.

VASP's levels round the last filled one were these, in eV.

```
 spin component 1
 k-point     1 :       0.2300   -0.2720    0.4170
  band No.  band energies     occupation
    208       0.0846      1.00000
    209       0.1157      1.00000
    210       0.2150      1.00000
    211       0.9988      1.00000
    212       1.2547      1.00000
    213       1.2818      1.00000
    214       2.5564      0.00000
    215       2.7305      0.00000
    216       2.8168      0.00000
    217       2.9407      0.00000
    218       3.0006      0.00000
    219       3.0477      0.00000
 spin component 2
 k-point     1 :       0.2300   -0.2720    0.4170
  band No.  band energies     occupation
    209      -0.0428      1.00000
    210       0.0835      1.00000
    211       0.1156      1.00000
    212       0.9989      1.00000
    213       1.2547      1.00000
    214       1.2819      1.00000
    215       2.6092      0.00000
    216       2.6703      0.00000
    217       2.8965      0.00000
    218       2.9801      0.00000
    219       2.9971      0.00000
    220       3.0452      0.00000
```

The mean potential at the atoms differs from the perfect cell's so that −0.061 eV is added to each, and the perfect cell's highest filled level, 0.297 eV, is taken away. The shares are from VASP's projections on the atoms.

| Spin | Band | Level (eV) | Filling | Atoms spanned | Largest shares |
|---|---|---|---|---|---|
| up | 211 | 0.64 | 1.00 | 1.2 | Fe59 93%, Sc58 5% |
| up | 212 | 0.90 | 1.00 | 1.1 | Fe59 96% |
| up | 213 | 0.92 | 1.00 | 1.1 | Fe59 96% |
| up | 214 | 2.20 | 0.00 | 2.3 | Fe60 60%, Sc57 26%, Co62 6% |
| down | 212 | 0.64 | 1.00 | 1.2 | Fe59 93%, Sc58 5% |
| down | 213 | 0.90 | 1.00 | 1.1 | Fe59 96% |
| down | 214 | 0.92 | 1.00 | 1.1 | Fe59 96% |
| down | 215 | 2.25 | 0.00 | 4.5 | Fe60 38%, Sc57 22%, Co62 18% |

VASP's potentials at the atoms were these, in eV.

```
       1 -36.1793       2 -36.1689       3 -34.3760       4 -37.5293       5 -34.4341
       6 -36.4759       7 -34.5141       8 -37.4081       9 -34.4878      10 -35.7220
      11 -36.4836      12 -36.2217      13 -34.2906      14 -34.2226      15 -36.4628
      16 -35.7585      17 -37.5668      18 -34.3977      19 -35.3947      20 -36.6913
      21 -35.3753      22 -34.4157      23 -37.6328      24 -36.0522      25 -36.0474
      26 -36.2602      27 -34.3791      28 -34.3612      29 -34.9938      30 -36.3526
      31 -34.4555      32 -37.4981      33 -34.4798      34 -35.5220      35 -34.4095
      36 -37.3863      37 -34.4797      38 -36.6904      39 -36.7103      40 -34.9742
      41 -34.2309      42 -34.2916      43 -36.6911      44 -36.7084      45 -37.5393
      46 -34.3701      47 -35.0602      48 -36.4213      49 -35.0981      50 -34.4855
      51 -37.5995      52 -36.2416      53 -34.8481      54 -36.0536      55 -34.4600
      56 -34.3326      57 -54.2053      58 -53.6846      59 -50.9807      60 -52.6578
      61 -91.3484      62 -91.5487      63 -74.0490      64 -74.0240      65 -56.4504
      66 -56.3286      67 -56.3417      68 -56.3603      69 -55.9006      70 -56.3307
      71 -55.7552      72 -56.5223      73 -56.1521      74 -56.2334      75 -56.2302
      76 -56.0761      77 -56.4103      78 -56.5040      79 -56.1050      80 -56.3475
      81 -56.4044      82 -56.3249      83 -56.5317      84 -56.2555      85 -55.9568
      86 -56.4637      87 -56.0100      88 -56.2355      89 -56.1581      90 -56.0174
      91 -56.2176      92 -56.2667      93 -56.4245      94 -56.5041      95 -56.0683
      96 -56.5691
```

Fe59, 7.9 Å away, lies 1.6 V from the far atoms' median, and its moment has gone from 1.20 to 0.00 μB, so it holds a carrier. So the alignment leaves out H10, H16, Fe59, H29, H34, H40 and H53.

The point-charge model gives +0.154 eV for the images. Beyond 6.05 Å the 49 remaining far atoms' potentials differ from the model's by −0.054 V, with a scatter of 0.120 V. So E_corr = 0.154 − (−1)(−0.054) = +0.100 eV.

E_defect − E_perfect = −1097.6697 − (−1099.7685) = 2.099 eV.

With the second sampling of k the same atoms gave this.

```
   1 F= -.10976640E+04 E0= -.10976640E+04  d E =-.610262E-16  mag=    -0.9999
```

There the difference is −1097.6640 − (−1099.7644) = 2.100 eV. The error bar is √(0.002² + 0.120² + 0.006²), which is rounded to 0.12 eV.

Against a free electron at the band's edge its energy is 2.099 + 0.100 + (−1)(2.605) = −0.41 ± 0.12 eV. A negative value means that it traps itself.

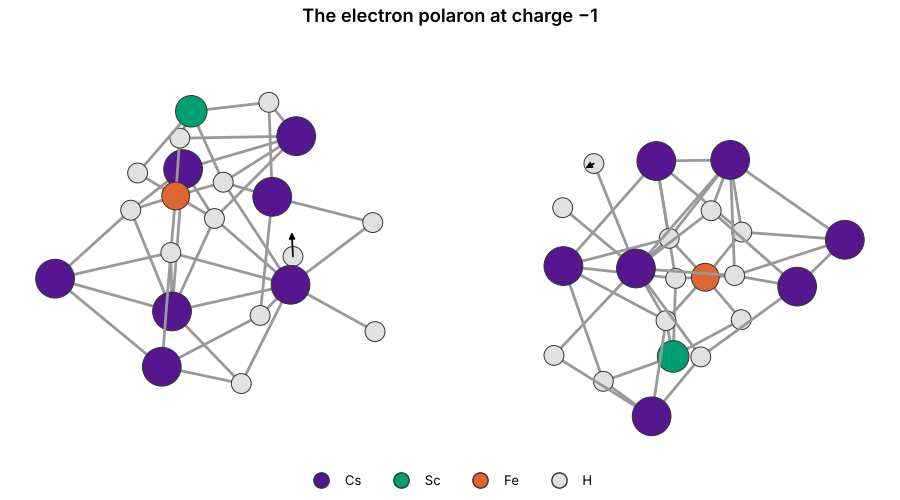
The relaxed atoms within 4.7 Å of the electron polaron at charge −1, in two views. An arrow starts at an atom's new place and shows the move that brought it there, 6 times enlarged, where that is over 0.1 Å.

### All the formation energies

| Defect | Charge | fixed by the rival phases (eV) | Error bar (eV) |
|---|---|---|---|
| Cs vacancy | +1 | 0.91 | 0.14 |
| Cs vacancy | 0 | 1.31 | 0.01 |
| Cs vacancy | −1 | 1.90 | 0.08 |
| Cs interstitial | +1 | −1.61 | 0.04 |
| Cs interstitial | 0 | 0.02 | 0.01 |
| Cs interstitial | −1 | 1.77 | 0.29 |
| Cs-on-Sc antisite | +1 | 1.90 | 0.13 |
| Cs-on-Sc antisite | 0 | 1.95 | 0.02 |
| Cs-on-Sc antisite | −1 | 2.38 | 0.11 |
| Cs-on-Sc antisite | −2 | 3.93 | 0.21 |
| Cs-on-Ga antisite | +1 | 0.36 | 0.16 |
| Cs-on-Ga antisite | 0 | 3.17 | 0.01 |
| Cs-on-Ga antisite | −2 | 4.49 | 0.19 |
| Cs-on-Fe antisite | +1 | 0.76 | 0.14 |
| Cs-on-Fe antisite | 0 | 1.58 | 0.07 |
| Cs-on-Fe antisite | −1 | 3.97 | 0.12 |
| Cs-on-Fe antisite | −2 | 5.02 | 0.31 |
| Cs-on-Co antisite | +1 | 1.95 | 0.12 |
| Cs-on-Co antisite | 0 | 3.25 | 0.01 |
| Cs-on-Co antisite | −1 | 4.21 | 0.10 |
| Cs-on-Co antisite | −2 | 5.30 | 0.27 |
| Sc vacancy | +1 | 0.66 | 0.07 |
| Sc vacancy | 0 | 2.10 | 0.01 |
| Sc vacancy | −1 | 4.24 | 0.11 |
| Sc vacancy | −2 | 5.15 | 0.24 |
| Sc vacancy | −3 | 7.24 | 0.58 |
| Sc interstitial | +3 | −1.26 | 0.44 |
| Sc interstitial | +2 | −1.26 | 0.14 |
| Sc interstitial | +1 | 0.15 | 0.07 |
| Sc interstitial | 0 | 1.88 | 0.01 |
| Sc interstitial | −1 | 3.99 | 0.17 |
| Sc-on-Cs antisite | +2 | −1.33 | 0.19 |
| Sc-on-Cs antisite | +1 | −0.28 | 0.08 |
| Sc-on-Cs antisite | 0 | 1.23 | 0.01 |
| Sc-on-Cs antisite | −1 | 3.56 | 0.32 |
| Sc-on-Ga antisite | +1 | 1.20 | 0.11 |
| Sc-on-Ga antisite | 0 | 1.46 | 0.01 |
| Sc-on-Ga antisite | −1 | 3.36 | 0.12 |
| Sc-on-Fe antisite | +1 | 0.61 | 0.13 |
| Sc-on-Fe antisite | 0 | 0.92 | 0.02 |
| Sc-on-Fe antisite | −1 | 2.75 | 0.15 |
| Sc-on-Co antisite | +1 | 0.58 | 0.06 |
| Sc-on-Co antisite | 0 | 0.82 | 0.01 |
| Sc-on-Co antisite | −1 | 2.76 | 0.09 |
| Ga vacancy | −1 | 2.30 | 0.07 |
| Ga vacancy | −2 | 5.00 | 0.16 |
| Ga vacancy | −3 | 6.82 | 0.32 |
| Ga interstitial | +3 | −0.97 | 0.48 |
| Ga interstitial | +1 | −0.52 | 0.07 |
| Ga interstitial | 0 | 1.16 | 0.01 |
| Ga interstitial | −1 | 2.78 | 0.38 |
| Ga-on-Cs antisite | +2 | −2.02 | 0.21 |
| Ga-on-Cs antisite | 0 | 1.09 | 0.01 |
| Ga-on-Cs antisite | −1 | 2.64 | 0.16 |
| Ga-on-Sc antisite | +1 | 0.14 | 0.04 |
| Ga-on-Sc antisite | 0 | 0.96 | 0.01 |
| Ga-on-Sc antisite | −1 | 2.93 | 0.04 |
| Ga-on-Sc antisite | −2 | 4.92 | 0.33 |
| Ga-on-Fe antisite | +1 | 0.27 | 0.14 |
| Ga-on-Fe antisite | 0 | 0.59 | 0.01 |
| Ga-on-Fe antisite | −1 | 2.45 | 0.14 |
| Ga-on-Co antisite | +1 | 0.15 | 0.08 |
| Ga-on-Co antisite | 0 | 0.44 | 0.01 |
| Ga-on-Co antisite | −1 | 2.42 | 0.07 |
| Ga-on-Co antisite | −2 | 4.40 | 0.29 |
| Ga-on-H antisite | +3 | 0.03 | 0.48 |
| Ga-on-H antisite | +2 | 1.19 | 0.27 |
| Ga-on-H antisite | +1 | 1.36 | 0.09 |
| Ga-on-H antisite | 0 | 2.14 | 0.01 |
| Ga-on-H antisite | −1 | 4.33 | 0.07 |
| Fe vacancy | +1 | 0.12 | 0.06 |
| Fe vacancy | 0 | 1.70 | 0.04 |
| Fe vacancy | −2 | 4.88 | 0.34 |
| Fe vacancy | −3 | 7.91 | 0.56 |
| Fe interstitial | +3 | −0.71 | 0.41 |
| Fe interstitial | +2 | −1.58 | 0.13 |
| Fe interstitial | +1 | −0.59 | 0.06 |
| Fe interstitial | 0 | 1.54 | 0.01 |
| Fe interstitial | −1 | 3.07 | 0.16 |
| Fe-on-Cs antisite | +2 | −0.21 | 0.29 |
| Fe-on-Cs antisite | 0 | 1.85 | 0.01 |
| Fe-on-Cs antisite | −1 | 3.79 | 0.04 |
| Fe-on-Sc antisite | +1 | 0.52 | 0.04 |
| Fe-on-Sc antisite | 0 | 1.03 | 0.07 |
| Fe-on-Sc antisite | −1 | 2.19 | 0.04 |
| Fe-on-Ga antisite | +1 | 0.93 | 0.22 |
| Fe-on-Ga antisite | 0 | 1.25 | 0.19 |
| Fe-on-Ga antisite | −1 | 2.12 | 0.06 |
| Fe-on-Co antisite | +1 | −0.23 | 0.05 |
| Fe-on-Co antisite | 0 | −0.14 | 0.01 |
| Fe-on-Co antisite | −1 | 1.69 | 0.04 |
| Fe-on-H antisite | +3 | 0.23 | 0.47 |
| Fe-on-H antisite | +2 | −0.04 | 0.29 |
| Fe-on-H antisite | +1 | 0.10 | 0.05 |
| Fe-on-H antisite | 0 | 1.41 | 0.02 |
| Fe-on-H antisite | −1 | 3.61 | 0.15 |
| Co vacancy | +1 | 1.50 | 0.17 |
| Co vacancy | 0 | 2.20 | 0.01 |
| Co vacancy | −1 | 2.74 | 0.09 |
| Co vacancy | −2 | 4.91 | 0.34 |
| Co vacancy | −3 | 7.92 | 0.55 |
| Co interstitial | +3 | 0.20 | 0.40 |
| Co interstitial | +2 | 0.18 | 0.14 |
| Co interstitial | +1 | 0.86 | 0.07 |
| Co-on-Cs antisite | +2 | 0.43 | 0.16 |
| Co-on-Cs antisite | +1 | 0.76 | 0.10 |
| Co-on-Cs antisite | 0 | 2.80 | 0.01 |
| Co-on-Cs antisite | −1 | 4.88 | 0.10 |
| Co-on-Sc antisite | +1 | 1.43 | 0.04 |
| Co-on-Sc antisite | 0 | 2.48 | 0.01 |
| Co-on-Sc antisite | −1 | 3.99 | 0.06 |
| Co-on-Ga antisite | +1 | 2.42 | 0.13 |
| Co-on-Ga antisite | 0 | 1.57 | 0.01 |
| Co-on-Ga antisite | −1 | 3.28 | 0.03 |
| Co-on-Fe antisite | +1 | −0.16 | 0.13 |
| Co-on-Fe antisite | 0 | 0.16 | 0.01 |
| Co-on-Fe antisite | −1 | 2.03 | 0.14 |
| Co-on-H antisite | +3 | 1.56 | 0.44 |
| Co-on-H antisite | +2 | 1.67 | 0.25 |
| Co-on-H antisite | +1 | 1.79 | 0.10 |
| Co-on-H antisite | 0 | 2.72 | 0.01 |
| H vacancy | +1 | −1.12 | 0.03 |
| H vacancy | 0 | 0.47 | 0.01 |
| H vacancy | −1 | 2.26 | 0.29 |
| H interstitial | +1 | 1.13 | 0.16 |
| H interstitial | 0 | 1.52 | 0.01 |
| H interstitial | −1 | 2.01 | 0.05 |
| H-on-Ga antisite | 0 | 2.94 | 0.01 |
| H-on-Ga antisite | −1 | 2.62 | 0.29 |
| H-on-Ga antisite | −2 | 4.20 | 0.22 |
| H-on-Fe antisite | +1 | 0.89 | 0.06 |
| H-on-Fe antisite | 0 | 1.11 | 0.01 |
| H-on-Fe antisite | −1 | 3.45 | 0.12 |
| H-on-Fe antisite | −2 | 5.24 | 0.29 |
| H-on-Co antisite | +1 | 0.76 | 0.08 |
| H-on-Co antisite | 0 | 3.21 | 0.01 |
| H-on-Co antisite | −1 | 3.61 | 0.10 |
| H-on-Co antisite | −2 | 4.89 | 0.22 |

These are for a Fermi level at the valence band's top, and each grows by its charge times the Fermi level.

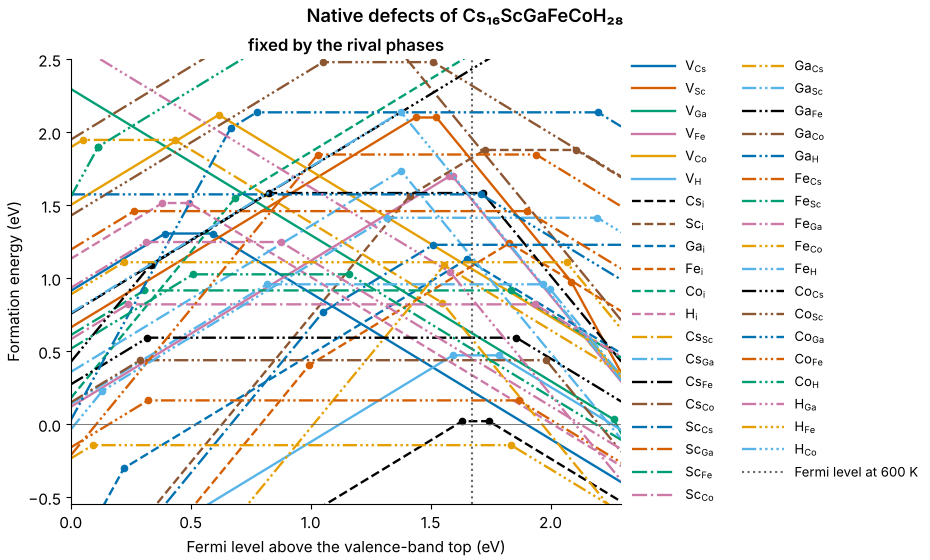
Each defect's formation energy against the Fermi level, in the lowest of the charge states that gave an energy, at the chemical potentials that the neighbouring phases fix. A line's slope is the charge, and a dot is a transition level. Vacancies (V) are solid, interstitials (i) dashed and antisites dash-dotted. The dotted line is the Fermi level at which the undoped crystal is neutral at 600 K. Lines above 2.5 eV or below −0.5 eV are cut off.

| Defect | Transition levels (eV above the valence band's top) |
|---|---|
| Cs vacancy | (+1/0) at 0.39 ± 0.14; (0/−1) at 0.59 ± 0.07 (at +1 a hole is on a host Fe 6.4 Å away) (at 0 the hole is on a host Fe 6.3 Å away) |
| Cs interstitial | (+1/0) at 1.63 ± 0.04; (0/−1) at 1.74 ± 0.29 (at 0 the electron is on a host Fe 6.7 Å away) (at −1 an electron is on a host Fe 8.0 Å away) |
| Cs-on-Sc antisite | (+1/0) at 0.05 ± 0.13; (0/−1) at 0.43 ± 0.11; (−1/−2) at 1.55 ± 0.23 (at +1 a hole is on a host Co 3.6 Å away) (at 0 a hole is on a host Fe 7.6 Å away) (at −1 the hole is on a host Fe 3.7 Å away) |
| Cs-on-Ga antisite | (+1/−2) at 1.38 ± 0.08 (at +1 a hole is on a host Fe 7.1 Å away) |
| Cs-on-Fe antisite | (+1/0) at 0.83 ± 0.16; (0/−2) at 1.72 ± 0.16 (at +1 a hole is on a host Fe 8.6 Å away) |
| Cs-on-Co antisite | (+1/−2) at 1.12 ± 0.10 (at +1 a hole is on a host Fe 6.2 Å away) |
| Sc vacancy | (+1/0) at 1.44 ± 0.07; (0/−2) at 1.52 ± 0.12; (−2/−3) at 2.09 ± 0.62 (at +1 a hole is on a host Co 3.2 Å away) (at 0 a hole is on a host Co 3.2 Å away) (at −2 the hole is on a host Fe 3.4 Å away) (at −3 an electron is on a host Fe 8.6 Å away) |
| Sc interstitial | (+3/+2) at 0.00 ± 0.46; (+2/+1) at 1.41 ± 0.15; (+1/0) at 1.73 ± 0.07; (0/−1) at 2.11 ± 0.16 (at +3 a hole is on a host Fe 9.4 Å away) |
| Sc-on-Cs antisite | (+2/+1) at 1.05 ± 0.21; (+1/0) at 1.51 ± 0.08 (at 0 an electron is on a host Fe 9.7 Å away) |
| Sc-on-Ga antisite | (+1/0) at 0.26 ± 0.11; (0/−1) at 1.90 ± 0.12 (at +1 the hole is on a host Fe 7.5 Å away) (at −1 the electron is on a host Fe 7.3 Å away) |
| Sc-on-Fe antisite | (+1/0) at 0.31 ± 0.13; (0/−1) at 1.84 ± 0.15 (at +1 the hole is on a host Fe 9.9 Å away) (at −1 the electron is on a host Fe 9.8 Å away) |
| Sc-on-Co antisite | (+1/0) at 0.24 ± 0.06; (0/−1) at 1.94 ± 0.09 (at +1 the hole is on a host Fe 5.4 Å away) (at −1 the electron is on a host Fe 5.3 Å away) |
| Ga vacancy | (−1/−3) at 2.26 ± 0.16 (no energy for charge 0) |
| Ga interstitial | (+3/+1) at 0.22 ± 0.24; (+1/−1) at 1.65 ± 0.19 (at +3 a hole is on a host Fe 8.1 Å away) (at −1 an electron is on a host Fe 6.0 Å away) (no energy for charge +2) |
| Ga-on-Cs antisite | (+2/−1) at 1.56 ± 0.09 (at −1 an electron is on a host Fe 6.0 Å away) |
| Ga-on-Sc antisite | (+1/0) at 0.82 ± 0.04; (0/−1) at 1.97 ± 0.04; (−1/−2) at 2.00 ± 0.33 (at −2 an electron is on a host Fe 8.5 Å away) |
| Ga-on-Fe antisite | (+1/0) at 0.32 ± 0.14; (0/−1) at 1.86 ± 0.14 (at +1 the hole is on a host Fe 9.9 Å away) (at −1 the electron is on a host Fe 9.8 Å away) |
| Ga-on-Co antisite | (+1/0) at 0.29 ± 0.07; (0/−2) at 1.98 ± 0.14 (at +1 the hole is on a host Fe 5.2 Å away) (at −2 an electron is on a host Fe 5.1 Å away) |
| Ga-on-H antisite | (+3/+1) at 0.67 ± 0.24; (+1/0) at 0.78 ± 0.09; (0/−1) at 2.20 ± 0.07 |
| Fe vacancy | (+1/0) at 1.58 ± 0.07; (0/−2) at 1.59 ± 0.17 (at −2 an electron is on a host Fe 9.8 Å away) (no energy for charge −1) |
| Fe interstitial | (+2/+1) at 0.99 ± 0.14; (+1/−1) at 1.83 ± 0.08 |
| Fe-on-Cs antisite | (+2/0) at 1.03 ± 0.15; (0/−1) at 1.94 ± 0.04 (at +2 a hole is on a host Fe 5.6 Å away) (no energy for charge +1) |
| Fe-on-Sc antisite | (+1/0) at 0.51 ± 0.07; (0/−1) at 1.16 ± 0.07 (at 0 a hole is on a host Fe 2.9 Å away) |
| Fe-on-Ga antisite | (+1/0) at 0.31 ± 0.28; (0/−1) at 0.88 ± 0.15 (at +1 the hole is on a host Fe 6.5 Å away) |
| Fe-on-Co antisite | (+1/0) at 0.09 ± 0.05; (0/−1) at 1.84 ± 0.04 |
| Fe-on-H antisite | (+2/+1) at 0.13 ± 0.29; (+1/0) at 1.32 ± 0.05; (0/−1) at 2.20 ± 0.15 |
| Co vacancy | (+1/−1) at 0.62 ± 0.09; (−1/−2) at 2.17 ± 0.35 (at +1 a hole is on a host Fe 6.8 Å away) (at −2 an electron is on a host Fe 6.9 Å away) |
| Co interstitial | (+2/+1) at 0.69 ± 0.15 |
| Co-on-Cs antisite | (+2/+1) at 0.33 ± 0.19; (+1/0) at 2.04 ± 0.10; (0/−1) at 2.08 ± 0.09 (at 0 an electron is on a host Fe 6.5 Å away) |
| Co-on-Sc antisite | (+1/0) at 1.05 ± 0.04; (0/−1) at 1.51 ± 0.05 |
| Co-on-Ga antisite | (0/−1) at 1.71 ± 0.03 |
| Co-on-Fe antisite | (+1/0) at 0.32 ± 0.13; (0/−1) at 1.87 ± 0.14 (at +1 the hole is on a host Fe 9.8 Å away) (at −1 the electron is on a host Fe 9.9 Å away) |
| Co-on-H antisite | (+3/+2) at 0.11 ± 0.51; (+2/+1) at 0.12 ± 0.27; (+1/0) at 0.93 ± 0.10 |
| H vacancy | (+1/0) at 1.59 ± 0.03; (0/−1) at 1.78 ± 0.29 (at 0 the electron is on a host Fe 6.6 Å away) (at −1 an electron is on a host Fe 7.8 Å away) |
| H interstitial | (+1/0) at 0.38 ± 0.16; (0/−1) at 0.49 ± 0.04 (at +1 a hole is on a host Fe 6.8 Å away) (at 0 the hole is on a host Fe 6.8 Å away) |
| H-on-Ga antisite | (−1/−2) at 1.58 ± 0.36 |
| H-on-Fe antisite | (+1/0) at 0.22 ± 0.05; (0/−2) at 2.07 ± 0.14 |
| H-on-Co antisite | (+1/−2) at 1.38 ± 0.08 |

The valence top is a level of single Fe ions, on which holes trap themselves by 0.23 eV. So where a host Fe holds a defect's carrier, a transition level no more than 0.1 eV deeper than that is that of the host's own holes, which the defect hardly binds. Each charge's carriers may have ended on other ions, so such a level that skips a charge is no sign of a negative U.

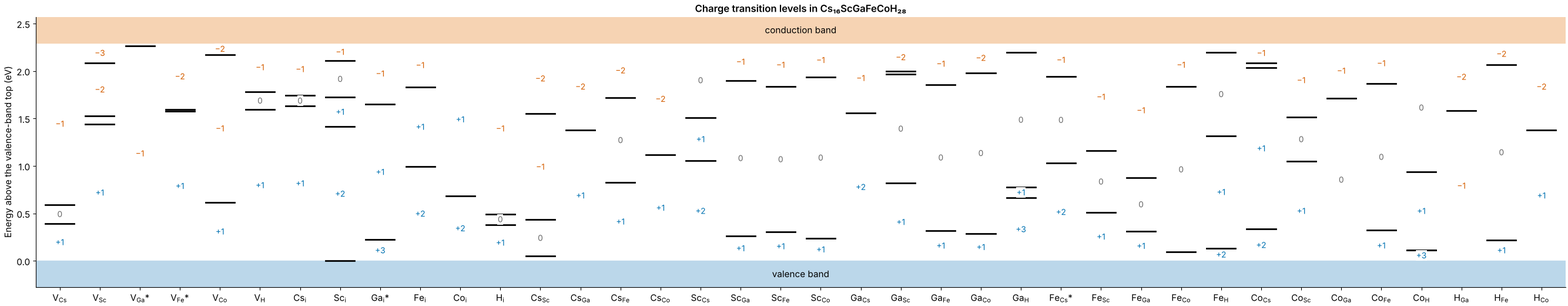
Each defect's transition levels in the gap, as black bars, with the charge that it takes for a Fermi level between them. Only some charges were tried, so a level can be missing, most of all for a dear defect. A defect without a bar keeps one of those charges across the gap, and a range too narrow for a label has none. A star marks one for which some charge gave no energy, so that its levels may be incomplete or misplaced.

### Disorder that keeps the composition

A set of defects that changes neither the composition nor the charge has an energy that depends on no chemical potential or band edge. Its members are far apart, and take the cheapest of their calculated charges that cancel, one for each kind. Where a charge gave no energy, that can force unlikely ones, and the sum is only an upper bound. In its error bar their changes with k add with their signs.

| Set | Defects | Their E_f against the pure elements (eV) | Sum (eV) | For each defect (eV) |
|---|---|---|---|---|
| Fe–Co exchange | Fe-on-Co antisite at 0, Co-on-Fe antisite at 0 | (0.96) + (−0.93) | 0.02 ± 0.02 | 0.01 |
| Cs Frenkel pair | Cs vacancy at −1, Cs interstitial at +1 | (2.41) + (−2.12) | 0.29 ± 0.09 | 0.14 |
| H Frenkel pair | H vacancy at +1, H interstitial at −1 | (−1.08) + (1.97) | 0.89 ± 0.06 | 0.44 |
| Schottky set | Co vacancy at −3, 16 × Cs vacancy at −1, Fe vacancy at −3, Ga vacancy at −3, 28 × H vacancy at +1, Sc vacancy at −3 | (9.00) + 16 × (2.41) + (7.89) + (7.75) + 28 × (−1.08) + (9.59), with 48 atoms returned to the crystal at −0.283 each | 28.88 ± 1.75 | 0.60 |
| Ga Frenkel pair | Ga vacancy at −1, Ga interstitial at +1 | (3.22) + (−1.45) | 1.77 ± 0.10 | 0.89 |
| Ga–Fe exchange | Ga-on-Fe antisite at 0, Fe-on-Ga antisite at 0 | (−0.35) + (2.19) | 1.84 ± 0.19 | 0.92 |
| Sc–Fe exchange | Sc-on-Fe antisite at 0, Fe-on-Sc antisite at 0 | (−1.45) + (3.40) | 1.94 ± 0.07 | 0.97 |
| Ga–Co exchange | Ga-on-Co antisite at 0, Co-on-Ga antisite at 0 | (0.60) + (1.42) | 2.01 ± 0.01 | 1.01 |
| Cs–Sc exchange | Cs-on-Sc antisite at −1, Sc-on-Cs antisite at +1 | (4.22) + (−2.12) | 2.10 ± 0.14 | 1.05 |
| Sc–Ga exchange | Sc-on-Ga antisite at 0, Ga-on-Sc antisite at 0 | (0.03) + (2.39) | 2.42 ± 0.01 | 1.21 |
| Cs–Ga exchange | Cs-on-Ga antisite at −2, Ga-on-Cs antisite at +2 | (4.90) + (−2.43) | 2.47 ± 0.28 | 1.23 |
| Fe–H exchange | Fe-on-H antisite at 0, H-on-Fe antisite at 0 | (1.47) + (1.06) | 2.52 ± 0.02 | 1.26 |
| Fe Frenkel pair | Fe vacancy at +1, Fe interstitial at −1 | (0.10) + (3.09) | 3.19 ± 0.17 | 1.59 |
| Sc–Co exchange | Sc-on-Co antisite at 0, Co-on-Sc antisite at 0 | (−0.45) + (3.75) | 3.30 ± 0.01 | 1.65 |
| Cs–Fe exchange | Cs-on-Fe antisite at 0, Fe-on-Cs antisite at 0 | (1.05) + (2.38) | 3.43 ± 0.07 | 1.72 |
| Co Frenkel pair | Co vacancy at −1, Co interstitial at +1 | (3.82) + (−0.22) | 3.60 ± 0.12 | 1.80 |
| Sc Frenkel pair | Sc vacancy at −2, Sc interstitial at +2 | (7.50) + (−3.61) | 3.89 ± 0.28 | 1.94 |
| Ga–H exchange | Ga-on-H antisite at +1, H-on-Ga antisite at −1 | (0.47) + (3.51) | 3.98 ± 0.30 | 1.99 |
| Cs–Co exchange | Cs-on-Co antisite at −1, Co-on-Cs antisite at +1 | (4.78) + (0.19) | 4.97 ± 0.15 | 2.48 |
| Co–H exchange | Co-on-H antisite at +1, H-on-Co antisite at −1 | (0.74) + (4.65) | 5.39 ± 0.15 | 2.70 |

### A larger supercell

The error bars leave out the supercell's size, so the leading defects were relaxed again in 192 atoms, a cell with edges of 16.48, 16.99 and 19.28 Å. Only the directions in which it grew are tested. Each started from the smaller cell's displacements, with the k-point (0.230, 0.270, −0.125).

The perfect supercell's runs took 62 min of wall time on 60 CPU cores. VASP's last iterations for it, and its energy in eV, were these.

```
       N       E                     dE             d eps       ncg     rms          rms(c)
...
DAV:   8    -0.219954652362E+04   -0.37208E-02   -0.13333E-01  2235   0.555E-01    0.477E-01
DAV:   9    -0.219954619998E+04    0.32364E-03   -0.96884E-03  2520   0.216E-01    0.353E-01
DAV:  10    -0.219954001577E+04    0.61842E-02   -0.11579E-02  2055   0.353E-01    0.165E-01
DAV:  11    -0.219953722941E+04    0.27864E-02   -0.22571E-02  2160   0.295E-01    0.182E-01
DAV:  12    -0.219953795094E+04   -0.72153E-03   -0.94530E-03  2100   0.152E-01    0.162E-01
DAV:  13    -0.219953762453E+04    0.32641E-03   -0.47947E-04  1095   0.625E-02
   1 F= -.21995376E+04 E0= -.21995376E+04  d E =-.223417E-18  mag=     4.0000

  free  energy   TOTEN  =     -2199.53762453 eV
  energy  without entropy=    -2199.53762453  energy(sigma->0) =    -2199.53762453
```

It printed this electrostatic potential at each atom, as an electron's energy in eV. Its atoms are H 1 to 112, Sc 113 to 116, Fe 117 to 120, Co 121 to 124, Ga 125 to 128 and Cs 129 to 192.

```
       1 -36.0733       2 -36.2798       3 -34.3779       4 -37.4424       5 -34.3943
       6 -36.3840       7 -34.4121       8 -37.3351       9 -34.4130      10 -36.5857
      11 -36.6469      12 -36.1121      13 -34.1996      14 -34.2046      15 -36.6105
      16 -36.6023      17 -37.4881      18 -34.3315      19 -35.3140      20 -36.6082
      21 -35.3478      22 -34.3768      23 -37.5397      24 -36.1864      25 -35.9375
      26 -36.2081      27 -34.3577      28 -34.2844      29 -36.0840      30 -36.2918
      31 -34.3783      32 -37.4517      33 -34.3953      34 -36.3749      35 -34.4051
      36 -37.3425      37 -34.4218      38 -36.5854      39 -36.6429      40 -36.1129
      41 -34.2093      42 -34.2158      43 -36.6249      44 -36.6137      45 -37.4864
      46 -34.3249      47 -35.3133      48 -36.6072      49 -35.3474      50 -34.3833
      51 -37.5648      52 -36.1792      53 -35.9354      54 -36.2019      55 -34.3672
      56 -34.2750      57 -36.0734      58 -36.2800      59 -34.3785      60 -37.4420
      61 -34.3960      62 -36.3817      63 -34.4117      64 -37.3339      65 -34.4144
      66 -36.5852      67 -36.6464      68 -36.1131      69 -34.1995      70 -34.2058
      71 -36.6108      72 -36.6027      73 -37.4874      74 -34.3319      75 -35.3131
      76 -36.6081      77 -35.3456      78 -34.3774      79 -37.5395      80 -36.1866
      81 -35.9374      82 -36.2082      83 -34.3580      84 -34.2831      85 -36.0823
      86 -36.2922      87 -34.3779      88 -37.4543      89 -34.3949      90 -36.3747
      91 -34.4042      92 -37.3453      93 -34.4214      94 -36.5856      95 -36.6421
      96 -36.1124      97 -34.2101      98 -34.2158      99 -36.6247     100 -36.6156
     101 -37.4886     102 -34.3249     103 -35.3145     104 -36.6078     105 -35.3490
     106 -34.3837     107 -37.5674     108 -36.1798     109 -35.9347     110 -36.2016
     111 -34.3677     112 -34.2762     113 -54.1578     114 -54.1556     115 -54.1569
     116 -54.1565     117 -52.5666     118 -52.5714     119 -52.5666     120 -52.5732
     121 -91.4997     122 -91.5055     123 -91.4988     124 -91.5050     125 -73.9618
     126 -73.9742     127 -73.9609     128 -73.9774     129 -56.3673     130 -56.2894
     131 -56.4431     132 -56.2915     133 -55.8595     134 -56.3745     135 -55.9122
     136 -56.4234     137 -56.1050     138 -56.1573     139 -56.1879     140 -56.1545
     141 -56.3653     142 -56.4398     143 -56.0333     144 -56.4683     145 -56.3557
     146 -56.2854     147 -56.4481     148 -56.2892     149 -55.8719     150 -56.3887
     151 -55.9181     152 -56.4231     153 -56.1001     154 -56.1534     155 -56.1855
     156 -56.1605     157 -56.3808     158 -56.4420     159 -56.0442     160 -56.4667
     161 -56.3663     162 -56.2890     163 -56.4444     164 -56.2889     165 -55.8610
     166 -56.3759     167 -55.9124     168 -56.4229     169 -56.1046     170 -56.1581
     171 -56.1880     172 -56.1537     173 -56.3661     174 -56.4412     175 -56.0339
     176 -56.4677     177 -56.3564     178 -56.2858     179 -56.4482     180 -56.2905
     181 -55.8718     182 -56.3897     183 -55.9185     184 -56.4229     185 -56.1005
     186 -56.1523     187 -56.1857     188 -56.1611     189 -56.3789     190 -56.4422
     191 -56.0451     192 -56.4662
```

#### The Cs interstitial at 0

VASP's energies, step by step, were these.

```
   1 F= -.22236478E+04 E0= -.22236478E+04  d E =-.112310E-61  mag=     3.0011
   1 F= -.22242452E+04 E0= -.22242452E+04  d E =-.222425E+04  mag=     2.9953
   2 F= -.22243115E+04 E0= -.22243115E+04  d E =-.222431E+04  mag=     3.0066
   3 F= -.22244265E+04 E0= -.22244265E+04  d E =-.222443E+04  mag=     2.9981
   4 F= -.22244442E+04 E0= -.22244442E+04  d E =-.222444E+04  mag=     3.0007
   5 F= -.22244855E+04 E0= -.22244855E+04  d E =-.222449E+04  mag=     3.0030
   6 F= -.22244880E+04 E0= -.22244880E+04  d E =-.222449E+04  mag=     2.9993
   7 F= -.22245139E+04 E0= -.22245139E+04  d E =-.222451E+04  mag=     2.9995
   8 F= -.22245204E+04 E0= -.22245204E+04  d E =-.222452E+04  mag=     3.0008
   9 F= -.22245350E+04 E0= -.22245350E+04  d E =-.222453E+04  mag=     2.9998
  10 F= -.22245382E+04 E0= -.22245382E+04  d E =-.222454E+04  mag=     3.0015
  11 F= -.22245495E+04 E0= -.22245495E+04  d E =-.222455E+04  mag=     2.9999
  12 F= -.22245531E+04 E0= -.22245531E+04  d E =-.222455E+04  mag=     2.9998
  13 F= -.22245583E+04 E0= -.22245583E+04  d E =-.222456E+04  mag=     2.9993
  14 F= -.22245607E+04 E0= -.22245607E+04  d E =-.222456E+04  mag=     2.9997
  15 F= -.22245638E+04 E0= -.22245638E+04  d E =-.222456E+04  mag=     2.9988
  16 F= -.22245642E+04 E0= -.22245642E+04  d E =-.222456E+04  mag=     3.0005
  17 F= -.22245652E+04 E0= -.22245652E+04  d E =-.222457E+04  mag=     3.0006
  18 F= -.22245664E+04 E0= -.22245664E+04  d E =-.222457E+04  mag=     3.0006
  19 F= -.22245658E+04 E0= -.22245658E+04  d E =-.222457E+04  mag=     3.0007
  20 F= -.22245682E+04 E0= -.22245682E+04  d E =-.222457E+04  mag=     2.9995
  21 F= -.22245690E+04 E0= -.22245690E+04  d E =-.222457E+04  mag=     3.0003
   1 F= -.22245704E+04 E0= -.22245704E+04  d E =-.766225E-13  mag=     3.0000
   1 F= -.22244755E+04 E0= -.22244755E+04  d E =-.275559E-11  mag=     3.0000
   1 F= -.22245686E+04 E0= -.22245686E+04  d E =-.373437E-13  mag=     3.0000

  free  energy   TOTEN  =     -2224.56858262 eV
  energy  without entropy=    -2224.56858262  energy(sigma->0) =    -2224.56858262
```

The difference from the perfect cell is −2224.5686 − (−2199.5376) = −25.031 eV. So the formation energy changes by (−25.031) − (−25.053) = +0.02 eV. The relaxation took 69 min of wall time on 60 CPU cores.

#### The Fe-on-Co antisite at 0

VASP's energies, step by step, were these.

```
   1 F= -.21986233E+04 E0= -.21986233E+04  d E =-.897956E-39  mag=     2.9982
   1 F= -.21986137E+04 E0= -.21986137E+04  d E =-.219861E+04  mag=     3.0000
   2 F= -.21986318E+04 E0= -.21986318E+04  d E =-.219863E+04  mag=     3.0000
   3 F= -.21986312E+04 E0= -.21986312E+04  d E =-.219863E+04  mag=     3.0000
   4 F= -.21986308E+04 E0= -.21986308E+04  d E =-.219863E+04  mag=     3.0000
   5 F= -.21986296E+04 E0= -.21986296E+04  d E =-.219863E+04  mag=     3.0000
   6 F= -.21986337E+04 E0= -.21986337E+04  d E =-.219863E+04  mag=     3.0000
   7 F= -.21986309E+04 E0= -.21986309E+04  d E =-.219863E+04  mag=     3.0000
   8 F= -.21986351E+04 E0= -.21986351E+04  d E =-.219864E+04  mag=     3.0000
   9 F= -.21986339E+04 E0= -.21986339E+04  d E =-.219863E+04  mag=     3.0000
  10 F= -.21986357E+04 E0= -.21986357E+04  d E =-.219864E+04  mag=     3.0000
   1 F= -.21986358E+04 E0= -.21986358E+04  d E =-.793670E-13  mag=     3.0000
   1 F= -.21986030E+04 E0= -.21986030E+04  d E =-.340988E-19  mag=     3.0000
   1 F= -.21986359E+04 E0= -.21986359E+04  d E =-.778459E-16  mag=     3.0000

  free  energy   TOTEN  =     -2198.63586527 eV
  energy  without entropy=    -2198.63586527  energy(sigma->0) =    -2198.63586527
```

The difference from the perfect cell is −2198.6359 − (−2199.5376) = 0.902 eV. So the formation energy changes by (0.902) − (0.900) = 0.00 eV. The relaxation took 51 min of wall time on 60 CPU cores.

The tables and diagrams keep the smaller cell's energies, so that all the defects are treated alike.

### Equilibrium

A charge state's concentration is its sites per cm³ times exp(−E_f/kT), held below the number of sites, which a defect's charges share, and the Fermi level is where all charges cancel. Different defects don't compete for a site. Only the chosen site and its equivalents are counted. The entropy of vibrations and of spins is left out, as are clusters of defects. Free carriers follow Boltzmann's statistics in one parabolic valley, whose mass comes from the curvatures along x, y and z at the band's very edge. Those are taken from the calculation that relaxed the crystal with no Hubbard term and parallel spins. In a band this undercounts the states, and so the carriers, if there are several valleys, other bands near the edge, or a heavy direction between the axes. For holes the inverse masses along x, y and z are 0.042, 0.021 and 0.000, of which any under 0.02 in size counts as that, so the mass is (1² × 23.81 × 47.62 × 50.00)^(1/3) = 38.41, where the first factor is the edge's degeneracy. For electrons the inverse masses along x, y and z are 0.063, 0.010 and 0.105, of which any under 0.02 in size counts as that, so the mass is (1² × 15.87 × 50.00 × 9.52)^(1/3) = 19.63, where the first factor is the edge's degeneracy. With a net moment each edge is taken to have one spin, so a band offers (2πmkT/h²)^(3/2) states, but a level of single ions no more than one for each ion on its site and the equivalent ones. At 600 K that is 8.9×10²⁰ cm⁻³ for holes and 3.1×10²¹ cm⁻³ for electrons. Self-trapped carriers count towards the neutrality too, with one site on each ion of the kind that holds them, within that same limit. The temperatures are chosen to show the trend, and aren't a recipe for growth. The crystal may not survive the higher ones.

#### fixed by the rival phases

|  | 450 K | 600 K | 750 K | 900 K | E_f at 600 K (eV) |
|---|---|---|---|---|---|
| Fermi level (eV) | 1.68 | 1.67 | 1.66 | 1.64 |  |
| Fe-on-Co antisite at 0 (cm⁻³) | 8.5×10²⁰ | 8.0×10²⁰ | 7.6×10²⁰ | 7.1×10²⁰ | −0.14 |
| Cs interstitial at 0 (cm⁻³) | 2.8×10²⁰ | 2.8×10²⁰ | 2.7×10²⁰ | 2.6×10²⁰ | 0.02 |
| Cs interstitial at +1 (cm⁻³) | 7.8×10¹⁹ | 1.3×10²⁰ | 1.7×10²⁰ | 2.2×10²⁰ | 0.06 |
| Cs interstitial at −1 (cm⁻³) | 5.4×10¹⁹ | 6.8×10¹⁹ | 7.2×10¹⁹ | 7.2×10¹⁹ | 0.09 |
| Co-on-Fe antisite at 0 (cm⁻³) | 1.3×10¹⁹ | 3.6×10¹⁹ | 6.5×10¹⁹ | 9.5×10¹⁹ | 0.16 |
| Fe-on-Co antisite at −1 (cm⁻³) | 1.6×10¹⁹ | 3.3×10¹⁹ | 4.9×10¹⁹ | 6.1×10¹⁹ | 0.02 |
| Cs vacancy at −1 (cm⁻³) | 3.2×10¹⁸ | 1.1×10¹⁹ | 2.1×10¹⁹ | 3.2×10¹⁹ | 0.23 |
| H interstitial at −1 (cm⁻³) | 1.9×10¹⁷ | 1.3×10¹⁸ | 3.9×10¹⁸ | 8.0×10¹⁸ | 0.34 |
| Co-on-Fe antisite at −1 (cm⁻³) | 1.0×10¹⁷ | 8.0×10¹⁷ | 2.6×10¹⁸ | 5.3×10¹⁸ | 0.36 |
| Ga-on-Co antisite at 0 (cm⁻³) | 1.1×10¹⁶ | 1.8×10¹⁷ | 1.0×10¹⁸ | 3.1×10¹⁸ | 0.44 |
| Fe-on-Ga antisite at −1 (cm⁻³) | 9.5×10¹⁵ | 1.4×10¹⁷ | 6.6×10¹⁷ | 1.8×10¹⁸ | 0.45 |
| H vacancy at 0 (cm⁻³) | 4.6×10¹⁵ | 9.6×10¹⁶ | 5.9×10¹⁷ | 2.0×10¹⁸ | 0.47 |
| Fe-on-Sc antisite at −1 (cm⁻³) | 1.9×10¹⁵ | 4.1×10¹⁶ | 2.5×10¹⁷ | 8.0×10¹⁷ | 0.52 |
| H vacancy at +1 (cm⁻³) | 4.8×10¹⁴ | 2.1×10¹⁶ | 2.1×10¹⁷ | 1.0×10¹⁸ | 0.55 |
| Free holes (cm⁻³) | 1.3×10² | 8.1×10⁶ | 6.3×10⁹ | 5.5×10¹¹ |  |
| Free electrons (cm⁻³) | 2.6×10¹⁴ | 1.8×10¹⁶ | 2.3×10¹⁷ | 1.3×10¹⁸ |  |
| Fermi level after cooling to 300 K (eV) | 1.69 | 1.68 | 1.68 | 1.68 |  |
| Free holes after cooling (cm⁻³) | under 1 | under 1 | under 1 | under 1 |  |
| Free electrons after cooling (cm⁻³) | 6.3×10¹⁰ | 5.8×10¹⁰ | 5.1×10¹⁰ | 4.4×10¹⁰ |  |
| Self-trapped holes (cm⁻³) | 4.9×10⁴ | 6.8×10⁸ | 2.2×10¹¹ | 1.1×10¹³ |  |
| Self-trapped holes after cooling (cm⁻³) | under 1 | under 1 | under 1 | under 1 |  |
| Self-trapped electrons (cm⁻³) | 4.2×10¹⁸ | 1.3×10¹⁹ | 2.5×10¹⁹ | 3.7×10¹⁹ |  |
| Self-trapped electrons after cooling (cm⁻³) | 3.4×10¹⁷ | 3.2×10¹⁷ | 2.8×10¹⁷ | 2.4×10¹⁷ |  |

The neutrality was solved again 300 times, with each formation and trapping energy drawn independently from its error bar. The middle 68% of those put the Fermi level at 600 K at 1.57 to 1.68 eV and the Fe-on-Co antisite at 0 at 7.8×10²⁰ to 8.3×10²⁰ cm⁻³, and after cooling gave under 1 free holes and 8.0×10⁸ to 8.8×10¹⁰ free electrons per cm³, with 1.5×10¹⁴ to 6.1×10¹⁸ self-trapped electrons.

When fixed by the rival phases, the Fe-on-Co antisite at 0 fills 91% of the sites equivalent to its own at 600 K, which is beyond the dilute limit, so the figures only show that such disorder is easy.

In cooling, each kind of defect keeps the number that it had when hot, and only its charge changes.

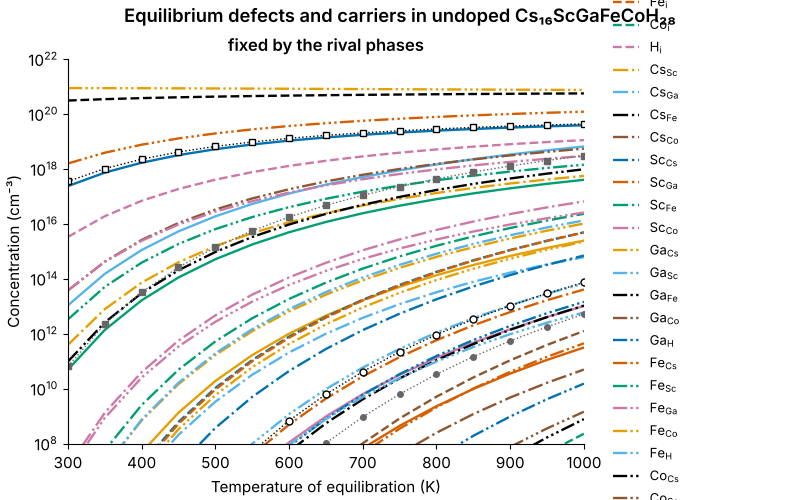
The concentrations of defects, summed over their charge states, and of carriers, if the crystal reaches equilibrium at each temperature. The formation energies and chemical potentials are those at 0 K. Two defects that compensate each other have nearly the same curve, so one can hide the other. What stays below the axis is left out.

### Limits on doping

Doping moves the Fermi level towards a band, which makes the defects of opposite sign cheaper, and it stops where one of them costs nothing. Each limit is taken at the point of the chemical potentials' region that favours it most, which a linear programme finds, and which can lie between corners. For p-type doping that is Δμ = −0.51 eV for Cs, −2.35 eV for Sc, −0.92 eV for Ga, 0.02 eV for Fe, −1.08 eV for Co and −0.04 eV for H. For n-type doping that is Δμ = −0.51 eV for Cs, −2.35 eV for Sc, −0.92 eV for Ga, 0.02 eV for Fe, −1.08 eV for Co and −0.04 eV for H. Even under the best conditions for p-type doping, the Cs interstitial at +1 costs nothing once the Fermi level falls to 1.61 eV, which is 1.61 eV short of the valence band. Even under the best conditions for n-type doping, the Fe-on-Co antisite at −1 costs nothing once the Fermi level rises to 1.69 eV, which is 0.60 eV short of the conduction band. This says nothing of whether a suitable dopant exists.

### Limits

The supercell has 96 atoms. In 192 atoms the energy changed by +0.02 eV for the Cs interstitial at 0 and 0.00 eV for the Fe-on-Co antisite at 0. Each kind was calculated on one site, from one start for each charge, except for the few that were started again, where the lowest corrected formation energy counts. Clusters and impurities are left out, so the commonest defect is only that among defects of single atoms. The diagrams, the sets and the equilibrium lack the Ga vacancy at 0, Ga interstitial at +2, Fe vacancy at −1 and Fe-on-Cs antisite at +1, for which no run reached a usable energy. Of the 138 states that count, 4 hadn't finished relaxing. In 51 of the others the energy had nearly stopped falling, but a force of over 0.1 eV/Å was left. The error bars cover the k-points, the charge correction and the unfinished relaxation, and leave out the cell's size, the functional and any lower minimum that no start found. The gap of 2.29 eV is that of r²SCAN+rVV10+U, against 3.47 eV in HSE06, and the free carriers and doping limits depend on it. Charges beyond those listed weren't tried. Semilocal DFT tends to bind holes on anions too weakly. The filling of the shells with U wasn't controlled, so part of an energy's change with k may be a change of filling. Spin–orbit coupling is left out. The balance between an ion's charges, and so the levels and chemical potentials, depends on U. Only one of the polymorph's orderings was used, and it stands for orderings with 64% of the weight at 300 K. The ions' moments start parallel. A Hubbard term is added, with U − J = 1.5 eV on the d shell of Fe (fitted so that the shell has HSE06's moment), in the crystal and in every phase that holds that element.



## Dopants in polymorph F2 of Cs₁₆ScGaFeCoH₂₈

### The set-up

A dopant is useful if it takes a site as an ion of another charge, and leaves its spare electron or hole in a band. For each of the crystal's ions, the ion of one charge more or less that is nearest to it in tabulated radius, from a list of common dopants, was tried where one was near enough.

The supercell of 96 atoms, the settings of VASP's r²SCAN+rVV10+U, the formation energy and the crystal's chemical potentials are those of the native point defects. There the perfect cell's energy was −1099.7685 eV, and the band edges gave E_v = 0.310 eV and a gap of 2.29 eV.

The valence top is a level of single Fe ions, on which holes trap themselves by 0.23 eV. So where a host Fe holds a defect's carrier, a transition level no more than 0.1 eV deeper than that is that of the host's own holes, which the defect hardly binds. Each charge's carriers may have ended on other ions, so such a level that skips a charge is no sign of a negative U.

### The dopants' chemical potentials

Each dopant is as rich as it can be without forming its pure element, or one of a few of its binaries with the crystal's elements. Unlike the crystal's own competing phases, these keep their calculated energies. Its other compounds weren't calculated, and any that form first would raise its formation energy, so these values favour dissolving it. The transition levels don't depend on that. A substitute was tried ionised and neutral, and with one more carrier if the neutral one kept its first, since two carriers together can be cheaper than one.

VASP's last line for each pure dopant is this, with the cell that it's for.

```
Ti3     1 F= -.38150348E+02 E0= -.38145159E+02  d E =-.103782E-01
Zn2     1 F= -.17116649E+02 E0= -.17116188E+02  d E =-.922897E-03
Zr2     1 F= -.45072217E+02 E0= -.45066985E+02  d E =-.104633E-01
Mg2     1 F= -.80571146E+01 E0= -.80553713E+01  d E =-.348669E-02
```

So for each atom they have −12.7151 eV for Ti, −8.5581 eV for Zn, −22.5335 eV for Zr and −4.0277 eV for Mg.

For the binaries it printed these.

```
H2Ti1       1 F= -.21170366E+02 E0= -.21165597E+02  d E =-.953911E-02
Ti2H2       1 F= -.33926977E+02 E0= -.33922941E+02  d E =-.807329E-02
H16Zr4      1 F= -.15255648E+03 E0= -.15255318E+03  d E =-.659734E-02
Zr1H2       1 F= -.31288154E+02 E0= -.31284132E+02  d E =-.804559E-02
Zr2H2       1 F= -.53909698E+02 E0= -.53905719E+02  d E =-.795941E-02
Mg2H4       1 F= -.23337854E+02 E0= -.23337854E+02  d E =-.268785E-23
```

A binary D_m X_n with a formation energy ΔH from the pure elements allows at most Δμ(D) = (ΔH − n Δμ(X))/m.

| Binary | ΔH (eV for its formula) | Most Δμ of the dopant, fixed by the rival phases (eV) |
|---|---|---|
| TiH₂ | −1.66 | −1.58 |
| TiH | −0.85 | −0.81 |
| ZrH₄ | −2.02 | −1.87 |
| ZrH₂ | −1.96 | −1.88 |
| ZrH | −1.02 | −0.99 |
| MgH₂ | −0.85 | −0.77 |

The lowest limit counts, and the pure element's is 0.

| Dopant | Δμ, fixed by the rival phases (eV) |
|---|---|
| Ti | −1.58, by TiH₂ |
| Zn | 0.00, by Zn |
| Zr | −1.88, by ZrH₂ |
| Mg | −0.77, by MgH₂ |

### Choosing each dopant's site

Each was first relaxed on every distinct site, neutral, in the potential PET-MAD, which returned these energies in eV. A star marks a relaxation that hadn't ended. An element's distinct sites are numbered, and so are the voids between the atoms, the widest first.

| Dopant | Sites |
|---|---|
| Ti-on-Co substitute | Co1 −304.695 |
| Zn-on-Sc substitute | Sc1 −299.419 |
| Ti-on-Ga substitute | Ga1 −308.023 |
| Zr-on-Sc substitute | Sc1 −309.475 |
| Ti-on-Fe substitute | Fe1 −305.621 |
| Mg-on-Fe substitute | Fe1 −299.945 |

Together these 6 relaxations took 2 min of wall time on 60 CPU cores.

### The dopants, one by one

Each cell's orbitals, correction and error bar are found as for the native defects.

#### The Ti-on-Co substitute, on site Co1

##### Charge +1

VASP printed this energy after each step of the relaxation, in eV, and then these last iterations.

```
   1 F= -.10956161E+04 E0= -.10956142E+04  d E =-.381834E-02  mag=     2.0000
   1 F= -.10987324E+04 E0= -.10987305E+04  d E =-.109873E+04  mag=     2.0000
   2 F= -.10985177E+04 E0= -.10985132E+04  d E =-.109852E+04  mag=     2.0000
   3 F= -.10990591E+04 E0= -.10990558E+04  d E =-.109906E+04  mag=     2.0000
   4 F= -.10991728E+04 E0= -.10991728E+04  d E =-.109917E+04  mag=     2.0000
   5 F= -.10993340E+04 E0= -.10993340E+04  d E =-.109933E+04  mag=     2.0000
   6 F= -.10994230E+04 E0= -.10994230E+04  d E =-.109942E+04  mag=     2.0000
   7 F= -.10994842E+04 E0= -.10994842E+04  d E =-.109948E+04  mag=     2.0000
   8 F= -.10995166E+04 E0= -.10995166E+04  d E =-.109952E+04  mag=     2.0000
   9 F= -.10995355E+04 E0= -.10995355E+04  d E =-.109954E+04  mag=     2.0000
  10 F= -.10995500E+04 E0= -.10995500E+04  d E =-.109955E+04  mag=     2.0000
  11 F= -.10995668E+04 E0= -.10995668E+04  d E =-.109957E+04  mag=     2.0000
  12 F= -.10995814E+04 E0= -.10995814E+04  d E =-.109958E+04  mag=     2.0000
  13 F= -.10996023E+04 E0= -.10996023E+04  d E =-.109960E+04  mag=     2.0000
  14 F= -.10996040E+04 E0= -.10996040E+04  d E =-.109960E+04  mag=     2.0000
  15 F= -.10996184E+04 E0= -.10996184E+04  d E =-.109962E+04  mag=     2.0000
  16 F= -.10996292E+04 E0= -.10996292E+04  d E =-.109963E+04  mag=     2.0000
  17 F= -.10996317E+04 E0= -.10996317E+04  d E =-.109963E+04  mag=     2.0000
  18 F= -.10996392E+04 E0= -.10996392E+04  d E =-.109964E+04  mag=     2.0000
  19 F= -.10996452E+04 E0= -.10996452E+04  d E =-.109965E+04  mag=     2.0000
  20 F= -.10996454E+04 E0= -.10996454E+04  d E =-.109965E+04  mag=     2.0000
  21 F= -.10996492E+04 E0= -.10996492E+04  d E =-.109965E+04  mag=     2.0000
  22 F= -.10996518E+04 E0= -.10996518E+04  d E =-.109965E+04  mag=     2.0000
  23 F= -.10996570E+04 E0= -.10996570E+04  d E =-.109966E+04  mag=     2.0000
  24 F= -.10996456E+04 E0= -.10996456E+04  d E =-.109965E+04  mag=     2.0000
  25 F= -.10996578E+04 E0= -.10996578E+04  d E =-.109966E+04  mag=     2.0000
  26 F= -.10995018E+04 E0= -.10995018E+04  d E =-.109950E+04  mag=     2.0000
  27 F= -.10996591E+04 E0= -.10996591E+04  d E =-.109966E+04  mag=     2.0000
  28 F= -.10996610E+04 E0= -.10996610E+04  d E =-.109966E+04  mag=     2.0000
  29 F= -.10996624E+04 E0= -.10996624E+04  d E =-.109966E+04  mag=     2.0000
  30 F= -.10996553E+04 E0= -.10996553E+04  d E =-.109966E+04  mag=     2.0000
   1 F= -.10996560E+04 E0= -.10996560E+04  d E =-.477301E-40  mag=     2.0000

       N       E                     dE             d eps       ncg     rms          rms(c)
DAV:   1    -0.109965598139E+04   -0.10997E+04   -0.13523E-04   528   0.215E-02    0.261E-02
DAV:   2    -0.109965598276E+04   -0.13715E-05   -0.18513E-05   480   0.137E-02    0.232E-02
DAV:   3    -0.109965598338E+04   -0.62073E-06   -0.71505E-06   480   0.670E-03
   1 F= -.10996560E+04 E0= -.10996560E+04  d E =-.477301E-40  mag=     2.0000

  free  energy   TOTEN  =     -1099.65598338 eV
  energy  without entropy=    -1099.65598338  energy(sigma->0) =    -1099.65598338
```

At this charge every ion could keep its nominal one. It started from the perfect crystal's positions, slightly shaken. In 32 steps F fell by 4.04 eV, E0 ended at −1099.6560 eV, and the largest force ended at 0.277 eV/Å. The cell's moment is 2.00 μB, against 2.00 without the defect. The relaxation and the second sampling of k took 161 min of wall time on 16 CPU cores.

Its atoms are H 1 to 56, Sc 57 to 58, Ti 59, Fe 60 to 61, Co 62, Ga 63 to 64 and Cs 65 to 96. These are the relaxed atoms nearest to the defect, and any others that moved far, with the moments that VASP found in their spheres.

| Atom | From the defect (Å) | Offset x, y, z (Å) | Moved (Å) | Moment (μB) |
|---|---|---|---|---|
| Ti59 (the defect's) | 0.00 | 0.00 0.00 0.00 | 0.27 | −0.84 |
| H26 | 1.83 | −1.38 0.52 1.08 | 0.36 | 0.01 |
| H20 | 1.84 | 1.15 −1.23 −0.76 | 0.27 | 0.01 |
| H52 | 1.85 | 0.30 1.12 −1.44 | 0.62 | 0.01 |
| H30 | 1.87 | 1.14 1.01 1.08 | 0.49 | 0.01 |
| H39 | 1.90 | −1.20 −1.23 −0.82 | 0.22 | 0.01 |
| H43 | 1.90 | 0.08 −1.59 1.04 | 0.20 | 0.01 |
| Sc57 | 2.95 | 0.04 −2.89 −0.59 | 0.08 | −0.03 |
| Cs85 | 3.63 | −3.19 1.18 −1.27 | 0.13 | −0.01 |
| Cs82 | 3.72 | 3.34 −1.12 1.20 | 0.06 | −0.01 |
| Cs79 | 3.83 | −0.24 0.37 3.81 | 0.16 | 0.00 |
| Cs80 | 3.86 | −0.43 3.67 1.12 | 0.17 | 0.00 |
| H19 | 3.92 | 0.23 −2.98 −2.53 | 0.06 | 0.00 |
| H21 | 3.95 | 1.75 −3.53 0.06 | 0.14 | 0.00 |
| Cs67 | 4.03 | 3.02 2.51 −0.94 | 0.34 | 0.00 |
| Fe61 | 5.25 | −1.71 −4.97 −0.07 | 0.15 | 2.17 |
| Cs91 | 9.04 | −8.33 −0.55 −3.48 | 0.35 | 0.00 |

VASP's levels round the last filled one were these, in eV.

```
 spin component 1
 k-point     1 :       0.2300   -0.2720    0.4170
  band No.  band energies     occupation
    209      -0.1160      1.00000
    210      -0.0608      1.00000
    211       0.0006      1.00000
    212       0.0260      1.00000
    213       0.0414      1.00000
    214       0.1026      1.00000
    215       1.7410      0.00000
    216       1.8792      0.00000
    217       2.0228      0.00000
    218       2.1940      0.00000
    219       2.6887      0.00000
    220       2.7634      0.00000
 spin component 2
 k-point     1 :       0.2300   -0.2720    0.4170
  band No.  band energies     occupation
    207       0.0252      1.00000
    208       0.0401      1.00000
    209       0.1017      1.00000
    210       0.2329      1.00000
    211       0.3946      1.00000
    212       0.6389      1.00000
    213       1.0683      0.00000
    214       1.2012      0.00000
    215       1.6340      0.00000
    216       1.7249      0.00000
    217       2.3014      0.00000
    218       2.6432      0.00000
```

The mean potential at the atoms differs from the perfect cell's so that +0.047 eV is added to each, and the perfect cell's highest filled level, 0.297 eV, is taken away. The shares are from VASP's projections on the atoms.

| Spin | Band | Level (eV) | Filling | Atoms spanned | Largest shares |
|---|---|---|---|---|---|
| up | 214 | −0.15 | 1.00 | 20.3 | H41 12%, H13 8%, H27 7% |
| up | 215 | 1.49 | 0.00 | 3.9 | Fe61 42%, Sc57 23%, Ti59 13% |
| up | 216 | 1.63 | 0.00 | 3.9 | Fe61 42%, Sc57 25%, Ti59 10% |
| up | 217 | 1.77 | 0.00 | 1.5 | Ti59 80%, Sc57 11% |
| up | 218 | 1.94 | 0.00 | 1.6 | Ti59 78%, Fe61 7%, Sc57 3% |
| down | 211 | 0.14 | 1.00 | 1.1 | Fe60 94% |
| down | 212 | 0.39 | 1.00 | 1.2 | Ti59 93% |
| down | 213 | 0.82 | 0.00 | 1.3 | Fe61 88%, Sc57 5% |
| down | 214 | 0.95 | 0.00 | 1.3 | Fe61 89%, Sc57 6% |
| down | 215 | 1.38 | 0.00 | 1.2 | Ti59 90%, Sc57 5% |
| down | 216 | 1.47 | 0.00 | 1.4 | Ti59 86%, Fe61 6% |
| down | 217 | 2.05 | 0.00 | 3.3 | Fe61 47%, Sc57 27%, Ti59 9% |

But the nominal charges don't describe this state. The lowest empty orbital is led by Fe61, where an electron's potential energy has changed by −2.2 eV, so that ion has been oxidised.

VASP's potentials at the atoms were these, in eV.

```
       1 -37.4511       2 -36.2125       3 -34.3035       4 -37.3973       5 -34.2422
       6 -37.5604       7 -34.3612       8 -37.3293       9 -34.3486      10 -36.5271
      11 -36.5986      12 -37.6849      13 -34.1903      14 -34.0969      15 -36.5468
      16 -36.4982      17 -37.4088      18 -34.2626      19 -35.5543      20 -36.7907
      21 -35.4964      22 -34.2497      23 -37.5171      24 -36.1093      25 -37.4769
      26 -36.1333      27 -34.2260      28 -34.1934      29 -35.9811      30 -35.9142
      31 -34.4375      32 -37.2899      33 -34.2839      34 -36.2224      35 -34.2267
      36 -37.1431      37 -34.3480      38 -37.6770      39 -36.5842      40 -36.0535
      41 -34.1092      42 -34.1754      43 -36.6716      44 -37.8314      45 -37.3338
      46 -34.1947      47 -35.2205      48 -36.4456      49 -35.2607      50 -34.2987
      51 -37.4091      52 -36.1905      53 -35.8362      54 -36.1798      55 -34.2923
      56 -34.1336      57 -54.5902      58 -54.0446      59 -60.8886      60 -52.4782
      61 -54.7850      62 -91.4369      63 -73.9199      64 -73.8081      65 -56.2430
      66 -56.1960      67 -56.2842      68 -56.2893      69 -55.7381      70 -56.2455
      71 -55.8022      72 -56.5569      73 -56.0213      74 -56.2696      75 -56.1029
      76 -56.0512      77 -56.2589      78 -56.3411      79 -56.0562      80 -56.3302
      81 -56.1872      82 -56.3004      83 -56.4219      84 -56.1722      85 -56.0030
      86 -56.3897      87 -55.9837      88 -56.2000      89 -55.9603      90 -56.1006
      91 -56.0311      92 -56.2819      93 -56.2549      94 -56.3275      95 -55.9350
      96 -56.5299
```

Fe61, 5.3 Å away, lies 2.3 V from the far atoms' median, and its moment has gone from 1.20 to 2.17 μB, so it holds a carrier. So the alignment leaves out H1 and H25.

The point-charge model gives +0.154 eV for the images. Beyond 6.05 Å the 53 remaining far atoms' potentials differ from the model's by −0.021 V, with a scatter of 0.063 V. So E_corr = 0.154 − (+1)(−0.021) = +0.175 eV.

E_defect − E_perfect = −1099.6560 − (−1099.7685) = 0.113 eV.

With the second sampling of k the same atoms gave this.

```
   1 F= -.10996517E+04 E0= -.10996517E+04  d E =-.201593E-46  mag=     2.0000
```

There the difference is −1099.6517 − (−1099.7644) = 0.113 eV. The error bar is √(0.000² + 0.063² + 0.012²), which is rounded to 0.07 eV.

Against the pure elements, with E_F = 0, E_f = 0.113 + (0.175) + (−13.017) − (−12.715) + (+1)(0.310) = 0.30 ± 0.07 eV. It becomes 0.30 + (−1.08) − (−1.58) = 0.80 eV when fixed by the rival phases.

##### Charge 0

VASP printed this energy after each step of the relaxation, in eV, and then these last iterations.

```
   1 F= -.10985574E+04 E0= -.10985574E+04  d E =-.356581E-15  mag=     3.0000
   1 F= -.10985943E+04 E0= -.10985943E+04  d E =-.109859E+04  mag=     3.0000
   2 F= -.10988711E+04 E0= -.10988711E+04  d E =-.109887E+04  mag=     3.0000
   3 F= -.10987744E+04 E0= -.10987744E+04  d E =-.109877E+04  mag=     3.0000
   4 F= -.10989089E+04 E0= -.10989089E+04  d E =-.109891E+04  mag=     3.0000
   5 F= -.10988766E+04 E0= -.10988766E+04  d E =-.109888E+04  mag=     3.0000
   6 F= -.10989284E+04 E0= -.10989284E+04  d E =-.109893E+04  mag=     3.0000
   7 F= -.10989269E+04 E0= -.10989269E+04  d E =-.109893E+04  mag=     3.0000
   8 F= -.10989352E+04 E0= -.10989352E+04  d E =-.109894E+04  mag=     3.0000
   9 F= -.10988907E+04 E0= -.10988907E+04  d E =-.109889E+04  mag=     3.0000
  10 F= -.10989399E+04 E0= -.10989399E+04  d E =-.109894E+04  mag=     3.0000
  11 F= -.10989311E+04 E0= -.10989311E+04  d E =-.109893E+04  mag=     3.0000
  12 F= -.10989382E+04 E0= -.10989382E+04  d E =-.109894E+04  mag=     3.0000
  13 F= -.10989069E+04 E0= -.10989069E+04  d E =-.109891E+04  mag=     3.0000
  14 F= -.10989416E+04 E0= -.10989416E+04  d E =-.109894E+04  mag=     3.0000
  15 F= -.10989286E+04 E0= -.10989286E+04  d E =-.109893E+04  mag=     3.0000
  16 F= -.10989408E+04 E0= -.10989408E+04  d E =-.109894E+04  mag=     3.0000
  17 F= -.10989269E+04 E0= -.10989269E+04  d E =-.109893E+04  mag=     3.0000
   1 F= -.10989281E+04 E0= -.10989281E+04  d E =-.175045E-12  mag=     3.0000

       N       E                     dE             d eps       ncg     rms          rms(c)
DAV:   1    -0.109892813692E+04   -0.10989E+04   -0.16052E-04   528   0.334E-02    0.321E-02
DAV:   2    -0.109892813912E+04   -0.21979E-05   -0.27976E-05   528   0.165E-02    0.252E-02
DAV:   3    -0.109892813999E+04   -0.87452E-06   -0.10240E-05   504   0.945E-03
   1 F= -.10989281E+04 E0= -.10989281E+04  d E =-.175045E-12  mag=     3.0000

  free  energy   TOTEN  =     -1098.92813999 eV
  energy  without entropy=    -1098.92813999  energy(sigma->0) =    -1098.92813999
```

It has 1 electron more than the nominal charges would give. It started from PET-MAD's structure, with the bonds round one or two ions bent to hold the extra charge, slightly shaken. In 19 steps F fell by 0.37 eV, E0 ended at −1098.9281 eV, and the largest force ended at 0.305 eV/Å. The cell's moment is 3.00 μB, against 2.00 without the defect. The relaxation and the second sampling of k took 164 min of wall time on 16 CPU cores.

Its atoms are H 1 to 56, Sc 57 to 58, Ti 59, Fe 60 to 61, Co 62, Ga 63 to 64 and Cs 65 to 96. These are the relaxed atoms nearest to the defect, and any others that moved far, with the moments that VASP found in their spheres.

| Atom | From the defect (Å) | Offset x, y, z (Å) | Moved (Å) | Moment (μB) |
|---|---|---|---|---|
| Ti59 (the defect's) | 0.00 | 0.00 0.00 0.00 | 0.28 | 0.85 |
| H20 | 1.83 | 1.12 −1.22 −0.78 | 0.24 | −0.01 |
| H26 | 1.84 | −1.43 0.51 1.04 | 0.39 | −0.01 |
| H52 | 1.86 | 0.33 1.16 −1.42 | 0.61 | −0.01 |
| H43 | 1.89 | 0.09 −1.58 1.03 | 0.17 | −0.01 |
| H30 | 1.89 | 1.14 1.04 1.10 | 0.55 | −0.01 |
| H39 | 1.90 | −1.19 −1.21 −0.86 | 0.18 | −0.01 |
| Sc57 | 3.02 | −0.02 −2.96 −0.59 | 0.13 | −0.03 |
| Cs85 | 3.69 | −3.23 1.12 −1.38 | 0.15 | 0.01 |
| Cs82 | 3.69 | 3.32 −1.13 1.15 | 0.06 | 0.01 |
| Cs79 | 3.80 | −0.27 0.33 3.77 | 0.17 | 0.00 |
| Cs80 | 3.87 | −0.48 3.67 1.10 | 0.20 | 0.00 |
| H19 | 3.96 | 0.23 −3.01 −2.56 | 0.05 | 0.00 |
| H21 | 3.96 | 1.78 −3.53 −0.02 | 0.09 | 0.00 |
| Cs67 | 4.03 | 3.04 2.47 −0.96 | 0.34 | 0.00 |

VASP's levels round the last filled one were these, in eV.

```
 spin component 1
 k-point     1 :       0.2300   -0.2720    0.4170
  band No.  band energies     occupation
    210      -0.1317      1.00000
    211      -0.0796      1.00000
    212      -0.0604      1.00000
    213      -0.0397      1.00000
    214       0.0291      1.00000
    215       0.8061      1.00000
    216       1.8037      0.00000
    217       1.8604      0.00000
    218       2.6759      0.00000
    219       2.7273      0.00000
    220       2.7859      0.00000
    221       2.8479      0.00000
 spin component 2
 k-point     1 :       0.2300   -0.2720    0.4170
  band No.  band energies     occupation
    207      -0.0431      1.00000
    208       0.0279      1.00000
    209       0.1089      1.00000
    210       0.1472      1.00000
    211       0.2603      1.00000
    212       0.3101      1.00000
    213       2.1861      0.00000
    214       2.2760      0.00000
    215       2.6003      0.00000
    216       2.6237      0.00000
    217       2.7901      0.00000
    218       2.8644      0.00000
```

The mean potential at the atoms differs from the perfect cell's so that −0.029 eV is added to each, and the perfect cell's highest filled level, 0.297 eV, is taken away. The shares are from VASP's projections on the atoms.

| Spin | Band | Level (eV) | Filling | Atoms spanned | Largest shares |
|---|---|---|---|---|---|
| up | 215 | 0.48 | 1.00 | 1.1 | Ti59 95% |
| up | 216 | 1.48 | 0.00 | 1.2 | Ti59 93%, Sc57 3% |
| up | 217 | 1.53 | 0.00 | 1.2 | Ti59 90% |
| down | 212 | −0.02 | 1.00 | 1.1 | Fe60 94% |
| down | 213 | 1.86 | 0.00 | 1.3 | Ti59 87%, Sc57 7% |
| down | 214 | 1.95 | 0.00 | 1.3 | Ti59 87%, Sc57 4% |

E_defect − E_perfect = −1098.9281 − (−1099.7685) = 0.840 eV.

With the second sampling of k the same atoms gave this.

```
   1 F= -.10989246E+04 E0= -.10989246E+04  d E =-.112421E-21  mag=     3.0000
```

There the difference is −1098.9246 − (−1099.7644) = 0.840 eV. The error bar is √(0.001² + 0.019²), which is rounded to 0.02 eV.

Against the pure elements, with E_F = 0, E_f = 0.840 + (−13.017) − (−12.715) = 0.54 ± 0.02 eV. It becomes 0.54 + (−1.08) − (−1.58) = 1.04 eV when fixed by the rival phases.

##### Charge −1

VASP printed this energy after each step of the relaxation, in eV, and then these last iterations.

```
   1 F= -.10967648E+04 E0= -.10967637E+04  d E =-.229830E-02  mag=     3.9174
   1 F= -.10966809E+04 E0= -.10966809E+04  d E =-.109668E+04  mag=     3.9963
   2 F= -.10970303E+04 E0= -.10970303E+04  d E =-.109703E+04  mag=     4.0001
   3 F= -.10970875E+04 E0= -.10970875E+04  d E =-.109709E+04  mag=     4.0014
   4 F= -.10971588E+04 E0= -.10971588E+04  d E =-.109716E+04  mag=     4.0001
   5 F= -.10971572E+04 E0= -.10971572E+04  d E =-.109716E+04  mag=     4.0013
   6 F= -.10971761E+04 E0= -.10971761E+04  d E =-.109718E+04  mag=     3.9993
   7 F= -.10971761E+04 E0= -.10971761E+04  d E =-.109718E+04  mag=     3.9997
   8 F= -.10971824E+04 E0= -.10971824E+04  d E =-.109718E+04  mag=     3.9996
   9 F= -.10971835E+04 E0= -.10971835E+04  d E =-.109718E+04  mag=     4.0004
  10 F= -.10971855E+04 E0= -.10971855E+04  d E =-.109719E+04  mag=     4.0000
   1 F= -.10971875E+04 E0= -.10971875E+04  d E =-.744351E-75  mag=     4.0000

       N       E                     dE             d eps       ncg     rms          rms(c)
...
DAV:   7    -0.109718855146E+04    0.67968E-02   -0.93843E-03  1056   0.438E-01    0.131E-01
DAV:   8    -0.109718875440E+04   -0.20294E-03   -0.11339E-02  1104   0.226E-01    0.114E-01
DAV:   9    -0.109718854523E+04    0.20917E-03   -0.64676E-04   704   0.101E-01    0.768E-02
DAV:  10    -0.109718759742E+04    0.94781E-03   -0.14723E-03   824   0.176E-01    0.383E-02
DAV:  11    -0.109718738649E+04    0.21093E-03   -0.28073E-03   992   0.138E-01    0.364E-02
DAV:  12    -0.109718749402E+04   -0.10753E-03   -0.11508E-03   864   0.788E-02
   1 F= -.10971875E+04 E0= -.10971875E+04  d E =-.744351E-75  mag=     4.0000

  free  energy   TOTEN  =     -1097.18749402 eV
  energy  without entropy=    -1097.18749402  energy(sigma->0) =    -1097.18749402
```

It has 2 electrons more than the nominal charges would give. It started from the neutral state's atoms. In 12 steps F fell by 0.42 eV, E0 ended at −1097.1875 eV, and the largest force ended at 0.034 eV/Å. The cell's moment is 4.00 μB, against 2.00 without the defect. The relaxation and the second sampling of k took 48 min of wall time on 16 CPU cores.

Its atoms are H 1 to 56, Sc 57 to 58, Ti 59, Fe 60 to 61, Co 62, Ga 63 to 64 and Cs 65 to 96. These are the relaxed atoms nearest to the defect, and any others that moved far, with the moments that VASP found in their spheres.

| Atom | From the defect (Å) | Offset x, y, z (Å) | Moved (Å) | Moment (μB) |
|---|---|---|---|---|
| Ti59 (the defect's) | 0.00 | 0.00 0.00 0.00 | 0.19 | 1.38 |
| H20 | 1.90 | 1.23 −1.20 −0.82 | 0.33 | −0.01 |
| H39 | 1.93 | −1.17 −1.22 −0.92 | 0.27 | −0.01 |
| H26 | 1.93 | −1.43 0.76 1.05 | 0.46 | −0.01 |
| H52 | 1.93 | 0.13 1.43 −1.30 | 0.56 | −0.01 |
| H43 | 1.95 | 0.08 −1.61 1.10 | 0.26 | −0.01 |
| H30 | 1.97 | 1.26 1.02 1.12 | 0.55 | −0.01 |
| Sc57 | 2.93 | 0.03 −2.87 −0.59 | 0.11 | 0.05 |
| Cs85 | 3.60 | −3.11 1.22 −1.33 | 0.03 | 0.01 |
| Cs82 | 3.65 | 3.30 −1.07 1.13 | 0.05 | 0.01 |
| Cs79 | 3.73 | −0.27 0.42 3.69 | 0.11 | 0.01 |
| Cs80 | 3.81 | −0.43 3.64 1.03 | 0.07 | 0.01 |
| Cs72 | 3.82 | −2.91 −1.76 1.73 | 0.08 | 0.00 |
| Cs67 | 3.94 | 2.93 2.45 −0.94 | 0.19 | 0.01 |

VASP's levels round the last filled one were these, in eV.

```
 spin component 1
 k-point     1 :       0.2300   -0.2720    0.4170
  band No.  band energies     occupation
    211      -0.1560      1.00000
    212      -0.1383      1.00000
    213      -0.0947      1.00000
    214      -0.0173      1.00000
    215       1.8327      1.00000
    216       1.8449      1.00000
    217       2.6174      0.00000
    218       2.6652      0.00000
    219       2.7610      0.00000
    220       2.8951      0.00000
    221       2.9165      0.00000
    222       3.0302      0.00000
 spin component 2
 k-point     1 :       0.2300   -0.2720    0.4170
  band No.  band energies     occupation
    207      -0.0959      1.00000
    208      -0.0178      1.00000
    209       0.0807      1.00000
    210       0.2434      1.00000
    211       0.2676      1.00000
    212       0.4088      1.00000
    213       2.5493      0.00000
    214       2.7116      0.00000
    215       2.7622      0.00000
    216       2.8391      0.00000
    217       3.0240      0.00000
    218       3.0516      0.00000
```

The mean potential at the atoms differs from the perfect cell's so that −0.052 eV is added to each, and the perfect cell's highest filled level, 0.297 eV, is taken away. The shares are from VASP's projections on the atoms.

| Spin | Band | Level (eV) | Filling | Atoms spanned | Largest shares |
|---|---|---|---|---|---|
| up | 215 | 1.48 | 1.00 | 1.2 | Ti59 91%, Sc57 4% |
| up | 216 | 1.50 | 1.00 | 1.3 | Ti59 88%, Sc57 6% |
| up | 217 | 2.27 | 0.00 | 4.5 | Sc58 34%, Fe60 25%, Co62 20% |
| down | 212 | 0.06 | 1.00 | 1.1 | Fe61 95% |
| down | 213 | 2.20 | 0.00 | 2.6 | Fe60 54%, Sc58 30%, Co62 7% |

VASP's potentials at the atoms were these, in eV.

```
       1 -35.9848       2 -36.3824       3 -34.3998       4 -37.4868       5 -34.3546
       6 -36.2483       7 -34.3867       8 -37.3765       9 -34.5374      10 -36.6992
      11 -36.7556      12 -36.0579      13 -34.1708      14 -34.2935      15 -36.7342
      16 -36.6970      17 -37.5087      18 -34.3611      19 -35.0682      20 -35.7985
      21 -35.0798      22 -34.4166      23 -37.6080      24 -36.2933      25 -35.8726
      26 -35.1355      27 -34.3417      28 -34.3687      29 -36.1283      30 -34.9682
      31 -34.4683      32 -37.5041      33 -34.4663      34 -36.4534      35 -34.4014
      36 -37.3730      37 -34.4185      38 -36.4586      39 -35.8214      40 -36.1982
      41 -34.3167      42 -34.2156      43 -35.8092      44 -36.4708      45 -37.5341
      46 -34.3969      47 -35.4071      48 -36.6851      49 -35.4357      50 -34.4377
      51 -37.5910      52 -35.1274      53 -36.0012      54 -36.3214      55 -34.4367
      56 -34.2405      57 -53.7437      58 -54.1975      59 -58.9947      60 -52.6251
      61 -52.4593      62 -91.6013      63 -74.0078      64 -74.0139      65 -56.4206
      66 -56.3513      67 -56.2498      68 -56.2852      69 -55.9464      70 -56.3977
      71 -55.9881      72 -56.3435      73 -56.1992      74 -56.1501      75 -56.1282
      76 -56.2099      77 -56.4588      78 -56.4550      79 -55.9334      80 -56.1860
      81 -56.3321      82 -56.2104      83 -56.3772      84 -56.3303      85 -55.9347
      86 -56.3553      87 -55.9629      88 -56.4707      89 -56.0175      90 -56.2696
      91 -56.2578      92 -56.2827      93 -56.2273      94 -56.4830      95 -56.1540
      96 -56.4823
```

The point-charge model gives +0.154 eV for the images. Beyond 6.05 Å the 55 far atoms' potentials differ from the model's by −0.001 V, with a scatter of 0.042 V. So E_corr = 0.154 − (−1)(−0.001) = +0.153 eV.

E_defect − E_perfect = −1097.1875 − (−1099.7685) = 2.581 eV.

With the second sampling of k the same atoms gave this.

```
   1 F= -.10971812E+04 E0= -.10971812E+04  d E =-.210472E-27  mag=     4.0000
```

There the difference is −1097.1812 − (−1099.7644) = 2.583 eV. The error bar is √(0.002² + 0.042² + 0.001²), which is rounded to 0.04 eV.

Against the pure elements, with E_F = 0, E_f = 2.581 + (0.153) + (−13.017) − (−12.715) + (−1)(0.310) = 2.12 ± 0.04 eV. It becomes 2.12 + (−1.08) − (−1.58) = 2.62 eV when fixed by the rival phases.

##### Its transition levels

Its lowest states cross where E_F = (0.54 − (0.30))/1 = 0.24 eV, from +1 to 0 and E_F = (2.12 − (0.54))/1 = 1.58 eV, from 0 to −1.

#### The Zn-on-Sc substitute, on site Sc1

##### Charge +1

VASP printed this energy after each step of the relaxation, in eV, and then these last iterations.

```
   1 F= -.10948449E+04 E0= -.10948449E+04  d E =-.162463E-07  mag=     4.0000
   1 F= -.10948812E+04 E0= -.10948812E+04  d E =-.109488E+04  mag=     4.0000
   2 F= -.10951544E+04 E0= -.10951544E+04  d E =-.109515E+04  mag=     4.0000
   3 F= -.10951205E+04 E0= -.10951205E+04  d E =-.109512E+04  mag=     4.0000
   4 F= -.10952338E+04 E0= -.10952338E+04  d E =-.109523E+04  mag=     4.0000
   5 F= -.10952344E+04 E0= -.10952344E+04  d E =-.109523E+04  mag=     4.0000
   6 F= -.10952411E+04 E0= -.10952411E+04  d E =-.109524E+04  mag=     4.0000
   7 F= -.10952395E+04 E0= -.10952395E+04  d E =-.109524E+04  mag=     4.0000
   8 F= -.10952519E+04 E0= -.10952519E+04  d E =-.109525E+04  mag=     4.0000
   9 F= -.10952348E+04 E0= -.10952348E+04  d E =-.109523E+04  mag=     4.0000
  10 F= -.10952536E+04 E0= -.10952536E+04  d E =-.109525E+04  mag=     4.0000
  11 F= -.10951865E+04 E0= -.10951865E+04  d E =-.109519E+04  mag=     4.0000
  12 F= -.10952570E+04 E0= -.10952570E+04  d E =-.109526E+04  mag=     4.0000
  13 F= -.10952505E+04 E0= -.10952505E+04  d E =-.109525E+04  mag=     4.0000
  14 F= -.10952600E+04 E0= -.10952600E+04  d E =-.109526E+04  mag=     4.0000
  15 F= -.10951712E+04 E0= -.10951712E+04  d E =-.109517E+04  mag=     4.0000
  16 F= -.10952602E+04 E0= -.10952602E+04  d E =-.109526E+04  mag=     4.0000
  17 F= -.10952560E+04 E0= -.10952560E+04  d E =-.109526E+04  mag=     4.0000
  18 F= -.10952540E+04 E0= -.10952540E+04  d E =-.109525E+04  mag=     4.0000
  19 F= -.10952495E+04 E0= -.10952495E+04  d E =-.109525E+04  mag=     4.0000
   1 F= -.10952505E+04 E0= -.10952505E+04  d E =-.900250E-21  mag=     4.0000

       N       E                     dE             d eps       ncg     rms          rms(c)
DAV:   1    -0.109525047481E+04   -0.10953E+04   -0.48882E-04   496   0.681E-02    0.657E-02
DAV:   2    -0.109525048442E+04   -0.96158E-05   -0.15307E-04   480   0.483E-02    0.572E-02
DAV:   3    -0.109525048322E+04    0.12037E-05   -0.41649E-05   480   0.192E-02
   1 F= -.10952505E+04 E0= -.10952505E+04  d E =-.900250E-21  mag=     4.0000

  free  energy   TOTEN  =     -1095.25048322 eV
  energy  without entropy=    -1095.25048322  energy(sigma->0) =    -1095.25048322
```

It has 2 holes more than the nominal charges would give. It started from the neutral state's atoms. In 21 steps F fell by 0.41 eV, E0 ended at −1095.2505 eV, and the largest force ended at 0.139 eV/Å. The cell's moment is 4.00 μB, against 2.00 without the defect. The relaxation and the second sampling of k took 128 min of wall time on 16 CPU cores.

Its atoms are H 1 to 56, Sc 57, Fe 58 to 59, Co 60 to 61, Zn 62, Ga 63 to 64 and Cs 65 to 96. These are the relaxed atoms nearest to the defect, and any others that moved far, with the moments that VASP found in their spheres.

| Atom | From the defect (Å) | Offset x, y, z (Å) | Moved (Å) | Moment (μB) |
|---|---|---|---|---|
| Zn62 (the defect's) | 0.00 | 0.00 0.00 0.00 | 1.08 | 0.00 |
| H47 | 1.63 | −0.17 −0.69 −1.47 | 0.64 | 0.00 |
| H49 | 1.64 | 0.90 −0.92 1.01 | 0.48 | 0.00 |
| H48 | 1.87 | 0.74 1.72 −0.05 | 0.70 | 0.00 |
| H11 | 2.06 | −1.48 1.38 −0.37 | 0.59 | 0.00 |
| H15 | 2.11 | −0.60 1.13 1.68 | 0.46 | 0.00 |
| Co60 | 2.40 | −0.61 2.24 0.60 | 0.45 | 0.00 |
| H16 | 3.12 | −1.87 −2.20 1.18 | 0.68 | −0.02 |
| H24 | 3.49 | −0.68 3.39 −0.45 | 0.40 | 0.00 |
| H2 | 3.52 | 0.19 3.14 1.57 | 0.38 | 0.00 |
| Cs66 | 3.55 | 2.41 1.25 2.29 | 0.48 | 0.00 |
| H54 | 3.58 | −1.89 2.79 1.21 | 0.30 | 0.00 |
| Cs91 | 3.59 | 0.57 1.88 −3.01 | 0.54 | 0.00 |
| Cs92 | 3.78 | 3.48 −1.42 −0.46 | 0.44 | 0.00 |
| Cs88 | 3.89 | −3.51 0.28 1.63 | 0.86 | 0.00 |
| Cs70 | 3.89 | −2.92 −0.05 −2.58 | 0.51 | 0.00 |
| H45 | 3.97 | 1.88 −0.97 −3.36 | 0.30 | 0.00 |
| H10 | 4.00 | −3.24 −2.23 −0.72 | 1.17 | −0.02 |
| H34 | 4.05 | −1.56 −3.70 −0.49 | 1.03 | −0.02 |
| Fe58 | 4.30 | −2.79 −3.25 0.40 | 0.67 | 2.18 |
| H50 | 4.47 | 3.89 1.47 −1.64 | 0.38 | 0.00 |
| Cs83 | 4.87 | 2.22 4.33 −0.35 | 0.36 | 0.00 |
| H31 | 4.93 | 3.57 −1.78 2.89 | 0.41 | 0.00 |
| H40 | 5.04 | −4.06 −2.74 1.20 | 0.34 | −0.02 |
| Fe59 | 7.79 | 7.35 −2.54 0.48 | 0.16 | 2.18 |

VASP's levels round the last filled one were these, in eV.

```
 spin component 1
 k-point     1 :       0.2300   -0.2720    0.4170
  band No.  band energies     occupation
    210      -0.1074      1.00000
    211      -0.0825      1.00000
    212      -0.0272      1.00000
    213       0.0631      1.00000
    214       0.1362      1.00000
    215       0.1654      1.00000
    216       1.7348      0.00000
    217       1.8924      0.00000
    218       2.5136      0.00000
    219       2.5771      0.00000
    220       2.6449      0.00000
    221       2.8901      0.00000
 spin component 2
 k-point     1 :       0.2300   -0.2720    0.4170
  band No.  band energies     occupation
    206      -0.1069      1.00000
    207      -0.0813      1.00000
    208      -0.0267      1.00000
    209       0.0627      1.00000
    210       0.1367      1.00000
    211       0.1658      1.00000
    212       1.1057      0.00000
    213       1.1990      0.00000
    214       2.0056      0.00000
    215       2.0764      0.00000
    216       2.2478      0.00000
    217       2.5117      0.00000
```

The mean potential at the atoms differs from the perfect cell's so that +0.163 eV is added to each, and the perfect cell's highest filled level, 0.297 eV, is taken away. The shares are from VASP's projections on the atoms.

| Spin | Band | Level (eV) | Filling | Atoms spanned | Largest shares |
|---|---|---|---|---|---|
| up | 215 | 0.03 | 1.00 | 1.1 | Co60 94% |
| up | 216 | 1.60 | 0.00 | 3.4 | Fe59 49%, Sc57 21%, H25 7% |
| up | 217 | 1.76 | 0.00 | 3.5 | Fe59 47%, Sc57 23%, H12 8% |
| down | 211 | 0.03 | 1.00 | 1.1 | Co60 94% |
| down | 212 | 0.97 | 0.00 | 1.2 | Fe59 90%, Sc57 5% |
| down | 213 | 1.07 | 0.00 | 1.2 | Fe59 90%, Sc57 6% |
| down | 214 | 1.87 | 0.00 | 1.2 | Fe58 92% |
| down | 215 | 1.94 | 0.00 | 1.2 | Fe58 93% |
| down | 216 | 2.11 | 0.00 | 3.4 | Fe59 44%, Sc57 30%, Co61 7% |

An extra carrier sits on Fe59, 7.8 Å away, so this state is a polaron at a distance from the defect, and a nearer ion might bind it more strongly.

VASP's potentials at the atoms were these, in eV.

```
       1 -37.4555       2 -36.0204       3 -34.3512       4 -37.3562       5 -34.3398
       6 -37.5794       7 -34.3774       8 -37.4357       9 -34.3871      10 -36.8349
      11 -36.6001      12 -37.5973      13 -34.3028      14 -34.1216      15 -36.5352
      16 -36.5873      17 -37.4043      18 -34.3353      19 -35.6222      20 -36.7297
      21 -35.6117      22 -34.2963      23 -37.5118      24 -35.9054      25 -37.4532
      26 -36.5404      27 -34.2848      28 -34.2548      29 -36.6923      30 -36.4463
      31 -34.4640      32 -37.2538      33 -34.2864      34 -36.6736      35 -34.2570
      36 -37.0483      37 -34.4408      38 -37.7269      39 -36.9200      40 -36.8010
      41 -34.0893      42 -34.3364      43 -36.8131      44 -37.7919      45 -37.2804
      46 -34.2187      47 -36.0718      48 -36.8566      49 -36.1265      50 -34.2812
      51 -37.3550      52 -36.3750      53 -36.8187      54 -36.2332      55 -34.3005
      56 -34.2247      57 -54.6085      58 -53.9026      59 -54.7860      60 -91.3156
      61 -91.7441      62 -43.2448      63 -73.9680      64 -73.7433      65 -56.3884
      66 -56.2694      67 -56.1271      68 -56.2872      69 -55.8688      70 -56.4006
      71 -55.8296      72 -56.5616      73 -56.0710      74 -56.2889      75 -56.2963
      76 -56.2416      77 -56.3482      78 -56.4471      79 -56.0041      80 -56.4114
      81 -56.2480      82 -56.4294      83 -56.3298      84 -56.2510      85 -55.8937
      86 -56.4854      87 -56.0196      88 -56.3196      89 -56.0876      90 -56.2591
      91 -56.1165      92 -56.3104      93 -56.4663      94 -56.4179      95 -55.8472
      96 -56.4360
```

Fe59, 7.8 Å away, lies 2.1 V from the far atoms' median, and its moment has gone from 1.20 to 2.18 μB, so it holds a carrier. So the alignment leaves out H1, H6, H12, H25, H38, H44 and Fe59.

The point-charge model gives +0.154 eV for the images. Beyond 6.05 Å the 49 remaining far atoms' potentials differ from the model's by +0.103 V, with a scatter of 0.168 V. So E_corr = 0.154 − (+1)(0.103) = +0.051 eV.

E_defect − E_perfect = −1095.2505 − (−1099.7685) = 4.518 eV.

With the second sampling of k the same atoms gave this.

```
   1 F= -.10952429E+04 E0= -.10952429E+04  d E =-.294492E-14  mag=     4.0000
```

There the difference is −1095.2429 − (−1099.7644) = 4.522 eV. The error bar is √(0.003² + 0.168² + 0.016²), which is rounded to 0.17 eV.

Against the pure elements, with E_F = 0, E_f = 4.518 + (0.051) + (−11.085) − (−8.558) + (+1)(0.310) = 2.35 ± 0.17 eV. It becomes 2.35 + (−2.35) − (0.00) = 0.00 eV when fixed by the rival phases.

##### Charge 0

VASP printed this energy after each step of the relaxation, in eV, and then these last iterations.

```
   1 F= -.10934482E+04 E0= -.10934482E+04  d E =-.365633E-15  mag=     2.9999
   1 F= -.10939301E+04 E0= -.10939301E+04  d E =-.109393E+04  mag=    -0.9940
   2 F= -.10940933E+04 E0= -.10940933E+04  d E =-.109409E+04  mag=    -0.9907
   3 F= -.10941942E+04 E0= -.10941942E+04  d E =-.109419E+04  mag=    -0.9998
   4 F= -.10942220E+04 E0= -.10942220E+04  d E =-.109422E+04  mag=    -0.9991
   5 F= -.10942617E+04 E0= -.10942617E+04  d E =-.109426E+04  mag=    -0.9994
   6 F= -.10942873E+04 E0= -.10942873E+04  d E =-.109429E+04  mag=    -0.9998
   7 F= -.10943177E+04 E0= -.10943177E+04  d E =-.109432E+04  mag=    -0.9988
   8 F= -.10943487E+04 E0= -.10943487E+04  d E =-.109435E+04  mag=    -1.0014
   9 F= -.10943803E+04 E0= -.10943803E+04  d E =-.109438E+04  mag=    -0.9997
  10 F= -.10944040E+04 E0= -.10944040E+04  d E =-.109440E+04  mag=    -0.9996
  11 F= -.10944219E+04 E0= -.10944219E+04  d E =-.109442E+04  mag=    -0.9998
  12 F= -.10944338E+04 E0= -.10944338E+04  d E =-.109443E+04  mag=    -0.9986
  13 F= -.10944434E+04 E0= -.10944434E+04  d E =-.109444E+04  mag=    -0.9993
  14 F= -.10944543E+04 E0= -.10944543E+04  d E =-.109445E+04  mag=    -0.9999
  15 F= -.10944679E+04 E0= -.10944679E+04  d E =-.109447E+04  mag=    -0.9994
  16 F= -.10944819E+04 E0= -.10944819E+04  d E =-.109448E+04  mag=    -1.0004
  17 F= -.10944931E+04 E0= -.10944931E+04  d E =-.109449E+04  mag=    -1.0004
  18 F= -.10945068E+04 E0= -.10945068E+04  d E =-.109451E+04  mag=    -0.9997
  19 F= -.10945147E+04 E0= -.10945147E+04  d E =-.109451E+04  mag=    -0.9994
  20 F= -.10945221E+04 E0= -.10945221E+04  d E =-.109452E+04  mag=    -0.9988
  21 F= -.10945247E+04 E0= -.10945247E+04  d E =-.109452E+04  mag=    -0.9991
  22 F= -.10945322E+04 E0= -.10945322E+04  d E =-.109453E+04  mag=    -0.9998
  23 F= -.10945362E+04 E0= -.10945362E+04  d E =-.109454E+04  mag=    -0.9995
  24 F= -.10945397E+04 E0= -.10945397E+04  d E =-.109454E+04  mag=    -0.9997
  25 F= -.10945398E+04 E0= -.10945398E+04  d E =-.109454E+04  mag=    -0.9998
  26 F= -.10945440E+04 E0= -.10945440E+04  d E =-.109454E+04  mag=    -1.0004
  27 F= -.10945466E+04 E0= -.10945466E+04  d E =-.109455E+04  mag=    -0.9996
  28 F= -.10945494E+04 E0= -.10945494E+04  d E =-.109455E+04  mag=    -0.9999
   1 F= -.10945515E+04 E0= -.10945515E+04  d E =-.156772E-50  mag=    -1.0000
   1 F= -.10944520E+04 E0= -.10944520E+04  d E =-.456531E-60  mag=    -0.9993
   1 F= -.10945520E+04 E0= -.10945520E+04  d E =-.127339E-51  mag=    -1.0000

       N       E                     dE             d eps       ncg     rms          rms(c)
...
DAV:  11    -0.109455180778E+04    0.70793E-02   -0.38386E-02  1040   0.590E-01    0.248E-01
DAV:  12    -0.109455340168E+04   -0.15939E-02   -0.22211E-02  1160   0.304E-01    0.219E-01
DAV:  13    -0.109455286186E+04    0.53981E-03   -0.10744E-03   848   0.109E-01    0.153E-01
DAV:  14    -0.109455192791E+04    0.93395E-03   -0.19854E-03   952   0.173E-01    0.573E-02
DAV:  15    -0.109455196364E+04   -0.35727E-04   -0.27808E-03  1024   0.130E-01    0.587E-02
DAV:  16    -0.109455195463E+04    0.90043E-05   -0.58738E-04   672   0.673E-02
   1 F= -.10945520E+04 E0= -.10945520E+04  d E =-.127339E-51  mag=    -1.0000

  free  energy   TOTEN  =     -1094.55195463 eV
  energy  without entropy=    -1094.55195463  energy(sigma->0) =    -1094.55195463
```

It has 1 hole more than the nominal charges would give. It started from PET-MAD's structure, with the bonds round one or two ions bent to hold the extra charge, slightly shaken. In 32 steps F fell by 1.10 eV, E0 ended at −1094.5520 eV, and the largest force ended at 0.053 eV/Å. The cell's moment is −1.00 μB, against 2.00 without the defect. The relaxation and the second sampling of k took 82 min of wall time on 16 CPU cores.

Its atoms are H 1 to 56, Sc 57, Fe 58 to 59, Co 60 to 61, Zn 62, Ga 63 to 64 and Cs 65 to 96. These are the relaxed atoms nearest to the defect, and any others that moved far, with the moments that VASP found in their spheres.

| Atom | From the defect (Å) | Offset x, y, z (Å) | Moved (Å) | Moment (μB) |
|---|---|---|---|---|
| Zn62 (the defect's) | 0.00 | 0.00 0.00 0.00 | 1.07 | 0.00 |
| H47 | 1.64 | −0.21 −0.65 −1.49 | 0.56 | 0.00 |
| H49 | 1.64 | 0.94 −0.94 0.96 | 0.39 | 0.00 |
| H48 | 1.87 | 0.74 1.72 −0.01 | 0.69 | 0.00 |
| H11 | 2.06 | −1.49 1.39 −0.31 | 0.57 | 0.00 |
| H15 | 2.13 | −0.58 1.12 1.72 | 0.46 | 0.00 |
| Co60 | 2.41 | −0.60 2.24 0.64 | 0.44 | 0.00 |
| H16 | 3.15 | −1.89 −2.15 1.30 | 0.62 | 0.02 |
| H24 | 3.48 | −0.66 3.39 −0.40 | 0.39 | 0.00 |
| H2 | 3.53 | 0.22 3.13 1.61 | 0.37 | 0.00 |
| Cs66 | 3.57 | 2.47 1.25 2.25 | 0.41 | 0.00 |
| Cs91 | 3.57 | 0.69 1.93 −2.93 | 0.48 | 0.00 |
| H54 | 3.61 | −1.86 2.81 1.28 | 0.30 | 0.00 |
| H10 | 3.76 | −3.09 −2.06 −0.56 | 0.95 | 0.03 |
| Cs70 | 3.88 | −2.91 0.02 −2.56 | 0.47 | 0.00 |
| Cs88 | 3.92 | −3.50 0.34 1.73 | 0.80 | 0.00 |
| H45 | 3.96 | 1.88 −0.94 −3.35 | 0.34 | 0.00 |
| H34 | 4.07 | −1.56 −3.73 −0.45 | 1.08 | 0.02 |
| Fe58 | 4.25 | −2.76 −3.20 0.47 | 0.63 | −2.19 |
| H50 | 4.45 | 3.92 1.38 −1.58 | 0.32 | 0.00 |
| Cs95 | 5.19 | −1.53 2.72 4.15 | 0.39 | 0.00 |
| H29 | 5.20 | −2.43 −4.32 1.58 | 0.36 | 0.02 |
| H41 | 5.26 | −2.55 −0.02 4.60 | 0.34 | 0.00 |
| H28 | 5.47 | 1.24 1.87 4.99 | 0.44 | 0.00 |

VASP's levels round the last filled one were these, in eV.

```
 spin component 1
 k-point     1 :       0.2300   -0.2720    0.4170
  band No.  band energies     occupation
    208      -0.1562      1.00000
    209      -0.1294      1.00000
    210      -0.0959      1.00000
    211      -0.0030      1.00000
    212       0.0629      1.00000
    213       0.0905      1.00000
    214       1.9585      0.00000
    215       2.1227      0.00000
    216       2.6134      0.00000
    217       2.6614      0.00000
    218       2.8233      0.00000
    219       2.9360      0.00000
 spin component 2
 k-point     1 :       0.2300   -0.2720    0.4170
  band No.  band energies     occupation
    209      -0.0974      1.00000
    210      -0.0050      1.00000
    211       0.0622      1.00000
    212       0.0901      1.00000
    213       0.1205      1.00000
    214       0.2879      1.00000
    215       2.4843      0.00000
    216       2.5808      0.00000
    217       2.6116      0.00000
    218       2.7691      0.00000
    219       2.8757      0.00000
    220       3.0040      0.00000
```

The mean potential at the atoms differs from the perfect cell's so that +0.083 eV is added to each, and the perfect cell's highest filled level, 0.297 eV, is taken away. The shares are from VASP's projections on the atoms.

| Spin | Band | Level (eV) | Filling | Atoms spanned | Largest shares |
|---|---|---|---|---|---|
| up | 213 | −0.12 | 1.00 | 1.1 | Co60 94% |
| up | 214 | 1.74 | 0.00 | 1.2 | Fe58 92% |
| up | 215 | 1.91 | 0.00 | 1.1 | Fe58 97% |
| down | 214 | 0.07 | 1.00 | 1.1 | Fe59 94% |
| down | 215 | 2.27 | 0.00 | 5 | Fe58 42%, Co61 8%, H53 6% |

E_defect − E_perfect = −1094.5520 − (−1099.7685) = 5.217 eV.

With the second sampling of k the same atoms gave this.

```
   1 F= -.10944969E+04 E0= -.10944969E+04  d E =-.614611E-61  mag=    -1.0379
```

There the difference is −1094.4969 − (−1099.7644) = 5.267 eV. The error bar is √(0.051² + 0.002²), which is rounded to 0.05 eV.

Against the pure elements, with E_F = 0, E_f = 5.217 + (−11.085) − (−8.558) = 2.69 ± 0.05 eV. It becomes 2.69 + (−2.35) − (0.00) = 0.34 eV when fixed by the rival phases.

##### Charge −1

VASP printed this energy after each step of the relaxation, in eV, and then these last iterations.

```
   1 F= -.10921406E+04 E0= -.10921406E+04  d E =-.886151E-15  mag=     2.0000
   1 F= -.10924809E+04 E0= -.10924809E+04  d E =-.109248E+04  mag=     2.0000
   2 F= -.10926645E+04 E0= -.10926645E+04  d E =-.109266E+04  mag=     2.0000
   3 F= -.10926508E+04 E0= -.10926508E+04  d E =-.109265E+04  mag=     2.0000
   4 F= -.10927697E+04 E0= -.10927697E+04  d E =-.109277E+04  mag=     2.0000
   5 F= -.10926185E+04 E0= -.10926185E+04  d E =-.109262E+04  mag=     2.0000
   6 F= -.10927999E+04 E0= -.10927999E+04  d E =-.109280E+04  mag=     2.0000
   7 F= -.10927932E+04 E0= -.10927932E+04  d E =-.109279E+04  mag=     2.0000
   8 F= -.10928210E+04 E0= -.10928210E+04  d E =-.109282E+04  mag=     2.0000
   9 F= -.10928249E+04 E0= -.10928249E+04  d E =-.109282E+04  mag=     2.0000
  10 F= -.10928393E+04 E0= -.10928393E+04  d E =-.109284E+04  mag=     2.0000
  11 F= -.10928393E+04 E0= -.10928393E+04  d E =-.109284E+04  mag=     2.0000
  12 F= -.10928457E+04 E0= -.10928457E+04  d E =-.109285E+04  mag=     2.0000
  13 F= -.10928465E+04 E0= -.10928465E+04  d E =-.109285E+04  mag=     2.0000
  14 F= -.10928566E+04 E0= -.10928566E+04  d E =-.109286E+04  mag=     2.0000
  15 F= -.10928605E+04 E0= -.10928605E+04  d E =-.109286E+04  mag=     2.0000
  16 F= -.10928634E+04 E0= -.10928634E+04  d E =-.109286E+04  mag=     2.0000
  17 F= -.10928618E+04 E0= -.10928618E+04  d E =-.109286E+04  mag=     2.0000
  18 F= -.10928620E+04 E0= -.10928620E+04  d E =-.109286E+04  mag=     2.0000
  19 F= -.10928299E+04 E0= -.10928299E+04  d E =-.109283E+04  mag=     2.0000
  20 F= -.10928681E+04 E0= -.10928681E+04  d E =-.109287E+04  mag=     2.0000
  21 F= -.10928671E+04 E0= -.10928671E+04  d E =-.109287E+04  mag=     2.0000
  22 F= -.10928717E+04 E0= -.10928717E+04  d E =-.109287E+04  mag=     2.0000
  23 F= -.10928169E+04 E0= -.10928169E+04  d E =-.109282E+04  mag=     2.0000
  24 F= -.10928728E+04 E0= -.10928728E+04  d E =-.109287E+04  mag=     2.0000
  25 F= -.10928691E+04 E0= -.10928691E+04  d E =-.109287E+04  mag=     2.0000
  26 F= -.10928759E+04 E0= -.10928759E+04  d E =-.109288E+04  mag=     2.0000
  27 F= -.10928096E+04 E0= -.10928096E+04  d E =-.109281E+04  mag=     2.0000
  28 F= -.10928787E+04 E0= -.10928787E+04  d E =-.109288E+04  mag=     2.0000
  29 F= -.10928782E+04 E0= -.10928782E+04  d E =-.109288E+04  mag=     2.0000
  30 F= -.10928782E+04 E0= -.10928782E+04  d E =-.109288E+04  mag=     2.0000
  31 F= -.10928746E+04 E0= -.10928746E+04  d E =-.109287E+04  mag=     2.0000
   1 F= -.10928750E+04 E0= -.10928750E+04  d E =-.345320E-62  mag=     2.0000

       N       E                     dE             d eps       ncg     rms          rms(c)
DAV:   1    -0.109287503259E+04   -0.10929E+04   -0.15718E-04   544   0.294E-02    0.322E-02
DAV:   2    -0.109287503466E+04   -0.20694E-05   -0.23366E-05   488   0.137E-02    0.251E-02
DAV:   3    -0.109287503511E+04   -0.44945E-06   -0.83872E-06   480   0.850E-03
   1 F= -.10928750E+04 E0= -.10928750E+04  d E =-.345320E-62  mag=     2.0000

  free  energy   TOTEN  =     -1092.87503511 eV
  energy  without entropy=    -1092.87503511  energy(sigma->0) =    -1092.87503511
```

At this charge every ion could keep its nominal one. It started from the perfect crystal's positions, slightly shaken. In 33 steps F fell by 0.73 eV, E0 ended at −1092.8750 eV, and the largest force ended at 0.185 eV/Å. The cell's moment is 2.00 μB, against 2.00 without the defect. The relaxation and the second sampling of k took 94 min of wall time on 16 CPU cores.

Its atoms are H 1 to 56, Sc 57, Fe 58 to 59, Co 60 to 61, Zn 62, Ga 63 to 64 and Cs 65 to 96. These are the relaxed atoms nearest to the defect, and any others that moved far, with the moments that VASP found in their spheres.

| Atom | From the defect (Å) | Offset x, y, z (Å) | Moved (Å) | Moment (μB) |
|---|---|---|---|---|
| Zn62 (the defect's) | 0.00 | 0.00 0.00 0.00 | 0.26 | −0.01 |
| H47 | 1.67 | 0.09 −0.15 −1.66 | 0.30 | 0.00 |
| H49 | 1.67 | 1.47 −0.45 0.67 | 0.15 | 0.00 |
| H16 | 1.86 | −0.98 −1.06 1.17 | 0.44 | −0.01 |
| H11 | 1.97 | −0.99 1.70 −0.18 | 0.40 | 0.00 |
| H15 | 2.45 | 0.00 1.66 1.80 | 0.37 | 0.00 |
| H48 | 2.56 | 1.15 2.29 0.00 | 0.51 | 0.00 |
| H10 | 2.67 | −2.48 −0.90 −0.43 | 0.43 | −0.02 |
| H34 | 2.78 | −0.70 −2.66 −0.43 | 0.58 | −0.01 |
| Co60 | 2.81 | −0.14 2.72 0.68 | 0.21 | 0.00 |
| Fe58 | 2.94 | −1.97 −2.14 0.40 | 0.23 | 1.19 |
| Cs88 | 3.75 | −3.00 1.01 1.99 | 0.44 | 0.00 |
| Cs70 | 3.78 | −2.52 0.66 −2.74 | 0.25 | 0.00 |
| Cs91 | 3.81 | 1.25 2.32 −2.76 | 0.36 | 0.00 |

VASP's levels round the last filled one were these, in eV.

```
 spin component 1
 k-point     1 :       0.2300   -0.2720    0.4170
  band No.  band energies     occupation
    210      -0.0648      1.00000
    211      -0.0069      1.00000
    212       0.1327      1.00000
    213       0.4179      1.00000
    214       0.4456      1.00000
    215       0.4932      1.00000
    216       2.5620      0.00000
    217       2.6074      0.00000
    218       2.8684      0.00000
    219       2.9662      0.00000
    220       3.0322      0.00000
    221       3.1317      0.00000
 spin component 2
 k-point     1 :       0.2300   -0.2720    0.4170
  band No.  band energies     occupation
    208       0.2242      1.00000
    209       0.4091      1.00000
    210       0.4358      1.00000
    211       0.4905      1.00000
    212       0.8456      1.00000
    213       0.8896      1.00000
    214       2.5230      0.00000
    215       2.6645      0.00000
    216       2.7832      0.00000
    217       2.9440      0.00000
    218       3.0581      0.00000
    219       3.1179      0.00000
```

The mean potential at the atoms differs from the perfect cell's so that +0.002 eV is added to each, and the perfect cell's highest filled level, 0.297 eV, is taken away. The shares are from VASP's projections on the atoms.

| Spin | Band | Level (eV) | Filling | Atoms spanned | Largest shares |
|---|---|---|---|---|---|
| up | 213 | 0.12 | 1.00 | 1.1 | Co60 95% |
| up | 214 | 0.15 | 1.00 | 1.1 | Co60 97% |
| up | 215 | 0.20 | 1.00 | 1 | Co60 98% |
| up | 216 | 2.27 | 0.00 | 4.3 | Sc57 32%, Fe59 28%, Co61 22% |
| down | 209 | 0.11 | 1.00 | 1.1 | Co60 95% |
| down | 210 | 0.14 | 1.00 | 1.1 | Co60 97% |
| down | 211 | 0.19 | 1.00 | 1 | Co60 98% |
| down | 212 | 0.55 | 1.00 | 1.1 | Fe58 96% |
| down | 213 | 0.59 | 1.00 | 1.1 | Fe58 93% |
| down | 214 | 2.23 | 0.00 | 2.9 | Fe59 45%, Sc57 37%, Co61 10% |

VASP's potentials at the atoms were these, in eV.

```
       1 -36.1350       2 -35.9648       3 -34.4803       4 -37.5611       5 -34.4966
       6 -36.4915       7 -34.5147       8 -37.4731       9 -34.5400      10 -35.8550
      11 -36.3384      12 -36.1887      13 -34.3540      14 -34.3119      15 -36.0431
      16 -36.3146      17 -37.5763      18 -34.4438      19 -35.4560      20 -36.7655
      21 -35.4575      22 -34.5277      23 -37.6725      24 -35.7079      25 -36.0299
      26 -36.3637      27 -34.4750      28 -34.3489      29 -35.6375      30 -36.4072
      31 -34.4451      32 -37.5022      33 -34.4268      34 -35.6454      35 -34.4479
      36 -37.3251      37 -34.5474      38 -36.7050      39 -36.8139      40 -35.7312
      41 -34.2260      42 -34.3348      43 -36.7600      44 -36.7050      45 -37.5593
      46 -34.3461      47 -35.6252      48 -36.0146      49 -35.6466      50 -34.4425
      51 -37.6279      52 -36.3237      53 -35.6447      54 -35.7554      55 -34.4068
      56 -34.4085      57 -54.2746      58 -51.9652      59 -52.6494      60 -90.9553
      61 -91.6532      62 -42.8072      63 -74.0933      64 -74.0217      65 -56.4698
      66 -56.2009      67 -56.3334      68 -56.3904      69 -55.9770      70 -56.3995
      71 -55.9340      72 -56.5861      73 -56.1417      74 -56.2925      75 -56.3498
      76 -56.1785      77 -56.4372      78 -56.6050      79 -56.1870      80 -56.4809
      81 -56.4387      82 -56.5026      83 -56.3949      84 -56.2846      85 -55.9983
      86 -56.5112      87 -56.0077      88 -56.1880      89 -56.2290      90 -56.1128
      91 -56.1785      92 -56.3446      93 -56.5130      94 -56.4817      95 -55.9467
      96 -56.4542
```

The point-charge model gives +0.154 eV for the images. Beyond 6.05 Å the 55 far atoms' potentials differ from the model's by +0.046 V, with a scatter of 0.039 V. So E_corr = 0.154 − (−1)(0.046) = +0.200 eV.

E_defect − E_perfect = −1092.8750 − (−1099.7685) = 6.893 eV.

With the second sampling of k the same atoms gave this.

```
   1 F= -.10928707E+04 E0= -.10928707E+04  d E =-.969648E-16  mag=     2.0000
```

There the difference is −1092.8707 − (−1099.7644) = 6.894 eV. The error bar is √(0.000² + 0.039² + 0.010²), which is rounded to 0.04 eV.

Against the pure elements, with E_F = 0, E_f = 6.893 + (0.200) + (−11.085) − (−8.558) + (−1)(0.310) = 4.26 ± 0.04 eV. It becomes 4.26 + (−2.35) − (0.00) = 1.90 eV when fixed by the rival phases.

##### Its transition levels

Its lowest states cross where E_F = (2.69 − (2.35))/1 = 0.34 eV, from +1 to 0 and E_F = (4.26 − (2.69))/1 = 1.57 eV, from 0 to −1.

#### The Ti-on-Ga substitute, on site Ga1

##### Charge 0

VASP printed this energy after each step of the relaxation, in eV, and then these last iterations.

```
   1 F= -.10990790E+04 E0= -.10990790E+04  d E =-.163697E-30  mag=     3.0000
   1 F= -.10989091E+04 E0= -.10989091E+04  d E =-.109891E+04  mag=     3.0000
   2 F= -.10992176E+04 E0= -.10992176E+04  d E =-.109922E+04  mag=     3.0000
   3 F= -.10991095E+04 E0= -.10991095E+04  d E =-.109911E+04  mag=     3.0000
   4 F= -.10992757E+04 E0= -.10992757E+04  d E =-.109928E+04  mag=     3.0000
   5 F= -.10991991E+04 E0= -.10991991E+04  d E =-.109920E+04  mag=     3.0000
   6 F= -.10993050E+04 E0= -.10993050E+04  d E =-.109931E+04  mag=     3.0000
   7 F= -.10993336E+04 E0= -.10993336E+04  d E =-.109933E+04  mag=     3.0000
   8 F= -.10994044E+04 E0= -.10994044E+04  d E =-.109940E+04  mag=     3.0000
   9 F= -.10995192E+04 E0= -.10995192E+04  d E =-.109952E+04  mag=     3.0000
  10 F= -.10995874E+04 E0= -.10995874E+04  d E =-.109959E+04  mag=     3.0000
  11 F= -.10997726E+04 E0= -.10997726E+04  d E =-.109977E+04  mag=     3.0000
  12 F= -.10997365E+04 E0= -.10997365E+04  d E =-.109974E+04  mag=     3.0000
  13 F= -.10998896E+04 E0= -.10998896E+04  d E =-.109989E+04  mag=     3.0000
  14 F= -.10999571E+04 E0= -.10999571E+04  d E =-.109996E+04  mag=     3.0000
  15 F= -.10999994E+04 E0= -.10999994E+04  d E =-.110000E+04  mag=     3.0000
  16 F= -.11000625E+04 E0= -.11000625E+04  d E =-.110006E+04  mag=     3.0000
  17 F= -.11000902E+04 E0= -.11000902E+04  d E =-.110009E+04  mag=     3.0000
  18 F= -.11001322E+04 E0= -.11001322E+04  d E =-.110013E+04  mag=     3.0000
  19 F= -.11001430E+04 E0= -.11001430E+04  d E =-.110014E+04  mag=     3.0000
  20 F= -.11001808E+04 E0= -.11001808E+04  d E =-.110018E+04  mag=     3.0000
  21 F= -.11001856E+04 E0= -.11001856E+04  d E =-.110019E+04  mag=     3.0000
  22 F= -.11002062E+04 E0= -.11002062E+04  d E =-.110021E+04  mag=     3.0000
  23 F= -.11002080E+04 E0= -.11002080E+04  d E =-.110021E+04  mag=     3.0000
  24 F= -.11002218E+04 E0= -.11002218E+04  d E =-.110022E+04  mag=     3.0000
  25 F= -.11002192E+04 E0= -.11002192E+04  d E =-.110022E+04  mag=     3.0000
  26 F= -.11002282E+04 E0= -.11002282E+04  d E =-.110023E+04  mag=     3.0000
  27 F= -.11002176E+04 E0= -.11002176E+04  d E =-.110022E+04  mag=     3.0000
  28 F= -.11002339E+04 E0= -.11002339E+04  d E =-.110023E+04  mag=     3.0000
  29 F= -.11002274E+04 E0= -.11002274E+04  d E =-.110023E+04  mag=     3.0000
  30 F= -.11002401E+04 E0= -.11002401E+04  d E =-.110024E+04  mag=     3.0000
  31 F= -.11002131E+04 E0= -.11002131E+04  d E =-.110021E+04  mag=     3.0000
  32 F= -.11002431E+04 E0= -.11002431E+04  d E =-.110024E+04  mag=     3.0000
  33 F= -.11002376E+04 E0= -.11002376E+04  d E =-.110024E+04  mag=     3.0000
  34 F= -.11002441E+04 E0= -.11002441E+04  d E =-.110024E+04  mag=     3.0000
  35 F= -.11002330E+04 E0= -.11002330E+04  d E =-.110023E+04  mag=     3.0000
  36 F= -.11002444E+04 E0= -.11002444E+04  d E =-.110024E+04  mag=     3.0000
  37 F= -.11001693E+04 E0= -.11001693E+04  d E =-.110017E+04  mag=     3.0000
   1 F= -.11002452E+04 E0= -.11002452E+04  d E =-.397561E-12  mag=     3.0000

       N       E                     dE             d eps       ncg     rms          rms(c)
DAV:   1    -0.110024518428E+04   -0.11002E+04   -0.94171E-04   584   0.107E-01    0.593E-02
DAV:   2    -0.110024520135E+04   -0.17078E-04   -0.21446E-04   544   0.673E-02    0.504E-02
DAV:   3    -0.110024520466E+04   -0.33108E-05   -0.79449E-05   528   0.363E-02
   1 F= -.11002452E+04 E0= -.11002452E+04  d E =-.397561E-12  mag=     3.0000

  free  energy   TOTEN  =     -1100.24520466 eV
  energy  without entropy=    -1100.24520466  energy(sigma->0) =    -1100.24520466
```

It has 1 electron more than the nominal charges would give. It started from PET-MAD's structure, with the bonds round one or two ions bent to hold the extra charge, slightly shaken. In 39 steps F fell by 1.17 eV, E0 ended at −1100.2452 eV, and the largest force ended at 0.112 eV/Å. The cell's moment is 3.00 μB, against 2.00 without the defect. The relaxation and the second sampling of k took 133 min of wall time on 16 CPU cores.

Its atoms are H 1 to 56, Sc 57 to 58, Ti 59, Fe 60 to 61, Co 62 to 63, Ga 64 and Cs 65 to 96. These are the relaxed atoms nearest to the defect, and any others that moved far, with the moments that VASP found in their spheres.

| Atom | From the defect (Å) | Offset x, y, z (Å) | Moved (Å) | Moment (μB) |
|---|---|---|---|---|
| Ti59 (the defect's) | 0.00 | 0.00 0.00 0.00 | 0.80 | 0.85 |
| H36 | 1.83 | −1.40 −0.90 −0.76 | 0.81 | −0.01 |
| H32 | 1.83 | 0.53 1.60 −0.71 | 0.50 | −0.01 |
| H45 | 1.84 | −1.33 0.78 1.00 | 0.48 | −0.01 |
| H51 | 1.85 | 1.41 −0.17 1.19 | 0.50 | −0.01 |
| H41 | 1.88 | 0.74 −1.64 −0.56 | 1.43 | −0.01 |
| Cs95 | 3.39 | 3.03 −0.06 −1.54 | 0.30 | 0.00 |
| Cs81 | 3.80 | −3.16 1.55 −1.42 | 0.15 | 0.00 |
| Cs77 | 3.97 | 1.52 −3.06 2.04 | 0.16 | 0.00 |
| Cs88 | 4.06 | 0.02 −2.01 −3.53 | 0.23 | 0.00 |
| Cs84 | 4.08 | −3.41 −1.29 1.83 | 0.09 | 0.00 |
| Cs92 | 4.15 | 0.29 0.46 4.11 | 0.20 | 0.00 |
| Cs86 | 4.33 | 3.15 2.30 1.88 | 0.12 | 0.00 |
| H35 | 4.59 | −1.89 0.97 −4.07 | 0.09 | 0.00 |
| H56 | 4.87 | −4.70 −0.92 −0.89 | 0.36 | 0.00 |

VASP's levels round the last filled one were these, in eV.

```
 spin component 1
 k-point     1 :       0.2300   -0.2720    0.4170
  band No.  band energies     occupation
    208      -0.0930      1.00000
    209      -0.0753      1.00000
    210      -0.0116      1.00000
    211       0.0069      1.00000
    212       0.0394      1.00000
    213       0.8179      1.00000
    214       2.1099      0.00000
    215       2.1568      0.00000
    216       2.3124      0.00000
    217       2.6285      0.00000
    218       2.6972      0.00000
    219       2.7393      0.00000
 spin component 2
 k-point     1 :       0.2300   -0.2720    0.4170
  band No.  band energies     occupation
    205      -0.0003      1.00000
    206       0.0383      1.00000
    207       0.1345      1.00000
    208       0.1467      1.00000
    209       0.2957      1.00000
    210       0.3001      1.00000
    211       2.4768      0.00000
    212       2.5012      0.00000
    213       2.6152      0.00000
    214       2.6364      0.00000
    215       2.6850      0.00000
    216       2.7872      0.00000
```

The mean potential at the atoms differs from the perfect cell's so that −0.043 eV is added to each, and the perfect cell's highest filled level, 0.297 eV, is taken away. The shares are from VASP's projections on the atoms.

| Spin | Band | Level (eV) | Filling | Atoms spanned | Largest shares |
|---|---|---|---|---|---|
| up | 213 | 0.48 | 1.00 | 1.1 | Ti59 97% |
| up | 214 | 1.77 | 0.00 | 1.2 | Ti59 93% |
| up | 215 | 1.82 | 0.00 | 1.2 | Ti59 92% |
| up | 216 | 1.97 | 0.00 | 1.3 | Ti59 87% |
| down | 210 | −0.04 | 1.00 | 2.2 | Fe61 58%, Fe60 35% |
| down | 211 | 2.14 | 0.00 | 1.3 | Ti59 88%, Co62 3% |
| down | 212 | 2.16 | 0.00 | 1.6 | Ti59 78%, Co62 4%, Fe60 3% |

E_defect − E_perfect = −1100.2452 − (−1099.7685) = −0.477 eV.

With the second sampling of k the same atoms gave this.

```
   1 F= -.11002393E+04 E0= -.11002393E+04  d E =-.106451E-22  mag=     3.0000
```

There the difference is −1100.2393 − (−1099.7644) = −0.475 eV. The error bar is √(0.002² + 0.006²), which is rounded to 0.01 eV.

Against the pure elements, with E_F = 0, E_f = −0.477 + (−11.032) − (−12.715) = 1.21 ± 0.01 eV. It becomes 1.21 + (−0.92) − (−1.58) = 1.86 eV when fixed by the rival phases.

##### Charge −1

VASP printed this energy after each step of the relaxation, in eV, and then these last iterations.

```
   1 F= -.10976726E+04 E0= -.10976720E+04  d E =-.118968E-02  mag=     0.0349
   1 F= -.10976157E+04 E0= -.10976157E+04  d E =-.109762E+04  mag=     0.0024
   2 F= -.10980166E+04 E0= -.10980166E+04  d E =-.109802E+04  mag=     0.0006
   3 F= -.10979618E+04 E0= -.10979618E+04  d E =-.109796E+04  mag=     0.0019
   4 F= -.10980751E+04 E0= -.10980751E+04  d E =-.109808E+04  mag=     0.0037
   5 F= -.10980676E+04 E0= -.10980676E+04  d E =-.109807E+04  mag=     0.0003
   6 F= -.10980883E+04 E0= -.10980883E+04  d E =-.109809E+04  mag=     0.0002
   7 F= -.10980848E+04 E0= -.10980848E+04  d E =-.109808E+04  mag=     0.0024
   8 F= -.10980984E+04 E0= -.10980984E+04  d E =-.109810E+04  mag=     0.0003
   9 F= -.10980972E+04 E0= -.10980972E+04  d E =-.109810E+04  mag=    -0.0000
  10 F= -.10981005E+04 E0= -.10981005E+04  d E =-.109810E+04  mag=    -0.0006
  11 F= -.10980997E+04 E0= -.10980997E+04  d E =-.109810E+04  mag=    -0.0013
  12 F= -.10981017E+04 E0= -.10981017E+04  d E =-.109810E+04  mag=     0.0014
  13 F= -.10981010E+04 E0= -.10981010E+04  d E =-.109810E+04  mag=    -0.0023
  14 F= -.10981027E+04 E0= -.10981027E+04  d E =-.109810E+04  mag=     0.0013
  15 F= -.10981015E+04 E0= -.10981015E+04  d E =-.109810E+04  mag=     0.0001
   1 F= -.10981041E+04 E0= -.10981041E+04  d E =-.165437E-23  mag=     0.0000

       N       E                     dE             d eps       ncg     rms          rms(c)
...
DAV:   3    -0.109810404187E+04    0.15402E+00   -0.44523E-01  1148   0.189E+00    0.413E-01
DAV:   4    -0.109810489693E+04   -0.85506E-03   -0.90190E-02  1224   0.739E-01    0.259E-01
DAV:   5    -0.109810514167E+04   -0.24473E-03   -0.62749E-03   960   0.242E-01    0.202E-01
DAV:   6    -0.109810439664E+04    0.74502E-03   -0.20752E-03   888   0.119E-01    0.120E-01
DAV:   7    -0.109810398223E+04    0.41441E-03   -0.25041E-03  1096   0.131E-01    0.521E-02
DAV:   8    -0.109810405760E+04   -0.75367E-04   -0.84662E-04   864   0.696E-02
   1 F= -.10981041E+04 E0= -.10981041E+04  d E =-.165437E-23  mag=     0.0000

  free  energy   TOTEN  =     -1098.10405760 eV
  energy  without entropy=    -1098.10405760  energy(sigma->0) =    -1098.10405760
```

It has 2 electrons more than the nominal charges would give. It started from the neutral state's atoms. In 17 steps F fell by 0.43 eV, E0 ended at −1098.1041 eV, and the largest force ended at 0.046 eV/Å. The cell's moment is 0.00 μB, against 2.00 without the defect. The relaxation and the second sampling of k took 50 min of wall time on 16 CPU cores.

Its atoms are H 1 to 56, Sc 57 to 58, Ti 59, Fe 60 to 61, Co 62 to 63, Ga 64 and Cs 65 to 96. These are the relaxed atoms nearest to the defect, and any others that moved far, with the moments that VASP found in their spheres.

| Atom | From the defect (Å) | Offset x, y, z (Å) | Moved (Å) | Moment (μB) |
|---|---|---|---|---|
| Ti59 (the defect's) | 0.00 | 0.00 0.00 0.00 | 0.83 | −0.85 |
| H32 | 1.83 | 0.52 1.60 −0.71 | 0.52 | 0.01 |
| H36 | 1.83 | −1.38 −0.91 −0.78 | 0.87 | 0.01 |
| H45 | 1.84 | −1.34 0.78 0.98 | 0.52 | 0.01 |
| H51 | 1.85 | 1.42 −0.13 1.17 | 0.48 | 0.01 |
| H41 | 1.88 | 0.77 −1.63 −0.55 | 1.42 | 0.01 |
| Cs95 | 3.42 | 3.05 −0.01 −1.55 | 0.28 | 0.00 |
| Cs81 | 3.79 | −3.15 1.58 −1.40 | 0.12 | 0.00 |
| Cs77 | 3.99 | 1.61 −3.00 2.08 | 0.18 | 0.00 |
| Cs88 | 4.06 | 0.05 −2.00 −3.53 | 0.24 | 0.00 |
| Cs84 | 4.06 | −3.38 −1.26 1.86 | 0.10 | 0.00 |
| Cs92 | 4.24 | 0.52 0.45 4.19 | 0.27 | 0.00 |
| Cs86 | 4.40 | 3.23 2.29 1.92 | 0.17 | 0.00 |
| H35 | 4.57 | −1.86 0.99 −4.05 | 0.09 | 0.00 |
| Cs94 | 4.72 | 0.96 4.62 −0.11 | 0.33 | 0.00 |
| H56 | 4.85 | −4.69 −0.88 −0.85 | 0.41 | 0.00 |
| Fe61 | 6.70 | 4.00 −0.32 5.37 | 0.06 | 0.00 |

VASP's levels round the last filled one were these, in eV.

```
 spin component 1
 k-point     1 :       0.2300   -0.2720    0.4170
  band No.  band energies     occupation
    207      -0.0527      1.00000
    208       0.1250      1.00000
    209       0.1598      1.00000
    210       1.0278      1.00000
    211       1.2776      1.00000
    212       1.3127      1.00000
    213       2.4129      0.00000
    214       2.4369      0.00000
    215       2.5550      0.00000
    216       2.6092      0.00000
    217       2.6974      0.00000
    218       2.8771      0.00000
 spin component 2
 k-point     1 :       0.2300   -0.2720    0.4170
  band No.  band energies     occupation
    207       0.1599      1.00000
    208       0.2618      1.00000
    209       0.7481      1.00000
    210       1.0287      1.00000
    211       1.2786      1.00000
    212       1.3131      1.00000
    213       2.0536      0.00000
    214       2.0765      0.00000
    215       2.2654      0.00000
    216       2.4842      0.00000
    217       2.6973      0.00000
    218       2.8019      0.00000
```

The mean potential at the atoms differs from the perfect cell's so that −0.102 eV is added to each, and the perfect cell's highest filled level, 0.297 eV, is taken away. The shares are from VASP's projections on the atoms.

| Spin | Band | Level (eV) | Filling | Atoms spanned | Largest shares |
|---|---|---|---|---|---|
| up | 210 | 0.63 | 1.00 | 1.2 | Fe61 93%, Sc57 5% |
| up | 211 | 0.88 | 1.00 | 1.1 | Fe61 96% |
| up | 212 | 0.91 | 1.00 | 1.1 | Fe61 97% |
| up | 213 | 2.01 | 0.00 | 1.4 | Ti59 83%, Co62 4%, Fe60 3% |
| up | 214 | 2.04 | 0.00 | 1.6 | Ti59 79%, Fe60 5%, Co62 4% |
| up | 215 | 2.16 | 0.00 | 5.3 | Fe60 27%, Ti59 24%, Sc58 20% |
| up | 216 | 2.21 | 0.00 | 2 | Ti59 69%, Sc58 8%, Co62 5% |
| down | 209 | 0.35 | 1.00 | 1.1 | Ti59 97% |
| down | 210 | 0.63 | 1.00 | 1.2 | Fe61 93%, Sc57 5% |
| down | 211 | 0.88 | 1.00 | 1.1 | Fe61 96% |
| down | 212 | 0.91 | 1.00 | 1.1 | Fe61 97% |
| down | 213 | 1.65 | 0.00 | 1.2 | Ti59 93% |
| down | 214 | 1.68 | 0.00 | 1.2 | Ti59 92% |
| down | 215 | 1.87 | 0.00 | 1.3 | Ti59 87% |
| down | 216 | 2.08 | 0.00 | 2.2 | Fe60 61%, Sc58 29%, Co62 3% |

An extra carrier sits on Fe61, 6.7 Å away, so this state is a polaron at a distance from the defect, and a nearer ion might bind it more strongly.

VASP's potentials at the atoms were these, in eV.

```
       1 -34.9640       2 -36.4118       3 -34.4276       4 -37.5246       5 -34.4523
       6 -35.4911       7 -34.4276       8 -37.3622       9 -34.4910      10 -36.6740
      11 -36.7704      12 -34.9551      13 -34.1951      14 -34.3207      15 -36.7592
      16 -36.7899      17 -37.5377      18 -34.3370      19 -35.0377      20 -36.3378
      21 -35.0798      22 -34.4710      23 -37.6223      24 -36.3209      25 -34.8498
      26 -36.0431      27 -34.4842      28 -34.4294      29 -36.1146      30 -36.1496
      31 -34.4721      32 -36.1221      33 -34.5027      34 -36.5039      35 -34.5006
      36 -35.7694      37 -34.4710      38 -35.7104      39 -36.4348      40 -36.2009
      41 -36.0218      42 -34.1867      43 -36.4243      44 -35.7407      45 -35.8899
      46 -34.4466      47 -35.3995      48 -36.7426      49 -35.3987      50 -34.4630
      51 -35.9647      52 -36.0276      53 -36.1592      54 -36.3069      55 -34.4495
      56 -34.2235      57 -53.6544      58 -54.2163      59 -60.7182      60 -52.6840
      61 -50.9518      62 -91.6134      63 -91.3039      64 -74.0254      65 -56.4099
      66 -56.3824      67 -56.5569      68 -56.2868      69 -55.9851      70 -56.4802
      71 -56.3005      72 -56.2039      73 -56.5548      74 -55.9859      75 -56.1694
      76 -56.2410      77 -56.5182      78 -56.4818      79 -55.9560      80 -56.5589
      81 -56.2658      82 -56.3165      83 -56.3772      84 -56.1932      85 -55.8466
      86 -56.2406      87 -55.7180      88 -56.6885      89 -56.1201      90 -56.2961
      91 -56.2519      92 -56.0712      93 -56.4189      94 -56.5683      95 -56.2399
      96 -56.3290
```

Fe61, 6.7 Å away, lies 1.6 V from the far atoms' median, and its moment has gone from 1.20 to 0.00 μB, so it holds a carrier. So the alignment leaves out H1, H6, H12, H44 and Fe61.

The point-charge model gives +0.154 eV for the images. Beyond 6.05 Å the 54 remaining far atoms' potentials differ from the model's by −0.066 V, with a scatter of 0.159 V. So E_corr = 0.154 − (−1)(−0.066) = +0.088 eV.

E_defect − E_perfect = −1098.1041 − (−1099.7685) = 1.664 eV.

With the second sampling of k the same atoms gave this.

```
   1 F= -.10981014E+04 E0= -.10981014E+04  d E =-.167755E-11  mag=    -0.0000
```

There the difference is −1098.1014 − (−1099.7644) = 1.663 eV. The error bar is √(0.001² + 0.159² + 0.002²), which is rounded to 0.16 eV.

Against the pure elements, with E_F = 0, E_f = 1.664 + (0.088) + (−11.032) − (−12.715) + (−1)(0.310) = 3.13 ± 0.16 eV. It becomes 3.13 + (−0.92) − (−1.58) = 3.78 eV when fixed by the rival phases.

##### Its transition levels

Its lowest states cross where E_F = (3.13 − (1.21))/1 = 1.92 eV, from 0 to −1. This leaves out charge +1, for which no run reached a usable energy, and which could add a level or replace one.

#### The Zr-on-Sc substitute, on site Sc1

##### Charge +1

VASP printed this energy after each step of the relaxation, in eV, and then these last iterations.

```
   1 F= -.11118205E+04 E0= -.11118205E+04  d E =-.138373E-12  mag=     1.9999
   1 F= -.11116319E+04 E0= -.11116319E+04  d E =-.111163E+04  mag=     1.9986
   2 F= -.11119574E+04 E0= -.11119574E+04  d E =-.111196E+04  mag=     2.0002
   3 F= -.11118706E+04 E0= -.11118706E+04  d E =-.111187E+04  mag=     1.9982
   4 F= -.11120497E+04 E0= -.11120497E+04  d E =-.111205E+04  mag=     1.9996
   5 F= -.11120456E+04 E0= -.11120456E+04  d E =-.111205E+04  mag=     2.0002
   6 F= -.11120658E+04 E0= -.11120658E+04  d E =-.111207E+04  mag=     1.9997
   7 F= -.11120469E+04 E0= -.11120469E+04  d E =-.111205E+04  mag=     2.0014
   8 F= -.11120762E+04 E0= -.11120762E+04  d E =-.111208E+04  mag=     1.9993
   9 F= -.11120710E+04 E0= -.11120710E+04  d E =-.111207E+04  mag=     1.9988
  10 F= -.11120811E+04 E0= -.11120811E+04  d E =-.111208E+04  mag=     1.9997
  11 F= -.11120815E+04 E0= -.11120815E+04  d E =-.111208E+04  mag=     2.0000
  12 F= -.11120826E+04 E0= -.11120826E+04  d E =-.111208E+04  mag=     2.0002
   1 F= -.11120828E+04 E0= -.11120828E+04  d E =-.124950E-26  mag=     2.0000

       N       E                     dE             d eps       ncg     rms          rms(c)
...
DAV:   4    -0.111208511758E+04    0.62866E-02   -0.10050E-01  1184   0.709E-01    0.232E-01
DAV:   5    -0.111208552546E+04   -0.40788E-03   -0.10927E-02  1088   0.268E-01    0.218E-01
DAV:   6    -0.111208410300E+04    0.14225E-02   -0.16204E-03   928   0.132E-01    0.135E-01
DAV:   7    -0.111208261849E+04    0.14845E-02   -0.29373E-03   912   0.195E-01    0.666E-02
DAV:   8    -0.111208276239E+04   -0.14390E-03   -0.22881E-03   976   0.102E-01    0.616E-02
DAV:   9    -0.111208276450E+04   -0.21079E-05   -0.97373E-05   552   0.379E-02
   1 F= -.11120828E+04 E0= -.11120828E+04  d E =-.124950E-26  mag=     2.0000

  free  energy   TOTEN  =     -1112.08276450 eV
  energy  without entropy=    -1112.08276450  energy(sigma->0) =    -1112.08276450
```

At this charge every ion could keep its nominal one. It started from the perfect crystal's positions, slightly shaken. In 14 steps F fell by 0.26 eV, E0 ended at −1112.0828 eV, and the largest force ended at 0.108 eV/Å. The cell's moment is 2.00 μB, against 2.00 without the defect. The relaxation and the second sampling of k took 40 min of wall time on 16 CPU cores.

Its atoms are H 1 to 56, Sc 57, Fe 58 to 59, Co 60 to 61, Ga 62 to 63, Zr 64 and Cs 65 to 96. These are the relaxed atoms nearest to the defect, and any others that moved far, with the moments that VASP found in their spheres.

| Atom | From the defect (Å) | Offset x, y, z (Å) | Moved (Å) | Moment (μB) |
|---|---|---|---|---|
| Zr64 (the defect's) | 0.00 | 0.00 0.00 0.00 | 0.01 | −0.04 |
| H49 | 1.94 | 1.72 −0.59 0.69 | 0.14 | 0.00 |
| H47 | 1.96 | 0.23 −0.07 −1.94 | 0.05 | 0.00 |
| H10 | 2.08 | −1.98 −0.60 −0.23 | 0.05 | −0.01 |
| H11 | 2.09 | −1.11 1.74 −0.30 | 0.07 | 0.00 |
| H34 | 2.09 | −0.22 −2.04 −0.38 | 0.16 | −0.01 |
| H16 | 2.10 | −0.78 −1.13 1.59 | 0.02 | −0.01 |
| H15 | 2.13 | −0.04 1.33 1.66 | 0.08 | 0.00 |
| H48 | 2.13 | 1.13 1.80 −0.17 | 0.07 | 0.00 |
| Co60 | 2.57 | −0.05 2.50 0.59 | 0.07 | 0.00 |
| Fe58 | 2.66 | −1.62 −2.04 0.49 | 0.07 | 1.22 |
| H54 | 3.69 | −1.15 3.25 1.33 | 0.06 | 0.00 |
| H24 | 3.70 | −0.04 3.68 −0.37 | 0.06 | 0.00 |
| H2 | 3.76 | 0.88 3.37 1.41 | 0.07 | 0.00 |

VASP's levels round the last filled one were these, in eV.

```
 spin component 1
 k-point     1 :       0.2300   -0.2720    0.4170
  band No.  band energies     occupation
    209      -0.0928      1.00000
    210      -0.0161      1.00000
    211       0.0633      1.00000
    212       0.0984      1.00000
    213       0.1259      1.00000
    214       0.1366      1.00000
    215       1.7915      0.00000
    216       2.3438      0.00000
    217       2.5294      0.00000
    218       2.6726      0.00000
    219       2.6887      0.00000
    220       2.8269      0.00000
 spin component 2
 k-point     1 :       0.2300   -0.2720    0.4170
  band No.  band energies     occupation
    207       0.0637      1.00000
    208       0.0932      1.00000
    209       0.1255      1.00000
    210       0.1367      1.00000
    211       0.2880      1.00000
    212       0.4457      1.00000
    213       1.6566      0.00000
    214       2.4467      0.00000
    215       2.4923      0.00000
    216       2.6309      0.00000
    217       2.7723      0.00000
    218       2.9052      0.00000
```

The mean potential at the atoms differs from the perfect cell's so that +0.002 eV is added to each, and the perfect cell's highest filled level, 0.297 eV, is taken away. The shares are from VASP's projections on the atoms.

| Spin | Band | Level (eV) | Filling | Atoms spanned | Largest shares |
|---|---|---|---|---|---|
| up | 214 | −0.16 | 1.00 | 5.1 | Co61 42%, H13 10%, H41 5% |
| up | 215 | 1.50 | 0.00 | 1.5 | Zr64 81%, Co60 7%, Fe58 5% |
| up | 216 | 2.05 | 0.00 | 3.7 | Fe58 45%, Co60 19%, Zr64 16% |
| down | 212 | 0.15 | 1.00 | 1.1 | Fe59 94% |
| down | 213 | 1.36 | 0.00 | 1.9 | Zr64 70%, Fe58 18%, Co60 5% |
| down | 214 | 2.15 | 0.00 | 2.9 | Fe58 53%, Co60 22%, Zr64 13% |
| down | 215 | 2.20 | 0.00 | 3.6 | Co60 43%, Fe58 23%, Zr64 19% |

VASP's potentials at the atoms were these, in eV.

```
       1 -35.9275       2 -36.7800       3 -34.2963       4 -37.2722       5 -34.2817
       6 -36.2053       7 -34.2531       8 -37.1605       9 -34.3431      10 -37.2827
      11 -37.3197      12 -35.9758      13 -34.0315      14 -34.1355      15 -37.2529
      16 -37.2476      17 -37.3127      18 -34.1620      19 -35.1349      20 -36.4331
      21 -35.1880      22 -34.2573      23 -37.3714      24 -36.6805      25 -35.7925
      26 -36.0444      27 -34.2602      28 -34.1543      29 -36.4754      30 -36.1427
      31 -34.2859      32 -37.3528      33 -34.2949      34 -37.0102      35 -34.3486
      36 -37.2595      37 -34.2445      38 -36.4363      39 -36.4783      40 -36.4863
      41 -34.1623      42 -34.0285      43 -36.4597      44 -36.4499      45 -37.3957
      46 -34.2291      47 -36.2312      48 -37.1720      49 -36.2584      50 -34.2386
      51 -37.4627      52 -36.0135      53 -36.4138      54 -36.6930      55 -34.2249
      56 -34.1676      57 -54.0023      58 -52.9940      59 -52.4303      60 -92.0348
      61 -91.3446      62 -73.7927      63 -73.8818      64 -88.7996      65 -56.2017
      66 -56.2958      67 -56.4704      68 -56.1236      69 -55.8639      70 -56.3881
      71 -55.8448      72 -56.2124      73 -56.0067      74 -56.0100      75 -56.0098
      76 -56.0802      77 -56.3161      78 -56.3343      79 -55.8861      80 -56.4098
      81 -56.2551      82 -56.1179      83 -56.3858      84 -56.3031      85 -55.6943
      86 -56.2155      87 -55.7591      88 -56.5225      89 -55.9687      90 -56.1950
      91 -56.1667      92 -56.0941      93 -56.1869      94 -56.3297      95 -56.0247
      96 -56.4123
```

The point-charge model gives +0.154 eV for the images. Beyond 6.05 Å the 55 far atoms' potentials differ from the model's by −0.080 V, with a scatter of 0.020 V. So E_corr = 0.154 − (+1)(−0.080) = +0.234 eV.

E_defect − E_perfect = −1112.0828 − (−1099.7685) = −12.314 eV.

With the second sampling of k the same atoms gave this.

```
   1 F= -.11120763E+04 E0= -.11120763E+04  d E =-.118928E-11  mag=     2.0000
```

There the difference is −1112.0763 − (−1099.7644) = −12.312 eV. The error bar is √(0.002² + 0.020² + 0.002²), which is rounded to 0.02 eV.

Against the pure elements, with E_F = 0, E_f = −12.314 + (0.234) + (−11.085) − (−22.533) + (+1)(0.310) = −0.32 ± 0.02 eV. It becomes −0.32 + (−2.35) − (−1.88) = −0.79 eV when fixed by the rival phases.

##### Charge 0

VASP printed this energy after each step of the relaxation, in eV, and then these last iterations.

```
   1 F= -.11101378E+04 E0= -.11101378E+04  d E =-.406683E-42  mag=     1.0026
   1 F= -.11102581E+04 E0= -.11102581E+04  d E =-.111026E+04  mag=     0.9968
   2 F= -.11102548E+04 E0= -.11102548E+04  d E =-.111025E+04  mag=     0.9958
   3 F= -.11102834E+04 E0= -.11102834E+04  d E =-.111028E+04  mag=     0.9973
   4 F= -.11104314E+04 E0= -.11104314E+04  d E =-.111043E+04  mag=     0.9977
   5 F= -.11103499E+04 E0= -.11103499E+04  d E =-.111035E+04  mag=     0.9993
   6 F= -.11104834E+04 E0= -.11104834E+04  d E =-.111048E+04  mag=     1.0002
   7 F= -.11104811E+04 E0= -.11104811E+04  d E =-.111048E+04  mag=     0.9993
   8 F= -.11104965E+04 E0= -.11104965E+04  d E =-.111050E+04  mag=     1.0020
   9 F= -.11104917E+04 E0= -.11104917E+04  d E =-.111049E+04  mag=     0.9999
  10 F= -.11105003E+04 E0= -.11105003E+04  d E =-.111050E+04  mag=     1.0004
  11 F= -.11104991E+04 E0= -.11104991E+04  d E =-.111050E+04  mag=     1.0001
  12 F= -.11105011E+04 E0= -.11105011E+04  d E =-.111050E+04  mag=     1.0001
   1 F= -.11105008E+04 E0= -.11105008E+04  d E =-.106194E-49  mag=     1.0000

       N       E                     dE             d eps       ncg     rms          rms(c)
...
DAV:   4    -0.111050234414E+04    0.83075E-02   -0.12627E-01  1272   0.887E-01    0.270E-01
DAV:   5    -0.111050282111E+04   -0.47697E-03   -0.14342E-02  1128   0.294E-01    0.221E-01
DAV:   6    -0.111050234176E+04    0.47935E-03   -0.88988E-04   864   0.868E-02    0.186E-01
DAV:   7    -0.111050080632E+04    0.15354E-02   -0.31287E-03   952   0.180E-01    0.679E-02
DAV:   8    -0.111050081863E+04   -0.12309E-04   -0.21468E-03  1016   0.106E-01    0.540E-02
DAV:   9    -0.111050083574E+04   -0.17107E-04   -0.12402E-04   544   0.386E-02
   1 F= -.11105008E+04 E0= -.11105008E+04  d E =-.106194E-49  mag=     1.0000

  free  energy   TOTEN  =     -1110.50083574 eV
  energy  without entropy=    -1110.50083574  energy(sigma->0) =    -1110.50083574
```

It has 1 electron more than the nominal charges would give. It started from PET-MAD's structure, with the bonds round one or two ions bent to hold the extra charge, slightly shaken. In 14 steps F fell by 0.36 eV, E0 ended at −1110.5008 eV, and the largest force ended at 0.061 eV/Å. The cell's moment is 1.00 μB, against 2.00 without the defect. The relaxation and the second sampling of k took 33 min of wall time on 16 CPU cores.

Its atoms are H 1 to 56, Sc 57, Fe 58 to 59, Co 60 to 61, Ga 62 to 63, Zr 64 and Cs 65 to 96. These are the relaxed atoms nearest to the defect, and any others that moved far, with the moments that VASP found in their spheres.

| Atom | From the defect (Å) | Offset x, y, z (Å) | Moved (Å) | Moment (μB) |
|---|---|---|---|---|
| Zr64 (the defect's) | 0.00 | 0.00 0.00 0.00 | 0.11 | 0.00 |
| H49 | 1.98 | 1.80 −0.55 0.61 | 0.10 | 0.00 |
| H47 | 1.98 | 0.28 −0.06 −1.96 | 0.04 | 0.00 |
| H10 | 2.06 | −1.97 −0.54 −0.30 | 0.06 | 0.00 |
| H16 | 2.07 | −0.70 −1.04 1.65 | 0.11 | 0.00 |
| H34 | 2.10 | −0.15 −2.07 −0.35 | 0.08 | 0.00 |
| H11 | 2.12 | −1.06 1.81 −0.31 | 0.06 | 0.00 |
| H15 | 2.17 | 0.01 1.42 1.64 | 0.08 | 0.00 |
| H48 | 2.21 | 1.16 1.88 −0.17 | 0.07 | 0.00 |
| Fe58 | 2.49 | −1.54 −1.89 0.52 | 0.09 | 0.00 |
| Co60 | 2.66 | −0.01 2.59 0.57 | 0.06 | 0.00 |
| H40 | 3.62 | −2.88 −1.72 1.36 | 0.14 | 0.00 |
| H53 | 3.73 | −2.40 −2.80 −0.53 | 0.12 | 0.00 |
| H29 | 3.75 | −1.27 −3.25 1.37 | 0.10 | 0.00 |

VASP's levels round the last filled one were these, in eV.

```
 spin component 1
 k-point     1 :       0.2300   -0.2720    0.4170
  band No.  band energies     occupation
    209       0.0266      1.00000
    210       0.0506      1.00000
    211       0.0644      1.00000
    212       0.3864      1.00000
    213       0.7447      1.00000
    214       0.7600      1.00000
    215       2.2847      0.00000
    216       2.6443      0.00000
    217       2.7566      0.00000
    218       2.8117      0.00000
    219       2.8523      0.00000
    220       3.0541      0.00000
 spin component 2
 k-point     1 :       0.2300   -0.2720    0.4170
  band No.  band energies     occupation
    208       0.0637      1.00000
    209       0.1851      1.00000
    210       0.3418      1.00000
    211       0.3868      1.00000
    212       0.7446      1.00000
    213       0.7600      1.00000
    214       2.2844      0.00000
    215       2.6711      0.00000
    216       2.6837      0.00000
    217       2.8326      0.00000
    218       2.8677      0.00000
    219       2.9761      0.00000
```

The mean potential at the atoms differs from the perfect cell's so that −0.057 eV is added to each, and the perfect cell's highest filled level, 0.297 eV, is taken away. The shares are from VASP's projections on the atoms.

| Spin | Band | Level (eV) | Filling | Atoms spanned | Largest shares |
|---|---|---|---|---|---|
| up | 213 | 0.39 | 1.00 | 1.2 | Fe58 93%, Zr64 4% |
| up | 214 | 0.41 | 1.00 | 1.1 | Fe58 96% |
| up | 215 | 1.93 | 0.00 | 2 | Zr64 68%, Fe58 16%, Co60 8% |
| down | 212 | 0.39 | 1.00 | 1.2 | Fe58 93%, Zr64 4% |
| down | 213 | 0.41 | 1.00 | 1.1 | Fe58 96% |
| down | 214 | 1.93 | 0.00 | 2 | Zr64 68%, Fe58 16%, Co60 8% |

E_defect − E_perfect = −1110.5008 − (−1099.7685) = −10.732 eV.

With the second sampling of k the same atoms gave this.

```
   1 F= -.11104963E+04 E0= -.11104963E+04  d E =-.170457E-13  mag=     0.9999
```

There the difference is −1110.4963 − (−1099.7644) = −10.732 eV. The error bar is √(0.000² + 0.001²), which is rounded to 0.01 eV.

Against the pure elements, with E_F = 0, E_f = −10.732 + (−11.085) − (−22.533) = 0.72 ± 0.01 eV. It becomes 0.72 + (−2.35) − (−1.88) = 0.25 eV when fixed by the rival phases.

##### Charge −1

VASP printed this energy after each step of the relaxation, in eV, and then these last iterations.

```
   1 F= -.11079791E+04 E0= -.11079791E+04  d E =-.356699E-06  mag=    -0.0012
   1 F= -.11079152E+04 E0= -.11079152E+04  d E =-.110792E+04  mag=     0.0002
   2 F= -.11082968E+04 E0= -.11082968E+04  d E =-.110830E+04  mag=    -0.0003
   3 F= -.11082108E+04 E0= -.11082108E+04  d E =-.110821E+04  mag=     0.0004
   4 F= -.11083366E+04 E0= -.11083366E+04  d E =-.110834E+04  mag=     0.0007
   5 F= -.11083421E+04 E0= -.11083421E+04  d E =-.110834E+04  mag=    -0.0004
   6 F= -.11083544E+04 E0= -.11083544E+04  d E =-.110835E+04  mag=    -0.0001
   7 F= -.11083563E+04 E0= -.11083563E+04  d E =-.110836E+04  mag=    -0.0008
   8 F= -.11083596E+04 E0= -.11083596E+04  d E =-.110836E+04  mag=     0.0001
   9 F= -.11083594E+04 E0= -.11083594E+04  d E =-.110836E+04  mag=     0.0006
  10 F= -.11083604E+04 E0= -.11083604E+04  d E =-.110836E+04  mag=    -0.0003
  11 F= -.11083580E+04 E0= -.11083580E+04  d E =-.110836E+04  mag=     0.0005
  12 F= -.11083623E+04 E0= -.11083623E+04  d E =-.110836E+04  mag=    -0.0002
  13 F= -.11083615E+04 E0= -.11083615E+04  d E =-.110836E+04  mag=     0.0004
  14 F= -.11083628E+04 E0= -.11083628E+04  d E =-.110836E+04  mag=    -0.0001
  15 F= -.11083623E+04 E0= -.11083623E+04  d E =-.110836E+04  mag=     0.0006
   1 F= -.11083635E+04 E0= -.11083635E+04  d E =-.160752E-12  mag=     0.0000

       N       E                     dE             d eps       ncg     rms          rms(c)
...
DAV:   3    -0.110837466888E+04    0.51969E-01   -0.11495E-01  1024   0.872E-01    0.497E-01
DAV:   4    -0.110836476644E+04    0.99024E-02   -0.92083E-02  1256   0.742E-01    0.231E-01
DAV:   5    -0.110836497383E+04   -0.20739E-03   -0.11121E-02  1112   0.265E-01    0.169E-01
DAV:   6    -0.110836461570E+04    0.35813E-03   -0.76032E-04   760   0.857E-02    0.143E-01
DAV:   7    -0.110836346143E+04    0.11543E-02   -0.26179E-03   984   0.158E-01    0.595E-02
DAV:   8    -0.110836346212E+04   -0.69205E-06   -0.18154E-03   984   0.982E-02
   1 F= -.11083635E+04 E0= -.11083635E+04  d E =-.160752E-12  mag=     0.0000

  free  energy   TOTEN  =     -1108.36346212 eV
  energy  without entropy=    -1108.36346212  energy(sigma->0) =    -1108.36346212
```

It has 2 electrons more than the nominal charges would give. It started from the neutral state's atoms. In 17 steps F fell by 0.38 eV, E0 ended at −1108.3635 eV, and the largest force ended at 0.031 eV/Å. The cell's moment is 0.00 μB, against 2.00 without the defect. The relaxation and the second sampling of k took 40 min of wall time on 16 CPU cores.

Its atoms are H 1 to 56, Sc 57, Fe 58 to 59, Co 60 to 61, Ga 62 to 63, Zr 64 and Cs 65 to 96. These are the relaxed atoms nearest to the defect, and any others that moved far, with the moments that VASP found in their spheres.

| Atom | From the defect (Å) | Offset x, y, z (Å) | Moved (Å) | Moment (μB) |
|---|---|---|---|---|
| Zr64 (the defect's) | 0.00 | 0.00 0.00 0.00 | 0.12 | 0.00 |
| H49 | 1.97 | 1.80 −0.55 0.59 | 0.09 | 0.00 |
| H47 | 1.99 | 0.26 −0.05 −1.97 | 0.05 | 0.00 |
| H10 | 2.07 | −1.97 −0.56 −0.31 | 0.07 | 0.00 |
| H16 | 2.08 | −0.70 −1.04 1.65 | 0.11 | 0.00 |
| H34 | 2.10 | −0.14 −2.07 −0.35 | 0.08 | 0.00 |
| H11 | 2.12 | −1.07 1.80 −0.31 | 0.08 | 0.00 |
| H15 | 2.16 | 0.00 1.42 1.64 | 0.10 | 0.00 |
| H48 | 2.20 | 1.15 1.86 −0.18 | 0.10 | 0.00 |
| Fe58 | 2.49 | −1.54 −1.90 0.52 | 0.08 | 0.00 |
| Co60 | 2.65 | −0.01 2.59 0.57 | 0.08 | 0.00 |
| H40 | 3.62 | −2.88 −1.73 1.36 | 0.13 | 0.00 |
| H53 | 3.74 | −2.40 −2.82 −0.53 | 0.10 | 0.00 |
| H29 | 3.76 | −1.26 −3.26 1.38 | 0.10 | 0.00 |
| Fe59 | 8.56 | 8.32 −1.90 0.55 | 0.04 | 0.00 |

VASP's levels round the last filled one were these, in eV. The second spin's were the same.

```
 spin component 1
 k-point     1 :       0.2300   -0.2720    0.4170
  band No.  band energies     occupation
    209       0.2958      1.00000
    210       0.6498      1.00000
    211       0.6638      1.00000
    212       1.0535      1.00000
    213       1.3072      1.00000
    214       1.3342      1.00000
    215       2.2067      0.00000
    216       2.6362      0.00000
    217       2.7778      0.00000
    218       3.0109      0.00000
    219       3.0754      0.00000
    220       3.2127      0.00000
```

The mean potential at the atoms differs from the perfect cell's so that −0.118 eV is added to each, and the perfect cell's highest filled level, 0.297 eV, is taken away. The shares are from VASP's projections on the atoms.

| Band | Level (eV) | Filling | Atoms spanned | Largest shares |
|---|---|---|---|---|
| 210 | 0.24 | 1.00 | 1.2 | Fe58 93%, Zr64 4% |
| 211 | 0.25 | 1.00 | 1.1 | Fe58 96% |
| 212 | 0.64 | 1.00 | 1.2 | Fe59 93%, Sc57 5% |
| 213 | 0.89 | 1.00 | 1.1 | Fe59 96% |
| 214 | 0.92 | 1.00 | 1.1 | Fe59 96% |
| 215 | 1.79 | 0.00 | 2 | Zr64 69%, Fe58 15%, Co60 8% |

An extra carrier sits on Fe59, 8.6 Å away, so this state is a polaron at a distance from the defect, and a nearer ion might bind it more strongly.

VASP's potentials at the atoms were these, in eV.

```
       1 -34.9450       2 -36.5913       3 -34.3798       4 -37.4478       5 -34.4161
       6 -35.4593       7 -34.3701       8 -37.3218       9 -34.4459      10 -36.5234
      11 -37.0716      12 -34.9446      13 -34.1538      14 -34.2373      15 -37.0438
      16 -36.5425      17 -37.4753      18 -34.2968      19 -34.9834      20 -36.3502
      21 -34.9949      22 -34.4127      23 -37.5447      24 -36.4822      25 -34.8195
      26 -35.9623      27 -34.4031      28 -34.3097      29 -35.4436      30 -36.0833
      31 -34.3699      32 -37.4961      33 -34.4190      34 -36.2407      35 -34.4589
      36 -37.3811      37 -34.3914      38 -35.6830      39 -36.3904      40 -35.4094
      41 -34.2642      42 -34.1438      43 -36.3757      44 -35.6988      45 -37.5572
      46 -34.3568      47 -35.8980      48 -36.9397      49 -35.8803      50 -34.3836
      51 -37.5935      52 -35.9617      53 -35.3188      54 -36.4437      55 -34.3581
      56 -34.3150      57 -53.6248      58 -51.6461      59 -50.9265      60 -91.7929
      61 -91.2502      62 -73.9635      63 -74.0213      64 -88.2201      65 -56.3681
      66 -56.3795      67 -56.4343      68 -56.1872      69 -55.9488      70 -56.4428
      71 -55.8527      72 -56.1759      73 -56.1268      74 -55.9473      75 -56.1256
      76 -56.1182      77 -56.3994      78 -56.4508      79 -55.9936      80 -56.4305
      81 -56.4144      82 -56.2228      83 -56.3399      84 -56.3328      85 -55.8252
      86 -56.2660      87 -55.7154      88 -56.4369      89 -56.0742      90 -56.1335
      91 -56.2697      92 -56.0585      93 -56.3337      94 -56.4486      95 -56.1212
      96 -56.3570
```

Fe59, 8.6 Å away, lies 1.6 V from the far atoms' median, and its moment has gone from 1.20 to 0.00 μB, so it holds a carrier. So the alignment leaves out H1, H6, H12, H25, H38, H44 and Fe59.

The point-charge model gives +0.154 eV for the images. Beyond 6.05 Å the 48 remaining far atoms' potentials differ from the model's by −0.141 V, with a scatter of 0.155 V. So E_corr = 0.154 − (−1)(−0.141) = +0.013 eV.

E_defect − E_perfect = −1108.3635 − (−1099.7685) = −8.595 eV.

With the second sampling of k the same atoms gave this.

```
   1 F= -.11083582E+04 E0= -.11083582E+04  d E =-.689548E-16  mag=     0.0000
```

There the difference is −1108.3582 − (−1099.7644) = −8.594 eV. The error bar is √(0.001² + 0.155² + 0.006²), which is rounded to 0.16 eV.

Against the pure elements, with E_F = 0, E_f = −8.595 + (0.013) + (−11.085) − (−22.533) + (−1)(0.310) = 2.56 ± 0.16 eV. It becomes 2.56 + (−2.35) − (−1.88) = 2.09 eV when fixed by the rival phases.

##### Its transition levels

Its lowest states cross where E_F = (0.72 − (−0.32))/1 = 1.04 eV, from +1 to 0 and E_F = (2.56 − (0.72))/1 = 1.84 eV, from 0 to −1.

#### The Ti-on-Fe substitute, on site Fe1

##### Charge +1

VASP printed this energy after each step of the relaxation, in eV, and then these last iterations.

```
   1 F= -.10980980E+04 E0= -.10980925E+04  d E =-.110130E-01  mag=     1.0000
   1 F= -.11000950E+04 E0= -.11000895E+04  d E =-.110009E+04  mag=     1.0000
   2 F= -.11004310E+04 E0= -.11004269E+04  d E =-.110043E+04  mag=     1.0000
   3 F= -.11001845E+04 E0= -.11001810E+04  d E =-.110018E+04  mag=     1.0000
   4 F= -.11005037E+04 E0= -.11004997E+04  d E =-.110050E+04  mag=     1.0000
   5 F= -.11002205E+04 E0= -.11002161E+04  d E =-.110022E+04  mag=     1.0000
   6 F= -.11004727E+04 E0= -.11004682E+04  d E =-.110047E+04  mag=     1.0000
   7 F= -.11005159E+04 E0= -.11005115E+04  d E =-.110052E+04  mag=     1.0000
   8 F= -.11004654E+04 E0= -.11004607E+04  d E =-.110047E+04  mag=     1.0000
   9 F= -.11005295E+04 E0= -.11005250E+04  d E =-.110053E+04  mag=     1.0000
   1 F= -.11005451E+04 E0= -.11005417E+04  d E =-.677849E-02  mag=     1.0000
   1 F= -.11005347E+04 E0= -.11005307E+04  d E =-.809388E-02  mag=     1.0002
   1 F= -.11003193E+04 E0= -.11003186E+04  d E =-.110032E+04  mag=     1.0011
   2 F= -.11004241E+04 E0= -.11004241E+04  d E =-.110042E+04  mag=     0.9964
   3 F= -.11005388E+04 E0= -.11005351E+04  d E =-.110054E+04  mag=     1.0003
   4 F= -.11005675E+04 E0= -.11005649E+04  d E =-.110057E+04  mag=     1.0001
   5 F= -.11005795E+04 E0= -.11005790E+04  d E =-.110058E+04  mag=     1.0000
   6 F= -.11005932E+04 E0= -.11005919E+04  d E =-.110059E+04  mag=     1.0004
   7 F= -.11005948E+04 E0= -.11005928E+04  d E =-.110059E+04  mag=     0.9998
   8 F= -.11006023E+04 E0= -.11006019E+04  d E =-.110060E+04  mag=     0.9995
   9 F= -.11006093E+04 E0= -.11006093E+04  d E =-.110061E+04  mag=     1.0003
  10 F= -.11006117E+04 E0= -.11006117E+04  d E =-.110061E+04  mag=     1.0005
  11 F= -.11005931E+04 E0= -.11005931E+04  d E =-.110059E+04  mag=     1.0001
  12 F= -.11006130E+04 E0= -.11006130E+04  d E =-.110061E+04  mag=     1.0001
  13 F= -.11006048E+04 E0= -.11006048E+04  d E =-.110060E+04  mag=     1.0000
  14 F= -.11006013E+04 E0= -.11006012E+04  d E =-.110060E+04  mag=     1.0000
  15 F= -.11005993E+04 E0= -.11005993E+04  d E =-.110060E+04  mag=     1.0000
  16 F= -.11006080E+04 E0= -.11006080E+04  d E =-.110061E+04  mag=     1.0000
   1 F= -.11006100E+04 E0= -.11006099E+04  d E =-.143258E-03  mag=     1.0000

       N       E                     dE             d eps       ncg     rms          rms(c)
...
DAV:  12    -0.110061326357E+04   -0.24658E-02   -0.28781E-02  1128   0.497E-01    0.143E+00
DAV:  13    -0.110061193547E+04    0.13281E-02   -0.28793E-02  1096   0.348E-01    0.107E+00
DAV:  14    -0.110061151365E+04    0.42183E-03   -0.91656E-03  1128   0.243E-01    0.821E-01
DAV:  15    -0.110061048819E+04    0.10255E-02   -0.66141E-03  1088   0.246E-01    0.613E-01
DAV:  16    -0.110061019248E+04    0.29571E-03   -0.41999E-03  1080   0.160E-01    0.515E-01
DAV:  17    -0.110061001169E+04    0.18079E-03   -0.10889E-03   816   0.120E-01
   1 F= -.11006100E+04 E0= -.11006099E+04  d E =-.143258E-03  mag=     1.0000

  free  energy   TOTEN  =     -1100.61001169 eV
  energy  without entropy=    -1100.60986843  energy(sigma->0) =    -1100.60994006
```

At this charge every ion could keep its nominal one. It started from the perfect crystal's positions, slightly shaken. In 29 steps F fell by 2.51 eV, E0 ended at −1100.6099 eV, and the largest force ended at 0.147 eV/Å. The cell's moment is 1.00 μB, against 2.00 without the defect. The last 18 of those steps, a run of their own, and the second sampling of k took 101 min of wall time on 16 CPU cores.

Its atoms are H 1 to 56, Sc 57 to 58, Ti 59, Fe 60, Co 61 to 62, Ga 63 to 64 and Cs 65 to 96. These are the relaxed atoms nearest to the defect, and any others that moved far, with the moments that VASP found in their spheres.

| Atom | From the defect (Å) | Offset x, y, z (Å) | Moved (Å) | Moment (μB) |
|---|---|---|---|---|
| Ti59 (the defect's) | 0.00 | 0.00 0.00 0.00 | 0.19 | −0.83 |
| H12 | 1.81 | −1.39 0.51 1.04 | 0.29 | 0.01 |
| H6 | 1.84 | 1.65 0.27 −0.77 | 0.31 | 0.01 |
| H25 | 1.85 | −0.63 −1.02 −1.42 | 0.57 | 0.01 |
| H38 | 1.87 | −0.21 1.72 −0.73 | 0.17 | 0.01 |
| H1 | 1.88 | 0.26 −1.52 1.07 | 0.40 | 0.01 |
| H44 | 1.89 | 1.05 1.13 1.10 | 0.14 | 0.01 |
| Sc57 | 2.97 | 1.79 2.32 −0.44 | 0.15 | −0.01 |
| Cs96 | 3.76 | −2.66 −2.39 1.15 | 0.11 | 0.00 |
| Cs87 | 3.78 | −0.43 −0.07 3.76 | 0.09 | 0.00 |
| H19 | 3.80 | 2.00 2.16 −2.39 | 0.11 | 0.00 |
| Cs74 | 3.83 | 3.45 −1.14 1.21 | 0.07 | −0.01 |
| Cs92 | 3.92 | −3.65 1.07 −0.97 | 0.07 | 0.00 |
| H21 | 3.94 | 3.54 1.71 0.19 | 0.17 | 0.00 |
| Fe60 | 9.89 | −9.89 0.14 −0.04 | 0.10 | 2.18 |

VASP's levels round the last filled one were these, in eV.

```
 spin component 1
 k-point     1 :       0.2300   -0.2720    0.4170
  band No.  band energies     occupation
    209      -0.0842      1.00000
    210      -0.0786      1.00000
    211       0.0119      1.00000
    212       0.0318      1.00000
    213       0.0502      1.00000
    214       0.1267      1.00000
    215       1.7311      0.00000
    216       1.9967      0.00000
    217       2.3243      0.00000
    218       2.3506      0.00000
    219       2.5989      0.00000
    220       2.8019      0.00000
 spin component 2
 k-point     1 :       0.2300   -0.2720    0.4170
  band No.  band energies     occupation
    208      -0.0786      1.00000
    209       0.0120      1.00000
    210       0.0318      1.00000
    211       0.0502      1.00000
    212       0.1262      1.00000
    213       0.9747      0.99844
    214       1.0582      0.00156
    215       1.2467      0.00000
    216       1.9529      0.00000
    217       1.9662      0.00000
    218       2.3367      0.00000
    219       2.5065      0.00000
```

The mean potential at the atoms differs from the perfect cell's so that +0.033 eV is added to each, and the perfect cell's highest filled level, 0.297 eV, is taken away. The shares are from VASP's projections on the atoms.

| Spin | Band | Level (eV) | Filling | Atoms spanned | Largest shares |
|---|---|---|---|---|---|
| up | 214 | −0.14 | 1.00 | 13.3 | H13 15%, H41 15%, H55 11% |
| up | 215 | 1.47 | 0.00 | 3.3 | Fe60 50%, Sc58 20%, H53 6% |
| up | 216 | 1.73 | 0.00 | 3.4 | Fe60 48%, Sc58 23%, H40 8% |
| up | 217 | 2.06 | 0.00 | 1.4 | Ti59 85%, Sc57 7% |
| up | 218 | 2.09 | 0.00 | 1.3 | Ti59 86%, Sc57 5% |
| down | 213 | 0.71 | 1.00 | 1.1 | Ti59 94% |
| down | 214 | 0.79 | 0.00 | 1.2 | Fe60 90%, Sc58 4% |
| down | 215 | 0.98 | 0.00 | 1.3 | Fe60 89%, Sc58 7% |
| down | 216 | 1.69 | 0.00 | 1.2 | Ti59 90%, Sc57 3% |
| down | 217 | 1.70 | 0.00 | 1.2 | Ti59 92%, Sc57 3% |
| down | 218 | 2.07 | 0.00 | 2.9 | Fe60 53%, Sc58 21%, Co61 9% |

But the nominal charges don't describe this state. The lowest empty orbital is led by Fe60, where an electron's potential energy has changed by −2.1 eV, so that ion has been oxidised.

VASP's potentials at the atoms were these, in eV.

```
       1 -35.7330       2 -36.4066       3 -34.4015       4 -37.2967       5 -34.3068
       6 -36.3567       7 -34.2492       8 -37.1876       9 -34.3283      10 -37.7265
      11 -36.8090      12 -35.8460      13 -34.0814      14 -34.1545      15 -36.7285
      16 -37.7304      17 -37.3303      18 -34.2081      19 -35.1689      20 -36.4851
      21 -35.2348      22 -34.3135      23 -37.4111      24 -36.2912      25 -35.8761
      26 -36.1579      27 -34.2845      28 -34.1545      29 -37.4578      30 -36.1836
      31 -34.2013      32 -37.3237      33 -34.2191      34 -37.3615      35 -34.3566
      36 -37.2171      37 -34.3296      38 -36.2188      39 -36.5353      40 -37.4676
      41 -34.1268      42 -34.1334      43 -36.5391      44 -36.2822      45 -37.3491
      46 -34.2219      47 -35.5411      48 -36.7668      49 -35.5642      50 -34.2365
      51 -37.4261      52 -36.0973      53 -37.4353      54 -36.3642      55 -34.1950
      56 -34.1815      57 -53.9574      58 -54.5722      59 -60.6143      60 -54.7032
      61 -91.6637      62 -91.4262      63 -73.8234      64 -73.8402      65 -56.2110
      66 -56.2326      67 -56.5003      68 -56.1543      69 -55.8089      70 -56.3993
      71 -55.9006      72 -56.2461      73 -55.9779      74 -56.1467      75 -56.0693
      76 -56.2350      77 -56.1729      78 -56.3707      79 -55.9351      80 -56.4821
      81 -56.2428      82 -56.1841      83 -56.2702      84 -56.2670      85 -55.7678
      86 -56.2291      87 -55.7875      88 -56.4636      89 -55.9839      90 -56.1983
      91 -56.1178      92 -56.1555      93 -56.2746      94 -56.2990      95 -55.9671
      96 -56.4490
```

Fe60, 9.9 Å away, lies 2.2 V from the far atoms' median, and its moment has gone from 1.20 to 2.18 μB, so it holds a carrier. So the alignment leaves out H10, H16, Fe60, H29, H34, H40 and H53.

The point-charge model gives +0.154 eV for the images. Beyond 6.05 Å the 51 remaining far atoms' potentials differ from the model's by +0.024 V, with a scatter of 0.126 V. So E_corr = 0.154 − (+1)(0.024) = +0.130 eV.

E_defect − E_perfect = −1100.6099 − (−1099.7685) = −0.841 eV.

With the second sampling of k the same atoms gave this.

```
   1 F= -.11005873E+04 E0= -.11005872E+04  d E =-.202764E-03  mag=     0.9999
```

There the difference is −1100.5872 − (−1099.7644) = −0.823 eV. The error bar is √(0.019² + 0.126² + 0.006²), which is rounded to 0.13 eV.

Against the pure elements, with E_F = 0, E_f = −0.841 + (0.130) + (−13.072) − (−12.715) + (+1)(0.310) = −0.76 ± 0.13 eV. It becomes −0.76 + (0.02) − (−1.58) = 0.84 eV when fixed by the rival phases.

##### Charge 0

VASP printed this energy after each step of the relaxation, in eV, and then these last iterations.

```
   1 F= -.10992621E+04 E0= -.10992621E+04  d E =-.520720E-17  mag=     2.0000
   1 F= -.10996052E+04 E0= -.10996052E+04  d E =-.109961E+04  mag=     2.0000
   2 F= -.10995429E+04 E0= -.10995429E+04  d E =-.109954E+04  mag=     2.0000
   3 F= -.10997760E+04 E0= -.10997760E+04  d E =-.109978E+04  mag=     2.0000
   4 F= -.10997288E+04 E0= -.10997288E+04  d E =-.109973E+04  mag=     2.0000
   5 F= -.10998412E+04 E0= -.10998412E+04  d E =-.109984E+04  mag=     2.0000
   6 F= -.10997968E+04 E0= -.10997968E+04  d E =-.109980E+04  mag=     2.0000
   7 F= -.10998620E+04 E0= -.10998620E+04  d E =-.109986E+04  mag=     2.0000
   8 F= -.10998546E+04 E0= -.10998546E+04  d E =-.109985E+04  mag=     2.0000
   9 F= -.10998692E+04 E0= -.10998692E+04  d E =-.109987E+04  mag=     2.0000
  10 F= -.10998240E+04 E0= -.10998240E+04  d E =-.109982E+04  mag=     2.0000
  11 F= -.10998726E+04 E0= -.10998726E+04  d E =-.109987E+04  mag=     2.0000
  12 F= -.10998706E+04 E0= -.10998706E+04  d E =-.109987E+04  mag=     2.0000
  13 F= -.10998770E+04 E0= -.10998770E+04  d E =-.109988E+04  mag=     2.0000
  14 F= -.10998714E+04 E0= -.10998714E+04  d E =-.109987E+04  mag=     2.0000
  15 F= -.10998753E+04 E0= -.10998753E+04  d E =-.109988E+04  mag=     2.0000
  16 F= -.10998294E+04 E0= -.10998294E+04  d E =-.109983E+04  mag=     2.0000
  17 F= -.10998803E+04 E0= -.10998803E+04  d E =-.109988E+04  mag=     2.0000
  18 F= -.10998779E+04 E0= -.10998779E+04  d E =-.109988E+04  mag=     2.0000
  19 F= -.10998799E+04 E0= -.10998799E+04  d E =-.109988E+04  mag=     2.0000
  20 F= -.10998703E+04 E0= -.10998703E+04  d E =-.109987E+04  mag=     2.0000
   1 F= -.10998709E+04 E0= -.10998709E+04  d E =-.199271E-11  mag=     2.0000

       N       E                     dE             d eps       ncg     rms          rms(c)
DAV:   1    -0.109987092311E+04   -0.10999E+04   -0.14453E-04   504   0.230E-02    0.243E-02
DAV:   2    -0.109987092438E+04   -0.12700E-05   -0.20391E-05   480   0.144E-02    0.219E-02
DAV:   3    -0.109987092490E+04   -0.51706E-06   -0.77208E-06   480   0.708E-03
   1 F= -.10998709E+04 E0= -.10998709E+04  d E =-.199271E-11  mag=     2.0000

  free  energy   TOTEN  =     -1099.87092490 eV
  energy  without entropy=    -1099.87092490  energy(sigma->0) =    -1099.87092490
```

It has 1 electron more than the nominal charges would give. It started from PET-MAD's structure, with the bonds round one or two ions bent to hold the extra charge, slightly shaken. In 22 steps F fell by 0.61 eV, E0 ended at −1099.8709 eV, and the largest force ended at 0.319 eV/Å. The cell's moment is 2.00 μB, against 2.00 without the defect. The relaxation and the second sampling of k took 102 min of wall time on 16 CPU cores.

Its atoms are H 1 to 56, Sc 57 to 58, Ti 59, Fe 60, Co 61 to 62, Ga 63 to 64 and Cs 65 to 96. These are the relaxed atoms nearest to the defect, and any others that moved far, with the moments that VASP found in their spheres.

| Atom | From the defect (Å) | Offset x, y, z (Å) | Moved (Å) | Moment (μB) |
|---|---|---|---|---|
| Ti59 (the defect's) | 0.00 | 0.00 0.00 0.00 | 0.22 | 0.83 |
| H12 | 1.82 | −1.38 0.50 1.07 | 0.28 | −0.01 |
| H6 | 1.85 | 1.66 0.26 −0.77 | 0.27 | −0.01 |
| H25 | 1.87 | −0.67 −1.02 −1.41 | 0.59 | −0.01 |
| H1 | 1.89 | 0.27 −1.51 1.09 | 0.41 | −0.01 |
| H38 | 1.89 | −0.20 1.73 −0.72 | 0.16 | −0.01 |
| H44 | 1.90 | 1.07 1.14 1.09 | 0.12 | −0.01 |
| Sc57 | 2.98 | 1.81 2.33 −0.44 | 0.12 | 0.01 |
| Cs96 | 3.76 | −2.66 −2.39 1.15 | 0.13 | 0.00 |
| Cs87 | 3.80 | −0.39 −0.05 3.78 | 0.09 | 0.00 |
| H19 | 3.83 | 1.99 2.21 −2.42 | 0.09 | 0.00 |
| Cs74 | 3.85 | 3.47 −1.11 1.23 | 0.06 | 0.01 |
| Cs92 | 3.92 | −3.66 1.06 −0.94 | 0.11 | 0.00 |
| Cs83 | 3.98 | 0.77 −3.82 −0.81 | 0.27 | 0.00 |

VASP's levels round the last filled one were these, in eV.

```
 spin component 1
 k-point     1 :       0.2300   -0.2720    0.4170
  band No.  band energies     occupation
    210      -0.0427      1.00000
    211      -0.0370      1.00000
    212      -0.0232      1.00000
    213      -0.0136      1.00000
    214       0.0558      1.00000
    215       0.8498      1.00000
    216       1.8546      0.00000
    217       1.8653      0.00000
    218       2.7000      0.00000
    219       2.7593      0.00000
    220       2.8111      0.00000
    221       2.9324      0.00000
 spin component 2
 k-point     1 :       0.2300   -0.2720    0.4170
  band No.  band energies     occupation
    208      -0.0407      1.00000
    209      -0.0239      1.00000
    210      -0.0149      1.00000
    211       0.0552      1.00000
    212       0.1806      1.00000
    213       0.3356      1.00000
    214       2.2448      0.00000
    215       2.2671      0.00000
    216       2.6527      0.00000
    217       2.7209      0.00000
    218       2.8152      0.00000
    219       2.8873      0.00000
```

The mean potential at the atoms differs from the perfect cell's so that −0.045 eV is added to each, and the perfect cell's highest filled level, 0.297 eV, is taken away. The shares are from VASP's projections on the atoms.

| Spin | Band | Level (eV) | Filling | Atoms spanned | Largest shares |
|---|---|---|---|---|---|
| up | 215 | 0.51 | 1.00 | 1.1 | Ti59 95% |
| up | 216 | 1.51 | 0.00 | 1.2 | Ti59 90% |
| up | 217 | 1.52 | 0.00 | 1.2 | Ti59 93%, Sc57 3% |
| down | 213 | −0.01 | 1.00 | 1.1 | Fe60 94% |
| down | 214 | 1.90 | 0.00 | 1.4 | Ti59 85%, Sc57 7% |
| down | 215 | 1.93 | 0.00 | 1.3 | Ti59 87%, Sc57 4% |

E_defect − E_perfect = −1099.8709 − (−1099.7685) = −0.102 eV.

With the second sampling of k the same atoms gave this.

```
   1 F= -.10998667E+04 E0= -.10998667E+04  d E =-.176206E-24  mag=     2.0000
```

There the difference is −1099.8667 − (−1099.7644) = −0.102 eV. The error bar is √(0.000² + 0.015²), which is rounded to 0.02 eV.

Against the pure elements, with E_F = 0, E_f = −0.102 + (−13.072) − (−12.715) = −0.46 ± 0.02 eV. It becomes −0.46 + (0.02) − (−1.58) = 1.14 eV when fixed by the rival phases.

##### Charge −1

VASP printed this energy after each step of the relaxation, in eV, and then these last iterations.

```
   1 F= -.10976415E+04 E0= -.10976398E+04  d E =-.337888E-02  mag=     2.7772
   1 F= -.10976750E+04 E0= -.10976750E+04  d E =-.109767E+04  mag=     2.9905
   2 F= -.10979384E+04 E0= -.10979384E+04  d E =-.109794E+04  mag=     2.9982
   3 F= -.10979091E+04 E0= -.10979091E+04  d E =-.109791E+04  mag=     3.0004
   4 F= -.10979849E+04 E0= -.10979849E+04  d E =-.109798E+04  mag=     3.0001
   5 F= -.10979991E+04 E0= -.10979991E+04  d E =-.109800E+04  mag=     2.9993
   6 F= -.10980088E+04 E0= -.10980088E+04  d E =-.109801E+04  mag=     3.0000
   7 F= -.10980109E+04 E0= -.10980109E+04  d E =-.109801E+04  mag=     2.9996
   8 F= -.10980141E+04 E0= -.10980141E+04  d E =-.109801E+04  mag=     3.0000
   9 F= -.10980152E+04 E0= -.10980152E+04  d E =-.109802E+04  mag=     2.9999
  10 F= -.10980169E+04 E0= -.10980169E+04  d E =-.109802E+04  mag=     3.0008
  11 F= -.10980173E+04 E0= -.10980173E+04  d E =-.109802E+04  mag=     3.0001
  12 F= -.10980180E+04 E0= -.10980180E+04  d E =-.109802E+04  mag=     2.9995
   1 F= -.10980180E+04 E0= -.10980180E+04  d E =-.193509E-21  mag=     3.0000

       N       E                     dE             d eps       ncg     rms          rms(c)
...
DAV:   3    -0.109802234589E+04    0.63974E-01   -0.16325E-01  1168   0.112E+00    0.326E-01
DAV:   4    -0.109801905131E+04    0.32946E-02   -0.62918E-02  1256   0.638E-01    0.184E-01
DAV:   5    -0.109801924986E+04   -0.19855E-03   -0.53267E-03  1096   0.186E-01    0.168E-01
DAV:   6    -0.109801848589E+04    0.76398E-03   -0.12063E-03   840   0.103E-01    0.947E-02
DAV:   7    -0.109801802324E+04    0.46265E-03   -0.13584E-03   792   0.132E-01    0.391E-02
DAV:   8    -0.109801804825E+04   -0.25008E-04   -0.62318E-04   696   0.804E-02
   1 F= -.10980180E+04 E0= -.10980180E+04  d E =-.193509E-21  mag=     3.0000

  free  energy   TOTEN  =     -1098.01804825 eV
  energy  without entropy=    -1098.01804825  energy(sigma->0) =    -1098.01804825
```

It has 2 electrons more than the nominal charges would give. It started from the neutral state's atoms. In 14 steps F fell by 0.38 eV, E0 ended at −1098.0180 eV, and the largest force ended at 0.057 eV/Å. The cell's moment is 3.00 μB, against 2.00 without the defect. The relaxation and the second sampling of k took 45 min of wall time on 16 CPU cores.

Its atoms are H 1 to 56, Sc 57 to 58, Ti 59, Fe 60, Co 61 to 62, Ga 63 to 64 and Cs 65 to 96. These are the relaxed atoms nearest to the defect, and any others that moved far, with the moments that VASP found in their spheres.

| Atom | From the defect (Å) | Offset x, y, z (Å) | Moved (Å) | Moment (μB) |
|---|---|---|---|---|
| Ti59 (the defect's) | 0.00 | 0.00 0.00 0.00 | 0.14 | 1.35 |
| H12 | 1.89 | −1.55 0.34 1.03 | 0.32 | −0.01 |
| H6 | 1.91 | 1.70 0.17 −0.87 | 0.34 | −0.01 |
| H38 | 1.92 | −0.19 1.74 −0.79 | 0.26 | −0.01 |
| H25 | 1.94 | −1.00 −1.13 −1.22 | 0.44 | −0.01 |
| H44 | 1.96 | 1.08 1.17 1.14 | 0.25 | −0.01 |
| H1 | 1.97 | 0.37 −1.58 1.12 | 0.48 | −0.01 |
| Sc57 | 2.91 | 1.77 2.25 −0.50 | 0.13 | 0.09 |
| Cs87 | 3.72 | −0.45 −0.11 3.69 | 0.09 | 0.00 |
| Cs96 | 3.75 | −2.66 −2.41 1.08 | 0.06 | 0.01 |
| Cs74 | 3.77 | 3.40 −1.16 1.15 | 0.06 | 0.01 |
| H19 | 3.85 | 2.00 2.15 −2.49 | 0.14 | 0.00 |
| Cs92 | 3.86 | −3.61 0.94 −0.99 | 0.06 | 0.00 |
| Cs72 | 3.90 | −1.25 3.26 1.74 | 0.10 | 0.00 |

VASP's levels round the last filled one were these, in eV.

```
 spin component 1
 k-point     1 :       0.2300   -0.2720    0.4170
  band No.  band energies     occupation
    211      -0.0794      1.00000
    212      -0.0018      1.00000
    213       0.0471      1.00000
    214       0.0691      1.00000
    215       1.9116      1.00000
    216       1.9806      1.00000
    217       2.6246      0.00000
    218       2.6687      0.00000
    219       2.8117      0.00000
    220       2.9155      0.00000
    221       2.9818      0.00000
    222       3.0604      0.00000
 spin component 2
 k-point     1 :       0.2300   -0.2720    0.4170
  band No.  band energies     occupation
    208      -0.0789      1.00000
    209      -0.0012      1.00000
    210       0.0472      1.00000
    211       0.0642      1.00000
    212       0.0734      1.00000
    213       0.2182      1.00000
    214       2.5611      0.00000
    215       2.7344      0.00000
    216       2.8396      0.00000
    217       2.9287      0.00000
    218       2.9827      0.00000
    219       3.0680      0.00000
```

The mean potential at the atoms differs from the perfect cell's so that −0.066 eV is added to each, and the perfect cell's highest filled level, 0.297 eV, is taken away. The shares are from VASP's projections on the atoms.

| Spin | Band | Level (eV) | Filling | Atoms spanned | Largest shares |
|---|---|---|---|---|---|
| up | 215 | 1.55 | 1.00 | 1.3 | Ti59 87%, Sc57 7% |
| up | 216 | 1.62 | 1.00 | 1.2 | Ti59 90%, Sc57 4% |
| up | 217 | 2.26 | 0.00 | 4.7 | Fe60 36%, Sc58 22%, Co61 17% |
| down | 213 | −0.15 | 1.00 | 1.2 | Fe60 93% |
| down | 214 | 2.20 | 0.00 | 2.2 | Fe60 62%, Sc58 25%, Co61 5% |

VASP's potentials at the atoms were these, in eV.

```
       1 -34.9205       2 -36.3297       3 -34.4533       4 -37.4670       5 -34.4513
       6 -35.6451       7 -34.3376       8 -37.3329       9 -34.4456      10 -36.7058
      11 -36.7186      12 -34.9929      13 -34.1929      14 -34.2823      15 -36.6667
      16 -36.6971      17 -37.4856      18 -34.3220      19 -35.0388      20 -36.4656
      21 -35.1080      22 -34.4717      23 -37.5541      24 -36.2245      25 -34.9665
      26 -36.1265      27 -34.4364      28 -34.2864      29 -36.1674      30 -36.1745
      31 -34.2598      32 -37.4784      33 -34.3515      34 -36.4708      35 -34.4901
      36 -37.3559      37 -34.4467      38 -35.7421      39 -36.5087      40 -36.2212
      41 -34.2606      42 -34.2279      43 -36.5180      44 -35.7458      45 -37.5344
      46 -34.3769      47 -35.3954      48 -36.6484      49 -35.3652      50 -34.3755
      51 -37.5789      52 -36.0917      53 -36.0380      54 -36.2800      55 -34.3108
      56 -34.3423      57 -53.7086      58 -54.1762      59 -58.9603      60 -52.6534
      61 -91.5472      62 -91.3840      63 -73.9747      64 -74.0028      65 -56.3058
      66 -56.2832      67 -56.4737      68 -56.1978      69 -55.9426      70 -56.4493
      71 -56.0002      72 -56.2954      73 -56.0888      74 -56.1037      75 -56.1594
      76 -56.2441      77 -56.2635      78 -56.5039      79 -56.0444      80 -56.4510
      81 -56.4445      82 -56.3013      83 -56.1940      84 -56.2946      85 -55.8819
      86 -56.2755      87 -55.8064      88 -56.4739      89 -56.0778      90 -56.1664
      91 -56.2302      92 -56.1497      93 -56.3979      94 -56.4146      95 -56.0915
      96 -56.2787
```

The point-charge model gives +0.154 eV for the images. Beyond 6.05 Å the 58 far atoms' potentials differ from the model's by −0.019 V, with a scatter of 0.036 V. So E_corr = 0.154 − (−1)(−0.019) = +0.135 eV.

E_defect − E_perfect = −1098.0180 − (−1099.7685) = 1.750 eV.

With the second sampling of k the same atoms gave this.

```
   1 F= -.10980135E+04 E0= -.10980135E+04  d E =-.385846E-12  mag=     2.9999
```

There the difference is −1098.0135 − (−1099.7644) = 1.751 eV. The error bar is √(0.000² + 0.036² + 0.001²), which is rounded to 0.04 eV.

Against the pure elements, with E_F = 0, E_f = 1.750 + (0.135) + (−13.072) − (−12.715) + (−1)(0.310) = 1.22 ± 0.04 eV. It becomes 1.22 + (0.02) − (−1.58) = 2.82 eV when fixed by the rival phases.

##### Its transition levels

Its lowest states cross where E_F = (−0.46 − (−0.76))/1 = 0.30 eV, from +1 to 0 and E_F = (1.22 − (−0.46))/1 = 1.68 eV, from 0 to −1.

#### The Mg-on-Fe substitute, on site Fe1

##### Charge +1

VASP printed this energy after each step of the relaxation, in eV, and then these last iterations.

```
   1 F= -.10904750E+04 E0= -.10904725E+04  d E =-.510063E-02  mag=     3.0000
   1 F= -.10904744E+04 E0= -.10904694E+04  d E =-.109047E+04  mag=     3.0000
   2 F= -.10903569E+04 E0= -.10903525E+04  d E =-.109036E+04  mag=     3.0000
   3 F= -.10905075E+04 E0= -.10905025E+04  d E =-.109051E+04  mag=     3.0000
   4 F= -.10904313E+04 E0= -.10904263E+04  d E =-.109043E+04  mag=     3.0000
   5 F= -.10904998E+04 E0= -.10904949E+04  d E =-.109050E+04  mag=     3.0000
   6 F= -.10904372E+04 E0= -.10904319E+04  d E =-.109044E+04  mag=     3.0000
   7 F= -.10905104E+04 E0= -.10905052E+04  d E =-.109051E+04  mag=     3.0000
   8 F= -.10904703E+04 E0= -.10904649E+04  d E =-.109047E+04  mag=     3.0000
   9 F= -.10905157E+04 E0= -.10905104E+04  d E =-.109052E+04  mag=     3.0000
  10 F= -.10905111E+04 E0= -.10905059E+04  d E =-.109051E+04  mag=     3.0000
  11 F= -.10905079E+04 E0= -.10905027E+04  d E =-.109051E+04  mag=     3.0000
  12 F= -.10904996E+04 E0= -.10904943E+04  d E =-.109050E+04  mag=     3.0000
  13 F= -.10904979E+04 E0= -.10904926E+04  d E =-.109050E+04  mag=     3.0000
  14 F= -.10905027E+04 E0= -.10904976E+04  d E =-.109050E+04  mag=     3.0000
   1 F= -.10905046E+04 E0= -.10904995E+04  d E =-.100160E-01  mag=     3.0000

       N       E                     dE             d eps       ncg     rms          rms(c)
DAV:   1    -0.109050499210E+04   -0.10905E+04   -0.11766E-03   576   0.684E-02    0.114E+00
DAV:   2    -0.109050449129E+04    0.50081E-03   -0.81150E-04   544   0.805E-02    0.104E-01
DAV:   3    -0.109050455125E+04   -0.59960E-04   -0.52023E-04   528   0.636E-02
   1 F= -.10905046E+04 E0= -.10904995E+04  d E =-.100160E-01  mag=     3.0000

  free  energy   TOTEN  =     -1090.50455125 eV
  energy  without entropy=    -1090.49453524  energy(sigma->0) =    -1090.49954325
```

It has 2 holes more than the nominal charges would give. It started from the neutral state's atoms. In 16 steps F fell by 0.03 eV, E0 ended at −1090.4995 eV, and the largest force ended at 0.352 eV/Å. The cell's moment is 3.00 μB, against 2.00 without the defect. The relaxation and the second sampling of k took 157 min of wall time on 16 CPU cores.

Its atoms are H 1 to 56, Mg 57, Sc 58 to 59, Fe 60, Co 61 to 62, Ga 63 to 64 and Cs 65 to 96. These are the relaxed atoms nearest to the defect, and any others that moved far, with the moments that VASP found in their spheres.

| Atom | From the defect (Å) | Offset x, y, z (Å) | Moved (Å) | Moment (μB) |
|---|---|---|---|---|
| Mg57 (the defect's) | 0.00 | 0.00 0.00 0.00 | 0.23 | 0.00 |
| H12 | 1.88 | −1.52 0.40 1.03 | 0.35 | 0.01 |
| H25 | 1.93 | −0.89 −1.05 −1.35 | 0.51 | 0.00 |
| H6 | 1.98 | 1.79 0.24 −0.82 | 0.36 | 0.00 |
| H1 | 1.99 | 0.48 −1.58 1.11 | 0.55 | 0.00 |
| H38 | 2.00 | −0.05 1.84 −0.77 | 0.32 | 0.00 |
| H44 | 2.12 | 1.19 1.29 1.19 | 0.33 | 0.00 |
| Sc58 | 2.97 | 1.89 2.23 −0.48 | 0.17 | −0.01 |
| Cs96 | 3.58 | −2.50 −2.35 1.04 | 0.11 | 0.00 |
| Cs87 | 3.68 | −0.35 −0.06 3.66 | 0.11 | 0.00 |
| Cs74 | 3.81 | 3.46 −1.10 1.17 | 0.07 | 0.00 |
| Cs92 | 3.82 | −3.53 1.00 −1.04 | 0.07 | 0.00 |
| Cs72 | 3.85 | −1.15 3.27 1.69 | 0.15 | 0.00 |
| Cs83 | 3.87 | 0.81 −3.69 −0.88 | 0.19 | 0.00 |
| H21 | 4.04 | 3.65 1.71 0.29 | 0.31 | 0.00 |
| H31 | 4.99 | −4.31 0.79 2.39 | 0.33 | 0.04 |
| Co62 | 5.26 | 1.83 4.93 0.08 | 0.19 | 0.45 |
| H42 | 6.61 | −1.34 −0.13 6.47 | 0.32 | 0.00 |
| Cs75 | 6.65 | 3.25 4.63 −3.49 | 0.38 | 0.00 |
| H3 | 6.69 | 6.20 0.91 2.35 | 0.33 | 0.00 |

VASP's levels round the last filled one were these, in eV.

```
 spin component 1
 k-point     1 :       0.2300   -0.2720    0.4170
  band No.  band energies     occupation
    206      -0.2197      1.00000
    207      -0.2051      1.00000
    208      -0.1904      1.00000
    209      -0.1561      1.00000
    210      -0.1005      1.00000
    211      -0.0629      1.00000
    212       1.7125      0.00000
    213       1.8798      0.00000
    214       2.5653      0.00000
    215       2.6381      0.00000
    216       2.7290      0.00000
    217       2.8890      0.00000
 spin component 2
 k-point     1 :       0.2300   -0.2720    0.4170
  band No.  band energies     occupation
    203      -0.2003      1.00000
    204      -0.1575      1.00000
    205      -0.0982      1.00000
    206      -0.0448      1.00000
    207      -0.0099      1.00000
    208       0.0468      0.68732
    209       0.0606      0.31268
    210       1.0592      0.00000
    211       1.1425      0.00000
    212       2.2697      0.00000
    213       2.5002      0.00000
    214       2.6789      0.00000
```

The mean potential at the atoms differs from the perfect cell's so that +0.060 eV is added to each, and the perfect cell's highest filled level, 0.297 eV, is taken away. The shares are from VASP's projections on the atoms.

| Spin | Band | Level (eV) | Filling | Atoms spanned | Largest shares |
|---|---|---|---|---|---|
| up | 211 | −0.30 | 1.00 | 22 | H46 11%, H28 8%, H56 8% |
| up | 212 | 1.47 | 0.00 | 3.4 | Fe60 50%, Sc59 20%, H53 6% |
| up | 213 | 1.64 | 0.00 | 3.4 | Fe60 48%, Sc59 23%, H40 8% |
| down | 208 | −0.19 | 0.69 | 1.5 | Co62 83%, H31 3% |
| down | 209 | −0.18 | 0.31 | 5.2 | Co62 42%, H31 6%, H41 6% |
| down | 210 | 0.82 | 0.00 | 1.2 | Fe60 90%, Sc59 5% |
| down | 211 | 0.90 | 0.00 | 1.2 | Fe60 90%, Sc59 6% |
| down | 212 | 2.03 | 0.00 | 3.2 | Fe60 46%, Sc59 31%, Co61 7% |

Some of these orbitals are only partly filled, so a further distortion or another spin state could lower the energy.

VASP's potentials at the atoms were these, in eV.

```
       1 -34.7322       2 -36.3959       3 -34.4672       4 -37.4110       5 -34.3900
       6 -35.3638       7 -34.1837       8 -37.1668       9 -34.4237      10 -37.7584
      11 -36.8671      12 -34.6620      13 -34.4796      14 -34.2643      15 -36.7645
      16 -37.8241      17 -37.3115      18 -34.4612      19 -35.0627      20 -36.8426
      21 -35.0872      22 -34.4090      23 -37.4493      24 -36.2938      25 -34.8396
      26 -36.6703      27 -34.5852      28 -34.3758      29 -37.5080      30 -36.6550
      31 -34.5570      32 -37.3769      33 -34.2301      34 -37.6000      35 -34.4225
      36 -37.3346      37 -34.4691      38 -35.4945      39 -36.8359      40 -37.6422
      41 -34.6351      42 -34.2389      43 -36.8163      44 -35.2824      45 -37.4530
      46 -34.4081      47 -35.5750      48 -36.7638      49 -35.5361      50 -34.4008
      51 -37.4419      52 -36.5631      53 -37.5137      54 -36.4127      55 -34.4986
      56 -34.4019      57 -42.1985      58 -53.7204      59 -54.6228      60 -54.8285
      61 -91.7055      62 -92.2362      63 -73.8546      64 -73.9177      65 -56.1625
      66 -56.2472      67 -56.5594      68 -56.0923      69 -55.8404      70 -56.4672
      71 -55.9921      72 -56.1410      73 -55.9936      74 -55.9828      75 -56.1345
      76 -56.2778      77 -56.2190      78 -56.3801      79 -56.0830      80 -56.5930
      81 -56.3222      82 -56.2950      83 -56.1325      84 -56.3273      85 -55.8657
      86 -56.2546      87 -55.7165      88 -56.5678      89 -55.9727      90 -56.2760
      91 -56.1134      92 -56.0618      93 -56.3707      94 -56.3582      95 -56.0885
      96 -56.2032
```

Fe60, 9.9 Å away, lies 2.2 V from the far atoms' median, and its moment has gone from 1.20 to 2.18 μB, so it holds a carrier. So the alignment leaves out H10, H16, Fe60, H29, H34, H40 and H53.

The point-charge model gives +0.154 eV for the images. Beyond 6.05 Å the 51 remaining far atoms' potentials differ from the model's by +0.124 V, with a scatter of 0.150 V. So E_corr = 0.154 − (+1)(0.124) = +0.030 eV.

E_defect − E_perfect = −1090.4995 − (−1099.7685) = 9.269 eV.

With the second sampling of k the same atoms gave this.

```
   1 F= -.10904731E+04 E0= -.10904676E+04  d E =-.111519E-01  mag=     3.0000
```

There the difference is −1090.4676 − (−1099.7644) = 9.297 eV. The error bar is √(0.028² + 0.150² + 0.017²), which is rounded to 0.16 eV.

Against the pure elements, with E_F = 0, E_f = 9.269 + (0.030) + (−13.072) − (−4.028) + (+1)(0.310) = 0.56 ± 0.16 eV. It becomes 0.56 + (0.02) − (−0.77) = 1.35 eV when fixed by the rival phases.

##### Charge 0

VASP printed this energy after each step of the relaxation, in eV, and then these last iterations.

```
   1 F= -.10895392E+04 E0= -.10895370E+04  d E =-.437564E-02  mag=     1.9973
   1 F= -.10887627E+04 E0= -.10887627E+04  d E =-.108876E+04  mag=    -0.0008
   2 F= -.10900234E+04 E0= -.10900234E+04  d E =-.109002E+04  mag=    -1.9956
   3 F= -.10900509E+04 E0= -.10900509E+04  d E =-.109005E+04  mag=    -1.9995
   4 F= -.10902577E+04 E0= -.10902577E+04  d E =-.109026E+04  mag=    -2.0019
   5 F= -.10902357E+04 E0= -.10902357E+04  d E =-.109024E+04  mag=    -2.0044
   6 F= -.10903169E+04 E0= -.10903169E+04  d E =-.109032E+04  mag=    -2.0006
   7 F= -.10903053E+04 E0= -.10903053E+04  d E =-.109031E+04  mag=    -2.0019
   8 F= -.10903304E+04 E0= -.10903304E+04  d E =-.109033E+04  mag=    -2.0011
   9 F= -.10903296E+04 E0= -.10903296E+04  d E =-.109033E+04  mag=    -1.9984
  10 F= -.10903391E+04 E0= -.10903391E+04  d E =-.109034E+04  mag=    -2.0001
  11 F= -.10903408E+04 E0= -.10903408E+04  d E =-.109034E+04  mag=    -2.0001
  12 F= -.10903462E+04 E0= -.10903462E+04  d E =-.109035E+04  mag=    -2.0007
  13 F= -.10903430E+04 E0= -.10903430E+04  d E =-.109034E+04  mag=    -2.0010
  14 F= -.10903499E+04 E0= -.10903499E+04  d E =-.109035E+04  mag=    -2.0011
  15 F= -.10903530E+04 E0= -.10903530E+04  d E =-.109035E+04  mag=    -2.0022
  16 F= -.10903580E+04 E0= -.10903580E+04  d E =-.109036E+04  mag=    -2.0011
  17 F= -.10903604E+04 E0= -.10903604E+04  d E =-.109036E+04  mag=    -2.0010
  18 F= -.10903643E+04 E0= -.10903643E+04  d E =-.109036E+04  mag=    -1.9991
  19 F= -.10903675E+04 E0= -.10903675E+04  d E =-.109037E+04  mag=    -1.9988
   1 F= -.10903698E+04 E0= -.10903698E+04  d E =-.737382E-19  mag=    -2.0000
   1 F= -.10899905E+04 E0= -.10899905E+04  d E =-.235449E-45  mag=    -2.0010
   1 F= -.10903697E+04 E0= -.10903697E+04  d E =-.957254E-24  mag=    -1.9998

       N       E                     dE             d eps       ncg     rms          rms(c)
...
DAV:  13    -0.109037234490E+04    0.47047E-02   -0.31747E-02  1056   0.509E-01    0.217E-01
DAV:  14    -0.109037105699E+04    0.12879E-02   -0.12715E-02  1256   0.305E-01    0.134E-01
DAV:  15    -0.109037033005E+04    0.72694E-03   -0.27884E-03  1096   0.172E-01    0.891E-02
DAV:  16    -0.109036996249E+04    0.36756E-03   -0.12457E-03   816   0.121E-01    0.638E-02
DAV:  17    -0.109036974930E+04    0.21319E-03   -0.87455E-04   752   0.112E-01    0.402E-02
DAV:  18    -0.109036967296E+04    0.76344E-04   -0.55882E-04   696   0.910E-02
   1 F= -.10903697E+04 E0= -.10903697E+04  d E =-.957254E-24  mag=    -1.9998

  free  energy   TOTEN  =     -1090.36967296 eV
  energy  without entropy=    -1090.36967296  energy(sigma->0) =    -1090.36967296
```

It has 1 hole more than the nominal charges would give. It started from PET-MAD's structure, with the bonds round one or two ions bent to hold the extra charge, slightly shaken. In 23 steps F fell by 0.83 eV, E0 ended at −1090.3697 eV, and the largest force ended at 0.127 eV/Å. The cell's moment is −2.00 μB, against 2.00 without the defect. The relaxation and the second sampling of k took 46 min of wall time on 16 CPU cores.

Its atoms are H 1 to 56, Mg 57, Sc 58 to 59, Fe 60, Co 61 to 62, Ga 63 to 64 and Cs 65 to 96. These are the relaxed atoms nearest to the defect, and any others that moved far, with the moments that VASP found in their spheres.

| Atom | From the defect (Å) | Offset x, y, z (Å) | Moved (Å) | Moment (μB) |
|---|---|---|---|---|
| Mg57 (the defect's) | 0.00 | 0.00 0.00 0.00 | 0.20 | 0.00 |
| H12 | 1.89 | −1.55 0.39 1.02 | 0.33 | 0.00 |
| H6 | 1.95 | 1.74 0.27 −0.82 | 0.38 | 0.00 |
| H25 | 1.95 | −0.92 −1.04 −1.37 | 0.49 | 0.00 |
| H1 | 1.98 | 0.45 −1.59 1.10 | 0.54 | 0.00 |
| H38 | 2.01 | −0.12 1.85 −0.77 | 0.32 | 0.00 |
| H44 | 2.10 | 1.13 1.30 1.20 | 0.34 | 0.00 |
| Sc58 | 2.96 | 1.82 2.29 −0.44 | 0.18 | 0.00 |
| Cs96 | 3.62 | −2.57 −2.33 1.03 | 0.07 | 0.00 |
| Cs87 | 3.64 | −0.38 −0.07 3.62 | 0.11 | 0.00 |
| Cs74 | 3.76 | 3.41 −1.08 1.15 | 0.06 | 0.00 |
| Cs92 | 3.82 | −3.55 0.99 −1.00 | 0.09 | 0.00 |
| Cs72 | 3.85 | −1.19 3.25 1.68 | 0.15 | 0.00 |
| H19 | 3.86 | 2.10 2.15 −2.42 | 0.22 | 0.00 |
| H21 | 3.98 | 3.58 1.73 0.27 | 0.31 | 0.00 |
| H31 | 5.00 | −4.38 0.74 2.30 | 0.34 | 0.00 |
| Cs76 | 6.26 | 6.04 1.23 −1.11 | 0.31 | 0.00 |
| Cs75 | 6.59 | 3.20 4.61 −3.46 | 0.38 | 0.00 |
| H3 | 6.65 | 6.17 0.91 2.31 | 0.33 | 0.00 |
| Fe60 | 9.87 | 9.86 0.21 −0.11 | 0.12 | −2.18 |

VASP's levels round the last filled one were these, in eV.

```
 spin component 1
 k-point     1 :       0.2300   -0.2720    0.4170
  band No.  band energies     occupation
    204      -0.0772      1.00000
    205      -0.0307      1.00000
    206      -0.0035      1.00000
    207       0.0718      1.00000
    208       0.1296      1.00000
    209       0.1502      1.00000
    210       1.0123      0.00000
    211       1.2452      0.00000
    212       2.0909      0.00000
    213       2.3563      0.00000
    214       2.5362      0.00000
    215       2.8450      0.00000
 spin component 2
 k-point     1 :       0.2300   -0.2720    0.4170
  band No.  band energies     occupation
    206      -0.0773      1.00000
    207      -0.0308      1.00000
    208      -0.0035      1.00000
    209       0.0723      1.00000
    210       0.1291      1.00000
    211       0.1499      1.00000
    212       1.6308      0.00000
    213       1.7482      0.00000
    214       2.4912      0.00000
    215       2.8251      0.00000
    216       2.8922      0.00000
    217       3.0015      0.00000
```

The mean potential at the atoms differs from the perfect cell's so that +0.015 eV is added to each, and the perfect cell's highest filled level, 0.297 eV, is taken away. The shares are from VASP's projections on the atoms.

| Spin | Band | Level (eV) | Filling | Atoms spanned | Largest shares |
|---|---|---|---|---|---|
| up | 209 | −0.13 | 1.00 | 1 | Co62 98% |
| up | 210 | 0.73 | 0.00 | 1.2 | Fe60 91%, Sc59 4% |
| up | 211 | 0.96 | 0.00 | 1.1 | Fe60 95% |
| up | 212 | 1.81 | 0.00 | 3.1 | Fe60 49%, Sc59 28%, Co61 5% |
| up | 213 | 2.07 | 0.00 | 2.7 | Fe60 52%, Sc59 29%, Co61 6% |
| down | 211 | −0.13 | 1.00 | 1 | Co62 98% |
| down | 212 | 1.35 | 0.00 | 3.3 | Fe60 49%, Sc59 22%, H53 6% |
| down | 213 | 1.47 | 0.00 | 3.5 | Fe60 47%, Sc59 23%, H40 8% |
| down | 214 | 2.21 | 0.00 | 1.8 | Sc59 73%, Co61 16% |

The extra carrier sits on Fe60, 9.9 Å away, so this state is a polaron at a distance from the defect, and a nearer ion might bind it more strongly.

E_defect − E_perfect = −1090.3697 − (−1099.7685) = 9.399 eV.

With the second sampling of k the same atoms gave this.

```
   1 F= -.10904195E+04 E0= -.10904195E+04  d E =-.194028E-21  mag=    -2.0015
```

There the difference is −1090.4195 − (−1099.7644) = 9.345 eV. The error bar is √(0.054² + 0.002²), which is rounded to 0.06 eV.

Against the pure elements, with E_F = 0, E_f = 9.399 + (−13.072) − (−4.028) = 0.35 ± 0.06 eV. It becomes 0.35 + (0.02) − (−0.77) = 1.14 eV when fixed by the rival phases.

##### Charge −1

VASP printed this energy after each step of the relaxation, in eV, and then these last iterations.

```
   1 F= -.10866099E+04 E0= -.10866099E+04  d E =-.245289E-53  mag=     0.9999
   1 F= -.10890462E+04 E0= -.10890462E+04  d E =-.108905E+04  mag=     1.0012
   2 F= -.10895218E+04 E0= -.10895218E+04  d E =-.108952E+04  mag=     1.0001
   3 F= -.10896856E+04 E0= -.10896856E+04  d E =-.108969E+04  mag=     1.0000
   4 F= -.10897619E+04 E0= -.10897619E+04  d E =-.108976E+04  mag=     1.0000
   5 F= -.10897901E+04 E0= -.10897901E+04  d E =-.108979E+04  mag=     1.0005
   6 F= -.10898066E+04 E0= -.10898066E+04  d E =-.108981E+04  mag=     1.0001
   7 F= -.10898075E+04 E0= -.10898075E+04  d E =-.108981E+04  mag=     0.9996
   8 F= -.10898201E+04 E0= -.10898201E+04  d E =-.108982E+04  mag=     1.0000
   9 F= -.10898217E+04 E0= -.10898217E+04  d E =-.108982E+04  mag=     1.0004
  10 F= -.10898255E+04 E0= -.10898255E+04  d E =-.108983E+04  mag=     0.9999
  11 F= -.10898260E+04 E0= -.10898260E+04  d E =-.108983E+04  mag=     1.0002
  12 F= -.10898290E+04 E0= -.10898290E+04  d E =-.108983E+04  mag=     0.9999
  13 F= -.10898286E+04 E0= -.10898286E+04  d E =-.108983E+04  mag=     1.0008
  14 F= -.10898302E+04 E0= -.10898302E+04  d E =-.108983E+04  mag=     0.9993
  15 F= -.10898304E+04 E0= -.10898304E+04  d E =-.108983E+04  mag=     0.9999
  16 F= -.10898318E+04 E0= -.10898318E+04  d E =-.108983E+04  mag=     0.9996
  17 F= -.10898325E+04 E0= -.10898325E+04  d E =-.108983E+04  mag=     1.0000
  18 F= -.10898332E+04 E0= -.10898332E+04  d E =-.108983E+04  mag=     1.0000
   1 F= -.10898338E+04 E0= -.10898338E+04  d E =-.350141E-19  mag=     1.0000

       N       E                     dE             d eps       ncg     rms          rms(c)
...
DAV:   7    -0.108983495175E+04    0.56583E-02   -0.59351E-03   928   0.374E-01    0.858E-02
DAV:   8    -0.108983439357E+04    0.55819E-03   -0.10375E-02  1048   0.242E-01    0.120E-01
DAV:   9    -0.108983450514E+04   -0.11158E-03   -0.25892E-03  1112   0.134E-01    0.808E-02
DAV:  10    -0.108983424568E+04    0.25946E-03   -0.27350E-04   600   0.737E-02    0.499E-02
DAV:  11    -0.108983367629E+04    0.56939E-03   -0.13006E-03   792   0.166E-01    0.338E-02
DAV:  12    -0.108983375048E+04   -0.74190E-04   -0.18063E-03   952   0.893E-02
   1 F= -.10898338E+04 E0= -.10898338E+04  d E =-.350141E-19  mag=     1.0000

  free  energy   TOTEN  =     -1089.83375048 eV
  energy  without entropy=    -1089.83375048  energy(sigma->0) =    -1089.83375048
```

At this charge every ion could keep its nominal one. It started from the perfect crystal's positions, slightly shaken. In 20 steps F fell by 3.22 eV, E0 ended at −1089.8338 eV, and the largest force ended at 0.061 eV/Å. The cell's moment is 1.00 μB, against 2.00 without the defect. The relaxation and the second sampling of k took 57 min of wall time on 16 CPU cores.

Its atoms are H 1 to 56, Mg 57, Sc 58 to 59, Fe 60, Co 61 to 62, Ga 63 to 64 and Cs 65 to 96. These are the relaxed atoms nearest to the defect, and any others that moved far, with the moments that VASP found in their spheres.

| Atom | From the defect (Å) | Offset x, y, z (Å) | Moved (Å) | Moment (μB) |
|---|---|---|---|---|
| Mg57 (the defect's) | 0.00 | 0.00 0.00 0.00 | 0.21 | 0.00 |
| H12 | 1.88 | −1.52 0.38 1.04 | 0.37 | 0.00 |
| H25 | 1.94 | −0.94 −1.05 −1.34 | 0.48 | 0.00 |
| H6 | 1.95 | 1.72 0.26 −0.87 | 0.33 | 0.00 |
| H1 | 1.99 | 0.47 −1.59 1.09 | 0.54 | 0.00 |
| H38 | 2.01 | −0.14 1.84 −0.79 | 0.29 | 0.00 |
| H44 | 2.11 | 1.17 1.31 1.16 | 0.34 | 0.00 |
| Sc58 | 2.97 | 1.81 2.30 −0.50 | 0.13 | 0.00 |
| Cs96 | 3.63 | −2.57 −2.35 1.02 | 0.06 | 0.00 |
| Cs87 | 3.67 | −0.34 −0.07 3.66 | 0.13 | 0.00 |
| Cs74 | 3.77 | 3.44 −1.06 1.11 | 0.07 | 0.00 |
| Cs92 | 3.80 | −3.53 0.99 −1.01 | 0.07 | 0.00 |
| Cs72 | 3.85 | −1.16 3.26 1.68 | 0.13 | 0.00 |
| H19 | 3.88 | 2.01 2.19 −2.50 | 0.10 | 0.00 |
| H31 | 4.98 | −4.34 0.83 2.30 | 0.34 | 0.00 |

VASP's levels round the last filled one were these, in eV.

```
 spin component 1
 k-point     1 :       0.2300   -0.2720    0.4170
  band No.  band energies     occupation
    206      -0.1199      1.00000
    207      -0.1070      1.00000
    208      -0.0751      1.00000
    209      -0.0044      1.00000
    210       0.0600      1.00000
    211       0.0764      1.00000
    212       2.6146      0.00000
    213       2.6584      0.00000
    214       2.8978      0.00000
    215       2.9776      0.00000
    216       3.0183      0.00000
    217       3.0599      0.00000
 spin component 2
 k-point     1 :       0.2300   -0.2720    0.4170
  band No.  band energies     occupation
    205      -0.0768      1.00000
    206      -0.0066      1.00000
    207       0.0423      1.00000
    208       0.0629      1.00000
    209       0.0767      1.00000
    210       0.2056      1.00000
    211       2.5508      0.00000
    212       2.7156      0.00000
    213       2.8314      0.00000
    214       2.9358      0.00000
    215       3.0220      0.00000
    216       3.0581      0.00000
```

The mean potential at the atoms differs from the perfect cell's so that −0.065 eV is added to each, and the perfect cell's highest filled level, 0.297 eV, is taken away. The shares are from VASP's projections on the atoms.

| Spin | Band | Level (eV) | Filling | Atoms spanned | Largest shares |
|---|---|---|---|---|---|
| up | 211 | −0.29 | 1.00 | 1 | Co62 98% |
| up | 212 | 2.25 | 0.00 | 4.4 | Fe60 38%, Sc59 22%, Co61 18% |
| down | 210 | −0.16 | 1.00 | 1.2 | Fe60 93% |
| down | 211 | 2.19 | 0.00 | 2.3 | Fe60 61%, Sc59 26%, Co61 5% |

VASP's potentials at the atoms were these, in eV.

```
       1 -34.9074       2 -36.3609       3 -34.4667       4 -37.4802       5 -34.4617
       6 -35.4016       7 -34.3525       8 -37.3466       9 -34.4704      10 -36.7154
      11 -36.7375      12 -34.7250      13 -34.1887      14 -34.2943      15 -36.7004
      16 -36.7153      17 -37.5041      18 -34.3345      19 -35.0070      20 -36.4651
      21 -35.0934      22 -34.4768      23 -37.5685      24 -36.2582      25 -34.9061
      26 -36.1379      27 -34.4368      28 -34.3102      29 -36.1754      30 -36.1557
      31 -34.2607      32 -37.4882      33 -34.3902      34 -36.4910      35 -34.5048
      36 -37.3818      37 -34.4748      38 -35.4989      39 -36.5051      40 -36.2341
      41 -34.2828      42 -34.2420      43 -36.5195      44 -35.4076      45 -37.5498
      46 -34.3897      47 -35.4014      48 -36.6716      49 -35.3797      50 -34.4021
      51 -37.6001      52 -36.0708      53 -36.0528      54 -36.3098      55 -34.3296
      56 -34.3565      57 -42.3014      58 -53.6690      59 -54.2088      60 -52.6657
      61 -91.5779      62 -91.3763      63 -73.9916      64 -74.0196      65 -56.3081
      66 -56.3093      67 -56.4819      68 -56.2280      69 -55.9635      70 -56.4523
      71 -56.0140      72 -56.2707      73 -56.1077      74 -56.1115      75 -56.1702
      76 -56.2641      77 -56.2837      78 -56.4925      79 -56.0371      80 -56.4660
      81 -56.4503      82 -56.3184      83 -56.3183      84 -56.3092      85 -55.8865
      86 -56.3086      87 -55.8136      88 -56.4841      89 -56.0736      90 -56.1798
      91 -56.2431      92 -56.1746      93 -56.4138      94 -56.4393      95 -56.1207
      96 -56.3649
```

The point-charge model gives +0.154 eV for the images. Beyond 6.05 Å the 58 far atoms' potentials differ from the model's by −0.006 V, with a scatter of 0.042 V. So E_corr = 0.154 − (−1)(−0.006) = +0.148 eV.

E_defect − E_perfect = −1089.8338 − (−1099.7685) = 9.935 eV.

With the second sampling of k the same atoms gave this.

```
   1 F= -.10898287E+04 E0= -.10898287E+04  d E =-.426780E-57  mag=     1.0003
```

There the difference is −1089.8287 − (−1099.7644) = 9.936 eV. The error bar is √(0.001² + 0.042² + 0.001²), which is rounded to 0.04 eV.

Against the pure elements, with E_F = 0, E_f = 9.935 + (0.148) + (−13.072) − (−4.028) + (−1)(0.310) = 0.73 ± 0.04 eV. It becomes 0.73 + (0.02) − (−0.77) = 1.52 eV when fixed by the rival phases.

##### Its transition levels

Its lowest states cross where E_F = (0.73 − (0.35))/1 = 0.37 eV, from 0 to −1.

### All the dopants' energies

| Dopant | Charge | fixed by the rival phases (eV) | Error bar (eV) |
|---|---|---|---|
| Ti-on-Co substitute | +1 | 0.80 | 0.07 |
| Ti-on-Co substitute | 0 | 1.04 | 0.02 |
| Ti-on-Co substitute | −1 | 2.62 | 0.04 |
| Zn-on-Sc substitute | +1 | 0.00 | 0.17 |
| Zn-on-Sc substitute | 0 | 0.34 | 0.05 |
| Zn-on-Sc substitute | −1 | 1.90 | 0.04 |
| Ti-on-Ga substitute | 0 | 1.86 | 0.01 |
| Ti-on-Ga substitute | −1 | 3.78 | 0.16 |
| Zr-on-Sc substitute | +1 | −0.79 | 0.02 |
| Zr-on-Sc substitute | 0 | 0.25 | 0.01 |
| Zr-on-Sc substitute | −1 | 2.09 | 0.16 |
| Ti-on-Fe substitute | +1 | 0.84 | 0.13 |
| Ti-on-Fe substitute | 0 | 1.14 | 0.02 |
| Ti-on-Fe substitute | −1 | 2.82 | 0.04 |
| Mg-on-Fe substitute | +1 | 1.35 | 0.16 |
| Mg-on-Fe substitute | 0 | 1.14 | 0.06 |
| Mg-on-Fe substitute | −1 | 1.52 | 0.04 |

These are for a Fermi level at the valence band's top. A value that stays negative at the crystal's own Fermi level means that the dopant would alloy with it, or form a compound that wasn't counted.

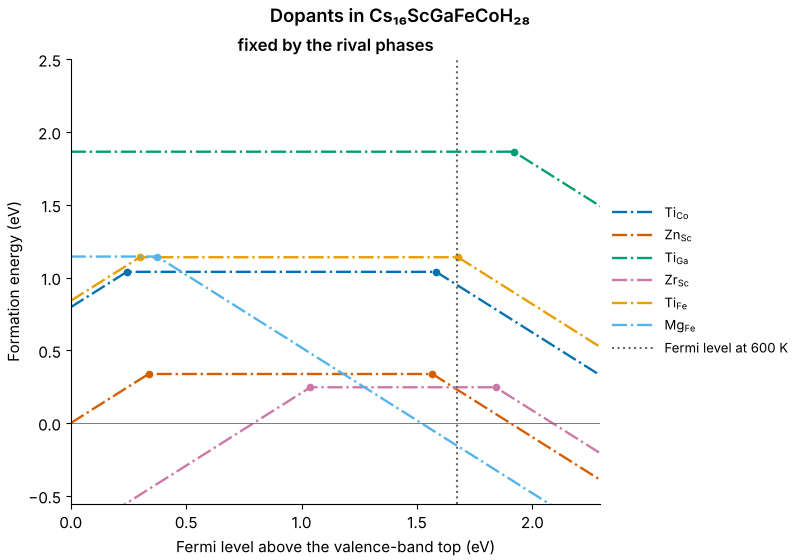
Each dopant's formation energy against the Fermi level, in the lowest of the charge states that gave an energy, at the chemical potentials that the neighbouring phases fix. A line's slope is the charge, and a dot is a transition level. Each dopant is as rich as its element and the binaries that were calculated allow, and its subscript is the site that it takes, or i between the sites. The dotted line is the Fermi level at which the undoped crystal is neutral at 600 K. Lines above 2.5 eV or below −0.6 eV are cut off.

| Dopant | Transition levels (eV above the valence band's top) |
|---|---|
| Ti-on-Co substitute | (+1/0) at 0.24 ± 0.07; (0/−1) at 1.58 ± 0.05; at +1 a hole is mainly on a host Fe |
| Zn-on-Sc substitute | (+1/0) at 0.34 ± 0.18; (0/−1) at 1.57 ± 0.06; at +1 a hole is mainly on a host Fe |
| Ti-on-Ga substitute | (0/−1) at 1.92 ± 0.16 (no energy for charge +1); at −1 an electron is mainly on a host Fe |
| Zr-on-Sc substitute | (+1/0) at 1.04 ± 0.02; (0/−1) at 1.84 ± 0.15; at 0 the electron is mainly on a host Fe |
| Ti-on-Fe substitute | (+1/0) at 0.30 ± 0.13; (0/−1) at 1.68 ± 0.04; at +1 a hole is mainly on a host Fe |
| Mg-on-Fe substitute | (0/−1) at 0.37 ± 0.07; at 0 the hole is mainly on a host Fe |

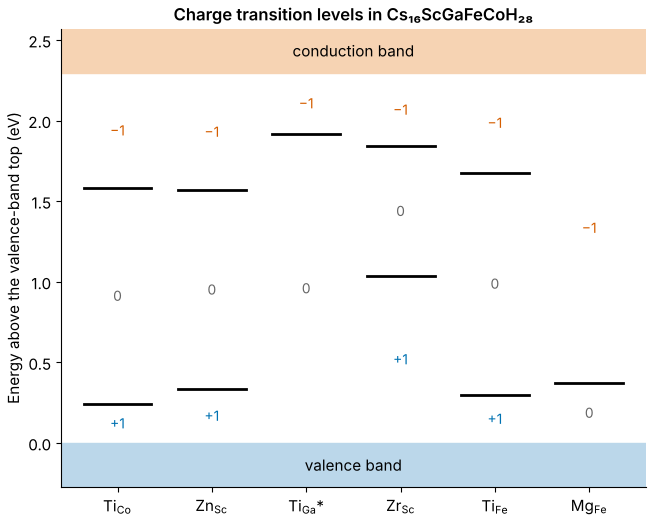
Each dopant's transition levels in the gap, as black bars, with the charge that it takes for a Fermi level between them. Only some charges were tried, so a level can be missing, most of all for a dear defect. One without a bar keeps one of those charges across the gap, and a range too narrow for a label has none. A star marks one for which some charge gave no energy, so that its levels may be incomplete or misplaced.

### What doping would give

For each dopant the neutrality of the crystal was solved again, with 1.0×10¹⁸ of its atoms per cm³ put in whether or not they would dissolve. The native defects reach equilibrium with them at 600 K, and all are then frozen and cooled to 300 K. Where native defects are cheap they take up a dopant's charge, and the carriers stay near the undoped crystal's, which has under 1 holes and 5.8×10¹⁰ electrons per cm³ when fixed by the rival phases. Holes are taken to trap themselves, by 0.23 ± 0.04 eV, and those that have aren't counted as free. Electrons are taken to trap themselves, by 0.41 ± 0.12 eV, and those that have aren't counted as free.

| Dopant | Condition | Fermi level at 600 K (eV) | Commonest native defect (cm⁻³) | Fermi level at 300 K (eV) | Free holes (cm⁻³) | Free electrons (cm⁻³) | Self-trapped carriers (cm⁻³) | The sought free carrier, middle 68% of 150 draws from the error bars |
|---|---|---|---|---|---|---|---|---|
| Ti-on-Co substitute | fixed by the rival phases | 1.67 | Fe-on-Co antisite, 8.4×10²⁰ | 1.68 | under 1 | 5.7×10¹⁰ | 3.1×10¹⁷ | holes, under 1 |
| Zn-on-Sc substitute | fixed by the rival phases | 1.67 | Fe-on-Co antisite, 8.4×10²⁰ | 1.68 | under 1 | 5.7×10¹⁰ | 3.1×10¹⁷ | holes, under 1 |
| Ti-on-Ga substitute | fixed by the rival phases | 1.67 | Fe-on-Co antisite, 8.4×10²⁰ | 1.68 | under 1 | 5.8×10¹⁰ | 3.2×10¹⁷ | holes, under 1 |
| Zr-on-Sc substitute | fixed by the rival phases | 1.67 | Fe-on-Co antisite, 8.4×10²⁰ | 1.68 | under 1 | 5.8×10¹⁰ | 3.2×10¹⁷ | electrons, 1.1×10⁸ to 9.6×10¹⁰ |
| Ti-on-Fe substitute | fixed by the rival phases | 1.67 | Fe-on-Co antisite, 8.4×10²⁰ | 1.68 | under 1 | 5.7×10¹⁰ | 3.1×10¹⁷ | electrons, 1.1×10⁸ to 9.5×10¹⁰ |
| Mg-on-Fe substitute | fixed by the rival phases | 1.67 | Fe-on-Co antisite, 8.4×10²⁰ | 1.68 | under 1 | 5.7×10¹⁰ | 3.1×10¹⁷ | holes, under 1 |

### Limits

Each dopant was tried on one site, from one start for each charge. One that would rather sit elsewhere, or pair with a native defect, could compensate itself, and that wasn't tested. The error bars leave out the cell's size and the functional. The levels and the carriers lack the Ti-on-Ga substitute at +1, for which no run reached a usable energy. A missing state could change that dopant's free carriers either way.
